# Simulated properties of V3Sn5ClO12, polymorph F1 (part 1 of 2)

The nominal charges in V3Sn5ClO12 are V +5, Sn +2, Cl -1 and O -2. A structure search gave the polymorphs and their orderings their names. “The learned potential” is the interatomic potential of that search. PET-MAD and PET-OMat are open learned potentials, and are named wherever they're used. Our DFT code, like VASP, is a plane-wave DFT code. These logs supplement a report on the compound, whose other calculations supply the inputs that aren't derived here.

F1-1, one ordering of polymorph F1, as partly relaxed in r²SCAN+rVV10 with no U, in fractional coordinates:
Cm; a 14.231, b 9.327, c 13.243, α 90.0, β 110.9, γ 90.0
V 2a 0.154 0.000 0.313
V 2a 0.427 0.000 0.140
V 2a 0.403 0.000 0.697
V 2a 0.725 0.000 0.094
V 4b 0.220 0.163 0.561
V 4b 0.426 0.665 0.137
V 2a 0.987 0.000 0.938
Sn 4b 0.222 0.833 0.098
Sn 4b 0.739 0.165 0.840
Sn 2a 0.709 0.000 0.561
Sn 4b 0.494 0.830 0.933
Sn 4b 0.404 0.835 0.382
Sn 4b 0.651 0.171 0.303
Sn 2a 0.904 0.000 0.378
Sn 4b 0.422 0.668 0.680
Sn 2a 0.231 0.000 0.830
Cl 2a 0.563 0.000 0.615
Cl 4b 0.564 0.667 0.608
O 4b 0.488 0.836 0.775
O 4b 0.373 0.832 0.207
O 4b 0.249 0.838 0.343
O 4b 0.358 0.842 0.578
O 2a 0.283 0.000 0.034
O 2a 0.595 0.000 0.975
O 4b 0.460 0.834 0.069
O 2a 0.550 0.000 0.263
O 4b 0.395 0.661 0.882
O 4b 0.661 0.175 0.463
O 4b 0.771 0.168 0.672
O 2a 0.179 0.000 0.171
O 2a 0.986 0.000 0.778
O 2a 0.868 0.000 0.198
O 2a 0.749 0.000 0.351
O 2a 0.861 0.000 0.569
O 4b 0.780 0.166 0.030
O 4b 0.589 0.658 0.971
O 2a 0.964 0.000 0.061
O 4b 0.554 0.657 0.257
O 4b 0.679 0.159 0.162
O 2a 0.392 0.000 0.863
O 2a 0.167 0.000 0.453
O 2a 0.257 0.000 0.667
V has 6 Cl/O at 1.77–2.51 Å; Sn has 2 to 6 Cl/O at 2.02–2.53 Å.
By those neighbours, the V polyhedra share corners and edges with one another and form chains; the Sn polyhedra share corners and edges with one another and form a three-dimensional network. All the bonds between cations and anions together form a three-dimensional network.

F1-21, an ordering of polymorph F1, as partly relaxed in r²SCAN+rVV10 with no U, in fractional coordinates:
P1; a 8.522, b 8.522, c 13.172, α 73.1, β 73.1, γ 66.4
V 0.153 0.160 0.686
V 0.433 0.426 0.856
V 0.405 0.405 0.305
V 0.720 0.724 0.904
V 0.382 0.058 0.439
V 0.823 0.481 0.696
V 0.990 0.994 0.070
V 0.055 0.382 0.441
V 0.764 0.103 0.857
Sn 0.052 0.388 0.898
Sn 0.906 0.576 0.165
Sn 0.711 0.708 0.444
Sn 0.325 0.666 0.071
Sn 0.232 0.566 0.611
Sn 0.577 0.909 0.158
Sn 0.088 0.764 0.864
Sn 0.897 0.900 0.616
Sn 0.091 0.752 0.323
Sn 0.392 0.057 0.903
Sn 0.232 0.233 0.174
Sn 0.484 0.817 0.696
Sn 0.665 0.327 0.069
Sn 0.567 0.239 0.615
Sn 0.749 0.089 0.314
Cl 0.566 0.563 0.387
Cl 0.235 0.901 0.386
Cl 0.899 0.232 0.390
O 0.326 0.655 0.228
O 0.203 0.542 0.790
O 0.077 0.411 0.662
O 0.200 0.514 0.425
O 0.283 0.289 0.961
O 0.595 0.596 0.024
O 0.307 0.623 0.931
O 0.560 0.545 0.737
O 0.060 0.732 0.118
O 0.842 0.484 0.541
O 0.939 0.603 0.330
O 0.181 0.175 0.829
O 0.989 0.983 0.223
O 0.860 0.872 0.798
O 0.750 0.742 0.647
O 0.861 0.865 0.431
O 0.942 0.611 0.969
O 0.253 0.931 0.029
O 0.947 0.970 0.940
O 0.215 0.898 0.737
O 0.728 0.064 0.131
O 0.482 0.836 0.537
O 0.601 0.934 0.331
O 0.835 0.521 0.831
O 0.655 0.332 0.226
O 0.545 0.203 0.792
O 0.410 0.087 0.655
O 0.517 0.200 0.420
O 0.617 0.948 0.967
O 0.930 0.253 0.029
O 0.627 0.291 0.933
O 0.888 0.215 0.749
O 0.394 0.395 0.141
O 0.163 0.170 0.546
O 0.257 0.259 0.334
O 0.521 0.841 0.836
V has 6 Cl/O at 1.79–2.50 Å; Sn has 2 to 6 Cl/O at 2.02–2.62 Å (uncounted ones from 2.54).
By those neighbours, the V polyhedra share corners and edges with one another and form chains; the Sn polyhedra share corners and edges with one another and form a three-dimensional network. All the bonds between cations and anions together form a three-dimensional network.

A calculation below may use another cell or other axes, or relax the structure again.

## Vibrations at the zone centre, in DFT: polymorph F1 of V3Sn5ClO12

Polymorph F1 of V3Sn5ClO12 has several orderings, and each that is calculated stands for those nearest to it. At 300 K, ordering F1-1 (Cm) stands for 93% of the polymorph. Orderings that stand for the other 7% weren't taken further.

### The relaxed cell

A calculation with spin can converge on a state that isn't the lowest. With a U, here 4.63 eV on V, several fillings of a partly filled shell can each be self-consistent too. So a single point in r²SCAN+rVV10+U came before the relaxation, on a coarse k-mesh and with scf.lower_state_search set to standard. At that setting our DFT code can try other magnetic orders of the same cell and keep a lower one. It doesn't always try any, and no setting proves that a state is the lowest.

That run ended at an energy of -140510.7369 eV, with a net moment of 16.00 μB in its cell. The magnetic atoms kept the relative signs that they started with. The relaxed cell has a net moment of 15.94 μB, with parallel moments on 9 V. The table has each atom that was given a starting moment or ended either run with at least 0.3 μB. These moments needn't add up to the cell's.

| Atom | Start (μB) | After the single point (μB) | Relaxed (μB) |
|---|---:|---:|---:|
| V1 | 1.20 | 0.90 | 0.88 |
| V2 | 1.60 | 1.52 | 1.57 |
| V3 | 1.60 | 1.57 | 1.61 |
| V4 | 1.60 | 1.54 | 1.58 |
| V5 | 1.60 | 1.51 | 1.56 |
| V6 | 1.60 | 1.53 | 1.56 |
| V7 | 1.20 | 0.91 | 0.85 |
| V8 | 1.60 | 1.51 | 1.56 |
| V9 | 1.60 | 1.53 | 1.56 |

Frequencies are curvatures of the energy at its minimum, and a low one moves a lot with a small error in the structure. So the cell and the atoms were relaxed again with the settings that give the forces: r²SCAN+rVV10 with a Hubbard U of 4.63 eV on V in our DFT code, with projector-augmented waves up to 500 eV and a mesh of 5×5×3 k-points through Γ. All the runs here are without spin–orbit coupling. Our DFT code's steps follow, between which the energy can also shift slightly as the basis follows the cell. The aim was forces under 0.004 eV/Å and stresses under 0.01 GPa.

| Step | Energy above the lowest (meV/atom) | Largest force component (eV/Å) | Pressure (GPa) |
| --- | --- | --- | --- |
| 1 | 10.140 | 0.9972 | 1.814 |
| 2 | 2.070 | 0.5035 | 0.681 |
| 3 | 0.634 | 0.1930 | 0.005 |
| 4 | 0.346 | 0.1539 | -0.174 |
| 5 | 0.130 | 0.0690 | -0.007 |
| 6 | 0.087 | 0.0284 | 0.016 |
| 7 | 0.078 | 0.0120 | -0.003 |
| 8 | 0.076 | 0.0073 | 0.003 |
| 9 | 0.076 | 0.0027 | -0.002 |
| 10 | 0.000 | 0.0027 | -0.003 |

The volume went from 13.035 to 13.197 Å³ per atom. The total energy at rest is -2230.3326 eV per atom, which compares only with runs of the same build and settings and the same U. The space group is Cm and the point group m. The primitive cell that it returned, averaged over that symmetry, has these vectors, as rows in Å. They fix the Cartesian axes x, y and z of every tensor below:

```
 7.1797  -4.6942   0.0387
 7.1797   4.6942   0.0387
-4.6942   0.0000  12.3091
```

The conventional cell, to whose axes a, b and c the modes' labels refer, is:

```
14.3594   0.0000   0.0775
 0.0000   9.3883   0.0000
-4.6942   0.0000  12.3091
```

| Atom | Fractional coordinates in the primitive cell | Moment (μB) |
| --- | --- | --- |
| O1 | 0.65750 0.32033 0.77607 | 0.00 |
| O2 | 0.53660 0.20109 0.20901 | 0.00 |
| O3 | 0.41013 0.08476 0.34692 | -0.01 |
| O4 | 0.52210 0.19879 0.57728 | -0.04 |
| O5 | 0.27939 0.27939 0.03339 | -0.01 |
| O6 | 0.59217 0.59217 0.97163 | -0.01 |
| O7 | 0.62820 0.29474 0.06911 | -0.02 |
| O8 | 0.55125 0.55125 0.26521 | -0.01 |
| O9 | 0.73471 0.05725 0.88224 | -0.01 |
| O10 | 0.49021 0.82921 0.46208 | -0.01 |
| O11 | 0.60537 0.93755 0.67194 | -0.01 |
| O12 | 0.17940 0.17940 0.17287 | -0.02 |
| O13 | 0.98373 0.98373 0.77799 | -0.01 |
| O14 | 0.86828 0.86828 0.19929 | -0.02 |
| O15 | 0.74881 0.74881 0.34703 | 0.00 |
| O16 | 0.86217 0.86217 0.56882 | 0.01 |
| O17 | 0.60973 0.94822 0.02842 | -0.02 |
| O18 | 0.93070 0.24591 0.97036 | -0.01 |
| O19 | 0.96592 0.96592 0.05925 | -0.11 |
| O20 | 0.89736 0.21265 0.26014 | -0.03 |
| O21 | 0.05725 0.73471 0.88224 | -0.01 |
| O22 | 0.82921 0.49021 0.46208 | -0.01 |
| O23 | 0.93755 0.60537 0.67194 | -0.01 |
| O24 | 0.51297 0.84032 0.16102 | 0.00 |
| O25 | 0.32033 0.65750 0.77607 | 0.00 |
| O26 | 0.20109 0.53660 0.20901 | 0.00 |
| O27 | 0.08476 0.41013 0.34692 | -0.01 |
| O28 | 0.19879 0.52210 0.57728 | -0.04 |
| O29 | 0.94822 0.60973 0.02842 | -0.02 |
| O30 | 0.24591 0.93070 0.97036 | -0.01 |
| O31 | 0.29474 0.62820 0.06911 | -0.02 |
| O32 | 0.21265 0.89736 0.26014 | -0.03 |
| O33 | 0.39386 0.39386 0.86550 | -0.01 |
| O34 | 0.16159 0.16159 0.45185 | -0.08 |
| O35 | 0.26189 0.26189 0.66600 | -0.02 |
| O36 | 0.84032 0.51297 0.16102 | 0.00 |
| Cl1 | 0.56620 0.56620 0.61751 | 0.00 |
| Cl2 | 0.89877 0.23061 0.60984 | 0.00 |
| Cl3 | 0.23061 0.89877 0.60984 | 0.00 |
| V1 | 0.15171 0.15171 0.31147 | 0.88 |
| V2 | 0.42436 0.42436 0.14014 | 1.57 |
| V3 | 0.41064 0.41064 0.69264 | 1.61 |
| V4 | 0.72325 0.72325 0.09308 | 1.58 |
| V5 | 0.05386 0.38397 0.55808 | 1.56 |
| V6 | 0.75756 0.09261 0.13727 | 1.56 |
| V7 | 0.98903 0.98903 0.93803 | 0.85 |
| V8 | 0.38397 0.05386 0.55808 | 1.56 |
| V9 | 0.09261 0.75756 0.13727 | 1.56 |
| Sn1 | 0.38753 0.05474 0.09740 | 0.00 |
| Sn2 | 0.57793 0.90844 0.84399 | 0.00 |
| Sn3 | 0.71160 0.71160 0.56170 | 0.00 |
| Sn4 | 0.66390 0.32538 0.93356 | 0.01 |
| Sn5 | 0.56385 0.23410 0.38331 | 0.00 |
| Sn6 | 0.90844 0.57793 0.84399 | 0.00 |
| Sn7 | 0.47969 0.81851 0.30194 | 0.00 |
| Sn8 | 0.90040 0.90040 0.37501 | 0.00 |
| Sn9 | 0.75280 0.08917 0.67942 | 0.00 |
| Sn10 | 0.05474 0.38753 0.09740 | 0.00 |
| Sn11 | 0.23652 0.23652 0.82357 | 0.00 |
| Sn12 | 0.81851 0.47969 0.30194 | 0.00 |
| Sn13 | 0.32538 0.66390 0.93356 | 0.01 |
| Sn14 | 0.23410 0.56385 0.38331 | 0.00 |
| Sn15 | 0.08917 0.75280 0.67942 | 0.00 |

The spins are collinear and parallel, with 15.9 μB in the cell: parallel moments on 9 V; the lowest order of the magnetic calculations needs a larger cell.

The U is the same as in the magnetic calculations, where it is calculated by linear response. A U belongs to its program's projectors, so this one is our DFT code's alone.

On the 5×5×3 k-mesh, r²SCAN+rVV10+U gives this structure no gap. The levels are filled as a metal's, with a Gaussian smearing of 0.05 eV, and the frequencies can depend on both that width and the mesh. The response to an electric field wasn't calculated, as that is done here only for gaps above 0.3 eV.

### Displaced cells and force constants

Each atom that symmetry doesn't relate to an earlier one was moved by 0.015 Å, in as many directions as its site's symmetry needs, and in both senses unless symmetry turns one into the other. That takes 210 cells, where there would be 378 without symmetry. Our DFT code returned these energies in eV (at zero smearing) and forces along x, y and z in eV/Å, with the shifts in Å:

```
at rest; energy -140510.951341
O1 -0.00033 -0.00018 -0.00096
O2 0.00039 0.00028 -0.00064
O3 -0.00058 -0.00001 -0.00090
O4 0.00000 0.00040 -0.00060
O5 0.00037 0.00000 0.00020
O6 0.00020 0.00000 0.00023
O7 -0.00075 0.00006 0.00014
O8 -0.00102 0.00000 -0.00071
O9 0.00016 -0.00060 -0.00081
O10 -0.00085 -0.00014 0.00042
O11 0.00087 -0.00023 -0.00021
O12 -0.00206 0.00000 0.00133
O13 0.00119 0.00000 -0.00132
O14 0.00038 0.00000 -0.00146
O15 0.00015 0.00000 -0.00023
O16 0.00040 0.00000 0.00088
O17 0.00009 -0.00039 0.00072
O18 -0.00044 -0.00076 -0.00059
O19 -0.00030 0.00000 -0.00073
O20 -0.00012 -0.00072 0.00014
O21 0.00016 0.00060 -0.00081
O22 -0.00085 0.00014 0.00042
O23 0.00087 0.00023 -0.00021
O24 -0.00088 -0.00058 -0.00048
O25 -0.00033 0.00018 -0.00096
O26 0.00039 -0.00028 -0.00064
O27 -0.00058 0.00001 -0.00090
O28 0.00000 -0.00040 -0.00060
O29 0.00009 0.00039 0.00072
O30 -0.00044 0.00076 -0.00059
O31 -0.00075 -0.00006 0.00014
O32 -0.00012 0.00072 0.00014
O33 -0.00065 0.00000 -0.00018
O34 0.00015 0.00000 -0.00149
O35 -0.00048 0.00000 -0.00039
O36 -0.00088 0.00058 -0.00048
Cl1 -0.00019 0.00000 0.00061
Cl2 0.00003 -0.00128 -0.00046
Cl3 0.00003 0.00128 -0.00046
V1 0.00142 0.00000 -0.00070
V2 -0.00025 0.00000 -0.00023
V3 0.00081 0.00000 0.00104
V4 0.00024 0.00000 -0.00019
V5 0.00022 -0.00009 0.00163
V6 -0.00100 0.00076 -0.00017
V7 0.00010 0.00000 0.00170
V8 0.00022 0.00009 0.00163
V9 -0.00100 -0.00076 -0.00017
Sn1 0.00213 -0.00101 0.00077
Sn2 -0.00004 -0.00129 0.00053
Sn3 0.00027 0.00000 -0.00266
Sn4 0.00044 0.00012 0.00036
Sn5 0.00008 -0.00092 0.00109
Sn6 -0.00004 0.00129 0.00053
Sn7 0.00134 -0.00044 -0.00019
Sn8 -0.00075 0.00000 0.00055
Sn9 -0.00128 0.00102 0.00221
Sn10 0.00213 0.00101 0.00077
Sn11 0.00102 0.00000 -0.00024
Sn12 0.00134 0.00044 -0.00019
Sn13 0.00044 -0.00012 0.00036
Sn14 0.00008 0.00092 0.00109
Sn15 -0.00128 -0.00102 0.00221

O1 moved by 0.01255 -0.00821 0.00007; energy -140510.950223
O1 -0.09273 0.12868 0.03467
O2 0.00055 0.00041 -0.00083
O3 -0.00088 -0.00022 -0.00020
O4 -0.00248 0.00947 0.00955
O5 0.00191 -0.00058 -0.00032
O6 -0.00397 0.00137 -0.00282
O7 -0.00057 0.00150 -0.00097
O8 -0.00122 0.00017 -0.00087
O9 -0.00191 0.00807 -0.00435
O10 -0.00051 0.00068 0.00106
O11 0.00080 0.00229 0.00046
O12 -0.00205 -0.00084 0.00265
O13 -0.00167 -0.01564 -0.00083
O14 0.00024 0.00000 -0.00209
O15 -0.00037 0.00015 -0.00037
O16 -0.00051 -0.00013 -0.00031
O17 -0.00007 -0.00036 0.00055
O18 -0.00041 -0.00718 0.01127
O19 -0.00184 -0.00031 0.00047
O20 -0.00013 -0.00064 0.00012
O21 0.00293 -0.00271 0.00035
O22 -0.00003 0.00026 0.00036
O23 0.00193 -0.00079 -0.00158
O24 -0.00097 -0.00075 -0.00066
O25 -0.00260 -0.00964 -0.00373
O26 0.00067 -0.00048 -0.00053
O27 -0.00069 0.00004 -0.00012
O28 0.00129 -0.00948 0.00865
O29 -0.00007 0.00073 0.00122
O30 -0.00021 -0.00085 -0.00042
O31 -0.00018 -0.00185 -0.00218
O32 -0.00012 0.00053 0.00016
O33 0.02667 -0.02691 -0.01804
O34 0.00108 -0.00040 -0.00061
O35 0.00803 -0.00336 0.00345
O36 -0.00101 0.00143 0.00005
Cl1 0.00012 0.00147 -0.00066
Cl2 0.01246 -0.00568 -0.00992
Cl3 0.00021 0.00101 -0.00019
V1 0.00146 0.00003 -0.00182
V2 -0.00096 -0.00044 0.00095
V3 0.03946 -0.04789 0.02021
V4 0.00140 -0.00073 0.00092
V5 -0.00965 0.00181 -0.00100
V6 -0.00095 -0.00032 0.00016
V7 0.00771 0.00254 -0.00267
V8 -0.00301 -0.00119 -0.00153
V9 -0.00158 0.00072 -0.00034
Sn1 0.00172 -0.00044 0.00085
Sn2 -0.00113 -0.00248 0.00086
Sn3 0.00030 -0.00082 -0.00300
Sn4 0.02796 -0.01400 -0.03939
Sn5 0.00141 -0.00144 0.00071
Sn6 -0.00555 -0.00015 -0.00109
Sn7 0.00160 -0.00065 -0.00028
Sn8 -0.00036 0.00049 0.00152
Sn9 0.00334 -0.02637 -0.00534
Sn10 -0.00115 0.00083 -0.00250
Sn11 -0.01063 0.00189 -0.00132
Sn12 0.00148 0.00062 -0.00033
Sn13 0.00447 0.00799 0.00601
Sn14 0.00122 0.00092 -0.00023
Sn15 -0.00031 0.00966 0.00620

O1 moved by -0.01255 0.00821 -0.00007; energy -140510.950214
O1 0.09373 -0.13386 -0.03457
O2 0.00026 0.00013 -0.00049
O3 -0.00030 0.00017 -0.00160
O4 0.00258 -0.00879 -0.01070
O5 -0.00119 0.00058 0.00072
O6 0.00436 -0.00150 0.00317
O7 -0.00084 -0.00137 0.00116
O8 -0.00082 -0.00017 -0.00052
O9 0.00251 -0.00910 0.00264
O10 -0.00118 -0.00092 -0.00019
O11 0.00098 -0.00278 -0.00084
O12 -0.00208 0.00084 -0.00009
O13 0.00400 0.01554 -0.00176
O14 0.00052 0.00001 -0.00085
O15 0.00064 -0.00014 -0.00009
O16 0.00130 0.00017 0.00208
O17 0.00025 -0.00042 0.00092
O18 -0.00056 0.00571 -0.01242
O19 0.00127 0.00034 -0.00190
O20 -0.00018 -0.00081 0.00010
O21 -0.00256 0.00397 -0.00194
O22 -0.00167 -0.00001 0.00048
O23 -0.00021 0.00131 0.00120
O24 -0.00079 -0.00040 -0.00032
O25 0.00199 0.01004 0.00190
O26 0.00013 -0.00006 -0.00079
O27 -0.00050 0.00001 -0.00170
O28 -0.00128 0.00886 -0.01004
O29 0.00023 0.00005 0.00026
O30 -0.00068 0.00237 -0.00077
O31 -0.00126 0.00171 0.00244
O32 -0.00019 0.00092 0.00007
O33 -0.02871 0.02767 0.01828
O34 -0.00061 0.00038 -0.00245
O35 -0.00910 0.00342 -0.00440
O36 -0.00076 -0.00028 -0.00102
Cl1 -0.00053 -0.00147 0.00190
Cl2 -0.01223 0.00303 0.00879
Cl3 -0.00013 0.00156 -0.00075
V1 0.00132 -0.00002 0.00062
V2 0.00043 0.00047 -0.00146
V3 -0.03924 0.05182 -0.02086
V4 -0.00081 0.00071 -0.00125
V5 0.01013 -0.00195 0.00434
V6 -0.00110 0.00182 -0.00043
V7 -0.00745 -0.00267 0.00606
V8 0.00341 0.00136 0.00485
V9 -0.00046 -0.00224 0.00004
Sn1 0.00254 -0.00153 0.00071
Sn2 0.00095 -0.00008 0.00016
Sn3 0.00026 0.00076 -0.00229
Sn4 -0.02668 0.01401 0.04062
Sn5 -0.00124 -0.00041 0.00145
Sn6 0.00542 0.00269 0.00209
Sn7 0.00109 -0.00022 -0.00012
Sn8 -0.00113 -0.00049 -0.00040
Sn9 -0.00619 0.02878 0.00978
Sn10 0.00546 0.00115 0.00410
Sn11 0.01271 -0.00184 0.00086
Sn12 0.00121 0.00023 -0.00005
Sn13 -0.00366 -0.00821 -0.00533
Sn14 -0.00108 0.00093 0.00243
Sn15 -0.00228 -0.01178 -0.00180

O1 moved by 0.01255 0.00821 0.00007; energy -140510.950171
O1 -0.09684 -0.13426 -0.01587
O2 0.00064 0.00017 -0.00103
O3 -0.00076 0.00005 -0.00027
O4 -0.00061 -0.01006 0.01067
O5 0.00016 -0.00014 0.00016
O6 0.00119 0.00684 0.01175
O7 -0.00058 -0.00139 -0.00094
O8 -0.00114 0.00004 -0.00083
O9 0.02005 0.01948 -0.01796
O10 0.00042 0.00147 0.00160
O11 0.00762 0.00454 0.00521
O12 -0.00218 -0.00006 0.00090
O13 0.00067 0.01133 -0.00123
O14 0.00131 0.00007 -0.00154
O15 -0.00012 0.00021 -0.00010
O16 0.00046 0.00154 0.00304
O17 0.00166 0.00008 -0.00024
O18 -0.00391 -0.00302 -0.00238
O19 0.00053 0.00175 -0.00404
O20 -0.00042 -0.00090 -0.00033
O21 0.00466 0.00284 0.00037
O22 -0.00029 -0.00052 -0.00003
O23 0.00202 0.00127 -0.00049
O24 -0.00062 0.00024 0.00002
O25 -0.00145 0.00814 0.00004
O26 0.00061 -0.00026 -0.00115
O27 -0.00093 -0.00026 -0.00136
O28 -0.00196 0.00076 -0.00397
O29 0.00009 0.00007 0.00106
O30 -0.00135 0.00361 -0.00123
O31 -0.00135 0.00021 0.00014
O32 -0.00018 0.00075 -0.00011
O33 -0.00351 -0.01127 -0.00420
O34 0.00067 -0.00071 -0.00166
O35 -0.00225 -0.00217 -0.00101
O36 -0.00117 -0.00028 -0.00019
Cl1 0.01083 0.00352 -0.00655
Cl2 0.00071 -0.00306 -0.00255
Cl3 0.00016 0.00154 -0.00028
V1 0.00145 0.00056 -0.00010
V2 -0.00030 0.00071 0.00009
V3 0.01426 0.01603 0.00714
V4 -0.00292 0.00038 -0.00302
V5 0.00074 0.00048 0.00177
V6 -0.00182 0.00132 0.00177
V7 0.00532 -0.00891 0.00901
V8 -0.00297 0.00131 -0.00030
V9 -0.00199 -0.00165 0.00024
Sn1 0.00214 -0.00126 0.00137
Sn2 -0.01032 -0.00265 -0.00036
Sn3 -0.00622 -0.00397 -0.00496
Sn4 0.02777 0.01450 -0.03724
Sn5 0.00148 -0.00085 0.00057
Sn6 -0.00643 0.00189 -0.00169
Sn7 0.00156 -0.00068 -0.00070
Sn8 -0.00033 0.00004 0.00051
Sn9 0.03815 0.08825 0.06023
Sn10 0.00286 0.00193 0.00148
Sn11 0.00017 0.00167 -0.00019
Sn12 0.00165 0.00035 0.00020
Sn13 0.00507 -0.00400 -0.00148
Sn14 0.00017 0.00075 0.00191
Sn15 -0.00231 -0.00836 0.00036

O1 moved by -0.01255 -0.00821 -0.00007; energy -140510.950178
O1 0.09603 0.13900 0.01750
O2 0.00017 0.00037 -0.00027
O3 -0.00042 -0.00011 -0.00152
O4 0.00071 0.01096 -0.01190
O5 0.00058 0.00014 0.00021
O6 -0.00085 -0.00681 -0.01122
O7 -0.00084 0.00156 0.00114
O8 -0.00090 -0.00004 -0.00056
O9 -0.02018 -0.02118 0.01689
O10 -0.00210 -0.00167 -0.00075
O11 -0.00608 -0.00512 -0.00575
O12 -0.00195 0.00007 0.00166
O13 0.00175 -0.01151 -0.00136
O14 -0.00054 -0.00008 -0.00138
O15 0.00040 -0.00021 -0.00035
O16 0.00035 -0.00151 -0.00127
O17 -0.00149 -0.00084 0.00174
O18 0.00302 0.00159 0.00112
O19 -0.00110 -0.00176 0.00268
O20 0.00011 -0.00056 0.00057
O21 -0.00430 -0.00166 -0.00197
O22 -0.00139 0.00074 0.00090
O23 -0.00027 -0.00080 0.00009
O24 -0.00115 -0.00139 -0.00098
O25 0.00074 -0.00780 -0.00200
O26 0.00020 -0.00028 -0.00016
O27 -0.00026 0.00032 -0.00044
O28 0.00197 -0.00164 0.00280
O29 0.00007 0.00070 0.00042
O30 0.00048 -0.00212 0.00005
O31 -0.00008 -0.00038 0.00006
O32 -0.00012 0.00071 0.00034
O33 0.00243 0.01111 0.00375
O34 -0.00019 0.00071 -0.00136
O35 0.00132 0.00214 0.00015
O36 -0.00060 0.00141 -0.00077
Cl1 -0.01110 -0.00344 0.00761
Cl2 -0.00062 0.00049 0.00161
Cl3 -0.00010 0.00103 -0.00066
V1 0.00133 -0.00056 -0.00112
V2 -0.00022 -0.00071 -0.00058
V3 -0.01245 -0.01626 -0.00485
V4 0.00349 -0.00038 0.00266
V5 -0.00030 -0.00058 0.00151
V6 -0.00024 0.00016 -0.00209
V7 -0.00522 0.00895 -0.00570
V8 0.00338 -0.00126 0.00362
V9 -0.00005 0.00016 -0.00055
Sn1 0.00211 -0.00075 0.00018
Sn2 0.01031 0.00004 0.00138
Sn3 0.00673 0.00403 -0.00027
Sn4 -0.02636 -0.01394 0.03823
Sn5 -0.00131 -0.00099 0.00158
Sn6 0.00629 0.00072 0.00271
Sn7 0.00114 -0.00018 0.00030
Sn8 -0.00116 -0.00004 0.00059
Sn9 -0.04106 -0.09075 -0.06007
Sn10 0.00142 0.00007 0.00010
Sn11 0.00179 -0.00168 -0.00028
Sn12 0.00105 0.00052 -0.00062
Sn13 -0.00412 0.00382 0.00226
Sn14 -0.00001 0.00108 0.00025
Sn15 -0.00027 0.00640 0.00411

O1 moved by -0.00534 0.00000 0.01402; energy -140510.948950
O1 0.05526 -0.04194 -0.32046
O2 -0.00015 0.00029 0.00237
O3 -0.00111 -0.00014 0.00335
O4 0.02551 -0.00429 0.03837
O5 0.00115 -0.00088 -0.00045
O6 0.00637 0.01351 0.01231
O7 -0.00351 0.00035 0.00393
O8 -0.00035 0.00029 0.00184
O9 -0.02471 -0.02469 0.00470
O10 -0.00119 0.00034 0.00520
O11 0.00359 0.00166 -0.00459
O12 -0.00341 -0.00137 0.00598
O13 0.00246 0.00262 -0.00960
O14 0.00101 -0.00023 0.00118
O15 -0.00067 0.00036 0.00153
O16 -0.00005 0.00129 0.00161
O17 0.00012 0.00027 -0.00041
O18 0.00554 -0.01406 0.01246
O19 -0.00121 -0.00179 0.00161
O20 0.00113 -0.00163 0.00292
O21 -0.00171 -0.00040 -0.00398
O22 -0.00185 0.00031 0.00370
O23 0.00045 0.00034 -0.00320
O24 -0.00132 0.00093 0.00262
O25 -0.00057 -0.00272 -0.01098
O26 0.00005 -0.00047 0.00119
O27 -0.00158 -0.00032 0.00088
O28 -0.00075 -0.00603 0.00265
O29 0.00183 0.00029 -0.00148
O30 0.00039 0.00004 -0.00139
O31 -0.00209 0.00167 0.00262
O32 0.00141 0.00125 0.00275
O33 -0.02948 0.03117 0.00105
O34 -0.00061 -0.00049 0.00573
O35 0.00483 -0.00187 -0.00524
O36 -0.00113 0.00055 0.00275
Cl1 -0.01119 -0.00322 0.00692
Cl2 -0.01406 0.00394 0.00834
Cl3 0.00170 0.00135 -0.00130
V1 0.00247 0.00120 -0.01015
V2 0.00095 -0.00097 -0.00343
V3 0.00464 -0.00503 0.04118
V4 -0.00534 0.00096 -0.00580
V5 0.00447 0.00166 -0.00115
V6 0.00015 0.00150 -0.00407
V7 -0.00187 0.01292 0.00659
V8 -0.01123 -0.00087 -0.00088
V9 -0.00077 -0.00107 -0.00267
Sn1 0.00117 -0.00154 -0.00147
Sn2 0.00844 -0.00229 0.00944
Sn3 0.00531 -0.00234 -0.00500
Sn4 -0.04500 -0.00326 0.13833
Sn5 0.00340 -0.00115 -0.00673
Sn6 0.00020 0.00129 0.00723
Sn7 0.00183 -0.00163 -0.00678
Sn8 -0.00027 -0.00056 -0.00321
Sn9 0.01551 0.05181 0.06537
Sn10 -0.00378 0.00105 -0.00628
Sn11 0.00795 0.00064 0.00943
Sn12 0.00239 0.00083 -0.00618
Sn13 0.00014 -0.01003 0.00530
Sn14 0.00093 0.00154 -0.00242
Sn15 -0.00182 -0.00095 0.00589

O1 moved by 0.00534 0.00000 -0.01402; energy -140510.949066
O1 -0.04905 0.04357 0.30587
O2 0.00096 0.00025 -0.00366
O3 -0.00005 0.00008 -0.00515
O4 -0.02612 0.00514 -0.04028
O5 -0.00040 0.00086 0.00083
O6 -0.00580 -0.01313 -0.01162
O7 0.00216 -0.00023 -0.00381
O8 -0.00169 -0.00030 -0.00320
O9 0.02458 0.02297 -0.00635
O10 -0.00048 -0.00055 -0.00432
O11 -0.00174 -0.00210 0.00425
O12 -0.00073 0.00135 -0.00337
O13 -0.00006 -0.00244 0.00689
O14 -0.00023 0.00023 -0.00406
O15 0.00095 -0.00036 -0.00197
O16 0.00086 -0.00125 0.00019
O17 0.00007 -0.00103 0.00189
O18 -0.00626 0.01217 -0.01341
O19 0.00063 0.00178 -0.00301
O20 -0.00144 0.00018 -0.00266
O21 0.00203 0.00160 0.00234
O22 0.00017 -0.00010 -0.00279
O23 0.00133 0.00017 0.00280
O24 -0.00045 -0.00206 -0.00356
O25 -0.00013 0.00302 0.00903
O26 0.00075 -0.00006 -0.00247
O27 0.00041 0.00038 -0.00266
O28 0.00076 0.00511 -0.00382
O29 -0.00163 0.00050 0.00296
O30 -0.00128 0.00148 0.00017
O31 0.00064 -0.00184 -0.00239
O32 -0.00172 0.00019 -0.00250
O33 0.02762 -0.03065 -0.00147
O34 0.00108 0.00049 -0.00878
O35 -0.00578 0.00182 0.00437
O36 -0.00065 0.00058 -0.00367
Cl1 0.01098 0.00334 -0.00581
Cl2 0.01435 -0.00665 -0.00942
Cl3 -0.00165 0.00122 0.00037
V1 0.00032 -0.00120 0.00888
V2 -0.00146 0.00098 0.00289
V3 -0.00337 0.00573 -0.03923
V4 0.00584 -0.00095 0.00537
V5 -0.00407 -0.00178 0.00443
V6 -0.00220 0.00002 0.00374
V7 0.00210 -0.01282 -0.00305
V8 0.01169 0.00100 0.00414
V9 -0.00129 -0.00043 0.00236
Sn1 0.00308 -0.00045 0.00299
Sn2 -0.00850 -0.00031 -0.00832
Sn3 -0.00482 0.00232 -0.00031
Sn4 0.04132 0.00351 -0.12338
Sn5 -0.00325 -0.00069 0.00888
Sn6 -0.00028 0.00130 -0.00613
Sn7 0.00087 0.00078 0.00633
Sn8 -0.00121 0.00056 0.00427
Sn9 -0.01945 -0.05255 -0.06186
Sn10 0.00798 0.00094 0.00777
Sn11 -0.00588 -0.00062 -0.00981
Sn12 0.00031 0.00003 0.00570
Sn13 0.00080 0.00970 -0.00446
Sn14 -0.00077 0.00030 0.00454
Sn15 -0.00078 -0.00108 -0.00148

O2 moved by 0.01255 -0.00821 0.00007; energy -140510.950076
O1 -0.00016 0.00003 -0.00140
O2 -0.15021 0.08198 -0.00078
O3 0.00929 -0.00040 -0.01139
O4 -0.00088 0.00064 -0.00066
O5 -0.00346 -0.01212 0.01717
O6 0.00146 0.00195 0.00043
O7 0.01474 0.00996 -0.01879
O8 0.00456 0.00775 0.00101
O9 -0.00092 -0.00106 -0.00259
O10 -0.00012 0.00139 0.00007
O11 0.00070 -0.00025 -0.00077
O12 0.01531 -0.01327 -0.00007
O13 0.00171 -0.00029 -0.00278
O14 -0.00362 -0.00805 0.00088
O15 0.00019 0.00036 -0.00044
O16 0.00012 -0.00021 0.00085
O17 -0.00894 0.00184 -0.00155
O18 0.00319 -0.00188 0.00114
O19 0.00710 -0.00954 -0.01013
O20 0.01499 -0.00983 0.00584
O21 -0.00054 -0.00081 -0.00178
O22 -0.00104 0.00011 0.00147
O23 0.00067 -0.00001 -0.00028
O24 0.00431 0.00964 0.00012
O25 -0.00016 0.00010 -0.00134
O26 -0.00248 -0.00560 -0.00121
O27 0.00073 -0.00160 -0.00158
O28 0.00006 -0.00063 -0.00123
O29 0.00003 -0.00156 0.00040
O30 0.00302 -0.00019 0.00245
O31 -0.00200 0.00264 0.00029
O32 0.00197 0.00088 0.00065
O33 -0.00161 0.00126 -0.00142
O34 0.00177 -0.00151 -0.00369
O35 -0.00133 0.00006 -0.00042
O36 0.00142 0.00055 -0.00118
Cl1 -0.00054 0.00001 -0.00019
Cl2 0.00058 -0.00115 -0.00020
Cl3 0.00040 0.00136 -0.00047
V1 -0.01210 0.00955 0.00676
V2 0.02043 -0.02029 0.00040
V3 0.00082 -0.00019 0.00191
V4 0.00428 -0.00299 -0.00084
V5 0.00011 0.00083 0.00197
V6 0.03111 -0.02934 -0.01221
V7 -0.00519 0.00117 0.00740
V8 -0.00004 -0.00075 0.00365
V9 -0.00113 0.00396 -0.00131
Sn1 0.04718 -0.01327 0.02206
Sn2 0.00110 -0.00111 0.00129
Sn3 0.00098 -0.00040 -0.00235
Sn4 -0.00361 -0.00010 0.00636
Sn5 0.01558 -0.00873 -0.00093
Sn6 0.00074 0.00156 0.00097
Sn7 -0.00416 -0.00578 0.00141
Sn8 -0.00006 0.00196 -0.00186
Sn9 -0.00154 0.00047 0.00307
Sn10 0.00062 0.01175 -0.00296
Sn11 0.00252 -0.00057 -0.00383
Sn12 -0.00632 -0.00094 -0.00319
Sn13 -0.00034 -0.00074 0.00014
Sn14 0.00005 0.00164 0.00260
Sn15 -0.00140 -0.00027 0.00301

O2 moved by -0.01255 0.00821 -0.00007; energy -140510.950061
O1 -0.00050 -0.00035 -0.00053
O2 0.15142 -0.07711 0.00489
O3 -0.01063 0.00024 0.00977
O4 0.00090 0.00011 -0.00068
O5 0.00431 0.01216 -0.01702
O6 -0.00107 -0.00194 -0.00007
O7 -0.01593 -0.00938 0.01864
O8 -0.00661 -0.00764 -0.00240
O9 0.00118 -0.00012 0.00096
O10 -0.00155 -0.00157 0.00088
O11 0.00103 -0.00026 0.00043
O12 -0.01993 0.01362 0.00266
O13 0.00068 0.00029 0.00009
O14 0.00428 0.00795 -0.00373
O15 0.00008 -0.00037 -0.00001
O16 0.00068 0.00022 0.00089
O17 0.00906 -0.00242 0.00325
O18 -0.00404 0.00037 -0.00235
O19 -0.00763 0.00940 0.00862
O20 -0.01506 0.00829 -0.00549
O21 0.00081 0.00197 0.00016
O22 -0.00063 0.00007 -0.00052
O23 0.00106 0.00053 -0.00006
O24 -0.00614 -0.01088 -0.00111
O25 -0.00050 0.00022 -0.00059
O26 0.00339 0.00510 -0.00017
O27 -0.00182 0.00166 -0.00021
O28 -0.00012 -0.00014 -0.00002
O29 0.00015 0.00233 0.00113
O30 -0.00387 0.00169 -0.00361
O31 0.00057 -0.00291 -0.00009
O32 -0.00234 0.00047 -0.00040
O33 0.00025 -0.00125 0.00099
O34 -0.00134 0.00151 0.00056
O35 0.00028 -0.00007 -0.00057
O36 -0.00322 0.00058 0.00020
Cl1 0.00012 -0.00002 0.00139
Cl2 -0.00053 -0.00142 -0.00077
Cl3 -0.00033 0.00122 -0.00046
V1 0.01495 -0.00949 -0.00819
V2 -0.02093 0.01978 -0.00085
V3 0.00078 0.00021 0.00022
V4 -0.00362 0.00298 0.00051
V5 0.00039 -0.00090 0.00135
V6 -0.03053 0.02710 0.00988
V7 0.00541 -0.00117 -0.00387
V8 0.00050 0.00083 -0.00034
V9 -0.00099 -0.00535 0.00110
Sn1 -0.04579 0.01086 -0.02355
Sn2 -0.00113 -0.00145 -0.00029
Sn3 -0.00041 0.00040 -0.00290
Sn4 0.00452 0.00036 -0.00550
Sn5 -0.01537 0.00675 0.00295
Sn6 -0.00077 0.00101 0.00007
Sn7 0.00684 0.00499 -0.00188
Sn8 -0.00141 -0.00197 0.00287
Sn9 -0.00106 0.00149 0.00142
Sn10 0.00354 -0.00979 0.00458
Sn11 -0.00047 0.00056 0.00343
Sn12 0.00893 0.00169 0.00268
Sn13 0.00127 0.00048 0.00068
Sn14 0.00006 0.00021 -0.00049
Sn15 -0.00119 -0.00172 0.00145

O2 moved by 0.01255 0.00821 0.00007; energy -140510.950123
O1 -0.00013 -0.00017 -0.00143
O2 -0.14626 -0.07558 -0.00409
O3 0.00914 -0.00275 -0.01152
O4 -0.00072 0.00013 -0.00082
O5 -0.00952 -0.00532 -0.00568
O6 0.00346 0.00321 0.00171
O7 0.02033 -0.02250 -0.02318
O8 0.01697 0.00574 0.00695
O9 -0.00148 -0.00333 -0.00272
O10 0.00022 0.00174 0.00107
O11 0.00017 -0.00036 0.00029
O12 0.00337 -0.01119 0.00102
O13 0.00132 -0.00024 -0.00170
O14 -0.00351 0.00501 -0.00073
O15 0.00286 0.00213 -0.00026
O16 0.00061 0.00035 0.00050
O17 -0.00664 0.00845 0.01832
O18 0.00108 -0.00265 -0.00062
O19 -0.00155 -0.00192 -0.00165
O20 0.00547 -0.00892 0.00198
O21 -0.00025 0.00051 -0.00148
O22 -0.00103 -0.00036 0.00185
O23 0.00081 0.00035 -0.00012
O24 0.01506 0.01444 0.00106
O25 -0.00004 0.00035 -0.00097
O26 -0.00713 0.01205 0.00540
O27 -0.00114 -0.00064 -0.00121
O28 -0.00031 -0.00020 -0.00055
O29 0.00084 0.00191 -0.00037
O30 0.00235 -0.00030 0.00242
O31 0.00127 0.00197 -0.00410
O32 0.00201 0.00093 0.00017
O33 -0.00128 0.00161 -0.00209
O34 0.00147 -0.00160 -0.00339
O35 -0.00071 0.00003 -0.00132
O36 0.00213 0.00310 -0.00185
Cl1 0.00007 -0.00010 0.00102
Cl2 -0.00019 -0.00125 -0.00146
Cl3 0.00026 0.00123 -0.00042
V1 -0.00628 0.00764 0.00174
V2 0.02721 0.04424 -0.00743
V3 0.00050 0.00002 0.00167
V4 0.00034 -0.01122 -0.00365
V5 0.00081 0.00064 0.00194
V6 0.02610 0.02154 -0.00171
V7 -0.00114 0.00257 0.00217
V8 -0.00017 -0.00061 0.00359
V9 -0.00293 -0.00409 0.00041
Sn1 0.04573 0.01284 0.01897
Sn2 0.00255 -0.00047 -0.00428
Sn3 0.00005 -0.00043 -0.00306
Sn4 -0.00614 -0.00075 0.01021
Sn5 0.01503 0.00624 0.00156
Sn6 0.00029 0.00105 0.00123
Sn7 -0.01057 -0.00865 0.00579
Sn8 -0.00120 -0.00068 0.00143
Sn9 -0.00153 0.00115 0.00324
Sn10 0.00845 0.00283 0.00151
Sn11 0.00176 -0.00034 0.00110
Sn12 -0.00666 0.00395 -0.00497
Sn13 -0.00178 -0.00136 -0.00037
Sn14 0.00157 -0.00077 -0.00369
Sn15 -0.00140 -0.00119 0.00257

O2 moved by -0.01255 -0.00821 -0.00007; energy -140510.950108
O1 -0.00054 -0.00015 -0.00050
O2 0.14780 0.07206 0.00780
O3 -0.01049 0.00280 0.00990
O4 0.00075 0.00061 -0.00055
O5 0.01025 0.00506 0.00588
O6 -0.00304 -0.00317 -0.00137
O7 -0.02130 0.02195 0.02280
O8 -0.01839 -0.00555 -0.00809
O9 0.00175 0.00206 0.00107
O10 -0.00187 -0.00187 -0.00008
O11 0.00156 -0.00017 -0.00062
O12 -0.00752 0.01119 0.00155
O13 0.00106 0.00024 -0.00096
O14 0.00435 -0.00506 -0.00224
O15 -0.00247 -0.00211 -0.00013
O16 0.00019 -0.00033 0.00124
O17 0.00689 -0.00920 -0.01681
O18 -0.00193 0.00107 -0.00060
O19 0.00093 0.00198 0.00038
O20 -0.00587 0.00742 -0.00176
O21 0.00054 0.00068 -0.00012
O22 -0.00064 0.00049 -0.00088
O23 0.00092 0.00018 -0.00022
O24 -0.01728 -0.01582 -0.00217
O25 -0.00063 -0.00003 -0.00094
O26 0.00775 -0.01229 -0.00655
O27 -0.00004 0.00072 -0.00060
O28 0.00023 -0.00056 -0.00071
O29 -0.00062 -0.00115 0.00188
O30 -0.00320 0.00183 -0.00359
O31 -0.00275 -0.00230 0.00420
O32 -0.00242 0.00049 0.00003
O33 -0.00011 -0.00158 0.00164
O34 -0.00092 0.00159 0.00018
O35 -0.00033 -0.00004 0.00025
O36 -0.00389 -0.00198 0.00084
Cl1 -0.00049 0.00009 0.00019
Cl2 0.00024 -0.00132 0.00048
Cl3 -0.00018 0.00134 -0.00052
V1 0.00906 -0.00765 -0.00286
V2 -0.02570 -0.04044 0.00522
V3 0.00109 0.00001 0.00047
V4 0.00022 0.01122 0.00337
V5 -0.00028 -0.00067 0.00141
V6 -0.02820 -0.01961 0.00151
V7 0.00142 -0.00251 0.00123
V8 0.00063 0.00064 -0.00025
V9 0.00067 0.00261 -0.00052
Sn1 -0.04441 -0.01432 -0.02047
Sn2 -0.00257 -0.00209 0.00528
Sn3 0.00051 0.00043 -0.00219
Sn4 0.00697 0.00103 -0.00916
Sn5 -0.01489 -0.00790 0.00053
Sn6 -0.00035 0.00153 -0.00019
Sn7 0.01325 0.00768 -0.00639
Sn8 -0.00030 0.00067 -0.00042
Sn9 -0.00108 0.00082 0.00126
Sn10 -0.00412 -0.00081 0.00018
Sn11 0.00029 0.00032 -0.00145
Sn12 0.00928 -0.00296 0.00436
Sn13 0.00276 0.00102 0.00123
Sn14 -0.00140 0.00259 0.00566
Sn15 -0.00119 -0.00081 0.00188

O2 moved by -0.00534 0.00000 0.01402; energy -140510.949744
O1 -0.00073 -0.00040 0.00215
O2 0.05991 -0.00353 -0.20434
O3 -0.01634 0.00138 0.00339
O4 -0.00663 0.00096 0.00716
O5 0.00789 -0.01998 0.02287
O6 -0.00077 -0.00232 0.00285
O7 -0.03223 0.00979 0.02678
O8 -0.00468 0.00495 -0.00796
O9 0.00507 0.00078 0.00507
O10 -0.00175 -0.00196 -0.00148
O11 0.00109 -0.00101 0.00043
O12 -0.00158 0.00317 -0.00571
O13 0.00018 0.00020 0.00197
O14 0.00381 0.00389 -0.00642
O15 -0.00121 -0.00135 -0.00232
O16 0.00086 -0.00095 0.00054
O17 0.00625 0.01917 0.02585
O18 -0.00084 0.00029 0.00200
O19 -0.00726 0.00788 0.00549
O20 -0.00422 0.00013 -0.00765
O21 0.00530 0.00218 0.00279
O22 -0.00022 -0.00003 -0.00288
O23 0.00213 0.00029 -0.00088
O24 0.00032 -0.00382 -0.00715
O25 -0.00064 0.00065 0.00083
O26 0.00568 -0.00731 -0.00800
O27 -0.00106 0.00064 -0.00281
O28 0.00045 0.00027 -0.00140
O29 -0.00177 -0.00013 0.00724
O30 0.00058 0.00146 0.00222
O31 -0.00088 -0.00258 0.00118
O32 -0.00277 0.00065 -0.00240
O33 0.00291 -0.00183 0.00510
O34 -0.00077 0.00184 -0.00433
O35 -0.00011 0.00069 -0.00033
O36 -0.00327 -0.00067 -0.00110
Cl1 0.00145 0.00068 0.00272
Cl2 0.00131 -0.00221 0.00222
Cl3 -0.00071 0.00120 -0.00063
V1 0.00727 -0.00922 0.00774
V2 -0.00844 -0.01472 0.02967
V3 0.00070 -0.00242 -0.00263
V4 -0.00201 -0.00037 0.00139
V5 -0.00096 -0.00052 0.00395
V6 -0.01426 0.00223 0.03613
V7 0.00166 -0.00199 -0.00888
V8 0.00439 0.00023 0.00243
V9 0.00052 -0.00143 0.00040
Sn1 0.00724 -0.00192 0.03132
Sn2 -0.00315 -0.00170 -0.01170
Sn3 -0.00151 0.00078 -0.00020
Sn4 0.00653 0.00132 -0.01647
Sn5 -0.00989 -0.00027 0.05209
Sn6 -0.00336 0.00150 -0.00511
Sn7 0.00584 0.00617 0.00603
Sn8 -0.00084 0.00025 0.00727
Sn9 -0.00059 0.00382 -0.00245
Sn10 -0.00328 0.00580 0.00316
Sn11 -0.00138 0.00040 -0.00825
Sn12 0.00432 -0.00014 0.00698
Sn13 -0.00119 0.00038 -0.00544
Sn14 -0.00055 0.00013 0.00886
Sn15 -0.00182 -0.00138 0.00060

O2 moved by 0.00534 0.00000 -0.01402; energy -140510.949799
O1 0.00006 0.00006 -0.00409
O2 -0.05919 0.00424 0.19874
O3 0.01476 -0.00140 -0.00500
O4 0.00658 -0.00018 -0.00843
O5 -0.00726 0.02021 -0.02269
O6 0.00120 0.00242 -0.00244
O7 0.03169 -0.00999 -0.02717
O8 0.00256 -0.00512 0.00654
O9 -0.00471 -0.00199 -0.00664
O10 0.00008 0.00178 0.00235
O11 0.00067 0.00048 -0.00083
O12 -0.00238 -0.00335 0.00830
O13 0.00221 -0.00021 -0.00463
O14 -0.00301 -0.00373 0.00344
O15 0.00145 0.00138 0.00182
O16 -0.00006 0.00095 0.00119
O17 -0.00626 -0.02029 -0.02431
O18 0.00000 -0.00186 -0.00315
O19 0.00673 -0.00795 -0.00680
O20 0.00384 -0.00146 0.00788
O21 -0.00490 -0.00103 -0.00432
O22 -0.00147 0.00020 0.00373
O23 -0.00036 0.00024 0.00047
O24 -0.00204 0.00300 0.00619
O25 -0.00003 -0.00032 -0.00277
O26 -0.00489 0.00683 0.00664
O27 -0.00013 -0.00057 0.00093
O28 -0.00053 -0.00104 0.00013
O29 0.00202 0.00083 -0.00559
O30 -0.00138 0.00003 -0.00333
O31 -0.00069 0.00217 -0.00099
O32 0.00240 0.00070 0.00262
O33 -0.00419 0.00187 -0.00545
O34 0.00116 -0.00185 0.00106
O35 -0.00092 -0.00068 -0.00072
O36 0.00154 0.00193 0.00008
Cl1 -0.00184 -0.00069 -0.00151
Cl2 -0.00124 -0.00036 -0.00318
Cl3 0.00078 0.00137 -0.00033
V1 -0.00444 0.00914 -0.00879
V2 0.00868 0.01646 -0.03075
V3 0.00091 0.00242 0.00475
V4 0.00269 0.00011 -0.00189
V5 0.00148 0.00045 -0.00051
V6 0.01341 -0.00226 -0.03738
V7 -0.00147 0.00205 0.01223
V8 -0.00391 -0.00016 0.00098
V9 -0.00282 -0.00001 -0.00064
Sn1 -0.00424 -0.00001 -0.03040
Sn2 0.00306 -0.00088 0.01261
Sn3 0.00206 -0.00077 -0.00494
Sn4 -0.00560 -0.00109 0.01732
Sn5 0.00888 -0.00145 -0.04314
Sn6 0.00321 0.00107 0.00610
Sn7 -0.00312 -0.00691 -0.00633
Sn8 -0.00062 -0.00035 -0.00603
Sn9 -0.00201 -0.00183 0.00693
Sn10 0.00765 -0.00372 -0.00171
Sn11 0.00334 -0.00040 0.00782
Sn12 -0.00155 0.00097 -0.00738
Sn13 0.00219 -0.00067 0.00615
Sn14 0.00071 0.00182 -0.00659
Sn15 -0.00078 -0.00062 0.00386

O3 moved by 0.01255 -0.00821 0.00007; energy -140510.949417
O1 -0.00052 -0.00017 -0.00147
O2 0.01136 0.00134 -0.01127
O3 -0.24358 0.09193 -0.04467
O4 -0.00355 0.00252 0.00167
O5 -0.00233 0.00134 0.00286
O6 -0.00010 -0.00058 0.00071
O7 0.00067 -0.00186 0.00136
O8 0.00067 0.00033 -0.00096
O9 0.00356 -0.00120 0.00049
O10 -0.00024 0.01138 -0.00627
O11 0.00148 0.00033 -0.00378
O12 -0.01326 -0.00811 0.02294
O13 0.00091 -0.00013 -0.00136
O14 0.00356 -0.00185 -0.00196
O15 -0.00106 -0.00823 -0.00042
O16 0.00030 -0.00024 0.00044
O17 0.00161 -0.00060 0.00381
O18 0.00044 -0.00190 0.00210
O19 -0.00097 -0.00064 0.00294
O20 0.01582 -0.02659 0.01169
O21 0.00346 0.00104 0.00073
O22 0.00264 -0.00395 0.00056
O23 0.00203 -0.00083 -0.00293
O24 -0.00604 -0.00408 -0.00836
O25 -0.00063 0.00046 -0.00217
O26 0.00004 0.00058 -0.00094
O27 -0.00979 -0.00969 -0.00374
O28 -0.00233 -0.00098 -0.00340
O29 0.00150 0.00038 0.00584
O30 -0.00059 0.00196 0.00081
O31 -0.00178 0.00209 0.00283
O32 0.03531 0.00287 0.02181
O33 0.00151 0.00027 0.00052
O34 0.02440 -0.02430 -0.03818
O35 -0.00075 0.00031 -0.00771
O36 -0.00315 -0.00359 0.00163
Cl1 0.00132 0.00074 0.00100
Cl2 0.00210 -0.00185 0.00072
Cl3 0.00137 0.00134 -0.00171
V1 0.04280 -0.00936 0.00280
V2 -0.00248 -0.00338 0.00064
V3 0.00167 -0.00136 0.00246
V4 -0.00023 0.00368 -0.00159
V5 0.00212 0.00946 0.01201
V6 -0.00957 0.00365 -0.00697
V7 -0.00060 -0.00040 -0.00297
V8 0.00346 -0.01092 0.01923
V9 -0.01012 -0.00232 -0.01034
Sn1 0.00949 -0.00973 0.00365
Sn2 -0.00293 -0.00156 -0.00029
Sn3 0.00018 -0.00215 0.00125
Sn4 -0.00046 0.00097 -0.00155
Sn5 0.10594 -0.01040 0.02273
Sn6 -0.00277 0.00150 -0.00157
Sn7 0.02701 -0.00867 0.00318
Sn8 -0.00231 0.00067 0.00247
Sn9 -0.00114 0.00124 0.00292
Sn10 0.00743 0.00581 -0.00460
Sn11 -0.00229 0.00011 0.00133
Sn12 0.00524 0.01217 0.00282
Sn13 0.00075 -0.00065 -0.00168
Sn14 0.00554 0.00190 0.00388
Sn15 -0.00214 -0.00012 0.00400

O3 moved by -0.01255 0.00821 -0.00007; energy -140510.949445
O1 -0.00016 -0.00016 -0.00048
O2 -0.01032 -0.00075 0.00979
O3 0.23935 -0.10000 0.04245
O4 0.00339 -0.00177 -0.00316
O5 0.00307 -0.00135 -0.00247
O6 0.00050 0.00061 -0.00027
O7 -0.00204 0.00206 -0.00121
O8 -0.00264 -0.00025 -0.00038
O9 -0.00321 0.00001 -0.00209
O10 -0.00106 -0.01130 0.00678
O11 0.00027 -0.00088 0.00335
O12 0.00935 0.00790 -0.02039
O13 0.00147 0.00014 -0.00132
O14 -0.00285 0.00186 -0.00096
O15 0.00117 0.00838 -0.00008
O16 0.00048 0.00028 0.00126
O17 -0.00151 -0.00018 -0.00221
O18 -0.00131 0.00040 -0.00327
O19 0.00041 0.00063 -0.00430
O20 -0.01652 0.02573 -0.01168
O21 -0.00312 0.00016 -0.00232
O22 -0.00433 0.00426 0.00033
O23 -0.00027 0.00138 0.00255
O24 0.00403 0.00324 0.00782
O25 -0.00004 -0.00015 0.00026
O26 0.00077 -0.00113 -0.00042
O27 0.00877 0.00981 0.00195
O28 0.00233 0.00022 0.00217
O29 -0.00135 0.00041 -0.00428
O30 -0.00026 -0.00048 -0.00196
O31 0.00042 -0.00230 -0.00266
O32 -0.03627 -0.00179 -0.02199
O33 -0.00281 -0.00027 -0.00091
O34 -0.02448 0.02493 0.03630
O35 -0.00024 -0.00036 0.00670
O36 0.00138 0.00477 -0.00260
Cl1 -0.00169 -0.00073 0.00018
Cl2 -0.00211 -0.00069 -0.00169
Cl3 -0.00129 0.00124 0.00076
V1 -0.04474 0.01522 -0.00608
V2 0.00190 0.00337 -0.00124
V3 -0.00012 0.00144 -0.00033
V4 0.00097 -0.00385 0.00116
V5 -0.00172 -0.00971 -0.00882
V6 0.00755 -0.00215 0.00679
V7 0.00080 0.00041 0.00636
V8 -0.00320 0.01133 -0.01557
V9 0.00801 0.00083 0.01009
Sn1 -0.00505 0.00788 -0.00243
Sn2 0.00283 -0.00102 0.00130
Sn3 0.00041 0.00195 -0.00631
Sn4 0.00134 -0.00072 0.00236
Sn5 -0.09697 0.00938 -0.01826
Sn6 0.00267 0.00107 0.00259
Sn7 -0.02440 0.00778 -0.00371
Sn8 0.00106 -0.00083 -0.00137
Sn9 -0.00142 0.00070 0.00160
Sn10 -0.00312 -0.00382 0.00611
Sn11 0.00429 -0.00012 -0.00174
Sn12 -0.00266 -0.01153 -0.00328
Sn13 0.00013 0.00039 0.00244
Sn14 -0.00540 0.00003 -0.00172
Sn15 -0.00046 -0.00191 0.00046

O3 moved by 0.01255 0.00821 0.00007; energy -140510.949159
O1 -0.00060 0.00006 -0.00160
O2 0.00937 -0.00115 -0.01045
O3 -0.26262 -0.12155 -0.06064
O4 -0.00403 -0.00170 0.00092
O5 0.00037 0.00075 0.00141
O6 0.00092 0.00139 0.00250
O7 0.00062 0.00003 0.00030
O8 0.00477 0.00447 0.00025
O9 0.00260 -0.00117 -0.00015
O10 0.01574 0.02080 -0.02713
O11 0.00031 -0.00092 -0.00592
O12 -0.00918 0.00490 -0.00672
O13 0.00078 -0.00023 -0.00215
O14 0.00129 -0.00180 -0.00137
O15 -0.00528 0.01218 -0.00109
O16 -0.00092 0.00073 -0.00091
O17 -0.00269 -0.00204 0.00447
O18 -0.00061 -0.00035 -0.00020
O19 -0.00125 -0.00152 0.00188
O20 0.00055 -0.00865 -0.00032
O21 0.00302 0.00073 0.00049
O22 0.00261 0.00223 0.00025
O23 0.00203 0.00034 -0.00235
O24 -0.01109 0.00717 0.01822
O25 -0.00045 0.00019 -0.00169
O26 0.00152 0.00157 -0.00108
O27 -0.00489 0.00206 -0.00276
O28 -0.00042 -0.00028 -0.00131
O29 0.00183 0.00086 0.00549
O30 -0.00015 -0.00037 0.00111
O31 -0.00038 0.00219 0.00280
O32 0.03992 -0.01389 0.02506
O33 0.00177 0.00024 0.00070
O34 0.00208 -0.01303 -0.01225
O35 0.00041 -0.00080 -0.00517
O36 -0.00074 0.00326 0.00080
Cl1 0.00325 0.00105 0.00091
Cl2 0.00051 -0.00191 0.00042
Cl3 0.00148 0.00106 -0.00180
V1 0.03577 0.03680 0.00541
V2 -0.00447 -0.00416 -0.00078
V3 0.00032 0.00003 0.00204
V4 0.00393 -0.00622 -0.00403
V5 0.00086 0.00230 0.00554
V6 -0.00306 0.00536 -0.00090
V7 -0.00024 0.00066 -0.00072
V8 0.00247 0.00681 0.01950
V9 -0.01080 -0.00311 -0.01153
Sn1 0.01034 0.00634 0.00272
Sn2 -0.00272 -0.00150 -0.00031
Sn3 0.00078 -0.01077 0.00716
Sn4 -0.00071 -0.00057 -0.00111
Sn5 0.10945 0.00540 0.02371
Sn6 -0.00246 0.00130 -0.00122
Sn7 0.06578 0.07042 0.02254
Sn8 0.00424 -0.00003 0.00378
Sn9 0.00098 0.00161 0.00391
Sn10 0.00261 -0.00178 -0.00125
Sn11 -0.00178 0.00024 0.00107
Sn12 -0.00208 -0.00403 0.00049
Sn13 -0.00069 0.00001 -0.00333
Sn14 0.00135 -0.00027 0.00239
Sn15 -0.00234 -0.00173 0.00396

O3 moved by -0.01255 -0.00821 -0.00007; energy -140510.949202
O1 -0.00007 -0.00040 -0.00033
O2 -0.00827 0.00159 0.00889
O3 0.26043 0.13207 0.06054
O4 0.00391 0.00244 -0.00226
O5 0.00031 -0.00075 -0.00098
O6 -0.00053 -0.00137 -0.00208
O7 -0.00199 0.00014 -0.00011
O8 -0.00674 -0.00440 -0.00161
O9 -0.00224 -0.00002 -0.00144
O10 -0.01773 -0.02132 0.02863
O11 0.00146 0.00043 0.00556
O12 0.00484 -0.00513 0.00954
O13 0.00161 0.00023 -0.00051
O14 -0.00055 0.00183 -0.00159
O15 0.00560 -0.01224 0.00065
O16 0.00173 -0.00072 0.00265
O17 0.00285 0.00125 -0.00287
O18 -0.00024 -0.00117 -0.00093
O19 0.00068 0.00153 -0.00322
O20 -0.00066 0.00698 0.00067
O21 -0.00266 0.00047 -0.00208
O22 -0.00429 -0.00209 0.00062
O23 -0.00028 0.00017 0.00194
O24 0.00939 -0.00812 -0.01917
O25 -0.00022 0.00014 -0.00022
O26 -0.00075 -0.00211 -0.00029
O27 0.00352 -0.00190 0.00085
O28 0.00035 -0.00049 0.00004
O29 -0.00167 -0.00011 -0.00393
O30 -0.00071 0.00189 -0.00226
O31 -0.00100 -0.00240 -0.00262
O32 -0.04124 0.01578 -0.02541
O33 -0.00307 -0.00025 -0.00109
O34 -0.00126 0.01283 0.00880
O35 -0.00143 0.00081 0.00410
O36 -0.00106 -0.00214 -0.00176
Cl1 -0.00368 -0.00107 0.00030
Cl2 -0.00043 -0.00066 -0.00139
Cl3 -0.00140 0.00152 0.00084
V1 -0.03309 -0.03673 -0.00665
V2 0.00390 0.00418 0.00021
V3 0.00129 -0.00001 0.00008
V4 -0.00322 0.00615 0.00362
V5 -0.00034 -0.00230 -0.00211
V6 0.00087 -0.00388 0.00055
V7 0.00043 -0.00067 0.00407
V8 -0.00209 -0.00692 -0.01597
V9 0.00870 0.00165 0.01129
Sn1 -0.00593 -0.00836 -0.00136
Sn2 0.00262 -0.00107 0.00130
Sn3 -0.00025 0.01082 -0.01237
Sn4 0.00161 0.00083 0.00187
Sn5 -0.10125 -0.00825 -0.01936
Sn6 0.00235 0.00128 0.00224
Sn7 -0.06950 -0.08053 -0.02660
Sn8 -0.00568 -0.00004 -0.00267
Sn9 -0.00359 0.00037 0.00056
Sn10 0.00178 0.00384 0.00271
Sn11 0.00377 -0.00024 -0.00148
Sn12 0.00484 0.00496 -0.00086
Sn13 0.00158 -0.00027 0.00410
Sn14 -0.00107 0.00223 -0.00019
Sn15 -0.00025 -0.00027 0.00049

O3 moved by -0.00534 0.00000 0.01402; energy -140510.950652
O1 0.00049 -0.00029 0.00388
O2 -0.01547 0.00025 0.00322
O3 0.04876 -0.00830 -0.07874
O4 0.00874 0.00112 0.01859
O5 -0.00114 -0.00032 0.00232
O6 0.00125 0.00121 0.00279
O7 -0.00187 0.00050 0.00148
O8 -0.00160 0.00007 -0.00307
O9 0.00056 -0.00102 0.00086
O10 -0.01574 -0.01921 0.00959
O11 0.00006 -0.00077 0.00293
O12 -0.00003 -0.02269 0.02285
O13 0.00106 -0.00005 0.00098
O14 -0.00022 0.00055 -0.00309
O15 0.00065 -0.00060 -0.00300
O16 0.00127 -0.00124 0.00114
O17 -0.00182 -0.00063 0.00345
O18 0.00090 -0.00166 0.00265
O19 -0.00037 0.00045 0.00040
O20 -0.00195 0.00197 -0.00224
O21 0.00072 0.00102 0.00042
O22 -0.00069 -0.00048 -0.00104
O23 0.00060 0.00034 0.00127
O24 -0.00107 0.01607 0.01638
O25 -0.00006 0.00119 0.00132
O26 -0.00030 -0.00114 -0.00260
O27 -0.00032 0.00080 -0.00363
O28 0.00050 0.00052 -0.00076
O29 -0.00044 0.00033 0.00168
O30 0.00106 0.00047 0.00205
O31 -0.00018 -0.00042 0.00057
O32 0.00278 -0.00036 -0.00609
O33 -0.00066 0.00007 0.00173
O34 -0.01834 0.01979 0.00613
O35 -0.00105 0.00100 0.00346
O36 0.00020 0.00087 -0.00224
Cl1 -0.00157 -0.00055 0.00109
Cl2 -0.00006 -0.00115 -0.00081
Cl3 -0.00175 0.00123 0.00023
V1 -0.00775 0.00173 0.02508
V2 0.00172 0.00250 -0.00031
V3 0.00056 -0.00446 -0.00289
V4 0.00414 -0.00608 -0.00212
V5 -0.00089 -0.00320 -0.00097
V6 0.00097 -0.00221 0.00040
V7 -0.00102 0.00005 -0.00222
V8 0.00973 0.00113 -0.02184
V9 -0.00089 -0.00058 -0.00013
Sn1 0.00684 -0.00026 -0.01677
Sn2 0.00062 -0.00142 -0.00324
Sn3 -0.00109 0.00592 -0.00693
Sn4 0.00020 0.00063 -0.00404
Sn5 -0.01868 -0.00059 0.01134
Sn6 -0.00006 0.00136 -0.00161
Sn7 -0.00101 0.00575 0.01972
Sn8 -0.00080 0.00028 0.00314
Sn9 -0.00311 0.00571 -0.00235
Sn10 0.00682 0.00579 -0.00210
Sn11 0.00210 0.00009 -0.00367
Sn12 0.00002 -0.00003 0.00503
Sn13 -0.00094 -0.00064 -0.00351
Sn14 0.00035 0.00066 0.00382
Sn15 -0.00073 -0.00111 0.00002

O3 moved by 0.00534 0.00000 -0.01402; energy -140510.950676
O1 -0.00114 -0.00004 -0.00573
O2 0.01672 0.00028 -0.00476
O3 -0.04995 0.00766 0.07686
O4 -0.00855 -0.00034 -0.01928
O5 0.00187 0.00033 -0.00195
O6 -0.00085 -0.00122 -0.00241
O7 0.00050 -0.00033 -0.00131
O8 -0.00042 -0.00006 0.00171
O9 -0.00027 -0.00019 -0.00246
O10 0.01371 0.01861 -0.00859
O11 0.00165 0.00026 -0.00327
O12 -0.00422 0.02317 -0.02063
O13 0.00133 0.00005 -0.00362
O14 0.00101 -0.00056 0.00017
O15 -0.00038 0.00061 0.00254
O16 -0.00047 0.00122 0.00059
O17 0.00203 -0.00011 -0.00193
O18 -0.00178 0.00014 -0.00386
O19 -0.00022 -0.00046 -0.00174
O20 0.00164 -0.00350 0.00254
O21 -0.00042 0.00018 -0.00202
O22 -0.00100 0.00065 0.00192
O23 0.00113 0.00017 -0.00162
O24 -0.00078 -0.01762 -0.01771
O25 -0.00060 -0.00084 -0.00320
O26 0.00112 0.00063 0.00127
O27 -0.00089 -0.00075 0.00181
O28 -0.00055 -0.00126 -0.00051
O29 0.00062 0.00047 -0.00013
O30 -0.00194 0.00104 -0.00323
O31 -0.00122 0.00023 -0.00038
O32 -0.00299 0.00173 0.00640
O33 -0.00070 -0.00006 -0.00211
O34 0.01849 -0.01935 -0.00925
O35 0.00001 -0.00098 -0.00442
O36 -0.00203 0.00020 0.00132
Cl1 0.00117 0.00054 0.00013
Cl2 0.00014 -0.00142 -0.00015
Cl3 0.00180 0.00134 -0.00117
V1 0.01079 -0.00180 -0.02624
V2 -0.00228 -0.00252 -0.00026
V3 0.00105 0.00438 0.00495
V4 -0.00357 0.00616 0.00177
V5 0.00138 0.00312 0.00431
V6 -0.00311 0.00372 -0.00071
V7 0.00128 -0.00004 0.00560
V8 -0.00900 -0.00107 0.02472
V9 -0.00126 -0.00091 -0.00017
Sn1 -0.00257 -0.00176 0.01848
Sn2 -0.00068 -0.00116 0.00427
Sn3 0.00162 -0.00587 0.00168
Sn4 0.00073 -0.00036 0.00484
Sn5 0.01811 -0.00124 -0.00906
Sn6 0.00000 0.00122 0.00262
Sn7 0.00416 -0.00599 -0.01977
Sn8 -0.00068 -0.00028 -0.00205
Sn9 0.00050 -0.00363 0.00676
Sn10 -0.00259 -0.00379 0.00366
Sn11 -0.00005 -0.00010 0.00324
Sn12 0.00272 0.00089 -0.00549
Sn13 0.00188 0.00036 0.00429
Sn14 -0.00019 0.00119 -0.00165
Sn15 -0.00184 -0.00090 0.00441

O4 moved by 0.01255 -0.00821 0.00007; energy -140510.949736
O1 -0.00163 0.01120 0.02464
O2 -0.00037 0.00063 -0.00717
O3 -0.00436 0.00168 0.00515
O4 -0.18416 0.10818 -0.04956
O5 0.00005 0.00040 -0.00056
O6 0.00044 0.00209 0.00184
O7 -0.00057 0.00006 0.00043
O8 -0.00017 0.00112 0.00025
O9 -0.00078 -0.00188 -0.00061
O10 -0.00153 0.00847 0.00795
O11 -0.00552 0.01158 -0.00702
O12 -0.00391 -0.00035 0.00426
O13 0.00150 -0.00155 -0.00042
O14 0.00075 -0.00047 -0.00150
O15 -0.00123 0.00102 -0.00043
O16 -0.00312 -0.01340 0.00126
O17 0.00000 -0.00062 0.00120
O18 0.00025 -0.00213 0.00099
O19 -0.00056 -0.00031 0.00027
O20 0.00204 -0.00302 0.00170
O21 0.00148 -0.00013 -0.00052
O22 0.00036 -0.00069 -0.00045
O23 0.00155 -0.00163 -0.00014
O24 -0.00171 0.00014 0.00087
O25 -0.00325 -0.00248 -0.00591
O26 0.00031 -0.00023 0.00009
O27 -0.00212 -0.00183 -0.00051
O28 0.00023 -0.00816 -0.00070
O29 0.00031 0.00021 0.00207
O30 -0.00013 0.00042 -0.00045
O31 -0.00089 -0.00004 0.00065
O32 0.00143 0.00160 0.00211
O33 -0.00269 0.00201 -0.00258
O34 0.00283 -0.00829 0.01132
O35 0.02633 -0.02971 -0.02462
O36 -0.00126 0.00017 0.00046
Cl1 0.00609 0.00186 -0.00017
Cl2 0.02178 -0.00643 -0.00177
Cl3 0.00871 0.00124 -0.00370
V1 0.00361 0.00232 -0.01259
V2 -0.00099 -0.00083 -0.00048
V3 0.03069 -0.02466 0.00439
V4 0.00045 0.00007 -0.00140
V5 -0.00990 0.00971 0.00150
V6 -0.00257 0.00150 -0.00110
V7 0.00022 0.00117 0.00011
V8 0.09248 -0.01315 0.00263
V9 -0.00250 -0.00042 -0.00175
Sn1 0.00433 -0.00203 0.00006
Sn2 -0.00042 -0.00204 0.00161
Sn3 0.00294 -0.00519 0.00069
Sn4 0.00421 -0.00012 -0.00590
Sn5 0.00246 -0.00458 0.01593
Sn6 -0.00181 0.00131 -0.00080
Sn7 0.00267 -0.00303 -0.00514
Sn8 -0.00117 0.00262 0.00246
Sn9 0.02365 -0.04442 0.03212
Sn10 0.00235 0.00197 -0.00119
Sn11 -0.00377 0.00077 0.00712
Sn12 0.00095 0.00158 -0.00031
Sn13 0.00019 -0.00059 0.00205
Sn14 0.00148 0.00035 0.00014
Sn15 -0.00607 0.00694 0.00112

O4 moved by -0.01255 0.00821 -0.00007; energy -140510.949710
O1 0.00078 -0.01132 -0.02674
O2 0.00120 -0.00011 0.00583
O3 0.00326 -0.00176 -0.00683
O4 0.19183 -0.10469 0.04580
O5 0.00068 -0.00040 0.00096
O6 -0.00005 -0.00210 -0.00148
O7 -0.00079 0.00014 -0.00029
O8 -0.00189 -0.00114 -0.00165
O9 0.00111 0.00070 -0.00100
O10 -0.00014 -0.00897 -0.00725
O11 0.00761 -0.01178 0.00653
O12 -0.00021 0.00034 -0.00170
O13 0.00086 0.00161 -0.00223
O14 0.00002 0.00046 -0.00146
O15 0.00151 -0.00104 -0.00006
O16 0.00384 0.01321 0.00044
O17 0.00018 -0.00015 0.00034
O18 -0.00113 0.00064 -0.00220
O19 -0.00002 0.00032 -0.00162
O20 -0.00240 0.00162 -0.00149
O21 -0.00116 0.00132 -0.00107
O22 -0.00204 0.00087 0.00134
O23 0.00019 0.00217 -0.00020
O24 -0.00009 -0.00125 -0.00184
O25 0.00256 0.00269 0.00396
O26 0.00052 -0.00030 -0.00144
O27 0.00096 0.00190 -0.00130
O28 -0.00020 0.00731 -0.00046
O29 -0.00013 0.00057 -0.00051
O30 -0.00074 0.00108 -0.00074
O31 -0.00048 -0.00016 -0.00050
O32 -0.00179 -0.00020 -0.00190
O33 0.00143 -0.00205 0.00218
O34 -0.00238 0.00829 -0.01459
O35 -0.02786 0.03047 0.02442
O36 -0.00054 0.00094 -0.00145
Cl1 -0.00649 -0.00182 0.00143
Cl2 -0.02119 0.00369 0.00084
Cl3 -0.00880 0.00131 0.00282
V1 -0.00089 -0.00227 0.01149
V2 0.00045 0.00085 -0.00008
V3 -0.02908 0.02555 -0.00174
V4 0.00020 -0.00009 0.00106
V5 0.01021 -0.00984 0.00189
V6 0.00046 -0.00004 0.00087
V7 0.00003 -0.00118 0.00328
V8 -0.10000 0.01276 -0.00052
V9 0.00038 -0.00105 0.00151
Sn1 -0.00007 0.00005 0.00148
Sn2 0.00030 -0.00053 -0.00051
Sn3 -0.00236 0.00517 -0.00610
Sn4 -0.00336 0.00038 0.00686
Sn5 -0.00219 0.00263 -0.01386
Sn6 0.00175 0.00124 0.00181
Sn7 -0.00003 0.00213 0.00480
Sn8 -0.00029 -0.00261 -0.00135
Sn9 -0.02594 0.04291 -0.02482
Sn10 0.00193 0.00002 0.00275
Sn11 0.00578 -0.00072 -0.00766
Sn12 0.00175 -0.00073 -0.00011
Sn13 0.00071 0.00035 -0.00121
Sn14 -0.00132 0.00152 0.00201
Sn15 0.00356 -0.00887 0.00326

O4 moved by 0.01255 0.00821 0.00007; energy -140510.949848
O1 -0.00258 -0.00868 0.01876
O2 -0.00035 0.00013 -0.00648
O3 -0.00430 -0.00253 0.00600
O4 -0.17589 -0.09371 -0.00834
O5 0.00001 0.00025 0.00032
O6 0.00138 0.00099 0.00201
O7 -0.00075 -0.00050 0.00081
O8 0.00050 0.00138 0.00069
O9 -0.00142 -0.00225 -0.00196
O10 0.00489 0.00828 0.01100
O11 0.02943 0.02765 -0.02134
O12 -0.00379 -0.00060 0.00407
O13 0.00060 -0.00042 -0.00378
O14 0.00058 -0.00005 -0.00056
O15 -0.00132 0.00162 0.00077
O16 -0.00171 0.00840 0.00004
O17 0.00001 -0.00072 -0.00044
O18 0.00004 -0.00222 0.00097
O19 -0.00042 -0.00009 -0.00008
O20 0.00122 -0.00236 0.00127
O21 0.00039 0.00133 -0.00037
O22 0.00044 0.00098 -0.00064
O23 0.00159 0.00302 -0.00076
O24 -0.00150 -0.00024 0.00092
O25 0.00199 0.00789 0.00248
O26 0.00035 0.00021 -0.00066
O27 -0.00180 -0.00112 -0.00144
O28 -0.00275 0.01188 -0.00363
O29 0.00027 0.00060 0.00180
O30 0.00005 0.00134 0.00029
O31 -0.00099 0.00034 0.00126
O32 0.00119 0.00070 0.00215
O33 -0.00344 0.00226 0.00196
O34 -0.00147 -0.00717 0.00655
O35 -0.00371 -0.02080 -0.01370
O36 -0.00124 0.00053 0.00055
Cl1 0.01789 0.00328 -0.00127
Cl2 0.00876 -0.00443 -0.00101
Cl3 0.01010 0.00054 -0.00400
V1 0.00291 0.00341 -0.00713
V2 -0.00122 -0.00041 -0.00103
V3 0.02177 0.00922 0.01157
V4 -0.00013 -0.00028 -0.00174
V5 0.00128 0.00257 0.00402
V6 -0.00175 0.00187 -0.00094
V7 0.00017 -0.00025 0.00180
V8 0.09566 0.03109 0.00154
V9 -0.00215 -0.00127 -0.00184
Sn1 0.00377 -0.00110 -0.00030
Sn2 -0.00384 -0.00137 0.00852
Sn3 -0.00971 -0.01451 -0.00234
Sn4 0.00263 0.00148 -0.00520
Sn5 0.00259 0.00226 0.01503
Sn6 -0.00120 0.00102 -0.00020
Sn7 0.00215 -0.00234 -0.00905
Sn8 0.00079 0.00095 -0.00058
Sn9 0.01410 0.04202 -0.01397
Sn10 0.00255 0.00144 -0.00086
Sn11 0.00111 0.00085 0.00249
Sn12 0.00087 -0.00001 -0.00072
Sn13 0.00074 -0.00138 -0.00261
Sn14 -0.00048 -0.00172 0.00264
Sn15 -0.00487 -0.00923 0.00664

O4 moved by -0.01255 -0.00821 -0.00007; energy -140510.949805
O1 0.00169 0.00818 -0.02105
O2 0.00119 0.00040 0.00515
O3 0.00323 0.00247 -0.00774
O4 0.18413 0.09399 0.00642
O5 0.00072 -0.00026 0.00006
O6 -0.00100 -0.00102 -0.00166
O7 -0.00062 0.00069 -0.00066
O8 -0.00255 -0.00141 -0.00210
O9 0.00176 0.00107 0.00036
O10 -0.00673 -0.00876 -0.01037
O11 -0.02827 -0.02869 0.02163
O12 -0.00033 0.00060 -0.00153
O13 0.00177 0.00047 0.00113
O14 0.00020 0.00006 -0.00238
O15 0.00162 -0.00164 -0.00124
O16 0.00256 -0.00829 0.00171
O17 0.00017 -0.00005 0.00201
O18 -0.00092 0.00073 -0.00219
O19 -0.00014 0.00010 -0.00128
O20 -0.00159 0.00096 -0.00105
O21 -0.00008 -0.00013 -0.00123
O22 -0.00211 -0.00084 0.00155
O23 0.00017 -0.00253 0.00041
O24 -0.00029 -0.00088 -0.00189
O25 -0.00266 -0.00765 -0.00442
O26 0.00048 -0.00073 -0.00071
O27 0.00063 0.00120 -0.00039
O28 0.00266 -0.01258 0.00237
O29 -0.00010 0.00017 -0.00024
O30 -0.00093 0.00017 -0.00149
O31 -0.00038 -0.00054 -0.00112
O32 -0.00156 0.00072 -0.00195
O33 0.00208 -0.00228 -0.00230
O34 0.00205 0.00720 -0.00979
O35 0.00295 0.02082 0.01280
O36 -0.00055 0.00059 -0.00153
Cl1 -0.01795 -0.00317 0.00253
Cl2 -0.00882 0.00184 0.00010
Cl3 -0.01033 0.00204 0.00314
V1 -0.00017 -0.00338 0.00601
V2 0.00069 0.00042 0.00048
V3 -0.02016 -0.00791 -0.00845
V4 0.00079 0.00027 0.00139
V5 -0.00070 -0.00263 -0.00070
V6 -0.00036 -0.00040 0.00069
V7 0.00006 0.00023 0.00161
V8 -0.10338 -0.03066 0.00071
V9 0.00003 -0.00022 0.00161
Sn1 0.00048 -0.00089 0.00185
Sn2 0.00376 -0.00122 -0.00759
Sn3 0.01009 0.01465 -0.00294
Sn4 -0.00180 -0.00121 0.00618
Sn5 -0.00236 -0.00401 -0.01300
Sn6 0.00114 0.00157 0.00121
Sn7 0.00048 0.00147 0.00875
Sn8 -0.00227 -0.00098 0.00164
Sn9 -0.01615 -0.04053 0.01891
Sn10 0.00172 0.00054 0.00244
Sn11 0.00089 -0.00086 -0.00289
Sn12 0.00182 0.00086 0.00028
Sn13 0.00016 0.00112 0.00343
Sn14 0.00065 0.00355 -0.00046
Sn15 0.00239 0.00718 -0.00225

O4 moved by -0.00534 0.00000 0.01402; energy -140510.950178
O1 0.01227 0.00018 0.03356
O2 0.00066 0.00013 0.00962
O3 0.00307 -0.00055 0.01596
O4 0.04766 0.03239 -0.14669
O5 0.00024 -0.00092 0.00162
O6 0.00193 0.00175 0.00360
O7 -0.00197 0.00009 0.00196
O8 -0.00209 -0.00057 -0.00060
O9 -0.00320 -0.00266 0.00050
O10 0.00246 -0.00346 -0.00780
O11 -0.02297 -0.02072 0.00272
O12 -0.00243 -0.00164 0.00377
O13 0.00123 -0.00075 -0.00046
O14 0.00056 0.00042 -0.00210
O15 0.00012 0.00016 -0.00080
O16 0.00099 0.00330 -0.00185
O17 0.00020 0.00036 0.00145
O18 0.00057 -0.00274 0.00198
O19 -0.00113 0.00004 0.00084
O20 -0.00039 -0.00141 0.00106
O21 -0.00216 0.00138 -0.00043
O22 -0.00170 0.00011 -0.00134
O23 0.00002 -0.00011 0.00065
O24 -0.00087 0.00101 0.00128
O25 0.00319 0.01006 0.00385
O26 0.00015 -0.00092 -0.00169
O27 -0.00195 -0.00114 -0.00173
O28 -0.00121 0.00110 -0.00647
O29 0.00026 0.00033 -0.00020
O30 0.00033 0.00129 0.00094
O31 -0.00115 0.00046 0.00132
O32 0.00160 0.00120 0.00085
O33 -0.00519 0.00198 0.00297
O34 0.00216 -0.00438 -0.00102
O35 -0.02143 0.02136 0.00763
O36 -0.00095 0.00038 0.00003
Cl1 -0.00206 -0.00102 -0.00016
Cl2 -0.00341 -0.00025 -0.00174
Cl3 0.00030 0.00122 -0.00002
V1 -0.00230 0.00604 -0.00388
V2 0.00112 0.00108 -0.00183
V3 -0.00459 0.00572 0.03769
V4 -0.00108 -0.00053 -0.00151
V5 0.00244 -0.00166 0.00827
V6 -0.00004 -0.00066 -0.00176
V7 0.00106 0.00126 -0.00080
V8 -0.03607 -0.00024 0.01942
V9 -0.00093 -0.00093 -0.00105
Sn1 0.00000 -0.00106 -0.00295
Sn2 0.00374 -0.00157 -0.00354
Sn3 -0.00121 0.00364 0.00234
Sn4 0.00528 0.00179 -0.01148
Sn5 0.01201 -0.00110 -0.01958
Sn6 0.00102 0.00137 0.00004
Sn7 -0.00238 -0.00503 0.00061
Sn8 -0.00084 -0.00220 0.00128
Sn9 0.00521 -0.04266 0.05898
Sn10 0.00138 0.00178 -0.00072
Sn11 0.00770 0.00011 -0.00656
Sn12 0.00256 0.00112 0.00046
Sn13 0.00167 -0.00238 -0.00441
Sn14 0.00059 0.00320 0.00302
Sn15 -0.00011 -0.00451 0.00491

O4 moved by 0.00534 0.00000 -0.01402; energy -140510.950217
O1 -0.01247 -0.00045 -0.03489
O2 0.00016 0.00040 -0.01111
O3 -0.00440 0.00052 -0.01818
O4 -0.04912 -0.03115 0.14304
O5 0.00049 0.00093 -0.00123
O6 -0.00155 -0.00174 -0.00320
O7 0.00059 0.00009 -0.00180
O8 0.00007 0.00057 -0.00076
O9 0.00354 0.00146 -0.00213
O10 -0.00413 0.00329 0.00873
O11 0.02446 0.01981 -0.00322
O12 -0.00173 0.00165 -0.00121
O13 0.00114 0.00080 -0.00228
O14 0.00022 -0.00043 -0.00081
O15 0.00014 -0.00016 0.00037
O16 -0.00017 -0.00319 0.00361
O17 -0.00002 -0.00113 0.00009
O18 -0.00145 0.00121 -0.00317
O19 0.00056 -0.00004 -0.00220
O20 0.00005 -0.00002 -0.00083
O21 0.00250 -0.00018 -0.00118
O22 0.00003 0.00010 0.00227
O23 0.00176 0.00064 -0.00107
O24 -0.00093 -0.00214 -0.00225
O25 -0.00380 -0.00960 -0.00577
O26 0.00068 0.00041 0.00036
O27 0.00075 0.00120 -0.00006
O28 0.00116 -0.00189 0.00520
O29 -0.00008 0.00044 0.00176
O30 -0.00121 0.00023 -0.00213
O31 -0.00024 -0.00065 -0.00115
O32 -0.00197 0.00024 -0.00061
O33 0.00386 -0.00197 -0.00336
O34 -0.00167 0.00432 -0.00200
O35 0.02024 -0.02109 -0.00882
O36 -0.00085 0.00073 -0.00098
Cl1 0.00161 0.00101 0.00138
Cl2 0.00340 -0.00232 0.00081
Cl3 -0.00006 0.00133 -0.00097
V1 0.00515 -0.00610 0.00261
V2 -0.00169 -0.00109 0.00127
V3 0.00667 -0.00386 -0.03385
V4 0.00171 0.00054 0.00113
V5 -0.00195 0.00162 -0.00493
V6 -0.00209 0.00216 0.00150
V7 -0.00084 -0.00127 0.00425
V8 0.03652 0.00050 -0.01664
V9 -0.00120 -0.00056 0.00078
Sn1 0.00428 -0.00093 0.00451
Sn2 -0.00387 -0.00100 0.00463
Sn3 0.00170 -0.00372 -0.00759
Sn4 -0.00435 -0.00152 0.01230
Sn5 -0.01198 -0.00074 0.02200
Sn6 -0.00113 0.00120 0.00101
Sn7 0.00511 0.00421 -0.00111
Sn8 -0.00060 0.00222 -0.00026
Sn9 -0.00671 0.04212 -0.05333
Sn10 0.00290 0.00021 0.00226
Sn11 -0.00569 -0.00011 0.00620
Sn12 0.00013 -0.00027 -0.00094
Sn13 -0.00076 0.00211 0.00522
Sn14 -0.00042 -0.00138 -0.00092
Sn15 -0.00251 0.00244 -0.00035

O5 moved by 0.01255 -0.00821 0.00007; energy -140510.949779
O1 0.00055 -0.00169 0.00055
O2 -0.00097 -0.00790 0.01757
O3 -0.00254 0.00233 -0.00281
O4 -0.00059 0.00041 -0.00043
O5 -0.17352 0.11352 0.00928
O6 0.00193 -0.00034 0.00000
O7 0.01693 -0.01748 -0.00014
O8 0.01009 0.00248 0.01189
O9 0.00436 -0.00243 -0.00036
O10 -0.00046 0.00121 0.00156
O11 0.00150 -0.00056 -0.00058
O12 0.02340 0.00596 -0.03092
O13 0.00122 0.00027 0.00002
O14 -0.00012 -0.00210 -0.00143
O15 0.00245 -0.00048 0.00035
O16 0.00055 -0.00027 0.00127
O17 -0.00248 -0.01262 0.00035
O18 0.02140 -0.01259 0.00823
O19 0.00225 -0.00091 -0.00227
O20 0.00341 -0.00422 0.00194
O21 0.00146 0.00229 -0.00018
O22 -0.00041 -0.00112 0.00161
O23 0.00080 -0.00006 0.00037
O24 -0.00125 0.00180 -0.00052
O25 0.00010 0.00128 -0.00061
O26 -0.01202 0.00088 -0.01032
O27 -0.00121 -0.00172 -0.00268
O28 -0.00017 -0.00027 -0.00134
O29 -0.00261 -0.01120 0.00145
O30 0.00577 0.00905 0.00194
O31 0.00346 0.00896 -0.00078
O32 0.00099 0.00340 -0.00047
O33 0.00213 0.00062 -0.00671
O34 0.00103 0.00008 -0.00667
O35 -0.00054 0.00032 -0.00131
O36 0.00194 -0.00244 -0.00235
Cl1 -0.00018 0.00003 0.00076
Cl2 0.00021 -0.00126 -0.00022
Cl3 -0.00029 0.00125 -0.00115
V1 -0.00609 0.00109 0.01532
V2 0.03278 -0.01691 0.01360
V3 -0.00029 0.00011 0.00268
V4 0.00023 0.00377 -0.00016
V5 0.00024 0.00116 0.00249
V6 -0.00219 0.01154 -0.00496
V7 -0.00799 -0.00466 -0.00112
V8 0.00047 -0.00148 0.00276
V9 0.00192 -0.00364 -0.00001
Sn1 0.02711 -0.01252 -0.00329
Sn2 -0.00120 0.00047 0.00325
Sn3 0.00010 0.00041 -0.00321
Sn4 -0.01197 0.01001 0.00519
Sn5 0.00299 -0.00153 -0.00333
Sn6 0.00050 0.00234 -0.00281
Sn7 -0.00127 -0.00644 -0.00129
Sn8 -0.00130 0.00052 0.00031
Sn9 -0.00185 0.00116 0.00121
Sn10 0.06087 -0.05528 -0.02529
Sn11 0.00652 -0.00438 0.00759
Sn12 -0.00375 0.00606 -0.00134
Sn13 -0.00432 -0.00558 0.00216
Sn14 0.00080 0.00054 0.00365
Sn15 -0.00093 -0.00125 0.00173

O5 moved by -0.01255 0.00821 -0.00007; energy -140510.949748
O1 -0.00123 0.00139 -0.00250
O2 0.00165 0.00849 -0.01893
O3 0.00141 -0.00243 0.00100
O4 0.00052 0.00033 -0.00085
O5 0.17628 -0.12093 -0.01513
O6 -0.00151 0.00040 0.00037
O7 -0.01788 0.01727 0.00038
O8 -0.01199 -0.00246 -0.01307
O9 -0.00415 0.00119 -0.00129
O10 -0.00120 -0.00134 -0.00060
O11 0.00023 0.00003 0.00024
O12 -0.02788 -0.00633 0.03397
O13 0.00118 -0.00029 -0.00270
O14 0.00089 0.00210 -0.00148
O15 -0.00216 0.00049 -0.00079
O16 0.00025 0.00027 0.00046
O17 0.00254 0.01183 0.00127
O18 -0.02286 0.01131 -0.00973
O19 -0.00282 0.00088 0.00097
O20 -0.00380 0.00281 -0.00170
O21 -0.00114 -0.00112 -0.00141
O22 -0.00125 0.00126 -0.00066
O23 0.00094 0.00059 -0.00072
O24 -0.00057 -0.00285 -0.00045
O25 -0.00076 -0.00095 -0.00130
O26 0.01287 -0.00147 0.00893
O27 0.00006 0.00181 0.00087
O28 0.00010 -0.00048 0.00007
O29 0.00294 0.01216 0.00006
O30 -0.00646 -0.00756 -0.00306
O31 -0.00486 -0.00923 0.00093
O32 -0.00138 -0.00201 0.00068
O33 -0.00341 -0.00058 0.00620
O34 -0.00047 -0.00009 0.00347
O35 -0.00060 -0.00033 0.00033
O36 -0.00367 0.00350 0.00134
Cl1 -0.00022 -0.00003 0.00045
Cl2 -0.00014 -0.00133 -0.00072
Cl3 0.00037 0.00133 0.00022
V1 0.00887 -0.00109 -0.01650
V2 -0.03107 0.01722 -0.01211
V3 0.00191 -0.00012 -0.00054
V4 0.00042 -0.00386 -0.00022
V5 0.00027 -0.00117 0.00086
V6 0.00017 -0.00999 0.00464
V7 0.00828 0.00488 0.00456
V8 0.00004 0.00149 0.00059
V9 -0.00413 0.00219 -0.00022
Sn1 -0.02250 0.01098 0.00468
Sn2 0.00117 -0.00307 -0.00225
Sn3 0.00045 -0.00041 -0.00200
Sn4 0.01289 -0.00982 -0.00421
Sn5 -0.00289 -0.00030 0.00555
Sn6 -0.00058 0.00024 0.00387
Sn7 0.00394 0.00559 0.00081
Sn8 -0.00017 -0.00052 0.00075
Sn9 -0.00074 0.00084 0.00328
Sn10 -0.06112 0.06432 0.03068
Sn11 -0.00438 0.00440 -0.00807
Sn12 0.00642 -0.00520 0.00080
Sn13 0.00523 0.00521 -0.00134
Sn14 -0.00068 0.00129 -0.00151
Sn15 -0.00168 -0.00074 0.00274

O5 moved by -0.00534 0.00000 0.01402; energy -140510.950072
O1 -0.00091 0.00081 -0.00209
O2 0.00959 -0.01740 0.02279
O3 0.00213 -0.00220 0.00282
O4 -0.00024 0.00116 0.00072
O5 0.09092 0.00000 -0.14972
O6 -0.00108 0.00000 -0.00114
O7 -0.00280 0.00255 -0.00569
O8 0.00162 0.00000 0.00367
O9 -0.00028 0.00047 -0.00187
O10 -0.00118 -0.00013 0.00193
O11 0.00133 0.00024 -0.00072
O12 -0.03890 0.00000 0.03472
O13 0.00220 0.00000 -0.00309
O14 -0.00021 0.00000 0.00152
O15 0.00317 0.00000 0.00145
O16 0.00107 0.00000 0.00081
O17 0.00137 0.00102 -0.00223
O18 -0.00046 -0.00076 -0.00448
O19 -0.00011 0.00000 -0.00286
O20 -0.00154 0.00049 0.00134
O21 -0.00028 -0.00047 -0.00187
O22 -0.00118 0.00013 0.00193
O23 0.00133 -0.00024 -0.00072
O24 -0.00132 -0.00320 -0.00019
O25 -0.00091 -0.00081 -0.00209
O26 0.00959 0.01740 0.02279
O27 0.00213 0.00220 0.00282
O28 -0.00024 -0.00116 0.00072
O29 0.00137 -0.00102 -0.00223
O30 -0.00046 0.00076 -0.00448
O31 -0.00280 -0.00255 -0.00569
O32 -0.00154 -0.00049 0.00134
O33 -0.00362 0.00000 0.00346
O34 -0.00132 0.00000 0.00768
O35 -0.00990 0.00000 0.01212
O36 -0.00132 0.00320 -0.00019
Cl1 -0.00055 0.00000 0.00076
Cl2 0.00109 -0.00189 0.00156
Cl3 0.00109 0.00189 0.00156
V1 0.00912 0.00000 -0.02370
V2 0.00112 0.00000 0.02727
V3 0.00439 0.00000 0.00072
V4 -0.00095 0.00000 0.00111
V5 0.00005 0.00155 -0.00260
V6 -0.00164 0.00188 0.00385
V7 0.00021 0.00000 0.00613
V8 0.00005 -0.00155 -0.00260
V9 -0.00164 -0.00188 0.00385
Sn1 -0.03729 -0.03668 0.04253
Sn2 -0.00006 -0.00394 0.00293
Sn3 0.00004 0.00000 -0.00375
Sn4 0.00384 -0.00355 0.00303
Sn5 -0.00090 -0.00097 -0.00951
Sn6 -0.00006 0.00394 0.00293
Sn7 0.00013 0.00076 -0.00344
Sn8 -0.00225 0.00000 -0.00269
Sn9 -0.00266 0.00074 0.00329
Sn10 -0.03729 0.03668 0.04253
Sn11 0.00851 0.00000 -0.02243
Sn12 0.00013 -0.00076 -0.00344
Sn13 0.00384 0.00355 0.00303
Sn14 -0.00090 0.00097 -0.00951
Sn15 -0.00266 -0.00074 0.00329

O5 moved by 0.00534 0.00000 -0.01402; energy -140510.950049
O1 0.00026 -0.00117 0.00022
O2 -0.00861 0.01770 -0.02401
O3 -0.00331 0.00213 -0.00464
O4 0.00023 -0.00038 -0.00196
O5 -0.08678 0.00000 0.14847
O6 0.00148 0.00000 0.00160
O7 0.00132 -0.00237 0.00600
O8 -0.00376 0.00000 -0.00521
O9 0.00067 -0.00168 0.00032
O10 -0.00051 -0.00012 -0.00110
O11 0.00043 -0.00075 0.00031
O12 0.03385 0.00000 -0.03162
O13 0.00018 0.00000 0.00049
O14 0.00098 0.00000 -0.00451
O15 -0.00294 0.00000 -0.00194
O16 -0.00027 0.00000 0.00094
O17 -0.00121 -0.00170 0.00379
O18 -0.00029 -0.00082 0.00337
O19 -0.00046 0.00000 0.00147
O20 0.00120 -0.00191 -0.00115
O21 0.00067 0.00168 0.00032
O22 -0.00051 0.00012 -0.00110
O23 0.00043 0.00075 0.00031
O24 -0.00042 0.00210 -0.00081
O25 0.00026 0.00117 0.00022
O26 -0.00861 -0.01770 -0.02401
O27 -0.00331 -0.00213 -0.00464
O28 0.00023 0.00038 -0.00196
O29 -0.00121 0.00170 0.00379
O30 -0.00029 0.00082 0.00337
O31 0.00132 0.00237 0.00600
O32 0.00120 0.00191 -0.00115
O33 0.00245 0.00000 -0.00399
O34 0.00180 0.00000 -0.01069
O35 0.00903 0.00000 -0.01313
O36 -0.00042 -0.00210 -0.00081
Cl1 0.00016 0.00000 0.00045
Cl2 -0.00104 -0.00067 -0.00252
Cl3 -0.00104 0.00067 -0.00252
V1 -0.00631 0.00000 0.02244
V2 -0.00106 0.00000 -0.02770
V3 -0.00281 0.00000 0.00138
V4 0.00149 0.00000 -0.00146
V5 0.00040 -0.00169 0.00593
V6 -0.00039 -0.00044 -0.00409
V7 -0.00010 0.00000 -0.00282
V8 0.00040 0.00169 0.00593
V9 -0.00039 0.00044 -0.00409
Sn1 0.03974 0.03178 -0.04044
Sn2 -0.00005 0.00135 -0.00203
Sn3 0.00051 0.00000 -0.00149
Sn4 -0.00301 0.00390 -0.00239
Sn5 0.00105 -0.00087 0.01176
Sn6 -0.00005 -0.00135 -0.00203
Sn7 0.00258 -0.00157 0.00310
Sn8 0.00079 0.00000 0.00383
Sn9 0.00008 0.00130 0.00111
Sn10 0.03974 -0.03178 -0.04044
Sn11 -0.00649 0.00000 0.02195
Sn12 0.00258 0.00157 0.00310
Sn13 -0.00301 -0.00390 -0.00239
Sn14 0.00105 0.00087 0.01176
Sn15 0.00008 -0.00130 0.00111

O6 moved by 0.01255 -0.00821 0.00007; energy -140510.949643
O1 -0.00452 0.00124 -0.00473
O2 0.00102 0.00119 0.00001
O3 -0.00065 -0.00030 -0.00073
O4 -0.00030 0.00163 -0.00016
O5 0.00209 -0.00038 -0.00031
O6 -0.18804 0.12588 -0.09408
O7 0.00181 0.01037 -0.00334
O8 -0.00268 0.00167 -0.00213
O9 0.00194 0.00049 -0.00052
O10 -0.00108 0.00017 0.00097
O11 0.00168 0.00022 -0.00137
O12 -0.00205 -0.00199 0.00114
O13 0.00176 -0.00204 -0.00156
O14 0.01358 0.00205 0.00713
O15 -0.00037 0.00148 0.00105
O16 0.00053 -0.00015 0.00168
O17 0.00720 0.01029 -0.00226
O18 -0.00428 -0.01269 -0.00222
O19 0.00085 -0.00125 -0.00177
O20 -0.00008 -0.00124 0.00072
O21 0.00533 -0.00524 0.00040
O22 -0.00101 -0.00007 0.00142
O23 0.00299 -0.00074 -0.00151
O24 -0.00639 -0.00028 -0.00431
O25 0.00076 -0.00654 0.01267
O26 0.00433 -0.00238 -0.00137
O27 -0.00011 -0.00180 0.00098
O28 0.00170 -0.00056 0.00262
O29 0.01536 -0.00797 0.00559
O30 -0.00230 -0.00925 -0.00270
O31 0.01866 -0.01227 -0.01466
O32 -0.00014 -0.00018 -0.00044
O33 0.03475 0.00558 0.02131
O34 -0.00003 -0.00026 0.00023
O35 0.00170 0.00024 0.00275
O36 -0.00598 -0.01009 0.01366
Cl1 -0.00105 -0.00001 0.00068
Cl2 0.00020 -0.00139 -0.00005
Cl3 -0.00092 0.00115 0.00057
V1 0.00204 0.00166 -0.00209
V2 -0.00550 -0.00773 0.00535
V3 0.00289 -0.00522 -0.00558
V4 0.03352 -0.01901 0.03060
V5 -0.00094 0.00124 0.00006
V6 -0.00647 -0.00464 0.00099
V7 -0.00001 0.00770 0.00386
V8 0.00060 -0.00125 0.00039
V9 -0.01065 0.01063 0.00150
Sn1 0.00772 -0.00459 0.00326
Sn2 -0.00175 -0.00461 0.00507
Sn3 0.00063 0.00020 -0.00292
Sn4 0.02845 -0.00913 0.00829
Sn5 0.00032 -0.00103 0.00044
Sn6 -0.00718 0.00463 0.00643
Sn7 0.00259 -0.00103 0.00063
Sn8 -0.00040 -0.00020 -0.00352
Sn9 -0.00186 0.00154 0.00201
Sn10 -0.00294 0.01287 -0.00211
Sn11 -0.01060 0.00082 -0.00179
Sn12 0.00636 -0.00052 -0.00633
Sn13 0.07100 -0.07300 0.02181
Sn14 -0.00042 0.00108 0.00024
Sn15 -0.00368 0.00501 -0.00192

O6 moved by -0.01255 0.00821 -0.00007; energy -140510.949566
O1 0.00391 -0.00141 0.00308
O2 -0.00017 -0.00068 -0.00139
O3 -0.00052 0.00020 -0.00111
O4 0.00027 -0.00090 -0.00107
O5 -0.00136 0.00037 0.00068
O6 0.19333 -0.13601 0.09514
O7 -0.00295 -0.01012 0.00332
O8 0.00065 -0.00168 0.00077
O9 -0.00161 -0.00164 -0.00108
O10 -0.00058 -0.00033 -0.00003
O11 0.00007 -0.00074 0.00102
O12 -0.00209 0.00197 0.00141
O13 0.00062 0.00208 -0.00110
O14 -0.01270 -0.00199 -0.01002
O15 0.00062 -0.00145 -0.00151
O16 0.00027 0.00016 0.00006
O17 -0.00698 -0.01092 0.00377
O18 0.00333 0.01117 0.00098
O19 -0.00140 0.00128 0.00044
O20 -0.00032 -0.00016 -0.00051
O21 -0.00496 0.00638 -0.00198
O22 -0.00065 0.00023 -0.00048
O23 -0.00124 0.00127 0.00115
O24 0.00463 -0.00102 0.00322
O25 -0.00137 0.00687 -0.01481
O26 -0.00352 0.00185 0.00004
O27 -0.00106 0.00188 -0.00280
O28 -0.00177 -0.00020 -0.00389
O29 -0.01484 0.00859 -0.00377
O30 0.00151 0.01094 0.00154
O31 -0.02044 0.01223 0.01517
O32 -0.00021 0.00158 0.00069
O33 -0.03675 -0.00590 -0.02222
O34 0.00060 0.00025 -0.00348
O35 -0.00274 -0.00024 -0.00385
O36 0.00396 0.01111 -0.01458
Cl1 0.00064 0.00001 0.00055
Cl2 -0.00016 -0.00118 -0.00088
Cl3 0.00099 0.00143 -0.00152
V1 0.00072 -0.00166 0.00097
V2 0.00493 0.00793 -0.00595
V3 -0.00134 0.00530 0.00767
V4 -0.03133 0.01940 -0.02851
V5 0.00146 -0.00127 0.00331
V6 0.00426 0.00599 -0.00120
V7 0.00025 -0.00776 -0.00042
V8 -0.00011 0.00128 0.00298
V9 0.00846 -0.01218 -0.00178
Sn1 -0.00342 0.00266 -0.00178
Sn2 0.00167 0.00205 -0.00404
Sn3 -0.00007 -0.00021 -0.00228
Sn4 -0.02711 0.00983 -0.00733
Sn5 -0.00017 -0.00081 0.00172
Sn6 0.00706 -0.00205 -0.00535
Sn7 0.00004 0.00020 -0.00105
Sn8 -0.00105 0.00019 0.00458
Sn9 -0.00076 0.00036 0.00239
Sn10 0.00725 -0.01080 0.00369
Sn11 0.01265 -0.00084 0.00141
Sn12 -0.00364 0.00134 0.00582
Sn13 -0.07645 0.08204 -0.02407
Sn14 0.00056 0.00077 0.00189
Sn15 0.00109 -0.00702 0.00638

O6 moved by -0.00534 0.00000 0.01402; energy -140510.950607
O1 0.00497 0.01042 0.01063
O2 0.00047 0.00070 0.00232
O3 0.00088 0.00119 0.00185
O4 0.00159 0.00025 0.00275
O5 -0.00055 0.00000 -0.00104
O6 -0.02488 0.00000 -0.11519
O7 -0.00832 -0.00709 0.00121
O8 -0.00176 0.00000 0.00165
O9 -0.00067 -0.00046 -0.00333
O10 -0.00118 0.00005 0.00265
O11 0.00140 -0.00022 0.00053
O12 -0.00263 0.00000 0.00173
O13 0.00147 0.00000 -0.00309
O14 0.00704 0.00000 0.00742
O15 0.00162 0.00000 0.00266
O16 0.00046 0.00000 0.00184
O17 0.00061 0.00071 -0.00417
O18 -0.00133 -0.00020 -0.00415
O19 0.00142 0.00000 -0.00367
O20 0.00036 -0.00177 0.00192
O21 -0.00067 0.00046 -0.00333
O22 -0.00118 -0.00005 0.00265
O23 0.00140 0.00022 0.00053
O24 0.00220 0.01274 0.01241
O25 0.00497 -0.01042 0.01063
O26 0.00047 -0.00070 0.00232
O27 0.00088 -0.00119 0.00185
O28 0.00159 -0.00025 0.00275
O29 0.00061 -0.00071 -0.00417
O30 -0.00133 0.00020 -0.00415
O31 -0.00832 0.00709 0.00121
O32 0.00036 0.00177 0.00192
O33 0.01311 0.00000 -0.00088
O34 -0.00042 0.00000 0.00179
O35 0.00126 0.00000 -0.00054
O36 0.00220 -0.01274 0.01241
Cl1 -0.00120 0.00000 0.00100
Cl2 -0.00093 -0.00111 0.00021
Cl3 -0.00093 0.00111 0.00021
V1 0.00146 0.00000 -0.00484
V2 0.00502 0.00000 -0.00234
V3 -0.00314 0.00000 -0.00457
V4 0.01678 0.00000 0.04186
V5 -0.00072 -0.00017 -0.00046
V6 -0.00091 0.00272 -0.00032
V7 -0.00047 0.00000 0.00679
V8 -0.00072 0.00017 -0.00046
V9 -0.00091 -0.00272 -0.00032
Sn1 0.00034 -0.00619 0.00489
Sn2 0.00215 0.00203 0.00325
Sn3 0.00103 0.00000 -0.00534
Sn4 -0.00766 -0.00486 0.01903
Sn5 -0.00080 -0.00107 -0.00277
Sn6 0.00215 -0.00203 0.00325
Sn7 0.00386 -0.00175 -0.00854
Sn8 -0.00165 0.00000 -0.00508
Sn9 -0.00244 -0.00347 -0.00058
Sn10 0.00034 0.00619 0.00489
Sn11 -0.00177 0.00000 0.00117
Sn12 0.00386 0.00175 -0.00854
Sn13 -0.00766 0.00486 0.01903
Sn14 -0.00080 0.00107 -0.00277
Sn15 -0.00244 0.00347 -0.00058

O6 moved by 0.00534 0.00000 -0.01402; energy -140510.950595
O1 -0.00572 -0.01092 -0.01272
O2 0.00038 -0.00018 -0.00368
O3 -0.00203 -0.00123 -0.00365
O4 -0.00165 0.00054 -0.00399
O5 0.00129 0.00000 0.00143
O6 0.02269 0.00000 0.11423
O7 0.00687 0.00720 -0.00108
O8 -0.00032 0.00000 -0.00303
O9 0.00103 -0.00072 0.00175
O10 -0.00050 -0.00025 -0.00178
O11 0.00034 -0.00029 -0.00091
O12 -0.00151 0.00000 0.00087
O13 0.00092 0.00000 0.00046
O14 -0.00626 0.00000 -0.01022
O15 -0.00134 0.00000 -0.00312
O16 0.00034 0.00000 -0.00009
O17 -0.00047 -0.00148 0.00572
O18 0.00045 -0.00132 0.00295
O19 -0.00201 0.00000 0.00231
O20 -0.00069 0.00037 -0.00167
O21 0.00103 0.00072 0.00175
O22 -0.00050 0.00025 -0.00178
O23 0.00034 0.00029 -0.00091
O24 -0.00392 -0.01360 -0.01320
O25 -0.00572 0.01092 -0.01272
O26 0.00038 0.00018 -0.00368
O27 -0.00203 0.00123 -0.00365
O28 -0.00165 -0.00054 -0.00399
O29 -0.00047 0.00148 0.00572
O30 0.00045 0.00132 0.00295
O31 0.00687 -0.00720 -0.00108
O32 -0.00069 -0.00037 -0.00167
O33 -0.01429 0.00000 0.00064
O34 0.00085 0.00000 -0.00493
O35 -0.00227 0.00000 -0.00037
O36 -0.00392 0.01360 -0.01320
Cl1 0.00081 0.00000 0.00023
Cl2 0.00101 -0.00146 -0.00114
Cl3 0.00101 0.00146 -0.00114
V1 0.00134 0.00000 0.00359
V2 -0.00560 0.00000 0.00181
V3 0.00480 0.00000 0.00666
V4 -0.01454 0.00000 -0.04149
V5 0.00119 0.00010 0.00380
V6 -0.00120 -0.00130 0.00006
V7 0.00068 0.00000 -0.00342
V8 0.00119 -0.00010 0.00380
V9 -0.00120 0.00130 0.00006
Sn1 0.00393 0.00419 -0.00329
Sn2 -0.00224 -0.00462 -0.00224
Sn3 -0.00049 0.00000 0.00010
Sn4 0.00909 0.00566 -0.01801
Sn5 0.00094 -0.00077 0.00493
Sn6 -0.00224 0.00462 -0.00224
Sn7 -0.00118 0.00090 0.00807
Sn8 0.00018 0.00000 0.00613
Sn9 -0.00015 0.00546 0.00501
Sn10 0.00393 -0.00419 -0.00329
Sn11 0.00371 0.00000 -0.00163
Sn12 -0.00118 -0.00090 0.00807
Sn13 0.00909 -0.00566 -0.01801
Sn14 0.00094 0.00077 0.00493
Sn15 -0.00015 -0.00546 0.00501

O7 moved by 0.01255 -0.00821 0.00007; energy -140510.950006
O1 -0.00019 0.00136 -0.00371
O2 0.02248 0.02008 -0.02611
O3 0.00156 -0.00105 -0.00144
O4 0.00024 0.00053 -0.00175
O5 0.01972 -0.01420 0.00393
O6 0.00377 0.01223 -0.00109
O7 -0.14658 0.09885 0.11675
O8 -0.00962 -0.00684 -0.00882
O9 -0.00842 -0.01126 -0.01447
O10 -0.00085 -0.00009 -0.00098
O11 -0.00020 -0.00005 -0.00149
O12 0.00168 -0.00489 0.00029
O13 0.00173 -0.00205 -0.00345
O14 -0.00200 -0.00108 0.00213
O15 -0.00192 0.00247 -0.00010
O16 0.00014 0.00007 0.00033
O17 0.00173 0.00698 0.00338
O18 0.01470 -0.01651 -0.00608
O19 -0.00244 -0.00741 0.00056
O20 0.00096 -0.00792 0.01222
O21 -0.00053 -0.00514 0.00085
O22 -0.00122 0.00103 0.00019
O23 0.00062 0.00004 -0.00010
O24 -0.00395 0.00405 0.00159
O25 -0.00088 0.00010 -0.00122
O26 0.00233 -0.00244 -0.00158
O27 0.00035 -0.00112 -0.00020
O28 -0.00015 -0.00051 -0.00066
O29 0.00576 -0.00207 -0.00067
O30 0.00058 -0.00240 0.00140
O31 -0.01942 -0.03870 0.01566
O32 -0.00132 -0.00286 -0.00243
O33 -0.00505 0.00237 0.00586
O34 0.00038 -0.00111 -0.00107
O35 -0.00102 0.00010 0.00049
O36 0.01642 0.00621 0.00589
Cl1 -0.00026 -0.00004 0.00027
Cl2 0.00032 -0.00127 -0.00077
Cl3 0.00043 0.00128 -0.00044
V1 -0.00157 0.00709 -0.00151
V2 0.04716 -0.01822 -0.03333
V3 0.00208 -0.00093 0.00117
V4 -0.00417 -0.00931 -0.00017
V5 0.00024 -0.00005 0.00126
V6 0.02845 -0.01848 -0.01418
V7 0.00200 0.01601 0.00575
V8 0.00008 -0.00004 0.00193
V9 -0.00983 0.01365 0.00643
Sn1 -0.01178 -0.00392 -0.00335
Sn2 0.00633 -0.00270 -0.00045
Sn3 0.00078 0.00008 -0.00182
Sn4 0.04796 -0.01587 -0.05255
Sn5 -0.00192 -0.00087 0.01149
Sn6 -0.00127 0.00172 0.00101
Sn7 0.00439 0.00169 0.00469
Sn8 -0.00047 -0.00025 -0.00028
Sn9 -0.00211 0.00067 0.00599
Sn10 -0.01150 0.01006 -0.00116
Sn11 0.00014 0.00037 -0.00472
Sn12 0.00323 -0.00570 -0.01144
Sn13 0.01323 -0.00319 -0.01146
Sn14 -0.00035 0.00139 0.00075
Sn15 -0.00098 0.00006 0.00281

O7 moved by -0.01255 0.00821 -0.00007; energy -140510.950026
O1 -0.00049 -0.00171 0.00185
O2 -0.02206 -0.02024 0.02539
O3 -0.00275 0.00101 -0.00037
O4 -0.00032 0.00024 0.00050
O5 -0.01914 0.01474 -0.00436
O6 -0.00336 -0.01231 0.00148
O7 0.14537 -0.10261 -0.11602
O8 0.00789 0.00711 0.00749
O9 0.00862 0.01028 0.01302
O10 -0.00082 -0.00009 0.00187
O11 0.00196 -0.00048 0.00116
O12 -0.00592 0.00499 0.00248
O13 0.00063 0.00209 0.00081
O14 0.00287 0.00135 -0.00513
O15 0.00225 -0.00254 -0.00031
O16 0.00066 -0.00007 0.00140
O17 -0.00126 -0.00774 -0.00179
O18 -0.01533 0.01471 0.00470
O19 0.00177 0.00750 -0.00187
O20 -0.00150 0.00676 -0.01215
O21 0.00083 0.00644 -0.00252
O22 -0.00044 -0.00088 0.00066
O23 0.00113 0.00050 -0.00028
O24 0.00221 -0.00515 -0.00261
O25 0.00022 0.00023 -0.00071
O26 -0.00152 0.00177 -0.00003
O27 -0.00153 0.00121 -0.00164
O28 0.00008 -0.00027 -0.00061
O29 -0.00566 0.00285 0.00225
O30 -0.00140 0.00403 -0.00264
O31 0.01853 0.03977 -0.01597
O32 0.00102 0.00430 0.00281
O33 0.00378 -0.00254 -0.00626
O34 -0.00001 0.00115 -0.00217
O35 0.00001 -0.00010 -0.00152
O36 -0.01806 -0.00501 -0.00676
Cl1 -0.00012 0.00004 0.00096
Cl2 -0.00026 -0.00130 -0.00018
Cl3 -0.00037 0.00129 -0.00051
V1 0.00451 -0.00730 0.00023
V2 -0.04969 0.02017 0.03606
V3 -0.00046 0.00093 0.00093
V4 0.00475 0.00924 -0.00017
V5 0.00026 -0.00002 0.00214
V6 -0.03093 0.01973 0.01425
V7 -0.00158 -0.01619 -0.00231
V8 0.00042 0.00011 0.00146
V9 0.00792 -0.01555 -0.00696
Sn1 0.01608 0.00216 0.00515
Sn2 -0.00653 0.00010 0.00129
Sn3 -0.00025 -0.00008 -0.00339
Sn4 -0.04571 0.01702 0.04982
Sn5 0.00211 -0.00090 -0.00958
Sn6 0.00122 0.00083 0.00003
Sn7 -0.00164 -0.00260 -0.00536
Sn8 -0.00103 0.00026 0.00142
Sn9 -0.00046 0.00133 -0.00159
Sn10 0.01576 -0.00823 0.00264
Sn11 0.00180 -0.00033 0.00449
Sn12 -0.00037 0.00673 0.01117
Sn13 -0.01258 0.00297 0.01271
Sn14 0.00049 0.00037 0.00142
Sn15 -0.00163 -0.00207 0.00166

O7 moved by 0.01255 0.00821 0.00007; energy -140510.949841
O1 -0.00022 -0.00165 -0.00323
O2 0.01437 -0.01114 -0.01806
O3 0.00011 0.00088 -0.00145
O4 -0.00020 -0.00003 -0.00183
O5 0.00257 -0.00609 0.00063
O6 0.01865 0.01423 -0.00392
O7 -0.15903 -0.11834 0.11896
O8 -0.00159 0.00550 0.00861
O9 -0.00525 -0.00013 0.00725
O10 -0.00050 0.00059 0.00139
O11 0.00031 -0.00033 0.00104
O12 -0.00231 -0.00114 0.00245
O13 0.00029 0.00045 -0.00009
O14 0.01129 0.01566 -0.00672
O15 0.00223 0.00061 0.00063
O16 0.00061 0.00016 0.00076
O17 0.02153 0.01110 0.00847
O18 0.00211 -0.01072 -0.00234
O19 -0.00696 0.00763 0.00744
O20 -0.01174 0.00121 -0.01003
O21 0.00002 0.00320 -0.00082
O22 -0.00087 -0.00070 0.00041
O23 0.00067 0.00054 -0.00025
O24 0.00200 0.00275 -0.00045
O25 0.00011 0.00209 -0.00304
O26 -0.00097 -0.00288 0.00035
O27 -0.00241 -0.00101 -0.00095
O28 -0.00044 -0.00011 -0.00152
O29 0.00201 0.00071 0.00011
O30 0.00009 0.00335 -0.00007
O31 -0.00311 0.01251 0.00202
O32 0.00032 0.00273 0.00087
O33 -0.00666 0.00591 -0.01215
O34 0.00031 0.00066 -0.00382
O35 -0.00197 -0.00027 -0.00201
O36 0.01487 0.00011 0.00684
Cl1 0.00011 0.00002 0.00052
Cl2 0.00008 -0.00131 -0.00093
Cl3 0.00027 0.00135 -0.00054
V1 0.00390 -0.00527 0.00128
V2 0.02400 0.01433 -0.00902
V3 -0.00018 0.00030 0.00497
V4 -0.01503 -0.00859 -0.00632
V5 0.00083 0.00010 0.00260
V6 0.04397 0.05694 -0.03299
V7 0.00916 0.00006 -0.00406
V8 0.00040 -0.00013 0.00236
V9 0.00173 -0.00988 -0.00365
Sn1 -0.00814 0.00314 0.00056
Sn2 -0.00126 -0.00288 -0.00668
Sn3 -0.00006 -0.00013 -0.00312
Sn4 0.04865 0.01464 -0.05483
Sn5 -0.00034 -0.00035 0.00639
Sn6 -0.00053 0.00112 0.00184
Sn7 -0.00151 -0.00426 -0.00236
Sn8 -0.00252 -0.00044 0.00486
Sn9 -0.00030 0.00255 0.00264
Sn10 -0.00247 0.00678 -0.00040
Sn11 0.00625 0.00124 0.00021
Sn12 0.00267 0.00768 -0.00843
Sn13 0.00094 -0.01326 0.00592
Sn14 0.00037 0.00095 0.00073
Sn15 -0.00124 -0.00271 0.00299

O7 moved by -0.01255 -0.00821 -0.00007; energy -140510.949850
O1 -0.00046 0.00131 0.00136
O2 -0.01360 0.01195 0.01688
O3 -0.00125 -0.00095 -0.00036
O4 0.00015 0.00079 0.00057
O5 -0.00170 0.00603 -0.00023
O6 -0.01793 -0.01392 0.00413
O7 0.15957 0.12544 -0.11973
O8 -0.00054 -0.00568 -0.00999
O9 0.00559 -0.00103 -0.00883
O10 -0.00117 -0.00077 -0.00049
O11 0.00144 -0.00019 -0.00140
O12 -0.00180 0.00110 0.00010
O13 0.00209 -0.00045 -0.00254
O14 -0.01082 -0.01610 0.00394
O15 -0.00200 -0.00058 -0.00108
O16 0.00018 -0.00016 0.00098
O17 -0.02204 -0.01214 -0.00707
O18 -0.00299 0.00912 0.00115
O19 0.00636 -0.00756 -0.00875
O20 0.01158 -0.00249 0.01034
O21 0.00032 -0.00202 -0.00073
O22 -0.00081 0.00089 0.00050
O23 0.00107 -0.00003 -0.00011
O24 -0.00385 -0.00381 -0.00049
O25 -0.00079 -0.00176 0.00113
O26 0.00177 0.00240 -0.00159
O27 0.00128 0.00105 -0.00085
O28 0.00038 -0.00066 0.00027
O29 -0.00178 0.00001 0.00141
O30 -0.00102 -0.00180 -0.00112
O31 0.00141 -0.01318 -0.00162
O32 -0.00067 -0.00138 -0.00066
O33 0.00521 -0.00588 0.01175
O34 0.00018 -0.00068 0.00064
O35 0.00095 0.00027 0.00103
O36 -0.01643 0.00093 -0.00768
Cl1 -0.00051 -0.00002 0.00070
Cl2 -0.00001 -0.00126 -0.00001
Cl3 -0.00020 0.00123 -0.00039
V1 -0.00114 0.00533 -0.00244
V2 -0.02433 -0.01410 0.00805
V3 0.00179 -0.00030 -0.00290
V4 0.01573 0.00863 0.00591
V5 -0.00033 -0.00017 0.00075
V6 -0.04832 -0.06121 0.03635
V7 -0.00885 -0.00009 0.00743
V8 0.00009 0.00020 0.00099
V9 -0.00406 0.00864 0.00357
Sn1 0.01236 -0.00532 0.00086
Sn2 0.00108 0.00031 0.00778
Sn3 0.00061 0.00012 -0.00210
Sn4 -0.04689 -0.01506 0.05280
Sn5 0.00046 -0.00148 -0.00413
Sn6 0.00042 0.00148 -0.00081
Sn7 0.00424 0.00344 0.00195
Sn8 0.00107 0.00043 -0.00391
Sn9 -0.00228 -0.00054 0.00178
Sn10 0.00675 -0.00466 0.00204
Sn11 -0.00425 -0.00125 -0.00069
Sn12 0.00011 -0.00689 0.00797
Sn13 0.00016 0.01287 -0.00520
Sn14 -0.00023 0.00089 0.00139
Sn15 -0.00134 0.00070 0.00144

O7 moved by -0.00534 0.00000 0.01402; energy -140510.948786
O1 -0.00159 -0.00020 0.00365
O2 -0.03101 -0.00522 0.02674
O3 -0.00043 -0.00091 0.00102
O4 0.00053 0.00078 0.00200
O5 -0.00474 0.00383 -0.00704
O6 -0.01446 -0.01541 -0.00136
O7 0.19438 0.00778 -0.29062
O8 0.00618 0.01294 0.01139
O9 0.00840 0.02636 0.01952
O10 -0.00089 0.00034 0.00358
O11 0.00282 -0.00039 0.00189
O12 -0.00253 0.00297 -0.00130
O13 0.00007 0.00250 0.00039
O14 -0.00650 -0.01362 0.00230
O15 0.00314 -0.00109 0.00110
O16 0.00086 0.00001 0.00220
O17 -0.00290 -0.00143 -0.00898
O18 -0.01217 0.01366 -0.00068
O19 0.00678 -0.00035 -0.01121
O20 0.01080 -0.01170 0.01534
O21 0.00156 0.00250 -0.00233
O22 -0.00055 -0.00006 0.00341
O23 0.00181 0.00028 0.00018
O24 0.00017 -0.00399 -0.00348
O25 -0.00158 -0.00226 0.00150
O26 -0.00198 0.00456 -0.00043
O27 0.00270 0.00053 0.00056
O28 0.00106 -0.00094 0.00113
O29 -0.00357 0.00106 0.00012
O30 -0.00168 0.00204 -0.00317
O31 0.01355 0.01751 -0.01478
O32 0.00003 0.00188 0.00106
O33 0.00542 -0.01808 0.01855
O34 -0.00026 -0.00067 0.00315
O35 0.00212 0.00017 0.00212
O36 -0.00219 -0.00110 -0.00536
Cl1 -0.00092 0.00008 0.00138
Cl2 -0.00076 -0.00125 0.00046
Cl3 -0.00077 0.00124 0.00027
V1 -0.00366 0.00526 -0.00467
V2 -0.03626 0.00673 0.05183
V3 0.00218 0.00032 -0.00641
V4 0.00928 0.00347 0.00949
V5 -0.00074 0.00044 -0.00125
V6 -0.04166 -0.02737 0.05294
V7 -0.00122 -0.01617 0.00971
V8 -0.00018 0.00018 -0.00141
V9 0.00203 -0.00426 -0.00024
Sn1 0.01223 -0.00175 0.00999
Sn2 -0.01169 -0.00122 -0.00019
Sn3 0.00000 -0.00068 -0.00559
Sn4 -0.08118 0.00146 0.12717
Sn5 0.00130 -0.00117 -0.01188
Sn6 0.00004 0.00102 0.00007
Sn7 -0.00255 -0.00405 -0.00405
Sn8 -0.00076 0.00052 -0.00497
Sn9 -0.00011 -0.00024 -0.00448
Sn10 0.00870 -0.00067 0.00903
Sn11 -0.00880 0.00036 -0.00165
Sn12 -0.00981 -0.00023 -0.00559
Sn13 -0.00481 0.01383 0.00965
Sn14 -0.00096 0.00027 -0.00157
Sn15 -0.00231 -0.00039 -0.00026

O7 moved by 0.00534 0.00000 -0.01402; energy -140510.948685
O1 0.00091 -0.00016 -0.00548
O2 0.03119 0.00562 -0.02765
O3 -0.00074 0.00086 -0.00284
O4 -0.00060 0.00001 -0.00328
O5 0.00576 -0.00399 0.00719
O6 0.01523 0.01577 0.00180
O7 -0.20262 -0.00623 0.30232
O8 -0.00804 -0.01270 -0.01254
O9 -0.00836 -0.02821 -0.02149
O10 -0.00077 -0.00051 -0.00270
O11 -0.00108 -0.00013 -0.00227
O12 -0.00160 -0.00294 0.00395
O13 0.00231 -0.00250 -0.00305
O14 0.00735 0.01346 -0.00534
O15 -0.00285 0.00107 -0.00157
O16 -0.00006 -0.00001 -0.00047
O17 0.00331 0.00088 0.01060
O18 0.01160 -0.01558 -0.00045
O19 -0.00745 0.00051 0.01005
O20 -0.01112 0.01026 -0.01505
O21 -0.00125 -0.00129 0.00076
O22 -0.00111 0.00024 -0.00255
O23 -0.00006 0.00025 -0.00056
O24 -0.00195 0.00287 0.00248
O25 0.00092 0.00262 -0.00346
O26 0.00283 -0.00498 -0.00099
O27 -0.00386 -0.00048 -0.00241
O28 -0.00114 0.00016 -0.00241
O29 0.00375 -0.00030 0.00147
O30 0.00084 -0.00049 0.00201
O31 -0.01489 -0.01763 0.01493
O32 -0.00036 -0.00049 -0.00080
O33 -0.00695 0.01856 -0.01937
O34 0.00064 0.00069 -0.00638
O35 -0.00318 -0.00018 -0.00313
O36 0.00017 0.00218 0.00437
Cl1 0.00055 -0.00008 -0.00016
Cl2 0.00083 -0.00132 -0.00141
Cl3 0.00084 0.00133 -0.00122
V1 0.00651 -0.00535 0.00346
V2 0.03416 -0.00494 -0.05121
V3 -0.00057 -0.00033 0.00859
V4 -0.00872 -0.00344 -0.00994
V5 0.00123 -0.00051 0.00465
V6 0.03774 0.02579 -0.05176
V7 0.00155 0.01626 -0.00651
V8 0.00067 -0.00012 0.00480
V9 -0.00419 0.00273 0.00000
Sn1 -0.00813 -0.00023 -0.00840
Sn2 0.01166 -0.00137 0.00111
Sn3 0.00054 0.00069 0.00039
Sn4 0.09224 -0.00130 -0.14038
Sn5 -0.00118 -0.00065 0.01407
Sn6 -0.00013 0.00155 0.00092
Sn7 0.00524 0.00318 0.00361
Sn8 -0.00071 -0.00053 0.00610
Sn9 -0.00247 0.00227 0.00897
Sn10 -0.00445 0.00265 -0.00752
Sn11 0.01091 -0.00035 0.00123
Sn12 0.01254 0.00115 0.00529
Sn13 0.00574 -0.01424 -0.00886
Sn14 0.00111 0.00156 0.00376
Sn15 -0.00028 -0.00162 0.00473

O8 moved by 0.01255 -0.00821 0.00007; energy -140510.949524
O1 -0.00056 -0.00001 -0.00063
O2 0.00772 0.01051 -0.00408
O3 0.00160 0.00102 -0.00066
O4 0.00033 0.00075 -0.00113
O5 0.01140 0.00245 0.00680
O6 -0.00147 0.00171 -0.00106
O7 -0.00493 0.00020 -0.00261
O8 -0.20326 0.13027 -0.10003
O9 0.00028 -0.00100 -0.00065
O10 -0.00464 0.00191 -0.00259
O11 0.00055 0.00010 -0.00009
O12 0.00065 -0.00176 -0.00087
O13 0.00116 -0.00025 0.00009
O14 0.00267 -0.00119 -0.00327
O15 0.04716 0.00714 0.01818
O16 0.00133 0.00050 0.00311
O17 -0.00034 0.00104 0.00104
O18 -0.00083 -0.00231 -0.00175
O19 -0.00064 -0.00149 -0.00021
O20 -0.00150 -0.01243 -0.00188
O21 0.00093 -0.00102 0.00113
O22 -0.00044 -0.00577 0.01505
O23 0.00145 -0.00001 0.00267
O24 0.00024 0.00743 -0.00329
O25 -0.00042 0.00016 -0.00017
O26 0.01619 -0.00841 0.00490
O27 0.00459 -0.00513 0.00056
O28 0.00199 -0.00102 -0.00119
O29 0.00492 -0.00193 0.00007
O30 -0.00054 0.00074 -0.00029
O31 -0.00566 -0.01273 0.01199
O32 -0.00344 -0.01176 -0.00139
O33 -0.00080 0.00106 0.00109
O34 0.00095 -0.00179 -0.00264
O35 -0.00096 -0.00090 0.00091
O36 0.01652 -0.00980 -0.01381
Cl1 -0.00124 0.00020 0.00082
Cl2 -0.00062 -0.00128 0.00021
Cl3 0.00016 0.00117 -0.00017
V1 0.00016 0.00851 0.00209
V2 0.03671 -0.01453 0.03558
V3 0.00111 0.00026 0.00043
V4 -0.00369 -0.00594 0.00489
V5 -0.00158 0.00587 -0.00149
V6 0.00418 -0.00163 0.00289
V7 0.00072 0.00182 0.00044
V8 -0.00018 0.00072 0.00131
V9 -0.00642 0.00933 -0.00103
Sn1 -0.00379 -0.00648 0.00128
Sn2 0.00011 -0.00146 -0.00015
Sn3 0.00216 -0.00592 -0.00794
Sn4 0.00135 -0.00033 0.00140
Sn5 -0.00140 -0.00427 0.00535
Sn6 -0.00053 0.00150 -0.00063
Sn7 0.02953 -0.00949 0.00770
Sn8 -0.01346 0.00120 -0.00031
Sn9 -0.00079 -0.00017 0.00108
Sn10 -0.00825 0.01152 0.00199
Sn11 0.00123 -0.00004 -0.00332
Sn12 0.07660 -0.07962 0.02295
Sn13 0.00517 -0.00141 -0.00557
Sn14 -0.00709 0.00434 0.00624
Sn15 -0.00235 -0.00016 0.00066

O8 moved by -0.01255 0.00821 -0.00007; energy -140510.949619
O1 -0.00011 -0.00030 -0.00128
O2 -0.00690 -0.01009 0.00279
O3 -0.00279 -0.00114 -0.00117
O4 -0.00043 -0.00001 -0.00014
O5 -0.01071 -0.00243 -0.00644
O6 0.00186 -0.00170 0.00143
O7 0.00356 0.00021 0.00282
O8 0.19591 -0.12032 0.09811
O9 0.00003 -0.00019 -0.00094
O10 0.00294 -0.00218 0.00327
O11 0.00117 -0.00063 -0.00029
O12 -0.00482 0.00172 0.00344
O13 0.00122 0.00025 -0.00275
O14 -0.00189 0.00120 0.00033
O15 -0.04602 -0.00676 -0.01817
O16 -0.00054 -0.00049 -0.00137
O17 0.00049 -0.00182 0.00058
O18 -0.00007 0.00078 0.00053
O19 0.00007 0.00150 -0.00110
O20 0.00101 0.01085 0.00204
O21 -0.00062 0.00223 -0.00273
O22 -0.00127 0.00592 -0.01386
O23 0.00029 0.00054 -0.00301
O24 -0.00226 -0.00856 0.00245
O25 -0.00025 0.00015 -0.00174
O26 -0.01577 0.00809 -0.00653
O27 -0.00583 0.00526 -0.00241
O28 -0.00206 0.00027 -0.00007
O29 -0.00469 0.00271 0.00147
O30 -0.00032 0.00078 -0.00090
O31 0.00449 0.01260 -0.01190
O32 0.00313 0.01314 0.00165
O33 -0.00055 -0.00108 -0.00150
O34 -0.00039 0.00177 -0.00060
O35 -0.00008 0.00088 -0.00200
O36 -0.01796 0.01079 0.01250
Cl1 0.00085 -0.00019 0.00040
Cl2 0.00069 -0.00130 -0.00116
Cl3 -0.00007 0.00141 -0.00078
V1 0.00264 -0.00845 -0.00323
V2 -0.03849 0.01391 -0.03861
V3 0.00049 -0.00024 0.00168
V4 0.00439 0.00576 -0.00524
V5 0.00209 -0.00589 0.00486
V6 -0.00637 0.00304 -0.00303
V7 -0.00045 -0.00183 0.00297
V8 0.00072 -0.00059 0.00211
V9 0.00420 -0.01086 0.00077
Sn1 0.00810 0.00460 0.00028
Sn2 -0.00018 -0.00111 0.00114
Sn3 -0.00158 0.00582 0.00281
Sn4 -0.00037 0.00061 -0.00060
Sn5 0.00155 0.00242 -0.00321
Sn6 0.00046 0.00107 0.00166
Sn7 -0.02725 0.00829 -0.00829
Sn8 0.01197 -0.00118 0.00138
Sn9 -0.00178 0.00216 0.00338
Sn10 0.01254 -0.00947 -0.00038
Sn11 0.00078 0.00005 0.00295
Sn12 -0.06755 0.07123 -0.02047
Sn13 -0.00427 0.00113 0.00643
Sn14 0.00729 -0.00252 -0.00415
Sn15 -0.00025 -0.00184 0.00380

O8 moved by -0.00534 0.00000 0.01402; energy -140510.950594
O1 -0.00045 -0.00015 0.00127
O2 0.00062 0.00131 -0.00639
O3 -0.00182 -0.00034 -0.00355
O4 0.00078 0.00054 0.00018
O5 0.00949 0.00000 0.00705
O6 -0.00072 0.00000 0.00246
O7 0.00179 0.01224 0.01030
O8 -0.02447 0.00000 -0.11565
O9 0.00184 0.00023 0.00200
O10 0.00504 0.01155 0.01386
O11 0.00149 -0.00018 0.00274
O12 0.00013 0.00000 -0.00211
O13 0.00090 0.00000 0.00110
O14 0.00058 0.00000 -0.00383
O15 0.01033 0.00000 -0.00468
O16 0.00195 0.00000 0.00142
O17 -0.00065 0.00043 0.00376
O18 0.00011 0.00003 0.00112
O19 -0.00092 0.00000 0.00021
O20 -0.00140 -0.00123 -0.00388
O21 0.00184 -0.00023 0.00200
O22 0.00504 -0.01155 0.01386
O23 0.00149 0.00018 0.00274
O24 -0.00803 -0.00727 0.00058
O25 -0.00045 0.00015 0.00127
O26 0.00062 -0.00131 -0.00639
O27 -0.00182 0.00034 -0.00355
O28 0.00078 -0.00054 0.00018
O29 -0.00065 -0.00043 0.00376
O30 0.00011 -0.00003 0.00112
O31 0.00179 -0.01224 0.01030
O32 -0.00140 0.00123 -0.00388
O33 0.00063 0.00000 0.00313
O34 0.00078 0.00000 -0.00494
O35 -0.00100 0.00000 0.00200
O36 -0.00803 0.00727 0.00058
Cl1 -0.00133 0.00000 0.00125
Cl2 -0.00072 -0.00135 -0.00004
Cl3 -0.00072 0.00135 -0.00004
V1 0.00058 0.00000 0.00547
V2 0.01977 0.00000 0.04967
V3 0.00104 0.00000 -0.00181
V4 0.00485 0.00000 -0.00157
V5 -0.00054 0.00565 -0.00070
V6 -0.00262 -0.00475 0.00415
V7 -0.00028 0.00000 -0.00179
V8 -0.00054 -0.00565 -0.00070
V9 -0.00262 0.00475 0.00415
Sn1 0.00173 -0.00006 0.00133
Sn2 -0.00090 -0.00156 -0.00365
Sn3 -0.00295 0.00000 -0.01240
Sn4 0.00265 -0.00083 -0.00792
Sn5 0.00277 0.00274 0.00458
Sn6 -0.00090 0.00156 -0.00365
Sn7 -0.00833 -0.00674 0.01933
Sn8 -0.00230 0.00000 0.00240
Sn9 -0.00210 0.00110 -0.00050
Sn10 0.00173 0.00006 0.00133
Sn11 0.00036 0.00000 -0.00451
Sn12 -0.00833 0.00674 0.01933
Sn13 0.00265 0.00083 -0.00792
Sn14 0.00277 -0.00274 0.00458
Sn15 -0.00210 -0.00110 -0.00050

O8 moved by 0.00534 0.00000 -0.01402; energy -140510.950600
O1 -0.00021 -0.00018 -0.00317
O2 0.00025 -0.00079 0.00507
O3 0.00060 0.00023 0.00171
O4 -0.00082 0.00023 -0.00145
O5 -0.00881 0.00000 -0.00676
O6 0.00112 0.00000 -0.00206
O7 -0.00326 -0.01227 -0.01027
O8 0.02541 0.00000 0.11587
O9 -0.00154 -0.00144 -0.00362
O10 -0.00662 -0.01155 -0.01275
O11 0.00026 -0.00035 -0.00310
O12 -0.00427 0.00000 0.00467
O13 0.00149 0.00000 -0.00375
O14 0.00017 0.00000 0.00095
O15 -0.01037 0.00000 0.00408
O16 -0.00116 0.00000 0.00030
O17 0.00081 -0.00121 -0.00222
O18 -0.00099 -0.00154 -0.00231
O19 0.00033 0.00000 -0.00156
O20 0.00106 -0.00017 0.00411
O21 -0.00154 0.00144 -0.00362
O22 -0.00662 0.01155 -0.01275
O23 0.00026 0.00035 -0.00310
O24 0.00633 0.00623 -0.00154
O25 -0.00021 0.00018 -0.00317
O26 0.00025 0.00079 0.00507
O27 0.00060 -0.00023 0.00171
O28 -0.00082 -0.00023 -0.00145
O29 0.00081 0.00121 -0.00222
O30 -0.00099 0.00154 -0.00231
O31 -0.00326 0.01227 -0.01027
O32 0.00106 0.00017 0.00411
O33 -0.00198 0.00000 -0.00353
O34 -0.00026 0.00000 0.00172
O35 -0.00003 0.00000 -0.00299
O36 0.00633 -0.00623 -0.00154
Cl1 0.00094 0.00000 -0.00004
Cl2 0.00078 -0.00122 -0.00091
Cl3 0.00078 0.00122 -0.00091
V1 0.00223 0.00000 -0.00658
V2 -0.02232 0.00000 -0.05136
V3 0.00057 0.00000 0.00391
V4 -0.00426 0.00000 0.00118
V5 0.00104 -0.00570 0.00405
V6 0.00054 0.00625 -0.00448
V7 0.00052 0.00000 0.00518
V8 0.00104 0.00570 0.00405
V9 0.00054 -0.00625 -0.00448
Sn1 0.00255 -0.00189 0.00020
Sn2 0.00083 -0.00102 0.00468
Sn3 0.00346 0.00000 0.00715
Sn4 -0.00175 0.00110 0.00875
Sn5 -0.00261 -0.00456 -0.00239
Sn6 0.00083 0.00102 0.00468
Sn7 0.01053 0.00544 -0.01991
Sn8 0.00094 0.00000 -0.00131
Sn9 -0.00050 0.00092 0.00495
Sn10 0.00255 0.00189 0.00020
Sn11 0.00167 0.00000 0.00411
Sn12 0.01053 -0.00544 -0.01991
Sn13 -0.00175 -0.00110 0.00875
Sn14 -0.00261 0.00456 -0.00239
Sn15 -0.00050 -0.00092 0.00495

O9 moved by 0.01255 -0.00821 0.00007; energy -140510.949522
O1 -0.00102 0.01084 -0.00906
O2 0.00000 0.00081 0.00287
O3 0.00268 -0.00078 0.00100
O4 -0.00029 0.00008 -0.00249
O5 0.00436 -0.00228 0.00064
O6 0.00138 0.00020 -0.00021
O7 -0.00437 -0.00292 -0.00967
O8 -0.00100 -0.00043 0.00035
O9 -0.22521 0.10424 -0.06324
O10 -0.00107 -0.00052 0.00133
O11 0.00125 0.00308 0.00756
O12 -0.00150 -0.00097 0.00676
O13 0.02181 -0.02565 -0.03164
O14 -0.00198 0.00110 0.00348
O15 0.00254 0.00033 0.00101
O16 -0.00171 0.00083 -0.00375
O17 0.00944 -0.00081 -0.00609
O18 0.03173 0.00310 0.02024
O19 -0.01387 -0.00765 0.02425
O20 -0.00004 0.00015 0.00202
O21 -0.00906 -0.00982 -0.00513
O22 -0.00129 0.00047 -0.00036
O23 -0.00095 0.00007 -0.00185
O24 0.00065 -0.00208 0.00101
O25 0.00295 -0.00400 -0.00199
O26 -0.00055 -0.00130 0.00436
O27 0.00265 0.00055 0.00110
O28 0.00077 -0.00030 -0.00194
O29 0.00007 0.00200 0.00050
O30 0.01782 -0.02291 0.00387
O31 -0.00202 -0.00432 0.00176
O32 0.00109 -0.00004 0.00351
O33 -0.00204 -0.00730 -0.00023
O34 0.00002 -0.00025 -0.00047
O35 -0.00085 -0.00044 -0.00064
O36 -0.00168 0.00280 0.00284
Cl1 0.00049 0.00085 0.00168
Cl2 0.00149 -0.00104 -0.00206
Cl3 0.00366 0.00031 -0.00020
V1 0.00080 -0.00044 -0.00715
V2 -0.00096 0.00401 -0.00266
V3 0.00274 -0.00166 0.00293
V4 -0.00103 -0.00337 -0.00040
V5 -0.00054 0.00026 0.00219
V6 0.00452 -0.00853 -0.00039
V7 0.04598 -0.02578 0.02478
V8 0.00008 0.00164 0.00120
V9 0.00417 0.00445 -0.00572
Sn1 -0.00763 0.00388 -0.00598
Sn2 0.08684 -0.01316 0.01901
Sn3 0.00305 -0.00270 -0.00269
Sn4 0.02433 -0.00960 0.00550
Sn5 -0.00225 -0.00094 -0.00128
Sn6 0.00609 0.00210 0.00472
Sn7 0.00049 0.00055 -0.00301
Sn8 -0.00264 0.00009 -0.00223
Sn9 0.00320 -0.00810 0.01791
Sn10 -0.00658 -0.00057 -0.01007
Sn11 0.00043 0.00124 0.00122
Sn12 0.00138 -0.00026 -0.00285
Sn13 0.00330 0.01158 0.00399
Sn14 -0.00225 0.00084 -0.00224
Sn15 0.00011 0.00843 0.01213

O9 moved by -0.01255 0.00821 -0.00007; energy -140510.949479
O1 -0.00001 -0.01143 0.00751
O2 0.00083 -0.00030 -0.00420
O3 -0.00388 0.00072 -0.00278
O4 0.00029 0.00069 0.00133
O5 -0.00355 0.00227 -0.00025
O6 -0.00106 -0.00028 0.00056
O7 0.00310 0.00291 0.00955
O8 -0.00106 0.00043 -0.00175
O9 0.22897 -0.09796 0.06101
O10 -0.00062 0.00028 -0.00040
O11 0.00063 -0.00361 -0.00786
O12 -0.00263 0.00099 -0.00416
O13 -0.01902 0.02516 0.02823
O14 0.00277 -0.00108 -0.00644
O15 -0.00230 -0.00035 -0.00146
O16 0.00248 -0.00080 0.00547
O17 -0.00943 -0.00007 0.00772
O18 -0.03209 -0.00428 -0.02102
O19 0.01283 0.00776 -0.02518
O20 -0.00030 -0.00156 -0.00181
O21 0.00919 0.01097 0.00344
O22 -0.00039 -0.00026 0.00126
O23 0.00269 0.00046 0.00143
O24 -0.00248 0.00099 -0.00192
O25 -0.00359 0.00424 0.00008
O26 0.00140 0.00069 -0.00572
O27 -0.00385 -0.00047 -0.00291
O28 -0.00080 -0.00050 0.00073
O29 0.00014 -0.00124 0.00099
O30 -0.01833 0.02402 -0.00501
O31 0.00062 0.00419 -0.00159
O32 -0.00140 0.00149 -0.00324
O33 0.00083 0.00720 -0.00012
O34 0.00046 0.00024 -0.00257
O35 -0.00009 0.00043 -0.00028
O36 -0.00009 -0.00158 -0.00381
Cl1 -0.00090 -0.00085 -0.00042
Cl2 -0.00145 -0.00153 0.00114
Cl3 -0.00354 0.00224 -0.00074
V1 0.00201 0.00040 0.00588
V2 0.00030 -0.00398 0.00219
V3 -0.00121 0.00183 -0.00095
V4 0.00165 0.00332 0.00008
V5 0.00102 -0.00035 0.00111
V6 -0.00670 0.00983 0.00028
V7 -0.04170 0.02002 -0.01847
V8 0.00037 -0.00150 0.00205
V9 -0.00619 -0.00589 0.00536
Sn1 0.01177 -0.00588 0.00750
Sn2 -0.09512 0.00995 -0.02020
Sn3 -0.00246 0.00263 -0.00263
Sn4 -0.02334 0.00991 -0.00466
Sn5 0.00241 -0.00091 0.00342
Sn6 -0.00613 0.00037 -0.00362
Sn7 0.00225 -0.00137 0.00251
Sn8 0.00118 -0.00008 0.00332
Sn9 -0.00548 0.00988 -0.01405
Sn10 0.01085 0.00254 0.01159
Sn11 0.00143 -0.00110 -0.00167
Sn12 0.00134 0.00111 0.00247
Sn13 -0.00233 -0.01161 -0.00311
Sn14 0.00241 0.00100 0.00442
Sn15 -0.00266 -0.01040 -0.00765

O9 moved by 0.01255 0.00821 0.00007; energy -140510.949371
O1 0.01840 0.02296 -0.03024
O2 -0.00183 -0.00106 0.00347
O3 0.00192 -0.00075 0.00018
O4 -0.00221 -0.00030 -0.00568
O5 0.00200 -0.00233 0.00102
O6 0.00587 0.00499 0.00167
O7 -0.01092 0.00757 0.01950
O8 -0.00017 0.00134 0.00164
O9 -0.23831 -0.12487 -0.06406
O10 -0.00095 -0.00017 0.00026
O11 0.00007 -0.00378 0.00621
O12 -0.00306 -0.00196 0.00525
O13 0.00219 -0.01302 -0.00971
O14 -0.00033 -0.00022 0.00175
O15 0.00283 0.00035 0.00085
O16 -0.00020 -0.00007 -0.00142
O17 0.00656 -0.00183 -0.00533
O18 0.03595 -0.01344 0.02349
O19 -0.00961 0.00194 -0.00731
O20 0.00001 -0.00155 0.00182
O21 -0.00401 0.00349 -0.00218
O22 -0.00100 0.00035 -0.00035
O23 0.00031 0.00062 -0.00042
O24 0.00039 -0.00037 -0.00042
O25 0.00364 0.00165 -0.00053
O26 0.00018 0.00039 0.00310
O27 0.00228 0.00021 0.00046
O28 0.00078 0.00118 -0.00285
O29 0.00196 0.00282 0.00077
O30 -0.00120 -0.00345 -0.00216
O31 -0.00038 0.00319 0.00069
O32 0.00002 0.00084 0.00122
O33 -0.00534 0.01055 -0.00172
O34 0.00013 -0.00034 -0.00196
O35 -0.00278 0.00035 -0.00194
O36 -0.00043 0.00256 0.00265
Cl1 0.00210 0.00068 0.00184
Cl2 0.00202 -0.00154 -0.00236
Cl3 0.00131 0.00064 -0.00051
V1 0.00119 0.00043 -0.00357
V2 0.00279 -0.00806 -0.00469
V3 0.00399 -0.01071 0.00929
V4 -0.00329 -0.00358 -0.00148
V5 -0.00045 -0.00091 0.00301
V6 0.00513 0.00829 -0.00003
V7 0.03531 0.03467 0.00536
V8 0.00216 0.00219 0.00267
V9 -0.00051 -0.00241 -0.00254
Sn1 0.00046 0.00450 0.00101
Sn2 0.09044 0.00521 0.01849
Sn3 0.00086 -0.00095 -0.00252
Sn4 0.06039 0.06755 0.02542
Sn5 -0.00206 -0.00093 -0.00082
Sn6 0.00061 -0.00015 0.00230
Sn7 0.00021 -0.00076 -0.00158
Sn8 -0.00253 0.00018 -0.00118
Sn9 0.00221 0.01167 0.02269
Sn10 -0.00660 -0.00077 -0.01111
Sn11 0.00611 0.00004 0.00191
Sn12 0.00024 0.00042 -0.00367
Sn13 -0.00212 -0.00555 -0.00027
Sn14 -0.00211 0.00075 -0.00108
Sn15 -0.00065 0.00125 0.00565

O9 moved by -0.01255 -0.00821 -0.00007; energy -140510.949335
O1 -0.01862 -0.02280 0.02766
O2 0.00268 0.00160 -0.00484
O3 -0.00312 0.00070 -0.00201
O4 0.00216 0.00106 0.00443
O5 -0.00123 0.00228 -0.00061
O6 -0.00554 -0.00505 -0.00128
O7 0.00940 -0.00759 -0.01930
O8 -0.00187 -0.00135 -0.00304
O9 0.23976 0.11386 0.06110
O10 -0.00073 -0.00005 0.00064
O11 0.00178 0.00333 -0.00656
O12 -0.00109 0.00192 -0.00266
O13 -0.00009 0.01319 0.00727
O14 0.00114 0.00022 -0.00472
O15 -0.00259 -0.00034 -0.00132
O16 0.00101 0.00007 0.00320
O17 -0.00660 0.00113 0.00703
O18 -0.03594 0.01152 -0.02409
O19 0.00917 -0.00184 0.00571
O20 -0.00035 0.00013 -0.00161
O21 0.00449 -0.00237 0.00068
O22 -0.00068 -0.00013 0.00123
O23 0.00147 -0.00011 0.00003
O24 -0.00219 -0.00074 -0.00056
O25 -0.00429 -0.00127 -0.00133
O26 0.00064 -0.00091 -0.00446
O27 -0.00348 -0.00016 -0.00229
O28 -0.00081 -0.00194 0.00162
O29 -0.00173 -0.00202 0.00079
O30 0.00015 0.00525 0.00089
O31 -0.00103 -0.00337 -0.00048
O32 -0.00036 0.00058 -0.00101
O33 0.00397 -0.01050 0.00133
O34 0.00033 0.00034 -0.00117
O35 0.00178 -0.00036 0.00098
O36 -0.00137 -0.00141 -0.00361
Cl1 -0.00247 -0.00067 -0.00061
Cl2 -0.00197 -0.00103 0.00143
Cl3 -0.00127 0.00193 -0.00041
V1 0.00163 -0.00042 0.00239
V2 -0.00339 0.00814 0.00418
V3 -0.00236 0.01063 -0.00719
V4 0.00391 0.00358 0.00112
V5 0.00093 0.00080 0.00031
V6 -0.00732 -0.00675 -0.00014
V7 -0.03518 -0.03442 -0.00211
V8 -0.00165 -0.00206 0.00064
V9 -0.00167 0.00088 0.00231
Sn1 0.00389 -0.00650 0.00061
Sn2 -0.09786 -0.00681 -0.01950
Sn3 -0.00032 0.00093 -0.00275
Sn4 -0.05402 -0.05913 -0.02113
Sn5 0.00223 -0.00091 0.00303
Sn6 -0.00083 0.00260 -0.00132
Sn7 0.00250 -0.00010 0.00118
Sn8 0.00107 -0.00017 0.00230
Sn9 -0.00462 -0.00949 -0.01847
Sn10 0.01089 0.00275 0.01264
Sn11 -0.00410 0.00003 -0.00236
Sn12 0.00247 0.00044 0.00327
Sn13 0.00297 0.00520 0.00098
Sn14 0.00228 0.00109 0.00327
Sn15 -0.00197 -0.00335 -0.00131

O9 moved by -0.00534 0.00000 0.01402; energy -140510.950580
O1 -0.01567 -0.01909 0.00801
O2 -0.00100 0.00052 0.00267
O3 -0.00074 -0.00027 0.00053
O4 -0.00002 -0.00056 0.00197
O5 -0.00022 0.00104 -0.00094
O6 -0.00046 -0.00033 -0.00226
O7 -0.00076 0.01747 0.01729
O8 -0.00006 0.00119 0.00184
O9 0.03011 0.00313 -0.09719
O10 -0.00059 -0.00036 0.00603
O11 0.01312 0.00077 0.02401
O12 -0.00233 0.00043 0.00260
O13 -0.01609 0.02264 0.00812
O14 -0.00070 -0.00104 0.00119
O15 0.00019 0.00000 0.00127
O16 -0.00001 0.00149 0.00359
O17 -0.01282 -0.00005 0.00462
O18 0.00404 -0.00044 -0.00536
O19 0.00534 -0.01971 0.01909
O20 0.00154 -0.00131 0.00303
O21 -0.00014 -0.00024 -0.00442
O22 -0.00090 0.00047 0.00243
O23 0.00187 0.00171 -0.00122
O24 -0.00261 -0.00054 0.00172
O25 -0.00055 0.00071 -0.00347
O26 -0.00040 -0.00026 0.00079
O27 -0.00032 0.00008 0.00020
O28 0.00003 -0.00086 0.00065
O29 0.00003 -0.00021 -0.00080
O30 0.00058 -0.00252 -0.00154
O31 0.00017 0.00118 -0.00140
O32 0.00063 0.00058 0.00237
O33 0.00022 -0.00136 -0.00337
O34 -0.00017 -0.00067 0.00224
O35 0.00093 -0.00110 -0.00148
O36 -0.00032 0.00043 0.00018
Cl1 -0.00013 0.00006 0.00062
Cl2 -0.00188 -0.00119 0.00048
Cl3 -0.00113 0.00169 0.00007
V1 0.00117 0.00053 -0.00561
V2 0.00264 -0.00710 -0.00230
V3 -0.00219 0.00635 -0.00159
V4 0.00193 0.00256 -0.00023
V5 0.00057 -0.00024 -0.00021
V6 0.00217 0.00081 -0.01299
V7 -0.00699 -0.00408 0.03256
V8 -0.00032 0.00472 -0.00175
V9 0.00235 0.00183 -0.00262
Sn1 0.00388 -0.00452 -0.00095
Sn2 -0.01661 -0.00068 0.01295
Sn3 -0.00119 -0.00582 -0.00749
Sn4 -0.00102 0.00627 0.02275
Sn5 0.00076 -0.00090 -0.00268
Sn6 0.00038 0.00121 0.00385
Sn7 0.00174 -0.00082 -0.00530
Sn8 -0.00013 0.00002 -0.00283
Sn9 0.01238 0.00009 -0.02300
Sn10 0.00168 0.00083 -0.00011
Sn11 0.00054 -0.00016 0.00283
Sn12 0.00026 0.00028 -0.00405
Sn13 0.00075 0.00141 0.00638
Sn14 0.00006 0.00087 -0.00120
Sn15 -0.00361 -0.00692 -0.00058

O9 moved by 0.00534 0.00000 -0.01402; energy -140510.950585
O1 0.01540 0.01922 -0.01000
O2 0.00181 0.00001 -0.00398
O3 -0.00042 0.00021 -0.00235
O4 0.00000 0.00134 -0.00323
O5 0.00093 -0.00102 0.00132
O6 0.00083 0.00032 0.00266
O7 -0.00056 -0.01690 -0.01679
O8 -0.00198 -0.00119 -0.00322
O9 -0.03019 -0.00387 0.09633
O10 -0.00109 0.00016 -0.00520
O11 -0.01175 -0.00129 -0.02509
O12 -0.00180 -0.00042 -0.00005
O13 0.01884 -0.02311 -0.01080
O14 0.00147 0.00104 -0.00411
O15 0.00009 -0.00001 -0.00174
O16 0.00083 -0.00151 -0.00187
O17 0.01262 -0.00070 -0.00289
O18 -0.00503 -0.00104 0.00411
O19 -0.00581 0.01923 -0.02001
O20 -0.00188 -0.00010 -0.00280
O21 0.00048 0.00146 0.00284
O22 -0.00078 -0.00027 -0.00154
O23 -0.00013 -0.00122 0.00086
O24 0.00080 -0.00057 -0.00267
O25 -0.00009 -0.00038 0.00160
O26 0.00122 -0.00028 -0.00213
O27 -0.00084 -0.00002 -0.00201
O28 -0.00006 0.00011 -0.00191
O29 0.00015 0.00097 0.00233
O30 -0.00152 0.00417 0.00033
O31 -0.00155 -0.00132 0.00157
O32 -0.00097 0.00085 -0.00214
O33 -0.00156 0.00135 0.00300
O34 0.00066 0.00068 -0.00542
O35 -0.00195 0.00112 0.00054
O36 -0.00146 0.00069 -0.00115
Cl1 -0.00027 -0.00007 0.00061
Cl2 0.00196 -0.00138 -0.00142
Cl3 0.00118 0.00088 -0.00101
V1 0.00161 -0.00054 0.00444
V2 -0.00315 0.00704 0.00175
V3 0.00382 -0.00641 0.00370
V4 -0.00132 -0.00253 -0.00014
V5 -0.00010 0.00015 0.00355
V6 -0.00426 0.00065 0.01260
V7 0.00723 0.00408 -0.02961
V8 0.00080 -0.00470 0.00510
V9 -0.00440 -0.00332 0.00233
Sn1 0.00043 0.00248 0.00254
Sn2 0.01719 -0.00192 -0.01204
Sn3 0.00174 0.00590 0.00229
Sn4 0.00168 -0.00646 -0.02242
Sn5 -0.00063 -0.00093 0.00485
Sn6 -0.00047 0.00137 -0.00284
Sn7 0.00095 -0.00004 0.00488
Sn8 -0.00136 -0.00002 0.00392
Sn9 -0.01513 0.00197 0.02762
Sn10 0.00262 0.00116 0.00171
Sn11 0.00149 0.00016 -0.00328
Sn12 0.00242 0.00059 0.00364
Sn13 0.00013 -0.00170 -0.00559
Sn14 0.00008 0.00097 0.00338
Sn15 0.00104 0.00493 0.00502

O10 moved by 0.01255 -0.00821 0.00007; energy -140510.950338
O1 -0.00033 0.00012 -0.00150
O2 0.00022 0.00036 -0.00046
O3 -0.00277 0.00744 -0.00374
O4 -0.00310 0.00545 0.00308
O5 -0.00002 0.00008 -0.00022
O6 -0.00016 0.00011 -0.00033
O7 -0.00076 0.00004 -0.00022
O8 -0.00522 0.00145 -0.00374
O9 0.00013 -0.00068 -0.00041
O10 -0.07257 0.13289 0.00104
O11 -0.00258 0.00836 0.00767
O12 -0.00320 -0.00012 0.00209
O13 0.00245 -0.00086 0.00043
O14 0.00211 -0.00030 -0.00251
O15 0.02026 -0.01713 -0.01535
O16 0.00993 -0.00640 0.01032
O17 0.00032 -0.00029 0.00052
O18 -0.00051 -0.00097 -0.00083
O19 -0.00034 -0.00038 -0.00004
O20 0.00048 -0.00257 0.00015
O21 0.00004 0.00044 -0.00066
O22 -0.00149 -0.01134 0.00098
O23 0.00042 -0.00125 0.00174
O24 -0.00066 0.00072 -0.00177
O25 0.00020 0.00079 -0.00148
O26 0.00009 -0.00005 -0.00032
O27 0.00221 -0.00308 -0.00003
O28 0.00127 -0.00131 -0.00092
O29 0.00085 0.00030 0.00068
O30 -0.00055 0.00087 -0.00075
O31 -0.00084 0.00051 0.00020
O32 -0.00010 -0.00382 0.00872
O33 -0.00108 0.00016 -0.00073
O34 -0.00180 -0.00906 0.00338
O35 -0.00007 -0.00372 -0.00514
O36 -0.00061 -0.00115 -0.00272
Cl1 0.00045 0.00186 -0.00121
Cl2 0.00053 -0.00137 -0.00020
Cl3 0.01228 -0.00253 -0.00779
V1 0.00779 0.00289 -0.00563
V2 0.00094 -0.00058 0.00092
V3 0.00157 -0.00010 0.00085
V4 -0.00028 -0.00021 0.00173
V5 -0.00097 0.00701 -0.00035
V6 -0.00139 0.00066 -0.00016
V7 0.00053 0.00020 0.00095
V8 0.00989 -0.02352 -0.00369
V9 -0.00353 -0.00092 -0.00221
Sn1 0.00211 -0.00209 0.00114
Sn2 0.00129 -0.00151 -0.00016
Sn3 0.02313 -0.07106 0.04021
Sn4 0.00059 -0.00020 0.00107
Sn5 -0.00071 -0.00227 0.00078
Sn6 0.00054 0.00127 0.00006
Sn7 0.02307 -0.01540 -0.02821
Sn8 -0.01132 0.00140 -0.00060
Sn9 -0.00368 -0.00347 -0.00208
Sn10 0.00155 0.00222 0.00083
Sn11 0.00078 0.00041 0.00143
Sn12 0.00460 0.00811 0.00578
Sn13 0.00068 0.00006 0.00100
Sn14 -0.00461 -0.00017 -0.00148
Sn15 -0.00807 0.00369 -0.00015

O10 moved by -0.01255 0.00821 -0.00007; energy -140510.950362
O1 -0.00035 -0.00046 -0.00040
O2 0.00059 0.00017 -0.00086
O3 0.00141 -0.00762 0.00202
O4 0.00307 -0.00470 -0.00429
O5 0.00076 -0.00009 0.00061
O6 0.00054 -0.00011 0.00072
O7 -0.00062 0.00015 0.00040
O8 0.00318 -0.00138 0.00244
O9 0.00017 -0.00051 -0.00121
O10 0.07135 -0.13011 -0.00275
O11 0.00424 -0.00878 -0.00816
O12 -0.00095 0.00010 0.00047
O13 -0.00009 0.00089 -0.00303
O14 -0.00131 0.00030 -0.00043
O15 -0.01959 0.01674 0.01444
O16 -0.00890 0.00626 -0.00839
O17 -0.00014 -0.00048 0.00101
O18 -0.00037 -0.00054 -0.00035
O19 -0.00022 0.00038 -0.00131
O20 -0.00082 0.00112 0.00007
O21 0.00026 0.00076 -0.00093
O22 -0.00023 0.01135 -0.00014
O23 0.00131 0.00180 -0.00213
O24 -0.00115 -0.00182 0.00084
O25 -0.00087 -0.00046 -0.00040
O26 0.00074 -0.00048 -0.00101
O27 -0.00345 0.00312 -0.00180
O28 -0.00131 0.00052 -0.00035
O29 -0.00067 0.00047 0.00086
O30 -0.00033 0.00064 -0.00043
O31 -0.00054 -0.00070 -0.00002
O32 -0.00021 0.00528 -0.00858
O33 -0.00026 -0.00016 0.00035
O34 0.00238 0.00901 -0.00644
O35 -0.00093 0.00369 0.00418
O36 -0.00119 0.00226 0.00173
Cl1 -0.00086 -0.00188 0.00244
Cl2 -0.00045 -0.00120 -0.00074
Cl3 -0.01237 0.00519 0.00704
V1 -0.00505 -0.00280 0.00446
V2 -0.00150 0.00059 -0.00152
V3 0.00003 0.00012 0.00123
V4 0.00089 0.00019 -0.00209
V5 0.00146 -0.00704 0.00371
V6 -0.00072 0.00082 -0.00011
V7 -0.00028 -0.00021 0.00241
V8 -0.00918 0.02374 0.00693
V9 0.00139 -0.00057 0.00192
Sn1 0.00215 0.00011 0.00038
Sn2 -0.00140 -0.00107 0.00123
Sn3 -0.02314 0.06825 -0.04276
Sn4 0.00034 0.00047 -0.00028
Sn5 0.00093 0.00041 0.00142
Sn6 -0.00061 0.00130 0.00095
Sn7 -0.02080 0.01477 0.02776
Sn8 0.00977 -0.00143 0.00171
Sn9 0.00118 0.00541 0.00646
Sn10 0.00271 -0.00022 0.00071
Sn11 0.00124 -0.00041 -0.00187
Sn12 -0.00182 -0.00725 -0.00617
Sn13 0.00025 -0.00032 -0.00022
Sn14 0.00481 0.00203 0.00367
Sn15 0.00554 -0.00564 0.00455

O10 moved by 0.01255 0.00821 0.00007; energy -140510.950374
O1 0.00126 0.00098 -0.00044
O2 0.00235 0.00065 -0.00186
O3 0.01880 0.01738 -0.01808
O4 0.00832 0.00533 0.00343
O5 0.00156 0.00000 0.00030
O6 0.00013 0.00001 -0.00003
O7 -0.00034 0.00076 0.00045
O8 -0.00014 0.00520 0.01166
O9 -0.00014 -0.00035 -0.00082
O10 -0.07044 -0.12832 0.03293
O11 -0.00463 -0.01033 0.00456
O12 -0.00061 0.00198 -0.00243
O13 0.00160 -0.00043 -0.00157
O14 0.00016 -0.00002 -0.00143
O15 -0.00293 -0.00683 -0.00245
O16 -0.00007 -0.00409 0.00182
O17 0.00025 -0.00042 0.00037
O18 -0.00068 -0.00056 -0.00108
O19 -0.00022 0.00001 -0.00123
O20 -0.00092 0.00318 -0.00037
O21 -0.00034 0.00031 -0.00126
O22 -0.00379 0.01500 0.00044
O23 -0.00006 0.00068 -0.00140
O24 -0.00064 -0.00206 -0.00164
O25 0.00050 -0.00010 -0.00170
O26 0.00037 -0.00050 -0.00011
O27 0.00351 0.00323 0.00111
O28 0.00117 0.00042 -0.00096
O29 -0.00010 0.00035 0.00009
O30 -0.00081 0.00055 -0.00111
O31 -0.00091 -0.00120 0.00032
O32 -0.00394 -0.00077 -0.00288
O33 -0.00041 0.00009 0.00033
O34 0.00118 0.00992 -0.00892
O35 -0.00307 0.00958 0.00601
O36 -0.00150 0.00083 -0.00038
Cl1 0.01154 0.00436 -0.00881
Cl2 0.00065 -0.00123 -0.00038
Cl3 0.00143 -0.00015 -0.00258
V1 0.00493 -0.01027 0.00811
V2 -0.00361 0.00061 -0.00354
V3 -0.00691 -0.00282 -0.00025
V4 0.00021 0.00076 0.00026
V5 0.00122 -0.00857 0.00458
V6 -0.00108 0.00062 0.00045
V7 0.00042 0.00026 0.00261
V8 0.02337 0.04242 0.03894
V9 0.00011 0.00015 0.00127
Sn1 0.00102 -0.00015 0.00344
Sn2 0.00138 -0.00073 -0.00002
Sn3 0.00863 0.03809 -0.01655
Sn4 0.00058 0.00011 0.00048
Sn5 -0.01093 -0.00245 -0.00061
Sn6 0.00034 0.00074 0.00203
Sn7 0.02426 0.01569 -0.03384
Sn8 -0.00119 0.00090 0.00039
Sn9 -0.00484 0.00344 -0.00162
Sn10 0.00099 -0.00049 0.00139
Sn11 0.00289 0.00005 -0.00247
Sn12 0.00672 -0.00356 -0.00575
Sn13 0.00063 -0.00029 0.00099
Sn14 -0.00563 0.00205 -0.00216
Sn15 -0.00163 -0.00002 0.00195

O10 moved by -0.01255 -0.00821 -0.00007; energy -140510.950395
O1 -0.00193 -0.00132 -0.00142
O2 -0.00151 -0.00013 0.00049
O3 -0.01963 -0.01711 0.01582
O4 -0.00816 -0.00447 -0.00464
O5 -0.00082 0.00000 0.00009
O6 0.00026 -0.00001 0.00043
O7 -0.00104 -0.00056 -0.00029
O8 -0.00184 -0.00519 -0.01311
O9 0.00045 -0.00086 -0.00080
O10 0.06848 0.12618 -0.03439
O11 0.00632 0.00979 -0.00504
O12 -0.00352 -0.00197 0.00493
O13 0.00078 0.00043 -0.00110
O14 0.00061 0.00002 -0.00148
O15 0.00300 0.00696 0.00208
O16 0.00083 0.00410 -0.00012
O17 -0.00007 -0.00035 0.00119
O18 -0.00020 -0.00095 -0.00011
O19 -0.00035 -0.00001 -0.00010
O20 0.00054 -0.00459 0.00058
O21 0.00066 0.00090 -0.00034
O22 0.00217 -0.01497 0.00041
O23 0.00181 -0.00012 0.00102
O24 -0.00119 0.00093 0.00071
O25 -0.00116 0.00045 -0.00018
O26 0.00047 -0.00002 -0.00124
O27 -0.00472 -0.00313 -0.00294
O28 -0.00121 -0.00115 -0.00031
O29 0.00028 0.00042 0.00148
O30 -0.00007 0.00096 -0.00008
O31 -0.00046 0.00101 -0.00015
O32 0.00355 0.00209 0.00315
O33 -0.00094 -0.00009 -0.00070
O34 -0.00059 -0.00987 0.00566
O35 0.00208 -0.00948 -0.00691
O36 -0.00030 0.00030 -0.00057
Cl1 -0.01216 -0.00446 0.01024
Cl2 -0.00059 -0.00135 -0.00056
Cl3 -0.00130 0.00273 0.00158
V1 -0.00208 0.01029 -0.00915
V2 0.00304 -0.00062 0.00294
V3 0.00854 0.00277 0.00228
V4 0.00044 -0.00076 -0.00065
V5 -0.00072 0.00849 -0.00121
V6 -0.00104 0.00087 -0.00070
V7 -0.00018 -0.00027 0.00078
V8 -0.02323 -0.04013 -0.03329
V9 -0.00226 -0.00165 -0.00156
Sn1 0.00325 -0.00181 -0.00189
Sn2 -0.00148 -0.00185 0.00106
Sn3 -0.00742 -0.03854 0.01202
Sn4 0.00035 0.00016 0.00031
Sn5 0.01103 0.00065 0.00283
Sn6 -0.00042 0.00184 -0.00102
Sn7 -0.02191 -0.01675 0.03305
Sn8 -0.00019 -0.00089 0.00071
Sn9 0.00230 -0.00134 0.00604
Sn10 0.00326 0.00245 0.00016
Sn11 -0.00085 -0.00005 0.00202
Sn12 -0.00406 0.00432 0.00532
Sn13 0.00029 0.00001 -0.00021
Sn14 0.00581 -0.00025 0.00436
Sn15 -0.00098 -0.00205 0.00251

O10 moved by -0.00534 0.00000 0.01402; energy -140510.949056
O1 0.00037 0.00008 0.00427
O2 0.00015 0.00101 -0.00235
O3 -0.02327 -0.02332 0.00506
O4 0.00915 0.00087 -0.00674
O5 0.00140 0.00002 0.00216
O6 0.00109 0.00034 0.00289
O7 -0.00101 0.00192 0.00308
O8 0.00592 0.01322 0.01298
O9 0.00058 -0.00154 0.00490
O10 0.04780 0.02692 -0.30719
O11 0.01467 0.00444 0.04119
O12 -0.00223 -0.00177 0.00301
O13 0.00123 -0.00054 0.00331
O14 0.00004 -0.00074 -0.00246
O15 -0.02526 0.02200 0.00647
O16 0.00351 -0.00230 -0.00172
O17 -0.00072 -0.00053 0.00392
O18 0.00093 -0.00071 0.00189
O19 -0.00185 -0.00089 0.00325
O20 0.00005 -0.00026 -0.00045
O21 -0.00061 0.00068 0.00090
O22 0.00029 -0.00012 -0.00802
O23 -0.00006 -0.00170 0.00179
O24 -0.00424 -0.00057 0.00470
O25 -0.00095 0.00037 0.00241
O26 0.00179 -0.00054 -0.00364
O27 -0.00210 0.00028 -0.00300
O28 -0.00166 -0.00017 -0.00273
O29 0.00040 0.00035 0.00280
O30 0.00037 0.00022 0.00179
O31 -0.00082 -0.00020 0.00294
O32 0.00421 -0.01280 0.01075
O33 -0.00163 0.00039 0.00225
O34 0.00249 0.00372 -0.01841
O35 -0.00472 0.00852 0.00501
O36 -0.00208 0.00270 0.00266
Cl1 -0.01265 -0.00517 0.00795
Cl2 0.00104 -0.00128 -0.00106
Cl3 -0.01225 0.00520 0.00532
V1 -0.00194 0.01276 0.00971
V2 -0.00633 0.00078 -0.00671
V3 0.00425 -0.00396 -0.00275
V4 0.00185 -0.00056 -0.00385
V5 0.00075 -0.00063 0.00517
V6 -0.00190 0.00015 -0.00162
V7 0.00054 0.00183 -0.00556
V8 0.00654 0.01331 0.05772
V9 -0.00613 -0.00130 -0.00535
Sn1 0.00392 -0.00015 -0.00350
Sn2 0.00565 -0.00113 -0.01111
Sn3 0.00727 -0.05589 0.06530
Sn4 0.00048 -0.00066 -0.00650
Sn5 0.00826 -0.00185 0.01014
Sn6 0.00074 0.00200 -0.00354
Sn7 -0.03013 0.00366 0.10507
Sn8 0.00914 0.00105 0.00807
Sn9 -0.01339 0.00371 0.00024
Sn10 0.00269 0.00026 -0.00165
Sn11 0.00282 -0.00067 -0.00533
Sn12 0.00038 -0.01253 0.00405
Sn13 0.00119 -0.00050 -0.00549
Sn14 -0.00006 0.00094 0.00733
Sn15 0.00400 0.00129 -0.00177

O10 moved by 0.00534 0.00000 -0.01402; energy -140510.948967
O1 -0.00103 -0.00041 -0.00617
O2 0.00066 -0.00049 0.00100
O3 0.02251 0.02379 -0.00688
O4 -0.00904 -0.00018 0.00545
O5 -0.00068 -0.00002 -0.00179
O6 -0.00070 -0.00034 -0.00251
O7 -0.00037 -0.00175 -0.00292
O8 -0.00815 -0.01360 -0.01460
O9 -0.00027 0.00033 -0.00649
O10 -0.05550 -0.02573 0.31862
O11 -0.01253 -0.00478 -0.04079
O12 -0.00192 0.00178 -0.00045
O13 0.00114 0.00055 -0.00600
O14 0.00074 0.00075 -0.00046
O15 0.02599 -0.02251 -0.00693
O16 -0.00284 0.00240 0.00336
O17 0.00090 -0.00024 -0.00240
O18 -0.00181 -0.00080 -0.00309
O19 0.00129 0.00090 -0.00461
O20 -0.00039 -0.00118 0.00071
O21 0.00092 0.00052 -0.00252
O22 -0.00199 0.00048 0.00898
O23 0.00180 0.00227 -0.00224
O24 0.00239 -0.00055 -0.00558
O25 0.00028 -0.00003 -0.00431
O26 -0.00099 0.00002 0.00232
O27 0.00089 -0.00021 0.00122
O28 0.00159 -0.00058 0.00145
O29 -0.00023 0.00042 -0.00127
O30 -0.00125 0.00130 -0.00298
O31 -0.00057 0.00001 -0.00279
O32 -0.00470 0.01462 -0.01076
O33 0.00029 -0.00040 -0.00265
O34 -0.00197 -0.00394 0.01564
O35 0.00371 -0.00852 -0.00594
O36 0.00029 -0.00159 -0.00362
Cl1 0.01209 0.00506 -0.00665
Cl2 -0.00098 -0.00129 0.00012
Cl3 0.01207 -0.00253 -0.00615
V1 0.00477 -0.01289 -0.01113
V2 0.00584 -0.00078 0.00620
V3 -0.00264 0.00393 0.00486
V4 -0.00123 0.00057 0.00350
V5 -0.00025 0.00052 -0.00172
V6 -0.00022 0.00135 0.00135
V7 -0.00032 -0.00183 0.00898
V8 -0.00537 -0.01129 -0.05391
V9 0.00406 -0.00018 0.00514
Sn1 0.00033 -0.00184 0.00505
Sn2 -0.00573 -0.00144 0.01217
Sn3 -0.00570 0.05239 -0.06901
Sn4 0.00044 0.00093 0.00732
Sn5 -0.00815 0.00002 -0.00799
Sn6 -0.00083 0.00057 0.00460
Sn7 0.03659 -0.00450 -0.11880
Sn8 -0.01066 -0.00106 -0.00704
Sn9 0.01087 -0.00161 0.00428
Sn10 0.00158 0.00172 0.00320
Sn11 -0.00081 0.00067 0.00492
Sn12 0.00232 0.01348 -0.00464
Sn13 -0.00027 0.00023 0.00631
Sn14 0.00022 0.00090 -0.00522
Sn15 -0.00650 -0.00336 0.00627

O11 moved by 0.01255 -0.00821 0.00007; energy -140510.950004
O1 0.00067 0.00407 0.00069
O2 0.00001 -0.00008 -0.00021
O3 -0.00059 -0.00031 -0.00128
O4 -0.00194 0.01916 -0.01065
O5 0.00063 -0.00085 0.00039
O6 0.00117 0.00076 0.00102
O7 -0.00155 0.00061 0.00157
O8 -0.00109 0.00072 -0.00018
O9 -0.00011 0.00199 0.00972
O10 -0.00480 0.00746 0.00874
O11 -0.16306 0.07991 0.00789
O12 -0.00226 -0.00024 0.00232
O13 0.00745 -0.00681 0.00704
O14 0.00007 0.00053 -0.00213
O15 -0.00011 0.00110 -0.00179
O16 0.03016 -0.03100 -0.02105
O17 -0.00013 -0.00012 -0.00825
O18 0.00083 -0.00038 0.00115
O19 -0.00198 -0.00032 0.00241
O20 -0.00008 -0.00110 0.00030
O21 -0.00101 -0.00064 0.00051
O22 -0.00188 -0.00048 -0.00194
O23 -0.00283 -0.01006 -0.00012
O24 -0.00020 -0.00066 -0.00059
O25 0.00076 -0.00098 -0.00091
O26 0.00020 -0.00054 0.00040
O27 0.00021 -0.00058 -0.00078
O28 0.00096 -0.00276 -0.00124
O29 -0.00002 0.00059 0.00196
O30 0.00168 -0.00102 0.00089
O31 -0.00092 -0.00042 0.00087
O32 0.00040 0.00050 0.00102
O33 -0.00157 0.00059 -0.00011
O34 -0.00084 -0.00501 0.00328
O35 -0.00287 -0.00761 -0.00245
O36 -0.00109 0.00049 0.00012
Cl1 0.00826 0.00437 0.00135
Cl2 0.00370 -0.00101 -0.00197
Cl3 0.01538 -0.00231 -0.00104
V1 0.00241 0.00005 -0.00314
V2 0.00033 -0.00001 -0.00116
V3 0.00138 -0.00175 0.00142
V4 -0.00067 -0.00123 -0.00021
V5 0.00028 0.00498 0.00385
V6 0.00126 0.00005 -0.00054
V7 0.00150 0.00250 -0.00855
V8 0.02370 -0.01854 0.01208
V9 -0.00064 -0.00022 -0.00155
Sn1 0.00014 0.00044 0.00050
Sn2 0.00771 -0.00588 0.01081
Sn3 0.02085 -0.02770 -0.01287
Sn4 0.00084 -0.00265 -0.00333
Sn5 -0.00119 -0.00117 0.00212
Sn6 0.00277 0.00091 -0.00265
Sn7 0.00234 -0.00101 -0.00207
Sn8 -0.00446 -0.00021 0.00602
Sn9 0.06896 -0.01742 0.00306
Sn10 0.00086 0.00146 -0.00084
Sn11 0.00060 0.00248 0.00054
Sn12 0.00157 0.00103 0.00084
Sn13 -0.00035 0.00096 -0.00094
Sn14 -0.00137 0.00124 0.00071
Sn15 -0.01044 0.01412 -0.00107

O11 moved by -0.01255 0.00821 -0.00007; energy -140510.950006
O1 -0.00132 -0.00433 -0.00257
O2 0.00081 0.00061 -0.00112
O3 -0.00062 0.00022 -0.00051
O4 0.00178 -0.01846 0.00946
O5 0.00010 0.00086 0.00001
O6 -0.00077 -0.00076 -0.00063
O7 0.00016 -0.00043 -0.00140
O8 -0.00094 -0.00070 -0.00117
O9 0.00034 -0.00314 -0.01141
O10 0.00321 -0.00784 -0.00749
O11 0.15756 -0.08124 -0.00721
O12 -0.00189 0.00024 0.00023
O13 -0.00491 0.00666 -0.00949
O14 0.00070 -0.00052 -0.00083
O15 0.00034 -0.00108 0.00131
O16 -0.02868 0.03020 0.02197
O17 0.00030 -0.00063 0.00972
O18 -0.00172 -0.00112 -0.00233
O19 0.00140 0.00032 -0.00375
O20 -0.00027 -0.00033 -0.00008
O21 0.00130 0.00183 -0.00211
O22 0.00020 0.00069 0.00282
O23 0.00448 0.01057 -0.00030
O24 -0.00158 -0.00048 -0.00038
O25 -0.00141 0.00128 -0.00097
O26 0.00062 0.00001 -0.00174
O27 -0.00139 0.00064 -0.00103
O28 -0.00101 0.00194 0.00000
O29 0.00020 0.00020 -0.00043
O30 -0.00255 0.00251 -0.00206
O31 -0.00046 0.00023 -0.00070
O32 -0.00074 0.00090 -0.00077
O33 0.00023 -0.00059 -0.00027
O34 0.00140 0.00498 -0.00643
O35 0.00189 0.00769 0.00146
O36 -0.00071 0.00062 -0.00107
Cl1 -0.00857 -0.00442 -0.00017
Cl2 -0.00363 -0.00156 0.00103
Cl3 -0.01567 0.00503 0.00001
V1 0.00037 -0.00002 0.00197
V2 -0.00089 0.00001 0.00059
V3 0.00016 0.00178 0.00071
V4 0.00128 0.00122 -0.00015
V5 0.00020 -0.00507 -0.00049
V6 -0.00335 0.00144 0.00028
V7 -0.00119 -0.00254 0.01182
V8 -0.02335 0.01987 -0.00955
V9 -0.00148 -0.00126 0.00127
Sn1 0.00411 -0.00239 0.00104
Sn2 -0.00789 0.00335 -0.00952
Sn3 -0.02050 0.02754 0.00739
Sn4 0.00010 0.00293 0.00412
Sn5 0.00137 -0.00068 0.00003
Sn6 -0.00282 0.00164 0.00367
Sn7 0.00042 0.00013 0.00151
Sn8 0.00296 0.00020 -0.00483
Sn9 -0.06433 0.01996 0.00177
Sn10 0.00339 0.00052 0.00239
Sn11 0.00140 -0.00248 -0.00098
Sn12 0.00115 -0.00019 -0.00128
Sn13 0.00125 -0.00121 0.00172
Sn14 0.00151 0.00062 0.00146
Sn15 0.00796 -0.01597 0.00543

O11 moved by 0.01255 0.00821 0.00007; energy -140510.949862
O1 0.00551 0.00636 0.00482
O2 -0.00003 -0.00018 -0.00111
O3 -0.00064 -0.00160 -0.00192
O4 0.02447 0.03613 -0.02494
O5 0.00066 -0.00024 0.00100
O6 0.00213 0.00129 0.00144
O7 -0.00146 0.00033 0.00145
O8 -0.00067 0.00065 0.00007
O9 -0.00026 -0.00499 0.01087
O10 -0.00572 -0.01098 0.01380
O11 -0.17412 -0.09691 -0.02212
O12 -0.00168 -0.00009 0.00127
O13 0.00239 -0.00632 0.00157
O14 0.00009 0.00035 -0.00103
O15 0.00002 0.00055 -0.00050
O16 0.00105 -0.01609 -0.00595
O17 -0.00011 -0.00064 -0.00831
O18 0.00074 -0.00118 0.00102
O19 -0.00151 -0.00078 0.00166
O20 -0.00064 0.00008 -0.00040
O21 -0.00110 -0.00007 -0.00124
O22 -0.00116 0.00147 0.00068
O23 -0.00370 0.01197 -0.00064
O24 -0.00021 -0.00097 -0.00062
O25 0.00080 0.00118 -0.00097
O26 0.00033 -0.00019 0.00041
O27 0.00088 0.00062 -0.00063
O28 0.00038 0.00196 -0.00104
O29 0.00019 0.00130 0.00057
O30 0.00088 -0.00079 0.00043
O31 -0.00095 0.00010 0.00083
O32 -0.00025 -0.00062 0.00093
O33 -0.00176 0.00165 0.00130
O34 -0.00227 0.00316 -0.00800
O35 -0.00243 0.00693 0.00089
O36 -0.00084 0.00078 -0.00001
Cl1 0.02205 0.00672 0.00132
Cl2 0.00368 -0.00116 -0.00209
Cl3 0.00441 -0.00129 -0.00002
V1 0.00046 0.00009 0.00337
V2 -0.00009 -0.00031 -0.00147
V3 -0.00665 -0.01220 -0.00033
V4 -0.00137 -0.00093 -0.00023
V5 -0.00052 -0.00558 0.00133
V6 0.00159 0.00075 -0.00018
V7 0.00034 0.00440 -0.00347
V8 0.03153 0.01864 0.00295
V9 -0.00012 -0.00068 -0.00099
Sn1 0.00050 0.00107 0.00075
Sn2 0.00895 0.00511 0.01000
Sn3 0.02454 0.03823 0.02163
Sn4 0.00096 -0.00175 -0.00745
Sn5 -0.00380 -0.00106 0.00542
Sn6 -0.00017 -0.00179 0.00254
Sn7 0.00298 -0.00037 -0.00303
Sn8 -0.00179 0.00014 0.00170
Sn9 0.06769 0.01413 0.00521
Sn10 0.00057 0.00033 -0.00047
Sn11 0.00345 -0.00002 -0.00304
Sn12 0.00138 -0.00038 -0.00097
Sn13 -0.00025 -0.00088 -0.00060
Sn14 -0.00167 0.00107 0.00004
Sn15 0.00235 0.00348 0.00250

O11 moved by -0.01255 -0.00821 -0.00007; energy -140510.949870
O1 -0.00603 -0.00655 -0.00659
O2 0.00085 0.00070 -0.00026
O3 -0.00057 0.00151 0.00009
O4 -0.02392 -0.03442 0.02282
O5 0.00007 0.00023 -0.00062
O6 -0.00173 -0.00127 -0.00102
O7 0.00008 -0.00015 -0.00129
O8 -0.00135 -0.00063 -0.00142
O9 0.00048 0.00370 -0.01257
O10 0.00416 0.01081 -0.01259
O11 0.16836 0.09816 0.02405
O12 -0.00246 0.00008 0.00128
O13 -0.00002 0.00626 -0.00422
O14 0.00068 -0.00035 -0.00188
O15 0.00022 -0.00053 0.00005
O16 -0.00053 0.01616 0.00771
O17 0.00027 -0.00014 0.00980
O18 -0.00163 -0.00034 -0.00220
O19 0.00094 0.00078 -0.00300
O20 0.00028 -0.00150 0.00062
O21 0.00141 0.00127 -0.00035
O22 -0.00050 -0.00122 0.00025
O23 0.00552 -0.01160 0.00029
O24 -0.00159 -0.00015 -0.00034
O25 -0.00144 -0.00082 -0.00090
O26 0.00049 -0.00034 -0.00176
O27 -0.00207 -0.00055 -0.00119
O28 -0.00044 -0.00267 -0.00024
O29 -0.00001 -0.00054 0.00100
O30 -0.00174 0.00230 -0.00162
O31 -0.00042 -0.00029 -0.00066
O32 -0.00011 0.00202 -0.00068
O33 0.00040 -0.00164 -0.00167
O34 0.00279 -0.00323 0.00485
O35 0.00136 -0.00691 -0.00194
O36 -0.00096 0.00034 -0.00094
Cl1 -0.02300 -0.00695 -0.00020
Cl2 -0.00365 -0.00141 0.00116
Cl3 -0.00438 0.00391 -0.00095
V1 0.00235 -0.00008 -0.00453
V2 -0.00047 0.00032 0.00089
V3 0.00835 0.01207 0.00237
V4 0.00199 0.00091 -0.00015
V5 0.00103 0.00552 0.00205
V6 -0.00369 0.00074 -0.00006
V7 -0.00008 -0.00443 0.00687
V8 -0.03086 -0.01811 0.00023
V9 -0.00201 -0.00082 0.00072
Sn1 0.00376 -0.00303 0.00081
Sn2 -0.00915 -0.00774 -0.00871
Sn3 -0.02404 -0.04064 -0.02907
Sn4 0.00000 0.00206 0.00815
Sn5 0.00393 -0.00076 -0.00317
Sn6 0.00006 0.00438 -0.00152
Sn7 -0.00022 -0.00048 0.00247
Sn8 0.00036 -0.00014 -0.00064
Sn9 -0.06278 -0.01247 -0.00027
Sn10 0.00370 0.00166 0.00201
Sn11 -0.00139 0.00003 0.00262
Sn12 0.00132 0.00121 0.00052
Sn13 0.00116 0.00059 0.00138
Sn14 0.00181 0.00075 0.00215
Sn15 -0.00495 -0.00560 0.00201

O11 moved by -0.00534 0.00000 0.01402; energy -140510.950011
O1 0.00169 0.00171 -0.00569
O2 0.00050 0.00134 -0.00009
O3 -0.00580 -0.00150 0.00052
O4 -0.02039 -0.02356 0.00366
O5 0.00031 0.00105 -0.00053
O6 -0.00184 -0.00058 -0.00006
O7 -0.00040 0.00208 0.00153
O8 0.00054 0.00202 0.00260
O9 0.00818 -0.00136 0.02233
O10 0.00770 -0.00211 0.03921
O11 0.06411 -0.02232 -0.16422
O12 -0.00334 -0.00014 0.00336
O13 0.00379 -0.00196 -0.00754
O14 0.00061 -0.00114 -0.00067
O15 -0.00455 0.00162 0.00204
O16 -0.02540 0.02690 0.00745
O17 0.00021 -0.00054 0.01666
O18 0.00142 -0.00084 -0.00041
O19 0.00004 -0.00135 0.00064
O20 0.00171 -0.00170 0.00273
O21 -0.00034 -0.00020 -0.00244
O22 -0.00014 0.00264 0.00312
O23 0.00245 0.00050 -0.00531
O24 -0.00307 -0.00005 0.00190
O25 -0.00173 -0.00079 -0.00434
O26 0.00044 -0.00034 -0.00182
O27 -0.00382 -0.00048 -0.00058
O28 -0.00065 0.00015 0.00035
O29 0.00039 -0.00072 -0.00050
O30 -0.00175 0.00066 -0.00049
O31 -0.00059 0.00004 0.00015
O32 0.00134 -0.00089 0.00364
O33 -0.00096 0.00045 -0.00234
O34 0.00190 -0.00681 0.00659
O35 -0.00068 -0.00285 -0.00774
O36 -0.00121 0.00078 0.00048
Cl1 0.00029 -0.00060 -0.00132
Cl2 -0.00158 -0.00145 0.00017
Cl3 -0.00066 0.00253 -0.00177
V1 0.00420 0.00213 -0.00883
V2 -0.00176 -0.00098 -0.00133
V3 0.00152 0.00346 0.00922
V4 0.00243 0.00198 -0.00184
V5 0.00012 0.00046 0.00125
V6 -0.00487 0.00079 -0.00375
V7 -0.00486 0.00648 0.00294
V8 -0.01019 0.00213 0.03455
V9 -0.00288 -0.00026 -0.00147
Sn1 0.00488 -0.00443 -0.00190
Sn2 0.00521 -0.00252 -0.01180
Sn3 -0.00416 0.02715 0.04310
Sn4 -0.00317 -0.00435 0.00197
Sn5 0.00501 -0.00137 -0.00252
Sn6 -0.00128 0.00355 0.00478
Sn7 0.00735 -0.00111 -0.01522
Sn8 0.00401 0.00055 -0.00395
Sn9 -0.02832 0.00318 0.02673
Sn10 0.00304 0.00126 -0.00001
Sn11 -0.00050 -0.00170 0.00486
Sn12 0.00223 -0.00105 -0.00387
Sn13 0.00231 0.00026 0.00285
Sn14 0.00157 0.00085 0.00008
Sn15 -0.00064 -0.00668 0.01289

O11 moved by 0.00534 0.00000 -0.01402; energy -140510.950033
O1 -0.00238 -0.00210 0.00370
O2 0.00032 -0.00082 -0.00125
O3 0.00460 0.00144 -0.00231
O4 0.02058 0.02459 -0.00473
O5 0.00042 -0.00104 0.00093
O6 0.00220 0.00057 0.00044
O7 -0.00098 -0.00188 -0.00136
O8 -0.00257 -0.00204 -0.00397
O9 -0.00756 0.00015 -0.02330
O10 -0.00975 0.00197 -0.03903
O11 -0.06144 0.02287 0.16479
O12 -0.00082 0.00013 -0.00080
O13 -0.00146 0.00205 0.00478
O14 0.00016 0.00114 -0.00226
O15 0.00480 -0.00163 -0.00248
O16 0.02651 -0.02727 -0.00561
O17 -0.00003 -0.00023 -0.01504
O18 -0.00228 -0.00067 -0.00078
O19 -0.00060 0.00135 -0.00200
O20 -0.00206 0.00027 -0.00249
O21 0.00069 0.00140 0.00080
O22 -0.00152 -0.00240 -0.00215
O23 -0.00070 0.00017 0.00489
O24 0.00127 -0.00107 -0.00286
O25 0.00108 0.00112 0.00242
O26 0.00039 -0.00019 0.00048
O27 0.00261 0.00055 -0.00122
O28 0.00058 -0.00092 -0.00158
O29 -0.00022 0.00148 0.00206
O30 0.00086 0.00085 -0.00071
O31 -0.00078 -0.00022 0.00001
O32 -0.00169 0.00234 -0.00342
O33 -0.00035 -0.00046 0.00193
O34 -0.00140 0.00682 -0.00966
O35 -0.00027 0.00282 0.00674
O36 -0.00059 0.00034 -0.00144
Cl1 -0.00062 0.00060 0.00253
Cl2 0.00160 -0.00112 -0.00109
Cl3 0.00074 0.00003 0.00084
V1 -0.00141 -0.00213 0.00760
V2 0.00120 0.00098 0.00077
V3 0.00005 -0.00340 -0.00709
V4 -0.00179 -0.00200 0.00146
V5 0.00037 -0.00056 0.00206
V6 0.00276 0.00069 0.00349
V7 0.00503 -0.00642 0.00056
V8 0.01025 -0.00054 -0.03259
V9 0.00075 -0.00123 0.00121
Sn1 -0.00061 0.00246 0.00344
Sn2 -0.00599 -0.00010 0.01404
Sn3 0.00367 -0.02985 -0.05002
Sn4 0.00405 0.00458 -0.00108
Sn5 -0.00484 -0.00048 0.00465
Sn6 0.00112 -0.00101 -0.00364
Sn7 -0.00468 0.00027 0.01477
Sn8 -0.00545 -0.00055 0.00500
Sn9 0.02658 -0.00111 -0.02179
Sn10 0.00125 0.00073 0.00156
Sn11 0.00247 0.00175 -0.00519
Sn12 0.00047 0.00190 0.00337
Sn13 -0.00140 -0.00052 -0.00200
Sn14 -0.00138 0.00099 0.00207
Sn15 -0.00187 0.00456 -0.00845

O12 moved by 0.01255 -0.00821 0.00007; energy -140510.949845
O1 -0.00008 -0.00064 -0.00125
O2 0.02017 -0.01040 0.00531
O3 -0.00881 -0.00339 0.01137
O4 -0.00150 0.00060 -0.00053
O5 0.02615 0.00631 -0.02274
O6 0.00022 -0.00196 -0.00030
O7 0.00295 -0.00469 -0.00060
O8 0.00168 -0.00167 0.00230
O9 0.00094 -0.00134 -0.00100
O10 -0.00129 0.00083 0.00120
O11 0.00109 0.00009 -0.00113
O12 -0.14334 0.14390 0.09112
O13 0.00093 0.00069 -0.00159
O14 0.00185 -0.00069 -0.00080
O15 0.00022 -0.00231 0.00079
O16 0.00015 -0.00027 0.00080
O17 0.00330 -0.00364 -0.00126
O18 -0.00121 -0.00282 0.00643
O19 0.00654 0.00095 0.00627
O20 0.01954 -0.01547 -0.00699
O21 -0.00098 0.00223 -0.00120
O22 -0.00006 -0.00292 -0.00040
O23 0.00088 -0.00024 -0.00135
O24 -0.00281 -0.01378 0.00158
O25 -0.00066 -0.00013 -0.00305
O26 0.00387 0.00783 0.00278
O27 -0.01048 -0.00969 -0.01619
O28 -0.00210 -0.00034 -0.00269
O29 -0.00006 0.00214 0.00079
O30 -0.00914 -0.00021 -0.00951
O31 -0.00076 0.00131 0.00122
O32 0.00647 0.01164 -0.00099
O33 -0.00008 0.00004 -0.00207
O34 0.00225 -0.00140 -0.02264
O35 -0.00026 0.00026 -0.00491
O36 -0.00450 -0.01149 0.00213
Cl1 0.00025 -0.00004 0.00056
Cl2 0.00091 -0.00134 -0.00096
Cl3 0.00055 0.00129 -0.00108
V1 0.02112 -0.01417 0.00903
V2 -0.01226 -0.00023 -0.00447
V3 0.00102 -0.00010 0.00258
V4 0.00001 0.00740 -0.00058
V5 0.00139 0.00402 0.00689
V6 -0.01181 0.00881 -0.00380
V7 0.00404 -0.00671 -0.00264
V8 0.00244 -0.00439 0.00420
V9 -0.00524 -0.00508 -0.00176
Sn1 0.05992 -0.07617 -0.04462
Sn2 -0.00115 -0.00066 0.00310
Sn3 0.00017 0.00101 -0.00128
Sn4 -0.00236 0.00323 0.00138
Sn5 -0.00019 0.00063 -0.00806
Sn6 -0.00006 0.00111 0.00133
Sn7 0.00739 -0.00266 -0.00518
Sn8 -0.00182 0.00010 0.00010
Sn9 -0.00162 0.00095 0.00275
Sn10 0.01805 -0.01914 -0.00268
Sn11 -0.00043 -0.00021 0.00857
Sn12 0.00054 0.01205 0.00102
Sn13 0.00294 0.00242 0.00281
Sn14 0.00600 -0.00060 -0.00191
Sn15 -0.00093 -0.00084 0.00381

O12 moved by -0.01255 0.00821 -0.00007; energy -140510.949942
O1 -0.00058 0.00030 -0.00063
O2 -0.01881 0.01069 -0.00651
O3 0.00760 0.00335 -0.01316
O4 0.00144 0.00016 -0.00072
O5 -0.02502 -0.00604 0.02263
O6 0.00017 0.00195 0.00068
O7 -0.00428 0.00487 0.00071
O8 -0.00371 0.00168 -0.00367
O9 -0.00060 0.00014 -0.00059
O10 -0.00037 -0.00101 -0.00028
O11 0.00065 -0.00060 0.00077
O12 0.13604 -0.13586 -0.08487
O13 0.00146 -0.00069 -0.00105
O14 -0.00110 0.00066 -0.00214
O15 0.00004 0.00231 -0.00126
O16 0.00064 0.00027 0.00094
O17 -0.00317 0.00294 0.00282
O18 0.00046 0.00122 -0.00752
O19 -0.00720 -0.00100 -0.00772
O20 -0.02043 0.01448 0.00749
O21 0.00129 -0.00104 -0.00039
O22 -0.00159 0.00311 0.00133
O23 0.00086 0.00076 0.00101
O24 0.00094 0.01246 -0.00252
O25 0.00000 0.00046 0.00115
O26 -0.00318 -0.00832 -0.00416
O27 0.00953 0.00968 0.01433
O28 0.00205 -0.00042 0.00144
O29 0.00021 -0.00138 0.00079
O30 0.00819 0.00180 0.00832
O31 -0.00063 -0.00152 -0.00105
O32 -0.00688 -0.01032 0.00118
O33 -0.00125 -0.00003 0.00167
O34 -0.00180 0.00154 0.01965
O35 -0.00076 -0.00026 0.00390
O36 0.00276 0.01260 -0.00314
Cl1 -0.00064 0.00004 0.00067
Cl2 -0.00086 -0.00124 0.00002
Cl3 -0.00049 0.00128 0.00013
V1 -0.01857 0.01370 -0.00945
V2 0.01169 0.00018 0.00393
V3 0.00058 0.00011 -0.00049
V4 0.00064 -0.00734 0.00022
V5 -0.00093 -0.00410 -0.00356
V6 0.00974 -0.00726 0.00369
V7 -0.00390 0.00667 0.00594
V8 -0.00194 0.00446 -0.00086
V9 0.00311 0.00363 0.00154
Sn1 -0.05212 0.06707 0.04142
Sn2 0.00107 -0.00191 -0.00208
Sn3 0.00037 -0.00102 -0.00395
Sn4 0.00321 -0.00290 -0.00056
Sn5 0.00038 -0.00248 0.01013
Sn6 -0.00001 0.00147 -0.00034
Sn7 -0.00471 0.00180 0.00472
Sn8 0.00038 -0.00009 0.00098
Sn9 -0.00097 0.00105 0.00168
Sn10 -0.01398 0.02047 0.00451
Sn11 0.00246 0.00020 -0.00896
Sn12 0.00202 -0.01129 -0.00149
Sn13 -0.00203 -0.00272 -0.00201
Sn14 -0.00584 0.00245 0.00413
Sn15 -0.00166 -0.00116 0.00063

O12 moved by -0.00534 0.00000 0.01402; energy -140510.949241
O1 0.00022 -0.00164 0.00450
O2 -0.00555 0.00528 -0.01004
O3 0.01100 -0.02725 0.02457
O4 0.00393 0.00019 0.00350
O5 -0.04645 0.00000 0.02898
O6 0.00003 0.00000 0.00078
O7 -0.00141 0.00338 -0.00260
O8 -0.00455 0.00000 -0.00631
O9 0.00551 -0.00142 0.00269
O10 -0.00249 -0.00474 0.00164
O11 0.00140 -0.00137 0.00263
O12 0.15656 0.00000 -0.24371
O13 0.00127 0.00000 0.00365
O14 -0.00139 0.00000 -0.00368
O15 0.00089 0.00000 -0.00276
O16 0.00155 0.00000 0.00202
O17 -0.00276 0.00353 0.00292
O18 0.01065 -0.01377 0.01740
O19 0.00537 0.00000 -0.00334
O20 -0.01741 0.01665 -0.00117
O21 0.00551 0.00142 0.00269
O22 -0.00249 0.00474 0.00164
O23 0.00140 0.00137 0.00263
O24 0.00254 0.00210 -0.00773
O25 0.00022 0.00164 0.00450
O26 -0.00555 -0.00528 -0.01004
O27 0.01100 0.02725 0.02457
O28 0.00393 -0.00019 0.00350
O29 -0.00276 -0.00353 0.00292
O30 0.01065 0.01377 0.01740
O31 -0.00141 -0.00338 -0.00260
O32 -0.01741 -0.01665 -0.00117
O33 -0.00029 0.00000 0.00379
O34 -0.00522 0.00000 0.03850
O35 -0.00017 0.00000 0.00781
O36 0.00254 -0.00210 -0.00773
Cl1 -0.00132 0.00000 0.00150
Cl2 -0.00191 -0.00128 0.00090
Cl3 -0.00191 0.00128 0.00090
V1 -0.02237 0.00000 0.01346
V2 0.01424 0.00000 0.01250
V3 -0.00066 0.00000 -0.00421
V4 0.00194 0.00000 0.00103
V5 -0.00106 -0.00836 -0.00799
V6 0.00519 -0.00296 0.00898
V7 -0.01415 0.00000 -0.00753
V8 -0.00106 0.00836 -0.00799
V9 0.00519 0.00296 0.00898
Sn1 -0.03319 0.02752 0.04798
Sn2 -0.00153 -0.00215 -0.00461
Sn3 -0.00037 0.00000 -0.00648
Sn4 -0.00459 0.00704 -0.00412
Sn5 -0.01130 -0.00114 0.00417
Sn6 -0.00153 0.00215 -0.00461
Sn7 0.00061 0.01358 0.00862
Sn8 0.00011 0.00000 0.00186
Sn9 -0.00188 0.00241 -0.00350
Sn10 -0.03319 -0.02752 0.04798
Sn11 0.00302 0.00000 -0.01534
Sn12 0.00061 -0.01358 0.00862
Sn13 -0.00459 -0.00704 -0.00412
Sn14 -0.01130 0.00114 0.00417
Sn15 -0.00188 -0.00241 -0.00350

O12 moved by 0.00534 0.00000 -0.01402; energy -140510.949182
O1 -0.00087 0.00129 -0.00631
O2 0.00603 -0.00455 0.00859
O3 -0.01168 0.02646 -0.02593
O4 -0.00389 0.00057 -0.00468
O5 0.04813 0.00000 -0.02907
O6 0.00039 0.00000 -0.00031
O7 0.00002 -0.00318 0.00278
O8 0.00250 0.00000 0.00484
O9 -0.00514 0.00017 -0.00423
O10 0.00080 0.00444 -0.00076
O11 0.00035 0.00083 -0.00293
O12 -0.16152 0.00000 0.24295
O13 0.00110 0.00000 -0.00619
O14 0.00209 0.00000 0.00069
O15 -0.00062 0.00000 0.00220
O16 -0.00073 0.00000 -0.00027
O17 0.00284 -0.00425 -0.00132
O18 -0.01155 0.01239 -0.01857
O19 -0.00581 0.00000 0.00210
O20 0.01659 -0.01751 0.00127
O21 -0.00514 -0.00017 -0.00423
O22 0.00080 -0.00444 -0.00076
O23 0.00035 -0.00083 -0.00293
O24 -0.00428 -0.00294 0.00665
O25 -0.00087 -0.00129 -0.00631
O26 0.00603 0.00455 0.00859
O27 -0.01168 -0.02646 -0.02593
O28 -0.00389 -0.00057 -0.00468
O29 0.00284 0.00425 -0.00132
O30 -0.01155 -0.01239 -0.01857
O31 0.00002 0.00318 0.00278
O32 0.01659 0.01751 0.00127
O33 -0.00102 0.00000 -0.00414
O34 0.00536 0.00000 -0.04025
O35 -0.00082 0.00000 -0.00861
O36 -0.00428 0.00294 0.00665
Cl1 0.00090 0.00000 -0.00027
Cl2 0.00193 -0.00129 -0.00181
Cl3 0.00193 0.00129 -0.00181
V1 0.02112 0.00000 -0.00960
V2 -0.01460 0.00000 -0.01312
V3 0.00222 0.00000 0.00620
V4 -0.00120 0.00000 -0.00149
V5 0.00149 0.00804 0.01112
V6 -0.00714 0.00439 -0.00908
V7 0.01430 0.00000 0.01066
V8 0.00149 -0.00804 0.01112
V9 -0.00714 -0.00439 -0.00908
Sn1 0.03999 -0.03411 -0.04822
Sn2 0.00144 -0.00043 0.00553
Sn3 0.00090 0.00000 0.00117
Sn4 0.00543 -0.00668 0.00479
Sn5 0.01130 -0.00077 -0.00178
Sn6 0.00144 0.00043 0.00553
Sn7 0.00193 -0.01421 -0.00875
Sn8 -0.00151 0.00000 -0.00070
Sn9 -0.00070 -0.00035 0.00783
Sn10 0.03999 0.03411 -0.04822
Sn11 -0.00095 0.00000 0.01483
Sn12 0.00193 0.01421 -0.00875
Sn13 0.00543 0.00668 0.00479
Sn14 0.01130 0.00077 -0.00178
Sn15 -0.00070 0.00035 0.00783

O13 moved by 0.01255 -0.00821 0.00007; energy -140510.950278
O1 -0.00062 -0.01183 -0.00143
O2 0.00087 -0.00011 -0.00146
O3 -0.00083 -0.00007 -0.00106
O4 0.00056 -0.00090 0.00013
O5 0.00038 0.00031 0.00109
O6 0.00077 -0.00205 0.00067
O7 -0.00041 -0.00213 -0.00215
O8 -0.00104 -0.00021 -0.00096
O9 0.02327 -0.02114 -0.02058
O10 0.00041 -0.00108 0.00125
O11 0.00871 -0.00423 0.00623
O12 -0.00234 0.00071 0.00129
O13 -0.07582 0.14305 -0.01152
O14 0.00097 0.00024 -0.00230
O15 -0.00008 -0.00017 0.00013
O16 -0.00386 0.00812 0.00904
O17 0.00207 -0.00087 -0.00023
O18 -0.00368 -0.00062 -0.00307
O19 0.00163 -0.00135 -0.00433
O20 -0.00069 -0.00048 -0.00062
O21 -0.00164 0.00919 -0.00378
O22 -0.00043 0.00057 0.00034
O23 0.00036 0.00384 0.00075
O24 -0.00053 -0.00145 -0.00007
O25 -0.00341 -0.01517 0.00047
O26 0.00059 -0.00005 -0.00141
O27 -0.00107 0.00018 -0.00123
O28 -0.00080 -0.00024 -0.00132
O29 0.00008 0.00059 0.00082
O30 -0.00042 -0.00225 0.01005
O31 -0.00136 -0.00011 0.00026
O32 -0.00049 0.00056 -0.00030
O33 0.00265 -0.00284 0.00134
O34 0.00077 0.00015 -0.00229
O35 0.00021 -0.00036 -0.00122
O36 -0.00100 0.00037 -0.00085
Cl1 0.00076 0.00010 0.00081
Cl2 0.00058 0.00066 -0.00235
Cl3 0.01160 -0.00233 -0.00927
V1 0.00163 -0.00006 0.00057
V2 -0.00111 0.00138 -0.00009
V3 0.00075 0.00707 0.00186
V4 -0.00031 0.00001 -0.00009
V5 0.00032 -0.00101 0.00166
V6 -0.00151 0.00149 0.00248
V7 0.01750 -0.01347 -0.00538
V8 -0.00512 0.00222 0.00037
V9 -0.00079 -0.00181 0.00079
Sn1 -0.00039 -0.00036 -0.00114
Sn2 -0.01053 0.00071 -0.00065
Sn3 -0.00332 -0.00270 -0.00662
Sn4 0.00322 0.00760 0.00505
Sn5 0.00037 -0.00093 0.00157
Sn6 -0.00089 0.00004 0.00045
Sn7 0.00154 -0.00021 -0.00018
Sn8 0.00049 -0.00025 0.00068
Sn9 0.02956 -0.06873 0.04806
Sn10 0.00331 0.00029 0.00186
Sn11 -0.00511 -0.00130 -0.00210
Sn12 0.00158 0.00023 0.00034
Sn13 0.00497 0.00190 -0.00566
Sn14 0.00047 0.00128 0.00241
Sn15 0.00664 -0.02995 -0.00713

O13 moved by -0.01255 0.00821 -0.00007; energy -140510.950242
O1 0.00002 0.01167 -0.00041
O2 -0.00006 0.00065 0.00014
O3 -0.00035 0.00002 -0.00076
O4 -0.00055 0.00164 -0.00134
O5 0.00035 -0.00030 -0.00071
O6 -0.00037 0.00206 -0.00023
O7 -0.00103 0.00226 0.00241
O8 -0.00100 0.00021 -0.00043
O9 -0.02349 0.02046 0.01959
O10 -0.00208 0.00083 -0.00041
O11 -0.00718 0.00382 -0.00677
O12 -0.00179 -0.00071 0.00128
O13 0.07873 -0.14726 0.01165
O14 -0.00018 -0.00025 -0.00064
O15 0.00035 0.00017 -0.00057
O16 0.00480 -0.00817 -0.00719
O17 -0.00190 0.00009 0.00172
O18 0.00280 -0.00098 0.00181
O19 -0.00210 0.00141 0.00277
O20 0.00039 -0.00098 0.00085
O21 0.00219 -0.00783 0.00206
O22 -0.00126 -0.00033 0.00054
O23 0.00143 -0.00337 -0.00114
O24 -0.00123 0.00029 -0.00089
O25 0.00271 0.01533 -0.00234
O26 0.00022 -0.00047 0.00009
O27 -0.00012 -0.00012 -0.00058
O28 0.00077 -0.00052 0.00010
O29 0.00012 0.00019 0.00065
O30 -0.00050 0.00374 -0.01113
O31 -0.00011 -0.00003 -0.00003
O32 0.00018 0.00089 0.00053
O33 -0.00393 0.00285 -0.00170
O34 -0.00032 -0.00013 -0.00076
O35 -0.00119 0.00038 0.00036
O36 -0.00077 0.00076 -0.00011
Cl1 -0.00115 -0.00010 0.00041
Cl2 -0.00053 -0.00323 0.00142
Cl3 -0.01134 0.00480 0.00812
V1 0.00117 0.00007 -0.00179
V2 0.00058 -0.00137 -0.00041
V3 0.00086 -0.00708 0.00025
V4 0.00084 0.00001 -0.00029
V5 0.00017 0.00085 0.00163
V6 -0.00054 0.00007 -0.00281
V7 -0.01727 0.01336 0.00911
V8 0.00552 -0.00215 0.00296
V9 -0.00126 0.00026 -0.00106
Sn1 0.00467 -0.00164 0.00270
Sn2 0.01049 -0.00326 0.00166
Sn3 0.00376 0.00279 0.00139
Sn4 -0.00237 -0.00733 -0.00435
Sn5 -0.00022 -0.00090 0.00061
Sn6 0.00074 0.00256 0.00057
Sn7 0.00115 -0.00064 -0.00021
Sn8 -0.00196 0.00024 0.00041
Sn9 -0.03217 0.07448 -0.04700
Sn10 0.00096 0.00170 -0.00028
Sn11 0.00708 0.00126 0.00163
Sn12 0.00111 0.00063 -0.00075
Sn13 -0.00401 -0.00221 0.00639
Sn14 -0.00031 0.00056 -0.00023
Sn15 -0.00955 0.02801 0.01150

O13 moved by -0.00534 0.00000 0.01402; energy -140510.949542
O1 0.00075 -0.00138 -0.00935
O2 -0.00078 0.00133 0.00264
O3 -0.00090 -0.00068 0.00134
O4 -0.00086 -0.00220 -0.00001
O5 0.00193 0.00000 -0.00141
O6 -0.00032 0.00000 -0.00190
O7 -0.00120 0.00338 0.00210
O8 0.00056 0.00000 0.00247
O9 -0.02620 0.02428 0.00530
O10 -0.00037 -0.00146 0.00528
O11 0.00564 -0.00328 -0.00553
O12 -0.00226 0.00000 0.00614
O13 0.02487 0.00000 -0.24692
O14 -0.00258 0.00000 0.00469
O15 0.00028 0.00000 0.00577
O16 0.02540 0.00000 0.04442
O17 -0.00150 -0.00045 -0.00105
O18 0.00644 0.01216 0.01033
O19 -0.02202 0.00000 0.02691
O20 0.00182 -0.00064 0.00442
O21 -0.02620 -0.02428 0.00530
O22 -0.00037 0.00146 0.00528
O23 0.00564 0.00328 -0.00553
O24 -0.00133 -0.00210 0.00294
O25 0.00075 0.00138 -0.00935
O26 -0.00078 -0.00133 0.00264
O27 -0.00090 0.00068 0.00134
O28 -0.00086 0.00220 -0.00001
O29 -0.00150 0.00045 -0.00105
O30 0.00644 -0.01216 0.01033
O31 -0.00120 -0.00338 0.00210
O32 0.00182 0.00064 0.00442
O33 -0.00170 0.00000 -0.00398
O34 -0.00143 0.00000 0.00566
O35 -0.00077 0.00000 -0.00347
O36 -0.00133 0.00210 0.00294
Cl1 0.00052 0.00000 0.00012
Cl2 -0.01300 -0.00584 0.00746
Cl3 -0.01300 0.00584 0.00746
V1 0.00232 0.00000 -0.01155
V2 0.00053 0.00000 -0.00294
V3 0.00059 0.00000 0.00423
V4 0.00082 0.00000 -0.00094
V5 0.00562 -0.00375 -0.00104
V6 0.00178 -0.00540 -0.00615
V7 0.00801 0.00000 0.01619
V8 0.00562 0.00375 -0.00104
V9 0.00178 0.00540 -0.00615
Sn1 -0.00275 -0.00106 -0.00484
Sn2 0.00794 -0.00125 0.01153
Sn3 -0.01622 0.00000 -0.00332
Sn4 -0.00185 -0.01170 0.00703
Sn5 0.00037 -0.00010 -0.00391
Sn6 0.00794 0.00125 0.01153
Sn7 0.00095 0.00126 -0.00829
Sn8 0.00371 0.00000 -0.01082
Sn9 0.00717 -0.03015 0.06138
Sn10 -0.00275 0.00106 -0.00484
Sn11 0.00221 0.00000 0.00750
Sn12 0.00095 -0.00126 -0.00829
Sn13 -0.00185 0.01170 0.00703
Sn14 0.00037 0.00010 -0.00391
Sn15 0.00717 0.03015 0.06138

O13 moved by 0.00534 0.00000 -0.01402; energy -140510.949607
O1 -0.00137 0.00081 0.00730
O2 0.00156 -0.00077 -0.00386
O3 -0.00026 0.00061 -0.00309
O4 0.00085 0.00295 -0.00116
O5 -0.00115 0.00000 0.00176
O6 0.00066 0.00000 0.00223
O7 -0.00025 -0.00317 -0.00187
O8 -0.00259 0.00000 -0.00381
O9 0.02595 -0.02489 -0.00704
O10 -0.00133 0.00124 -0.00434
O11 -0.00372 0.00269 0.00519
O12 -0.00187 0.00000 -0.00348
O13 -0.01777 0.00000 0.24117
O14 0.00329 0.00000 -0.00749
O15 0.00001 0.00000 -0.00617
O16 -0.02511 0.00000 -0.04335
O17 0.00165 -0.00033 0.00249
O18 -0.00710 -0.01324 -0.01125
O19 0.02067 0.00000 -0.02734
O20 -0.00210 -0.00081 -0.00411
O21 0.02595 0.02489 -0.00704
O22 -0.00133 -0.00124 -0.00434
O23 -0.00372 -0.00269 0.00519
O24 -0.00045 0.00092 -0.00383
O25 -0.00137 -0.00081 0.00730
O26 0.00156 0.00077 -0.00386
O27 -0.00026 -0.00061 -0.00309
O28 0.00085 -0.00295 -0.00116
O29 0.00165 0.00033 0.00249
O30 -0.00710 0.01324 -0.01125
O31 -0.00025 0.00317 -0.00187
O32 -0.00210 0.00081 -0.00411
O33 0.00037 0.00000 0.00350
O34 0.00189 0.00000 -0.00857
O35 -0.00017 0.00000 0.00256
O36 -0.00045 -0.00092 -0.00383
Cl1 -0.00091 0.00000 0.00111
Cl2 0.01317 0.00337 -0.00847
Cl3 0.01317 -0.00337 -0.00847
V1 0.00046 0.00000 0.01011
V2 -0.00104 0.00000 0.00239
V3 0.00094 0.00000 -0.00225
V4 -0.00025 0.00000 0.00058
V5 -0.00515 0.00360 0.00426
V6 -0.00376 0.00673 0.00573
V7 -0.00871 0.00000 -0.00781
V8 -0.00515 -0.00360 0.00426
V9 -0.00376 -0.00673 0.00573
Sn1 0.00688 -0.00094 0.00627
Sn2 -0.00794 -0.00132 -0.01026
Sn3 0.01669 0.00000 -0.00214
Sn4 0.00273 0.01174 -0.00597
Sn5 -0.00022 -0.00174 0.00598
Sn6 -0.00794 0.00132 -0.01026
Sn7 0.00175 -0.00211 0.00775
Sn8 -0.00519 0.00000 0.01180
Sn9 -0.01097 0.03522 -0.05823
Sn10 0.00688 0.00094 0.00627
Sn11 -0.00014 0.00000 -0.00782
Sn12 0.00175 0.00211 0.00775
Sn13 0.00273 -0.01174 -0.00597
Sn14 -0.00022 0.00174 0.00598
Sn15 -0.01097 -0.03522 -0.05823

O14 moved by 0.01255 -0.00821 0.00007; energy -140510.950024
O1 0.00003 0.00062 -0.00012
O2 -0.00253 -0.00626 -0.00097
O3 0.00271 -0.00180 -0.00053
O4 0.00043 0.00004 -0.00055
O5 -0.00016 -0.00210 -0.00057
O6 0.01324 0.00194 0.01115
O7 -0.00130 0.00181 0.00174
O8 0.00125 -0.00121 0.00035
O9 -0.00169 0.00134 -0.00186
O10 0.00001 -0.00171 0.00092
O11 0.00028 -0.00016 0.00047
O12 -0.00058 -0.00067 0.00026
O13 0.00179 0.00025 -0.00377
O14 -0.14777 0.09514 0.00040
O15 0.00729 0.00097 -0.00997
O16 0.00003 0.00032 0.00028
O17 -0.00220 -0.01108 0.01682
O18 0.00087 0.00182 -0.00001
O19 0.01555 0.00642 -0.01992
O20 0.00607 0.00632 0.00219
O21 -0.00111 -0.00003 -0.00287
O22 -0.00020 0.00142 -0.00004
O23 0.00086 0.00034 -0.00065
O24 0.01345 -0.01180 -0.00030
O25 0.00008 -0.00070 -0.00036
O26 -0.00448 -0.00680 0.00272
O27 0.00027 0.00177 -0.00080
O28 0.00008 -0.00045 -0.00018
O29 -0.01206 0.00241 -0.00876
O30 0.00296 -0.00182 0.00088
O31 0.00863 -0.01916 -0.01062
O32 0.02144 -0.00766 0.01022
O33 0.00098 -0.00145 -0.00056
O34 -0.00014 0.00058 0.00118
O35 -0.00047 -0.00008 0.00000
O36 0.00440 0.00980 -0.00226
Cl1 -0.00021 0.00006 0.00075
Cl2 -0.00032 -0.00125 -0.00140
Cl3 0.00030 0.00142 -0.00015
V1 -0.00619 -0.00520 -0.00509
V2 0.00142 0.00741 -0.00268
V3 0.00059 0.00028 0.00078
V4 0.03122 -0.02050 0.01108
V5 0.00060 -0.00085 0.00109
V6 0.02087 -0.01728 -0.00473
V7 -0.00551 -0.00071 0.01127
V8 -0.00015 0.00069 0.00081
V9 0.03200 -0.02794 -0.00926
Sn1 -0.00019 0.01004 -0.00204
Sn2 0.00222 -0.00175 -0.00362
Sn3 -0.00036 0.00001 -0.00138
Sn4 -0.00260 -0.00442 -0.00012
Sn5 -0.00062 0.00027 0.00232
Sn6 0.00144 0.00099 0.00267
Sn7 -0.01019 0.00910 0.00158
Sn8 0.01415 -0.00864 0.00401
Sn9 -0.00147 0.00014 0.00297
Sn10 0.00677 -0.00183 0.00087
Sn11 0.00114 0.00027 0.00006
Sn12 -0.00462 -0.00530 0.00085
Sn13 -0.00734 0.00429 0.00449
Sn14 0.00065 0.00280 -0.00197
Sn15 -0.00161 -0.00048 0.00292

O14 moved by -0.01255 0.00821 -0.00007; energy -140510.950044
O1 -0.00069 -0.00096 -0.00179
O2 0.00343 0.00684 -0.00040
O3 -0.00380 0.00174 -0.00124
O4 -0.00047 0.00071 -0.00070
O5 0.00088 0.00208 0.00092
O6 -0.01299 -0.00207 -0.01088
O7 -0.00020 -0.00183 -0.00146
O8 -0.00329 0.00115 -0.00170
O9 0.00198 -0.00253 0.00024
O10 -0.00168 0.00151 0.00005
O11 0.00147 -0.00037 -0.00082
O12 -0.00355 0.00068 0.00227
O13 0.00060 -0.00025 0.00108
O14 0.14785 -0.09005 0.00167
O15 -0.00713 -0.00104 0.00968
O16 0.00084 -0.00032 0.00138
O17 0.00254 0.01034 -0.01540
O18 -0.00175 -0.00333 -0.00120
O19 -0.01601 -0.00627 0.01836
O20 -0.00655 -0.00769 -0.00201
O21 0.00139 0.00125 0.00123
O22 -0.00148 -0.00124 0.00098
O23 0.00089 0.00019 0.00029
O24 -0.01543 0.01076 -0.00084
O25 -0.00074 0.00103 -0.00155
O26 0.00521 0.00626 -0.00399
O27 -0.00144 -0.00168 -0.00099
O28 -0.00013 -0.00030 -0.00107
O29 0.01212 -0.00149 0.01032
O30 -0.00383 0.00335 -0.00210
O31 -0.00982 0.01842 0.01060
O32 -0.02120 0.00881 -0.00972
O33 -0.00237 0.00143 0.00012
O34 0.00068 -0.00056 -0.00430
O35 -0.00056 0.00008 -0.00098
O36 -0.00626 -0.00884 0.00138
Cl1 -0.00018 -0.00006 0.00047
Cl2 0.00037 -0.00133 0.00043
Cl3 -0.00025 0.00116 -0.00082
V1 0.00890 0.00500 0.00390
V2 -0.00189 -0.00722 0.00211
V3 0.00101 -0.00028 0.00133
V4 -0.03287 0.02044 -0.01381
V5 -0.00009 0.00078 0.00222
V6 -0.02288 0.01861 0.00442
V7 0.00577 0.00068 -0.00787
V8 0.00064 -0.00063 0.00249
V9 -0.03137 0.02250 0.00669
Sn1 0.00437 -0.01206 0.00364
Sn2 -0.00228 -0.00083 0.00468
Sn3 0.00088 0.00000 -0.00389
Sn4 0.00357 0.00472 0.00093
Sn5 0.00074 -0.00207 -0.00020
Sn6 -0.00147 0.00159 -0.00162
Sn7 0.01283 -0.00985 -0.00216
Sn8 -0.01567 0.00850 -0.00291
Sn9 -0.00113 0.00190 0.00151
Sn10 -0.00253 0.00382 0.00074
Sn11 0.00092 -0.00028 -0.00045
Sn12 0.00736 0.00619 -0.00135
Sn13 0.00823 -0.00458 -0.00354
Sn14 -0.00052 -0.00097 0.00406
Sn15 -0.00098 -0.00156 0.00156

O14 moved by -0.00534 0.00000 0.01402; energy -140510.949889
O1 -0.00090 -0.00007 0.00122
O2 0.00381 -0.00112 -0.00566
O3 -0.00169 0.00123 -0.00274
O4 0.00036 0.00123 -0.00121
O5 0.00062 0.00000 0.00361
O6 0.00423 0.00000 0.00802
O7 -0.00350 -0.01192 0.00541
O8 -0.00400 0.00000 -0.00428
O9 0.00543 -0.00268 0.00429
O10 -0.00172 0.00147 -0.00075
O11 0.00088 0.00065 0.00052
O12 -0.00195 0.00000 -0.00021
O13 -0.00004 0.00000 0.00550
O14 0.06300 0.00000 -0.18265
O15 -0.01246 0.00000 0.00258
O16 -0.00567 0.00000 0.00941
O17 0.00796 -0.01907 0.02848
O18 -0.00119 -0.00119 0.00115
O19 -0.02665 0.00000 0.02427
O20 -0.00420 0.00201 -0.00655
O21 0.00543 0.00268 0.00429
O22 -0.00172 -0.00147 -0.00075
O23 0.00088 -0.00065 0.00052
O24 -0.00149 0.00027 -0.00667
O25 -0.00090 0.00007 0.00122
O26 0.00381 0.00112 -0.00566
O27 -0.00169 -0.00123 -0.00274
O28 0.00036 -0.00123 -0.00121
O29 0.00796 0.01907 0.02848
O30 -0.00119 0.00119 0.00115
O31 -0.00350 0.01192 0.00541
O32 -0.00420 -0.00201 -0.00655
O33 0.00424 0.00000 0.00450
O34 0.00139 0.00000 -0.00685
O35 0.00126 0.00000 -0.00199
O36 -0.00149 -0.00027 -0.00667
Cl1 -0.00049 0.00000 0.00039
Cl2 0.00095 -0.00042 0.00229
Cl3 0.00095 0.00042 0.00229
V1 0.00305 0.00000 0.00649
V2 -0.00228 0.00000 0.00406
V3 0.00013 0.00000 -0.00076
V4 -0.00482 0.00000 0.01915
V5 -0.00100 0.00099 0.00411
V6 -0.01639 -0.00020 0.02675
V7 0.00616 0.00000 -0.01729
V8 -0.00100 -0.00099 0.00411
V9 -0.01639 0.00020 0.02675
Sn1 -0.00024 0.00259 0.00350
Sn2 -0.00284 -0.00136 -0.01110
Sn3 0.00418 0.00000 -0.00221
Sn4 0.00039 -0.00073 -0.00867
Sn5 0.00033 -0.00208 0.00671
Sn6 -0.00284 0.00136 -0.01110
Sn7 0.00583 -0.00657 0.00640
Sn8 -0.00678 0.00000 0.04169
Sn9 -0.00078 -0.00133 -0.00271
Sn10 -0.00024 -0.00259 0.00350
Sn11 -0.00314 0.00000 -0.00298
Sn12 0.00583 0.00657 0.00640
Sn13 0.00039 0.00073 -0.00867
Sn14 0.00033 0.00208 0.00671
Sn15 -0.00078 0.00133 -0.00271

O14 moved by 0.00534 0.00000 -0.01402; energy -140510.949952
O1 0.00023 -0.00025 -0.00310
O2 -0.00296 0.00152 0.00426
O3 0.00047 -0.00131 0.00088
O4 -0.00041 -0.00047 -0.00007
O5 0.00011 0.00000 -0.00314
O6 -0.00367 0.00000 -0.00745
O7 0.00206 0.01219 -0.00524
O8 0.00194 0.00000 0.00287
O9 -0.00505 0.00149 -0.00584
O10 0.00004 -0.00162 0.00164
O11 0.00088 -0.00117 -0.00092
O12 -0.00220 0.00000 0.00275
O13 0.00242 0.00000 -0.00816
O14 -0.06327 0.00000 0.17518
O15 0.01239 0.00000 -0.00285
O16 0.00647 0.00000 -0.00767
O17 -0.00799 0.01859 -0.02699
O18 0.00031 -0.00030 -0.00231
O19 0.02667 0.00000 -0.02584
O20 0.00371 -0.00348 0.00671
O21 -0.00505 -0.00149 -0.00584
O22 0.00004 0.00162 0.00164
O23 0.00088 0.00117 -0.00092
O24 -0.00024 -0.00144 0.00566
O25 0.00023 0.00025 -0.00310
O26 -0.00296 -0.00152 0.00426
O27 0.00047 0.00131 0.00088
O28 -0.00041 0.00047 -0.00007
O29 -0.00799 -0.01859 -0.02699
O30 0.00031 0.00030 -0.00231
O31 0.00206 -0.01219 -0.00524
O32 0.00371 0.00348 0.00671
O33 -0.00549 0.00000 -0.00483
O34 -0.00083 0.00000 0.00357
O35 -0.00225 0.00000 0.00091
O36 -0.00024 0.00144 0.00566
Cl1 0.00009 0.00000 0.00082
Cl2 -0.00088 -0.00216 -0.00324
Cl3 -0.00088 0.00216 -0.00324
V1 -0.00017 0.00000 -0.00751
V2 0.00167 0.00000 -0.00471
V3 0.00145 0.00000 0.00285
V4 0.00486 0.00000 -0.01973
V5 0.00151 -0.00103 -0.00069
V6 0.01567 0.00328 -0.02763
V7 -0.00591 0.00000 0.02058
V8 0.00151 0.00103 -0.00069
V9 0.01567 -0.00328 -0.02763
Sn1 0.00450 -0.00448 -0.00206
Sn2 0.00271 -0.00122 0.01206
Sn3 -0.00364 0.00000 -0.00298
Sn4 0.00051 0.00093 0.00940
Sn5 -0.00018 0.00032 -0.00440
Sn6 0.00271 0.00122 0.01206
Sn7 -0.00308 0.00563 -0.00672
Sn8 0.00428 0.00000 -0.03436
Sn9 -0.00181 0.00334 0.00716
Sn10 0.00450 0.00448 -0.00206
Sn11 0.00509 0.00000 0.00257
Sn12 -0.00308 -0.00563 -0.00672
Sn13 0.00051 -0.00093 0.00940
Sn14 -0.00018 -0.00032 -0.00440
Sn15 -0.00181 -0.00334 0.00716

O15 moved by 0.01255 -0.00821 0.00007; energy -140510.949385
O1 -0.00084 -0.00003 -0.00207
O2 0.00098 0.00144 -0.00090
O3 -0.00510 -0.01355 -0.00183
O4 -0.00229 0.00000 -0.00160
O5 0.00264 -0.00049 0.00384
O6 -0.00029 0.00141 0.00136
O7 -0.00160 0.00412 0.00297
O8 0.04508 0.00672 0.02606
O9 0.00252 -0.00037 0.00015
O10 0.01539 -0.02238 -0.02895
O11 0.00021 0.00012 -0.00558
O12 -0.00198 -0.00231 0.00199
O13 0.00097 -0.00016 -0.00128
O14 0.00768 0.00103 -0.00990
O15 -0.24061 0.10602 -0.05412
O16 -0.00161 0.00280 0.00412
O17 -0.00311 0.00047 0.00516
O18 -0.00058 -0.00099 -0.00002
O19 0.00025 -0.00001 -0.00033
O20 0.00243 0.00183 0.00033
O21 0.00297 0.00039 0.00032
O22 -0.00001 0.01260 -0.00933
O23 0.00126 0.00043 -0.00331
O24 -0.01146 -0.00785 0.02014
O25 -0.00060 -0.00004 -0.00157
O26 0.00253 -0.00305 -0.00180
O27 -0.00266 -0.00686 -0.00160
O28 -0.00059 -0.00060 -0.00077
O29 0.00018 -0.00068 0.00323
O30 0.00100 -0.00080 0.00227
O31 0.00025 -0.00249 0.00258
O32 0.00486 -0.00569 0.00080
O33 0.00167 -0.00013 0.00096
O34 0.00327 -0.00224 -0.00111
O35 0.00155 -0.00077 -0.00404
O36 -0.00605 -0.00032 -0.00797
Cl1 0.00164 0.00034 -0.00106
Cl2 0.00062 -0.00061 0.00039
Cl3 0.00222 0.00064 0.00090
V1 -0.00116 0.00667 0.00047
V2 -0.01108 0.00001 -0.01402
V3 0.00013 0.00082 0.00253
V4 0.00682 -0.00851 0.00141
V5 0.00102 -0.00379 0.00486
V6 -0.00332 -0.00519 0.00072
V7 -0.00128 0.00078 0.00021
V8 0.00199 0.01233 0.00983
V9 -0.00560 0.00439 -0.00075
Sn1 0.00619 0.00457 -0.00418
Sn2 -0.00267 -0.00134 -0.00072
Sn3 0.00079 -0.00817 0.01649
Sn4 0.00084 -0.00027 -0.00208
Sn5 0.00519 -0.00060 0.00457
Sn6 -0.00258 0.00118 0.00004
Sn7 0.05725 -0.04890 0.01766
Sn8 0.10014 -0.00788 0.01765
Sn9 0.00106 -0.00050 0.00354
Sn10 0.00200 0.00387 -0.00107
Sn11 -0.00160 0.00012 -0.00019
Sn12 0.02482 -0.01837 0.00195
Sn13 -0.00085 -0.00037 -0.00344
Sn14 0.00007 0.00184 0.00314
Sn15 -0.00094 -0.00064 0.00292

O15 moved by -0.01255 0.00821 -0.00007; energy -140510.949372
O1 0.00017 -0.00030 0.00017
O2 -0.00018 -0.00094 -0.00046
O3 0.00401 0.01357 0.00003
O4 0.00227 0.00075 0.00034
O5 -0.00194 0.00049 -0.00343
O6 0.00070 -0.00142 -0.00093
O7 0.00025 -0.00395 -0.00280
O8 -0.04802 -0.00714 -0.02794
O9 -0.00215 -0.00084 -0.00174
O10 -0.01742 0.02257 0.03046
O11 0.00156 -0.00065 0.00519
O12 -0.00217 0.00233 0.00058
O13 0.00141 0.00016 -0.00142
O14 -0.00672 -0.00098 0.00683
O15 0.23950 -0.11568 0.05529
O16 0.00233 -0.00278 -0.00251
O17 0.00327 -0.00125 -0.00356
O18 -0.00027 -0.00049 -0.00111
O19 -0.00081 0.00001 -0.00101
O20 -0.00273 -0.00322 -0.00008
O21 -0.00261 0.00081 -0.00191
O22 -0.00141 -0.01226 0.00990
O23 0.00050 0.00009 0.00286
O24 0.00980 0.00655 -0.02110
O25 -0.00007 0.00037 -0.00035
O26 -0.00176 0.00255 0.00048
O27 0.00135 0.00701 -0.00025
O28 0.00052 -0.00014 -0.00051
O29 -0.00005 0.00145 -0.00161
O30 -0.00187 0.00230 -0.00343
O31 -0.00162 0.00231 -0.00241
O32 -0.00516 0.00704 -0.00054
O33 -0.00297 0.00013 -0.00134
O34 -0.00274 0.00227 -0.00208
O35 -0.00254 0.00080 0.00300
O36 0.00406 0.00169 0.00735
Cl1 -0.00202 -0.00034 0.00226
Cl2 -0.00054 -0.00196 -0.00136
Cl3 -0.00218 0.00195 -0.00187
V1 0.00391 -0.00671 -0.00162
V2 0.01055 -0.00003 0.01347
V3 0.00146 -0.00084 -0.00042
V4 -0.00606 0.00857 -0.00194
V5 -0.00048 0.00358 -0.00141
V6 0.00117 0.00667 -0.00102
V7 0.00147 -0.00079 0.00317
V8 -0.00152 -0.01233 -0.00648
V9 0.00346 -0.00586 0.00047
Sn1 -0.00183 -0.00651 0.00567
Sn2 0.00256 -0.00124 0.00172
Sn3 -0.00039 0.00836 -0.02154
Sn4 0.00003 0.00053 0.00284
Sn5 -0.00501 -0.00117 -0.00240
Sn6 0.00246 0.00140 0.00097
Sn7 -0.06046 0.05634 -0.02129
Sn8 -0.09378 0.00871 -0.01499
Sn9 -0.00367 0.00257 0.00095
Sn10 0.00238 -0.00201 0.00252
Sn11 0.00359 -0.00012 -0.00021
Sn12 -0.02195 0.01947 -0.00232
Sn13 0.00174 0.00010 0.00421
Sn14 0.00022 -0.00014 -0.00094
Sn15 -0.00163 -0.00140 0.00159

O15 moved by -0.00534 0.00000 0.01402; energy -140510.950672
O1 -0.00019 -0.00002 0.00117
O2 -0.00032 -0.00045 -0.00248
O3 0.00021 0.00079 -0.00354
O4 0.00110 0.00145 -0.00074
O5 0.00002 0.00000 0.00058
O6 0.00182 0.00000 0.00316
O7 -0.00020 -0.00064 0.00052
O8 -0.00042 0.00000 -0.00878
O9 0.00035 -0.00082 0.00075
O10 -0.01427 0.01821 0.01185
O11 -0.00010 0.00083 0.00345
O12 -0.00098 0.00000 -0.00105
O13 0.00164 0.00000 0.00479
O14 -0.01347 0.00000 0.00060
O15 0.04159 0.00000 -0.07907
O16 0.00771 0.00000 0.02044
O17 -0.00181 -0.00099 0.00322
O18 0.00090 0.00089 0.00226
O19 -0.00174 0.00000 0.00123
O20 -0.00118 -0.00050 -0.00218
O21 0.00035 0.00082 0.00075
O22 -0.01427 -0.01821 0.01185
O23 -0.00010 -0.00083 0.00345
O24 0.00059 -0.01815 0.01664
O25 -0.00019 0.00002 0.00117
O26 -0.00032 0.00045 -0.00248
O27 0.00021 -0.00079 -0.00354
O28 0.00110 -0.00145 -0.00074
O29 -0.00181 0.00099 0.00322
O30 0.00090 -0.00089 0.00226
O31 -0.00020 0.00064 0.00052
O32 -0.00118 0.00050 -0.00218
O33 -0.00031 0.00000 0.00124
O34 0.00069 0.00000 -0.00598
O35 -0.00150 0.00000 0.00185
O36 0.00059 0.01815 0.01664
Cl1 -0.00195 0.00000 0.00157
Cl2 -0.00028 -0.00149 -0.00066
Cl3 -0.00028 0.00149 -0.00066
V1 0.00066 0.00000 0.00559
V2 -0.00007 0.00000 0.00040
V3 0.00105 0.00000 -0.00125
V4 0.00474 0.00000 -0.01322
V5 -0.00158 0.00707 -0.00147
V6 0.00128 0.00368 0.00005
V7 0.00000 0.00000 -0.00319
V8 -0.00158 -0.00707 -0.00147
V9 0.00128 -0.00368 0.00005
Sn1 0.00591 0.00498 -0.00106
Sn2 0.00086 -0.00134 -0.00334
Sn3 0.01106 0.00000 -0.02291
Sn4 -0.00098 -0.00016 -0.00367
Sn5 -0.00017 -0.00111 0.00372
Sn6 0.00086 0.00134 -0.00334
Sn7 -0.00198 -0.00640 0.02081
Sn8 -0.02239 0.00000 0.01064
Sn9 -0.00289 -0.00328 -0.00234
Sn10 0.00591 -0.00498 -0.00106
Sn11 0.00135 0.00000 -0.00256
Sn12 -0.00198 0.00640 0.02081
Sn13 -0.00098 0.00016 -0.00367
Sn14 -0.00017 0.00111 0.00372
Sn15 -0.00289 0.00328 -0.00234

O15 moved by 0.00534 0.00000 -0.01402; energy -140510.950689
O1 -0.00047 -0.00032 -0.00306
O2 0.00115 0.00099 0.00118
O3 -0.00139 -0.00088 0.00174
O4 -0.00112 -0.00066 -0.00051
O5 0.00074 0.00000 -0.00019
O6 -0.00144 0.00000 -0.00275
O7 -0.00123 0.00083 -0.00030
O8 -0.00141 0.00000 0.00750
O9 -0.00004 -0.00038 -0.00236
O10 0.01228 -0.01808 -0.01084
O11 0.00184 -0.00132 -0.00383
O12 -0.00316 0.00000 0.00361
O13 0.00074 0.00000 -0.00738
O14 0.01461 0.00000 -0.00364
O15 -0.04156 0.00000 0.07777
O16 -0.00672 0.00000 -0.01821
O17 0.00199 0.00022 -0.00173
O18 -0.00179 -0.00240 -0.00347
O19 0.00117 0.00000 -0.00261
O20 0.00086 -0.00092 0.00242
O21 -0.00004 0.00038 -0.00236
O22 0.01228 0.01808 -0.01084
O23 0.00184 0.00132 -0.00383
O24 -0.00247 0.01738 -0.01793
O25 -0.00047 0.00032 -0.00306
O26 0.00115 -0.00099 0.00118
O27 -0.00139 0.00088 0.00174
O28 -0.00112 0.00066 -0.00051
O29 0.00199 -0.00022 -0.00173
O30 -0.00179 0.00240 -0.00347
O31 -0.00123 -0.00083 -0.00030
O32 0.00086 0.00092 0.00242
O33 -0.00104 0.00000 -0.00163
O34 -0.00017 0.00000 0.00289
O35 0.00052 0.00000 -0.00274
O36 -0.00247 -0.01738 -0.01793
Cl1 0.00155 0.00000 -0.00035
Cl2 0.00036 -0.00107 -0.00029
Cl3 0.00036 0.00107 -0.00029
V1 0.00210 0.00000 -0.00678
V2 -0.00051 0.00000 -0.00102
V3 0.00055 0.00000 0.00333
V4 -0.00422 0.00000 0.01303
V5 0.00203 -0.00714 0.00478
V6 -0.00336 -0.00223 -0.00035
V7 0.00023 0.00000 0.00657
V8 0.00203 0.00714 0.00478
V9 -0.00336 0.00223 -0.00035
Sn1 -0.00168 -0.00696 0.00260
Sn2 -0.00093 -0.00124 0.00437
Sn3 -0.01039 0.00000 0.01749
Sn4 0.00190 0.00041 0.00444
Sn5 0.00032 -0.00074 -0.00155
Sn6 -0.00093 0.00124 0.00437
Sn7 0.00504 0.00514 -0.02092
Sn8 0.02052 0.00000 -0.00930
Sn9 0.00030 0.00526 0.00677
Sn10 -0.00168 0.00696 0.00260
Sn11 0.00069 0.00000 0.00211
Sn12 0.00504 -0.00514 -0.02092
Sn13 0.00190 -0.00041 0.00444
Sn14 0.00032 0.00074 -0.00155
Sn15 0.00030 -0.00526 0.00677

O16 moved by 0.01255 -0.00821 0.00007; energy -140510.949981
O1 -0.00120 -0.00028 -0.00242
O2 0.00033 0.00037 0.00028
O3 -0.00146 -0.00146 0.00027
O4 -0.00110 -0.00940 -0.00243
O5 0.00052 -0.00028 0.00085
O6 0.00033 -0.00015 0.00032
O7 -0.00081 0.00037 0.00048
O8 -0.00008 0.00048 0.00105
O9 -0.00142 0.00097 -0.00265
O10 0.00693 -0.00874 0.00757
O11 0.03097 -0.02890 -0.02724
O12 -0.00232 -0.00027 0.00222
O13 -0.00329 0.00824 0.01965
O14 0.00000 0.00032 -0.00699
O15 -0.00181 0.00277 0.00560
O16 -0.15214 0.09862 -0.01542
O17 -0.00016 -0.00003 -0.00073
O18 -0.00016 0.00025 0.00054
O19 -0.00163 0.00023 0.00112
O20 0.00056 -0.00013 0.00104
O21 -0.00095 -0.00010 -0.00073
O22 0.00023 0.00655 0.00232
O23 0.00080 0.01485 -0.00766
O24 -0.00127 -0.00063 0.00059
O25 -0.00032 -0.00138 -0.00061
O26 0.00040 -0.00092 -0.00080
O27 -0.00116 0.00048 -0.00105
O28 -0.00447 -0.01231 0.00007
O29 -0.00012 0.00017 0.00091
O30 0.00013 0.00030 0.00016
O31 -0.00069 -0.00050 0.00057
O32 0.00116 -0.00055 0.00152
O33 -0.00011 -0.00052 -0.00007
O34 0.00102 -0.00145 -0.00126
O35 0.00079 -0.00204 -0.00144
O36 -0.00142 0.00104 0.00073
Cl1 0.00403 0.00028 -0.00080
Cl2 0.00777 0.00231 -0.00032
Cl3 0.02417 -0.00418 -0.00140
V1 0.00105 0.00118 -0.00152
V2 -0.00104 0.00032 -0.00156
V3 0.00012 0.00591 0.00194
V4 0.00174 -0.00039 -0.00024
V5 0.00273 -0.00256 0.00360
V6 -0.00150 -0.00079 -0.00042
V7 0.00434 -0.00039 -0.00471
V8 -0.00970 0.01033 0.00221
V9 -0.00211 0.00043 -0.00070
Sn1 0.00192 -0.00066 -0.00040
Sn2 -0.00500 -0.00157 0.00996
Sn3 0.05514 -0.01752 -0.00235
Sn4 0.00084 0.00002 0.00062
Sn5 0.00153 -0.00129 -0.00039
Sn6 -0.00102 0.00108 0.00244
Sn7 0.00271 0.00049 -0.00852
Sn8 0.00228 -0.00340 0.01081
Sn9 0.02109 -0.02825 -0.00530
Sn10 0.00227 0.00112 -0.00026
Sn11 -0.00083 0.00005 -0.00120
Sn12 0.00234 -0.00144 -0.00356
Sn13 0.00044 0.00055 -0.00099
Sn14 -0.00060 0.00332 0.00274
Sn15 0.01916 -0.03097 0.02399

O16 moved by -0.01255 0.00821 -0.00007; energy -140510.949941
O1 0.00054 -0.00010 0.00052
O2 0.00048 0.00016 -0.00158
O3 0.00030 0.00142 -0.00207
O4 0.00120 0.01020 0.00126
O5 0.00022 0.00028 -0.00046
O6 0.00006 0.00015 0.00011
O7 -0.00065 -0.00023 -0.00024
O8 -0.00196 -0.00050 -0.00246
O9 0.00179 -0.00221 0.00106
O10 -0.00882 0.00868 -0.00690
O11 -0.02994 0.02923 0.02771
O12 -0.00181 0.00027 0.00036
O13 0.00551 -0.00805 -0.02266
O14 0.00077 -0.00032 0.00406
O15 0.00216 -0.00281 -0.00600
O16 0.15972 -0.09701 0.01497
O17 0.00034 -0.00075 0.00223
O18 -0.00074 -0.00179 -0.00176
O19 0.00108 -0.00022 -0.00257
O20 -0.00086 -0.00132 -0.00080
O21 0.00130 0.00133 -0.00090
O22 -0.00193 -0.00639 -0.00147
O23 0.00120 -0.01433 0.00720
O24 -0.00049 -0.00052 -0.00155
O25 -0.00037 0.00179 -0.00131
O26 0.00040 0.00037 -0.00052
O27 -0.00003 -0.00043 -0.00075
O28 0.00436 0.01137 -0.00133
O29 0.00029 0.00061 0.00055
O30 -0.00103 0.00123 -0.00138
O31 -0.00076 0.00037 -0.00034
O32 -0.00146 0.00202 -0.00130
O33 -0.00120 0.00052 -0.00030
O34 -0.00060 0.00147 -0.00175
O35 -0.00174 0.00209 0.00060
O36 -0.00034 0.00011 -0.00170
Cl1 -0.00439 -0.00029 0.00202
Cl2 -0.00780 -0.00483 -0.00058
Cl3 -0.02353 0.00655 0.00051
V1 0.00175 -0.00119 0.00026
V2 0.00053 -0.00032 0.00107
V3 0.00148 -0.00590 0.00014
V4 -0.00122 0.00039 -0.00014
V5 -0.00219 0.00237 -0.00036
V6 -0.00053 0.00231 0.00011
V7 -0.00425 0.00041 0.00829
V8 0.01001 -0.01035 0.00109
V9 0.00009 -0.00196 0.00039
Sn1 0.00236 -0.00134 0.00196
Sn2 0.00494 -0.00100 -0.00904
Sn3 -0.06132 0.01718 -0.00334
Sn4 0.00005 0.00025 0.00013
Sn5 -0.00139 -0.00053 0.00255
Sn6 0.00089 0.00152 -0.00132
Sn7 -0.00006 -0.00134 0.00822
Sn8 -0.00373 0.00332 -0.00972
Sn9 -0.02346 0.03055 0.00996
Sn10 0.00201 0.00087 0.00182
Sn11 0.00287 -0.00007 0.00073
Sn12 0.00035 0.00230 0.00316
Sn13 0.00046 -0.00082 0.00173
Sn14 0.00078 -0.00146 -0.00055
Sn15 -0.02170 0.02666 -0.01762

O16 moved by -0.00534 0.00000 0.01402; energy -140510.950015
O1 0.00037 0.00237 0.00018
O2 0.00020 -0.00017 -0.00122
O3 -0.00149 -0.00082 -0.00131
O4 0.00091 -0.00113 -0.00325
O5 0.00077 0.00000 0.00002
O6 0.00103 0.00000 0.00146
O7 -0.00109 0.00027 0.00114
O8 0.00108 0.00000 0.00008
O9 -0.00314 0.00089 0.00081
O10 0.00305 -0.00398 -0.00174
O11 -0.02156 0.02174 0.00771
O12 -0.00203 0.00000 0.00199
O13 0.01213 0.00000 0.03742
O14 -0.00009 0.00000 0.00910
O15 0.00447 0.00000 0.01780
O16 0.05025 0.00000 -0.17029
O17 -0.00018 -0.00112 0.00174
O18 0.00076 0.00114 0.00209
O19 -0.00363 0.00000 0.00392
O20 -0.00097 -0.00067 0.00074
O21 -0.00314 -0.00089 0.00081
O22 0.00305 0.00398 -0.00174
O23 -0.02156 -0.02174 0.00771
O24 -0.00103 -0.00220 0.00137
O25 0.00037 -0.00237 0.00018
O26 0.00020 0.00017 -0.00122
O27 -0.00149 0.00082 -0.00131
O28 0.00091 0.00113 -0.00325
O29 -0.00018 0.00112 0.00174
O30 0.00076 -0.00114 0.00209
O31 -0.00109 -0.00027 0.00114
O32 -0.00097 0.00067 0.00074
O33 -0.00182 0.00000 0.00014
O34 -0.00047 0.00000 -0.00354
O35 -0.00146 0.00000 0.00086
O36 -0.00103 0.00220 0.00137
Cl1 -0.00160 0.00000 0.00076
Cl2 -0.00254 -0.00224 -0.00192
Cl3 -0.00254 0.00224 -0.00192
V1 0.00207 0.00000 -0.00019
V2 -0.00054 0.00000 -0.00108
V3 0.00166 0.00000 0.00147
V4 -0.00161 0.00000 -0.00312
V5 0.00020 0.00116 0.00724
V6 0.00069 0.00189 -0.00212
V7 0.00782 0.00000 -0.01432
V8 0.00020 -0.00116 0.00724
V9 0.00069 -0.00189 -0.00212
Sn1 0.00117 -0.00005 -0.00077
Sn2 0.00510 -0.00084 -0.00503
Sn3 -0.03374 0.00000 0.01960
Sn4 0.00077 -0.00208 -0.00172
Sn5 0.00027 0.00119 0.00251
Sn6 0.00510 0.00084 -0.00503
Sn7 -0.00189 0.00390 -0.00172
Sn8 0.00917 0.00000 -0.01734
Sn9 -0.00211 0.03069 0.05361
Sn10 0.00117 0.00005 -0.00077
Sn11 0.00154 0.00000 -0.00142
Sn12 -0.00189 -0.00390 -0.00172
Sn13 0.00077 0.00208 -0.00172
Sn14 0.00027 -0.00119 0.00251
Sn15 -0.00211 -0.03069 0.05361

O16 moved by 0.00534 0.00000 -0.01402; energy -140510.950017
O1 -0.00105 -0.00272 -0.00212
O2 0.00061 0.00072 -0.00009
O3 0.00030 0.00076 -0.00047
O4 -0.00094 0.00188 0.00200
O5 -0.00003 0.00000 0.00036
O6 -0.00065 0.00000 -0.00106
O7 -0.00034 -0.00011 -0.00092
O8 -0.00313 0.00000 -0.00145
O9 0.00346 -0.00208 -0.00245
O10 -0.00474 0.00374 0.00269
O11 0.02302 -0.02190 -0.00821
O12 -0.00211 0.00000 0.00058
O13 -0.00927 0.00000 -0.03925
O14 0.00086 0.00000 -0.01217
O15 -0.00439 0.00000 -0.01873
O16 -0.05036 0.00000 0.16968
O17 0.00036 0.00034 -0.00027
O18 -0.00165 -0.00263 -0.00327
O19 0.00304 0.00000 -0.00530
O20 0.00068 -0.00077 -0.00049
O21 0.00346 0.00208 -0.00245
O22 -0.00474 -0.00374 0.00269
O23 0.02302 0.02190 -0.00821
O24 -0.00074 0.00106 -0.00233
O25 -0.00105 0.00272 -0.00212
O26 0.00061 -0.00072 -0.00009
O27 0.00030 -0.00076 -0.00047
O28 -0.00094 -0.00188 0.00200
O29 0.00036 -0.00034 -0.00027
O30 -0.00165 0.00263 -0.00327
O31 -0.00034 0.00011 -0.00092
O32 0.00068 0.00077 -0.00049
O33 0.00051 0.00000 -0.00053
O34 0.00096 0.00000 0.00052
O35 0.00051 0.00000 -0.00182
O36 -0.00074 -0.00106 -0.00233
Cl1 0.00124 0.00000 0.00044
Cl2 0.00259 -0.00033 0.00099
Cl3 0.00259 0.00033 0.00099
V1 0.00071 0.00000 -0.00107
V2 0.00000 0.00000 0.00056
V3 -0.00006 0.00000 0.00069
V4 0.00218 0.00000 0.00276
V5 0.00025 -0.00131 -0.00392
V6 -0.00276 -0.00040 0.00182
V7 -0.00756 0.00000 0.01764
V8 0.00025 0.00131 -0.00392
V9 -0.00276 0.00040 0.00182
Sn1 0.00309 -0.00194 0.00232
Sn2 -0.00521 -0.00175 0.00613
Sn3 0.03363 0.00000 -0.02541
Sn4 0.00013 0.00232 0.00252
Sn5 -0.00009 -0.00304 -0.00040
Sn6 -0.00521 0.00175 0.00613
Sn7 0.00463 -0.00478 0.00122
Sn8 -0.01069 0.00000 0.01859
Sn9 0.00047 -0.02627 -0.04778
Sn10 0.00309 0.00194 0.00232
Sn11 0.00045 0.00000 0.00102
Sn12 0.00463 0.00478 0.00122
Sn13 0.00013 -0.00232 0.00252
Sn14 -0.00009 0.00304 -0.00040
Sn15 0.00047 0.02627 -0.04778

O17 moved by 0.01255 -0.00821 0.00007; energy -140510.949929
O1 0.00021 0.00096 -0.00111
O2 -0.01081 -0.00119 -0.01097
O3 -0.00054 -0.00263 -0.00244
O4 0.00007 0.00042 -0.00093
O5 -0.00204 -0.01211 -0.00044
O6 0.00515 0.00729 0.00192
O7 0.00499 0.01321 -0.00010
O8 -0.00005 0.00343 -0.00143
O9 0.00886 -0.00211 -0.00916
O10 -0.00066 -0.00008 -0.00010
O11 0.00056 0.00001 0.00006
O12 0.00116 -0.00337 -0.00229
O13 0.00241 -0.00165 -0.00232
O14 -0.00284 -0.01194 0.01572
O15 -0.00199 0.00240 -0.00237
O16 -0.00002 0.00011 0.00088
O17 -0.15732 0.10217 0.01736
O18 0.00192 -0.00082 0.00019
O19 0.01329 -0.00819 -0.00587
O20 0.01076 -0.00061 0.01365
O21 0.00232 -0.00123 -0.00040
O22 -0.00059 0.00080 0.00082
O23 0.00123 -0.00025 -0.00042
O24 0.02092 0.00996 -0.02577
O25 -0.00040 0.00035 0.00048
O26 0.00051 -0.00243 -0.00241
O27 0.00120 -0.00045 -0.00073
O28 0.00020 -0.00054 -0.00044
O29 -0.00189 -0.00531 0.00177
O30 0.02074 -0.01289 0.00770
O31 0.00220 0.00106 -0.00147
O32 0.00187 -0.00178 0.00015
O33 -0.00043 0.00048 -0.00016
O34 0.00065 -0.00082 -0.00089
O35 -0.00078 -0.00039 0.00023
O36 -0.00255 0.00372 0.00056
Cl1 -0.00050 0.00000 -0.00017
Cl2 0.00010 -0.00123 -0.00038
Cl3 0.00031 0.00132 -0.00006
V1 -0.00327 0.00695 0.00027
V2 0.00421 -0.00590 -0.00067
V3 0.00111 -0.00043 0.00091
V4 0.02893 -0.01888 -0.00356
V5 0.00003 0.00030 0.00114
V6 0.02555 -0.01588 0.00514
V7 -0.01426 0.01354 0.00695
V8 0.00002 0.00023 0.00158
V9 -0.00361 0.00543 -0.00139
Sn1 0.05042 -0.05032 -0.01860
Sn2 0.01107 -0.00890 0.00674
Sn3 0.00006 -0.00047 -0.00194
Sn4 -0.00493 -0.00497 0.00143
Sn5 0.00017 -0.00125 0.00388
Sn6 -0.00040 0.00256 0.00076
Sn7 -0.00340 0.00095 0.00906
Sn8 0.00185 -0.00048 -0.00292
Sn9 -0.00185 0.00061 0.00398
Sn10 -0.00075 0.00740 0.00132
Sn11 0.00170 0.00183 -0.00244
Sn12 -0.00102 -0.00508 -0.00072
Sn13 -0.00772 -0.00403 -0.00343
Sn14 -0.00047 0.00122 0.00203
Sn15 -0.00165 -0.00014 0.00181

O17 moved by -0.01255 0.00821 -0.00007; energy -140510.949898
O1 -0.00087 -0.00127 -0.00081
O2 0.01166 0.00161 0.00959
O3 -0.00060 0.00254 0.00064
O4 -0.00012 0.00032 -0.00034
O5 0.00290 0.01232 0.00079
O6 -0.00467 -0.00740 -0.00148
O7 -0.00639 -0.01288 0.00027
O8 -0.00199 -0.00343 0.00008
O9 -0.00838 0.00101 0.00737
O10 -0.00101 -0.00010 0.00102
O11 0.00106 -0.00053 -0.00030
O12 -0.00526 0.00331 0.00482
O13 -0.00002 0.00166 -0.00041
O14 0.00347 0.01188 -0.01849
O15 0.00228 -0.00242 0.00195
O16 0.00081 -0.00010 0.00084
O17 0.15970 -0.10933 -0.02177
O18 -0.00276 -0.00065 -0.00137
O19 -0.01358 0.00803 0.00456
O20 -0.01100 -0.00080 -0.01322
O21 -0.00210 0.00241 -0.00124
O22 -0.00108 -0.00061 0.00010
O23 0.00050 0.00078 0.00005
O24 -0.02304 -0.01156 0.02527
O25 -0.00027 -0.00004 -0.00241
O26 0.00032 0.00190 0.00109
O27 -0.00233 0.00053 -0.00106
O28 -0.00024 -0.00021 -0.00083
O29 0.00194 0.00614 -0.00016
O30 -0.02217 0.01470 -0.00913
O31 -0.00356 -0.00123 0.00162
O32 -0.00225 0.00319 0.00008
O33 -0.00092 -0.00048 -0.00024
O34 -0.00010 0.00081 -0.00226
O35 -0.00023 0.00039 -0.00125
O36 0.00077 -0.00259 -0.00153
Cl1 0.00012 0.00000 0.00141
Cl2 -0.00004 -0.00135 -0.00057
Cl3 -0.00023 0.00124 -0.00087
V1 0.00601 -0.00689 -0.00146
V2 -0.00477 0.00585 0.00006
V3 0.00049 0.00044 0.00121
V4 -0.02827 0.01924 0.00313
V5 0.00046 -0.00037 0.00219
V6 -0.02561 0.01741 -0.00361
V7 0.01451 -0.01364 -0.00341
V8 0.00047 -0.00014 0.00174
V9 0.00157 -0.00690 0.00111
Sn1 -0.05025 0.05451 0.02373
Sn2 -0.01103 0.00636 -0.00571
Sn3 0.00050 0.00043 -0.00332
Sn4 0.00583 0.00516 -0.00061
Sn5 -0.00005 -0.00060 -0.00174
Sn6 0.00036 -0.00001 0.00028
Sn7 0.00608 -0.00182 -0.00952
Sn8 -0.00333 0.00047 0.00399
Sn9 -0.00070 0.00138 0.00053
Sn10 0.00496 -0.00548 0.00020
Sn11 0.00032 -0.00181 0.00207
Sn12 0.00371 0.00590 0.00024
Sn13 0.00874 0.00391 0.00427
Sn14 0.00059 0.00062 0.00011
Sn15 -0.00094 -0.00186 0.00269

O17 moved by 0.01255 0.00821 0.00007; energy -140510.950159
O1 0.00056 0.00142 -0.00029
O2 -0.00406 0.00538 0.01490
O3 -0.00181 -0.00437 -0.00343
O4 -0.00032 0.00033 -0.00022
O5 -0.00249 0.01180 0.00104
O6 0.01713 0.00464 0.00774
O7 0.01734 0.01778 0.00343
O8 0.00238 0.00449 0.00047
O9 0.00773 -0.00338 -0.00924
O10 -0.00061 -0.00017 -0.00028
O11 0.00062 -0.00052 -0.00020
O12 -0.00215 -0.00208 0.00103
O13 0.00197 -0.00147 -0.00253
O14 -0.01095 -0.00306 -0.00947
O15 -0.00073 0.00298 -0.00258
O16 0.00035 -0.00004 0.00018
O17 -0.13864 -0.07422 0.00339
O18 0.00200 0.00007 -0.00048
O19 0.00415 -0.00640 -0.00408
O20 0.01271 -0.00456 0.01234
O21 -0.00038 -0.00049 -0.00066
O22 -0.00051 0.00085 0.00095
O23 0.00043 0.00046 0.00068
O24 0.02607 -0.01966 -0.02788
O25 -0.00045 -0.00025 0.00064
O26 0.00095 0.00088 -0.00180
O27 0.00098 -0.00029 -0.00054
O28 0.00017 -0.00014 -0.00037
O29 -0.00899 0.01706 0.00747
O30 0.00686 -0.00925 0.00358
O31 0.00382 0.00413 -0.00181
O32 0.00025 -0.00237 -0.00152
O33 0.00186 0.00193 0.00016
O34 0.00049 -0.00091 -0.00089
O35 -0.00001 0.00048 -0.00088
O36 -0.00079 0.00101 -0.00322
Cl1 0.00000 -0.00011 0.00095
Cl2 0.00007 -0.00132 -0.00034
Cl3 -0.00031 0.00127 -0.00114
V1 -0.00129 0.00842 -0.00103
V2 -0.00216 -0.01431 -0.00457
V3 0.00037 -0.00037 0.00057
V4 0.03578 0.03774 -0.01130
V5 0.00008 -0.00049 0.00130
V6 0.02158 0.01987 0.00595
V7 -0.00730 0.00895 0.00332
V8 0.00010 0.00059 0.00223
V9 0.00327 0.00001 0.00154
Sn1 0.03056 0.01040 -0.00542
Sn2 0.01020 0.00565 0.00846
Sn3 -0.00004 -0.00009 -0.00234
Sn4 -0.01161 -0.00842 0.00592
Sn5 0.00277 -0.00043 -0.00288
Sn6 0.00166 -0.00024 -0.00520
Sn7 -0.00655 -0.00081 0.01283
Sn8 0.00045 -0.00079 0.00300
Sn9 -0.00200 0.00073 0.00398
Sn10 -0.00077 -0.00556 0.00187
Sn11 0.00030 -0.00129 0.00086
Sn12 -0.00195 -0.00482 -0.00213
Sn13 -0.00789 0.00286 -0.00570
Sn14 -0.00055 0.00077 0.00160
Sn15 -0.00073 -0.00026 0.00206

O17 moved by -0.01255 -0.00821 -0.00007; energy -140510.950161
O1 -0.00124 -0.00176 -0.00166
O2 0.00477 -0.00495 -0.01628
O3 0.00072 0.00437 0.00167
O4 0.00024 0.00041 -0.00107
O5 0.00315 -0.01189 -0.00066
O6 -0.01734 -0.00482 -0.00761
O7 -0.01824 -0.01720 -0.00310
O8 -0.00445 -0.00450 -0.00180
O9 -0.00730 0.00209 0.00753
O10 -0.00105 0.00003 0.00125
O11 0.00098 0.00000 0.00000
O12 -0.00195 0.00209 0.00155
O13 0.00042 0.00147 -0.00015
O14 0.01154 0.00318 0.00675
O15 0.00103 -0.00304 0.00219
O16 0.00043 0.00006 0.00156
O17 0.13882 0.07714 -0.00595
O18 -0.00289 -0.00163 -0.00073
O19 -0.00471 0.00640 0.00271
O20 -0.01296 0.00318 -0.01202
O21 0.00072 0.00169 -0.00095
O22 -0.00115 -0.00071 0.00000
O23 0.00131 0.00008 -0.00104
O24 -0.02832 0.01921 0.02738
O25 -0.00020 0.00058 -0.00257
O26 -0.00012 -0.00142 0.00051
O27 -0.00208 0.00038 -0.00127
O28 -0.00024 -0.00061 -0.00091
O29 0.00946 -0.01668 -0.00615
O30 -0.00761 0.01083 -0.00478
O31 -0.00520 -0.00429 0.00194
O32 -0.00065 0.00382 0.00181
O33 -0.00330 -0.00196 -0.00065
O34 0.00000 0.00091 -0.00234
O35 -0.00105 -0.00050 -0.00018
O36 -0.00084 0.00021 0.00218
Cl1 -0.00039 0.00012 0.00029
Cl2 0.00000 -0.00125 -0.00061
Cl3 0.00040 0.00130 0.00022
V1 0.00406 -0.00845 -0.00019
V2 0.00177 0.01424 0.00389
V3 0.00122 0.00037 0.00158
V4 -0.03704 -0.04138 0.01279
V5 0.00043 0.00045 0.00208
V6 -0.02184 -0.01875 -0.00422
V7 0.00753 -0.00889 0.00012
V8 0.00042 -0.00051 0.00112
V9 -0.00544 -0.00154 -0.00192
Sn1 -0.02633 -0.01254 0.00713
Sn2 -0.01011 -0.00837 -0.00774
Sn3 0.00060 0.00005 -0.00289
Sn4 0.01258 0.00887 -0.00496
Sn5 -0.00269 -0.00143 0.00504
Sn6 -0.00178 0.00281 0.00642
Sn7 0.00934 -0.00004 -0.01353
Sn8 -0.00197 0.00083 -0.00199
Sn9 -0.00054 0.00127 0.00051
Sn10 0.00509 0.00763 -0.00042
Sn11 0.00175 0.00136 -0.00124
Sn12 0.00460 0.00572 0.00165
Sn13 0.00885 -0.00334 0.00672
Sn14 0.00067 0.00106 0.00052
Sn15 -0.00189 -0.00174 0.00243

O17 moved by -0.00534 0.00000 0.01402; energy -140510.950016
O1 -0.00130 -0.00145 -0.00246
O2 0.01220 0.01669 0.02655
O3 0.00344 0.00213 0.00412
O4 -0.00045 -0.00104 -0.00016
O5 0.00163 0.00093 -0.00279
O6 -0.00354 0.00408 -0.00643
O7 0.00022 -0.00189 -0.00824
O8 -0.00225 -0.00252 0.00212
O9 -0.01042 0.00086 0.00363
O10 -0.00129 -0.00020 0.00379
O11 -0.00922 -0.00032 0.01186
O12 -0.00386 0.00293 0.00380
O13 0.00028 0.00159 -0.00279
O14 0.00698 -0.01899 0.02595
O15 0.00454 -0.00293 0.00461
O16 -0.00025 0.00143 0.00176
O17 0.07885 -0.01989 -0.16218
O18 -0.00254 -0.00099 -0.00261
O19 -0.00232 0.00259 -0.00417
O20 0.00510 -0.00394 0.00571
O21 -0.00024 0.00105 -0.00250
O22 -0.00140 0.00029 0.00213
O23 0.00147 0.00154 -0.00142
O24 -0.03862 0.00377 0.03024
O25 0.00020 0.00035 -0.00365
O26 -0.00061 0.00062 0.00600
O27 0.00412 0.00060 0.00187
O28 0.00117 -0.00017 -0.00121
O29 0.00673 -0.00679 -0.00478
O30 -0.00361 0.00358 -0.00624
O31 -0.00345 -0.00193 -0.00034
O32 -0.00062 0.00323 0.00294
O33 -0.00192 -0.00090 -0.00257
O34 -0.00068 0.00014 0.00220
O35 0.00005 -0.00106 -0.00168
O36 0.00040 -0.00239 -0.00046
Cl1 0.00058 0.00087 0.00295
Cl2 -0.00023 -0.00121 -0.00070
Cl3 0.00105 0.00073 0.00108
V1 0.00026 -0.00147 -0.00740
V2 -0.00061 0.00120 0.00147
V3 -0.00011 0.00059 0.00303
V4 -0.01800 -0.01154 0.03280
V5 -0.00040 -0.00051 0.00041
V6 -0.00745 0.00594 0.02414
V7 0.00554 -0.00772 0.00656
V8 0.00047 0.00315 -0.00149
V9 -0.00421 0.00157 0.00083
Sn1 -0.03135 0.02443 0.03781
Sn2 0.00288 -0.00217 0.00191
Sn3 0.00104 -0.00336 -0.00683
Sn4 0.00438 0.00555 0.00571
Sn5 -0.00169 -0.00080 -0.01097
Sn6 -0.00092 -0.00111 0.00760
Sn7 0.00807 -0.00134 -0.01914
Sn8 -0.00260 0.00060 -0.01126
Sn9 0.00324 0.00117 0.00260
Sn10 0.00378 0.00157 -0.00003
Sn11 0.00110 0.00323 0.00411
Sn12 -0.00138 0.00180 -0.00538
Sn13 0.00296 -0.00089 0.00748
Sn14 -0.00243 0.00053 -0.00439
Sn15 -0.00279 -0.00177 0.00451

O17 moved by 0.00534 0.00000 -0.01402; energy -140510.949964
O1 0.00064 0.00113 0.00055
O2 -0.01118 -0.01589 -0.02778
O3 -0.00459 -0.00215 -0.00598
O4 0.00037 0.00180 -0.00110
O5 -0.00091 -0.00115 0.00320
O6 0.00398 -0.00402 0.00684
O7 -0.00164 0.00208 0.00840
O8 0.00017 0.00249 -0.00352
O9 0.01117 -0.00213 -0.00541
O10 -0.00036 0.00004 -0.00287
O11 0.01096 -0.00019 -0.01221
O12 -0.00022 -0.00300 -0.00123
O13 0.00212 -0.00162 0.00016
O14 -0.00611 0.01866 -0.02863
O15 -0.00429 0.00292 -0.00509
O16 0.00104 -0.00141 -0.00001
O17 -0.07662 0.01797 0.16488
O18 0.00168 -0.00055 0.00145
O19 0.00168 -0.00253 0.00291
O20 -0.00564 0.00263 -0.00558
O21 0.00064 0.00016 0.00097
O22 -0.00026 -0.00014 -0.00123
O23 0.00029 -0.00101 0.00105
O24 0.03604 -0.00501 -0.03084
O25 -0.00083 -0.00002 0.00177
O26 0.00144 -0.00115 -0.00743
O27 -0.00531 -0.00055 -0.00373
O28 -0.00125 -0.00059 -0.00004
O29 -0.00658 0.00763 0.00641
O30 0.00292 -0.00215 0.00514
O31 0.00211 0.00172 0.00046
O32 0.00027 -0.00182 -0.00270
O33 0.00063 0.00090 0.00221
O34 0.00109 -0.00013 -0.00548
O35 -0.00109 0.00107 0.00063
O36 -0.00216 0.00342 -0.00053
Cl1 -0.00099 -0.00087 -0.00174
Cl2 0.00029 -0.00137 -0.00023
Cl3 -0.00099 0.00184 -0.00203
V1 0.00254 0.00139 0.00624
V2 0.00011 -0.00113 -0.00196
V3 0.00171 -0.00060 -0.00094
V4 0.01769 0.01021 -0.03273
V5 0.00091 0.00046 0.00301
V6 0.00607 -0.00462 -0.02416
V7 -0.00537 0.00789 -0.00333
V8 0.00002 -0.00307 0.00489
V9 0.00203 -0.00305 -0.00101
Sn1 0.03359 -0.02336 -0.03529
Sn2 -0.00247 -0.00046 -0.00417
Sn3 -0.00050 0.00333 0.00164
Sn4 -0.00351 -0.00532 -0.00498
Sn5 0.00185 -0.00104 0.01322
Sn6 0.00080 0.00362 -0.00673
Sn7 -0.00543 0.00047 0.01871
Sn8 0.00115 -0.00061 0.01235
Sn9 -0.00581 0.00083 0.00186
Sn10 0.00048 0.00048 0.00165
Sn11 0.00090 -0.00318 -0.00465
Sn12 0.00409 -0.00091 0.00495
Sn13 -0.00217 0.00057 -0.00671
Sn14 0.00260 0.00132 0.00660
Sn15 0.00018 -0.00021 -0.00010

O18 moved by 0.01255 -0.00821 0.00007; energy -140510.949477
O1 0.00082 -0.00500 0.01240
O2 0.00384 -0.00114 -0.00019
O3 -0.00001 -0.00164 0.00106
O4 0.00149 0.00027 0.00202
O5 0.02134 -0.01422 0.00807
O6 -0.00202 -0.00948 -0.00179
O7 0.01608 -0.01185 -0.01228
O8 -0.00074 -0.00047 -0.00053
O9 0.03648 0.01036 0.01684
O10 -0.00099 -0.00043 0.00161
O11 0.00211 0.00007 0.00199
O12 -0.00663 -0.00755 0.01731
O13 -0.00140 0.00117 -0.00356
O14 0.00106 0.00160 -0.00160
O15 0.00035 0.00032 0.00010
O16 0.00036 0.00050 0.00086
O17 0.00216 -0.00093 -0.00014
O18 -0.21007 0.12971 -0.10975
O19 0.00396 0.00911 -0.00581
O20 -0.00213 0.00046 -0.00138
O21 -0.00012 0.00548 -0.00192
O22 -0.00110 0.00045 0.00077
O23 0.00152 0.00076 -0.00116
O24 -0.00035 -0.00257 -0.00137
O25 -0.00027 -0.00117 -0.00060
O26 0.00293 0.00018 0.00149
O27 -0.00050 0.00088 0.00031
O28 0.00045 -0.00098 0.00056
O29 0.00677 0.00931 0.00196
O30 -0.00781 -0.00841 -0.00420
O31 0.00006 -0.00231 -0.00020
O32 -0.00077 -0.00001 0.00046
O33 0.00451 -0.00357 0.00206
O34 -0.00021 -0.00015 0.00119
O35 0.00202 -0.00069 -0.00188
O36 -0.00606 0.00260 -0.00130
Cl1 -0.00078 0.00009 0.00124
Cl2 -0.00108 -0.00111 -0.00019
Cl3 -0.00013 0.00120 -0.00026
V1 0.00672 -0.00122 -0.00895
V2 -0.00923 0.00794 -0.00228
V3 -0.00162 0.00439 -0.00191
V4 0.00418 -0.00215 0.00223
V5 0.00019 -0.00050 0.00101
V6 -0.00605 -0.00353 0.00505
V7 0.04107 -0.02342 0.01484
V8 -0.00066 0.00136 0.00043
V9 -0.00432 -0.00209 -0.00021
Sn1 0.00167 0.01191 -0.00234
Sn2 -0.00966 0.00046 -0.00066
Sn3 0.00078 -0.00117 -0.00372
Sn4 0.07096 -0.08774 0.02179
Sn5 -0.00051 -0.00083 0.00015
Sn6 -0.00216 -0.00205 0.00395
Sn7 0.00154 0.00053 -0.00044
Sn8 -0.00088 -0.00012 0.00052
Sn9 -0.00012 -0.00422 -0.00328
Sn10 0.04745 -0.00800 0.04439
Sn11 -0.00497 0.00256 0.00586
Sn12 0.00307 0.00022 -0.00061
Sn13 -0.00045 0.00618 0.00140
Sn14 -0.00034 0.00093 -0.00092
Sn15 -0.00183 -0.00031 0.00152

O18 moved by -0.01255 0.00821 -0.00007; energy -140510.949423
O1 -0.00142 0.00467 -0.01452
O2 -0.00305 0.00164 -0.00111
O3 -0.00117 0.00157 -0.00288
O4 -0.00153 0.00049 -0.00328
O5 -0.02011 0.01388 -0.00751
O6 0.00249 0.00961 0.00222
O7 -0.01788 0.01222 0.01278
O8 -0.00126 0.00048 -0.00080
O9 -0.03715 -0.01195 -0.01898
O10 -0.00068 0.00024 -0.00071
O11 -0.00037 -0.00058 -0.00238
O12 0.00238 0.00754 -0.01464
O13 0.00382 -0.00108 0.00107
O14 -0.00028 -0.00161 -0.00133
O15 -0.00009 -0.00032 -0.00057
O16 0.00045 -0.00051 0.00091
O17 -0.00198 0.00014 0.00168
O18 0.21411 -0.14147 0.10897
O19 -0.00438 -0.00909 0.00437
O20 0.00180 -0.00189 0.00161
O21 0.00061 -0.00409 0.00041
O22 -0.00057 -0.00025 0.00014
O23 0.00023 -0.00025 0.00080
O24 -0.00144 0.00144 0.00041
O25 -0.00041 0.00154 -0.00130
O26 -0.00216 -0.00067 -0.00286
O27 -0.00068 -0.00080 -0.00213
O28 -0.00049 0.00022 -0.00181
O29 -0.00654 -0.00843 -0.00043
O30 0.00682 0.00979 0.00297
O31 -0.00144 0.00219 0.00036
O32 0.00042 0.00143 -0.00024
O33 -0.00580 0.00353 -0.00243
O34 0.00071 0.00015 -0.00435
O35 -0.00302 0.00069 0.00087
O36 0.00426 -0.00154 0.00030
Cl1 0.00040 -0.00009 -0.00002
Cl2 0.00114 -0.00146 -0.00075
Cl3 0.00017 0.00137 -0.00068
V1 -0.00394 0.00123 0.00780
V2 0.00866 -0.00806 0.00164
V3 0.00323 -0.00441 0.00401
V4 -0.00357 0.00218 -0.00264
V5 0.00029 0.00041 0.00232
V6 0.00393 0.00516 -0.00534
V7 -0.04076 0.02355 -0.01156
V8 0.00115 -0.00128 0.00290
V9 0.00220 0.00054 -0.00002
Sn1 0.00268 -0.01382 0.00382
Sn2 0.00962 -0.00306 0.00170
Sn3 -0.00025 0.00118 -0.00153
Sn4 -0.07604 0.09757 -0.02398
Sn5 0.00067 -0.00101 0.00201
Sn6 0.00201 0.00462 -0.00294
Sn7 0.00115 -0.00139 0.00000
Sn8 -0.00058 0.00012 0.00058
Sn9 -0.00249 0.00629 0.00771
Sn10 -0.04161 0.01074 -0.04002
Sn11 0.00695 -0.00255 -0.00619
Sn12 -0.00041 0.00064 0.00019
Sn13 0.00142 -0.00654 -0.00055
Sn14 0.00050 0.00090 0.00308
Sn15 -0.00074 -0.00174 0.00287

O18 moved by 0.01255 0.00821 0.00007; energy -140510.949730
O1 -0.00479 -0.00094 -0.00485
O2 0.00203 -0.00169 0.00016
O3 -0.00048 -0.00005 -0.00019
O4 -0.00033 0.00020 -0.00096
O5 0.00787 -0.01049 0.00296
O6 -0.00331 0.01239 -0.00161
O7 -0.00007 -0.00665 -0.00196
O8 -0.00178 0.00097 -0.00003
O9 0.03098 -0.00544 0.01509
O10 -0.00101 -0.00005 0.00163
O11 0.00208 -0.00070 0.00185
O12 -0.00717 -0.00448 0.00163
O13 0.00062 0.00399 0.01189
O14 0.00433 0.00161 -0.00075
O15 0.00119 0.00213 0.00235
O16 0.00131 -0.00005 0.00341
O17 0.00274 0.00025 -0.00026
O18 -0.18872 -0.09871 -0.09763
O19 0.02349 0.01275 -0.01946
O20 -0.00223 -0.00226 -0.00155
O21 0.01770 0.02423 0.00875
O22 -0.00106 0.00015 0.00140
O23 0.00367 0.00098 -0.00026
O24 -0.00132 0.00232 -0.00053
O25 -0.00108 0.00326 -0.00008
O26 0.00415 0.00021 0.00124
O27 -0.00056 -0.00150 0.00063
O28 0.00030 -0.00009 -0.00011
O29 0.02233 0.01338 0.00469
O30 -0.00738 0.00940 -0.00490
O31 0.00029 0.00297 -0.00138
O32 -0.00051 0.00112 -0.00012
O33 -0.00024 0.00038 -0.00064
O34 -0.00014 -0.00022 -0.00052
O35 0.00034 -0.00041 -0.00166
O36 -0.00386 0.01063 0.01704
Cl1 -0.00005 0.00008 0.00094
Cl2 -0.00079 -0.00141 -0.00015
Cl3 -0.00088 0.00131 0.00019
V1 0.00406 0.00024 -0.00143
V2 -0.00397 0.00054 -0.00144
V3 0.00019 -0.00193 0.00079
V4 -0.00386 -0.01066 -0.00293
V5 0.00042 -0.00068 0.00112
V6 -0.00731 0.00697 0.00507
V7 0.05161 0.02769 0.00841
V8 0.00084 0.00118 0.00095
V9 -0.01039 -0.00642 0.00048
Sn1 0.00721 0.00271 0.00387
Sn2 -0.00943 -0.00103 -0.00077
Sn3 -0.00056 -0.00052 -0.00434
Sn4 0.03069 0.00176 0.01017
Sn5 -0.00020 -0.00087 0.00057
Sn6 -0.01425 -0.00177 0.00758
Sn7 0.00232 -0.00196 -0.00117
Sn8 -0.00185 -0.00009 -0.00058
Sn9 0.00056 0.00646 -0.00227
Sn10 0.04520 0.01951 0.04368
Sn11 -0.00012 0.00317 0.00318
Sn12 0.00722 0.00232 -0.00761
Sn13 0.00581 -0.01237 0.00471
Sn14 -0.00057 0.00095 -0.00093
Sn15 -0.00133 -0.00475 -0.00338

O18 moved by -0.01255 -0.00821 -0.00007; energy -140510.949726
O1 0.00422 0.00045 0.00325
O2 -0.00122 0.00227 -0.00150
O3 -0.00070 0.00002 -0.00164
O4 0.00034 0.00060 -0.00023
O5 -0.00714 0.01042 -0.00261
O6 0.00362 -0.01248 0.00200
O7 -0.00110 0.00672 0.00202
O8 -0.00027 -0.00099 -0.00137
O9 -0.03121 0.00455 -0.01705
O10 -0.00068 -0.00018 -0.00077
O11 -0.00033 0.00022 -0.00227
O12 0.00302 0.00462 0.00075
O13 0.00185 -0.00393 -0.01473
O14 -0.00363 -0.00158 -0.00213
O15 -0.00093 -0.00214 -0.00283
O16 -0.00052 0.00006 -0.00169
O17 -0.00257 -0.00100 0.00176
O18 0.19131 0.10463 0.09468
O19 -0.02491 -0.01307 0.01893
O20 0.00194 0.00084 0.00178
O21 -0.01779 -0.02363 -0.01059
O22 -0.00063 0.00008 -0.00054
O23 -0.00193 -0.00048 -0.00019
O24 -0.00044 -0.00349 -0.00042
O25 0.00044 -0.00298 -0.00185
O26 -0.00343 -0.00080 -0.00258
O27 -0.00063 0.00156 -0.00245
O28 -0.00032 -0.00072 -0.00112
O29 -0.02180 -0.01230 -0.00306
O30 0.00670 -0.00797 0.00382
O31 -0.00173 -0.00326 0.00163
O32 0.00024 0.00033 0.00041
O33 -0.00106 -0.00046 0.00028
O34 0.00064 0.00022 -0.00254
O35 -0.00130 0.00040 0.00078
O36 0.00193 -0.00957 -0.01799
Cl1 -0.00036 -0.00008 0.00028
Cl2 0.00085 -0.00116 -0.00079
Cl3 0.00096 0.00126 -0.00113
V1 -0.00138 -0.00026 0.00033
V2 0.00345 -0.00036 0.00098
V3 0.00138 0.00205 0.00124
V4 0.00455 0.01068 0.00254
V5 0.00004 0.00060 0.00219
V6 0.00527 -0.00579 -0.00542
V7 -0.05650 -0.03385 -0.00729
V8 -0.00040 -0.00109 0.00236
V9 0.00840 0.00514 -0.00097
Sn1 -0.00298 -0.00481 -0.00242
Sn2 0.00939 -0.00155 0.00183
Sn3 0.00112 0.00051 -0.00091
Sn4 -0.02967 -0.00166 -0.00948
Sn5 0.00037 -0.00097 0.00161
Sn6 0.01429 0.00432 -0.00641
Sn7 0.00036 0.00112 0.00075
Sn8 0.00038 0.00009 0.00166
Sn9 -0.00320 -0.00459 0.00664
Sn10 -0.03836 -0.01794 -0.03819
Sn11 0.00217 -0.00319 -0.00365
Sn12 -0.00456 -0.00146 0.00729
Sn13 -0.00501 0.01237 -0.00399
Sn14 0.00074 0.00090 0.00310
Sn15 -0.00127 0.00276 0.00790

O18 moved by -0.00534 0.00000 0.01402; energy -140510.950503
O1 0.00589 -0.01053 0.01204
O2 0.00035 -0.00045 0.00194
O3 0.00096 -0.00168 0.00242
O4 0.00148 0.00043 0.00214
O5 0.00079 -0.00034 -0.00356
O6 -0.00064 -0.00114 -0.00333
O7 -0.00834 0.00707 0.00143
O8 -0.00141 0.00109 0.00067
O9 0.01058 0.00080 -0.00326
O10 -0.00118 -0.00024 0.00228
O11 0.00222 -0.00033 -0.00019
O12 -0.00118 -0.01119 0.01551
O13 0.00632 0.00996 0.00879
O14 0.00054 0.00008 0.00059
O15 0.00174 0.00147 0.00274
O16 0.00126 -0.00042 0.00342
O17 -0.00028 -0.00075 -0.00074
O18 -0.03046 0.00344 -0.13136
O19 -0.01002 -0.00920 -0.00217
O20 -0.00112 -0.00104 0.00195
O21 -0.00184 -0.00032 -0.00289
O22 -0.00112 0.00032 0.00242
O23 0.00153 0.00038 0.00068
O24 -0.00153 0.00044 -0.00040
O25 -0.00044 0.00050 -0.00207
O26 0.00237 -0.00035 0.00253
O27 0.00110 -0.00009 0.00181
O28 0.00038 -0.00096 0.00077
O29 0.00090 -0.00039 -0.00327
O30 -0.00180 0.00153 -0.00477
O31 0.00029 0.00084 -0.00153
O32 -0.00075 0.00020 0.00113
O33 -0.00140 0.00026 -0.00240
O34 -0.00055 -0.00028 0.00299
O35 0.00025 0.00020 0.00064
O36 0.00307 0.01424 0.01236
Cl1 -0.00091 0.00000 0.00106
Cl2 -0.00106 -0.00123 0.00014
Cl3 -0.00075 0.00134 -0.00002
V1 0.00563 0.00074 -0.01194
V2 0.00059 -0.00387 -0.00132
V3 -0.00114 0.00430 -0.00124
V4 -0.00237 -0.00508 0.00399
V5 0.00030 -0.00053 -0.00084
V6 0.00439 0.00167 -0.00161
V7 -0.00997 -0.00907 0.02686
V8 -0.00053 0.00039 -0.00071
V9 -0.00046 0.00025 -0.00168
Sn1 -0.00006 0.00294 0.00553
Sn2 -0.00180 -0.00097 0.00173
Sn3 -0.00020 0.00009 -0.00487
Sn4 -0.00633 0.00311 0.01828
Sn5 -0.00115 -0.00077 -0.00241
Sn6 0.00250 0.00424 0.00290
Sn7 0.00186 -0.00056 -0.00313
Sn8 -0.00188 -0.00005 -0.00261
Sn9 -0.00468 -0.00024 -0.00499
Sn10 0.03604 0.00549 0.06305
Sn11 0.00282 -0.00294 0.00100
Sn12 0.00454 0.00030 -0.00876
Sn13 -0.00027 0.00024 0.00460
Sn14 -0.00145 0.00080 -0.00224
Sn15 -0.00162 -0.00415 -0.00011

O18 moved by 0.00534 0.00000 -0.01402; energy -140510.950512
O1 -0.00667 0.01040 -0.01414
O2 0.00048 0.00098 -0.00329
O3 -0.00212 0.00160 -0.00422
O4 -0.00152 0.00032 -0.00339
O5 -0.00006 0.00032 0.00391
O6 0.00104 0.00111 0.00373
O7 0.00684 -0.00680 -0.00127
O8 -0.00064 -0.00109 -0.00205
O9 -0.01012 -0.00196 0.00178
O10 -0.00049 0.00004 -0.00139
O11 -0.00048 -0.00018 -0.00017
O12 -0.00291 0.01091 -0.01266
O13 -0.00403 -0.01013 -0.01158
O14 0.00024 -0.00008 -0.00353
O15 -0.00147 -0.00146 -0.00318
O16 -0.00047 0.00042 -0.00169
O17 0.00046 -0.00001 0.00226
O18 0.02633 -0.00475 0.12837
O19 0.00925 0.00899 0.00081
O20 0.00076 -0.00039 -0.00171
O21 0.00225 0.00170 0.00135
O22 -0.00056 -0.00011 -0.00152
O23 0.00021 0.00013 -0.00105
O24 -0.00025 -0.00157 -0.00058
O25 -0.00023 -0.00016 0.00020
O26 -0.00158 -0.00018 -0.00389
O27 -0.00226 0.00015 -0.00361
O28 -0.00041 0.00020 -0.00202
O29 -0.00073 0.00118 0.00477
O30 0.00092 0.00001 0.00358
O31 -0.00168 -0.00102 0.00170
O32 0.00040 0.00121 -0.00090
O33 0.00011 -0.00028 0.00205
O34 0.00103 0.00028 -0.00613
O35 -0.00126 -0.00020 -0.00162
O36 -0.00475 -0.01280 -0.01307
Cl1 0.00053 0.00000 0.00016
Cl2 0.00112 -0.00134 -0.00107
Cl3 0.00081 0.00123 -0.00092
V1 -0.00281 -0.00072 0.01067
V2 -0.00112 0.00388 0.00079
V3 0.00274 -0.00432 0.00334
V4 0.00295 0.00505 -0.00429
V5 0.00018 0.00044 0.00416
V6 -0.00644 -0.00019 0.00134
V7 0.01069 0.00934 -0.02347
V8 0.00102 -0.00029 0.00403
V9 -0.00163 -0.00174 0.00143
Sn1 0.00430 -0.00491 -0.00393
Sn2 0.00167 -0.00160 -0.00072
Sn3 0.00075 -0.00009 -0.00038
Sn4 0.00782 -0.00360 -0.01731
Sn5 0.00129 -0.00107 0.00458
Sn6 -0.00265 -0.00168 -0.00190
Sn7 0.00084 -0.00029 0.00270
Sn8 0.00040 0.00005 0.00370
Sn9 0.00213 0.00226 0.00944
Sn10 -0.02943 -0.00335 -0.06015
Sn11 -0.00081 0.00296 -0.00144
Sn12 -0.00182 0.00055 0.00827
Sn13 0.00119 -0.00052 -0.00383
Sn14 0.00158 0.00103 0.00440
Sn15 -0.00096 0.00214 0.00453

O19 moved by 0.01255 -0.00821 0.00007; energy -140510.950058
O1 -0.00118 0.00061 -0.00106
O2 0.00722 -0.01008 -0.00885
O3 -0.00069 0.00019 -0.00128
O4 -0.00009 0.00037 -0.00143
O5 0.00288 -0.00088 0.00127
O6 0.00129 -0.00125 0.00215
O7 -0.00514 -0.01065 0.00502
O8 -0.00137 -0.00143 -0.00138
O9 -0.00935 -0.00242 0.01206
O10 -0.00071 -0.00019 -0.00038
O11 -0.00021 0.00033 0.00049
O12 0.00482 0.00099 0.00896
O13 0.00323 -0.00140 -0.01972
O14 0.01609 0.00624 -0.01902
O15 0.00067 0.00000 -0.00132
O16 -0.00092 0.00022 -0.00264
O17 0.01347 -0.00812 0.00279
O18 0.00656 0.01268 -0.00119
O19 -0.15034 0.08105 0.12391
O20 -0.00678 -0.00070 -0.00698
O21 -0.01314 -0.00715 -0.01207
O22 -0.00095 -0.00020 -0.00151
O23 -0.00093 0.00013 -0.00137
O24 0.00136 -0.00298 0.00014
O25 -0.00025 -0.00269 -0.00279
O26 -0.00023 0.00252 -0.00256
O27 -0.00210 0.00069 -0.00128
O28 -0.00036 -0.00059 -0.00148
O29 0.00430 0.00638 0.00205
O30 0.02124 -0.01674 -0.00658
O31 -0.00500 -0.00403 0.00450
O32 -0.00229 -0.00094 0.00287
O33 -0.00101 -0.00138 0.00110
O34 0.00030 0.00026 -0.00297
O35 -0.00098 -0.00013 -0.00033
O36 -0.00119 0.00164 0.00051
Cl1 -0.00002 0.00003 0.00040
Cl2 0.00096 -0.00115 -0.00136
Cl3 0.00133 0.00116 -0.00131
V1 0.00563 -0.00359 -0.00180
V2 -0.00161 0.00678 -0.00077
V3 0.00165 0.00101 0.00197
V4 -0.00788 -0.00068 -0.00198
V5 0.00032 0.00045 0.00286
V6 0.02643 -0.02047 -0.01045
V7 0.07844 -0.01249 -0.07564
V8 -0.00013 -0.00027 0.00249
V9 0.01099 -0.02430 0.00534
Sn1 -0.01210 0.00470 -0.00670
Sn2 -0.00065 0.00042 -0.00502
Sn3 0.00149 -0.00035 -0.00129
Sn4 0.00770 -0.00260 -0.00368
Sn5 -0.00055 -0.00095 0.00557
Sn6 0.00531 -0.00043 -0.00119
Sn7 0.00114 0.00060 0.00057
Sn8 -0.00179 -0.00016 0.00798
Sn9 0.00107 -0.00439 0.00463
Sn10 -0.00356 -0.00304 -0.00250
Sn11 0.00010 0.00002 -0.00065
Sn12 0.00405 0.00223 0.00225
Sn13 0.00370 0.01268 0.00005
Sn14 0.00020 0.00099 0.00239
Sn15 -0.00045 0.00347 0.00819

O19 moved by -0.01255 0.00821 -0.00007; energy -140510.950055
O1 0.00051 -0.00093 -0.00088
O2 -0.00644 0.01069 0.00762
O3 -0.00047 -0.00024 -0.00055
O4 0.00003 0.00039 0.00017
O5 -0.00213 0.00091 -0.00086
O6 -0.00091 0.00124 -0.00176
O7 0.00387 0.01100 -0.00495
O8 -0.00068 0.00145 0.00001
O9 0.00966 0.00124 -0.01369
O10 -0.00096 0.00002 0.00128
O11 0.00195 -0.00084 -0.00085
O12 -0.00890 -0.00095 -0.00623
O13 -0.00074 0.00133 0.01696
O14 -0.01549 -0.00645 0.01638
O15 -0.00041 0.00001 0.00087
O16 0.00171 -0.00022 0.00437
O17 -0.01361 0.00759 -0.00120
O18 -0.00739 -0.01403 0.00013
O19 0.15111 -0.08601 -0.12405
O20 0.00646 -0.00074 0.00719
O21 0.01324 0.00838 0.01061
O22 -0.00073 0.00038 0.00242
O23 0.00266 0.00038 0.00100
O24 -0.00319 0.00185 -0.00106
O25 -0.00044 0.00302 0.00085
O26 0.00109 -0.00296 0.00118
O27 0.00094 -0.00065 -0.00054
O28 0.00030 -0.00017 0.00022
O29 -0.00406 -0.00563 -0.00050
O30 -0.02155 0.01775 0.00507
O31 0.00352 0.00391 -0.00426
O32 0.00189 0.00235 -0.00265
O33 -0.00033 0.00140 -0.00151
O34 0.00014 -0.00026 -0.00023
O35 -0.00005 0.00013 -0.00065
O36 -0.00061 -0.00053 -0.00146
Cl1 -0.00037 -0.00003 0.00082
Cl2 -0.00089 -0.00143 0.00042
Cl3 -0.00126 0.00141 0.00036
V1 -0.00278 0.00359 0.00065
V2 0.00107 -0.00684 0.00018
V3 -0.00004 -0.00101 0.00015
V4 0.00853 0.00072 0.00157
V5 0.00017 -0.00053 0.00050
V6 -0.03046 0.02529 0.01220
V7 -0.07790 0.01380 0.07567
V8 0.00063 0.00035 0.00088
V9 -0.01307 0.02309 -0.00565
Sn1 0.01633 -0.00677 0.00804
Sn2 0.00055 -0.00298 0.00610
Sn3 -0.00094 0.00035 -0.00393
Sn4 -0.00676 0.00289 0.00452
Sn5 0.00069 -0.00088 -0.00339
Sn6 -0.00540 0.00300 0.00218
Sn7 0.00158 -0.00149 -0.00101
Sn8 0.00032 0.00015 -0.00691
Sn9 -0.00365 0.00639 -0.00016
Sn10 0.00781 0.00506 0.00399
Sn11 0.00191 -0.00003 0.00024
Sn12 -0.00135 -0.00137 -0.00273
Sn13 -0.00262 -0.01288 0.00076
Sn14 -0.00006 0.00085 -0.00019
Sn15 -0.00212 -0.00547 -0.00372

O19 moved by -0.00534 0.00000 0.01402; energy -140510.948322
O1 -0.00139 -0.00478 0.00128
O2 -0.00668 0.01016 0.00530
O3 0.00317 -0.00083 0.00160
O4 0.00090 0.00005 0.00153
O5 -0.00241 0.00000 -0.00299
O6 -0.00148 0.00000 -0.00405
O7 0.00639 0.00730 -0.01052
O8 -0.00041 0.00000 0.00066
O9 0.01457 -0.02809 0.02221
O10 -0.00082 -0.00114 0.00495
O11 0.00444 -0.00103 0.00237
O12 0.00267 0.00000 -0.00171
O13 -0.00365 0.00000 0.03140
O14 -0.02809 0.00000 0.02306
O15 0.00026 0.00000 0.00229
O16 0.00294 0.00000 0.00766
O17 -0.00827 0.00407 -0.00526
O18 -0.01975 -0.01898 -0.00555
O19 0.19814 0.00000 -0.35156
O20 0.00639 0.00765 0.01447
O21 0.01457 0.02809 0.02221
O22 -0.00082 0.00114 0.00495
O23 0.00444 0.00103 0.00237
O24 -0.00109 0.00096 -0.00287
O25 -0.00139 0.00478 0.00128
O26 -0.00668 -0.01016 0.00530
O27 0.00317 0.00083 0.00160
O28 0.00090 -0.00005 0.00153
O29 -0.00827 -0.00407 -0.00526
O30 -0.01975 0.01898 -0.00555
O31 0.00639 -0.00730 -0.01052
O32 0.00639 -0.00765 0.01447
O33 0.00039 0.00000 -0.00288
O34 -0.00028 0.00000 0.00513
O35 0.00098 0.00000 -0.00043
O36 -0.00109 -0.00096 -0.00287
Cl1 -0.00068 0.00000 0.00148
Cl2 -0.00237 -0.00148 0.00126
Cl3 -0.00237 0.00148 0.00126
V1 -0.00840 0.00000 -0.01223
V2 0.00154 0.00000 0.00033
V3 -0.00140 0.00000 -0.00167
V4 0.01051 0.00000 0.00557
V5 0.00020 -0.00184 -0.00218
V6 -0.00768 -0.00858 0.02164
V7 -0.13033 0.00000 0.20501
V8 0.00020 0.00184 -0.00218
V9 -0.00768 0.00858 0.02164
Sn1 0.01175 -0.00259 0.01269
Sn2 -0.01157 -0.00243 0.00304
Sn3 -0.00218 0.00000 -0.00718
Sn4 -0.00243 0.01515 0.01098
Sn5 -0.00080 -0.00083 -0.00590
Sn6 -0.01157 0.00243 0.00304
Sn7 -0.00334 0.00367 -0.00489
Sn8 0.00112 0.00000 -0.01336
Sn9 -0.00194 0.01015 -0.00914
Sn10 0.01175 0.00259 0.01269
Sn11 0.00138 0.00000 0.00150
Sn12 -0.00334 -0.00367 -0.00489
Sn13 -0.00243 -0.01515 0.01098
Sn14 -0.00080 0.00083 -0.00590
Sn15 -0.00194 -0.01015 -0.00914

O19 moved by 0.00534 0.00000 -0.01402; energy -140510.948199
O1 0.00074 0.00459 -0.00324
O2 0.00764 -0.00975 -0.00687
O3 -0.00440 0.00080 -0.00348
O4 -0.00097 0.00072 -0.00286
O5 0.00323 0.00000 0.00349
O6 0.00188 0.00000 0.00453
O7 -0.00783 -0.00733 0.01086
O8 -0.00168 0.00000 -0.00209
O9 -0.01523 0.02793 -0.02401
O10 -0.00085 0.00098 -0.00413
O11 -0.00281 0.00054 -0.00279
O12 -0.00714 0.00000 0.00420
O13 0.00629 0.00000 -0.03553
O14 0.02835 0.00000 -0.02571
O15 -0.00003 0.00000 -0.00279
O16 -0.00223 0.00000 -0.00617
O17 0.00875 -0.00502 0.00698
O18 0.01948 0.01830 0.00504
O19 -0.21130 0.00000 0.37190
O20 -0.00689 -0.00888 -0.01433
O21 -0.01523 -0.02793 -0.02401
O22 -0.00085 -0.00098 -0.00413
O23 -0.00281 -0.00054 -0.00279
O24 -0.00069 -0.00209 0.00197
O25 0.00074 -0.00459 -0.00324
O26 0.00764 0.00975 -0.00687
O27 -0.00440 -0.00080 -0.00348
O28 -0.00097 -0.00072 -0.00286
O29 0.00875 0.00502 0.00698
O30 0.01948 -0.01830 0.00504
O31 -0.00783 0.00733 0.01086
O32 -0.00689 0.00888 -0.01433
O33 -0.00178 0.00000 0.00255
O34 0.00087 0.00000 -0.00851
O35 -0.00203 0.00000 -0.00058
O36 -0.00069 0.00209 0.00197
Cl1 0.00029 0.00000 -0.00028
Cl2 0.00252 -0.00108 -0.00226
Cl3 0.00252 0.00108 -0.00226
V1 0.01128 0.00000 0.01155
V2 -0.00214 0.00000 -0.00089
V3 0.00305 0.00000 0.00384
V4 -0.01012 0.00000 -0.00596
V5 0.00028 0.00184 0.00564
V6 0.00414 0.01193 -0.02046
V7 0.14648 0.00000 -0.22524
V8 0.00028 -0.00184 0.00564
V9 0.00414 -0.01193 -0.02046
Sn1 -0.00774 0.00057 -0.01157
Sn2 0.01177 -0.00003 -0.00223
Sn3 0.00283 0.00000 0.00208
Sn4 0.00356 -0.01517 -0.01056
Sn5 0.00095 -0.00101 0.00827
Sn6 0.01177 0.00003 -0.00223
Sn7 0.00613 -0.00463 0.00456
Sn8 -0.00263 0.00000 0.01462
Sn9 -0.00059 -0.00850 0.01395
Sn10 -0.00774 -0.00057 -0.01157
Sn11 0.00059 0.00000 -0.00197
Sn12 0.00613 0.00463 0.00456
Sn13 0.00356 0.01517 -0.01056
Sn14 0.00095 0.00101 0.00827
Sn15 -0.00059 0.00850 0.01395

O20 moved by 0.01255 -0.00821 0.00007; energy -140510.949851
O1 -0.00043 -0.00027 0.00072
O2 0.01628 -0.00739 0.00124
O3 0.01911 -0.02139 0.00332
O4 0.00309 -0.00058 0.00079
O5 0.00483 -0.00222 -0.00007
O6 0.00016 -0.00076 0.00129
O7 -0.00422 -0.01427 0.01518
O8 -0.00351 -0.01359 -0.00245
O9 0.00030 0.00028 0.00114
O10 -0.00154 -0.00407 0.00011
O11 0.00054 -0.00127 0.00197
O12 0.02005 -0.01227 -0.01581
O13 0.00061 0.00018 0.00017
O14 0.00926 0.01086 -0.00322
O15 0.00101 -0.00009 -0.00098
O16 0.00079 0.00010 0.00025
O17 0.01309 0.00296 0.01259
O18 -0.00233 0.00053 -0.00196
O19 -0.00520 0.00274 -0.00129
O20 -0.17262 0.10029 -0.09403
O21 0.00066 0.00093 0.00007
O22 -0.00460 0.00142 -0.00513
O23 0.00061 0.00131 0.00012
O24 0.00175 -0.00428 -0.00380
O25 -0.00040 0.00014 0.00077
O26 0.00279 -0.00039 -0.00217
O27 0.03381 0.00512 0.01426
O28 0.00175 0.00026 0.00195
O29 -0.00046 0.00186 0.00161
O30 -0.00102 0.00000 -0.00162
O31 -0.00141 -0.00403 0.00055
O32 -0.00829 -0.01000 -0.00401
O33 0.00006 -0.00124 0.00262
O34 -0.00315 -0.00707 0.02274
O35 0.00037 0.00028 0.00357
O36 -0.00025 0.00638 -0.00340
Cl1 -0.00018 -0.00010 0.00108
Cl2 -0.00130 -0.00121 -0.00002
Cl3 -0.00122 0.00132 0.00030
V1 0.05266 -0.02943 0.02097
V2 -0.00545 0.01199 -0.00155
V3 0.00004 0.00029 -0.00140
V4 -0.00445 -0.00232 -0.00008
V5 0.00027 -0.00798 -0.00431
V6 0.02885 -0.02064 0.01970
V7 0.00283 -0.00060 -0.00022
V8 -0.00054 0.00665 -0.00562
V9 0.00353 -0.00372 0.00375
Sn1 -0.00950 0.00932 0.00533
Sn2 0.00037 -0.00152 -0.00493
Sn3 -0.00032 0.00207 -0.00310
Sn4 0.00571 -0.00109 -0.00732
Sn5 -0.01383 0.00223 0.00590
Sn6 -0.00040 0.00117 -0.00083
Sn7 0.00550 0.01244 0.00443
Sn8 -0.00252 -0.00389 0.00585
Sn9 -0.00111 0.00221 0.00053
Sn10 -0.00388 -0.00511 0.00820
Sn11 0.00084 0.00019 -0.00261
Sn12 0.03174 -0.00214 0.01023
Sn13 0.00079 0.00105 -0.00180
Sn14 -0.00936 0.00087 0.00004
Sn15 -0.00059 -0.00249 0.00033

O20 moved by -0.01255 0.00821 -0.00007; energy -140510.949878
O1 -0.00023 -0.00006 -0.00261
O2 -0.01567 0.00813 -0.00279
O3 -0.01988 0.02087 -0.00505
O4 -0.00310 0.00133 -0.00199
O5 -0.00402 0.00223 0.00041
O6 0.00025 0.00073 -0.00086
O7 0.00297 0.01424 -0.01498
O8 0.00155 0.01340 0.00110
O9 0.00002 -0.00148 -0.00273
O10 -0.00015 0.00377 0.00077
O11 0.00119 0.00075 -0.00234
O12 -0.02372 0.01207 0.01794
O13 0.00178 -0.00019 -0.00282
O14 -0.00846 -0.01088 0.00032
O15 -0.00078 0.00002 0.00049
O16 -0.00001 -0.00012 0.00147
O17 -0.01292 -0.00377 -0.01114
O18 0.00145 -0.00203 0.00078
O19 0.00463 -0.00270 0.00006
O20 0.16919 -0.09515 0.09384
O21 -0.00035 0.00027 -0.00164
O22 0.00287 -0.00134 0.00568
O23 0.00110 -0.00079 -0.00054
O24 -0.00351 0.00299 0.00277
O25 -0.00026 0.00020 -0.00266
O26 -0.00198 -0.00006 0.00083
O27 -0.03450 -0.00468 -0.01572
O28 -0.00179 -0.00100 -0.00316
O29 0.00057 -0.00103 0.00000
O30 0.00013 0.00150 0.00041
O31 -0.00003 0.00367 -0.00034
O32 0.00773 0.01127 0.00417
O33 -0.00139 0.00125 -0.00299
O34 0.00342 0.00713 -0.02524
O35 -0.00136 -0.00026 -0.00447
O36 -0.00189 -0.00544 0.00264
Cl1 -0.00018 0.00009 0.00013
Cl2 0.00136 -0.00135 -0.00092
Cl3 0.00126 0.00125 -0.00123
V1 -0.04551 0.02351 -0.01939
V2 0.00478 -0.01180 0.00096
V3 0.00154 -0.00031 0.00348
V4 0.00511 0.00255 -0.00034
V5 0.00021 0.00764 0.00762
V6 -0.03282 0.02212 -0.02279
V7 -0.00255 0.00060 0.00354
V8 0.00101 -0.00641 0.00882
V9 -0.00562 0.00224 -0.00392
Sn1 0.01376 -0.01119 -0.00367
Sn2 -0.00045 -0.00105 0.00597
Sn3 0.00086 -0.00194 -0.00208
Sn4 -0.00481 0.00135 0.00806
Sn5 0.01390 -0.00409 -0.00381
Sn6 0.00032 0.00141 0.00181
Sn7 -0.00273 -0.01305 -0.00479
Sn8 0.00102 0.00385 -0.00471
Sn9 -0.00148 -0.00016 0.00390
Sn10 0.00822 0.00685 -0.00664
Sn11 0.00119 -0.00020 0.00217
Sn12 -0.02895 0.00311 -0.01054
Sn13 0.00017 -0.00131 0.00254
Sn14 0.00950 0.00099 0.00213
Sn15 -0.00195 0.00047 0.00410

O20 moved by 0.01255 0.00821 0.00007; energy -140510.949546
O1 -0.00048 -0.00051 -0.00038
O2 0.00512 -0.00636 -0.00204
O3 -0.00336 -0.00271 -0.00199
O4 0.00049 0.00010 -0.00104
O5 0.00073 -0.00145 -0.00019
O6 0.00037 0.00059 0.00009
O7 -0.00764 -0.00543 0.00085
O8 -0.00307 0.01054 -0.00289
O9 0.00032 -0.00141 0.00044
O10 -0.00021 0.00172 0.00113
O11 0.00083 -0.00009 0.00089
O12 0.00270 -0.00819 -0.00206
O13 0.00088 0.00012 0.00037
O14 0.01900 0.01195 0.00356
O15 0.00680 0.00378 0.00152
O16 0.00203 0.00080 0.00079
O17 0.01090 -0.00067 0.00759
O18 -0.00259 -0.00223 -0.00245
O19 -0.00404 0.00427 0.00864
O20 -0.19602 -0.13754 -0.09338
O21 0.00109 0.00186 0.00036
O22 -0.00080 0.00461 0.01260
O23 0.00161 0.00018 0.00240
O24 0.00051 0.00092 -0.00173
O25 -0.00028 0.00032 0.00017
O26 0.00242 -0.00026 -0.00214
O27 0.04220 -0.01243 0.01871
O28 0.00117 -0.00068 0.00117
O29 0.00308 0.00151 0.00008
O30 -0.00082 0.00115 -0.00095
O31 -0.00063 0.00135 -0.00030
O32 -0.00615 0.00830 -0.00213
O33 -0.00055 -0.00042 0.00052
O34 -0.00466 -0.00228 -0.00433
O35 -0.00070 -0.00063 0.00049
O36 0.01643 0.01266 -0.01400
Cl1 -0.00099 0.00014 0.00151
Cl2 -0.00091 -0.00132 -0.00048
Cl3 0.00000 0.00142 -0.00024
V1 0.04344 0.02805 0.00958
V2 0.00286 0.00312 0.00391
V3 0.00106 0.00096 -0.00008
V4 -0.00814 -0.00930 -0.00016
V5 0.00109 0.00446 -0.00223
V6 0.02936 0.01434 0.02570
V7 0.00428 0.00038 -0.00429
V8 -0.00044 -0.00066 0.00120
V9 -0.00129 -0.00916 -0.00292
Sn1 -0.00273 0.00368 0.00285
Sn2 0.00010 -0.00154 -0.00339
Sn3 -0.00110 -0.00465 -0.00660
Sn4 0.00297 0.00030 -0.00056
Sn5 -0.00101 0.00261 0.00389
Sn6 -0.00033 0.00121 -0.00011
Sn7 -0.00124 -0.00676 -0.00005
Sn8 -0.00929 -0.00374 0.00709
Sn9 -0.00114 0.00115 0.00136
Sn10 -0.00398 0.00643 0.00825
Sn11 0.00105 0.00021 -0.00084
Sn12 0.07194 0.08911 0.02629
Sn13 0.00026 -0.00077 -0.00005
Sn14 -0.01014 -0.00091 -0.00071
Sn15 -0.00238 -0.00221 0.00070

O20 moved by -0.01255 -0.00821 -0.00007; energy -140510.949621
O1 -0.00018 0.00018 -0.00154
O2 -0.00435 0.00698 0.00075
O3 0.00202 0.00287 0.00011
O4 -0.00055 0.00068 -0.00023
O5 -0.00001 0.00144 0.00057
O6 -0.00001 -0.00059 0.00028
O7 0.00625 0.00552 -0.00063
O8 0.00094 -0.01041 0.00149
O9 -0.00001 0.00022 -0.00207
O10 -0.00145 -0.00189 -0.00025
O11 0.00092 -0.00041 -0.00130
O12 -0.00698 0.00819 0.00471
O13 0.00151 -0.00012 -0.00305
O14 -0.01866 -0.01224 -0.00674
O15 -0.00660 -0.00381 -0.00199
O16 -0.00124 -0.00080 0.00096
O17 -0.01070 -0.00007 -0.00616
O18 0.00171 0.00070 0.00125
O19 0.00358 -0.00430 -0.01007
O20 0.19054 0.12637 0.09218
O21 -0.00078 -0.00067 -0.00197
O22 -0.00092 -0.00442 -0.01154
O23 0.00014 0.00032 -0.00279
O24 -0.00228 -0.00207 0.00078
O25 -0.00039 0.00001 -0.00208
O26 -0.00161 -0.00027 0.00084
O27 -0.04241 0.01210 -0.01993
O28 -0.00122 -0.00011 -0.00241
O29 -0.00289 -0.00071 0.00140
O30 -0.00005 0.00035 -0.00022
O31 -0.00080 -0.00155 0.00051
O32 0.00595 -0.00695 0.00243
O33 -0.00080 0.00042 -0.00091
O34 0.00512 0.00239 0.00095
O35 -0.00030 0.00062 -0.00147
O36 -0.01786 -0.01139 0.01274
Cl1 0.00059 -0.00014 -0.00029
Cl2 0.00099 -0.00125 -0.00047
Cl3 0.00008 0.00115 -0.00071
V1 -0.04082 -0.02802 -0.01072
V2 -0.00341 -0.00305 -0.00442
V3 0.00055 -0.00095 0.00218
V4 0.00874 0.00926 -0.00014
V5 -0.00058 -0.00446 0.00562
V6 -0.03252 -0.01227 -0.02784
V7 -0.00409 -0.00037 0.00772
V8 0.00091 0.00067 0.00221
V9 -0.00089 0.00773 0.00266
Sn1 0.00707 -0.00575 -0.00136
Sn2 -0.00018 -0.00104 0.00448
Sn3 0.00165 0.00464 0.00136
Sn4 -0.00203 -0.00005 0.00139
Sn5 0.00124 -0.00443 -0.00173
Sn6 0.00026 0.00137 0.00116
Sn7 0.00389 0.00579 -0.00041
Sn8 0.00789 0.00376 -0.00610
Sn9 -0.00145 0.00085 0.00311
Sn10 0.00821 -0.00428 -0.00667
Sn11 0.00098 -0.00021 0.00043
Sn12 -0.06348 -0.07897 -0.02353
Sn13 0.00068 0.00051 0.00082
Sn14 0.01026 0.00273 0.00285
Sn15 -0.00021 0.00020 0.00375

O20 moved by -0.00534 0.00000 0.01402; energy -140510.950590
O1 -0.00054 -0.00046 0.00127
O2 0.00015 -0.00009 -0.00683
O3 0.00201 -0.00528 -0.00160
O4 0.00073 0.00028 0.00069
O5 0.00003 -0.00120 0.00184
O6 0.00019 -0.00094 0.00178
O7 0.00231 -0.01431 0.01240
O8 -0.00197 0.00113 -0.00458
O9 0.00210 -0.00081 0.00219
O10 -0.00106 -0.00008 -0.00031
O11 0.00075 -0.00067 0.00167
O12 -0.01232 0.00954 0.00260
O13 0.00072 0.00019 0.00201
O14 0.00128 0.00184 -0.00624
O15 -0.00101 -0.00042 -0.00259
O16 0.00126 0.00023 0.00214
O17 0.00917 -0.00224 0.00788
O18 -0.00135 -0.00087 0.00124
O19 -0.00095 0.00687 0.01087
O20 -0.02515 0.00777 -0.11692
O21 0.00234 0.00218 0.00198
O22 0.00308 0.00890 0.01107
O23 0.00170 0.00012 0.00309
O24 0.00101 -0.00113 -0.00348
O25 -0.00045 0.00039 0.00104
O26 -0.00008 -0.00001 -0.00251
O27 0.00939 -0.00125 -0.00448
O28 0.00160 -0.00050 0.00003
O29 -0.00128 0.00114 0.00316
O30 -0.00019 0.00135 0.00074
O31 -0.00138 -0.00209 0.00048
O32 -0.00066 -0.00016 -0.00395
O33 0.00061 -0.00091 0.00272
O34 0.00654 -0.01008 0.01120
O35 -0.00011 -0.00037 0.00194
O36 -0.00913 -0.00698 0.00079
Cl1 -0.00117 0.00019 0.00131
Cl2 -0.00098 -0.00127 0.00004
Cl3 -0.00065 0.00125 -0.00001
V1 -0.00422 0.00148 0.02704
V2 -0.00170 0.00712 0.00388
V3 0.00045 0.00000 -0.00151
V4 0.00085 0.00181 -0.00043
V5 -0.00273 0.00060 -0.00478
V6 0.01076 0.00277 0.04365
V7 0.00290 -0.00138 -0.00830
V8 0.00059 0.00330 -0.00202
V9 -0.00149 -0.00247 0.00269
Sn1 0.00212 -0.00135 0.00086
Sn2 -0.00112 -0.00159 -0.00489
Sn3 -0.00019 -0.00411 -0.00596
Sn4 0.00307 0.00141 -0.00805
Sn5 0.00089 -0.00437 0.00407
Sn6 -0.00098 0.00127 -0.00327
Sn7 0.00139 0.00041 0.00529
Sn8 0.00249 0.00354 0.00357
Sn9 -0.00083 0.00129 -0.00110
Sn10 0.00936 0.00087 -0.00086
Sn11 0.00025 0.00022 -0.00325
Sn12 -0.00461 -0.00087 0.01988
Sn13 0.00001 -0.00037 -0.00298
Sn14 -0.00161 0.00057 0.00234
Sn15 -0.00220 -0.00135 -0.00060

O20 moved by 0.00534 0.00000 -0.01402; energy -140510.950580
O1 -0.00013 0.00013 -0.00317
O2 0.00072 0.00061 0.00552
O3 -0.00336 0.00538 -0.00026
O4 -0.00078 0.00048 -0.00194
O5 0.00069 0.00121 -0.00145
O6 0.00021 0.00095 -0.00138
O7 -0.00376 0.01479 -0.01244
O8 -0.00007 -0.00114 0.00320
O9 -0.00180 -0.00040 -0.00381
O10 -0.00062 -0.00011 0.00117
O11 0.00098 0.00016 -0.00204
O12 0.00833 -0.00972 -0.00003
O13 0.00167 -0.00020 -0.00466
O14 -0.00048 -0.00187 0.00335
O15 0.00122 0.00041 0.00210
O16 -0.00046 -0.00023 -0.00039
O17 -0.00907 0.00153 -0.00637
O18 0.00049 -0.00065 -0.00242
O19 0.00028 -0.00699 -0.01237
O20 0.02693 -0.00876 0.11882
O21 -0.00204 -0.00099 -0.00359
O22 -0.00467 -0.00853 -0.01000
O23 0.00004 0.00038 -0.00345
O24 -0.00281 0.00001 0.00254
O25 -0.00022 -0.00005 -0.00294
O26 0.00089 -0.00051 0.00119
O27 -0.01074 0.00131 0.00256
O28 -0.00164 -0.00026 -0.00129
O29 0.00145 -0.00036 -0.00162
O30 -0.00068 0.00015 -0.00192
O31 -0.00003 0.00191 -0.00027
O32 0.00041 0.00164 0.00419
O33 -0.00195 0.00093 -0.00313
O34 -0.00589 0.00997 -0.01413
O35 -0.00090 0.00037 -0.00291
O36 0.00745 0.00819 -0.00174
Cl1 0.00078 -0.00019 -0.00009
Cl2 0.00104 -0.00130 -0.00099
Cl3 0.00072 0.00132 -0.00093
V1 0.00675 -0.00143 -0.02867
V2 0.00119 -0.00715 -0.00451
V3 0.00115 0.00000 0.00361
V4 -0.00024 -0.00180 0.00005
V5 0.00317 -0.00067 0.00809
V6 -0.01432 -0.00145 -0.04486
V7 -0.00266 0.00140 0.01170
V8 -0.00009 -0.00321 0.00534
V9 -0.00064 0.00099 -0.00301
Sn1 0.00216 -0.00063 0.00063
Sn2 0.00106 -0.00098 0.00593
Sn3 0.00074 0.00409 0.00072
Sn4 -0.00220 -0.00115 0.00891
Sn5 -0.00064 0.00251 -0.00186
Sn6 0.00092 0.00131 0.00429
Sn7 0.00130 -0.00132 -0.00568
Sn8 -0.00393 -0.00351 -0.00246
Sn9 -0.00175 0.00072 0.00554
Sn10 -0.00515 0.00113 0.00239
Sn11 0.00178 -0.00022 0.00282
Sn12 0.00681 0.00108 -0.02055
Sn13 0.00091 0.00010 0.00376
Sn14 0.00183 0.00128 -0.00016
Sn15 -0.00038 -0.00065 0.00505

O24 moved by 0.01255 -0.00821 0.00007; energy -140510.950101
O1 -0.00038 -0.00029 -0.00231
O2 0.00259 0.00618 0.00318
O3 -0.00945 -0.01022 -0.01468
O4 -0.00109 0.00073 -0.00195
O5 -0.00016 0.00221 0.00116
O6 -0.00864 -0.00513 -0.00807
O7 -0.00340 0.00520 0.00188
O8 0.00220 0.01117 -0.00194
O9 0.00225 -0.00178 -0.00167
O10 -0.00047 0.00141 -0.00245
O11 0.00184 -0.00014 -0.00222
O12 -0.00442 -0.01447 0.00190
O13 0.00154 -0.00104 -0.00068
O14 0.01693 -0.00811 0.00389
O15 -0.00576 0.00080 0.00948
O16 0.00011 0.00007 0.00160
O17 0.02777 0.01914 -0.02522
O18 -0.00061 -0.00434 -0.00229
O19 0.00189 -0.00280 -0.00095
O20 0.00240 -0.00467 0.00347
O21 0.00122 -0.00037 0.00017
O22 -0.00147 -0.00023 0.00053
O23 0.00076 -0.00010 -0.00016
O24 -0.13392 0.10052 0.10335
O25 -0.00060 0.00120 -0.00115
O26 0.00405 -0.00206 -0.00219
O27 -0.00197 -0.00586 0.00010
O28 -0.00053 -0.00055 -0.00095
O29 0.00040 0.00063 0.00067
O30 -0.00050 -0.00551 0.01133
O31 0.01746 0.00390 0.00503
O32 0.01456 -0.01510 -0.00631
O33 -0.00218 0.00187 -0.00071
O34 0.00121 -0.00265 -0.00577
O35 -0.00070 0.00007 -0.00154
O36 -0.02003 -0.03303 0.01447
Cl1 -0.00004 -0.00003 0.00011
Cl2 0.00037 -0.00128 -0.00040
Cl3 0.00037 0.00133 -0.00067
V1 0.00163 0.01674 0.00630
V2 -0.00445 -0.01127 -0.00085
V3 0.00111 -0.00002 0.00182
V4 0.05418 -0.03289 -0.03591
V5 0.00059 0.00121 0.00278
V6 -0.01288 -0.00080 -0.00580
V7 -0.00374 0.00730 0.00039
V8 -0.00003 -0.00067 0.00516
V9 -0.01420 0.00773 -0.00258
Sn1 0.02622 -0.01205 -0.01061
Sn2 -0.00249 -0.00129 0.01346
Sn3 0.00100 -0.00063 -0.00156
Sn4 0.00238 0.00263 0.00607
Sn5 0.00674 -0.00220 0.00003
Sn6 -0.00034 0.00207 -0.00088
Sn7 0.03542 -0.01889 -0.03752
Sn8 -0.00295 -0.00001 -0.00580
Sn9 -0.00156 0.00091 0.00290
Sn10 -0.00432 0.01439 0.00391
Sn11 0.00124 -0.00053 -0.00017
Sn12 0.01291 -0.00148 -0.01125
Sn13 0.00193 -0.00739 -0.01167
Sn14 -0.00082 0.00135 0.00197
Sn15 -0.00119 -0.00083 0.00173

O24 moved by -0.01255 0.00821 -0.00007; energy -140510.950111
O1 -0.00028 -0.00001 0.00042
O2 -0.00199 -0.00573 -0.00452
O3 0.00843 0.00989 0.01264
O4 0.00100 0.00002 0.00066
O5 0.00085 -0.00220 -0.00076
O6 0.00887 0.00495 0.00833
O7 0.00194 -0.00492 -0.00169
O8 -0.00426 -0.01107 0.00055
O9 -0.00188 0.00056 0.00006
O10 -0.00117 -0.00153 0.00331
O11 -0.00009 -0.00038 0.00185
O12 0.00035 0.01429 0.00067
O13 0.00086 0.00102 -0.00196
O14 -0.01619 0.00778 -0.00649
O15 0.00591 -0.00053 -0.00988
O16 0.00067 -0.00006 0.00016
O17 -0.02700 -0.01910 0.02615
O18 -0.00027 0.00275 0.00101
O19 -0.00237 0.00277 -0.00044
O20 -0.00281 0.00318 -0.00318
O21 -0.00086 0.00156 -0.00175
O22 -0.00020 0.00037 0.00041
O23 0.00097 0.00061 -0.00017
O24 0.13152 -0.09737 -0.10453
O25 -0.00007 -0.00088 -0.00071
O26 -0.00312 0.00149 0.00081
O27 0.00084 0.00580 -0.00185
O28 0.00045 -0.00020 -0.00031
O29 -0.00032 0.00037 0.00103
O30 -0.00021 0.00679 -0.01233
O31 -0.01888 -0.00414 -0.00505
O32 -0.01522 0.01675 0.00671
O33 0.00084 -0.00182 0.00027
O34 -0.00070 0.00261 0.00250
O35 -0.00035 -0.00006 0.00047
O36 0.01762 0.03308 -0.01496
Cl1 -0.00036 0.00003 0.00110
Cl2 -0.00029 -0.00129 -0.00054
Cl3 -0.00030 0.00125 -0.00026
V1 0.00098 -0.01653 -0.00751
V2 0.00392 0.01118 0.00017
V3 0.00048 0.00002 0.00029
V4 -0.05106 0.03041 0.03269
V5 -0.00007 -0.00125 0.00060
V6 0.01068 0.00219 0.00535
V7 0.00384 -0.00711 0.00304
V8 0.00052 0.00071 -0.00172
V9 0.01208 -0.00907 0.00240
Sn1 -0.02175 0.00961 0.01211
Sn2 0.00235 -0.00134 -0.01216
Sn3 -0.00044 0.00062 -0.00362
Sn4 -0.00153 -0.00229 -0.00502
Sn5 -0.00646 0.00037 0.00226
Sn6 0.00027 0.00058 0.00185
Sn7 -0.03379 0.01732 0.04012
Sn8 0.00151 -0.00007 0.00670
Sn9 -0.00104 0.00107 0.00156
Sn10 0.00836 -0.01217 -0.00212
Sn11 0.00078 0.00052 -0.00024
Sn12 -0.00993 0.00225 0.01036
Sn13 -0.00120 0.00695 0.01227
Sn14 0.00093 0.00053 0.00017
Sn15 -0.00140 -0.00114 0.00270

O24 moved by 0.01255 0.00821 0.00007; energy -140510.949526
O1 -0.00004 0.00060 -0.00033
O2 0.01970 0.01132 0.00567
O3 -0.00696 0.00172 0.00650
O4 -0.00040 0.00036 0.00019
O5 0.00331 0.00265 -0.00062
O6 -0.00143 0.00563 0.01007
O7 0.00190 0.00371 -0.00011
O8 0.01403 0.01313 -0.00517
O9 0.00116 0.00004 -0.00195
O10 -0.00064 -0.00145 -0.00245
O11 0.00141 -0.00041 -0.00162
O12 -0.00522 0.01131 0.00462
O13 0.00109 0.00017 -0.00262
O14 0.00353 -0.00602 -0.00038
O15 -0.00955 0.00830 -0.01291
O16 -0.00022 -0.00032 -0.00044
O17 0.02214 -0.01158 -0.02196
O18 -0.00010 0.00095 -0.00046
O19 -0.00037 -0.00132 -0.00011
O20 0.00114 0.00086 0.00198
O21 -0.00135 -0.00047 -0.00079
O22 -0.00052 0.00176 -0.00173
O23 0.00077 0.00021 -0.00063
O24 -0.17944 -0.17183 0.13421
O25 -0.00053 -0.00056 -0.00121
O26 0.00216 0.00060 -0.00127
O27 -0.00116 0.00164 -0.00031
O28 -0.00022 -0.00023 -0.00065
O29 -0.00195 -0.00213 0.00290
O30 -0.00842 0.00293 -0.00800
O31 0.01374 -0.00202 0.00565
O32 0.00293 -0.00861 -0.00170
O33 0.00024 0.00060 0.00071
O34 -0.00063 0.00022 -0.00073
O35 -0.00024 0.00010 -0.00067
O36 -0.00373 0.00903 0.00223
Cl1 0.00010 -0.00002 0.00033
Cl2 0.00024 -0.00132 -0.00032
Cl3 0.00002 0.00129 -0.00078
V1 0.00931 0.00197 -0.00454
V2 -0.01203 -0.00908 -0.00239
V3 0.00084 -0.00004 0.00073
V4 0.02682 0.01645 -0.01043
V5 0.00030 -0.00115 0.00227
V6 -0.00951 0.00219 -0.00226
V7 0.00199 -0.00279 0.00267
V8 0.00098 0.00116 0.00216
V9 -0.00595 0.00526 -0.00053
Sn1 0.07877 0.12024 -0.05508
Sn2 -0.00056 -0.00124 0.00862
Sn3 -0.00038 0.00024 0.00036
Sn4 -0.00236 -0.00379 -0.00095
Sn5 -0.00021 -0.00225 -0.00641
Sn6 0.00024 0.00161 -0.00017
Sn7 0.03896 0.00994 -0.04261
Sn8 0.00450 0.00185 -0.00029
Sn9 -0.00145 0.00106 0.00277
Sn10 0.00088 -0.00683 0.00077
Sn11 0.00013 -0.00042 0.00042
Sn12 0.00150 -0.01095 0.00282
Sn13 0.00213 0.00614 -0.00807
Sn14 -0.00058 0.00062 0.00198
Sn15 -0.00087 -0.00101 0.00302

O24 moved by -0.01255 -0.00821 -0.00007; energy -140510.949588
O1 -0.00062 -0.00092 -0.00156
O2 -0.01831 -0.01047 -0.00681
O3 0.00573 -0.00184 -0.00829
O4 0.00035 0.00041 -0.00144
O5 -0.00264 -0.00275 0.00100
O6 0.00193 -0.00554 -0.00969
O7 -0.00323 -0.00373 0.00022
O8 -0.01638 -0.01345 0.00399
O9 -0.00084 -0.00124 0.00031
O10 -0.00103 0.00126 0.00331
O11 0.00034 -0.00010 0.00125
O12 0.00099 -0.01114 -0.00200
O13 0.00129 -0.00018 -0.00004
O14 -0.00279 0.00597 -0.00258
O15 0.00997 -0.00822 0.01242
O16 0.00101 0.00032 0.00217
O17 -0.02149 0.01043 0.02296
O18 -0.00077 -0.00244 -0.00074
O19 -0.00014 0.00129 -0.00132
O20 -0.00147 -0.00234 -0.00174
O21 0.00165 0.00165 -0.00082
O22 -0.00115 -0.00155 0.00264
O23 0.00098 0.00030 0.00026
O24 0.17363 0.16023 -0.13175
O25 -0.00013 0.00088 -0.00068
O26 -0.00141 -0.00105 0.00000
O27 -0.00003 -0.00154 -0.00149
O28 0.00019 -0.00054 -0.00060
O29 0.00212 0.00296 -0.00137
O30 0.00745 -0.00149 0.00675
O31 -0.01551 0.00185 -0.00553
O32 -0.00326 0.01013 0.00192
O33 -0.00157 -0.00060 -0.00109
O34 0.00116 -0.00021 -0.00240
O35 -0.00077 -0.00010 -0.00029
O36 0.00209 -0.00781 -0.00329
Cl1 -0.00049 0.00002 0.00089
Cl2 -0.00018 -0.00126 -0.00062
Cl3 0.00004 0.00128 -0.00016
V1 -0.00654 -0.00195 0.00330
V2 0.01149 0.00925 0.00197
V3 0.00076 0.00004 0.00136
V4 -0.02653 -0.01606 0.01041
V5 0.00018 0.00107 0.00106
V6 0.00741 -0.00052 0.00198
V7 -0.00182 0.00282 0.00078
V8 -0.00050 -0.00109 0.00118
V9 0.00382 -0.00683 0.00024
Sn1 -0.07018 -0.11271 0.05138
Sn2 0.00052 -0.00134 -0.00757
Sn3 0.00091 -0.00024 -0.00559
Sn4 0.00321 0.00399 0.00178
Sn5 0.00042 0.00041 0.00847
Sn6 -0.00031 0.00097 0.00120
Sn7 -0.03664 -0.01018 0.04412
Sn8 -0.00593 -0.00184 0.00144
Sn9 -0.00114 0.00096 0.00168
Sn10 0.00341 0.00872 0.00082
Sn11 0.00189 0.00042 -0.00083
Sn12 0.00107 0.01183 -0.00331
Sn13 -0.00127 -0.00638 0.00877
Sn14 0.00074 0.00121 0.00014
Sn15 -0.00172 -0.00100 0.00143

O24 moved by -0.00534 0.00000 0.01402; energy -140510.948702
O1 -0.00024 0.00025 0.00240
O2 -0.00293 -0.00255 -0.00902
O3 0.00869 0.02513 0.02003
O4 0.00182 0.00035 0.00182
O5 -0.00123 -0.00267 0.00010
O6 0.00803 0.01517 0.01468
O7 0.00054 -0.00349 -0.00273
O8 -0.01407 -0.01419 -0.00181
O9 0.00031 -0.00163 0.00217
O10 -0.00236 0.00000 0.00630
O11 0.00036 -0.00026 0.00295
O12 0.00178 0.00124 -0.00577
O13 0.00115 -0.00043 0.00221
O14 -0.00477 0.00124 -0.00930
O15 0.01074 -0.02662 0.02068
O16 0.00186 0.00019 0.00333
O17 -0.03970 -0.00393 0.03008
O18 -0.00102 0.00046 -0.00024
O19 0.00023 0.00123 -0.00285
O20 -0.00352 0.00168 -0.00508
O21 0.00392 0.00123 0.00102
O22 -0.00197 -0.00223 0.00359
O23 0.00154 0.00047 0.00105
O24 0.20127 0.03738 -0.30117
O25 0.00023 0.00028 0.00252
O26 -0.00190 0.00050 -0.00128
O27 0.00171 0.00184 -0.00245
O28 0.00123 -0.00045 0.00035
O29 -0.00053 0.00406 -0.00002
O30 0.01054 -0.01386 0.01455
O31 0.00002 -0.00128 -0.00421
O32 -0.01334 0.01529 -0.00025
O33 0.00277 -0.00079 0.00212
O34 -0.00137 0.00283 0.00149
O35 0.00011 -0.00001 0.00109
O36 0.01346 0.01601 -0.01465
Cl1 -0.00107 0.00003 0.00156
Cl2 -0.00071 -0.00128 0.00007
Cl3 -0.00083 0.00121 0.00028
V1 0.00238 -0.01730 0.00423
V2 0.00568 0.00434 0.00775
V3 -0.00007 -0.00062 -0.00192
V4 -0.03697 0.00752 0.04730
V5 -0.00072 0.00027 -0.00081
V6 0.00890 0.00149 0.01092
V7 -0.00565 0.00561 -0.00077
V8 0.00063 -0.00054 -0.00392
V9 0.00599 -0.00194 0.00823
Sn1 -0.05007 -0.06583 0.05696
Sn2 0.00110 -0.00136 -0.01578
Sn3 0.00134 0.00048 -0.00861
Sn4 -0.00349 -0.00379 -0.00418
Sn5 -0.01153 -0.00054 0.00067
Sn6 -0.00168 0.00047 -0.00141
Sn7 -0.07306 0.00678 0.12561
Sn8 -0.01169 0.00052 0.00059
Sn9 -0.00149 0.00102 -0.00147
Sn10 0.00614 -0.00272 0.00120
Sn11 -0.00005 0.00078 -0.00228
Sn12 -0.00141 0.01362 0.00973
Sn13 -0.01286 -0.00093 -0.00703
Sn14 0.00003 0.00070 0.00058
Sn15 -0.00220 -0.00042 -0.00123

O24 moved by 0.00534 0.00000 -0.01402; energy -140510.948779
O1 -0.00042 -0.00057 -0.00431
O2 0.00349 0.00290 0.00760
O3 -0.00955 -0.02463 -0.02153
O4 -0.00189 0.00041 -0.00310
O5 0.00191 0.00261 0.00033
O6 -0.00784 -0.01549 -0.01465
O7 -0.00192 0.00374 0.00288
O8 0.01169 0.01387 0.00041
O9 0.00005 0.00042 -0.00377
O10 0.00072 -0.00012 -0.00546
O11 0.00137 -0.00027 -0.00328
O12 -0.00586 -0.00147 0.00827
O13 0.00124 0.00042 -0.00484
O14 0.00525 -0.00113 0.00644
O15 -0.01018 0.02604 -0.02071
O16 -0.00106 -0.00019 -0.00158
O17 0.04086 0.00314 -0.02903
O18 0.00016 -0.00201 -0.00094
O19 -0.00077 -0.00124 0.00152
O20 0.00313 -0.00308 0.00530
O21 -0.00359 -0.00003 -0.00259
O22 0.00031 0.00235 -0.00264
O23 0.00020 0.00006 -0.00139
O24 -0.19830 -0.04088 0.28891
O25 -0.00090 0.00005 -0.00441
O26 0.00274 -0.00103 -0.00011
O27 -0.00285 -0.00180 0.00059
O28 -0.00130 -0.00030 -0.00163
O29 0.00063 -0.00338 0.00163
O30 -0.01150 0.01555 -0.01581
O31 -0.00117 0.00110 0.00434
O32 0.01268 -0.01354 0.00044
O33 -0.00412 0.00081 -0.00253
O34 0.00187 -0.00283 -0.00477
O35 -0.00117 0.00002 -0.00213
O36 -0.01534 -0.01499 0.01368
Cl1 0.00067 -0.00003 -0.00034
Cl2 0.00078 -0.00130 -0.00102
Cl3 0.00090 0.00137 -0.00122
V1 0.00033 0.01722 -0.00525
V2 -0.00613 -0.00437 -0.00831
V3 0.00167 0.00061 0.00402
V4 0.03924 -0.00912 -0.04835
V5 0.00123 -0.00030 0.00420
V6 -0.01099 -0.00006 -0.01127
V7 0.00584 -0.00555 0.00415
V8 -0.00012 0.00057 0.00730
V9 -0.00809 0.00050 -0.00842
Sn1 0.05636 0.06812 -0.05622
Sn2 -0.00116 -0.00124 0.01684
Sn3 -0.00078 -0.00048 0.00339
Sn4 0.00443 0.00412 0.00502
Sn5 0.01161 -0.00127 0.00161
Sn6 0.00160 0.00212 0.00238
Sn7 0.06719 -0.00724 -0.11311
Sn8 0.01015 -0.00056 0.00053
Sn9 -0.00111 0.00097 0.00592
Sn10 -0.00185 0.00476 0.00032
Sn11 0.00208 -0.00077 0.00186
Sn12 0.00410 -0.01269 -0.01022
Sn13 0.01378 0.00056 0.00774
Sn14 0.00011 0.00114 0.00160
Sn15 -0.00040 -0.00157 0.00567

O33 moved by 0.01255 -0.00821 0.00007; energy -140510.949664
O1 0.02507 -0.03197 -0.03552
O2 -0.00118 0.00052 0.00282
O3 0.00152 0.00018 -0.00012
O4 -0.00377 -0.00020 -0.00723
O5 0.00307 0.00053 -0.00143
O6 0.03620 0.00588 0.02632
O7 -0.00848 -0.00319 0.01320
O8 -0.00116 0.00096 0.00043
O9 -0.00399 -0.01198 -0.00081
O10 -0.00099 0.00045 -0.00068
O11 -0.00084 -0.00091 -0.00140
O12 -0.00151 0.00000 0.00186
O13 0.00449 -0.00287 -0.00100
O14 0.00205 -0.00145 0.00354
O15 0.00244 -0.00011 0.00098
O16 0.00095 -0.00053 0.00005
O17 0.00076 0.00079 0.00037
O18 0.00335 -0.00636 0.00000
O19 -0.00063 -0.00140 0.00015
O20 0.00081 -0.00159 0.00219
O21 -0.00176 -0.00581 -0.00155
O22 -0.00084 -0.00036 -0.00016
O23 0.00062 -0.00015 -0.00030
O24 -0.00192 0.00176 0.00258
O25 -0.00076 0.01539 -0.00834
O26 0.00047 -0.00051 0.00159
O27 0.00185 -0.00017 0.00010
O28 -0.00098 0.00005 -0.00386
O29 0.00227 -0.00203 -0.00004
O30 0.00130 0.00239 -0.00046
O31 -0.00329 -0.00101 -0.00585
O32 -0.00029 0.00075 0.00068
O33 -0.20248 0.10215 -0.06019
O34 0.00008 -0.00002 -0.00131
O35 -0.00286 0.00401 0.01376
O36 -0.00053 -0.00084 0.00240
Cl1 0.00195 0.00007 -0.00066
Cl2 0.00445 -0.00278 0.00023
Cl3 0.00167 0.00227 0.00052
V1 0.00071 0.00049 -0.00198
V2 0.00340 -0.00723 -0.00034
V3 0.01542 -0.01598 0.02465
V4 -0.00968 0.00078 -0.01122
V5 0.00073 0.00133 0.00139
V6 0.00116 0.00587 -0.00381
V7 -0.00071 0.00599 0.00187
V8 0.00341 -0.00237 0.00207
V9 -0.00156 0.00132 -0.00129
Sn1 0.00071 -0.00486 0.00036
Sn2 0.00472 -0.00112 0.00307
Sn3 -0.00089 0.00095 -0.00100
Sn4 0.04303 -0.03833 0.02115
Sn5 -0.00199 -0.00064 -0.00019
Sn6 -0.00025 0.00275 0.00191
Sn7 0.00172 -0.00076 -0.00219
Sn8 -0.00227 0.00012 -0.00210
Sn9 0.00094 0.01352 0.01217
Sn10 -0.00162 0.00432 -0.00071
Sn11 0.06606 -0.00866 0.00962
Sn12 0.00065 0.00036 -0.00321
Sn13 0.02159 -0.01662 0.00190
Sn14 -0.00182 0.00050 -0.00001
Sn15 -0.00063 -0.00361 0.00503

O33 moved by -0.01255 0.00821 -0.00007; energy -140510.949669
O1 -0.02508 0.03092 0.03274
O2 0.00202 0.00002 -0.00420
O3 -0.00273 -0.00023 -0.00170
O4 0.00372 0.00103 0.00600
O5 -0.00244 -0.00054 0.00187
O6 -0.03525 -0.00559 -0.02545
O7 0.00702 0.00351 -0.01307
O8 -0.00089 -0.00096 -0.00184
O9 0.00425 0.01073 -0.00081
O10 -0.00069 -0.00068 0.00157
O11 0.00259 0.00042 0.00101
O12 -0.00264 0.00000 0.00072
O13 -0.00211 0.00281 -0.00162
O14 -0.00124 0.00144 -0.00650
O15 -0.00220 0.00011 -0.00145
O16 -0.00015 0.00053 0.00171
O17 -0.00057 -0.00154 0.00116
O18 -0.00427 0.00491 -0.00121
O19 0.00005 0.00140 -0.00153
O20 -0.00114 0.00018 -0.00197
O21 0.00219 0.00702 -0.00002
O22 -0.00084 0.00058 0.00106
O23 0.00115 0.00064 -0.00008
O24 0.00012 -0.00288 -0.00355
O25 -0.00026 -0.01529 0.00675
O26 0.00037 -0.00002 -0.00297
O27 -0.00306 0.00022 -0.00192
O28 0.00097 -0.00084 0.00269
O29 -0.00207 0.00279 0.00158
O30 -0.00221 -0.00091 -0.00075
O31 0.00200 0.00071 0.00590
O32 -0.00005 0.00066 -0.00046
O33 0.20210 -0.09480 0.05893
O34 0.00038 0.00003 -0.00179
O35 0.00197 -0.00410 -0.01473
O36 -0.00126 0.00196 -0.00337
Cl1 -0.00235 -0.00007 0.00189
Cl2 -0.00435 0.00020 -0.00118
Cl3 -0.00165 0.00029 -0.00143
V1 0.00211 -0.00050 0.00077
V2 -0.00402 0.00723 -0.00012
V3 -0.01338 0.01570 -0.02309
V4 0.01028 -0.00076 0.01086
V5 -0.00029 -0.00141 0.00189
V6 -0.00331 -0.00446 0.00357
V7 0.00094 -0.00597 0.00151
V8 -0.00293 0.00246 0.00121
V9 -0.00059 -0.00272 0.00106
Sn1 0.00358 0.00287 0.00121
Sn2 -0.00482 -0.00152 -0.00205
Sn3 0.00143 -0.00094 -0.00427
Sn4 -0.03834 0.03273 -0.01700
Sn5 0.00217 -0.00120 0.00239
Sn6 0.00004 -0.00007 -0.00091
Sn7 0.00100 -0.00010 0.00179
Sn8 0.00082 -0.00012 0.00322
Sn9 -0.00348 -0.01150 -0.00775
Sn10 0.00590 -0.00233 0.00229
Sn11 -0.06969 0.00815 -0.01168
Sn12 0.00206 0.00049 0.00281
Sn13 -0.02088 0.01619 -0.00120
Sn14 0.00200 0.00134 0.00220
Sn15 -0.00200 0.00175 -0.00070

O33 moved by -0.00534 0.00000 0.01402; energy -140510.950672
O1 -0.01784 0.02179 0.00450
O2 -0.00100 -0.00041 0.00277
O3 -0.00064 0.00002 0.00096
O4 0.00078 0.00441 0.00451
O5 -0.00816 0.00000 0.00193
O6 0.00920 0.00000 -0.00238
O7 -0.00185 -0.01486 0.01640
O8 0.00051 0.00000 0.00272
O9 0.00059 -0.00080 -0.00416
O10 -0.00081 0.00066 0.00330
O11 0.00218 0.00096 -0.00166
O12 -0.00440 0.00000 0.00420
O13 0.00151 0.00000 -0.00453
O14 -0.00078 0.00000 0.00101
O15 0.00042 0.00000 0.00117
O16 0.00030 0.00000 0.00161
O17 -0.00029 -0.00083 -0.00125
O18 -0.00063 -0.00150 -0.00260
O19 0.00126 0.00000 -0.00317
O20 0.00159 -0.00227 0.00322
O21 0.00059 0.00080 -0.00416
O22 -0.00081 -0.00066 0.00330
O23 0.00218 -0.00096 -0.00166
O24 -0.00053 -0.00018 0.00064
O25 -0.01784 -0.02179 0.00450
O26 -0.00100 0.00041 0.00277
O27 -0.00064 -0.00002 0.00096
O28 0.00078 -0.00441 0.00451
O29 -0.00029 0.00083 -0.00125
O30 -0.00063 0.00150 -0.00260
O31 -0.00185 0.01486 0.01640
O32 0.00159 0.00227 0.00322
O33 0.01875 0.00000 -0.08868
O34 -0.00039 0.00000 0.00558
O35 0.01962 0.00000 0.02458
O36 -0.00053 0.00018 0.00064
Cl1 -0.00251 0.00000 0.00140
Cl2 -0.00110 -0.00060 -0.00051
Cl3 -0.00110 0.00060 -0.00051
V1 0.00154 0.00000 -0.00802
V2 0.00420 0.00000 -0.01174
V3 0.01186 0.00000 -0.02765
V4 -0.00132 0.00000 -0.00219
V5 -0.00215 0.00453 -0.00371
V6 0.00219 0.00803 -0.00330
V7 -0.00123 0.00000 0.00720
V8 -0.00215 -0.00453 -0.00371
V9 0.00219 -0.00803 -0.00330
Sn1 0.00425 0.00060 -0.00003
Sn2 0.00022 -0.00112 0.00482
Sn3 0.00136 0.00000 -0.00476
Sn4 -0.00319 -0.00341 0.02723
Sn5 0.00106 -0.00107 -0.00325
Sn6 0.00022 0.00112 0.00482
Sn7 0.00035 -0.00112 -0.00531
Sn8 -0.00056 0.00000 -0.00259
Sn9 -0.00278 -0.00645 0.00058
Sn10 0.00425 -0.00060 -0.00003
Sn11 -0.01199 0.00000 0.01799
Sn12 0.00035 0.00112 -0.00531
Sn13 -0.00319 0.00341 0.02723
Sn14 0.00106 0.00107 -0.00325
Sn15 -0.00278 0.00645 0.00058

O33 moved by 0.00534 0.00000 -0.01402; energy -140510.950647
O1 0.01745 -0.02240 -0.00635
O2 0.00182 0.00093 -0.00406
O3 -0.00051 -0.00010 -0.00277
O4 -0.00083 -0.00374 -0.00585
O5 0.00869 0.00000 -0.00141
O6 -0.00896 0.00000 0.00266
O7 0.00049 0.01479 -0.01596
O8 -0.00253 0.00000 -0.00410
O9 -0.00028 -0.00038 0.00256
O10 -0.00087 -0.00085 -0.00242
O11 -0.00043 -0.00149 0.00131
O12 0.00026 0.00000 -0.00166
O13 0.00089 0.00000 0.00191
O14 0.00151 0.00000 -0.00389
O15 -0.00013 0.00000 -0.00163
O16 0.00051 0.00000 0.00013
O17 0.00045 0.00005 0.00276
O18 -0.00028 0.00002 0.00140
O19 -0.00185 0.00000 0.00178
O20 -0.00193 0.00084 -0.00300
O21 -0.00028 0.00038 0.00256
O22 -0.00087 0.00085 -0.00242
O23 -0.00043 0.00149 0.00131
O24 -0.00124 -0.00097 -0.00161
O25 0.01745 0.02240 -0.00635
O26 0.00182 -0.00093 -0.00406
O27 -0.00051 0.00010 -0.00277
O28 -0.00083 0.00374 -0.00585
O29 0.00045 -0.00005 0.00276
O30 -0.00028 -0.00002 0.00140
O31 0.00049 -0.01479 -0.01596
O32 -0.00193 -0.00084 -0.00300
O33 -0.02156 0.00000 0.09060
O34 0.00092 0.00000 -0.00876
O35 -0.02096 0.00000 -0.02602
O36 -0.00124 0.00097 -0.00161
Cl1 0.00214 0.00000 -0.00018
Cl2 0.00118 -0.00198 -0.00041
Cl3 0.00118 0.00198 -0.00041
V1 0.00121 0.00000 0.00690
V2 -0.00469 0.00000 0.01107
V3 -0.00954 0.00000 0.02822
V4 0.00195 0.00000 0.00189
V5 0.00269 -0.00462 0.00710
V6 -0.00422 -0.00654 0.00300
V7 0.00147 0.00000 -0.00380
V8 0.00269 0.00462 0.00710
V9 -0.00422 0.00654 0.00300
Sn1 0.00003 -0.00253 0.00158
Sn2 -0.00029 -0.00146 -0.00381
Sn3 -0.00082 0.00000 -0.00046
Sn4 0.00413 0.00370 -0.02678
Sn5 -0.00095 -0.00076 0.00541
Sn6 -0.00029 0.00146 -0.00381
Sn7 0.00234 0.00028 0.00489
Sn8 -0.00093 0.00000 0.00366
Sn9 0.00015 0.00851 0.00381
Sn10 0.00003 0.00253 0.00158
Sn11 0.01460 0.00000 -0.01854
Sn12 0.00234 -0.00028 0.00489
Sn13 0.00413 -0.00370 -0.02678
Sn14 -0.00095 0.00076 0.00541
Sn15 0.00015 -0.00851 0.00381

O34 moved by 0.01255 -0.00821 0.00007; energy -140510.950451
O1 0.00064 -0.00029 -0.00101
O2 0.00281 0.00002 -0.00174
O3 0.02495 -0.02341 -0.01956
O4 0.00551 -0.00361 0.00574
O5 0.00105 0.00010 -0.00089
O6 -0.00009 -0.00023 -0.00041
O7 -0.00046 -0.00087 0.00024
O8 -0.00037 -0.00169 0.00000
O9 0.00019 -0.00047 -0.00074
O10 -0.00170 -0.00730 -0.00020
O11 -0.00043 -0.00551 0.00489
O12 -0.00027 -0.00150 -0.00240
O13 0.00174 0.00015 -0.00256
O14 0.00001 0.00055 -0.00066
O15 0.00312 -0.00224 0.00130
O16 0.00121 -0.00147 0.00051
O17 0.00093 -0.00049 0.00031
O18 -0.00071 -0.00068 -0.00120
O19 -0.00023 0.00027 -0.00112
O20 -0.00112 -0.00443 0.01118
O21 -0.00018 0.00056 -0.00167
O22 -0.00125 -0.01134 0.00427
O23 -0.00154 -0.00277 -0.00361
O24 -0.00015 -0.00326 -0.00322
O25 -0.00002 0.00063 -0.00185
O26 0.00076 0.00001 -0.00035
O27 -0.00001 0.01141 -0.00559
O28 -0.00449 0.00240 -0.00308
O29 -0.00012 0.00046 -0.00004
O30 -0.00095 0.00074 -0.00163
O31 -0.00070 -0.00077 -0.00071
O32 -0.00725 -0.00028 -0.00276
O33 -0.00081 -0.00002 -0.00081
O34 -0.08473 0.08812 0.03879
O35 -0.00517 0.01117 -0.00017
O36 -0.00160 0.00060 -0.00059
Cl1 -0.00039 -0.00036 0.00079
Cl2 0.00868 -0.00350 -0.00592
Cl3 0.00059 0.00214 -0.00164
V1 0.03882 -0.01222 -0.03945
V2 -0.00093 0.00041 -0.00013
V3 0.00045 -0.00274 -0.00023
V4 -0.00055 0.00132 0.00028
V5 0.01780 -0.01440 0.00300
V6 -0.00356 0.00179 -0.00183
V7 0.00024 0.00016 0.00332
V8 0.02083 -0.03661 0.02143
V9 0.00054 -0.00130 0.00195
Sn1 0.00037 -0.00004 0.00506
Sn2 0.00084 -0.00148 0.00007
Sn3 0.00032 0.00818 -0.00125
Sn4 0.00069 -0.00007 0.00117
Sn5 -0.01082 0.00056 -0.00190
Sn6 -0.00032 0.00147 0.00209
Sn7 0.00555 0.00880 0.00214
Sn8 -0.00596 -0.00075 -0.00278
Sn9 -0.00814 0.00342 0.00142
Sn10 0.00163 -0.00079 0.00259
Sn11 0.00125 -0.00004 0.00149
Sn12 0.00612 0.00212 -0.00500
Sn13 0.00078 -0.00002 0.00204
Sn14 -0.00194 -0.00025 -0.00096
Sn15 -0.00148 -0.00039 0.00360

O34 moved by -0.01255 0.00821 -0.00007; energy -140510.950451
O1 -0.00132 -0.00003 -0.00084
O2 -0.00198 0.00053 0.00035
O3 -0.02560 0.02286 0.01705
O4 -0.00551 0.00425 -0.00691
O5 -0.00037 -0.00010 0.00133
O6 0.00048 0.00023 0.00082
O7 -0.00093 0.00105 -0.00005
O8 -0.00169 0.00170 -0.00141
O9 0.00013 -0.00074 -0.00084
O10 0.00003 0.00708 0.00102
O11 0.00211 0.00496 -0.00519
O12 -0.00409 0.00147 0.00518
O13 0.00063 -0.00017 -0.00006
O14 0.00079 -0.00056 -0.00228
O15 -0.00290 0.00224 -0.00179
O16 -0.00042 0.00145 0.00123
O17 -0.00075 -0.00027 0.00124
O18 -0.00014 -0.00085 0.00005
O19 -0.00037 -0.00028 -0.00021
O20 0.00084 0.00303 -0.01107
O21 0.00050 0.00064 0.00008
O22 -0.00038 0.01170 -0.00347
O23 0.00324 0.00324 0.00326
O24 -0.00165 0.00214 0.00223
O25 -0.00065 -0.00029 -0.00005
O26 0.00004 -0.00054 -0.00100
O27 -0.00137 -0.01148 0.00383
O28 0.00444 -0.00316 0.00184
O29 0.00029 0.00031 0.00161
O30 0.00010 0.00078 0.00047
O31 -0.00069 0.00059 0.00091
O32 0.00692 0.00179 0.00313
O33 -0.00052 0.00003 0.00044
O34 0.08523 -0.08654 -0.04348
O35 0.00413 -0.01124 -0.00091
O36 -0.00019 0.00048 -0.00036
Cl1 0.00000 0.00036 0.00044
Cl2 -0.00877 0.00100 0.00513
Cl3 -0.00051 0.00043 0.00069
V1 -0.03642 0.01271 0.03851
V2 0.00041 -0.00042 -0.00040
V3 0.00117 0.00270 0.00230
V4 0.00116 -0.00130 -0.00065
V5 -0.01721 0.01437 0.00030
V6 0.00145 -0.00033 0.00154
V7 0.00000 -0.00016 0.00002
V8 -0.02024 0.03515 -0.01646
V9 -0.00268 -0.00017 -0.00226
Sn1 0.00393 -0.00205 -0.00353
Sn2 -0.00091 -0.00110 0.00093
Sn3 0.00020 -0.00819 -0.00404
Sn4 0.00023 0.00035 -0.00042
Sn5 0.01095 -0.00244 0.00410
Sn6 0.00023 0.00111 -0.00109
Sn7 -0.00279 -0.00972 -0.00252
Sn8 0.00457 0.00079 0.00394
Sn9 0.00563 -0.00138 0.00298
Sn10 0.00267 0.00287 -0.00110
Sn11 0.00077 0.00005 -0.00197
Sn12 -0.00347 -0.00119 0.00466
Sn13 0.00014 -0.00026 -0.00128
Sn14 0.00216 0.00209 0.00317
Sn15 -0.00108 -0.00159 0.00083

O34 moved by -0.00534 0.00000 0.01402; energy -140510.948908
O1 -0.00025 -0.00114 0.00673
O2 -0.00230 0.00068 -0.00398
O3 -0.03259 0.02991 0.00174
O4 0.01147 -0.00225 0.00350
O5 -0.00553 0.00000 0.00776
O6 0.00233 0.00000 0.00454
O7 -0.00170 -0.00219 0.00461
O8 -0.00236 0.00000 -0.00473
O9 0.00052 -0.00187 0.00329
O10 -0.00173 -0.01139 -0.01778
O11 0.00067 -0.00935 0.00716
O12 -0.02622 0.00000 0.03284
O13 -0.00001 0.00000 0.00598
O14 0.00360 0.00000 -0.00581
O15 -0.00052 0.00000 -0.00525
O16 0.00031 0.00000 -0.00074
O17 0.00071 -0.00032 0.00514
O18 0.00180 -0.00226 0.00509
O19 -0.00188 0.00000 0.00571
O20 0.01316 -0.02265 0.01553
O21 0.00052 0.00187 0.00329
O22 -0.00173 0.01139 -0.01778
O23 0.00067 0.00935 0.00716
O24 -0.00274 0.00419 0.00252
O25 -0.00025 0.00114 0.00673
O26 -0.00230 -0.00068 -0.00398
O27 -0.03259 -0.02991 0.00174
O28 0.01147 0.00225 0.00350
O29 0.00071 0.00032 0.00514
O30 0.00180 0.00226 0.00509
O31 -0.00170 0.00219 0.00461
O32 0.01316 0.02265 0.01553
O33 -0.00039 0.00000 0.00746
O34 0.08061 0.00000 -0.31086
O35 0.00962 0.00000 0.04531
O36 -0.00274 -0.00419 0.00252
Cl1 0.00032 0.00000 0.00024
Cl2 -0.01034 0.00092 0.00537
Cl3 -0.01034 -0.00092 0.00537
V1 -0.03038 0.00000 0.14891
V2 0.00074 0.00000 0.00023
V3 -0.00683 0.00000 -0.00735
V4 0.00167 0.00000 -0.00325
V5 -0.00918 -0.01162 0.02405
V6 -0.00936 0.00070 -0.00882
V7 0.00052 0.00000 -0.01161
V8 -0.00918 0.01162 0.02405
V9 -0.00936 -0.00070 -0.00882
Sn1 0.00935 -0.01142 -0.00945
Sn2 0.00157 -0.00114 -0.00742
Sn3 0.00068 0.00000 -0.00196
Sn4 0.00011 0.00269 -0.01037
Sn5 0.01143 -0.00073 0.01502
Sn6 0.00157 0.00114 -0.00742
Sn7 -0.00035 -0.01857 0.01403
Sn8 0.00017 0.00000 0.01116
Sn9 0.00242 0.00532 -0.00614
Sn10 0.00935 0.01142 -0.00945
Sn11 0.00814 0.00000 -0.01821
Sn12 -0.00035 0.01857 0.01403
Sn13 0.00011 -0.00269 -0.01037
Sn14 0.01143 0.00073 0.01502
Sn15 0.00242 -0.00532 -0.00614

O34 moved by 0.00534 0.00000 -0.01402; energy -140510.948875
O1 -0.00043 0.00080 -0.00874
O2 0.00315 -0.00017 0.00271
O3 0.03193 -0.03051 -0.00312
O4 -0.01156 0.00310 -0.00482
O5 0.00641 0.00000 -0.00752
O6 -0.00194 0.00000 -0.00421
O7 0.00033 0.00241 -0.00451
O8 0.00035 0.00000 0.00340
O9 -0.00025 0.00067 -0.00498
O10 0.00002 0.01125 0.01857
O11 0.00101 0.00892 -0.00767
O12 0.02299 0.00000 -0.03137
O13 0.00239 0.00000 -0.00873
O14 -0.00290 0.00000 0.00294
O15 0.00092 0.00000 0.00488
O16 0.00046 0.00000 0.00250
O17 -0.00054 -0.00046 -0.00370
O18 -0.00273 0.00078 -0.00639
O19 0.00132 0.00000 -0.00716
O20 -0.01397 0.02183 -0.01541
O21 -0.00025 -0.00067 -0.00498
O22 0.00002 -0.01125 0.01857
O23 0.00101 -0.00892 -0.00767
O24 0.00097 -0.00538 -0.00351
O25 -0.00043 -0.00080 -0.00874
O26 0.00315 0.00017 0.00271
O27 0.03193 0.03051 -0.00312
O28 -0.01156 -0.00310 -0.00482
O29 -0.00054 0.00046 -0.00370
O30 -0.00273 -0.00078 -0.00639
O31 0.00033 -0.00241 -0.00451
O32 -0.01397 -0.02183 -0.01541
O33 -0.00095 0.00000 -0.00790
O34 -0.08698 0.00000 0.32457
O35 -0.01029 0.00000 -0.04552
O36 0.00097 0.00538 -0.00351
Cl1 -0.00070 0.00000 0.00098
Cl2 0.01039 -0.00341 -0.00626
Cl3 0.01039 0.00341 -0.00626
V1 0.03821 0.00000 -0.17032
V2 -0.00129 0.00000 -0.00080
V3 0.00845 0.00000 0.00961
V4 -0.00107 0.00000 0.00293
V5 0.01016 0.01324 -0.01879
V6 0.00739 0.00078 0.00873
V7 -0.00026 0.00000 0.01524
V8 0.01016 -0.01324 -0.01879
V9 0.00739 -0.00078 0.00873
Sn1 -0.00525 0.00969 0.01117
Sn2 -0.00166 -0.00142 0.00861
Sn3 -0.00020 0.00000 -0.00336
Sn4 0.00081 -0.00245 0.01133
Sn5 -0.01133 -0.00113 -0.01305
Sn6 -0.00166 0.00142 0.00861
Sn7 0.00298 0.01783 -0.01476
Sn8 -0.00182 0.00000 -0.01028
Sn9 -0.00494 -0.00333 0.01072
Sn10 -0.00525 -0.00969 0.01117
Sn11 -0.00608 0.00000 0.01785
Sn12 0.00298 -0.01783 -0.01476
Sn13 0.00081 0.00245 0.01133
Sn14 -0.01133 0.00113 -0.01305
Sn15 -0.00494 0.00333 0.01072

O35 moved by 0.01255 -0.00821 0.00007; energy -140510.949940
O1 0.00489 -0.00877 0.00697
O2 -0.00011 0.00076 -0.00091
O3 -0.00015 0.00145 -0.00177
O4 0.02874 -0.02781 -0.02114
O5 0.00045 0.00033 -0.00819
O6 0.00239 0.00023 0.00263
O7 -0.00164 -0.00045 0.00202
O8 -0.00143 -0.00093 -0.00128
O9 -0.00118 -0.00246 0.00064
O10 -0.00374 -0.00892 -0.00943
O11 -0.00106 -0.00715 0.00050
O12 -0.00183 0.00026 0.00175
O13 0.00187 -0.00039 -0.00130
O14 0.00042 -0.00008 0.00012
O15 0.00214 -0.00080 -0.00042
O16 0.00164 -0.00210 0.00052
O17 0.00018 -0.00020 0.00193
O18 0.00159 -0.00221 0.00076
O19 -0.00077 -0.00013 0.00050
O20 0.00029 -0.00111 0.00088
O21 -0.00122 0.00167 -0.00068
O22 0.00003 -0.00436 0.00210
O23 -0.00150 -0.00740 -0.00294
O24 -0.00089 -0.00028 0.00009
O25 0.00118 0.00763 0.00342
O26 -0.00005 -0.00073 -0.00008
O27 -0.00044 -0.00032 -0.00075
O28 -0.00499 0.01826 -0.00875
O29 0.00023 -0.00064 0.00075
O30 0.00088 0.00192 0.00072
O31 -0.00175 0.00081 0.00218
O32 0.00006 0.00200 0.00036
O33 -0.00323 0.00408 0.01722
O34 -0.00444 0.01126 0.00586
O35 -0.16450 0.09377 -0.00104
O36 -0.00081 0.00020 0.00013
Cl1 0.00335 -0.00029 -0.00110
Cl2 0.02265 -0.00707 0.00023
Cl3 0.00658 0.00498 0.00046
V1 0.00256 -0.00109 -0.00323
V2 0.00280 -0.00026 -0.00030
V3 0.06638 -0.01925 0.00544
V4 -0.00135 0.00037 -0.00186
V5 0.01737 -0.03117 0.01376
V6 -0.00066 0.00115 -0.00164
V7 -0.00070 0.00078 -0.00020
V8 0.02479 -0.02467 -0.00092
V9 -0.00004 -0.00111 -0.00114
Sn1 0.00040 -0.00344 0.00043
Sn2 0.00200 -0.00157 -0.00200
Sn3 -0.00128 0.00833 -0.00282
Sn4 0.00014 0.00372 -0.00825
Sn5 -0.00334 -0.00037 0.00503
Sn6 0.00032 0.00457 0.00135
Sn7 -0.00011 -0.00101 0.00370
Sn8 -0.00260 -0.00027 -0.00036
Sn9 -0.01196 0.01398 0.00312
Sn10 0.00003 0.00298 0.00059
Sn11 0.01940 -0.00898 -0.00316
Sn12 0.00168 0.00144 -0.00115
Sn13 0.00004 -0.00455 -0.00527
Sn14 -0.00055 0.00061 0.00203
Sn15 0.00082 -0.00519 0.00391

O35 moved by -0.01255 0.00821 -0.00007; energy -140510.949953
O1 -0.00550 0.00838 -0.00874
O2 0.00092 -0.00023 -0.00046
O3 -0.00106 -0.00150 -0.00004
O4 -0.02818 0.02791 0.01927
O5 0.00027 -0.00032 0.00849
O6 -0.00201 -0.00023 -0.00222
O7 0.00025 0.00065 -0.00184
O8 -0.00060 0.00093 -0.00010
O9 0.00147 0.00125 -0.00223
O10 0.00205 0.00874 0.01027
O11 0.00275 0.00667 -0.00094
O12 -0.00232 -0.00027 0.00084
O13 0.00053 0.00038 -0.00131
O14 0.00036 0.00008 -0.00305
O15 -0.00189 0.00079 -0.00005
O16 -0.00086 0.00205 0.00120
O17 0.00000 -0.00056 -0.00038
O18 -0.00244 0.00068 -0.00192
O19 0.00018 0.00013 -0.00182
O20 -0.00062 -0.00033 -0.00064
O21 0.00154 -0.00046 -0.00090
O22 -0.00177 0.00450 -0.00114
O23 0.00324 0.00794 0.00261
O24 -0.00090 -0.00084 -0.00104
O25 -0.00185 -0.00716 -0.00522
O26 0.00087 0.00019 -0.00127
O27 -0.00073 0.00036 -0.00111
O28 0.00471 -0.01892 0.00733
O29 -0.00006 0.00142 0.00084
O30 -0.00172 -0.00040 -0.00188
O31 0.00036 -0.00100 -0.00200
O32 -0.00040 -0.00057 -0.00011
O33 0.00170 -0.00400 -0.01761
O34 0.00499 -0.01131 -0.00868
O35 0.15735 -0.09391 0.00035
O36 -0.00099 0.00091 -0.00109
Cl1 -0.00369 0.00030 0.00230
Cl2 -0.02321 0.00477 -0.00132
Cl3 -0.00649 -0.00246 -0.00143
V1 0.00029 0.00112 0.00192
V2 -0.00332 0.00026 -0.00026
V3 -0.05851 0.01936 -0.00236
V4 0.00197 -0.00037 0.00148
V5 -0.01631 0.03207 -0.01133
V6 -0.00146 0.00032 0.00136
V7 0.00092 -0.00078 0.00355
V8 -0.02443 0.02400 0.00357
V9 -0.00209 -0.00036 0.00085
Sn1 0.00385 0.00142 0.00112
Sn2 -0.00206 -0.00104 0.00302
Sn3 0.00181 -0.00835 -0.00236
Sn4 0.00082 -0.00347 0.00895
Sn5 0.00348 -0.00149 -0.00276
Sn6 -0.00042 -0.00200 -0.00036
Sn7 0.00282 0.00014 -0.00415
Sn8 0.00112 0.00029 0.00147
Sn9 0.00954 -0.01184 0.00123
Sn10 0.00422 -0.00095 0.00095
Sn11 -0.01769 0.00897 0.00371
Sn12 0.00103 -0.00060 0.00071
Sn13 0.00090 0.00430 0.00599
Sn14 0.00069 0.00122 0.00014
Sn15 -0.00342 0.00319 0.00059

O35 moved by -0.00534 0.00000 0.01402; energy -140510.949787
O1 0.00009 -0.00068 -0.00764
O2 0.00024 -0.00066 -0.00069
O3 -0.00735 0.00177 0.00065
O4 -0.02608 0.01976 0.00562
O5 -0.00062 0.00000 0.01612
O6 0.00293 0.00000 0.00044
O7 -0.00057 -0.00174 0.00174
O8 0.00079 0.00000 0.00269
O9 -0.00016 -0.00106 -0.00250
O10 0.00065 0.01040 0.00819
O11 0.00151 0.00249 -0.00710
O12 -0.00709 0.00000 0.00750
O13 0.00001 0.00000 -0.00466
O14 0.00093 0.00000 -0.00337
O15 -0.00470 0.00000 0.00054
O16 -0.00129 0.00000 0.00202
O17 0.00026 -0.00159 -0.00051
O18 -0.00260 -0.00006 -0.00057
O19 0.00009 0.00000 -0.00103
O20 0.00245 -0.00295 0.00340
O21 -0.00016 0.00106 -0.00250
O22 0.00065 -0.01040 0.00819
O23 0.00151 -0.00249 -0.00710
O24 -0.00159 -0.00004 0.00061
O25 0.00009 0.00068 -0.00764
O26 0.00024 0.00066 -0.00069
O27 -0.00735 -0.00177 0.00065
O28 -0.02608 -0.01976 0.00562
O29 0.00026 0.00159 -0.00051
O30 -0.00260 0.00006 -0.00057
O31 -0.00057 0.00174 0.00174
O32 0.00245 0.00295 0.00340
O33 0.01639 0.00000 0.02418
O34 0.00225 0.00000 0.04047
O35 0.06958 0.00000 -0.19224
O36 -0.00159 0.00004 0.00061
Cl1 -0.00064 0.00000 0.00101
Cl2 -0.00005 0.00027 -0.00162
Cl3 -0.00005 -0.00027 -0.00162
V1 0.00891 0.00000 -0.02164
V2 -0.00479 0.00000 -0.00389
V3 -0.01147 0.00000 0.03105
V4 0.00115 0.00000 -0.00051
V5 -0.00737 -0.00995 0.03237
V6 -0.00339 0.00174 -0.00146
V7 0.00164 0.00000 0.00413
V8 -0.00737 0.00995 0.03237
V9 -0.00339 -0.00174 -0.00146
Sn1 0.00624 0.00125 -0.00238
Sn2 -0.00208 0.00131 0.00586
Sn3 0.00101 0.00000 -0.00011
Sn4 -0.00350 0.00508 0.00274
Sn5 0.00582 -0.00127 -0.00175
Sn6 -0.00208 -0.00131 0.00586
Sn7 0.00374 -0.00224 -0.00676
Sn8 0.00180 0.00000 0.00022
Sn9 0.00124 -0.00302 0.00962
Sn10 0.00624 -0.00125 -0.00238
Sn11 -0.01192 0.00000 0.02140
Sn12 0.00374 0.00224 -0.00676
Sn13 -0.00350 -0.00508 0.00274
Sn14 0.00582 0.00127 -0.00175
Sn15 0.00124 0.00302 0.00962

O35 moved by 0.00534 0.00000 -0.01402; energy -140510.949861
O1 -0.00081 0.00045 0.00562
O2 0.00058 0.00119 -0.00066
O3 0.00615 -0.00183 -0.00245
O4 0.02639 -0.01924 -0.00666
O5 0.00134 0.00000 -0.01571
O6 -0.00250 0.00000 -0.00003
O7 -0.00083 0.00192 -0.00155
O8 -0.00282 0.00000 -0.00406
O9 0.00053 -0.00012 0.00088
O10 -0.00232 -0.01077 -0.00722
O11 0.00025 -0.00290 0.00669
O12 0.00295 0.00000 -0.00491
O13 0.00239 0.00000 0.00199
O14 -0.00014 0.00000 0.00044
O15 0.00494 0.00000 -0.00100
O16 0.00207 0.00000 -0.00025
O17 -0.00008 0.00081 0.00211
O18 0.00172 -0.00144 -0.00061
O19 -0.00066 0.00000 -0.00033
O20 -0.00278 0.00154 -0.00315
O21 0.00053 0.00012 0.00088
O22 -0.00232 0.01077 -0.00722
O23 0.00025 0.00290 0.00669
O24 -0.00021 -0.00107 -0.00157
O25 -0.00081 -0.00045 0.00562
O26 0.00058 -0.00119 -0.00066
O27 0.00615 0.00183 -0.00245
O28 0.02639 0.01924 -0.00666
O29 -0.00008 -0.00081 0.00211
O30 0.00172 0.00144 -0.00061
O31 -0.00083 -0.00192 -0.00155
O32 -0.00278 -0.00154 -0.00315
O33 -0.01726 0.00000 -0.02390
O34 -0.00203 0.00000 -0.04408
O35 -0.06795 0.00000 0.18944
O36 -0.00021 0.00107 -0.00157
Cl1 0.00021 0.00000 0.00022
Cl2 0.00014 -0.00285 0.00068
Cl3 0.00014 0.00285 0.00068
V1 -0.00610 0.00000 0.02031
V2 0.00425 0.00000 0.00334
V3 0.01332 0.00000 -0.02872
V4 -0.00049 0.00000 0.00012
V5 0.00732 0.01172 -0.03092
V6 0.00125 -0.00026 0.00117
V7 -0.00143 0.00000 -0.00070
V8 0.00732 -0.01172 -0.03092
V9 0.00125 0.00026 0.00117
Sn1 -0.00195 -0.00328 0.00390
Sn2 0.00191 -0.00393 -0.00475
Sn3 -0.00049 0.00000 -0.00522
Sn4 0.00438 -0.00479 -0.00186
Sn5 -0.00564 -0.00057 0.00390
Sn6 0.00191 0.00393 -0.00475
Sn7 -0.00104 0.00137 0.00631
Sn8 -0.00325 0.00000 0.00085
Sn9 -0.00378 0.00492 -0.00518
Sn10 -0.00195 0.00328 0.00390
Sn11 0.01130 0.00000 -0.01720
Sn12 -0.00104 -0.00137 0.00631
Sn13 0.00438 0.00479 -0.00186
Sn14 -0.00564 0.00057 0.00390
Sn15 -0.00378 -0.00492 -0.00518

Cl1 moved by 0.01255 -0.00821 0.00007; energy -140510.950482
O1 0.00376 0.00691 -0.00737
O2 0.00040 0.00079 0.00044
O3 0.00134 0.00130 -0.00109
O4 0.01032 0.00848 0.00226
O5 0.00040 0.00003 -0.00011
O6 -0.00064 -0.00001 -0.00100
O7 -0.00060 0.00034 -0.00054
O8 -0.00206 0.00020 -0.00210
O9 0.00114 0.00070 -0.00041
O10 0.00333 0.00719 -0.00600
O11 0.01263 0.00934 0.00508
O12 -0.00161 -0.00004 0.00047
O13 0.00214 0.00011 -0.00033
O14 0.00037 0.00006 -0.00172
O15 0.00196 0.00034 -0.00109
O16 0.00459 0.00029 0.00119
O17 0.00006 0.00005 0.00093
O18 -0.00071 -0.00018 -0.00133
O19 -0.00012 0.00004 -0.00106
O20 -0.00056 -0.00143 -0.00102
O21 0.00213 -0.00051 0.00006
O22 0.00758 -0.00980 -0.01057
O23 0.02020 -0.01189 0.00725
O24 -0.00064 -0.00047 -0.00117
O25 0.00690 -0.00886 -0.00984
O26 0.00034 -0.00069 0.00120
O27 0.00252 -0.00164 -0.00129
O28 0.01349 -0.00985 0.00231
O29 -0.00001 0.00005 0.00191
O30 -0.00060 0.00020 -0.00129
O31 -0.00061 -0.00039 -0.00045
O32 -0.00052 0.00119 -0.00077
O33 0.00146 0.00005 -0.00142
O34 0.00004 -0.00036 -0.00124
O35 0.00293 -0.00031 0.00044
O36 -0.00066 0.00048 -0.00116
Cl1 -0.11338 0.03703 0.02673
Cl2 -0.00316 -0.01567 -0.00051
Cl3 -0.00212 -0.01443 0.00011
V1 0.00093 0.00022 -0.00001
V2 0.00064 -0.00004 0.00055
V3 -0.01222 0.00139 0.00458
V4 0.00078 -0.00014 0.00070
V5 -0.00319 0.00633 -0.00113
V6 -0.00055 0.00023 0.00058
V7 -0.00042 -0.00034 0.00174
V8 -0.00192 -0.00450 -0.00125
V9 -0.00074 -0.00019 0.00031
Sn1 0.00187 -0.00125 0.00140
Sn2 0.00260 -0.00155 -0.00037
Sn3 0.05743 0.00073 -0.02164
Sn4 -0.00037 -0.00081 0.00416
Sn5 -0.00016 -0.00278 -0.00098
Sn6 0.00287 0.00113 -0.00162
Sn7 0.00012 -0.00074 0.00461
Sn8 -0.00211 0.00012 0.00045
Sn9 -0.00756 -0.00540 0.00056
Sn10 0.00183 0.00143 0.00128
Sn11 0.00024 0.00021 0.00002
Sn12 -0.00028 0.00032 0.00619
Sn13 -0.00047 0.00093 0.00404
Sn14 -0.00062 0.00204 -0.00060
Sn15 -0.01077 0.00400 0.00095

Cl1 moved by -0.01255 0.00821 -0.00007; energy -140510.950503
O1 -0.00431 -0.00730 0.00550
O2 0.00040 -0.00025 -0.00173
O3 -0.00250 -0.00137 -0.00070
O4 -0.01044 -0.00787 -0.00356
O5 0.00034 -0.00003 0.00050
O6 0.00104 0.00001 0.00144
O7 -0.00085 -0.00020 0.00078
O8 0.00002 -0.00019 0.00072
O9 -0.00085 -0.00191 -0.00121
O10 -0.00514 -0.00745 0.00689
O11 -0.01091 -0.00974 -0.00544
O12 -0.00253 0.00003 0.00211
O13 0.00024 -0.00009 -0.00232
O14 0.00040 -0.00006 -0.00119
O15 -0.00168 -0.00033 0.00064
O16 -0.00382 -0.00027 0.00054
O17 0.00012 -0.00083 0.00053
O18 -0.00018 -0.00133 0.00015
O19 -0.00047 -0.00003 -0.00033
O20 0.00025 -0.00003 0.00125
O21 -0.00185 0.00175 -0.00165
O22 -0.00915 0.00990 0.01118
O23 -0.01801 0.01209 -0.00746
O24 -0.00112 -0.00068 0.00022
O25 -0.00768 0.00938 0.00823
O26 0.00046 0.00014 -0.00252
O27 -0.00367 0.00167 -0.00051
O28 -0.01391 0.00929 -0.00368
O29 0.00019 0.00074 -0.00044
O30 -0.00028 0.00132 0.00012
O31 -0.00085 0.00024 0.00070
O32 0.00023 0.00025 0.00102
O33 -0.00284 -0.00008 0.00109
O34 0.00041 0.00035 -0.00182
O35 -0.00403 0.00028 -0.00134
O36 -0.00111 0.00067 0.00021
Cl1 0.10865 -0.03739 -0.02434
Cl2 0.00309 0.01293 -0.00044
Cl3 0.00233 0.01723 -0.00105
V1 0.00184 -0.00020 -0.00121
V2 -0.00116 0.00005 -0.00107
V3 0.01353 -0.00137 -0.00237
V4 -0.00025 0.00013 -0.00109
V5 0.00378 -0.00646 0.00447
V6 -0.00148 0.00127 -0.00089
V7 0.00064 0.00032 0.00164
V8 0.00245 0.00470 0.00461
V9 -0.00129 -0.00131 -0.00063
Sn1 0.00237 -0.00073 0.00013
Sn2 -0.00266 -0.00098 0.00147
Sn3 -0.05208 -0.00028 0.01483
Sn4 0.00128 0.00108 -0.00343
Sn5 0.00029 0.00092 0.00314
Sn6 -0.00287 0.00139 0.00274
Sn7 0.00258 -0.00013 -0.00508
Sn8 0.00062 -0.00012 0.00064
Sn9 0.00496 0.00747 0.00389
Sn10 0.00242 0.00056 0.00026
Sn11 0.00184 -0.00022 -0.00048
Sn12 0.00297 0.00053 -0.00658
Sn13 0.00138 -0.00118 -0.00335
Sn14 0.00075 -0.00017 0.00278
Sn15 0.00810 -0.00612 0.00352

Cl1 moved by -0.00534 0.00000 0.01402; energy -140510.950856
O1 -0.00755 -0.00871 0.00702
O2 0.00020 0.00110 0.00075
O3 -0.00127 -0.00076 -0.00014
O4 -0.00660 -0.00434 -0.00325
O5 0.00054 0.00000 0.00054
O6 0.00063 0.00000 0.00114
O7 -0.00103 0.00016 0.00106
O8 -0.00035 0.00000 0.00065
O9 0.00080 -0.00098 -0.00059
O10 -0.00982 -0.01025 0.00898
O11 -0.00492 -0.00486 -0.00449
O12 -0.00233 0.00000 0.00249
O13 0.00101 0.00000 -0.00218
O14 0.00055 0.00000 -0.00150
O15 -0.00250 0.00000 0.00039
O16 -0.00298 0.00000 0.00030
O17 -0.00015 0.00041 0.00270
O18 0.00018 -0.00125 0.00037
O19 -0.00059 0.00000 0.00024
O20 0.00078 -0.00012 0.00154
O21 0.00080 0.00098 -0.00059
O22 -0.00982 0.01025 0.00898
O23 -0.00492 0.00486 -0.00449
O24 -0.00142 -0.00043 0.00061
O25 -0.00755 0.00871 0.00702
O26 0.00020 -0.00110 0.00075
O27 -0.00127 0.00076 -0.00014
O28 -0.00660 0.00434 -0.00325
O29 -0.00015 -0.00041 0.00270
O30 0.00018 0.00125 0.00037
O31 -0.00103 -0.00016 0.00106
O32 0.00078 0.00012 0.00154
O33 -0.00302 0.00000 0.00060
O34 0.00051 0.00000 -0.00194
O35 -0.00392 0.00000 -0.00116
O36 -0.00142 0.00043 0.00061
Cl1 0.07474 0.00000 -0.04100
Cl2 0.00154 -0.00104 -0.00336
Cl3 0.00154 0.00104 -0.00336
V1 0.00090 0.00000 -0.00166
V2 -0.00045 0.00000 -0.00168
V3 0.00973 0.00000 -0.00192
V4 0.00063 0.00000 -0.00146
V5 0.00296 -0.00471 0.00595
V6 -0.00180 0.00048 -0.00145
V7 -0.00041 0.00000 0.00072
V8 0.00296 0.00471 0.00595
V9 -0.00180 -0.00048 -0.00145
Sn1 0.00208 -0.00156 -0.00077
Sn2 -0.00106 -0.00365 0.00233
Sn3 -0.03785 0.00000 0.01309
Sn4 0.00115 0.00014 -0.00332
Sn5 0.00136 -0.00201 0.00498
Sn6 -0.00106 0.00365 0.00233
Sn7 0.00292 -0.00098 -0.00630
Sn8 0.00071 0.00000 0.00089
Sn9 0.00280 0.00555 0.00438
Sn10 0.00208 0.00156 -0.00077
Sn11 0.00215 0.00000 -0.00056
Sn12 0.00292 0.00098 -0.00630
Sn13 0.00115 -0.00014 -0.00332
Sn14 0.00136 0.00201 0.00498
Sn15 0.00280 -0.00555 0.00438

Cl1 moved by 0.00534 0.00000 -0.01402; energy -140510.950835
O1 0.00668 0.00813 -0.00874
O2 0.00061 -0.00056 -0.00206
O3 0.00008 0.00071 -0.00167
O4 0.00662 0.00510 0.00199
O5 0.00021 0.00000 -0.00016
O6 -0.00023 0.00000 -0.00073
O7 -0.00042 -0.00001 -0.00082
O8 -0.00170 0.00000 -0.00202
O9 -0.00047 -0.00025 -0.00103
O10 0.00832 0.01024 -0.00824
O11 0.00650 0.00429 0.00407
O12 -0.00181 0.00000 0.00008
O13 0.00137 0.00000 -0.00051
O14 0.00022 0.00000 -0.00141
O15 0.00279 0.00000 -0.00084
O16 0.00375 0.00000 0.00146
O17 0.00033 -0.00118 -0.00121
O18 -0.00106 -0.00026 -0.00155
O19 0.00002 0.00000 -0.00164
O20 -0.00108 -0.00134 -0.00131
O21 -0.00047 0.00025 -0.00103
O22 0.00832 -0.01024 -0.00824
O23 0.00650 -0.00429 0.00407
O24 -0.00035 -0.00071 -0.00156
O25 0.00668 -0.00813 -0.00874
O26 0.00061 0.00056 -0.00206
O27 0.00008 -0.00071 -0.00167
O28 0.00662 -0.00510 0.00199
O29 0.00033 0.00118 -0.00121
O30 -0.00106 0.00026 -0.00155
O31 -0.00042 0.00001 -0.00082
O32 -0.00108 0.00134 -0.00131
O33 0.00166 0.00000 -0.00096
O34 -0.00006 0.00000 -0.00107
O35 0.00285 0.00000 0.00026
O36 -0.00035 0.00071 -0.00156
Cl1 -0.07721 0.00000 0.04255
Cl2 -0.00147 -0.00134 0.00243
Cl3 -0.00147 0.00134 0.00243
V1 0.00191 0.00000 0.00040
V2 -0.00007 0.00000 0.00116
V3 -0.00832 0.00000 0.00408
V4 -0.00009 0.00000 0.00108
V5 -0.00247 0.00455 -0.00271
V6 -0.00024 0.00103 0.00113
V7 0.00061 0.00000 0.00270
V8 -0.00247 -0.00455 -0.00271
V9 -0.00024 -0.00103 0.00113
Sn1 0.00218 -0.00043 0.00232
Sn2 0.00100 0.00110 -0.00118
Sn3 0.04112 0.00000 -0.01869
Sn4 -0.00025 0.00011 0.00405
Sn5 -0.00128 0.00010 -0.00295
Sn6 0.00100 -0.00110 -0.00118
Sn7 -0.00022 0.00013 0.00589
Sn8 -0.00219 0.00000 0.00017
Sn9 -0.00536 -0.00349 0.00012
Sn10 0.00218 0.00043 0.00232
Sn11 -0.00009 0.00000 0.00014
Sn12 -0.00022 -0.00013 0.00589
Sn13 -0.00025 -0.00011 0.00405
Sn14 -0.00128 -0.00010 -0.00295
Sn15 -0.00536 0.00349 0.00012

Cl2 moved by 0.01255 -0.00821 0.00007; energy -140510.950577
O1 0.00817 -0.01027 -0.01334
O2 0.00052 -0.00028 0.00106
O3 0.00112 -0.00128 -0.00043
O4 0.01755 -0.01014 0.00243
O5 0.00025 -0.00039 0.00147
O6 -0.00019 -0.00098 -0.00091
O7 -0.00051 -0.00008 -0.00058
O8 -0.00131 0.00053 -0.00143
O9 0.00188 0.00005 -0.00191
O10 -0.00028 -0.00008 0.00156
O11 0.00440 -0.00019 -0.00016
O12 -0.00134 -0.00030 -0.00018
O13 0.00547 0.00751 -0.00873
O14 0.00037 0.00057 -0.00113
O15 0.00111 0.00126 -0.00003
O16 0.01327 0.01132 0.00401
O17 0.00013 -0.00037 0.00051
O18 -0.00141 -0.00039 -0.00197
O19 0.00074 0.00029 -0.00235
O20 -0.00133 -0.00037 -0.00124
O21 0.00207 0.00221 -0.00087
O22 0.00422 0.00728 -0.00621
O23 0.00875 0.00827 0.00296
O24 -0.00062 -0.00063 -0.00104
O25 -0.00020 -0.00005 0.00064
O26 0.00070 -0.00008 -0.00128
O27 0.00075 0.00009 -0.00203
O28 0.00932 -0.00111 0.00309
O29 0.00005 0.00089 0.00134
O30 -0.00099 0.00129 -0.00147
O31 -0.00036 -0.00001 -0.00053
O32 -0.00076 -0.00026 -0.00074
O33 0.00315 -0.00234 -0.00016
O34 0.00599 -0.00697 -0.01003
O35 0.01760 -0.01380 0.00538
O36 -0.00071 0.00084 -0.00122
Cl1 -0.00332 -0.01428 0.00066
Cl2 -0.09917 0.03645 0.02215
Cl3 -0.00254 -0.01472 -0.00037
V1 -0.00056 0.00141 0.00564
V2 -0.00043 0.00050 0.00014
V3 -0.00358 0.00727 -0.00138
V4 0.00057 -0.00045 0.00043
V5 0.00578 0.00505 -0.00308
V6 -0.00041 0.00079 0.00097
V7 -0.00195 -0.00081 0.00734
V8 -0.00616 0.00400 0.00188
V9 -0.00102 -0.00136 0.00070
Sn1 0.00209 -0.00011 0.00139
Sn2 -0.00165 -0.00124 0.00093
Sn3 -0.00542 -0.00667 -0.00453
Sn4 -0.00139 0.00044 0.00642
Sn5 0.00164 -0.00101 0.00089
Sn6 0.00056 -0.00016 -0.00146
Sn7 0.00082 -0.00029 -0.00039
Sn8 0.00061 -0.00086 0.00026
Sn9 0.01793 0.00174 -0.00632
Sn10 0.00288 0.00058 0.00199
Sn11 0.00111 0.00171 -0.00444
Sn12 0.00044 -0.00065 0.00371
Sn13 0.00007 -0.00019 0.00054
Sn14 -0.00121 0.00082 0.00184
Sn15 -0.00324 -0.00995 -0.00042

Cl2 moved by -0.01255 0.00821 -0.00007; energy -140510.950547
O1 -0.00893 0.01009 0.01174
O2 0.00030 0.00080 -0.00240
O3 -0.00225 0.00117 -0.00138
O4 -0.01803 0.01120 -0.00381
O5 0.00048 0.00040 -0.00109
O6 0.00059 0.00099 0.00132
O7 -0.00087 0.00027 0.00075
O8 -0.00072 -0.00052 0.00006
O9 -0.00159 -0.00126 0.00031
O10 -0.00140 -0.00013 -0.00067
O11 -0.00265 -0.00034 -0.00019
O12 -0.00279 0.00030 0.00271
O13 -0.00298 -0.00752 0.00604
O14 0.00039 -0.00056 -0.00176
O15 -0.00081 -0.00125 -0.00043
O16 -0.01250 -0.01145 -0.00231
O17 0.00005 -0.00041 0.00103
O18 0.00054 -0.00113 0.00078
O19 -0.00130 -0.00029 0.00099
O20 0.00096 -0.00104 0.00146
O21 -0.00178 -0.00100 -0.00074
O22 -0.00601 -0.00705 0.00711
O23 -0.00703 -0.00767 -0.00327
O24 -0.00117 -0.00049 0.00008
O25 -0.00045 0.00040 -0.00250
O26 0.00012 -0.00044 -0.00007
O27 -0.00191 -0.00001 0.00020
O28 -0.00912 0.00041 -0.00424
O29 0.00013 -0.00012 0.00018
O30 0.00011 0.00023 0.00028
O31 -0.00102 -0.00017 0.00069
O32 0.00039 0.00166 0.00096
O33 -0.00454 0.00236 -0.00022
O34 -0.00537 0.00689 0.00668
O35 -0.01812 0.01348 -0.00620
O36 -0.00108 0.00028 0.00025
Cl1 0.00306 0.01447 0.00057
Cl2 0.10008 -0.03889 -0.02378
Cl3 0.00249 0.01708 -0.00059
V1 0.00332 -0.00140 -0.00671
V2 -0.00011 -0.00050 -0.00071
V3 0.00510 -0.00728 0.00342
V4 0.00003 0.00045 -0.00081
V5 -0.00343 -0.00504 0.00574
V6 -0.00169 0.00071 -0.00123
V7 0.00219 0.00082 -0.00391
V8 0.00677 -0.00388 0.00149
V9 -0.00108 -0.00013 -0.00094
Sn1 0.00216 -0.00186 0.00016
Sn2 0.00160 -0.00134 0.00010
Sn3 0.00603 0.00668 -0.00070
Sn4 0.00232 -0.00015 -0.00564
Sn5 -0.00156 -0.00076 0.00121
Sn6 -0.00061 0.00277 0.00251
Sn7 0.00187 -0.00054 -0.00006
Sn8 -0.00209 0.00082 0.00078
Sn9 -0.02352 0.00007 0.01190
Sn10 0.00137 0.00139 -0.00043
Sn11 0.00099 -0.00176 0.00404
Sn12 0.00226 0.00147 -0.00416
Sn13 0.00087 -0.00009 0.00025
Sn14 0.00132 0.00102 0.00034
Sn15 0.00059 0.00782 0.00480

Cl2 moved by 0.01255 0.00821 0.00007; energy -140510.950558
O1 0.00424 -0.00777 -0.00882
O2 0.00063 -0.00038 0.00003
O3 0.00032 -0.00131 -0.00057
O4 0.01239 -0.00830 0.00164
O5 0.00031 -0.00039 0.00078
O6 -0.00017 -0.00075 -0.00071
O7 -0.00052 -0.00012 -0.00054
O8 -0.00123 0.00063 -0.00149
O9 0.00187 -0.00044 -0.00180
O10 -0.00030 0.00009 0.00156
O11 0.00466 -0.00033 -0.00025
O12 -0.00138 -0.00026 -0.00017
O13 0.00898 0.00905 -0.01258
O14 0.00031 0.00040 -0.00014
O15 0.00199 0.00125 0.00004
O16 0.01888 0.01302 0.00507
O17 0.00015 -0.00046 0.00061
O18 -0.00137 -0.00068 -0.00189
O19 0.00090 0.00027 -0.00251
O20 -0.00131 -0.00049 -0.00121
O21 0.00311 0.00252 -0.00093
O22 0.00784 0.00979 -0.00955
O23 0.01301 0.00937 0.00309
O24 -0.00064 -0.00066 -0.00103
O25 -0.00020 0.00047 0.00057
O26 0.00069 -0.00021 -0.00118
O27 0.00087 -0.00020 -0.00192
O28 0.00986 -0.00188 0.00337
O29 0.00003 0.00083 0.00199
O30 -0.00094 0.00140 -0.00151
O31 -0.00039 0.00005 -0.00048
O32 -0.00086 -0.00015 -0.00074
O33 0.00153 -0.00185 0.00003
O34 0.00386 -0.00550 -0.00816
O35 0.01104 -0.01152 0.00478
O36 -0.00074 0.00081 -0.00114
Cl1 -0.00245 0.01587 0.00121
Cl2 -0.09915 -0.03899 0.02301
Cl3 -0.00293 0.01789 -0.00006
V1 -0.00029 0.00128 0.00518
V2 -0.00032 0.00036 0.00026
V3 -0.00214 0.00635 -0.00164
V4 0.00037 -0.00046 0.00018
V5 0.00560 0.00385 -0.00370
V6 -0.00044 0.00112 0.00090
V7 -0.00255 -0.00055 0.00853
V8 -0.00387 0.00446 0.00149
V9 -0.00105 -0.00152 0.00056
Sn1 0.00222 -0.00029 0.00154
Sn2 -0.00166 -0.00132 0.00082
Sn3 -0.00801 -0.00620 -0.00436
Sn4 -0.00101 0.00059 0.00525
Sn5 0.00134 -0.00030 0.00068
Sn6 -0.00001 0.00031 -0.00163
Sn7 0.00083 -0.00019 -0.00036
Sn8 0.00077 0.00003 0.00033
Sn9 0.01838 -0.00025 -0.00659
Sn10 0.00281 0.00079 0.00190
Sn11 0.00206 0.00166 -0.00421
Sn12 0.00028 -0.00050 0.00423
Sn13 0.00011 -0.00032 0.00059
Sn14 -0.00126 0.00070 0.00172
Sn15 -0.00505 -0.01068 -0.00008

Cl2 moved by -0.01255 -0.00821 -0.00007; energy -140510.950567
O1 -0.00479 0.00745 0.00692
O2 0.00018 0.00090 -0.00134
O3 -0.00146 0.00124 -0.00124
O4 -0.01248 0.00919 -0.00294
O5 0.00042 0.00039 -0.00041
O6 0.00056 0.00074 0.00110
O7 -0.00086 0.00031 0.00071
O8 -0.00081 -0.00062 0.00010
O9 -0.00158 -0.00074 0.00020
O10 -0.00139 -0.00026 -0.00067
O11 -0.00292 -0.00017 -0.00010
O12 -0.00275 0.00026 0.00271
O13 -0.00671 -0.00921 0.01021
O14 0.00046 -0.00039 -0.00277
O15 -0.00167 -0.00121 -0.00051
O16 -0.01858 -0.01333 -0.00349
O17 0.00003 -0.00031 0.00093
O18 0.00050 -0.00082 0.00070
O19 -0.00149 -0.00027 0.00117
O20 0.00095 -0.00094 0.00143
O21 -0.00284 -0.00134 -0.00066
O22 -0.00937 -0.00939 0.01016
O23 -0.01097 -0.00870 -0.00333
O24 -0.00115 -0.00045 0.00007
O25 -0.00045 -0.00016 -0.00243
O26 0.00013 -0.00032 -0.00017
O27 -0.00203 0.00026 0.00009
O28 -0.00962 0.00108 -0.00449
O29 0.00015 -0.00006 -0.00046
O30 0.00007 0.00011 0.00034
O31 -0.00099 -0.00024 0.00064
O32 0.00051 0.00157 0.00096
O33 -0.00291 0.00184 -0.00042
O34 -0.00340 0.00552 0.00502
O35 -0.01207 0.01137 -0.00568
O36 -0.00105 0.00031 0.00018
Cl1 0.00193 -0.01565 0.00000
Cl2 0.10012 0.03637 -0.02440
Cl3 0.00316 -0.01552 -0.00089
V1 0.00307 -0.00125 -0.00634
V2 -0.00021 -0.00036 -0.00082
V3 0.00371 -0.00628 0.00366
V4 0.00025 0.00046 -0.00055
V5 -0.00334 -0.00402 0.00635
V6 -0.00166 0.00036 -0.00116
V7 0.00282 0.00054 -0.00520
V8 0.00440 -0.00440 0.00187
V9 -0.00105 0.00004 -0.00082
Sn1 0.00202 -0.00170 0.00001
Sn2 0.00160 -0.00125 0.00020
Sn3 0.00870 0.00613 -0.00091
Sn4 0.00193 -0.00033 -0.00442
Sn5 -0.00121 -0.00150 0.00144
Sn6 -0.00002 0.00231 0.00265
Sn7 0.00186 -0.00068 -0.00008
Sn8 -0.00229 -0.00009 0.00069
Sn9 -0.02384 0.00254 0.01214
Sn10 0.00144 0.00120 -0.00034
Sn11 0.00004 -0.00171 0.00381
Sn12 0.00241 0.00135 -0.00460
Sn13 0.00083 0.00007 0.00021
Sn14 0.00137 0.00113 0.00046
Sn15 0.00234 0.00865 0.00447

Cl2 moved by -0.00534 0.00000 0.01402; energy -140510.950866
O1 -0.00965 0.00998 0.00994
O2 -0.00005 -0.00055 0.00138
O3 0.00004 0.00023 -0.00093
O4 -0.00741 0.00517 -0.00345
O5 0.00016 -0.00064 0.00175
O6 0.00116 0.00092 0.00162
O7 -0.00120 -0.00001 0.00113
O8 -0.00036 -0.00058 0.00029
O9 -0.00254 -0.00103 -0.00016
O10 -0.00089 -0.00035 -0.00054
O11 -0.00242 -0.00034 -0.00024
O12 -0.00297 0.00002 0.00300
O13 -0.00743 -0.00949 0.00847
O14 0.00007 0.00086 0.00083
O15 0.00080 -0.00009 -0.00003
O16 -0.00673 -0.00614 -0.00236
O17 0.00019 -0.00035 0.00064
O18 0.00030 -0.00081 0.00070
O19 -0.00172 -0.00007 0.00144
O20 0.00055 -0.00122 0.00129
O21 -0.00076 0.00012 -0.00017
O22 -0.00892 -0.00806 0.00760
O23 -0.00345 -0.00416 -0.00282
O24 -0.00089 -0.00045 0.00036
O25 -0.00012 0.00023 -0.00235
O26 0.00031 -0.00036 -0.00054
O27 -0.00258 0.00015 -0.00033
O28 -0.00791 0.00037 -0.00322
O29 -0.00004 0.00110 0.00185
O30 0.00026 0.00011 0.00042
O31 -0.00089 -0.00006 0.00111
O32 0.00066 0.00156 0.00115
O33 -0.00102 0.00113 0.00005
O34 -0.00541 0.00627 0.00592
O35 -0.00591 0.00551 -0.00364
O36 -0.00124 0.00057 0.00045
Cl1 0.00126 0.00014 -0.00230
Cl2 0.06931 -0.00074 -0.04039
Cl3 0.00153 0.00095 -0.00385
V1 0.00325 -0.00028 -0.00662
V2 -0.00046 0.00037 -0.00137
V3 0.00320 -0.00589 0.00511
V4 -0.00052 -0.00030 -0.00139
V5 -0.00107 -0.00317 0.00497
V6 -0.00068 0.00066 -0.00171
V7 0.00260 -0.00031 -0.00508
V8 0.00358 -0.00284 0.00280
V9 -0.00115 -0.00109 -0.00160
Sn1 0.00163 -0.00071 -0.00068
Sn2 0.00185 -0.00149 0.00048
Sn3 0.00437 0.00508 -0.00049
Sn4 0.00208 0.00068 -0.00562
Sn5 0.00019 0.00047 0.00390
Sn6 0.00091 -0.00044 0.00390
Sn7 0.00087 -0.00048 -0.00052
Sn8 -0.00066 -0.00190 0.00281
Sn9 -0.02160 0.00142 0.01229
Sn10 0.00218 0.00117 -0.00097
Sn11 0.00091 0.00165 0.00347
Sn12 0.00231 0.00063 -0.00412
Sn13 -0.00027 -0.00030 -0.00050
Sn14 0.00140 0.00100 0.00067
Sn15 0.00097 0.00619 0.00618

Cl2 moved by 0.00534 0.00000 -0.01402; energy -140510.950894
O1 0.00877 -0.01004 -0.01163
O2 0.00088 0.00108 -0.00269
O3 -0.00124 -0.00030 -0.00086
O4 0.00746 -0.00438 0.00216
O5 0.00058 0.00064 -0.00136
O6 -0.00077 -0.00091 -0.00120
O7 -0.00023 0.00017 -0.00092
O8 -0.00168 0.00058 -0.00166
O9 0.00284 -0.00018 -0.00146
O10 -0.00081 0.00013 0.00145
O11 0.00418 -0.00016 -0.00018
O12 -0.00116 -0.00002 -0.00046
O13 0.00961 0.00926 -0.01094
O14 0.00070 -0.00086 -0.00375
O15 -0.00054 0.00010 -0.00042
O16 0.00763 0.00616 0.00407
O17 -0.00001 -0.00042 0.00085
O18 -0.00118 -0.00069 -0.00190
O19 0.00114 0.00007 -0.00282
O20 -0.00089 -0.00022 -0.00106
O21 0.00108 0.00108 -0.00144
O22 0.00744 0.00848 -0.00683
O23 0.00510 0.00464 0.00242
O24 -0.00088 -0.00069 -0.00131
O25 -0.00053 0.00010 0.00044
O26 0.00051 -0.00018 -0.00076
O27 0.00141 -0.00008 -0.00147
O28 0.00804 -0.00114 0.00201
O29 0.00022 -0.00032 -0.00035
O30 -0.00115 0.00139 -0.00161
O31 -0.00054 -0.00010 -0.00089
O32 -0.00099 -0.00011 -0.00092
O33 -0.00031 -0.00111 -0.00045
O34 0.00607 -0.00641 -0.00908
O35 0.00474 -0.00542 0.00272
O36 -0.00054 0.00057 -0.00140
Cl1 -0.00167 -0.00033 0.00352
Cl2 -0.06810 -0.00200 0.03906
Cl3 -0.00144 0.00182 0.00292
V1 -0.00049 0.00028 0.00548
V2 -0.00006 -0.00036 0.00084
V3 -0.00158 0.00592 -0.00296
V4 0.00108 0.00030 0.00102
V5 0.00246 0.00306 -0.00190
V6 -0.00138 0.00084 0.00140
V7 -0.00237 0.00030 0.00844
V8 -0.00311 0.00294 0.00045
V9 -0.00091 -0.00041 0.00129
Sn1 0.00261 -0.00127 0.00222
Sn2 -0.00193 -0.00109 0.00060
Sn3 -0.00380 -0.00509 -0.00484
Sn4 -0.00117 -0.00041 0.00639
Sn5 -0.00010 -0.00223 -0.00185
Sn6 -0.00093 0.00307 -0.00273
Sn7 0.00184 -0.00038 0.00007
Sn8 -0.00087 0.00184 -0.00182
Sn9 0.01697 0.00061 -0.00743
Sn10 0.00207 0.00081 0.00252
Sn11 0.00118 -0.00173 -0.00373
Sn12 0.00040 0.00023 0.00370
Sn13 0.00118 0.00005 0.00128
Sn14 -0.00127 0.00083 0.00147
Sn15 -0.00358 -0.00826 -0.00168

V1 moved by 0.01255 -0.00821 0.00007; energy -140510.949000
O1 -0.00048 -0.00049 -0.00076
O2 -0.01586 0.00573 0.00380
O3 0.03294 -0.03469 0.00271
O4 0.00002 -0.00071 -0.00753
O5 -0.00706 0.00105 0.00423
O6 0.00085 0.00162 0.00048
O7 -0.00143 0.01048 -0.00794
O8 -0.00225 0.00841 -0.00189
O9 -0.00029 -0.00067 -0.00146
O10 0.00668 0.00428 -0.00729
O11 0.00084 -0.00177 0.00108
O12 0.01783 -0.01369 -0.01072
O13 0.00142 -0.00004 -0.00044
O14 -0.00716 -0.00507 -0.00287
O15 -0.00237 0.00670 -0.00186
O16 0.00004 0.00120 0.00136
O17 -0.00847 0.00051 -0.00280
O18 0.00385 -0.00343 0.00437
O19 0.00396 -0.00355 -0.00791
O20 0.04235 -0.02992 0.01005
O21 -0.00028 -0.00009 -0.00088
O22 0.00166 0.00892 0.00591
O23 0.00092 0.00171 0.00357
O24 -0.00269 0.01237 0.00975
O25 -0.00009 -0.00008 0.00079
O26 -0.00456 -0.00373 -0.00266
O27 0.04627 -0.01733 0.00983
O28 0.00372 -0.00040 0.00105
O29 0.00132 -0.00169 -0.00053
O30 0.00324 0.00201 0.00494
O31 -0.00042 0.00172 -0.00120
O32 0.04611 -0.02108 0.01397
O33 -0.00137 0.00044 -0.00030
O34 0.03769 -0.01243 -0.01716
O35 0.00060 -0.00110 0.00671
O36 0.00913 0.00188 -0.00565
Cl1 -0.00063 0.00021 -0.00002
Cl2 -0.00267 -0.00102 0.00036
Cl3 -0.00090 0.00116 0.00067
V1 -0.24771 0.19948 0.00262
V2 0.00851 -0.00541 0.00102
V3 -0.00089 0.00278 0.00064
V4 0.00545 -0.00716 0.00024
V5 -0.00707 -0.01221 -0.01515
V6 0.03505 -0.00742 0.03554
V7 -0.00670 0.00100 0.00383
V8 -0.01267 0.01524 0.00643
V9 0.00157 0.00748 0.00178
Sn1 0.02059 -0.01937 -0.02598
Sn2 0.00114 -0.00116 0.00081
Sn3 0.00100 -0.00668 -0.00345
Sn4 -0.00351 0.00134 0.00409
Sn5 0.05266 -0.00810 0.01391
Sn6 0.00162 0.00124 -0.00031
Sn7 -0.03981 -0.05334 -0.01110
Sn8 0.01387 0.00242 -0.00234
Sn9 0.00067 -0.00132 0.00201
Sn10 0.00886 0.02370 -0.00984
Sn11 0.00356 -0.00005 -0.00488
Sn12 -0.04128 -0.05363 -0.00961
Sn13 -0.00182 -0.00197 -0.00099
Sn14 0.00581 0.00734 0.00674
Sn15 -0.00138 -0.00161 0.00020

V1 moved by -0.01255 0.00821 -0.00007; energy -140510.948915
O1 -0.00019 0.00014 -0.00112
O2 0.01648 -0.00521 -0.00511
O3 -0.02932 0.02859 -0.00269
O4 -0.00001 0.00143 0.00622
O5 0.00776 -0.00109 -0.00377
O6 -0.00043 -0.00160 -0.00005
O7 0.00002 -0.01027 0.00817
O8 0.00018 -0.00842 0.00047
O9 0.00059 -0.00052 -0.00011
O10 -0.00824 -0.00451 0.00800
O11 0.00087 0.00122 -0.00137
O12 -0.02208 0.01411 0.01278
O13 0.00096 0.00004 -0.00216
O14 0.00796 0.00514 -0.00006
O15 0.00267 -0.00663 0.00135
O16 0.00075 -0.00118 0.00037
O17 0.00860 -0.00132 0.00438
O18 -0.00473 0.00192 -0.00555
O19 -0.00452 0.00361 0.00662
O20 -0.04788 0.03531 -0.01309
O21 0.00059 0.00131 -0.00069
O22 -0.00340 -0.00859 -0.00513
O23 0.00081 -0.00116 -0.00386
O24 0.00089 -0.01327 -0.01054
O25 -0.00057 0.00041 -0.00264
O26 0.00538 0.00313 0.00122
O27 -0.04781 0.01741 -0.01171
O28 -0.00366 -0.00034 -0.00218
O29 -0.00116 0.00243 0.00205
O30 -0.00408 -0.00049 -0.00609
O31 -0.00093 -0.00192 0.00131
O32 -0.04612 0.02259 -0.01342
O33 0.00004 -0.00046 -0.00004
O34 -0.03728 0.01251 0.01395
O35 -0.00159 0.00110 -0.00744
O36 -0.01093 -0.00068 0.00461
Cl1 0.00024 -0.00021 0.00122
Cl2 0.00264 -0.00155 -0.00127
Cl3 0.00092 0.00141 -0.00158
V1 0.25082 -0.20084 -0.00147
V2 -0.00899 0.00545 -0.00159
V3 0.00244 -0.00272 0.00140
V4 -0.00476 0.00703 -0.00066
V5 0.00747 0.01174 0.01812
V6 -0.03741 0.00902 -0.03603
V7 0.00695 -0.00101 -0.00050
V8 0.01297 -0.01472 -0.00326
V9 -0.00359 -0.00911 -0.00198
Sn1 -0.01622 0.01719 0.02701
Sn2 -0.00119 -0.00142 0.00013
Sn3 -0.00045 0.00665 -0.00179
Sn4 0.00446 -0.00105 -0.00339
Sn5 -0.05154 0.00603 -0.01133
Sn6 -0.00167 0.00134 0.00130
Sn7 0.04162 0.05175 0.01054
Sn8 -0.01536 -0.00247 0.00355
Sn9 -0.00320 0.00333 0.00239
Sn10 -0.00451 -0.02153 0.01132
Sn11 -0.00146 0.00005 0.00430
Sn12 0.04445 0.05503 0.00948
Sn13 0.00270 0.00169 0.00177
Sn14 -0.00577 -0.00535 -0.00451
Sn15 -0.00118 -0.00046 0.00416

V1 moved by -0.00534 0.00000 0.01402; energy -140510.948585
O1 -0.00067 0.00140 -0.01105
O2 0.01025 -0.00599 0.00909
O3 -0.01182 0.00482 0.02420
O4 -0.01109 0.00529 -0.00664
O5 0.02140 0.00000 -0.01788
O6 -0.00174 0.00000 -0.00471
O7 0.00000 0.00058 -0.00185
O8 0.00238 0.00000 0.00694
O9 -0.00489 0.00228 -0.00767
O10 -0.00110 0.01240 0.01202
O11 0.00168 0.00596 -0.00917
O12 0.00152 0.00000 0.01861
O13 0.00249 0.00000 -0.01199
O14 -0.00149 0.00000 0.00418
O15 0.00239 0.00000 0.00717
O16 -0.00044 0.00000 0.00067
O17 0.00191 -0.00209 -0.00491
O18 -0.00721 0.00645 -0.01603
O19 -0.00333 0.00000 -0.00997
O20 -0.00277 -0.00716 0.02945
O21 -0.00489 -0.00228 -0.00767
O22 -0.00110 -0.01240 0.01202
O23 0.00168 -0.00596 -0.00917
O24 -0.00101 -0.01219 0.00378
O25 -0.00067 -0.00140 -0.01105
O26 0.01025 0.00599 0.00909
O27 -0.01182 -0.00482 0.02420
O28 -0.01109 -0.00529 -0.00664
O29 0.00191 0.00209 -0.00491
O30 -0.00721 -0.00645 -0.01603
O31 0.00000 -0.00058 -0.00185
O32 -0.00277 0.00716 0.02945
O33 -0.00184 0.00000 -0.00824
O34 -0.06340 0.00000 0.15896
O35 -0.00370 0.00000 -0.02558
O36 -0.00101 0.01219 0.00378
Cl1 0.00062 0.00000 0.00009
Cl2 0.00752 -0.00172 -0.00443
Cl3 0.00752 0.00172 -0.00443
V1 0.11316 0.00000 -0.35239
V2 -0.00952 0.00000 -0.00469
V3 0.00713 0.00000 0.01277
V4 -0.00416 0.00000 0.00381
V5 0.01039 0.05387 0.04984
V6 0.00613 -0.00102 0.00170
V7 0.00633 0.00000 0.02692
V8 0.01039 -0.05387 0.04984
V9 0.00613 0.00102 0.00170
Sn1 -0.03157 0.05037 0.03179
Sn2 0.00065 -0.00088 0.01173
Sn3 0.00079 0.00000 0.00117
Sn4 0.00410 -0.00670 0.01356
Sn5 0.00042 0.00174 -0.01567
Sn6 0.00065 0.00088 0.01173
Sn7 0.00536 0.00531 -0.03129
Sn8 -0.01004 0.00000 -0.01116
Sn9 -0.00350 -0.00363 0.01386
Sn10 -0.03157 -0.05037 0.03179
Sn11 -0.00413 0.00000 0.02064
Sn12 0.00536 -0.00531 -0.03129
Sn13 0.00410 0.00670 0.01356
Sn14 0.00042 -0.00174 -0.01567
Sn15 -0.00350 0.00363 0.01386

V1 moved by 0.00534 0.00000 -0.01402; energy -140510.948700
O1 0.00001 -0.00176 0.00917
O2 -0.00959 0.00664 -0.01046
O3 0.01008 -0.00400 -0.02585
O4 0.01111 -0.00451 0.00544
O5 -0.02067 0.00000 0.01826
O6 0.00213 0.00000 0.00511
O7 -0.00134 -0.00033 0.00197
O8 -0.00444 0.00000 -0.00839
O9 0.00527 -0.00351 0.00610
O10 -0.00062 -0.01269 -0.01111
O11 0.00004 -0.00642 0.00879
O12 -0.00180 0.00000 -0.02227
O13 -0.00011 0.00000 0.00939
O14 0.00216 0.00000 -0.00712
O15 -0.00206 0.00000 -0.00765
O16 0.00126 0.00000 0.00110
O17 -0.00180 0.00137 0.00647
O18 0.00639 -0.00804 0.01499
O19 0.00286 0.00000 0.00870
O20 0.00251 0.00539 -0.02842
O21 0.00527 0.00351 0.00610
O22 -0.00062 0.01269 -0.01111
O23 0.00004 0.00642 0.00879
O24 -0.00075 0.01117 -0.00486
O25 0.00001 0.00176 0.00917
O26 -0.00959 -0.00664 -0.01046
O27 0.01008 0.00400 -0.02585
O28 0.01111 0.00451 0.00544
O29 -0.00180 -0.00137 0.00647
O30 0.00639 0.00804 0.01499
O31 -0.00134 0.00033 0.00197
O32 0.00251 -0.00539 -0.02842
O33 0.00054 0.00000 0.00786
O34 0.05733 0.00000 -0.14056
O35 0.00272 0.00000 0.02463
O36 -0.00075 -0.01117 -0.00486
Cl1 -0.00103 0.00000 0.00114
Cl2 -0.00740 -0.00086 0.00347
Cl3 -0.00740 0.00086 0.00347
V1 -0.10781 0.00000 0.33386
V2 0.00913 0.00000 0.00414
V3 -0.00552 0.00000 -0.01067
V4 0.00486 0.00000 -0.00417
V5 -0.00986 -0.05351 -0.04601
V6 -0.00810 0.00233 -0.00174
V7 -0.00621 0.00000 -0.02376
V8 -0.00986 0.05351 -0.04601
V9 -0.00810 -0.00233 -0.00174
Sn1 0.03656 -0.05333 -0.03094
Sn2 -0.00076 -0.00171 -0.01073
Sn3 -0.00028 0.00000 -0.00653
Sn4 -0.00327 0.00707 -0.01278
Sn5 -0.00045 -0.00359 0.01787
Sn6 -0.00076 0.00171 -0.01073
Sn7 -0.00286 -0.00563 0.03100
Sn8 0.00859 0.00000 0.01217
Sn9 0.00091 0.00566 -0.00945
Sn10 0.03656 0.05333 -0.03094
Sn11 0.00616 0.00000 -0.02110
Sn12 -0.00286 0.00563 0.03100
Sn13 -0.00327 -0.00707 -0.01278
Sn14 -0.00045 0.00359 0.01787
Sn15 0.00091 -0.00566 -0.00945

V2 moved by 0.01255 -0.00821 0.00007; energy -140510.949055
O1 -0.00077 -0.00037 0.00066
O2 0.01614 -0.02662 0.00750
O3 -0.00148 -0.00111 -0.00091
O4 -0.00053 0.00002 -0.00009
O5 0.03110 -0.01644 0.01222
O6 -0.00503 -0.00819 0.00310
O7 0.03773 -0.03588 -0.02097
O8 0.03758 -0.01344 0.03403
O9 0.00284 0.00885 0.00738
O10 -0.00188 -0.00418 -0.00580
O11 0.00142 -0.00044 -0.00071
O12 -0.01404 0.00022 0.00964
O13 0.00032 0.00161 -0.00084
O14 0.00196 0.00742 -0.00250
O15 -0.01069 -0.00027 -0.00418
O16 -0.00039 0.00029 0.00035
O17 0.00836 -0.00115 0.00269
O18 -0.00977 0.00743 -0.00079
O19 -0.00175 0.00714 0.00057
O20 -0.00615 0.01048 -0.00807
O21 -0.00002 0.00469 -0.00289
O22 -0.00179 0.00289 -0.00503
O23 0.00115 0.00074 -0.00201
O24 -0.00184 -0.00760 0.00159
O25 -0.00058 -0.00095 -0.00069
O26 0.02960 -0.03414 -0.00458
O27 -0.00614 0.00196 0.00012
O28 -0.00128 -0.00043 0.00069
O29 -0.00564 0.00940 -0.00085
O30 -0.00386 0.00088 -0.00357
O31 0.03350 0.00288 -0.01464
O32 0.00388 -0.00085 0.00495
O33 0.00313 -0.00794 0.00498
O34 -0.00048 0.00055 -0.00102
O35 0.00253 -0.00027 -0.00337
O36 -0.01599 0.00508 0.00189
Cl1 0.00072 -0.00003 0.00080
Cl2 -0.00034 -0.00113 -0.00097
Cl3 0.00019 0.00127 -0.00040
V1 0.01016 -0.00584 -0.00545
V2 -0.25060 0.17269 -0.01989
V3 0.00032 0.00103 -0.00091
V4 0.00969 0.00078 -0.00124
V5 0.00138 -0.00246 0.00377
V6 -0.02759 -0.04565 0.01587
V7 0.00434 -0.01042 0.00036
V8 0.00042 0.00305 0.00374
V9 -0.00711 -0.03349 -0.00274
Sn1 0.02312 0.03282 -0.00280
Sn2 -0.00555 -0.00119 -0.00284
Sn3 0.00054 -0.00068 0.00250
Sn4 0.02580 -0.00362 -0.04052
Sn5 0.00051 0.00009 -0.00379
Sn6 0.00020 -0.00006 0.00326
Sn7 0.01445 0.02357 0.00444
Sn8 0.00311 -0.00087 0.00225
Sn9 -0.00012 0.00057 0.00025
Sn10 0.05797 -0.03393 0.01154
Sn11 -0.00615 0.00112 0.01307
Sn12 0.02755 -0.02112 0.02280
Sn13 -0.00678 0.01269 0.00613
Sn14 0.00380 0.00036 -0.02040
Sn15 -0.00124 -0.00183 0.00226

V2 moved by -0.01255 0.00821 -0.00007; energy -140510.949028
O1 0.00010 0.00000 -0.00255
O2 -0.01572 0.02687 -0.00826
O3 0.00027 0.00111 -0.00090
O4 0.00046 0.00080 -0.00113
O5 -0.03237 0.01724 -0.01409
O6 0.00538 0.00798 -0.00267
O7 -0.03806 0.03329 0.01900
O8 -0.03810 0.01470 -0.03255
O9 -0.00251 -0.00990 -0.00882
O10 0.00021 0.00400 0.00674
O11 0.00035 -0.00008 0.00035
O12 0.00991 -0.00013 -0.00696
O13 0.00205 -0.00157 -0.00178
O14 -0.00120 -0.00735 -0.00043
O15 0.01108 0.00009 0.00377
O16 0.00120 -0.00029 0.00141
O17 -0.00799 0.00047 -0.00111
O18 0.00879 -0.00880 -0.00035
O19 0.00114 -0.00694 -0.00189
O20 0.00573 -0.01161 0.00808
O21 0.00036 -0.00336 0.00121
O22 0.00015 -0.00276 0.00587
O23 0.00062 -0.00021 0.00161
O24 0.00017 0.00644 -0.00268
O25 -0.00008 0.00129 -0.00126
O26 -0.03200 0.03766 0.00509
O27 0.00496 -0.00188 -0.00197
O28 0.00123 -0.00039 -0.00197
O29 0.00569 -0.00866 0.00242
O30 0.00310 0.00080 0.00233
O31 -0.03513 -0.00183 0.01503
O32 -0.00414 0.00245 -0.00455
O33 -0.00438 0.00777 -0.00534
O34 0.00083 -0.00049 -0.00215
O35 -0.00355 0.00027 0.00247
O36 0.01393 -0.00397 -0.00292
Cl1 -0.00111 0.00003 0.00043
Cl2 0.00040 -0.00143 0.00005
Cl3 -0.00013 0.00129 -0.00054
V1 -0.00731 0.00553 0.00424
V2 0.25411 -0.17658 0.01798
V3 0.00130 -0.00102 0.00301
V4 -0.00902 -0.00065 0.00091
V5 -0.00093 0.00240 -0.00039
V6 0.02480 0.04614 -0.01553
V7 -0.00409 0.01013 0.00297
V8 0.00005 -0.00301 -0.00039
V9 0.00540 0.03175 0.00223
Sn1 -0.01886 -0.03504 0.00474
Sn2 0.00536 -0.00141 0.00373
Sn3 -0.00002 0.00069 -0.00778
Sn4 -0.02424 0.00398 0.04015
Sn5 -0.00027 -0.00193 0.00564
Sn6 -0.00025 0.00263 -0.00224
Sn7 -0.01181 -0.02455 -0.00518
Sn8 -0.00461 0.00086 -0.00115
Sn9 -0.00245 0.00144 0.00413
Sn10 -0.05454 0.03634 -0.01022
Sn11 0.00816 -0.00110 -0.01349
Sn12 -0.02469 0.02208 -0.02263
Sn13 0.00730 -0.01287 -0.00469
Sn14 -0.00367 0.00148 0.02281
Sn15 -0.00136 -0.00019 0.00220

V2 moved by -0.00534 0.00000 0.01402; energy -140510.949379
O1 0.00067 -0.00108 -0.00421
O2 -0.01335 -0.00863 0.02795
O3 0.00107 -0.00062 -0.00102
O4 -0.00019 0.00001 -0.00278
O5 0.00091 0.00000 0.02744
O6 0.00869 0.00000 -0.00078
O7 -0.03955 0.02870 0.04906
O8 0.02479 0.00000 0.05212
O9 -0.00424 -0.00337 -0.00561
O10 -0.00151 -0.00243 -0.00393
O11 -0.00044 -0.00039 -0.00118
O12 -0.00177 0.00000 0.00887
O13 0.00177 0.00000 -0.00420
O14 -0.00290 0.00000 0.00227
O15 -0.01051 0.00000 -0.00365
O16 -0.00073 0.00000 -0.00030
O17 -0.00299 -0.00163 0.00144
O18 0.00054 -0.00182 -0.00169
O19 -0.00007 0.00000 -0.00093
O20 0.00188 0.00120 0.00568
O21 -0.00424 0.00337 -0.00561
O22 -0.00151 0.00243 -0.00393
O23 -0.00044 0.00039 -0.00118
O24 0.00092 0.00042 0.00600
O25 0.00067 0.00108 -0.00421
O26 -0.01335 0.00863 0.02795
O27 0.00107 0.00062 -0.00102
O28 -0.00019 -0.00001 -0.00278
O29 -0.00299 0.00163 0.00144
O30 0.00054 0.00182 -0.00169
O31 -0.03955 -0.02870 0.04906
O32 0.00188 -0.00120 0.00568
O33 -0.00237 0.00000 -0.01366
O34 0.00061 0.00000 -0.00122
O35 -0.00181 0.00000 -0.00286
O36 0.00092 -0.00042 0.00600
Cl1 0.00031 0.00000 -0.00056
Cl2 0.00063 -0.00123 -0.00128
Cl3 0.00063 0.00123 -0.00128
V1 -0.00081 0.00000 -0.00255
V2 0.08551 0.00000 -0.24687
V3 -0.00040 0.00000 0.00756
V4 -0.00352 0.00000 -0.00667
V5 0.00046 -0.00223 0.00346
V6 0.01399 0.01118 -0.02163
V7 0.00020 0.00000 0.00617
V8 0.00046 0.00223 0.00346
V9 0.01399 -0.01118 -0.02163
Sn1 -0.00661 0.00381 -0.02452
Sn2 0.00416 -0.00007 0.00510
Sn3 0.00143 0.00000 0.00130
Sn4 -0.01699 0.01256 0.02536
Sn5 -0.00749 -0.00846 0.02089
Sn6 0.00416 0.00007 0.00510
Sn7 0.01404 0.01681 -0.00005
Sn8 0.00244 0.00000 0.00062
Sn9 -0.00059 0.00149 0.00597
Sn10 -0.00661 -0.00381 -0.02452
Sn11 0.00934 0.00000 0.01189
Sn12 0.01404 -0.01681 -0.00005
Sn13 -0.01699 -0.01256 0.02536
Sn14 -0.00749 0.00846 0.02089
Sn15 -0.00059 -0.00149 0.00597

V2 moved by 0.00534 0.00000 -0.01402; energy -140510.949379
O1 -0.00136 0.00078 0.00227
O2 0.01306 0.00725 -0.02864
O3 -0.00219 0.00057 -0.00075
O4 0.00012 0.00080 0.00151
O5 -0.00062 0.00000 -0.02733
O6 -0.00839 0.00000 0.00109
O7 0.03992 -0.03164 -0.05037
O8 -0.02507 0.00000 -0.05225
O9 0.00449 0.00220 0.00395
O10 -0.00017 0.00226 0.00485
O11 0.00219 -0.00014 0.00080
O12 -0.00242 0.00000 -0.00612
O13 0.00062 0.00000 0.00149
O14 0.00372 0.00000 -0.00523
O15 0.01090 0.00000 0.00325
O16 0.00153 0.00000 0.00204
O17 0.00319 0.00084 0.00009
O18 -0.00143 0.00030 0.00043
O19 -0.00041 0.00000 -0.00050
O20 -0.00220 -0.00260 -0.00538
O21 0.00449 -0.00220 0.00395
O22 -0.00017 -0.00226 0.00485
O23 0.00219 0.00014 0.00080
O24 -0.00275 -0.00156 -0.00699
O25 -0.00136 -0.00078 0.00227
O26 0.01306 -0.00725 -0.02864
O27 -0.00219 -0.00057 -0.00075
O28 0.00012 -0.00080 0.00151
O29 0.00319 -0.00084 0.00009
O30 -0.00143 -0.00030 0.00043
O31 0.03992 0.03164 -0.05037
O32 -0.00220 0.00260 -0.00538
O33 0.00099 0.00000 0.01352
O34 -0.00023 0.00000 -0.00193
O35 0.00079 0.00000 0.00191
O36 -0.00275 0.00156 -0.00699
Cl1 -0.00072 0.00000 0.00176
Cl2 -0.00056 -0.00134 0.00034
Cl3 -0.00056 0.00134 0.00034
V1 0.00363 0.00000 0.00119
V2 -0.08924 0.00000 0.24664
V3 0.00206 0.00000 -0.00552
V4 0.00420 0.00000 0.00637
V5 0.00001 0.00219 -0.00009
V6 -0.01623 -0.00945 0.02146
V7 0.00006 0.00000 -0.00263
V8 0.00001 -0.00219 -0.00009
V9 -0.01623 0.00945 0.02146
Sn1 0.01107 -0.00556 0.02607
Sn2 -0.00421 -0.00251 -0.00404
Sn3 -0.00086 0.00000 -0.00651
Sn4 0.01827 -0.01272 -0.02458
Sn5 0.00746 0.00638 -0.01857
Sn6 -0.00421 0.00251 -0.00404
Sn7 -0.01124 -0.01759 -0.00052
Sn8 -0.00392 0.00000 0.00043
Sn9 -0.00201 0.00048 -0.00150
Sn10 0.01107 0.00556 0.02607
Sn11 -0.00751 0.00000 -0.01234
Sn12 -0.01124 0.01759 -0.00052
Sn13 0.01827 0.01272 -0.02458
Sn14 0.00746 -0.00638 -0.01857
Sn15 -0.00201 -0.00048 -0.00150

V3 moved by 0.01255 -0.00821 0.00007; energy -140510.949411
O1 0.03776 -0.05504 0.02153
O2 0.00033 -0.00008 0.00064
O3 0.00007 -0.00178 0.00166
O4 0.03070 -0.02370 0.00330
O5 -0.00076 0.00012 0.00298
O6 0.00230 -0.00532 -0.00259
O7 -0.00035 -0.00224 0.00125
O8 -0.00072 0.00024 -0.00038
O9 0.00686 0.00483 -0.00471
O10 -0.00338 -0.00526 0.00476
O11 0.00191 -0.00131 -0.00107
O12 -0.00184 -0.00010 0.00007
O13 0.00115 0.00711 -0.00148
O14 0.00017 0.00028 -0.00213
O15 -0.00051 0.00082 -0.00026
O16 -0.00029 0.00590 0.00138
O17 0.00030 -0.00099 -0.00032
O18 -0.00272 0.00387 -0.00575
O19 0.00056 0.00102 -0.00236
O20 -0.00082 -0.00027 -0.00046
O21 -0.00135 0.00416 -0.00032
O22 -0.00531 0.00799 -0.00048
O23 -0.00714 0.01160 -0.00054
O24 -0.00069 -0.00077 -0.00084
O25 0.01500 -0.01297 0.00554
O26 0.00021 -0.00013 -0.00225
O27 -0.00082 0.00036 -0.00382
O28 0.01992 -0.00997 0.00437
O29 -0.00023 0.00092 0.00016
O30 -0.00116 0.00258 -0.00006
O31 -0.00077 0.00102 0.00149
O32 0.00000 -0.00038 -0.00014
O33 0.01343 -0.01590 0.01503
O34 -0.00010 -0.00270 -0.00850
O35 0.05866 -0.01928 0.01175
O36 -0.00073 0.00078 -0.00157
Cl1 -0.01280 0.00137 0.00368
Cl2 -0.00809 0.00030 0.00206
Cl3 0.00089 0.00067 -0.00146
V1 -0.00027 0.00273 0.00444
V2 -0.00073 0.00102 -0.00155
V3 -0.18153 0.19320 -0.07150
V4 0.00134 -0.00051 0.00124
V5 0.03268 -0.02268 0.02835
V6 -0.00077 0.00135 0.00101
V7 -0.00049 -0.00646 0.00453
V8 -0.00909 0.02715 0.01527
V9 -0.00089 -0.00215 0.00046
Sn1 0.00232 0.00037 0.00031
Sn2 -0.00359 0.00238 0.00342
Sn3 0.02409 -0.00824 -0.00745
Sn4 -0.01596 0.00776 0.02847
Sn5 0.00178 -0.00227 -0.00519
Sn6 0.00698 -0.00171 0.00162
Sn7 0.00104 -0.00092 -0.00317
Sn8 -0.00020 -0.00088 0.00070
Sn9 -0.00654 -0.04689 -0.01264
Sn10 0.00488 0.00001 0.00341
Sn11 0.02508 -0.00003 -0.02165
Sn12 0.00197 -0.00089 0.00070
Sn13 -0.00536 -0.00403 -0.01273
Sn14 -0.00536 0.00315 0.00672
Sn15 -0.01104 -0.03926 -0.00496

V3 moved by -0.01255 0.00821 -0.00007; energy -140510.949371
O1 -0.03688 0.05089 -0.02090
O2 0.00048 0.00062 -0.00194
O3 -0.00124 0.00172 -0.00348
O4 -0.03079 0.02366 -0.00492
O5 0.00147 -0.00011 -0.00261
O6 -0.00189 0.00523 0.00300
O7 -0.00106 0.00238 -0.00103
O8 -0.00131 -0.00024 -0.00099
O9 -0.00650 -0.00597 0.00308
O10 0.00164 0.00501 -0.00385
O11 -0.00024 0.00079 0.00072
O12 -0.00229 0.00010 0.00250
O13 0.00124 -0.00704 -0.00116
O14 0.00060 -0.00028 -0.00078
O15 0.00078 -0.00083 -0.00019
O16 0.00106 -0.00592 0.00035
O17 -0.00012 0.00021 0.00182
O18 0.00184 -0.00535 0.00454
O19 -0.00115 -0.00101 0.00098
O20 0.00050 -0.00116 0.00070
O21 0.00156 -0.00289 -0.00128
O22 0.00361 -0.00783 0.00139
O23 0.00884 -0.01113 0.00018
O24 -0.00109 -0.00037 -0.00011
O25 -0.01578 0.01314 -0.00739
O26 0.00060 -0.00041 0.00095
O27 -0.00034 -0.00031 0.00196
O28 -0.02033 0.01017 -0.00689
O29 0.00041 -0.00015 0.00133
O30 0.00030 -0.00100 -0.00105
O31 -0.00066 -0.00117 -0.00124
O32 -0.00032 0.00181 0.00039
O33 -0.01548 0.01579 -0.01492
O34 0.00058 0.00272 0.00539
O35 -0.06621 0.01923 -0.01396
O36 -0.00105 0.00035 0.00061
Cl1 0.01293 -0.00139 -0.00263
Cl2 0.00814 -0.00283 -0.00299
Cl3 -0.00079 0.00189 0.00049
V1 0.00308 -0.00272 -0.00565
V2 0.00021 -0.00101 0.00098
V3 0.18933 -0.18885 0.07376
V4 -0.00077 0.00051 -0.00161
V5 -0.03246 0.02293 -0.02549
V6 -0.00130 0.00015 -0.00131
V7 0.00074 0.00637 -0.00115
V8 0.00976 -0.02714 -0.01192
V9 -0.00117 0.00064 -0.00076
Sn1 0.00191 -0.00235 0.00121
Sn2 0.00348 -0.00493 -0.00238
Sn3 -0.02332 0.00822 0.00217
Sn4 0.01668 -0.00737 -0.02744
Sn5 -0.00169 0.00041 0.00737
Sn6 -0.00699 0.00428 -0.00052
Sn7 0.00167 0.00008 0.00272
Sn8 -0.00129 0.00088 0.00038
Sn9 0.00363 0.04836 0.01684
Sn10 -0.00062 0.00197 -0.00185
Sn11 -0.02326 -0.00004 0.02158
Sn12 0.00075 0.00172 -0.00115
Sn13 0.00637 0.00371 0.01316
Sn14 0.00545 -0.00128 -0.00456
Sn15 0.00876 0.03713 0.00955

V3 moved by -0.00534 0.00000 0.01402; energy -140510.950272
O1 0.00304 -0.00423 0.03914
O2 0.00128 0.00015 -0.00397
O3 0.00065 0.00008 -0.00423
O4 -0.00388 0.00829 0.03500
O5 0.00264 0.00000 -0.00063
O6 -0.00807 0.00000 -0.00706
O7 0.00152 0.00405 -0.00706
O8 -0.00185 0.00000 -0.00397
O9 0.00472 0.00438 -0.00056
O10 -0.00018 0.00166 -0.00447
O11 0.00174 0.00096 0.00798
O12 -0.00044 0.00000 -0.00273
O13 0.00209 0.00000 0.00233
O14 0.00019 0.00000 -0.00312
O15 0.00210 0.00000 -0.00187
O16 0.00169 0.00000 0.00142
O17 -0.00026 -0.00045 0.00293
O18 -0.00156 0.00097 -0.00255
O19 0.00039 0.00000 -0.00237
O20 -0.00202 0.00005 -0.00302
O21 0.00472 -0.00438 -0.00056
O22 -0.00018 -0.00166 -0.00447
O23 0.00174 -0.00096 0.00798
O24 -0.00069 -0.00140 -0.00304
O25 0.00304 0.00423 0.03914
O26 0.00128 -0.00015 -0.00397
O27 0.00065 -0.00008 -0.00423
O28 -0.00388 -0.00829 0.03500
O29 -0.00026 0.00045 0.00293
O30 -0.00156 -0.00097 -0.00255
O31 0.00152 -0.00405 -0.00706
O32 -0.00202 -0.00005 -0.00302
O33 0.01960 0.00000 -0.02335
O34 -0.00099 0.00000 -0.00744
O35 -0.02280 0.00000 0.02584
O36 -0.00069 0.00140 -0.00304
Cl1 0.00937 0.00000 -0.00232
Cl2 -0.00128 -0.00194 0.00217
Cl3 -0.00128 0.00194 0.00217
V1 0.00164 0.00000 0.00873
V2 -0.00234 0.00000 0.00600
V3 0.00006 0.00000 -0.15505
V4 0.00451 0.00000 0.00421
V5 0.02051 0.00238 0.00182
V6 -0.00224 -0.00139 0.00303
V7 0.00029 0.00000 0.00311
V8 0.02051 -0.00238 0.00182
V9 -0.00224 0.00139 0.00303
Sn1 0.00317 -0.00093 0.00406
Sn2 -0.00190 -0.00319 -0.00639
Sn3 -0.01530 0.00000 0.00254
Sn4 0.00959 -0.02705 0.03028
Sn5 -0.00439 0.00231 0.01188
Sn6 -0.00190 0.00319 -0.00639
Sn7 0.00087 0.00069 0.00714
Sn8 -0.00253 0.00000 0.00343
Sn9 -0.00804 0.00382 -0.03103
Sn10 0.00317 0.00093 0.00406
Sn11 -0.03158 0.00000 -0.00591
Sn12 0.00087 -0.00069 0.00714
Sn13 0.00959 0.02705 0.03028
Sn14 -0.00439 -0.00231 0.01188
Sn15 -0.00804 -0.00382 -0.03103

V3 moved by 0.00534 0.00000 -0.01402; energy -140510.950230
O1 -0.00367 0.00362 -0.04079
O2 -0.00047 0.00038 0.00269
O3 -0.00181 -0.00014 0.00242
O4 0.00343 -0.00939 -0.03809
O5 -0.00191 0.00000 0.00105
O6 0.00842 0.00000 0.00743
O7 -0.00295 -0.00389 0.00728
O8 -0.00019 0.00000 0.00258
O9 -0.00444 -0.00559 -0.00106
O10 -0.00151 -0.00186 0.00533
O11 0.00002 -0.00147 -0.00836
O12 -0.00369 0.00000 0.00530
O13 0.00029 0.00000 -0.00497
O14 0.00057 0.00000 0.00020
O15 -0.00181 0.00000 0.00142
O16 -0.00089 0.00000 0.00031
O17 0.00043 -0.00033 -0.00144
O18 0.00068 -0.00250 0.00140
O19 -0.00098 0.00000 0.00097
O20 0.00170 -0.00149 0.00324
O21 -0.00444 0.00559 -0.00106
O22 -0.00151 0.00186 0.00533
O23 0.00002 0.00147 -0.00836
O24 -0.00107 0.00025 0.00208
O25 -0.00367 -0.00362 -0.04079
O26 -0.00047 -0.00038 0.00269
O27 -0.00181 0.00014 0.00242
O28 0.00343 0.00939 -0.03809
O29 0.00043 0.00033 -0.00144
O30 0.00068 0.00250 0.00140
O31 -0.00295 0.00389 0.00728
O32 0.00170 0.00149 0.00324
O33 -0.02166 0.00000 0.02491
O34 0.00150 0.00000 0.00430
O35 0.02177 0.00000 -0.02649
O36 -0.00107 -0.00025 0.00208
Cl1 -0.00938 0.00000 0.00342
Cl2 0.00130 -0.00061 -0.00310
Cl3 0.00130 0.00061 -0.00310
V1 0.00112 0.00000 -0.00992
V2 0.00182 0.00000 -0.00653
V3 0.00260 0.00000 0.15733
V4 -0.00393 0.00000 -0.00456
V5 -0.01998 -0.00256 0.00167
V6 0.00020 0.00288 -0.00334
V7 -0.00005 0.00000 0.00028
V8 -0.01998 0.00256 0.00167
V9 0.00020 -0.00288 -0.00334
Sn1 0.00108 -0.00103 -0.00252
Sn2 0.00181 0.00062 0.00744
Sn3 0.01589 0.00000 -0.00787
Sn4 -0.00857 0.02693 -0.02916
Sn5 0.00455 -0.00422 -0.00980
Sn6 0.00181 -0.00062 0.00744
Sn7 0.00182 -0.00154 -0.00755
Sn8 0.00104 0.00000 -0.00234
Sn9 0.00546 -0.00170 0.03554
Sn10 0.00108 0.00103 -0.00252
Sn11 0.03344 0.00000 0.00538
Sn12 0.00182 0.00154 -0.00755
Sn13 -0.00857 -0.02693 -0.02916
Sn14 0.00455 0.00422 -0.00980
Sn15 0.00546 0.00170 0.03554

V4 moved by 0.01255 -0.00821 0.00007; energy -140510.948953
O1 -0.00126 -0.00406 -0.00690
O2 0.00698 0.00135 -0.00002
O3 0.00170 0.00823 0.00703
O4 -0.00014 0.00010 -0.00162
O5 0.00027 0.00385 -0.00093
O6 0.03179 -0.01953 0.02544
O7 -0.00488 -0.00838 0.00467
O8 -0.00504 -0.00574 0.00182
O9 -0.00010 -0.00226 -0.00091
O10 -0.00136 -0.00021 0.00196
O11 0.00021 -0.00094 0.00033
O12 -0.00239 0.00738 0.00261
O13 0.00061 0.00004 -0.00105
O14 0.03365 -0.02072 0.00759
O15 0.00653 -0.00862 0.00612
O16 0.00188 -0.00038 -0.00027
O17 0.02634 -0.02305 0.00090
O18 0.00355 -0.00267 0.00162
O19 -0.00861 -0.00068 0.00552
O20 -0.00294 0.00007 -0.00153
O21 -0.00450 0.00250 0.00035
O22 -0.00100 -0.00077 0.00142
O23 -0.00115 0.00066 0.00207
O24 0.04312 -0.04310 -0.02117
O25 -0.00145 0.00293 -0.00590
O26 -0.00216 0.00684 -0.00407
O27 0.00008 0.00193 -0.00086
O28 -0.00028 0.00025 -0.00230
O29 0.04067 -0.03653 -0.00741
O30 -0.00476 0.01126 -0.00763
O31 -0.01626 0.00810 0.00404
O32 -0.01064 0.00698 -0.00225
O33 -0.01073 0.00072 -0.00554
O34 -0.00064 0.00136 -0.00076
O35 -0.00220 0.00036 -0.00043
O36 0.03315 -0.00468 -0.01607
Cl1 0.00032 -0.00013 0.00113
Cl2 0.00050 -0.00145 -0.00085
Cl3 -0.00009 0.00145 -0.00141
V1 0.00651 -0.00710 -0.00267
V2 0.00900 0.00012 -0.00022
V3 0.00184 -0.00051 0.00528
V4 -0.24985 0.20410 -0.00957
V5 0.00044 -0.00070 0.00113
V6 0.01366 0.02729 -0.00679
V7 0.00939 -0.00411 -0.00283
V8 0.00114 -0.00011 0.00013
V9 0.04419 -0.02764 0.00983
Sn1 -0.02666 -0.04649 0.01597
Sn2 -0.00028 -0.00029 -0.00047
Sn3 -0.00018 0.00111 -0.00468
Sn4 0.01522 0.02549 0.00677
Sn5 -0.00471 -0.00074 -0.00262
Sn6 0.00421 0.00124 -0.02184
Sn7 0.02360 -0.00387 -0.03555
Sn8 -0.00984 0.00176 0.01942
Sn9 -0.00117 0.00395 0.00438
Sn10 -0.01649 -0.03864 0.00834
Sn11 0.00531 -0.00082 0.00019
Sn12 -0.00146 0.00985 0.00221
Sn13 0.02800 -0.02280 0.02118
Sn14 -0.00075 -0.00021 0.00322
Sn15 0.00003 -0.00333 0.00440

V4 moved by -0.01255 0.00821 -0.00007; energy -140510.948942
O1 0.00061 0.00375 0.00493
O2 -0.00636 -0.00087 -0.00122
O3 -0.00285 -0.00856 -0.00906
O4 0.00006 0.00066 0.00032
O5 0.00047 -0.00368 0.00133
O6 -0.03308 0.01853 -0.02762
O7 0.00329 0.00875 -0.00442
O8 0.00300 0.00601 -0.00327
O9 0.00049 0.00099 -0.00071
O10 -0.00030 0.00009 -0.00109
O11 0.00157 0.00040 -0.00076
O12 -0.00174 -0.00775 0.00000
O13 0.00178 -0.00008 -0.00159
O14 -0.03049 0.02021 -0.00866
O15 -0.00631 0.00901 -0.00654
O16 -0.00107 0.00037 0.00200
O17 -0.02531 0.02345 -0.00004
O18 -0.00440 0.00093 -0.00302
O19 0.00798 0.00053 -0.00683
O20 0.00252 -0.00167 0.00192
O21 0.00481 -0.00134 -0.00188
O22 -0.00068 0.00094 -0.00046
O23 0.00285 -0.00014 -0.00235
O24 -0.04644 0.04452 0.02245
O25 0.00076 -0.00255 0.00399
O26 0.00317 -0.00734 0.00255
O27 -0.00118 -0.00215 -0.00075
O28 0.00020 -0.00100 0.00104
O29 -0.03759 0.03380 0.00723
O30 0.00386 -0.00997 0.00666
O31 0.01530 -0.00818 -0.00392
O32 0.01029 -0.00580 0.00233
O33 0.00933 -0.00055 0.00514
O34 0.00110 -0.00144 -0.00250
O35 0.00115 -0.00035 -0.00061
O36 -0.03563 0.00379 0.01550
Cl1 -0.00072 0.00012 0.00009
Cl2 -0.00043 -0.00113 -0.00010
Cl3 0.00016 0.00113 0.00045
V1 -0.00371 0.00761 0.00147
V2 -0.00965 -0.00055 -0.00040
V3 -0.00023 0.00051 -0.00316
V4 0.24787 -0.20109 0.00951
V5 0.00009 0.00065 0.00222
V6 -0.01596 -0.02542 0.00617
V7 -0.00914 0.00441 0.00616
V8 -0.00065 0.00015 0.00331
V9 -0.04558 0.02590 -0.00961
Sn1 0.03224 0.04539 -0.01526
Sn2 0.00001 -0.00224 0.00215
Sn3 0.00073 -0.00111 -0.00051
Sn4 -0.01431 -0.02524 -0.00551
Sn5 0.00498 -0.00106 0.00485
Sn6 -0.00420 0.00137 0.02230
Sn7 -0.02167 0.00290 0.03647
Sn8 0.00829 -0.00190 -0.01827
Sn9 -0.00146 -0.00195 0.00011
Sn10 0.01962 0.04077 -0.00611
Sn11 -0.00329 0.00077 -0.00061
Sn12 0.00484 -0.00926 -0.00360
Sn13 -0.02723 0.02254 -0.02123
Sn14 0.00075 0.00208 -0.00104
Sn15 -0.00260 0.00134 0.00002

V4 moved by -0.00534 0.00000 0.01402; energy -140510.949485
O1 -0.00085 -0.00211 -0.00462
O2 -0.00279 -0.00088 0.00070
O3 -0.00406 -0.00349 -0.00563
O4 -0.00150 0.00028 -0.00199
O5 0.00042 0.00000 0.00197
O6 0.01839 0.00000 0.04273
O7 0.00008 -0.00153 0.00669
O8 0.00642 0.00000 -0.00095
O9 0.00035 -0.00076 -0.00140
O10 0.00067 -0.00151 -0.00326
O11 0.00141 -0.00005 -0.00244
O12 -0.00239 0.00000 0.00183
O13 0.00156 0.00000 -0.00218
O14 0.00078 0.00000 0.02008
O15 -0.00060 0.00000 -0.01555
O16 -0.00028 0.00000 -0.00163
O17 -0.02184 -0.00942 0.03151
O18 -0.00056 -0.00255 0.00451
O19 0.00123 0.00000 0.00170
O20 0.00270 0.00035 0.00080
O21 0.00035 0.00076 -0.00140
O22 0.00067 0.00151 -0.00326
O23 0.00141 0.00005 -0.00244
O24 -0.04397 0.02975 0.04631
O25 -0.00085 0.00211 -0.00462
O26 -0.00279 0.00088 0.00070
O27 -0.00406 0.00349 -0.00563
O28 -0.00150 -0.00028 -0.00199
O29 -0.02184 0.00942 0.03151
O30 -0.00056 0.00255 0.00451
O31 0.00008 0.00153 0.00669
O32 0.00270 -0.00035 0.00080
O33 -0.00876 0.00000 -0.00471
O34 0.00117 0.00000 -0.00485
O35 -0.00166 0.00000 -0.00160
O36 -0.04397 -0.02975 0.04631
Cl1 0.00059 0.00000 -0.00050
Cl2 0.00052 -0.00144 -0.00120
Cl3 0.00052 0.00144 -0.00120
V1 -0.00034 0.00000 0.00445
V2 -0.00532 0.00000 -0.00737
V3 0.00192 0.00000 0.00427
V4 0.09828 0.00000 -0.22416
V5 0.00109 -0.00044 0.00466
V6 -0.00915 0.00752 -0.01946
V7 -0.00220 0.00000 0.00200
V8 0.00109 0.00044 0.00466
V9 -0.00915 -0.00752 -0.01946
Sn1 0.02383 0.00402 -0.02609
Sn2 -0.00613 -0.00778 0.01857
Sn3 -0.00176 0.00000 0.00319
Sn4 0.01187 0.01561 0.00028
Sn5 0.00392 -0.00005 0.00532
Sn6 -0.00613 0.00778 0.01857
Sn7 -0.01662 0.01266 0.02093
Sn8 0.01272 0.00000 0.02281
Sn9 -0.00103 0.00287 0.00457
Sn10 0.02383 -0.00402 -0.02609
Sn11 0.00394 0.00000 0.00095
Sn12 -0.01662 -0.01266 0.02093
Sn13 0.01187 -0.01561 0.00028
Sn14 0.00392 0.00005 0.00532
Sn15 -0.00103 -0.00287 0.00457

V4 moved by 0.00534 0.00000 -0.01402; energy -140510.949548
O1 0.00019 0.00178 0.00269
O2 0.00360 0.00141 -0.00197
O3 0.00296 0.00340 0.00388
O4 0.00146 0.00047 0.00071
O5 0.00030 0.00000 -0.00158
O6 -0.01951 0.00000 -0.04320
O7 -0.00145 0.00176 -0.00651
O8 -0.00836 0.00000 -0.00035
O9 -0.00005 -0.00045 -0.00023
O10 -0.00231 0.00128 0.00413
O11 0.00033 -0.00048 0.00206
O12 -0.00176 0.00000 0.00074
O13 0.00082 0.00000 -0.00052
O14 0.00054 0.00000 -0.02257
O15 0.00098 0.00000 0.01466
O16 0.00105 0.00000 0.00332
O17 0.02332 0.01051 -0.03047
O18 -0.00031 0.00103 -0.00570
O19 -0.00178 0.00000 -0.00309
O20 -0.00304 -0.00177 -0.00050
O21 -0.00005 0.00045 -0.00023
O22 -0.00231 -0.00128 0.00413
O23 0.00033 0.00048 0.00206
O24 0.04023 -0.02805 -0.04626
O25 0.00019 -0.00178 0.00269
O26 0.00360 -0.00141 -0.00197
O27 0.00296 -0.00340 0.00388
O28 0.00146 -0.00047 0.00071
O29 0.02332 -0.01051 -0.03047
O30 -0.00031 -0.00103 -0.00570
O31 -0.00145 -0.00176 -0.00651
O32 -0.00304 0.00177 -0.00050
O33 0.00732 0.00000 0.00423
O34 -0.00062 0.00000 0.00169
O35 0.00065 0.00000 0.00053
O36 0.04023 0.02805 -0.04626
Cl1 -0.00097 0.00000 0.00172
Cl2 -0.00045 -0.00114 0.00024
Cl3 -0.00045 0.00114 0.00024
V1 0.00305 0.00000 -0.00566
V2 0.00479 0.00000 0.00669
V3 -0.00034 0.00000 -0.00213
V4 -0.09500 0.00000 0.22371
V5 -0.00059 0.00034 -0.00128
V6 0.00679 -0.00624 0.01915
V7 0.00242 0.00000 0.00144
V8 -0.00059 -0.00034 -0.00128
V9 0.00679 0.00624 0.01915
Sn1 -0.01957 -0.00607 0.02758
Sn2 0.00616 0.00539 -0.01768
Sn3 0.00228 0.00000 -0.00832
Sn4 -0.01101 -0.01531 0.00066
Sn5 -0.00381 -0.00179 -0.00320
Sn6 0.00616 -0.00539 -0.01768
Sn7 0.01897 -0.01308 -0.02137
Sn8 -0.01380 0.00000 -0.02171
Sn9 -0.00155 -0.00085 -0.00008
Sn10 -0.01957 0.00607 0.02758
Sn11 -0.00190 0.00000 -0.00132
Sn12 0.01897 0.01308 -0.02137
Sn13 -0.01101 0.01531 0.00066
Sn14 -0.00381 0.00179 -0.00320
Sn15 -0.00155 0.00085 -0.00008

V5 moved by 0.01255 -0.00821 0.00007; energy -140510.949240
O1 -0.00583 0.00854 -0.00024
O2 0.00011 0.00086 -0.00154
O3 -0.00311 0.00253 -0.00103
O4 -0.00853 0.01251 -0.00096
O5 -0.00036 0.00002 -0.00124
O6 -0.00107 0.00120 -0.00107
O7 -0.00048 0.00054 -0.00097
O8 -0.00386 0.00437 -0.00580
O9 -0.00039 0.00005 -0.00061
O10 -0.00050 0.00933 0.00145
O11 0.00071 0.00443 -0.00068
O12 -0.00309 0.00058 0.00439
O13 -0.00043 -0.00350 0.00500
O14 0.00083 -0.00064 -0.00297
O15 0.00666 0.00510 -0.00351
O16 0.00092 -0.00549 0.00030
O17 -0.00008 0.00001 0.00037
O18 -0.00003 -0.00047 -0.00012
O19 -0.00070 -0.00025 0.00017
O20 0.00131 -0.00617 -0.00238
O21 0.00223 -0.00126 0.00222
O22 0.02140 -0.04226 0.02077
O23 0.02799 -0.02393 0.00224
O24 -0.00075 0.00043 -0.00145
O25 -0.00347 -0.00118 -0.01303
O26 -0.00036 -0.00027 0.00288
O27 0.00102 -0.00812 0.00850
O28 0.10793 -0.02458 0.00676
O29 0.00014 0.00011 0.00276
O30 0.00021 -0.00033 -0.00087
O31 -0.00075 -0.00025 -0.00027
O32 0.00095 0.00415 0.00271
O33 -0.00003 0.00152 -0.00484
O34 0.01224 -0.02300 0.00129
O35 0.02248 -0.02268 0.00874
O36 -0.00046 -0.00104 -0.00039
Cl1 -0.00668 0.00187 0.00331
Cl2 0.00059 -0.00087 0.00069
Cl3 -0.00256 -0.00073 -0.00014
V1 0.00011 -0.00258 -0.02288
V2 0.00220 -0.00052 0.00217
V3 0.02885 -0.03026 0.02867
V4 0.00098 0.00009 0.00108
V5 -0.21239 0.18562 -0.06577
V6 -0.00036 0.00010 0.00084
V7 0.00049 -0.00057 -0.00251
V8 -0.00504 -0.03241 -0.00372
V9 -0.00201 0.00059 -0.00160
Sn1 0.00284 -0.00282 0.00115
Sn2 0.00081 -0.00260 0.00023
Sn3 -0.00479 -0.04545 -0.01638
Sn4 0.00152 -0.00221 0.00083
Sn5 0.00709 -0.00453 0.00401
Sn6 0.00168 -0.00066 -0.00852
Sn7 0.00204 -0.00683 0.00175
Sn8 -0.00366 0.00403 0.00320
Sn9 0.02743 -0.00729 -0.00571
Sn10 0.00172 0.00286 -0.00114
Sn11 -0.01061 0.00488 0.01010
Sn12 -0.01148 0.00782 0.02614
Sn13 -0.00130 0.00249 0.00552
Sn14 0.01217 0.00043 -0.01202
Sn15 -0.00249 0.03869 0.02412

V5 moved by -0.01255 0.00821 -0.00007; energy -140510.949282
O1 0.00516 -0.00873 -0.00171
O2 0.00071 -0.00035 0.00025
O3 0.00207 -0.00269 -0.00071
O4 0.00856 -0.01159 -0.00032
O5 0.00113 -0.00002 0.00157
O6 0.00143 -0.00119 0.00144
O7 -0.00093 -0.00032 0.00114
O8 0.00182 -0.00436 0.00445
O9 0.00070 -0.00124 -0.00101
O10 -0.00121 -0.00959 -0.00047
O11 0.00107 -0.00489 0.00029
O12 -0.00092 -0.00061 -0.00202
O13 0.00286 0.00352 -0.00768
O14 -0.00008 0.00065 0.00007
O15 -0.00642 -0.00513 0.00311
O16 -0.00007 0.00548 0.00135
O17 0.00025 -0.00080 0.00112
O18 -0.00087 -0.00102 -0.00110
O19 0.00013 0.00026 -0.00156
O20 -0.00173 0.00485 0.00255
O21 -0.00191 0.00244 -0.00382
O22 -0.02296 0.04414 -0.02162
O23 -0.02619 0.02526 -0.00199
O24 -0.00104 -0.00156 0.00049
O25 0.00279 0.00145 0.01101
O26 0.00122 -0.00027 -0.00417
O27 -0.00192 0.00828 -0.01041
O28 -0.09931 0.02416 -0.00706
O29 0.00004 0.00064 -0.00125
O30 -0.00110 0.00183 -0.00036
O31 -0.00063 0.00008 0.00042
O32 -0.00138 -0.00285 -0.00257
O33 -0.00128 -0.00152 0.00443
O34 -0.01183 0.02242 -0.00534
O35 -0.02369 0.02166 -0.00872
O36 -0.00130 0.00222 -0.00060
Cl1 0.00622 -0.00191 -0.00209
Cl2 -0.00259 -0.00178 -0.00107
Cl3 0.00259 0.00333 -0.00078
V1 0.00239 0.00271 0.02232
V2 -0.00273 0.00049 -0.00272
V3 -0.02687 0.02973 -0.02595
V4 -0.00039 -0.00012 -0.00143
V5 0.20582 -0.18729 0.06791
V6 -0.00169 0.00137 -0.00107
V7 -0.00027 0.00055 0.00597
V8 0.00535 0.03241 0.00692
V9 -0.00002 -0.00207 0.00136
Sn1 0.00136 0.00088 0.00047
Sn2 -0.00087 0.00001 0.00083
Sn3 0.00568 0.04584 0.01150
Sn4 -0.00060 0.00246 0.00003
Sn5 -0.00704 0.00268 -0.00196
Sn6 -0.00165 0.00324 0.00943
Sn7 0.00064 0.00610 -0.00227
Sn8 0.00223 -0.00405 -0.00215
Sn9 -0.03012 0.00928 0.01016
Sn10 0.00250 -0.00092 0.00274
Sn11 0.01268 -0.00484 -0.01052
Sn12 0.01431 -0.00718 -0.02683
Sn13 0.00219 -0.00272 -0.00462
Sn14 -0.01202 0.00143 0.01393
Sn15 -0.00026 -0.04021 -0.01934

V5 moved by 0.01255 0.00821 0.00007; energy -140510.949298
O1 -0.00428 0.00724 0.00233
O2 0.00110 0.00066 -0.00176
O3 0.00462 -0.00472 -0.00179
O4 -0.00049 0.00526 0.00024
O5 0.00131 0.00034 0.00126
O6 0.00061 0.00120 -0.00058
O7 -0.00038 0.00064 -0.00041
O8 -0.00051 -0.00213 0.00209
O9 -0.00075 -0.00110 -0.00098
O10 -0.00144 -0.00615 0.00035
O11 0.00034 -0.00616 -0.00021
O12 0.00240 0.00096 -0.00308
O13 -0.00241 -0.00472 -0.00009
O14 -0.00012 -0.00049 -0.00217
O15 -0.00376 -0.00349 0.00086
O16 -0.00744 -0.01340 -0.00150
O17 -0.00015 -0.00077 -0.00018
O18 -0.00073 -0.00066 -0.00096
O19 -0.00016 -0.00044 -0.00176
O20 -0.00087 0.00602 -0.00247
O21 -0.00013 -0.00071 -0.00417
O22 0.00976 0.02194 0.00268
O23 0.02875 0.01385 0.00120
O24 -0.00068 -0.00189 -0.00110
O25 -0.00344 0.00130 -0.01199
O26 0.00053 -0.00009 0.00297
O27 0.00381 0.00984 0.00826
O28 0.09624 0.01890 0.00278
O29 -0.00032 0.00050 -0.00105
O30 -0.00138 -0.00052 -0.00187
O31 -0.00060 -0.00036 -0.00038
O32 -0.00285 -0.00301 -0.00254
O33 0.00238 0.00259 0.00138
O34 0.02641 0.02654 -0.00814
O35 0.01794 0.03356 -0.00613
O36 -0.00079 0.00071 0.00017
Cl1 0.00045 0.00008 0.00066
Cl2 0.00649 -0.00187 -0.00084
Cl3 -0.00799 -0.00024 0.00117
V1 -0.01764 -0.00560 0.03294
V2 -0.00138 -0.00108 -0.00177
V3 -0.00400 -0.03455 0.01894
V4 0.00066 0.00094 0.00050
V5 -0.20831 -0.17915 -0.03298
V6 0.00009 0.00095 0.00168
V7 0.00147 0.00195 0.00269
V8 -0.00451 0.03179 -0.00276
V9 0.00088 0.00019 0.00191
Sn1 0.00192 0.00081 0.00276
Sn2 0.00080 -0.00021 0.00142
Sn3 -0.00729 0.03804 -0.00403
Sn4 0.00029 0.00018 -0.00096
Sn5 -0.00243 -0.00485 0.00242
Sn6 -0.00737 -0.00225 0.00958
Sn7 0.00191 0.00578 -0.00025
Sn8 0.00565 0.00335 0.00234
Sn9 0.02539 0.00717 -0.00380
Sn10 0.00083 -0.00171 0.00033
Sn11 0.00244 0.00364 -0.01287
Sn12 0.00042 -0.00074 -0.01844
Sn13 -0.00127 -0.00153 0.00583
Sn14 0.01107 0.00114 -0.01404
Sn15 0.03892 0.03653 0.03630

V5 moved by -0.01255 -0.00821 -0.00007; energy -140510.949337
O1 0.00364 -0.00754 -0.00424
O2 -0.00029 -0.00014 0.00043
O3 -0.00579 0.00466 0.00000
O4 0.00048 -0.00447 -0.00150
O5 -0.00059 -0.00034 -0.00089
O6 -0.00022 -0.00120 0.00096
O7 -0.00100 -0.00046 0.00056
O8 -0.00157 0.00220 -0.00355
O9 0.00106 -0.00009 -0.00063
O10 -0.00024 0.00604 0.00057
O11 0.00142 0.00568 -0.00016
O12 -0.00656 -0.00097 0.00564
O13 0.00482 0.00472 -0.00255
O14 0.00089 0.00049 -0.00074
O15 0.00417 0.00358 -0.00134
O16 0.00827 0.01330 0.00319
O17 0.00033 -0.00001 0.00172
O18 -0.00014 -0.00085 -0.00024
O19 -0.00041 0.00044 0.00041
O20 0.00049 -0.00751 0.00267
O21 0.00045 0.00190 0.00260
O22 -0.01152 -0.02154 -0.00228
O23 -0.02663 -0.01220 -0.00046
O24 -0.00111 0.00078 0.00012
O25 0.00275 -0.00101 0.01003
O26 0.00031 -0.00044 -0.00429
O27 -0.00473 -0.00975 -0.01020
O28 -0.08794 -0.01990 -0.00289
O29 0.00050 0.00027 0.00257
O30 0.00050 0.00203 0.00068
O31 -0.00078 0.00017 0.00054
O32 0.00247 0.00442 0.00275
O33 -0.00374 -0.00257 -0.00178
O34 -0.02600 -0.02813 0.00370
O35 -0.01878 -0.03426 0.00565
O36 -0.00099 0.00042 -0.00117
Cl1 -0.00092 -0.00009 0.00061
Cl2 -0.00841 -0.00054 0.00051
Cl3 0.00810 0.00284 -0.00213
V1 0.02051 0.00573 -0.03417
V2 0.00087 0.00108 0.00124
V3 0.00545 0.03430 -0.01677
V4 -0.00004 -0.00094 -0.00084
V5 0.20137 0.18002 0.03414
V6 -0.00219 0.00053 -0.00192
V7 -0.00124 -0.00197 0.00072
V8 0.00524 -0.03203 0.00616
V9 -0.00298 -0.00167 -0.00215
Sn1 0.00234 -0.00281 -0.00120
Sn2 -0.00086 -0.00236 -0.00039
Sn3 0.00756 -0.03818 -0.00141
Sn4 0.00062 0.00009 0.00180
Sn5 0.00261 0.00304 -0.00028
Sn6 0.00735 0.00485 -0.00856
Sn7 0.00077 -0.00669 -0.00019
Sn8 -0.00720 -0.00336 -0.00134
Sn9 -0.02810 -0.00518 0.00830
Sn10 0.00342 0.00370 0.00125
Sn11 -0.00034 -0.00368 0.01243
Sn12 0.00214 0.00159 0.01837
Sn13 0.00218 0.00127 -0.00498
Sn14 -0.01088 0.00066 0.01601
Sn15 -0.04093 -0.03791 -0.03107

V5 moved by -0.00534 0.00000 0.01402; energy -140510.949977
O1 0.00023 -0.00109 -0.00522
O2 0.00064 0.00001 0.00210
O3 0.00683 -0.00521 -0.00027
O4 0.00304 -0.00103 0.00638
O5 0.00139 0.00016 -0.00363
O6 -0.00122 -0.00024 -0.00210
O7 -0.00051 0.00104 -0.00243
O8 -0.00251 0.00192 -0.00334
O9 0.00153 0.00008 -0.00229
O10 -0.00028 0.00334 0.00381
O11 0.00201 -0.00210 -0.00015
O12 0.00158 -0.00261 -0.00643
O13 0.00165 0.00069 -0.00588
O14 -0.00040 0.00000 0.00112
O15 0.00594 0.00394 -0.00043
O16 0.00338 0.00282 0.00752
O17 -0.00031 -0.00025 -0.00040
O18 -0.00112 -0.00073 -0.00337
O19 0.00089 -0.00017 -0.00409
O20 -0.00583 0.00078 -0.00734
O21 0.00015 0.00003 -0.00398
O22 0.00851 -0.02968 0.05734
O23 -0.00405 0.01193 0.03634
O24 0.00001 -0.00092 -0.00229
O25 -0.00182 -0.00091 0.00031
O26 0.00269 -0.00022 -0.00065
O27 0.01778 -0.00056 -0.02032
O28 -0.04031 0.00170 0.01600
O29 0.00043 -0.00011 -0.00233
O30 -0.00144 0.00081 -0.00305
O31 -0.00018 -0.00040 -0.00263
O32 -0.00416 -0.00497 -0.00522
O33 -0.00132 -0.00029 -0.00498
O34 0.00308 0.01286 0.02409
O35 -0.00383 -0.01605 0.03349
O36 0.00116 0.00331 -0.00533
Cl1 -0.00228 -0.00055 0.00317
Cl2 -0.00770 -0.00176 0.00078
Cl3 0.00235 0.00237 0.00032
V1 -0.00128 0.01988 0.04243
V2 0.00172 0.00033 0.00216
V3 0.01853 0.00234 0.00010
V4 -0.00110 -0.00105 0.00190
V5 0.03449 0.02667 -0.18562
V6 0.00333 0.00048 0.00437
V7 -0.00065 0.00070 0.00893
V8 -0.00294 -0.00047 -0.02533
V9 0.00198 -0.00132 0.00356
Sn1 -0.00062 0.00049 0.00430
Sn2 -0.00181 -0.00153 0.00347
Sn3 -0.00279 -0.00323 -0.03323
Sn4 0.00069 -0.00133 0.00686
Sn5 -0.00303 0.00068 -0.00489
Sn6 -0.00435 0.00542 0.01343
Sn7 0.00000 0.00136 0.00035
Sn8 -0.00257 -0.00114 -0.00471
Sn9 -0.01602 0.00009 0.00859
Sn10 -0.00090 0.00021 0.00791
Sn11 -0.00764 -0.00624 0.02359
Sn12 0.00245 -0.01815 0.02701
Sn13 0.00221 0.00087 0.00566
Sn14 -0.01907 0.00056 -0.00245
Sn15 0.01338 -0.00361 -0.00303

V5 moved by 0.00534 0.00000 -0.01402; energy -140510.949928
O1 -0.00090 0.00074 0.00340
O2 0.00019 0.00051 -0.00343
O3 -0.00803 0.00521 -0.00154
O4 -0.00316 0.00180 -0.00767
O5 -0.00067 -0.00016 0.00404
O6 0.00163 0.00023 0.00254
O7 -0.00087 -0.00085 0.00262
O8 0.00047 -0.00192 0.00193
O9 -0.00121 -0.00128 0.00071
O10 -0.00138 -0.00349 -0.00300
O11 -0.00030 0.00161 -0.00025
O12 -0.00574 0.00267 0.00908
O13 0.00073 -0.00070 0.00330
O14 0.00118 0.00000 -0.00404
O15 -0.00560 -0.00395 -0.00007
O16 -0.00260 -0.00279 -0.00581
O17 0.00049 -0.00053 0.00201
O18 0.00026 -0.00078 0.00222
O19 -0.00148 0.00018 0.00280
O20 0.00556 -0.00220 0.00764
O21 0.00017 0.00116 0.00244
O22 -0.01123 0.03240 -0.05723
O23 0.00597 -0.00953 -0.03499
O24 -0.00182 -0.00018 0.00135
O25 0.00120 0.00124 -0.00201
O26 -0.00193 -0.00031 -0.00069
O27 -0.01943 0.00069 0.01939
O28 0.04104 -0.00239 -0.01670
O29 -0.00026 0.00086 0.00393
O30 0.00058 0.00072 0.00190
O31 -0.00121 0.00020 0.00282
O32 0.00380 0.00644 0.00545
O33 -0.00004 0.00031 0.00463
O34 -0.00323 -0.01463 -0.02825
O35 0.00287 0.01418 -0.03261
O36 -0.00298 -0.00226 0.00446
Cl1 0.00190 0.00055 -0.00195
Cl2 0.00657 -0.00080 -0.00158
Cl3 -0.00216 0.00022 -0.00130
V1 0.00381 -0.02039 -0.04394
V2 -0.00225 -0.00034 -0.00276
V3 -0.01682 -0.00196 0.00174
V4 0.00176 0.00108 -0.00232
V5 -0.03167 -0.02782 0.18597
V6 -0.00550 0.00100 -0.00469
V7 0.00089 -0.00073 -0.00565
V8 0.00342 0.00072 0.02874
V9 -0.00410 -0.00016 -0.00385
Sn1 0.00489 -0.00252 -0.00281
Sn2 0.00172 -0.00105 -0.00248
Sn3 0.00332 0.00306 0.02791
Sn4 0.00025 0.00161 -0.00615
Sn5 0.00322 -0.00251 0.00710
Sn6 0.00429 -0.00275 -0.01241
Sn7 0.00268 -0.00225 -0.00076
Sn8 0.00107 0.00113 0.00583
Sn9 0.01357 0.00192 -0.00417
Sn10 0.00521 0.00177 -0.00652
Sn11 0.00961 0.00607 -0.02380
Sn12 0.00000 0.01957 -0.02767
Sn13 -0.00127 -0.00114 -0.00496
Sn14 0.01955 0.00128 0.00491
Sn15 -0.01607 0.00122 0.00718

V6 moved by 0.01255 -0.00821 0.00007; energy -140510.949152
O1 -0.00052 -0.00166 -0.00045
O2 0.03017 -0.02505 -0.00107
O3 -0.00829 0.00417 -0.00031
O4 -0.00177 0.00082 0.00042
O5 -0.00318 0.00721 -0.00232
O6 -0.00176 -0.00023 -0.00163
O7 0.02370 -0.02611 -0.00990
O8 0.00300 -0.00409 0.00272
O9 0.00661 -0.00866 0.00440
O10 -0.00094 0.00020 0.00003
O11 0.00356 -0.00035 -0.00259
O12 -0.01368 0.00691 0.00458
O13 0.00047 0.00038 0.00448
O14 0.02457 -0.01395 -0.00522
O15 0.00034 -0.00215 0.00021
O16 0.00047 -0.00063 0.00180
O17 0.02187 -0.02082 -0.00060
O18 -0.00678 -0.00720 0.00136
O19 0.02035 -0.03749 0.00685
O20 0.03425 -0.01776 0.02448
O21 0.00416 0.00752 0.00531
O22 -0.00121 -0.00327 -0.00457
O23 0.00175 0.00009 -0.00119
O24 -0.01077 0.00034 0.00407
O25 -0.00089 0.00169 -0.00114
O26 0.00004 0.00488 0.00002
O27 -0.01130 0.00094 -0.00477
O28 -0.00138 -0.00022 -0.00114
O29 0.00312 -0.00203 0.00064
O30 -0.00913 0.00777 -0.00277
O31 -0.00166 0.00337 0.00015
O32 -0.00168 0.00714 -0.00190
O33 -0.00083 0.00164 -0.00180
O34 -0.00069 0.00344 -0.00952
O35 -0.00008 0.00049 -0.00304
O36 -0.00538 -0.00493 0.00364
Cl1 0.00052 -0.00012 0.00035
Cl2 0.00052 -0.00148 0.00007
Cl3 -0.00040 0.00139 -0.00093
V1 0.02624 -0.02586 0.01645
V2 -0.01210 -0.02483 0.00268
V3 0.00035 -0.00049 0.00111
V4 0.01283 0.02305 -0.00668
V5 0.00127 -0.00006 0.00620
V6 -0.22461 0.18454 -0.00446
V7 0.02547 -0.00649 -0.04829
V8 0.00144 -0.00203 0.00454
V9 -0.01548 -0.02621 0.00348
Sn1 0.05674 -0.03398 0.01076
Sn2 -0.00924 0.00022 0.01951
Sn3 -0.00037 0.00228 -0.00034
Sn4 -0.00269 0.01259 0.00046
Sn5 0.00492 -0.00114 -0.02056
Sn6 -0.00480 0.00199 -0.00061
Sn7 0.00743 -0.00275 -0.00434
Sn8 -0.00195 0.00137 -0.00070
Sn9 -0.00191 0.00314 -0.00029
Sn10 0.01632 -0.00157 -0.00031
Sn11 0.00062 -0.00116 0.00255
Sn12 0.01377 0.02410 0.00723
Sn13 0.00452 -0.00666 0.00131
Sn14 0.00453 0.00038 0.00144
Sn15 -0.00045 -0.00260 0.00009

V6 moved by -0.01255 0.00821 -0.00007; energy -140510.949189
O1 -0.00013 0.00132 -0.00147
O2 -0.03244 0.02958 0.00187
O3 0.00714 -0.00428 -0.00153
O4 0.00171 -0.00006 -0.00170
O5 0.00388 -0.00724 0.00273
O6 0.00218 0.00021 0.00200
O7 -0.02556 0.02629 0.01059
O8 -0.00506 0.00421 -0.00406
O9 -0.00630 0.00743 -0.00600
O10 -0.00073 -0.00036 0.00089
O11 -0.00185 -0.00016 0.00224
O12 0.00943 -0.00686 -0.00200
O13 0.00194 -0.00039 -0.00717
O14 -0.02404 0.01431 0.00254
O15 -0.00010 0.00217 -0.00067
O16 0.00031 0.00064 -0.00006
O17 -0.02406 0.02033 0.00041
O18 0.00588 0.00566 -0.00244
O19 -0.01926 0.03393 -0.01011
O20 -0.03291 0.01637 -0.02165
O21 -0.00390 -0.00630 -0.00686
O22 -0.00046 0.00343 0.00550
O23 -0.00002 0.00042 0.00084
O24 0.00909 -0.00144 -0.00505
O25 0.00023 -0.00135 -0.00078
O26 0.00083 -0.00546 -0.00145
O27 0.01018 -0.00092 0.00293
O28 0.00131 -0.00053 -0.00013
O29 -0.00295 0.00281 0.00092
O30 0.00829 -0.00625 0.00164
O31 0.00036 -0.00332 -0.00003
O32 0.00135 -0.00570 0.00210
O33 -0.00051 -0.00158 0.00132
O34 0.00113 -0.00343 0.00631
O35 -0.00098 -0.00049 0.00202
O36 0.00358 0.00597 -0.00462
Cl1 -0.00092 0.00012 0.00087
Cl2 -0.00045 -0.00109 -0.00102
Cl3 0.00047 0.00118 0.00000
V1 -0.02336 0.02584 -0.01733
V2 0.01187 0.02467 -0.00324
V3 0.00125 0.00050 0.00103
V4 -0.01213 -0.02327 0.00634
V5 -0.00077 -0.00001 -0.00283
V6 0.22582 -0.18453 0.00307
V7 -0.02491 0.00637 0.05090
V8 -0.00094 0.00211 -0.00117
V9 0.01319 0.02455 -0.00379
Sn1 -0.05350 0.03253 -0.00957
Sn2 0.00921 -0.00277 -0.01858
Sn3 0.00093 -0.00228 -0.00487
Sn4 0.00332 -0.01220 0.00051
Sn5 -0.00483 -0.00065 0.02293
Sn6 0.00474 0.00057 0.00160
Sn7 -0.00477 0.00184 0.00395
Sn8 0.00057 -0.00140 0.00155
Sn9 -0.00067 -0.00116 0.00475
Sn10 -0.01196 0.00369 0.00183
Sn11 0.00145 0.00116 -0.00297
Sn12 -0.01106 -0.02313 -0.00770
Sn13 -0.00363 0.00634 -0.00047
Sn14 -0.00440 0.00146 0.00077
Sn15 -0.00213 0.00062 0.00437

V6 moved by 0.01255 0.00821 0.00007; energy -140510.949097
O1 -0.00084 0.00006 0.00028
O2 0.02679 0.02185 -0.00138
O3 -0.00334 0.00582 -0.00191
O4 -0.00051 0.00119 -0.00076
O5 0.00579 -0.00072 0.00228
O6 -0.01264 -0.00622 -0.00333
O7 0.05137 0.05478 -0.03294
O8 -0.00504 -0.01200 -0.00687
O9 0.00544 0.00805 0.00389
O10 -0.00106 0.00016 -0.00077
O11 0.00312 0.00033 -0.00273
O12 -0.00549 0.00307 0.00334
O13 0.00168 0.00061 -0.00231
O14 0.02813 0.02696 -0.00465
O15 -0.00688 -0.00126 0.00091
O16 -0.00129 -0.00028 0.00238
O17 0.02372 0.01474 0.00632
O18 -0.00529 0.00360 0.00289
O19 0.02025 0.01067 -0.00422
O20 0.02907 0.01630 0.02483
O21 0.00186 0.00035 0.00150
O22 -0.00169 -0.00217 -0.00412
O23 0.00137 -0.00035 -0.00189
O24 -0.01110 0.00324 0.00497
O25 -0.00128 -0.00072 -0.00086
O26 -0.00094 -0.00297 0.00064
O27 -0.00873 0.00018 -0.00394
O28 -0.00125 -0.00106 -0.00084
O29 -0.00122 -0.00740 -0.00378
O30 -0.00442 0.00301 -0.00210
O31 -0.00529 -0.02097 0.00315
O32 0.00564 0.00154 0.00284
O33 0.00119 -0.00538 0.00765
O34 0.00035 0.00284 -0.00909
O35 0.00043 0.00046 -0.00165
O36 -0.01470 -0.00700 0.00132
Cl1 -0.00018 -0.00017 -0.00025
Cl2 0.00079 -0.00114 0.00005
Cl3 0.00051 0.00123 -0.00021
V1 0.01540 -0.02562 0.01012
V2 -0.02106 0.05410 0.01136
V3 0.00168 0.00029 -0.00095
V4 0.04707 0.02314 0.01445
V5 0.00101 0.00076 0.00579
V6 -0.23085 -0.19236 -0.00105
V7 -0.00197 -0.00884 0.00079
V8 -0.00005 -0.00242 0.00466
V9 -0.02201 0.03448 0.00892
Sn1 0.01882 -0.03337 -0.00652
Sn2 -0.00868 -0.00133 0.01791
Sn3 0.00157 0.00163 0.00018
Sn4 0.02405 0.00459 -0.03715
Sn5 0.00051 -0.00169 0.00236
Sn6 -0.00226 0.00246 0.00278
Sn7 0.00880 0.00194 -0.00228
Sn8 0.00516 0.00076 -0.02921
Sn9 -0.00176 -0.00088 0.00043
Sn10 0.01603 0.00516 0.00097
Sn11 -0.00369 -0.00081 -0.00259
Sn12 0.02769 0.01962 0.02059
Sn13 0.00691 0.00454 -0.00254
Sn14 0.00398 0.00220 0.00096
Sn15 -0.00071 0.00044 0.00137

V6 moved by -0.01255 -0.00821 -0.00007; energy -140510.949117
O1 0.00019 -0.00037 -0.00217
O2 -0.02606 -0.02128 0.00005
O3 0.00219 -0.00598 0.00008
O4 0.00044 -0.00043 -0.00049
O5 -0.00494 0.00072 -0.00203
O6 0.01316 0.00620 0.00382
O7 -0.05009 -0.04840 0.02975
O8 0.00305 0.01191 0.00546
O9 -0.00516 -0.00912 -0.00553
O10 -0.00061 -0.00034 0.00167
O11 -0.00139 -0.00086 0.00238
O12 0.00138 -0.00306 -0.00078
O13 0.00072 -0.00064 -0.00042
O14 -0.03022 -0.03121 0.00369
O15 0.00715 0.00127 -0.00140
O16 0.00210 0.00028 -0.00070
O17 -0.02521 -0.01559 -0.00664
O18 0.00449 -0.00499 -0.00401
O19 -0.02082 -0.01079 0.00265
O20 -0.02764 -0.01829 -0.02240
O21 -0.00161 0.00075 -0.00313
O22 0.00003 0.00236 0.00502
O23 0.00036 0.00088 0.00154
O24 0.00937 -0.00451 -0.00600
O25 0.00062 0.00102 -0.00105
O26 0.00174 0.00255 -0.00199
O27 0.00767 -0.00006 0.00214
O28 0.00119 0.00031 -0.00042
O29 0.00138 0.00830 0.00548
O30 0.00364 -0.00159 0.00094
O31 0.00384 0.02062 -0.00293
O32 -0.00610 -0.00023 -0.00263
O33 -0.00253 0.00540 -0.00804
O34 0.00007 -0.00289 0.00599
O35 -0.00149 -0.00046 0.00065
O36 0.01281 0.00817 -0.00236
Cl1 -0.00021 0.00017 0.00147
Cl2 -0.00073 -0.00143 -0.00100
Cl3 -0.00044 0.00135 -0.00074
V1 -0.01268 0.02597 -0.01143
V2 0.02026 -0.05378 -0.01194
V3 -0.00007 -0.00029 0.00304
V4 -0.04725 -0.02345 -0.01513
V5 -0.00051 -0.00086 -0.00244
V6 0.22952 0.19237 0.00181
V7 0.00187 0.00891 0.00312
V8 0.00055 0.00253 -0.00131
V9 0.02009 -0.03619 -0.00911
Sn1 -0.01453 0.03171 0.00819
Sn2 0.00868 -0.00125 -0.01697
Sn3 -0.00104 -0.00162 -0.00537
Sn4 -0.02293 -0.00431 0.03742
Sn5 -0.00034 -0.00015 -0.00038
Sn6 0.00224 0.00012 -0.00186
Sn7 -0.00614 -0.00269 0.00194
Sn8 -0.00670 -0.00077 0.03072
Sn9 -0.00084 0.00287 0.00406
Sn10 -0.01173 -0.00335 0.00062
Sn11 0.00570 0.00081 0.00216
Sn12 -0.02481 -0.01880 -0.02065
Sn13 -0.00598 -0.00470 0.00327
Sn14 -0.00386 -0.00038 0.00118
Sn15 -0.00189 -0.00242 0.00311

V6 moved by -0.00534 0.00000 0.01402; energy -140510.949468
O1 0.00106 0.00147 -0.00473
O2 -0.01970 0.01064 0.03421
O3 -0.00259 0.00314 -0.00183
O4 -0.00057 0.00025 -0.00284
O5 -0.00265 0.00281 0.00321
O6 0.00490 0.00184 0.00172
O7 -0.04322 -0.02133 0.05009
O8 0.00012 0.00006 0.00466
O9 -0.00249 -0.00013 -0.01551
O10 -0.00045 0.00033 -0.00052
O11 -0.00042 -0.00007 -0.00279
O12 -0.00196 -0.00019 0.00807
O13 0.00328 -0.00160 -0.00760
O14 -0.01875 -0.00703 0.02497
O15 0.00174 -0.00064 -0.00027
O16 0.00031 -0.00005 -0.00182
O17 -0.00507 0.00140 0.02555
O18 0.00773 -0.00014 -0.00091
O19 -0.01152 0.01853 0.01746
O20 0.01384 0.00416 0.04507
O21 -0.00555 -0.00334 -0.00687
O22 -0.00090 -0.00173 -0.00288
O23 -0.00068 -0.00003 -0.00144
O24 -0.00083 0.00132 0.00680
O25 0.00013 -0.00052 -0.00347
O26 0.00030 -0.00208 -0.00068
O27 -0.00856 0.00089 -0.00406
O28 -0.00137 -0.00018 -0.00213
O29 -0.00010 0.00002 0.00280
O30 0.00268 -0.00181 -0.00131
O31 0.00203 0.01226 -0.00003
O32 -0.00053 0.00490 0.00318
O33 -0.00374 0.00274 -0.00574
O34 0.00066 0.00196 -0.00705
O35 -0.00223 0.00022 -0.00160
O36 0.00121 0.00141 0.00601
Cl1 0.00032 -0.00016 -0.00018
Cl2 0.00097 -0.00134 -0.00181
Cl3 0.00088 0.00139 -0.00157
V1 0.01419 -0.01815 0.00322
V2 0.01411 -0.02151 -0.02217
V3 0.00169 -0.00041 0.00504
V4 -0.01036 0.00412 -0.02055
V5 0.00140 0.00054 0.00498
V6 0.09330 0.00395 -0.23199
V7 -0.02584 0.01349 0.03906
V8 0.00037 -0.00200 0.00427
V9 0.01359 -0.00730 -0.02093
Sn1 -0.00525 -0.00426 -0.02419
Sn2 0.01178 -0.00039 0.01878
Sn3 0.00033 0.00160 -0.00012
Sn4 -0.02080 -0.01413 0.02689
Sn5 -0.00445 0.00532 0.01661
Sn6 0.00510 0.00184 0.00437
Sn7 0.00020 -0.00212 -0.00301
Sn8 -0.00988 -0.00766 0.02396
Sn9 -0.00288 0.00040 0.00973
Sn10 -0.00341 -0.00037 -0.00965
Sn11 0.00489 -0.00078 0.00277
Sn12 0.01234 0.01540 0.00171
Sn13 -0.00065 0.00190 0.00616
Sn14 0.00255 0.00102 0.00386
Sn15 -0.00062 0.00013 0.00704

V6 moved by 0.00534 0.00000 -0.01402; energy -140510.949456
O1 -0.00174 -0.00183 0.00281
O2 0.01923 -0.00813 -0.03471
O3 0.00146 -0.00322 0.00003
O4 0.00050 0.00049 0.00155
O5 0.00342 -0.00278 -0.00289
O6 -0.00449 -0.00182 -0.00139
O7 0.04358 0.02479 -0.05137
O8 -0.00214 -0.00004 -0.00600
O9 0.00269 -0.00098 0.01418
O10 -0.00121 -0.00047 0.00148
O11 0.00217 -0.00046 0.00248
O12 -0.00222 0.00020 -0.00543
O13 -0.00089 0.00162 0.00488
O14 0.01819 0.00506 -0.02734
O15 -0.00145 0.00066 -0.00015
O16 0.00049 0.00006 0.00354
O17 0.00460 -0.00210 -0.02423
O18 -0.00865 -0.00135 -0.00027
O19 0.01223 -0.02085 -0.01994
O20 -0.01282 -0.00531 -0.04374
O21 0.00579 0.00450 0.00525
O22 -0.00077 0.00188 0.00385
O23 0.00242 0.00056 0.00109
O24 -0.00100 -0.00235 -0.00771
O25 -0.00079 0.00084 0.00153
O26 0.00053 0.00158 -0.00066
O27 0.00748 -0.00085 0.00226
O28 0.00128 -0.00057 0.00086
O29 0.00033 0.00072 -0.00126
O30 -0.00357 0.00336 0.00012
O31 -0.00341 -0.01244 0.00018
O32 0.00020 -0.00351 -0.00290
O33 0.00237 -0.00273 0.00527
O34 -0.00023 -0.00194 0.00378
O35 0.00116 -0.00023 0.00055
O36 -0.00300 -0.00028 -0.00701
Cl1 -0.00071 0.00016 0.00141
Cl2 -0.00091 -0.00123 0.00085
Cl3 -0.00081 0.00119 0.00062
V1 -0.01131 0.01807 -0.00448
V2 -0.01472 0.02115 0.02154
V3 -0.00008 0.00044 -0.00292
V4 0.01122 -0.00405 0.02016
V5 -0.00087 -0.00059 -0.00159
V6 -0.09703 -0.00378 0.23199
V7 0.02643 -0.01386 -0.03577
V8 0.00013 0.00206 -0.00089
V9 -0.01581 0.00595 0.02076
Sn1 0.00964 0.00213 0.02563
Sn2 -0.01209 -0.00216 -0.01787
Sn3 0.00022 -0.00161 -0.00508
Sn4 0.02205 0.01485 -0.02617
Sn5 0.00447 -0.00696 -0.01433
Sn6 -0.00516 0.00073 -0.00333
Sn7 0.00249 0.00126 0.00249
Sn8 0.00827 0.00742 -0.02273
Sn9 0.00032 0.00157 -0.00531
Sn10 0.00773 0.00240 0.01123
Sn11 -0.00286 0.00078 -0.00315
Sn12 -0.00957 -0.01450 -0.00224
Sn13 0.00161 -0.00219 -0.00527
Sn14 -0.00242 0.00082 -0.00174
Sn15 -0.00198 -0.00213 -0.00256

V7 moved by 0.01255 -0.00821 0.00007; energy -140510.948640
O1 0.00817 0.00386 -0.00698
O2 -0.00401 0.00286 0.00008
O3 -0.00118 -0.00029 -0.00221
O4 -0.00025 0.00107 -0.00062
O5 -0.00780 -0.00487 -0.00276
O6 0.00008 0.00774 -0.00034
O7 -0.00042 0.01312 0.00820
O8 -0.00043 0.00169 -0.00084
O9 0.03364 -0.03276 0.00755
O10 -0.00063 -0.00020 -0.00019
O11 -0.00062 -0.00205 -0.00893
O12 0.00198 -0.00678 -0.01001
O13 0.01854 -0.01351 0.01315
O14 -0.00523 -0.00068 0.00170
O15 -0.00124 0.00080 -0.00088
O16 0.00462 -0.00039 0.00929
O17 -0.01805 0.00742 0.00323
O18 0.04449 -0.01793 0.01293
O19 0.07770 -0.01383 -0.09159
O20 0.00333 -0.00006 0.00472
O21 0.04374 -0.02139 0.00725
O22 -0.00034 0.00014 0.00206
O23 0.00386 0.00016 0.00028
O24 -0.00309 0.00866 -0.00991
O25 0.00404 0.00767 0.00653
O26 -0.00181 -0.00385 -0.00113
O27 -0.00101 -0.00079 -0.00209
O28 0.00036 0.00035 0.00110
O29 -0.00350 -0.00247 -0.00021
O30 0.05234 -0.03974 0.00493
O31 0.00978 0.00197 -0.00632
O32 0.00318 -0.00094 0.00307
O33 -0.00149 0.00595 -0.00170
O34 0.00038 0.00016 -0.00124
O35 -0.00134 0.00077 0.00059
O36 -0.00053 0.00102 -0.00203
Cl1 -0.00073 -0.00033 -0.00005
Cl2 -0.00187 -0.00188 0.00117
Cl3 -0.00276 0.00161 0.00048
V1 -0.00549 0.00105 0.00252
V2 0.00400 -0.00952 0.00144
V3 0.00019 -0.00641 0.00097
V4 0.00955 -0.00414 0.00127
V5 0.00064 -0.00053 0.00074
V6 0.01570 -0.01835 -0.02512
V7 -0.29276 0.20767 0.04879
V8 0.00156 -0.00198 0.00193
V9 0.00552 0.02116 -0.01281
Sn1 0.04558 -0.00868 0.04190
Sn2 0.04845 -0.00852 0.01324
Sn3 -0.00316 0.00339 -0.00151
Sn4 -0.04036 -0.04738 -0.01106
Sn5 0.00139 -0.00080 0.00096
Sn6 0.00363 0.00785 0.00561
Sn7 -0.00267 0.00067 0.00407
Sn8 0.00181 -0.00001 -0.00282
Sn9 -0.01738 0.01684 0.01433
Sn10 0.00965 0.01269 0.00572
Sn11 0.01039 0.00136 -0.00330
Sn12 -0.00125 -0.00131 -0.00130
Sn13 -0.04054 -0.05667 -0.01232
Sn14 0.00140 0.00079 0.00097
Sn15 -0.00778 -0.01145 -0.01253

V7 moved by -0.01255 0.00821 -0.00007; energy -140510.948684
O1 -0.00889 -0.00421 0.00509
O2 0.00480 -0.00227 -0.00139
O3 0.00005 0.00020 0.00040
O4 0.00021 -0.00030 -0.00064
O5 0.00846 0.00478 0.00308
O6 0.00031 -0.00769 0.00072
O7 -0.00098 -0.01306 -0.00813
O8 -0.00161 -0.00172 -0.00054
O9 -0.03784 0.03803 -0.01215
O10 -0.00104 0.00000 0.00110
O11 0.00235 0.00154 0.00860
O12 -0.00604 0.00664 0.01248
O13 -0.01597 0.01334 -0.01517
O14 0.00597 0.00072 -0.00461
O15 0.00152 -0.00077 0.00043
O16 -0.00380 0.00041 -0.00757
O17 0.01829 -0.00813 -0.00172
O18 -0.04566 0.01627 -0.01401
O19 -0.07882 0.01240 0.09428
O20 -0.00363 -0.00137 -0.00443
O21 -0.04309 0.02267 -0.00861
O22 -0.00133 0.00005 -0.00116
O23 -0.00214 0.00036 -0.00072
O24 0.00130 -0.00977 0.00887
O25 -0.00462 -0.00732 -0.00836
O26 0.00256 0.00330 -0.00014
O27 -0.00013 0.00085 0.00029
O28 -0.00038 -0.00111 -0.00233
O29 0.00364 0.00329 0.00178
O30 -0.04745 0.03450 -0.00406
O31 -0.01113 -0.00232 0.00654
O32 -0.00348 0.00231 -0.00275
O33 0.00015 -0.00595 0.00130
O34 0.00012 -0.00016 -0.00191
O35 0.00031 -0.00078 -0.00157
O36 -0.00130 0.00014 0.00118
Cl1 0.00033 0.00033 0.00128
Cl2 0.00194 -0.00069 -0.00213
Cl3 0.00282 0.00096 -0.00142
V1 0.00818 -0.00103 -0.00376
V2 -0.00450 0.00970 -0.00195
V3 0.00139 0.00640 0.00111
V4 -0.00889 0.00406 -0.00163
V5 -0.00017 0.00047 0.00259
V6 -0.01775 0.01991 0.02485
V7 0.29195 -0.20565 -0.04967
V8 -0.00107 0.00207 0.00139
V9 -0.00741 -0.02246 0.01240
Sn1 -0.04065 0.00650 -0.03967
Sn2 -0.04906 0.00612 -0.01249
Sn3 0.00371 -0.00343 -0.00372
Sn4 0.04177 0.04806 0.01204
Sn5 -0.00126 -0.00103 0.00120
Sn6 -0.00356 -0.00538 -0.00450
Sn7 0.00530 -0.00148 -0.00447
Sn8 -0.00328 0.00000 0.00387
Sn9 0.01491 -0.01485 -0.00998
Sn10 -0.00557 -0.01047 -0.00422
Sn11 -0.00831 -0.00130 0.00283
Sn12 0.00395 0.00213 0.00078
Sn13 0.04072 0.05565 0.01293
Sn14 -0.00127 0.00105 0.00114
Sn15 0.00505 0.00950 0.01703

V7 moved by -0.00534 0.00000 0.01402; energy -140510.948024
O1 -0.00141 0.01057 0.00412
O2 0.00531 -0.00551 -0.00996
O3 -0.00431 0.00179 -0.00579
O4 -0.00088 0.00182 -0.00384
O5 0.00065 0.00000 0.00468
O6 0.00260 0.00000 0.00642
O7 -0.00403 -0.01057 0.00760
O8 -0.00265 0.00000 -0.00463
O9 -0.00285 -0.01322 0.03218
O10 -0.00085 0.00136 -0.00697
O11 -0.00799 0.00437 -0.00049
O12 -0.00867 0.00000 -0.00487
O13 -0.01331 0.00000 -0.00114
O14 0.01362 0.00000 -0.01766
O15 -0.00091 0.00000 -0.00544
O16 -0.00855 0.00000 -0.02145
O17 0.00850 -0.00580 0.00691
O18 -0.00920 -0.00963 0.02548
O19 -0.12740 0.00000 0.23451
O20 -0.00602 -0.00480 -0.01323
O21 -0.00285 0.01322 0.03218
O22 -0.00085 -0.00136 -0.00697
O23 -0.00799 -0.00437 -0.00049
O24 -0.00072 -0.00055 -0.00063
O25 -0.00141 -0.01057 0.00412
O26 0.00531 0.00551 -0.00996
O27 -0.00431 -0.00179 -0.00579
O28 -0.00088 -0.00182 -0.00384
O29 0.00850 0.00580 0.00691
O30 -0.00920 0.00963 0.02548
O31 -0.00403 0.01057 0.00760
O32 -0.00602 0.00480 -0.01323
O33 -0.00017 0.00000 0.00603
O34 0.00214 0.00000 -0.01445
O35 -0.00228 0.00000 0.00062
O36 -0.00072 0.00055 -0.00063
Cl1 0.00008 0.00000 -0.00009
Cl2 0.00802 -0.00003 -0.00513
Cl3 0.00802 0.00003 -0.00513
V1 0.00662 0.00000 0.02443
V2 -0.00338 0.00000 0.00271
V3 0.00422 0.00000 0.00369
V4 -0.00867 0.00000 -0.00245
V5 -0.00196 0.00410 0.00840
V6 -0.03471 0.05105 0.03451
V7 0.18993 0.00000 -0.40531
V8 -0.00196 -0.00410 0.00840
V9 -0.03471 -0.05105 0.03451
Sn1 0.00619 -0.00429 -0.00234
Sn2 0.00520 0.00089 -0.01286
Sn3 0.00982 0.00000 0.00591
Sn4 0.00534 -0.00149 -0.02713
Sn5 0.00123 -0.00148 0.01128
Sn6 0.00520 -0.00089 -0.01286
Sn7 0.00524 -0.00527 0.01045
Sn8 -0.00403 0.00000 0.01752
Sn9 0.00789 -0.04356 0.03653
Sn10 0.00619 0.00429 -0.00234
Sn11 -0.00567 0.00000 -0.00725
Sn12 0.00524 0.00527 0.01045
Sn13 0.00534 0.00149 -0.02713
Sn14 0.00123 0.00148 0.01128
Sn15 0.00789 0.04356 0.03653

V7 moved by 0.00534 0.00000 -0.01402; energy -140510.948137
O1 0.00079 -0.01099 -0.00618
O2 -0.00443 0.00595 0.00861
O3 0.00309 -0.00184 0.00398
O4 0.00082 -0.00107 0.00258
O5 0.00019 0.00000 -0.00425
O6 -0.00221 0.00000 -0.00606
O7 0.00257 0.01074 -0.00730
O8 0.00061 0.00000 0.00330
O9 0.00295 0.01154 -0.03321
O10 -0.00083 -0.00152 0.00792
O11 0.00981 -0.00494 0.00013
O12 0.00423 0.00000 0.00745
O13 0.01772 0.00000 -0.00681
O14 -0.01274 0.00000 0.01469
O15 0.00117 0.00000 0.00503
O16 0.00935 0.00000 0.02328
O17 -0.00820 0.00495 -0.00531
O18 0.00793 0.00795 -0.02619
O19 0.11101 0.00000 -0.21043
O20 0.00561 0.00331 0.01336
O21 0.00295 -0.01154 -0.03321
O22 -0.00083 0.00152 0.00792
O23 0.00981 0.00494 0.00013
O24 -0.00108 -0.00063 -0.00018
O25 0.00079 0.01099 -0.00618
O26 -0.00443 -0.00595 0.00861
O27 0.00309 0.00184 0.00398
O28 0.00082 0.00107 0.00258
O29 -0.00820 -0.00495 -0.00531
O30 0.00793 -0.00795 -0.02619
O31 0.00257 -0.01074 -0.00730
O32 0.00561 -0.00331 0.01336
O33 -0.00121 0.00000 -0.00649
O34 -0.00161 0.00000 0.01130
O35 0.00125 0.00000 -0.00166
O36 -0.00108 0.00063 -0.00018
Cl1 -0.00047 0.00000 0.00129
Cl2 -0.00800 -0.00256 0.00421
Cl3 -0.00800 0.00256 0.00421
V1 -0.00374 0.00000 -0.02543
V2 0.00281 0.00000 -0.00334
V3 -0.00264 0.00000 -0.00159
V4 0.00916 0.00000 0.00202
V5 0.00249 -0.00419 -0.00506
V6 0.03216 -0.04907 -0.03462
V7 -0.17375 0.00000 0.38744
V8 0.00249 0.00419 -0.00506
V9 0.03216 0.04907 -0.03462
Sn1 -0.00218 0.00224 0.00345
Sn2 -0.00506 -0.00345 0.01403
Sn3 -0.00937 0.00000 -0.01120
Sn4 -0.00430 0.00114 0.02811
Sn5 -0.00107 -0.00035 -0.00911
Sn6 -0.00506 0.00345 0.01403
Sn7 -0.00245 0.00435 -0.01100
Sn8 0.00256 0.00000 -0.01644
Sn9 -0.01064 0.04639 -0.03275
Sn10 -0.00218 -0.00224 0.00345
Sn11 0.00772 0.00000 0.00696
Sn12 -0.00245 -0.00435 -0.01100
Sn13 -0.00430 -0.00114 0.02811
Sn14 -0.00107 0.00035 -0.00911
Sn15 -0.01064 -0.04639 -0.03275

Sn1 moved by 0.01255 -0.00821 0.00007; energy -140510.948523
O1 -0.00061 0.00055 -0.00158
O2 0.04715 -0.01346 0.02381
O3 0.00752 -0.00751 0.00583
O4 0.00228 -0.00052 -0.00164
O5 0.02719 -0.00849 -0.00352
O6 0.00547 -0.00413 0.00363
O7 -0.01316 -0.00090 0.00480
O8 -0.00394 -0.00096 -0.00271
O9 -0.00892 0.00525 -0.00064
O10 -0.00132 -0.00190 0.00136
O11 -0.00208 -0.00030 0.00314
O12 0.04902 -0.07269 -0.02675
O13 0.00008 0.00280 -0.00603
O14 -0.00296 0.00951 -0.00696
O15 0.00120 0.00111 0.00007
O16 0.00028 0.00049 -0.00058
O17 0.05496 -0.05229 -0.02380
O18 -0.00355 0.00801 -0.00603
O19 -0.01349 0.00736 0.00414
O20 -0.01343 0.00715 -0.00473
O21 -0.00974 0.00080 -0.00510
O22 -0.00178 0.00190 0.00014
O23 -0.00065 0.00103 0.00021
O24 0.01382 -0.02495 -0.00335
O25 -0.00137 -0.00346 -0.00660
O26 0.00693 -0.00165 -0.00024
O27 0.00289 0.00746 0.00750
O28 0.00076 -0.00027 -0.00054
O29 -0.00279 0.00680 0.00147
O30 0.04464 -0.01131 0.04757
O31 -0.00500 -0.00546 0.00343
O32 -0.00643 -0.00501 0.00407
O33 -0.00093 -0.00206 0.00069
O34 -0.00188 0.00057 0.01037
O35 -0.00095 -0.00052 0.00168
O36 -0.00276 0.00738 0.00004
Cl1 -0.00023 0.00005 0.00088
Cl2 -0.00044 -0.00109 -0.00125
Cl3 0.00055 0.00123 -0.00012
V1 0.02753 -0.00662 -0.05135
V2 0.01571 0.02692 -0.00491
V3 0.00150 0.00215 0.00222
V4 -0.02147 -0.03434 0.00789
V5 0.00054 -0.00262 -0.00158
V6 0.05671 -0.02926 0.01700
V7 0.03175 -0.02535 0.01917
V8 -0.00086 0.00304 -0.00192
V9 0.01348 -0.00388 -0.00040
Sn1 -0.29001 0.24844 -0.02578
Sn2 0.00714 -0.00260 -0.02920
Sn3 0.00080 -0.00076 -0.00416
Sn4 0.00945 -0.00436 -0.00420
Sn5 -0.01036 0.00074 0.02195
Sn6 0.00484 0.00018 0.00025
Sn7 0.00004 0.01236 -0.00296
Sn8 -0.00174 -0.00179 0.00429
Sn9 0.00010 -0.00042 0.00430
Sn10 -0.02726 -0.05245 0.01390
Sn11 0.00064 0.00115 -0.00042
Sn12 0.00749 -0.00553 -0.00070
Sn13 0.01364 0.02508 0.00949
Sn14 -0.00550 0.00123 -0.00225
Sn15 -0.00054 -0.00182 0.00668

Sn1 moved by -0.01255 0.00821 -0.00007; energy -140510.948451
O1 -0.00006 -0.00088 -0.00029
O2 -0.04343 0.01429 -0.02233
O3 -0.00869 0.00749 -0.00765
O4 -0.00234 0.00126 0.00038
O5 -0.02707 0.00788 0.00426
O6 -0.00507 0.00406 -0.00327
O7 0.01169 0.00096 -0.00469
O8 0.00189 0.00093 0.00134
O9 0.00925 -0.00644 -0.00092
O10 -0.00035 0.00175 -0.00042
O11 0.00380 -0.00023 -0.00345
O12 -0.05692 0.07974 0.03409
O13 0.00229 -0.00279 0.00339
O14 0.00372 -0.00939 0.00394
O15 -0.00091 -0.00115 -0.00049
O16 0.00051 -0.00049 0.00231
O17 -0.05052 0.04534 0.02179
O18 0.00268 -0.00963 0.00490
O19 0.01293 -0.00734 -0.00528
O20 0.01290 -0.00852 0.00484
O21 0.01001 0.00043 0.00351
O22 0.00011 -0.00174 0.00079
O23 0.00238 -0.00050 -0.00055
O24 -0.01496 0.02497 0.00170
O25 0.00070 0.00377 0.00468
O26 -0.00608 0.00117 -0.00110
O27 -0.00402 -0.00736 -0.00930
O28 -0.00083 -0.00048 -0.00072
O29 0.00294 -0.00595 0.00016
O30 -0.04768 0.01263 -0.05218
O31 0.00366 0.00525 -0.00328
O32 0.00602 0.00641 -0.00397
O33 -0.00041 0.00206 -0.00107
O34 0.00243 -0.00055 -0.01354
O35 -0.00008 0.00052 -0.00276
O36 0.00089 -0.00636 -0.00101
Cl1 -0.00016 -0.00005 0.00035
Cl2 0.00051 -0.00149 0.00030
Cl3 -0.00049 0.00134 -0.00082
V1 -0.02468 0.00674 0.05029
V2 -0.01642 -0.02666 0.00438
V3 0.00010 -0.00214 -0.00013
V4 0.02192 0.03426 -0.00827
V5 -0.00003 0.00257 0.00494
V6 -0.05781 0.03016 -0.01689
V7 -0.03158 0.02525 -0.01625
V8 0.00137 -0.00298 0.00527
V9 -0.01572 0.00235 0.00020
Sn1 0.29216 -0.25185 0.02701
Sn2 -0.00720 -0.00002 0.03004
Sn3 -0.00025 0.00075 -0.00106
Sn4 -0.00848 0.00470 0.00497
Sn5 0.01046 -0.00257 -0.01979
Sn6 -0.00490 0.00240 0.00073
Sn7 0.00281 -0.01324 0.00240
Sn8 0.00024 0.00179 -0.00315
Sn9 -0.00268 0.00242 0.00014
Sn10 0.03194 0.05488 -0.01232
Sn11 0.00133 -0.00115 0.00013
Sn12 -0.00475 0.00640 0.00023
Sn13 -0.01265 -0.02539 -0.00869
Sn14 0.00562 0.00061 0.00441
Sn15 -0.00205 -0.00019 -0.00224

Sn1 moved by 0.01255 0.00821 0.00007; energy -140510.948094
O1 -0.00041 -0.00020 -0.00218
O2 0.04807 0.01183 0.02307
O3 0.00654 0.00847 0.00626
O4 0.00152 0.00042 -0.00202
O5 0.06142 0.06696 -0.03369
O6 -0.00459 -0.01236 -0.00627
O7 -0.01243 0.00660 0.00424
O8 -0.01445 -0.00586 -0.00564
O9 -0.00212 0.00587 -0.00218
O10 -0.00149 0.00007 0.00227
O11 0.00023 0.00032 -0.00005
O12 0.01720 0.01468 -0.00624
O13 0.00098 0.00283 -0.00580
O14 0.00606 0.00117 0.00068
O15 0.00283 -0.00725 0.00769
O16 0.00042 0.00003 0.00057
O17 0.02576 0.01503 -0.00412
O18 0.00732 -0.00108 0.00260
O19 -0.00712 0.00570 0.00467
O20 -0.00363 0.00158 -0.00132
O21 -0.00760 0.00049 -0.00407
O22 -0.00161 -0.00083 0.00109
O23 -0.00053 -0.00009 0.00000
O24 0.08056 0.09684 -0.05253
O25 -0.00188 -0.00238 -0.00685
O26 -0.00119 -0.01072 -0.00899
O27 0.00163 -0.00024 0.00146
O28 -0.00019 -0.00079 -0.00183
O29 -0.00267 -0.00619 0.00093
O30 0.03878 0.01714 0.04044
O31 -0.01463 -0.00880 0.00174
O32 -0.00597 0.00624 0.00432
O33 -0.00562 -0.00143 0.00074
O34 0.00008 0.00137 -0.00138
O35 -0.00389 -0.00005 0.00318
O36 -0.00639 -0.01374 0.00308
Cl1 -0.00069 -0.00013 0.00003
Cl2 0.00059 -0.00126 -0.00053
Cl3 0.00096 0.00145 -0.00019
V1 0.00057 -0.01092 -0.00099
V2 0.06143 0.02821 0.01785
V3 0.00304 0.00176 0.00287
V4 -0.02533 0.05145 0.01230
V5 0.00053 0.00109 0.00020
V6 0.01319 -0.02842 -0.00328
V7 0.01935 -0.02928 0.01080
V8 -0.00032 -0.00160 -0.00076
V9 0.01241 0.00307 0.00082
Sn1 -0.32277 -0.30047 -0.00778
Sn2 -0.00043 -0.00287 0.00209
Sn3 0.00151 0.00051 -0.00435
Sn4 0.00882 0.00449 -0.00256
Sn5 -0.00978 -0.00182 0.02154
Sn6 0.00435 0.00309 -0.00047
Sn7 0.02469 0.00769 -0.03854
Sn8 -0.00553 -0.00075 -0.00382
Sn9 -0.00181 -0.00095 0.00459
Sn10 -0.02959 0.05767 0.01449
Sn11 0.00626 0.00003 -0.02165
Sn12 0.00877 0.00435 -0.00307
Sn13 0.03164 0.02066 0.02445
Sn14 -0.00231 0.00221 0.00530
Sn15 -0.00055 -0.00086 0.00677

Sn1 moved by -0.01255 -0.00821 -0.00007; energy -140510.948054
O1 -0.00026 -0.00010 0.00030
O2 -0.04444 -0.01166 -0.02164
O3 -0.00775 -0.00863 -0.00809
O4 -0.00159 0.00033 0.00075
O5 -0.05597 -0.05984 0.03032
O6 0.00498 0.01243 0.00666
O7 0.01096 -0.00619 -0.00410
O8 0.01231 0.00587 0.00420
O9 0.00244 -0.00701 0.00059
O10 -0.00018 -0.00021 -0.00135
O11 0.00151 -0.00085 -0.00030
O12 -0.02081 -0.01556 0.00827
O13 0.00141 -0.00283 0.00313
O14 -0.00535 -0.00122 -0.00359
O15 -0.00257 0.00724 -0.00813
O16 0.00037 -0.00003 0.00116
O17 -0.02606 -0.01531 0.00601
O18 -0.00816 -0.00039 -0.00380
O19 0.00651 -0.00571 -0.00587
O20 0.00320 -0.00294 0.00153
O21 0.00785 0.00068 0.00247
O22 -0.00005 0.00098 -0.00016
O23 0.00226 0.00062 -0.00034
O24 -0.08692 -0.10759 0.05677
O25 0.00121 0.00266 0.00495
O26 0.00210 0.01007 0.00750
O27 -0.00279 0.00035 -0.00327
O28 0.00012 0.00004 0.00056
O29 0.00289 0.00691 0.00068
O30 -0.04134 -0.01499 -0.04441
O31 0.01344 0.00862 -0.00158
O32 0.00559 -0.00492 -0.00421
O33 0.00429 0.00144 -0.00111
O34 0.00050 -0.00137 -0.00185
O35 0.00283 0.00005 -0.00423
O36 0.00459 0.01488 -0.00408
Cl1 0.00029 0.00013 0.00118
Cl2 -0.00052 -0.00132 -0.00041
Cl3 -0.00088 0.00113 -0.00076
V1 0.00240 0.01098 -0.00027
V2 -0.06099 -0.02771 -0.01812
V3 -0.00143 -0.00176 -0.00079
V4 0.02625 -0.05149 -0.01255
V5 -0.00002 -0.00111 0.00317
V6 -0.01546 0.02961 0.00311
V7 -0.01899 0.02917 -0.00748
V8 0.00084 0.00162 0.00414
V9 -0.01469 -0.00440 -0.00107
Sn1 0.32538 0.30072 0.00793
Sn2 0.00030 0.00030 -0.00093
Sn3 -0.00096 -0.00051 -0.00083
Sn4 -0.00786 -0.00428 0.00329
Sn5 0.00990 -0.00003 -0.01939
Sn6 -0.00441 -0.00050 0.00147
Sn7 -0.02206 -0.00872 0.03844
Sn8 0.00407 0.00077 0.00490
Sn9 -0.00079 0.00293 -0.00014
Sn10 0.03342 -0.05526 -0.01293
Sn11 -0.00425 -0.00001 0.02118
Sn12 -0.00605 -0.00357 0.00262
Sn13 -0.03101 -0.02103 -0.02414
Sn14 0.00242 -0.00037 -0.00306
Sn15 -0.00205 -0.00112 -0.00231

Sn1 moved by -0.00534 0.00000 0.01402; energy -140510.949120
O1 0.00010 0.00014 -0.00265
O2 0.00487 -0.00191 0.02978
O3 -0.00078 -0.00101 -0.02054
O4 -0.00188 0.00024 -0.00426
O5 -0.03511 -0.03092 0.04221
O6 -0.00016 -0.00109 0.00479
O7 0.00196 0.00246 0.00652
O8 0.00339 0.00202 0.00177
O9 -0.00114 0.00293 -0.00361
O10 0.00116 0.00229 -0.00372
O11 0.00145 -0.00019 -0.00357
O12 -0.04465 0.04877 0.04820
O13 0.00105 0.00143 -0.00517
O14 -0.00167 0.00026 0.00147
O15 -0.00439 0.00380 -0.00519
O16 -0.00081 0.00001 -0.00081
O17 -0.03118 0.01811 0.03707
O18 -0.00144 0.00292 0.00474
O19 -0.00196 0.00080 0.00705
O20 0.00706 -0.00481 0.00285
O21 -0.00877 0.00157 -0.00504
O22 -0.00006 -0.00064 -0.00189
O23 -0.00007 -0.00012 -0.00172
O24 -0.05883 -0.05473 0.05478
O25 -0.00118 -0.00201 -0.00617
O26 -0.00237 -0.00151 0.00280
O27 -0.00582 -0.00421 -0.00772
O28 -0.00220 -0.00058 -0.00270
O29 0.00219 -0.00009 0.00009
O30 0.02616 0.00120 0.05816
O31 0.00140 0.00236 0.00659
O32 0.01071 0.00081 0.00005
O33 -0.00065 -0.00039 -0.00181
O34 0.00427 -0.00249 -0.01329
O35 -0.00005 0.00025 -0.00510
O36 0.00218 0.00470 -0.00023
Cl1 0.00055 -0.00008 -0.00063
Cl2 0.00080 -0.00121 -0.00146
Cl3 0.00106 0.00134 -0.00186
V1 -0.02496 0.01748 0.03370
V2 -0.01268 0.00077 -0.02696
V3 0.00139 0.00182 0.00420
V4 0.02334 -0.01056 -0.02650
V5 0.00142 0.00175 0.00681
V6 -0.01474 -0.00166 -0.02728
V7 0.01487 -0.01932 0.00292
V8 -0.00075 -0.00158 0.00975
V9 -0.00754 -0.00195 -0.01101
Sn1 0.11645 0.02565 -0.27129
Sn2 -0.00606 0.00679 0.02445
Sn3 0.00061 -0.00044 0.00201
Sn4 -0.00168 -0.00102 -0.00101
Sn5 0.01633 -0.00128 0.02710
Sn6 0.00297 0.00120 0.00505
Sn7 -0.02197 -0.01976 0.02556
Sn8 0.00376 -0.00082 0.00489
Sn9 -0.00142 -0.00089 0.00579
Sn10 0.03032 -0.00024 -0.03553
Sn11 -0.00391 -0.00531 0.01642
Sn12 -0.00092 0.00159 0.00515
Sn13 0.01412 0.01603 0.00306
Sn14 0.00574 0.00235 0.00600
Sn15 0.00011 -0.00103 0.00692

Sn1 moved by 0.00534 0.00000 -0.01402; energy -140510.949142
O1 -0.00078 -0.00046 0.00069
O2 -0.00329 0.00245 -0.03081
O3 -0.00020 0.00088 0.01829
O4 0.00178 0.00051 0.00294
O5 0.03750 0.03357 -0.04240
O6 0.00051 0.00106 -0.00448
O7 -0.00330 -0.00230 -0.00645
O8 -0.00542 -0.00203 -0.00308
O9 0.00140 -0.00408 0.00196
O10 -0.00279 -0.00238 0.00461
O11 0.00026 -0.00032 0.00323
O12 0.03848 -0.04499 -0.04418
O13 0.00135 -0.00142 0.00246
O14 0.00238 -0.00029 -0.00427
O15 0.00470 -0.00377 0.00480
O16 0.00160 0.00000 0.00253
O17 0.03307 -0.02155 -0.03630
O18 0.00055 -0.00445 -0.00596
O19 0.00139 -0.00079 -0.00834
O20 -0.00742 0.00338 -0.00254
O21 0.00902 -0.00039 0.00341
O22 -0.00161 0.00079 0.00283
O23 0.00182 0.00064 0.00134
O24 0.05538 0.04982 -0.05516
O25 0.00052 0.00231 0.00420
O26 0.00321 0.00102 -0.00406
O27 0.00472 0.00427 0.00596
O28 0.00212 -0.00018 0.00142
O29 -0.00196 0.00083 0.00145
O30 -0.02938 0.00051 -0.06086
O31 -0.00276 -0.00259 -0.00640
O32 -0.01097 0.00055 0.00020
O33 -0.00072 0.00038 0.00136
O34 -0.00375 0.00243 0.01006
O35 -0.00103 -0.00027 0.00405
O36 -0.00401 -0.00362 -0.00069
Cl1 -0.00095 0.00009 0.00184
Cl2 -0.00073 -0.00137 0.00051
Cl3 -0.00096 0.00123 0.00093
V1 0.02751 -0.01694 -0.03506
V2 0.01188 -0.00082 0.02637
V3 0.00023 -0.00180 -0.00204
V4 -0.02266 0.01104 0.02618
V5 -0.00090 -0.00177 -0.00340
V6 0.01243 0.00320 0.02705
V7 -0.01456 0.01917 0.00057
V8 0.00123 0.00163 -0.00628
V9 0.00532 0.00047 0.01067
Sn1 -0.10994 -0.02757 0.27355
Sn2 0.00612 -0.00961 -0.02355
Sn3 -0.00006 0.00039 -0.00718
Sn4 0.00263 0.00130 0.00191
Sn5 -0.01583 -0.00056 -0.02482
Sn6 -0.00304 0.00139 -0.00398
Sn7 0.02426 0.01835 -0.02593
Sn8 -0.00524 0.00081 -0.00387
Sn9 -0.00115 0.00286 -0.00127
Sn10 -0.02605 0.00192 0.03705
Sn11 0.00600 0.00547 -0.01688
Sn12 0.00360 -0.00073 -0.00574
Sn13 -0.01317 -0.01625 -0.00210
Sn14 -0.00562 -0.00051 -0.00390
Sn15 -0.00273 -0.00096 -0.00241

Sn2 moved by 0.01255 -0.00821 0.00007; energy -140510.950140
O1 -0.00524 -0.00720 0.00541
O2 0.00189 0.00096 -0.00264
O3 -0.00323 0.00010 -0.00127
O4 -0.00182 -0.00256 0.00226
O5 -0.00021 0.00275 0.00153
O6 -0.00202 -0.00418 -0.00063
O7 0.00285 -0.00548 -0.00900
O8 -0.00107 -0.00040 -0.00135
O9 0.09863 -0.00672 0.02084
O10 0.00040 -0.00042 0.00590
O11 0.00877 -0.00482 0.00848
O12 -0.00289 0.00103 0.00010
O13 -0.00558 0.00778 0.00325
O14 0.00230 -0.00097 -0.00325
O15 -0.00248 0.00000 -0.00040
O16 -0.00252 0.00279 0.00409
O17 0.01096 -0.00814 0.00766
O18 -0.01060 0.00016 -0.00620
O19 0.00100 0.00457 -0.00995
O20 0.00024 -0.00090 -0.00056
O21 0.00349 0.00585 0.00081
O22 -0.00055 0.00051 0.00168
O23 0.00112 0.00384 0.00017
O24 -0.00219 0.00057 -0.00018
O25 -0.00646 -0.00014 -0.00304
O26 0.00104 0.00026 -0.00339
O27 -0.00310 -0.00010 -0.00186
O28 -0.00157 -0.00069 -0.00018
O29 0.00057 0.00040 -0.00104
O30 -0.01063 0.00987 -0.00051
O31 -0.00132 -0.00018 -0.00040
O32 -0.00057 0.00064 -0.00093
O33 0.00207 -0.00295 0.00098
O34 0.00068 -0.00087 -0.00008
O35 0.00188 0.00027 -0.00291
O36 -0.00074 0.00006 -0.00220
Cl1 0.00259 -0.00003 0.00216
Cl2 -0.00161 -0.00125 0.00072
Cl3 -0.00049 0.00149 -0.00083
V1 0.00274 0.00041 0.00039
V2 -0.00341 0.00340 0.00160
V3 0.00035 0.00832 0.00026
V4 0.00199 0.00398 -0.00113
V5 0.00116 -0.00123 0.00058
V6 -0.01054 0.00188 0.00659
V7 0.03101 -0.03493 0.01675
V8 -0.00437 0.00769 -0.00154
V9 -0.00395 -0.00295 0.00372
Sn1 0.00663 -0.00648 -0.00766
Sn2 -0.15686 0.05371 -0.02481
Sn3 -0.00335 -0.00891 -0.01398
Sn4 0.01903 0.02712 0.01185
Sn5 0.00217 -0.00109 0.00140
Sn6 -0.00221 -0.01598 0.00083
Sn7 0.00350 -0.00046 -0.00205
Sn8 0.00144 -0.00019 0.00125
Sn9 0.01825 0.00137 -0.01514
Sn10 0.00687 -0.00003 0.00533
Sn11 -0.00511 -0.02254 0.00038
Sn12 0.00232 0.00023 0.00105
Sn13 0.01148 -0.00060 -0.00267
Sn14 0.00167 0.00135 0.00272
Sn15 0.00563 -0.00999 0.00103

Sn2 moved by -0.01255 0.00821 -0.00007; energy -140510.950178
O1 0.00452 0.00684 -0.00729
O2 -0.00104 -0.00041 0.00129
O3 0.00201 -0.00017 -0.00055
O4 0.00177 0.00332 -0.00348
O5 0.00093 -0.00274 -0.00114
O6 0.00237 0.00422 0.00098
O7 -0.00419 0.00562 0.00909
O8 -0.00097 0.00039 -0.00003
O9 -0.09011 0.00601 -0.02024
O10 -0.00208 0.00024 -0.00495
O11 -0.00691 0.00432 -0.00886
O12 -0.00126 -0.00105 0.00242
O13 0.00791 -0.00778 -0.00587
O14 -0.00151 0.00096 0.00030
O15 0.00271 0.00000 -0.00006
O16 0.00333 -0.00279 -0.00231
O17 -0.01089 0.00748 -0.00627
O18 0.00972 -0.00170 0.00501
O19 -0.00158 -0.00455 0.00853
O20 -0.00059 -0.00052 0.00078
O21 -0.00303 -0.00463 -0.00239
O22 -0.00113 -0.00031 -0.00075
O23 0.00070 -0.00329 -0.00055
O24 0.00033 -0.00166 -0.00077
O25 0.00592 0.00054 0.00121
O26 -0.00022 -0.00078 0.00202
O27 0.00189 0.00017 0.00004
O28 0.00155 -0.00007 -0.00101
O29 -0.00036 0.00039 0.00260
O30 0.00984 -0.00843 -0.00080
O31 -0.00004 0.00000 0.00052
O32 0.00021 0.00078 0.00114
O33 -0.00336 0.00297 -0.00138
O34 -0.00016 0.00087 -0.00306
O35 -0.00286 -0.00025 0.00189
O36 -0.00105 0.00107 0.00121
Cl1 -0.00297 0.00002 -0.00091
Cl2 0.00166 -0.00133 -0.00165
Cl3 0.00054 0.00107 -0.00005
V1 0.00006 -0.00042 -0.00153
V2 0.00282 -0.00340 -0.00213
V3 0.00122 -0.00840 0.00174
V4 -0.00126 -0.00393 0.00075
V5 -0.00068 0.00115 0.00273
V6 0.00831 -0.00037 -0.00682
V7 -0.03040 0.03491 -0.01317
V8 0.00490 -0.00759 0.00485
V9 0.00177 0.00146 -0.00392
Sn1 -0.00223 0.00443 0.00944
Sn2 0.14779 -0.05698 0.02374
Sn3 0.00385 0.00888 0.00866
Sn4 -0.01794 -0.02670 -0.01093
Sn5 -0.00199 -0.00075 0.00077
Sn6 0.00189 0.01794 0.00016
Sn7 -0.00078 -0.00039 0.00158
Sn8 -0.00289 0.00020 -0.00016
Sn9 -0.02063 0.00073 0.01933
Sn10 -0.00256 0.00202 -0.00375
Sn11 0.00725 0.02304 -0.00081
Sn12 0.00038 0.00062 -0.00149
Sn13 -0.01073 0.00021 0.00362
Sn14 -0.00149 0.00049 -0.00056
Sn15 -0.00832 0.00800 0.00324

Sn2 moved by 0.01255 0.00821 0.00007; energy -140510.950154
O1 -0.00689 -0.00732 0.00363
O2 0.00251 0.00158 -0.00286
O3 -0.00354 0.00016 -0.00154
O4 -0.00235 -0.00188 0.00173
O5 0.00029 -0.00007 -0.00138
O6 -0.00635 -0.00416 0.00155
O7 0.00087 -0.00561 -0.00967
O8 -0.00132 -0.00043 -0.00176
O9 0.09477 0.01014 0.02012
O10 0.00061 0.00035 0.00616
O11 0.00997 0.00622 0.00749
O12 -0.00235 0.00060 -0.00070
O13 -0.00346 0.00706 0.00408
O14 0.00219 -0.00021 -0.00337
O15 -0.00244 0.00016 -0.00045
O16 -0.00258 0.00329 0.00460
O17 0.01053 0.00630 0.00654
O18 -0.00927 -0.00131 -0.00533
O19 0.00324 0.00460 -0.01049
O20 -0.00008 -0.00091 -0.00103
O21 0.00376 0.00357 0.00101
O22 -0.00018 -0.00002 0.00099
O23 0.00336 0.00110 -0.00165
O24 -0.00220 0.00068 -0.00018
O25 -0.00593 0.00179 -0.00283
O26 0.00103 -0.00029 -0.00366
O27 -0.00325 -0.00030 -0.00200
O28 -0.00142 -0.00101 -0.00022
O29 0.00074 -0.00250 0.00176
O30 -0.00651 0.01018 -0.00234
O31 -0.00146 -0.00078 -0.00017
O32 -0.00044 0.00068 -0.00085
O33 0.00134 -0.00457 0.00090
O34 0.00044 -0.00085 -0.00001
O35 -0.00043 -0.00277 -0.00073
O36 -0.00137 -0.00025 -0.00155
Cl1 0.00248 0.00039 -0.00064
Cl2 -0.00160 -0.00133 0.00049
Cl3 0.00110 0.00196 0.00182
V1 0.00285 0.00032 0.00091
V2 -0.00249 0.00458 0.00340
V3 0.00468 0.00770 -0.00033
V4 0.00272 0.00297 -0.00847
V5 0.00101 0.00116 0.00025
V6 -0.00962 0.00028 0.00800
V7 0.02178 -0.03425 0.01576
V8 -0.00079 0.00608 -0.00497
V9 -0.00515 -0.00250 0.00256
Sn1 0.00464 -0.00680 0.00112
Sn2 -0.15435 -0.05248 -0.02409
Sn3 -0.00827 -0.00962 -0.00746
Sn4 0.02928 0.02797 0.01301
Sn5 0.00250 -0.00073 0.00227
Sn6 -0.00744 0.02630 -0.00119
Sn7 0.00354 -0.00051 -0.00178
Sn8 0.00134 0.00013 0.00097
Sn9 0.01787 0.00165 -0.01487
Sn10 0.00646 0.00285 0.00522
Sn11 0.00066 0.01315 -0.00076
Sn12 0.00256 0.00030 0.00135
Sn13 0.01119 -0.00345 -0.00257
Sn14 0.00172 0.00063 0.00291
Sn15 -0.00055 -0.00998 0.00128

Sn2 moved by -0.01255 -0.00821 -0.00007; energy -140510.950222
O1 0.00618 0.00701 -0.00548
O2 -0.00160 -0.00095 0.00148
O3 0.00235 -0.00023 -0.00028
O4 0.00229 0.00266 -0.00297
O5 0.00046 0.00002 0.00178
O6 0.00680 0.00427 -0.00128
O7 -0.00213 0.00558 0.00964
O8 -0.00071 0.00035 0.00038
O9 -0.08672 -0.01227 -0.01965
O10 -0.00228 -0.00049 -0.00519
O11 -0.00809 -0.00675 -0.00790
O12 -0.00178 -0.00061 0.00323
O13 0.00580 -0.00704 -0.00674
O14 -0.00141 0.00019 0.00045
O15 0.00267 -0.00016 -0.00001
O16 0.00337 -0.00329 -0.00284
O17 -0.01050 -0.00727 -0.00507
O18 0.00841 -0.00016 0.00414
O19 -0.00381 -0.00457 0.00908
O20 -0.00025 -0.00052 0.00126
O21 -0.00341 -0.00244 -0.00262
O22 -0.00151 0.00026 -0.00008
O23 -0.00158 -0.00060 0.00123
O24 0.00028 -0.00170 -0.00073
O25 0.00537 -0.00155 0.00099
O26 -0.00027 -0.00017 0.00237
O27 0.00204 0.00039 0.00018
O28 0.00141 0.00022 -0.00095
O29 -0.00050 0.00318 -0.00023
O30 0.00558 -0.00871 0.00111
O31 -0.00003 0.00038 0.00040
O32 0.00009 0.00075 0.00106
O33 -0.00251 0.00456 -0.00126
O34 0.00010 0.00090 -0.00314
O35 -0.00051 0.00273 -0.00030
O36 -0.00037 0.00150 0.00051
Cl1 -0.00291 -0.00037 0.00192
Cl2 0.00165 -0.00123 -0.00142
Cl3 -0.00104 0.00062 -0.00273
V1 -0.00007 -0.00033 -0.00204
V2 0.00189 -0.00424 -0.00390
V3 -0.00316 -0.00772 0.00229
V4 -0.00193 -0.00304 0.00828
V5 -0.00055 -0.00124 0.00303
V6 0.00746 0.00115 -0.00831
V7 -0.02142 0.03420 -0.01229
V8 0.00127 -0.00604 0.00833
V9 0.00294 0.00106 -0.00278
Sn1 -0.00035 0.00473 0.00039
Sn2 0.14558 0.05096 0.02311
Sn3 0.00889 0.00958 0.00221
Sn4 -0.02796 -0.02764 -0.01194
Sn5 -0.00235 -0.00112 -0.00009
Sn6 0.00750 -0.02426 0.00228
Sn7 -0.00079 -0.00031 0.00129
Sn8 -0.00278 -0.00012 0.00012
Sn9 -0.02029 0.00026 0.01909
Sn10 -0.00210 -0.00089 -0.00365
Sn11 0.00115 -0.01265 0.00030
Sn12 0.00012 0.00054 -0.00177
Sn13 -0.01041 0.00333 0.00345
Sn14 -0.00154 0.00122 -0.00079
Sn15 -0.00205 0.00807 0.00306

Sn2 moved by -0.00534 0.00000 0.01402; energy -140510.950790
O1 0.00175 0.00182 0.00545
O2 -0.00253 -0.00496 -0.01286
O3 -0.00036 -0.00020 -0.00484
O4 0.00598 0.00744 -0.00376
O5 0.00016 -0.00580 0.00262
O6 0.00791 0.00292 0.00506
O7 -0.00634 -0.00295 0.00170
O8 -0.00192 -0.00023 -0.00488
O9 -0.01801 -0.00219 0.01129
O10 -0.00204 -0.00012 -0.01384
O11 0.00860 -0.00125 -0.01317
O12 0.00010 -0.00194 -0.00238
O13 0.00286 -0.00224 0.00714
O14 -0.00148 0.00566 -0.01276
O15 0.00027 0.00071 -0.00437
O16 0.00799 -0.00777 -0.00372
O17 0.00319 0.00132 0.00603
O18 0.00228 -0.00100 0.00227
O19 -0.00540 0.00134 0.00453
O20 -0.00553 0.00058 -0.00688
O21 0.00200 0.00082 0.00312
O22 -0.00041 -0.00170 -0.00371
O23 -0.00036 -0.00506 0.00404
O24 0.01128 -0.00492 -0.01243
O25 0.00001 0.00043 0.00580
O26 0.00085 -0.00061 -0.00486
O27 -0.00164 -0.00026 -0.00336
O28 -0.00054 -0.00068 -0.00173
O29 -0.00321 0.00607 0.00697
O30 0.00890 -0.00635 0.00446
O31 0.00069 -0.00068 0.00019
O32 -0.00111 0.00007 -0.00371
O33 0.00054 0.00070 0.00451
O34 0.00081 0.00190 -0.00988
O35 -0.00191 0.00348 0.00504
O36 -0.00181 0.00043 -0.00233
Cl1 -0.00306 -0.00116 0.00163
Cl2 0.00114 -0.00138 -0.00083
Cl3 -0.00239 0.00122 0.00157
V1 0.00051 -0.00103 0.00997
V2 0.00056 0.00353 0.00299
V3 0.00230 -0.00498 -0.00458
V4 -0.01367 -0.01946 0.01510
V5 0.00024 0.00103 0.00534
V6 0.02306 -0.00077 0.02296
V7 -0.00102 0.00825 -0.01416
V8 0.00137 -0.01808 0.01646
V9 0.00109 -0.00279 0.00262
Sn1 -0.01530 0.02818 0.02079
Sn2 0.03799 -0.00152 -0.06491
Sn3 0.00207 0.02386 0.02180
Sn4 -0.00121 -0.00626 -0.01318
Sn5 -0.00107 -0.00038 0.01097
Sn6 0.00131 0.00141 -0.01014
Sn7 -0.00395 -0.00012 0.01646
Sn8 -0.00213 -0.00078 0.01005
Sn9 -0.03343 0.00035 -0.00059
Sn10 -0.00047 0.00139 0.00309
Sn11 0.00185 -0.00178 -0.00878
Sn12 0.00253 0.00097 0.00693
Sn13 -0.01027 0.00007 -0.00871
Sn14 0.00076 0.00098 0.00658
Sn15 -0.00039 0.00449 -0.00418

Sn2 moved by 0.00534 0.00000 -0.01402; energy -140510.950792
O1 -0.00242 -0.00212 -0.00744
O2 0.00334 0.00545 0.01138
O3 -0.00088 0.00010 0.00299
O4 -0.00612 -0.00677 0.00255
O5 0.00057 0.00574 -0.00223
O6 -0.00746 -0.00291 -0.00465
O7 0.00492 0.00317 -0.00153
O8 -0.00012 0.00025 0.00350
O9 0.01780 0.00096 -0.01287
O10 0.00039 -0.00005 0.01491
O11 -0.00613 0.00079 0.01151
O12 -0.00423 0.00190 0.00492
O13 -0.00049 0.00224 -0.00988
O14 0.00221 -0.00564 0.00973
O15 -0.00010 -0.00068 0.00390
O16 -0.00729 0.00786 0.00551
O17 -0.00342 -0.00203 -0.00074
O18 -0.00306 -0.00052 -0.00341
O19 0.00476 -0.00135 -0.00576
O20 0.00511 -0.00198 0.00706
O21 -0.00168 0.00036 -0.00471
O22 -0.00125 0.00186 0.00468
O23 0.00212 0.00567 -0.00443
O24 -0.01296 0.00368 0.01132
O25 -0.00072 -0.00012 -0.00773
O26 -0.00001 0.00008 0.00341
O27 0.00040 0.00033 0.00153
O28 0.00045 -0.00007 0.00048
O29 0.00334 -0.00519 -0.00532
O30 -0.00964 0.00775 -0.00558
O31 -0.00201 0.00047 -0.00007
O32 0.00073 0.00131 0.00392
O33 -0.00186 -0.00067 -0.00491
O34 -0.00025 -0.00194 0.00671
O35 0.00090 -0.00351 -0.00617
O36 -0.00005 0.00060 0.00137
Cl1 0.00273 0.00117 -0.00045
Cl2 -0.00108 -0.00120 -0.00010
Cl3 0.00250 0.00136 -0.00256
V1 0.00230 0.00106 -0.01110
V2 -0.00112 -0.00353 -0.00354
V3 -0.00070 0.00504 0.00674
V4 0.01428 0.01935 -0.01519
V5 0.00028 -0.00107 -0.00200
V6 -0.02501 0.00222 -0.02292
V7 0.00109 -0.00794 0.01744
V8 -0.00085 0.01838 -0.01334
V9 -0.00324 0.00132 -0.00281
Sn1 0.01936 -0.02976 -0.01885
Sn2 -0.03785 -0.00112 0.06334
Sn3 -0.00154 -0.02426 -0.02747
Sn4 0.00196 0.00631 0.01395
Sn5 0.00127 -0.00147 -0.00877
Sn6 -0.00140 0.00140 0.01114
Sn7 0.00664 -0.00073 -0.01690
Sn8 0.00073 0.00077 -0.00894
Sn9 0.03137 0.00167 0.00508
Sn10 0.00468 0.00061 -0.00149
Sn11 0.00013 0.00158 0.00843
Sn12 0.00022 -0.00014 -0.00744
Sn13 0.01110 -0.00034 0.00946
Sn14 -0.00059 0.00087 -0.00440
Sn15 -0.00217 -0.00657 0.00870

Sn3 moved by 0.01255 -0.00821 0.00007; energy -140510.948907
O1 -0.00201 -0.00353 0.00431
O2 0.00091 -0.00043 -0.00248
O3 0.00387 0.00489 -0.00390
O4 0.00282 -0.00450 -0.00287
O5 0.00018 0.00041 -0.00011
O6 0.00054 0.00020 0.00101
O7 -0.00062 -0.00047 0.00030
O8 0.00082 -0.00588 -0.00293
O9 0.00299 -0.00313 0.00238
O10 0.02498 -0.06452 0.04653
O11 0.01975 -0.03089 -0.01304
O12 -0.00217 0.00102 0.00064
O13 -0.00228 -0.00276 -0.01741
O14 -0.00025 0.00001 0.00181
O15 0.00085 -0.00831 0.00958
O16 0.06212 -0.01725 -0.00680
O17 -0.00001 -0.00065 0.00332
O18 -0.00006 -0.00212 -0.00094
O19 0.00094 -0.00036 -0.00249
O20 -0.00030 0.00195 0.00201
O21 0.00068 0.00141 -0.00537
O22 0.00439 -0.04217 -0.02322
O23 0.02718 -0.03724 0.02426
O24 -0.00071 -0.00204 0.00021
O25 -0.00512 0.00675 0.00037
O26 0.00037 0.00046 -0.00179
O27 -0.00454 0.00387 -0.00019
O28 -0.01006 0.01399 -0.00362
O29 -0.00034 0.00028 -0.00071
O30 -0.00117 0.00146 -0.00126
O31 -0.00063 0.00068 -0.00053
O32 -0.00201 0.00470 -0.00344
O33 -0.00184 0.00095 0.00033
O34 0.00030 0.00812 -0.00097
O35 -0.00200 0.00844 -0.00029
O36 -0.00098 0.00116 0.00069
Cl1 0.05221 0.00027 -0.01306
Cl2 -0.00281 -0.00353 -0.00086
Cl3 -0.01117 0.00300 0.00190
V1 0.00213 -0.00667 0.00011
V2 0.00008 -0.00070 0.00090
V3 0.02452 -0.00825 -0.00387
V4 -0.00017 0.00112 -0.00213
V5 -0.00381 -0.04367 -0.00083
V6 -0.00197 0.00259 -0.00137
V7 -0.00337 0.00341 0.00903
V8 -0.00848 -0.04008 -0.00649
V9 0.00059 -0.00191 0.00146
Sn1 0.00308 -0.00109 0.00170
Sn2 -0.00003 -0.00471 -0.01182
Sn3 -0.21940 0.25783 -0.05381
Sn4 0.00019 0.00042 -0.00294
Sn5 -0.00135 0.00452 0.00529
Sn6 -0.01226 0.00542 0.01165
Sn7 -0.01116 0.00603 0.02056
Sn8 0.01142 -0.00074 -0.01150
Sn9 -0.00141 0.04532 0.02694
Sn10 0.00292 -0.00018 0.00115
Sn11 0.00168 -0.00143 -0.00008
Sn12 -0.00071 -0.00253 -0.01906
Sn13 0.00154 -0.00256 0.00052
Sn14 0.00893 -0.00375 0.00512
Sn15 0.05220 -0.04260 0.03809

Sn3 moved by -0.01255 0.00821 -0.00007; energy -140510.948920
O1 0.00139 0.00321 -0.00620
O2 -0.00010 0.00096 0.00118
O3 -0.00502 -0.00492 0.00209
O4 -0.00282 0.00531 0.00160
O5 0.00056 -0.00041 0.00048
O6 -0.00016 -0.00019 -0.00060
O7 -0.00080 0.00063 -0.00010
O8 -0.00287 0.00589 0.00151
O9 -0.00268 0.00191 -0.00397
O10 -0.02629 0.06723 -0.04835
O11 -0.01769 0.03028 0.01271
O12 -0.00196 -0.00101 0.00188
O13 0.00466 0.00273 0.01472
O14 0.00101 -0.00002 -0.00471
O15 -0.00048 0.00826 -0.00994
O16 -0.05443 0.01746 0.00894
O17 0.00019 -0.00012 -0.00184
O18 -0.00083 0.00061 -0.00026
O19 -0.00151 0.00036 0.00110
O20 -0.00003 -0.00344 -0.00183
O21 -0.00036 -0.00018 0.00377
O22 -0.00671 0.04219 0.02376
O23 -0.02532 0.03565 -0.02258
O24 -0.00106 0.00090 -0.00117
O25 0.00449 -0.00639 -0.00229
O26 0.00044 -0.00099 0.00051
O27 0.00342 -0.00382 -0.00159
O28 0.01007 -0.01465 0.00229
O29 0.00052 0.00049 0.00218
O30 0.00028 0.00004 0.00006
O31 -0.00080 -0.00084 0.00073
O32 0.00166 -0.00321 0.00362
O33 0.00049 -0.00095 -0.00072
O34 0.00022 -0.00812 -0.00206
O35 0.00101 -0.00842 -0.00060
O36 -0.00079 -0.00002 -0.00165
Cl1 -0.05726 -0.00074 0.01581
Cl2 0.00288 0.00100 -0.00007
Cl3 0.01128 -0.00047 -0.00284
V1 0.00062 0.00665 -0.00129
V2 -0.00058 0.00069 -0.00141
V3 -0.02288 0.00821 0.00596
V4 0.00073 -0.00111 0.00177
V5 0.00399 0.04335 0.00410
V6 -0.00008 -0.00109 0.00109
V7 0.00356 -0.00341 -0.00560
V8 0.00919 0.04029 0.00972
V9 -0.00263 0.00042 -0.00174
Sn1 0.00117 -0.00089 -0.00014
Sn2 0.00004 0.00213 0.01283
Sn3 0.21663 -0.25777 0.04676
Sn4 0.00071 -0.00018 0.00373
Sn5 0.00150 -0.00639 -0.00314
Sn6 0.01223 -0.00284 -0.01065
Sn7 0.01382 -0.00690 -0.02086
Sn8 -0.01284 0.00077 0.01251
Sn9 -0.00131 -0.04305 -0.02240
Sn10 0.00133 0.00215 0.00041
Sn11 0.00038 0.00143 -0.00034
Sn12 0.00327 0.00342 0.01872
Sn13 -0.00064 0.00231 0.00028
Sn14 -0.00880 0.00560 -0.00304
Sn15 -0.05402 0.04001 -0.03283

Sn3 moved by -0.00534 0.00000 0.01402; energy -140510.949311
O1 -0.00042 0.00032 -0.00528
O2 0.00020 -0.00005 0.00229
O3 0.00693 0.00485 -0.00185
O4 0.00362 0.00183 0.00625
O5 -0.00025 0.00000 -0.00111
O6 -0.00026 0.00000 -0.00297
O7 -0.00056 -0.00073 -0.00274
O8 -0.00772 0.00000 -0.01175
O9 -0.00049 0.00023 -0.00535
O10 0.00685 -0.04125 0.06751
O11 -0.00007 0.03011 0.04814
O12 -0.00054 0.00000 -0.00178
O13 -0.00178 0.00000 0.00325
O14 0.00203 0.00000 -0.00192
O15 0.02102 0.00000 -0.01619
O16 -0.02371 0.00000 0.02703
O17 0.00076 -0.00072 -0.00350
O18 -0.00191 -0.00083 -0.00321
O19 0.00068 0.00000 -0.00396
O20 -0.00226 -0.00342 -0.00387
O21 -0.00049 -0.00023 -0.00535
O22 0.00685 0.04125 0.06751
O23 -0.00007 -0.03011 0.04814
O24 0.00134 0.00152 -0.00598
O25 -0.00042 -0.00032 -0.00528
O26 0.00020 0.00005 0.00229
O27 0.00693 -0.00485 -0.00185
O28 0.00362 -0.00183 0.00625
O29 0.00076 0.00072 -0.00350
O30 -0.00191 0.00083 -0.00321
O31 -0.00056 0.00073 -0.00274
O32 -0.00226 0.00342 -0.00387
O33 0.00167 0.00000 -0.00190
O34 0.00185 0.00000 -0.00049
O35 -0.00015 0.00000 0.00192
O36 0.00134 -0.00152 -0.00598
Cl1 -0.04518 0.00000 0.01496
Cl2 0.00100 -0.00025 0.00048
Cl3 0.00100 0.00025 0.00048
V1 0.00011 0.00000 0.00268
V2 0.00527 0.00000 0.00528
V3 -0.01464 0.00000 0.00634
V4 -0.00185 0.00000 0.00547
V5 -0.00546 0.01159 -0.02997
V6 0.00160 0.00053 0.00333
V7 0.00279 0.00000 0.00756
V8 -0.00546 -0.01159 -0.02997
V9 0.00160 -0.00053 0.00333
Sn1 -0.00009 -0.00141 0.00433
Sn2 -0.00656 0.00597 0.02207
Sn3 0.03980 0.00000 -0.27266
Sn4 0.00031 0.00077 0.00739
Sn5 -0.00303 -0.00276 -0.00555
Sn6 -0.00656 -0.00597 0.02207
Sn7 -0.00084 -0.02133 0.03443
Sn8 -0.02032 0.00000 -0.00115
Sn9 0.02019 -0.00695 -0.00943
Sn10 -0.00009 0.00141 0.00433
Sn11 -0.00106 0.00000 0.00243
Sn12 -0.00084 0.02133 0.03443
Sn13 0.00031 -0.00077 0.00739
Sn14 -0.00303 0.00276 -0.00555
Sn15 0.02019 0.00695 -0.00943

Sn3 moved by 0.00534 0.00000 -0.01402; energy -140510.949389
O1 -0.00022 -0.00065 0.00345
O2 0.00063 0.00057 -0.00364
O3 -0.00805 -0.00496 0.00001
O4 -0.00361 -0.00107 -0.00754
O5 0.00099 0.00000 0.00154
O6 0.00068 0.00000 0.00340
O7 -0.00083 0.00093 0.00293
O8 0.00579 0.00000 0.01048
O9 0.00079 -0.00145 0.00379
O10 -0.00942 0.04422 -0.06806
O11 0.00258 -0.02811 -0.04696
O12 -0.00359 0.00000 0.00431
O13 0.00415 0.00000 -0.00579
O14 -0.00131 0.00000 -0.00098
O15 -0.02112 0.00000 0.01620
O16 0.02498 0.00000 -0.02498
O17 -0.00059 -0.00007 0.00504
O18 0.00105 -0.00067 0.00205
O19 -0.00127 0.00000 0.00265
O20 0.00188 0.00199 0.00405
O21 0.00079 0.00145 0.00379
O22 -0.00942 -0.04422 -0.06806
O23 0.00258 0.02811 -0.04696
O24 -0.00315 -0.00271 0.00510
O25 -0.00022 0.00065 0.00345
O26 0.00063 -0.00057 -0.00364
O27 -0.00805 0.00496 0.00001
O28 -0.00361 0.00107 -0.00754
O29 -0.00059 0.00007 0.00504
O30 0.00105 0.00067 0.00205
O31 -0.00083 -0.00093 0.00293
O32 0.00188 -0.00199 0.00405
O33 -0.00301 0.00000 0.00155
O34 -0.00129 0.00000 -0.00279
O35 -0.00088 0.00000 -0.00282
O36 -0.00315 0.00271 0.00510
Cl1 0.04234 0.00000 -0.01357
Cl2 -0.00092 -0.00230 -0.00143
Cl3 -0.00092 0.00230 -0.00143
V1 0.00260 0.00000 -0.00372
V2 -0.00587 0.00000 -0.00592
V3 0.01628 0.00000 -0.00430
V4 0.00249 0.00000 -0.00592
V5 0.00587 -0.01134 0.03331
V6 -0.00368 0.00096 -0.00360
V7 -0.00254 0.00000 -0.00424
V8 0.00587 0.01134 0.03331
V9 -0.00368 -0.00096 -0.00360
Sn1 0.00435 -0.00052 -0.00281
Sn2 0.00650 -0.00836 -0.02094
Sn3 -0.03651 0.00000 0.26686
Sn4 0.00061 -0.00050 -0.00667
Sn5 0.00318 0.00094 0.00777
Sn6 0.00650 0.00836 -0.02094
Sn7 0.00331 0.02109 -0.03520
Sn8 0.01919 0.00000 0.00235
Sn9 -0.02291 0.00885 0.01365
Sn10 0.00435 0.00052 -0.00281
Sn11 0.00311 0.00000 -0.00293
Sn12 0.00331 -0.02109 -0.03520
Sn13 0.00061 0.00050 -0.00667
Sn14 0.00318 -0.00094 0.00777
Sn15 -0.02291 -0.00885 0.01365

Sn4 moved by 0.01255 -0.00821 0.00007; energy -140510.948725
O1 0.02648 -0.01432 -0.02663
O2 -0.00446 -0.00119 0.00208
O3 -0.00166 0.00055 -0.00186
O4 0.00253 -0.00161 0.00360
O5 -0.01317 0.00808 0.00023
O6 0.02839 -0.00863 0.00663
O7 0.04684 -0.01531 -0.05796
O8 0.00149 0.00199 0.00279
O9 0.02350 -0.01110 0.00338
O10 -0.00060 -0.00024 0.00101
O11 0.00278 -0.00065 -0.00006
O12 -0.00232 0.00692 -0.00734
O13 0.00308 0.00603 0.00418
O14 -0.00204 -0.00364 -0.00205
O15 -0.00027 -0.00167 -0.00152
O16 0.00084 -0.00004 0.00257
O17 -0.00412 -0.00378 -0.00041
O18 0.08421 -0.08588 0.02384
O19 0.01006 0.00194 -0.00827
O20 0.00401 -0.00349 0.00324
O21 0.00228 0.01322 0.00118
O22 -0.00062 0.00026 0.00095
O23 0.00020 0.00110 0.00149
O24 -0.00084 -0.00101 -0.00170
O25 0.00538 0.00575 -0.00485
O26 -0.00177 0.00124 -0.00263
O27 -0.00109 0.00084 -0.00270
O28 -0.00059 -0.00038 -0.00112
O29 -0.00857 -0.00309 -0.00063
O30 -0.00009 0.00528 -0.00094
O31 0.00046 0.01417 0.00421
O32 0.00003 0.00204 -0.00031
O33 0.03462 -0.03817 0.01140
O34 0.00066 0.00004 -0.00336
O35 -0.00355 -0.00048 -0.00808
O36 0.00044 -0.00628 -0.01244
Cl1 -0.00040 -0.00002 0.00112
Cl2 -0.00183 -0.00109 -0.00009
Cl3 -0.00042 0.00134 -0.00141
V1 -0.00275 0.00096 0.00522
V2 0.01431 -0.01951 -0.01783
V3 -0.01400 0.00958 0.01943
V4 0.00581 0.01127 0.00309
V5 0.00144 -0.00216 0.00323
V6 0.00363 0.02498 -0.00898
V7 -0.04362 -0.05178 -0.00993
V8 -0.00104 0.00201 0.00336
V9 0.00354 -0.00800 0.00190
Sn1 0.01076 -0.00597 0.00277
Sn2 0.00570 0.00594 0.00487
Sn3 -0.00021 -0.00001 -0.00323
Sn4 -0.25968 0.24075 0.04272
Sn5 0.00173 -0.00115 -0.00130
Sn6 0.00976 0.00302 -0.00531
Sn7 -0.00046 -0.00166 -0.00123
Sn8 0.00058 0.00010 0.00060
Sn9 -0.00769 -0.00457 -0.01284
Sn10 0.03952 -0.01091 0.03689
Sn11 0.03790 -0.00641 0.00999
Sn12 -0.00600 0.00101 0.00302
Sn13 -0.02992 -0.04988 -0.00833
Sn14 0.00106 0.00096 0.00291
Sn15 -0.00030 -0.00730 0.00140

Sn4 moved by -0.01255 0.00821 -0.00007; energy -140510.948746
O1 -0.02759 0.01427 0.02467
O2 0.00525 0.00171 -0.00341
O3 0.00052 -0.00061 0.00003
O4 -0.00263 0.00237 -0.00493
O5 0.01403 -0.00808 0.00011
O6 -0.02873 0.00794 -0.00649
O7 -0.04913 0.01500 0.06097
O8 -0.00352 -0.00197 -0.00415
O9 -0.02258 0.01053 -0.00465
O10 -0.00106 0.00008 -0.00011
O11 -0.00108 0.00012 -0.00033
O12 -0.00181 -0.00688 0.00993
O13 -0.00063 -0.00603 -0.00681
O14 0.00281 0.00358 -0.00086
O15 0.00054 0.00165 0.00106
O16 -0.00005 0.00002 -0.00084
O17 0.00429 0.00303 0.00200
O18 -0.07888 0.07473 -0.02202
O19 -0.01066 -0.00194 0.00704
O20 -0.00435 0.00211 -0.00297
O21 -0.00203 -0.01205 -0.00279
O22 -0.00104 -0.00011 -0.00003
O23 0.00151 -0.00059 -0.00181
O24 -0.00099 -0.00006 0.00077
O25 -0.00610 -0.00544 0.00295
O26 0.00260 -0.00177 0.00124
O27 -0.00005 -0.00077 0.00087
O28 0.00051 -0.00036 -0.00017
O29 0.00867 0.00380 0.00216
O30 -0.00076 -0.00376 -0.00025
O31 -0.00183 -0.01439 -0.00415
O32 -0.00040 -0.00066 0.00054
O33 -0.03976 0.04385 -0.01499
O34 -0.00017 -0.00004 0.00012
O35 0.00248 0.00047 0.00707
O36 -0.00220 0.00732 0.01137
Cl1 0.00002 0.00002 0.00009
Cl2 0.00193 -0.00150 -0.00087
Cl3 0.00050 0.00124 0.00047
V1 0.00552 -0.00096 -0.00640
V2 -0.01489 0.01932 0.01749
V3 0.01576 -0.00972 -0.01736
V4 -0.00530 -0.01117 -0.00355
V5 -0.00094 0.00210 0.00013
V6 -0.00572 -0.02345 0.00868
V7 0.04363 0.05159 0.01329
V8 0.00158 -0.00197 0.00001
V9 -0.00564 0.00659 -0.00209
Sn1 -0.00654 0.00389 -0.00121
Sn2 -0.00566 -0.00862 -0.00386
Sn3 0.00074 0.00004 -0.00196
Sn4 0.25942 -0.23607 -0.04484
Sn5 -0.00160 -0.00069 0.00346
Sn6 -0.00976 -0.00039 0.00624
Sn7 0.00316 0.00082 0.00075
Sn8 -0.00205 -0.00010 0.00047
Sn9 0.00499 0.00672 0.01739
Sn10 -0.03491 0.01262 -0.03492
Sn11 -0.03616 0.00658 -0.01062
Sn12 0.00863 -0.00018 -0.00347
Sn13 0.03131 0.05001 0.00921
Sn14 -0.00093 0.00087 -0.00073
Sn15 -0.00229 0.00530 0.00305

Sn4 moved by 0.01255 0.00821 0.00007; energy -140510.948552
O1 0.02664 0.01363 -0.03051
O2 -0.00519 -0.00187 0.00316
O3 -0.00160 -0.00098 -0.00122
O4 0.00325 -0.00003 0.00584
O5 -0.00320 0.00355 -0.00028
O6 0.07650 0.08341 0.01908
O7 0.04593 0.01661 -0.05693
O8 0.00203 0.00372 0.00187
O9 0.05540 0.05773 0.02238
O10 -0.00083 0.00004 0.00000
O11 -0.00025 0.00026 -0.00641
O12 -0.00206 0.00130 0.00083
O13 0.00660 -0.00347 -0.00812
O14 -0.00796 -0.00349 -0.00526
O15 -0.00037 -0.00107 -0.00190
O16 0.00033 -0.00061 -0.00017
O17 -0.01304 -0.00740 0.00252
O18 0.02135 0.01369 0.00349
O19 -0.00022 -0.00803 0.00562
O20 0.00328 -0.00203 0.00442
O21 -0.00177 -0.00362 -0.00222
O22 -0.00065 -0.00006 0.00136
O23 -0.00003 -0.00072 0.00094
O24 -0.00174 -0.00732 -0.00668
O25 0.00264 -0.00625 0.00567
O26 -0.00060 0.00070 -0.00279
O27 -0.00086 0.00152 -0.00203
O28 0.00054 -0.00114 0.00194
O29 -0.00800 0.00395 0.00043
O30 0.00380 -0.01336 0.00008
O31 0.01109 0.00419 -0.00820
O32 -0.00033 0.00023 -0.00012
O33 0.02431 0.01062 0.00418
O34 0.00044 0.00013 -0.00041
O35 0.00167 0.00036 -0.00033
O36 0.00104 0.00727 -0.01133
Cl1 -0.00169 -0.00013 0.00065
Cl2 -0.00134 -0.00092 0.00074
Cl3 -0.00027 0.00118 -0.00114
V1 -0.00072 0.00156 -0.00206
V2 0.00340 -0.02840 -0.00733
V3 -0.00650 0.00588 -0.00920
V4 0.03723 0.00862 0.03327
V5 -0.00006 0.00021 0.00095
V6 0.01465 0.01703 -0.02149
V7 -0.03774 0.05193 -0.00940
V8 -0.00183 -0.00196 0.00186
V9 0.00480 0.00312 -0.00005
Sn1 0.01068 0.00302 0.00142
Sn2 0.04114 0.00675 0.01100
Sn3 0.00157 0.00212 -0.00185
Sn4 -0.27330 -0.26154 0.04234
Sn5 0.00194 -0.00106 -0.00229
Sn6 0.01225 -0.00003 -0.00458
Sn7 -0.00162 -0.00066 0.00270
Sn8 0.00025 0.00008 0.00212
Sn9 -0.01411 -0.00847 0.01443
Sn10 0.00930 -0.01523 0.00631
Sn11 0.00373 -0.00548 0.00408
Sn12 -0.00600 -0.00071 0.00291
Sn13 -0.03413 0.05576 -0.00840
Sn14 0.00116 0.00084 0.00209
Sn15 -0.00099 0.00503 0.00201

Sn4 moved by -0.01255 -0.00821 -0.00007; energy -140510.948557
O1 -0.02776 -0.01418 0.02856
O2 0.00601 0.00238 -0.00452
O3 0.00044 0.00089 -0.00059
O4 -0.00335 0.00077 -0.00718
O5 0.00397 -0.00360 0.00062
O6 -0.06947 -0.07400 -0.01561
O7 -0.04808 -0.01581 0.05966
O8 -0.00403 -0.00373 -0.00320
O9 -0.06054 -0.06691 -0.02737
O10 -0.00083 -0.00019 0.00093
O11 0.00196 -0.00079 0.00611
O12 -0.00209 -0.00133 0.00175
O13 -0.00428 0.00346 0.00550
O14 0.00872 0.00346 0.00232
O15 0.00064 0.00106 0.00145
O16 0.00046 0.00060 0.00190
O17 0.01329 0.00660 -0.00095
O18 -0.02296 -0.01444 -0.00497
O19 -0.00041 0.00811 -0.00693
O20 -0.00366 0.00063 -0.00419
O21 0.00202 0.00482 0.00062
O22 -0.00101 0.00022 -0.00043
O23 0.00174 0.00126 -0.00125
O24 -0.00011 0.00624 0.00571
O25 -0.00324 0.00655 -0.00752
O26 0.00140 -0.00115 0.00145
O27 -0.00030 -0.00142 0.00020
O28 -0.00060 0.00042 -0.00322
O29 0.00815 -0.00318 0.00109
O30 -0.00469 0.01492 -0.00128
O31 -0.01245 -0.00442 0.00837
O32 -0.00007 0.00116 0.00033
O33 -0.02516 -0.01108 -0.00428
O34 0.00013 -0.00013 -0.00286
O35 -0.00276 -0.00036 -0.00078
O36 -0.00279 -0.00601 0.01028
Cl1 0.00131 0.00013 0.00057
Cl2 0.00144 -0.00167 -0.00171
Cl3 0.00034 0.00139 0.00020
V1 0.00349 -0.00156 0.00094
V2 -0.00390 0.02832 0.00665
V3 0.00803 -0.00606 0.01142
V4 -0.03634 -0.00842 -0.03340
V5 0.00056 -0.00027 0.00244
V6 -0.01681 -0.01550 0.02156
V7 0.03844 -0.05227 0.01278
V8 0.00237 0.00202 0.00153
V9 -0.00695 -0.00460 -0.00014
Sn1 -0.00646 -0.00494 0.00018
Sn2 -0.04162 -0.00957 -0.01024
Sn3 -0.00102 -0.00212 -0.00336
Sn4 0.27471 0.25962 -0.04400
Sn5 -0.00182 -0.00078 0.00445
Sn6 -0.01225 0.00255 0.00554
Sn7 0.00431 -0.00018 -0.00318
Sn8 -0.00171 -0.00008 -0.00104
Sn9 0.01165 0.01061 -0.00994
Sn10 -0.00517 0.01709 -0.00482
Sn11 -0.00161 0.00557 -0.00446
Sn12 0.00866 0.00155 -0.00339
Sn13 0.03469 -0.05564 0.00920
Sn14 -0.00103 0.00099 0.00004
Sn15 -0.00161 -0.00702 0.00243

Sn4 moved by -0.00534 0.00000 0.01402; energy -140510.948039
O1 -0.05372 0.00191 0.11787
O2 0.01141 0.00416 -0.01560
O3 -0.00197 0.00034 -0.00588
O4 -0.00797 0.00149 -0.01738
O5 0.00769 -0.00506 0.00433
O6 -0.00464 -0.00242 0.02002
O7 -0.08556 -0.00211 0.14356
O8 -0.00491 -0.00719 -0.01134
O9 -0.00120 0.00409 0.02169
O10 -0.00040 -0.00053 -0.00634
O11 -0.00573 -0.00378 0.00018
O12 -0.00012 -0.00072 -0.00045
O13 -0.00111 -0.00977 0.00515
O14 0.00466 0.00529 -0.00880
O15 -0.00316 -0.00042 -0.00497
O16 -0.00029 -0.00123 -0.00164
O17 0.00728 0.00571 0.00737
O18 -0.00464 0.00235 0.01812
O19 -0.00512 0.00451 0.00954
O20 -0.00664 0.00588 -0.01163
O21 0.00169 0.00213 0.00583
O22 -0.00021 0.00006 -0.00543
O23 -0.00012 0.00003 0.00122
O24 0.00148 -0.00486 -0.00255
O25 -0.00009 0.00679 0.00414
O26 0.00055 -0.00034 -0.00584
O27 -0.00362 0.00086 -0.00537
O28 -0.00083 0.00378 -0.00619
O29 -0.00186 0.00242 0.00615
O30 0.00147 -0.00021 0.00478
O31 -0.00697 -0.01922 0.00887
O32 -0.00163 -0.00116 -0.00382
O33 -0.00250 -0.00839 0.02757
O34 0.00153 0.00064 -0.01190
O35 -0.00832 0.00257 0.00023
O36 -0.01293 -0.00240 -0.00745
Cl1 0.00434 -0.00006 -0.00159
Cl2 0.00683 -0.00243 -0.00453
Cl3 0.00041 0.00126 -0.00095
V1 0.00399 -0.00480 0.01215
V2 -0.02376 0.04907 0.02255
V3 0.01369 -0.03811 0.03203
V4 0.00655 0.00862 -0.00248
V5 -0.00046 -0.00112 0.00784
V6 -0.02654 -0.03996 0.02507
V7 0.00426 -0.00054 -0.02624
V8 0.00677 -0.00029 0.00887
V9 -0.00452 0.00318 0.00479
Sn1 -0.00577 0.00061 -0.00281
Sn2 0.00343 -0.00359 -0.01110
Sn3 -0.00172 0.00250 0.00374
Sn4 0.16843 0.00406 -0.40596
Sn5 -0.00171 -0.00072 0.01600
Sn6 -0.00814 0.00114 -0.00759
Sn7 0.00295 0.00402 0.01175
Sn8 0.00039 -0.00013 0.00960
Sn9 0.00742 0.03837 0.03998
Sn10 0.01130 -0.00610 0.00147
Sn11 0.00762 0.00194 -0.00940
Sn12 0.00627 -0.00032 0.01894
Sn13 0.00473 -0.00154 -0.02820
Sn14 0.00126 0.00100 0.00825
Sn15 0.00046 -0.00127 0.00376

Sn4 moved by 0.00534 0.00000 -0.01402; energy -140510.948067
O1 0.05767 -0.00223 -0.13409
O2 -0.01058 -0.00366 0.01426
O3 0.00083 -0.00039 0.00407
O4 0.00788 -0.00072 0.01615
O5 -0.00681 0.00500 -0.00404
O6 0.00448 0.00168 -0.01986
O7 0.07402 0.00267 -0.12925
O8 0.00293 0.00715 0.00995
O9 0.00195 -0.00458 -0.02298
O10 -0.00127 0.00036 0.00727
O11 0.00749 0.00330 -0.00054
O12 -0.00403 0.00071 0.00315
O13 0.00354 0.00985 -0.00784
O14 -0.00388 -0.00531 0.00590
O15 0.00342 0.00041 0.00451
O16 0.00109 0.00124 0.00338
O17 -0.00701 -0.00640 -0.00578
O18 0.00312 -0.00312 -0.01956
O19 0.00447 -0.00442 -0.01076
O20 0.00629 -0.00718 0.01182
O21 -0.00143 -0.00095 -0.00746
O22 -0.00146 0.00011 0.00634
O23 0.00185 0.00050 -0.00159
O24 -0.00330 0.00375 0.00162
O25 -0.00054 -0.00649 -0.00615
O26 0.00025 -0.00014 0.00451
O27 0.00246 -0.00079 0.00353
O28 0.00075 -0.00456 0.00494
O29 0.00210 -0.00165 -0.00455
O30 -0.00233 0.00175 -0.00596
O31 0.00557 0.01897 -0.00868
O32 0.00130 0.00254 0.00410
O33 0.00120 0.00812 -0.02776
O34 -0.00112 -0.00063 0.00869
O35 0.00730 -0.00261 -0.00127
O36 0.01085 0.00351 0.00641
Cl1 -0.00475 0.00006 0.00282
Cl2 -0.00676 -0.00014 0.00359
Cl3 -0.00034 0.00131 0.00000
V1 -0.00115 0.00474 -0.01343
V2 0.02291 -0.04909 -0.02288
V3 -0.01216 0.03849 -0.03038
V4 -0.00594 -0.00859 0.00186
V5 0.00097 0.00104 -0.00447
V6 0.02398 0.04115 -0.02492
V7 -0.00390 0.00096 0.02961
V8 -0.00630 0.00037 -0.00552
V9 0.00233 -0.00465 -0.00505
Sn1 0.00997 -0.00260 0.00433
Sn2 -0.00340 0.00104 0.01216
Sn3 0.00228 -0.00251 -0.00896
Sn4 -0.16061 -0.00435 0.40762
Sn5 0.00185 -0.00111 -0.01386
Sn6 0.00810 0.00144 0.00867
Sn7 -0.00024 -0.00483 -0.01224
Sn8 -0.00184 0.00012 -0.00854
Sn9 -0.01007 -0.03682 -0.03621
Sn10 -0.00704 0.00807 -0.00016
Sn11 -0.00547 -0.00196 0.00908
Sn12 -0.00357 0.00118 -0.01925
Sn13 -0.00375 0.00083 0.02906
Sn14 -0.00110 0.00083 -0.00611
Sn15 -0.00305 -0.00076 0.00069

Sn5 moved by 0.01255 -0.00821 0.00007; energy -140510.950177
O1 0.00115 -0.00042 0.00267
O2 0.01597 -0.00739 -0.00332
O3 0.09946 -0.00575 0.02113
O4 0.00246 -0.00285 0.01100
O5 0.00229 -0.00221 0.00004
O6 0.00015 -0.00044 -0.00053
O7 -0.00179 0.00063 0.00059
O8 -0.00309 -0.00448 -0.00118
O9 -0.00206 -0.00047 -0.00106
O10 -0.00576 -0.00767 0.00650
O11 -0.00156 -0.00229 0.00353
O12 -0.00024 0.00477 -0.00797
O13 0.00166 0.00025 -0.00140
O14 0.00056 0.00244 -0.00044
O15 0.00286 -0.00332 0.00072
O16 0.00169 -0.00062 0.00029
O17 0.00132 0.00099 -0.00035
O18 -0.00092 -0.00051 -0.00197
O19 -0.00047 0.00058 -0.00163
O20 -0.00988 0.00890 -0.00080
O21 -0.00217 0.00054 -0.00175
O22 -0.00607 -0.00033 -0.00162
O23 -0.00056 0.00058 0.00051
O24 0.00294 -0.00559 -0.00937
O25 0.00022 0.00105 0.00035
O26 0.00071 -0.00004 -0.00140
O27 0.00258 0.00440 0.00041
O28 -0.00071 0.00212 0.00089
O29 -0.00028 0.00050 -0.00202
O30 -0.00097 0.00092 -0.00223
O31 -0.00081 -0.00076 -0.00102
O32 -0.01058 0.00220 -0.00560
O33 -0.00288 0.00007 -0.00007
O34 -0.00708 0.00694 0.00566
O35 -0.00284 0.00225 0.00387
O36 -0.00144 0.00103 -0.00101
Cl1 0.00030 -0.00073 0.00260
Cl2 0.00132 -0.00189 -0.00065
Cl3 -0.00135 0.00140 0.00025
V1 0.03450 -0.03582 0.01083
V2 0.00109 0.00330 -0.00193
V3 0.00016 -0.00496 -0.00504
V4 -0.00293 0.00240 0.00154
V5 0.00507 -0.00718 -0.00016
V6 0.00195 -0.00219 -0.00666
V7 0.00133 0.00002 0.00359
V8 0.01166 0.00045 -0.01130
V9 0.00325 -0.00117 0.00389
Sn1 -0.00822 0.00068 0.01159
Sn2 0.00220 -0.00121 -0.00001
Sn3 0.00071 0.00829 -0.00408
Sn4 0.00227 0.00020 -0.00041
Sn5 -0.15222 0.05028 -0.02762
Sn6 0.00159 0.00161 0.00186
Sn7 0.02108 0.02626 0.01057
Sn8 -0.00582 -0.02195 -0.00363
Sn9 -0.00748 0.00755 -0.00057
Sn10 -0.00118 -0.00201 0.00537
Sn11 0.00405 -0.00054 -0.00149
Sn12 0.01327 0.00007 -0.00336
Sn13 0.00156 -0.00015 0.00187
Sn14 -0.00164 -0.01627 0.00062
Sn15 -0.00038 -0.00242 0.00090

Sn5 moved by -0.01255 0.00821 -0.00007; energy -140510.950116
O1 -0.00181 0.00009 -0.00464
O2 -0.01515 0.00794 0.00213
O3 -0.10936 0.00501 -0.02522
O4 -0.00261 0.00366 -0.01242
O5 -0.00157 0.00221 0.00034
O6 0.00023 0.00048 0.00093
O7 0.00052 -0.00062 -0.00048
O8 0.00110 0.00440 -0.00015
O9 0.00242 -0.00074 -0.00054
O10 0.00417 0.00758 -0.00561
O11 0.00334 0.00176 -0.00393
O12 -0.00392 -0.00479 0.01064
O13 0.00073 -0.00024 -0.00129
O14 0.00022 -0.00249 -0.00249
O15 -0.00264 0.00333 -0.00116
O16 -0.00090 0.00062 0.00143
O17 -0.00119 -0.00185 0.00191
O18 0.00004 -0.00101 0.00080
O19 -0.00009 -0.00058 0.00027
O20 0.00944 -0.01023 0.00114
O21 0.00253 0.00065 0.00015
O22 0.00432 0.00043 0.00247
O23 0.00232 -0.00006 -0.00095
O24 -0.00484 0.00458 0.00853
O25 -0.00089 -0.00073 -0.00229
O26 0.00004 -0.00046 0.00012
O27 -0.00391 -0.00433 -0.00226
O28 0.00061 -0.00291 -0.00218
O29 0.00050 0.00022 0.00355
O30 0.00009 0.00059 0.00105
O31 -0.00067 0.00045 0.00127
O32 0.01023 -0.00075 0.00582
O33 0.00157 -0.00006 -0.00033
O34 0.00768 -0.00692 -0.00888
O35 0.00182 -0.00225 -0.00499
O36 -0.00031 0.00017 0.00006
Cl1 -0.00069 0.00073 -0.00142
Cl2 -0.00125 -0.00067 -0.00034
Cl3 0.00143 0.00119 -0.00120
V1 -0.03210 0.03582 -0.01213
V2 -0.00177 -0.00317 0.00141
V3 0.00145 0.00500 0.00721
V4 0.00358 -0.00248 -0.00194
V5 -0.00449 0.00709 0.00366
V6 -0.00416 0.00377 0.00618
V7 -0.00113 0.00000 -0.00020
V8 -0.01129 -0.00047 0.01489
V9 -0.00543 -0.00030 -0.00417
Sn1 0.01264 -0.00273 -0.01006
Sn2 -0.00231 -0.00136 0.00103
Sn3 -0.00016 -0.00823 -0.00100
Sn4 -0.00141 0.00004 0.00126
Sn5 0.16187 -0.05140 0.03214
Sn6 -0.00171 0.00098 -0.00080
Sn7 -0.01854 -0.02724 -0.01116
Sn8 0.00425 0.02145 0.00465
Sn9 0.00483 -0.00559 0.00510
Sn10 0.00556 0.00400 -0.00390
Sn11 -0.00207 0.00053 0.00114
Sn12 -0.01041 0.00089 0.00278
Sn13 -0.00062 -0.00011 -0.00110
Sn14 0.00202 0.01870 0.00155
Sn15 -0.00221 0.00042 0.00359

Sn5 moved by 0.01255 0.00821 0.00007; energy -140510.950150
O1 0.00085 0.00017 0.00231
O2 0.01546 0.00736 -0.00275
O3 0.09757 0.01178 0.02078
O4 0.00219 0.00384 0.01072
O5 0.00215 -0.00117 -0.00008
O6 -0.00001 -0.00052 -0.00076
O7 -0.00153 0.00141 0.00050
O8 -0.00762 -0.00451 0.00144
O9 -0.00208 -0.00045 -0.00105
O10 -0.00767 -0.00797 0.00465
O11 -0.00183 -0.00218 0.00288
O12 0.00175 0.00474 -0.00742
O13 0.00140 -0.00010 -0.00053
O14 0.00009 -0.00057 -0.00202
O15 0.00233 -0.00458 0.00030
O16 -0.00015 -0.00263 0.00208
O17 0.00145 0.00183 -0.00017
O18 -0.00082 -0.00054 -0.00176
O19 -0.00054 0.00054 -0.00154
O20 -0.00543 0.00922 -0.00319
O21 -0.00202 0.00045 -0.00163
O22 -0.00610 0.00203 -0.00168
O23 -0.00088 0.00042 0.00047
O24 0.00124 -0.00566 -0.00957
O25 0.00034 0.00089 -0.00033
O26 0.00143 -0.00249 -0.00029
O27 0.00284 0.00222 0.00083
O28 0.00144 0.00010 -0.00095
O29 -0.00041 0.00008 -0.00155
O30 -0.00099 0.00093 -0.00210
O31 -0.00100 -0.00103 -0.00052
O32 -0.00936 0.00040 -0.00471
O33 -0.00242 0.00021 -0.00008
O34 -0.00537 0.00659 0.00664
O35 -0.00223 0.00199 0.00373
O36 -0.00155 0.00030 -0.00077
Cl1 -0.00162 0.00001 0.00062
Cl2 0.00161 -0.00117 0.00105
Cl3 -0.00116 0.00126 0.00023
V1 0.02587 -0.03506 0.01059
V2 0.00202 0.00252 -0.01030
V3 -0.00220 -0.00584 -0.00212
V4 -0.00205 0.00341 0.00287
V5 0.00008 -0.00757 -0.00024
V6 0.00119 -0.00275 0.00042
V7 0.00151 0.00002 0.00299
V8 0.01180 0.00131 -0.01089
V9 0.00281 0.00063 0.00354
Sn1 -0.00769 -0.00181 0.01140
Sn2 0.00221 -0.00084 0.00065
Sn3 0.00737 0.00748 -0.00373
Sn4 0.00208 0.00031 -0.00034
Sn5 -0.15311 -0.05356 -0.02610
Sn6 0.00151 0.00088 0.00175
Sn7 0.03073 0.02753 0.01178
Sn8 -0.00119 0.01271 0.00043
Sn9 -0.00330 0.00637 -0.00509
Sn10 -0.00225 -0.00106 0.00329
Sn11 0.00345 -0.00002 -0.00205
Sn12 0.01294 -0.00329 -0.00337
Sn13 0.00154 -0.00026 0.00185
Sn14 -0.00641 0.02569 -0.00190
Sn15 -0.00029 -0.00001 0.00079

Sn5 moved by -0.01255 -0.00821 -0.00007; energy -140510.950121
O1 -0.00152 -0.00049 -0.00425
O2 -0.01469 -0.00678 0.00162
O3 -0.10721 -0.01089 -0.02482
O4 -0.00231 -0.00312 -0.01208
O5 -0.00142 0.00122 0.00045
O6 0.00040 0.00053 0.00117
O7 0.00019 -0.00121 -0.00034
O8 0.00549 0.00444 -0.00267
O9 0.00242 -0.00075 -0.00056
O10 0.00605 0.00777 -0.00381
O11 0.00358 0.00165 -0.00331
O12 -0.00594 -0.00478 0.01005
O13 0.00098 0.00010 -0.00216
O14 0.00066 0.00058 -0.00091
O15 -0.00226 0.00463 -0.00079
O16 0.00091 0.00265 -0.00036
O17 -0.00131 -0.00264 0.00173
O18 -0.00005 -0.00097 0.00058
O19 -0.00002 -0.00055 0.00019
O20 0.00512 -0.01060 0.00346
O21 0.00236 0.00074 0.00003
O22 0.00435 -0.00175 0.00251
O23 0.00263 0.00011 -0.00091
O24 -0.00309 0.00456 0.00876
O25 -0.00100 -0.00057 -0.00160
O26 -0.00060 0.00199 -0.00107
O27 -0.00405 -0.00211 -0.00263
O28 -0.00149 -0.00085 -0.00030
O29 0.00059 0.00069 0.00313
O30 0.00012 0.00057 0.00093
O31 -0.00037 0.00082 0.00072
O32 0.00899 0.00098 0.00494
O33 0.00112 -0.00021 -0.00031
O34 0.00595 -0.00662 -0.00978
O35 0.00125 -0.00199 -0.00479
O36 -0.00026 0.00086 -0.00015
Cl1 0.00122 -0.00003 0.00055
Cl2 -0.00156 -0.00140 -0.00204
Cl3 0.00123 0.00130 -0.00118
V1 -0.02322 0.03514 -0.01186
V2 -0.00275 -0.00257 0.00953
V3 0.00377 0.00588 0.00426
V4 0.00275 -0.00345 -0.00329
V5 0.00042 0.00741 0.00365
V6 -0.00340 0.00432 -0.00065
V7 -0.00129 -0.00001 0.00041
V8 -0.01145 -0.00115 0.01442
V9 -0.00496 -0.00211 -0.00383
Sn1 0.01214 -0.00010 -0.00987
Sn2 -0.00231 -0.00173 0.00039
Sn3 -0.00673 -0.00747 -0.00132
Sn4 -0.00119 -0.00006 0.00115
Sn5 0.16269 0.05074 0.03055
Sn6 -0.00162 0.00169 -0.00071
Sn7 -0.02852 -0.02848 -0.01247
Sn8 -0.00006 -0.01320 0.00068
Sn9 0.00075 -0.00440 0.00962
Sn10 0.00657 0.00302 -0.00179
Sn11 -0.00147 0.00002 0.00168
Sn12 -0.01008 0.00397 0.00281
Sn13 -0.00064 0.00000 -0.00107
Sn14 0.00640 -0.02331 0.00403
Sn15 -0.00229 -0.00201 0.00370

Sn5 moved by -0.00534 0.00000 0.01402; energy -140510.950622
O1 -0.00134 -0.00029 -0.01051
O2 -0.00669 0.00231 0.04411
O3 -0.02093 -0.00041 0.00840
O4 0.01537 -0.00042 -0.02037
O5 -0.00139 0.00675 -0.01071
O6 -0.00056 0.00005 -0.00362
O7 0.00844 -0.00452 -0.00966
O8 0.00607 0.00275 0.00446
O9 -0.00123 -0.00040 -0.00542
O10 0.00048 0.00199 0.00701
O11 0.00502 0.00343 -0.00414
O12 -0.01002 0.00312 0.00552
O13 0.00207 0.00066 -0.00604
O14 -0.00062 -0.00409 0.00360
O15 0.00210 0.00047 0.00325
O16 0.00032 0.00340 0.00225
O17 -0.00108 -0.00690 -0.01108
O18 -0.00104 -0.00057 -0.00389
O19 0.00304 -0.00294 -0.00609
O20 0.00723 -0.00656 0.00564
O21 -0.00189 -0.00043 -0.00382
O22 -0.00190 0.00036 0.00640
O23 0.00077 0.00074 -0.00181
O24 -0.00696 -0.00377 0.00107
O25 -0.00088 -0.00200 -0.00491
O26 -0.00157 0.00534 0.00636
O27 0.00022 -0.00007 0.00204
O28 0.00013 -0.00317 0.00125
O29 0.00118 0.00080 -0.00326
O30 -0.00245 0.00067 -0.00406
O31 -0.00076 0.00046 -0.00243
O32 0.00235 0.00105 0.00293
O33 -0.00111 0.00018 -0.00508
O34 0.00012 -0.00211 0.00816
O35 0.00315 -0.00351 -0.00417
O36 0.00041 0.00051 -0.00044
Cl1 -0.00212 0.00047 0.00336
Cl2 -0.00092 -0.00137 0.00201
Cl3 0.00133 0.00137 -0.00086
V1 -0.00055 0.00901 -0.01828
V2 -0.01579 -0.01613 0.01615
V3 0.00116 0.01264 0.01384
V4 0.00063 0.00373 0.00270
V5 0.00172 0.00170 -0.00260
V6 -0.01363 0.02167 0.01217
V7 -0.00060 0.00010 0.01115
V8 -0.02050 0.00149 -0.00258
V9 -0.00267 -0.00066 0.00106
Sn1 0.02926 -0.00153 0.03083
Sn2 -0.00022 -0.00065 0.01077
Sn3 0.00336 -0.00352 -0.00697
Sn4 -0.00355 -0.00074 0.01440
Sn5 0.03419 0.00080 -0.08950
Sn6 0.00113 0.00115 0.00619
Sn7 -0.00104 -0.00774 -0.01391
Sn8 -0.00119 0.00071 -0.00762
Sn9 -0.00166 -0.01350 0.01855
Sn10 0.00423 -0.00434 0.00431
Sn11 0.00013 -0.00061 0.00836
Sn12 -0.00861 0.00168 -0.00885
Sn13 0.00152 0.00062 0.00766
Sn14 0.00001 0.00148 -0.00908
Sn15 -0.00169 -0.00070 0.00578

Sn5 moved by 0.00534 0.00000 -0.01402; energy -140510.950547
O1 0.00064 -0.00004 0.00844
O2 0.00863 -0.00190 -0.05277
O3 0.02027 0.00037 -0.01037
O4 -0.01517 0.00118 0.01882
O5 0.00215 -0.00675 0.01113
O6 0.00094 -0.00006 0.00399
O7 -0.00986 0.00480 0.00987
O8 -0.00815 -0.00277 -0.00589
O9 0.00161 -0.00078 0.00383
O10 -0.00215 -0.00217 -0.00597
O11 -0.00317 -0.00387 0.00370
O12 0.00596 -0.00313 -0.00300
O13 0.00032 -0.00064 0.00335
O14 0.00139 0.00413 -0.00658
O15 -0.00189 -0.00051 -0.00372
O16 0.00048 -0.00333 -0.00050
O17 0.00128 0.00615 0.01273
O18 0.00016 -0.00094 0.00270
O19 -0.00363 0.00298 0.00481
O20 -0.00768 0.00526 -0.00550
O21 0.00226 0.00163 0.00223
O22 0.00026 -0.00019 -0.00544
O23 0.00099 -0.00020 0.00141
O24 0.00523 0.00266 -0.00209
O25 0.00019 0.00229 0.00296
O26 0.00243 -0.00593 -0.00778
O27 -0.00141 0.00017 -0.00387
O28 -0.00019 0.00236 -0.00247
O29 -0.00101 -0.00003 0.00489
O30 0.00159 0.00085 0.00289
O31 -0.00058 -0.00064 0.00257
O32 -0.00283 0.00037 -0.00276
O33 -0.00017 -0.00021 0.00468
O34 0.00040 0.00211 -0.01124
O35 -0.00408 0.00344 0.00302
O36 -0.00224 0.00059 -0.00053
Cl1 0.00168 -0.00045 -0.00209
Cl2 0.00094 -0.00121 -0.00291
Cl3 -0.00126 0.00120 -0.00010
V1 0.00353 -0.00931 0.01719
V2 0.01533 0.01621 -0.01701
V3 0.00044 -0.01235 -0.01149
V4 0.00006 -0.00374 -0.00309
V5 -0.00121 -0.00171 0.00591
V6 0.01158 -0.02041 -0.01267
V7 0.00083 -0.00012 -0.00776
V8 0.02057 -0.00140 0.00580
V9 0.00055 -0.00082 -0.00130
Sn1 -0.02526 -0.00047 -0.02968
Sn2 0.00008 -0.00193 -0.00975
Sn3 -0.00280 0.00345 0.00170
Sn4 0.00448 0.00102 -0.01356
Sn5 -0.03589 -0.00246 0.09983
Sn6 -0.00125 0.00143 -0.00517
Sn7 0.00392 0.00713 0.01350
Sn8 -0.00025 -0.00054 0.00871
Sn9 -0.00091 0.01516 -0.01375
Sn10 0.00003 0.00638 -0.00280
Sn11 0.00181 0.00061 -0.00870
Sn12 0.01140 -0.00086 0.00845
Sn13 -0.00062 -0.00087 -0.00681
Sn14 0.00013 0.00013 0.01126
Sn15 -0.00091 -0.00131 -0.00128

Sn7 moved by 0.01255 -0.00821 0.00007; energy -140510.948681
O1 0.00004 -0.00021 0.00032
O2 -0.00384 -0.00325 -0.00205
O3 0.02379 -0.01003 0.00272
O4 0.00252 -0.00037 -0.00028
O5 0.00033 -0.00206 -0.00161
O6 0.00319 0.00199 0.00435
O7 -0.00007 -0.00139 -0.00104
O8 0.02792 -0.00832 0.00552
O9 -0.00110 -0.00014 -0.00070
O10 0.02147 -0.01498 -0.02287
O11 0.00227 -0.00007 0.00611
O12 0.00514 -0.00042 -0.00465
O13 0.00128 0.00005 -0.00268
O14 -0.01337 0.00607 0.00088
O15 0.05516 -0.06708 0.02151
O16 0.00069 -0.00076 -0.00451
O17 -0.00637 -0.00173 0.00467
O18 0.00034 0.00112 0.00025
O19 0.00125 0.00366 -0.00677
O20 -0.00152 0.00372 -0.00085
O21 -0.00063 0.00113 -0.00218
O22 0.00476 0.00430 -0.00593
O23 0.00092 0.00109 -0.00027
O24 0.03851 -0.01234 -0.05314
O25 -0.00009 0.00018 0.00028
O26 -0.00665 -0.00237 -0.00105
O27 0.00210 0.01392 -0.00135
O28 -0.00022 0.00048 0.00081
O29 -0.00636 0.00120 -0.00322
O30 0.00388 -0.00340 0.00374
O31 0.00121 -0.00636 -0.00963
O32 0.07246 -0.06660 0.02175
O33 -0.00077 -0.00103 -0.00071
O34 0.00215 0.00597 0.00844
O35 -0.00055 0.00157 0.00270
O36 0.00031 0.01353 0.00552
Cl1 -0.00154 -0.00050 0.00182
Cl2 -0.00061 -0.00134 -0.00113
Cl3 -0.00159 0.00134 -0.00013
V1 -0.04079 -0.05498 -0.01643
V2 0.00458 0.01103 0.00280
V3 0.00068 -0.00019 -0.00007
V4 0.01435 -0.01613 -0.01833
V5 0.00095 -0.00651 -0.00032
V6 0.00569 -0.00049 0.00238
V7 -0.00409 0.00069 0.00640
V8 -0.00444 -0.00472 -0.00998
V9 0.03208 -0.00909 0.03101
Sn1 0.00626 0.02013 -0.00714
Sn2 0.00220 -0.00124 -0.00346
Sn3 -0.01016 0.00967 0.00410
Sn4 -0.00144 -0.00123 -0.00137
Sn5 0.00686 0.00602 0.00576
Sn6 0.00093 0.00107 0.00222
Sn7 -0.26373 0.24989 0.03117
Sn8 0.04540 -0.00789 0.00908
Sn9 -0.00289 0.00326 0.00295
Sn10 0.00811 -0.00492 0.00184
Sn11 0.00261 0.00008 -0.00110
Sn12 -0.03298 -0.05153 -0.00702
Sn13 -0.00700 0.00074 0.00158
Sn14 0.01042 0.00275 -0.00319
Sn15 0.00000 -0.00295 0.00252

Sn7 moved by -0.01255 0.00821 -0.00007; energy -140510.948625
O1 -0.00070 -0.00011 -0.00220
O2 0.00469 0.00375 0.00067
O3 -0.02569 0.00926 -0.00487
O4 -0.00253 0.00113 -0.00095
O5 0.00039 0.00208 0.00197
O6 -0.00280 -0.00201 -0.00398
O7 -0.00127 0.00155 0.00115
O8 -0.02916 0.00900 -0.00665
O9 0.00139 -0.00106 -0.00090
O10 -0.02274 0.01465 0.02367
O11 -0.00052 -0.00044 -0.00639
O12 -0.00930 0.00044 0.00716
O13 0.00111 -0.00005 0.00002
O14 0.01407 -0.00609 -0.00379
O15 -0.04902 0.05893 -0.01894
O16 0.00013 0.00075 0.00620
O17 0.00661 0.00094 -0.00315
O18 -0.00120 -0.00263 -0.00143
O19 -0.00183 -0.00369 0.00547
O20 0.00113 -0.00510 0.00107
O21 0.00092 0.00006 0.00058
O22 -0.00636 -0.00415 0.00685
O23 0.00081 -0.00057 -0.00007
O24 -0.03971 0.01156 0.04998
O25 -0.00058 0.00014 -0.00218
O26 0.00755 0.00190 -0.00026
O27 -0.00320 -0.01382 -0.00045
O28 0.00018 -0.00122 -0.00210
O29 0.00656 -0.00043 0.00480
O30 -0.00478 0.00493 -0.00496
O31 -0.00262 0.00623 0.00987
O32 -0.07875 0.07725 -0.02483
O33 -0.00059 0.00105 0.00032
O34 -0.00167 -0.00598 -0.01163
O35 -0.00050 -0.00155 -0.00370
O36 -0.00210 -0.01234 -0.00642
Cl1 0.00112 0.00049 -0.00058
Cl2 0.00067 -0.00124 0.00017
Cl3 0.00163 0.00125 -0.00081
V1 0.04386 0.05526 0.01530
V2 -0.00500 -0.01111 -0.00329
V3 0.00093 0.00016 0.00215
V4 -0.01367 0.01624 0.01771
V5 -0.00046 0.00646 0.00368
V6 -0.00779 0.00203 -0.00264
V7 0.00436 -0.00069 -0.00301
V8 0.00501 0.00462 0.01325
V9 -0.03440 0.00783 -0.03151
Sn1 -0.00206 -0.02215 0.00876
Sn2 -0.00225 -0.00134 0.00447
Sn3 0.01060 -0.00954 -0.00939
Sn4 0.00235 0.00150 0.00221
Sn5 -0.00682 -0.00775 -0.00359
Sn6 -0.00099 0.00151 -0.00122
Sn7 0.26536 -0.25195 -0.02876
Sn8 -0.04646 0.00766 -0.00781
Sn9 0.00027 -0.00122 0.00149
Sn10 -0.00388 0.00684 -0.00033
Sn11 -0.00057 -0.00008 0.00069
Sn12 0.03520 0.05191 0.00653
Sn13 0.00798 -0.00101 -0.00076
Sn14 -0.01036 -0.00098 0.00541
Sn15 -0.00258 0.00095 0.00193

Sn7 moved by 0.01255 0.00821 0.00007; energy -140510.948517
O1 -0.00025 -0.00018 -0.00126
O2 -0.01274 -0.00600 0.00224
O3 0.07126 0.07860 0.02824
O4 -0.00047 0.00029 -0.00692
O5 -0.00728 -0.00171 -0.00318
O6 0.00340 0.00359 0.00285
O7 -0.00113 -0.00740 -0.00565
O8 0.06767 0.07100 0.01341
O9 -0.00069 -0.00137 -0.00099
O10 0.02220 0.01667 -0.01773
O11 0.00194 0.00047 0.00528
O12 -0.00397 -0.00985 0.00814
O13 0.00157 0.00004 -0.00063
O14 -0.00335 0.00237 -0.00248
O15 0.02990 0.00875 0.00475
O16 0.00249 0.00019 0.00124
O17 -0.00572 -0.00354 0.00390
O18 -0.00004 -0.00134 -0.00002
O19 0.00077 0.00085 -0.00217
O20 0.00274 -0.01527 0.00174
O21 -0.00016 0.00181 -0.00184
O22 0.00217 -0.00738 0.00839
O23 0.00106 -0.00028 0.00152
O24 0.03311 0.01544 -0.04674
O25 -0.00014 -0.00018 -0.00026
O26 -0.00807 0.00239 -0.00091
O27 -0.00266 -0.00234 -0.00270
O28 -0.00071 -0.00112 -0.00024
O29 0.00068 0.00137 -0.00220
O30 0.00281 -0.00127 0.00342
O31 0.00047 0.00702 -0.00908
O32 0.02263 0.01508 0.00444
O33 -0.00094 -0.00069 -0.00164
O34 0.00733 -0.00493 -0.01119
O35 -0.00170 0.00112 -0.00001
O36 0.00903 0.00404 -0.00664
Cl1 -0.00171 -0.00009 0.00111
Cl2 -0.00037 -0.00123 -0.00110
Cl3 -0.00027 0.00148 0.00009
V1 -0.04004 0.05187 -0.00949
V2 0.03413 0.00854 0.03406
V3 0.00123 0.00166 0.00150
V4 0.00577 -0.02235 -0.00633
V5 0.00083 0.00623 0.00177
V6 0.00571 0.00406 0.00042
V7 -0.00226 0.00129 0.00153
V8 -0.00873 -0.01353 0.01062
V9 0.00435 -0.01357 0.00305
Sn1 0.02012 0.01555 -0.02443
Sn2 0.00216 -0.00131 -0.00315
Sn3 -0.00371 0.00619 -0.01820
Sn4 -0.00242 -0.00023 0.00343
Sn5 0.04284 0.00735 0.01078
Sn6 0.00112 0.00113 0.00171
Sn7 -0.27585 -0.26964 0.02675
Sn8 0.00484 -0.00608 0.00433
Sn9 -0.00297 -0.00107 0.00300
Sn10 0.00948 0.00509 0.00095
Sn11 0.00197 0.00004 0.00033
Sn12 -0.03423 0.05442 -0.00803
Sn13 -0.00665 -0.00100 0.00261
Sn14 0.01304 -0.00042 -0.00368
Sn15 -0.00160 -0.00060 0.00129

Sn7 moved by -0.01255 -0.00821 -0.00007; energy -140510.948481
O1 -0.00041 -0.00014 -0.00066
O2 0.01352 0.00655 -0.00360
O3 -0.06605 -0.06958 -0.02664
O4 0.00042 0.00046 0.00561
O5 0.00801 0.00170 0.00358
O6 -0.00303 -0.00358 -0.00251
O7 -0.00017 0.00755 0.00577
O8 -0.07629 -0.08029 -0.01774
O9 0.00099 0.00017 -0.00061
O10 -0.02347 -0.01662 0.01854
O11 -0.00020 -0.00097 -0.00555
O12 -0.00013 0.00976 -0.00548
O13 0.00082 -0.00004 -0.00200
O14 0.00412 -0.00235 -0.00046
O15 -0.03034 -0.00819 -0.00549
O16 -0.00166 -0.00020 0.00053
O17 0.00594 0.00275 -0.00235
O18 -0.00083 -0.00020 -0.00116
O19 -0.00133 -0.00084 0.00082
O20 -0.00310 0.01385 -0.00148
O21 0.00046 -0.00062 0.00025
O22 -0.00390 0.00755 -0.00751
O23 0.00067 0.00079 -0.00187
O24 -0.03451 -0.01702 0.04398
O25 -0.00053 0.00050 -0.00165
O26 0.00896 -0.00291 -0.00038
O27 0.00159 0.00241 0.00089
O28 0.00065 0.00036 -0.00103
O29 -0.00047 -0.00067 0.00373
O30 -0.00369 0.00282 -0.00463
O31 -0.00189 -0.00740 0.00930
O32 -0.02228 -0.01444 -0.00392
O33 -0.00042 0.00070 0.00124
O34 -0.00680 0.00494 0.00797
O35 0.00065 -0.00109 -0.00099
O36 -0.01083 -0.00291 0.00561
Cl1 0.00128 0.00008 0.00012
Cl2 0.00044 -0.00134 0.00014
Cl3 0.00033 0.00110 -0.00102
V1 0.04242 -0.05160 0.00830
V2 -0.03490 -0.00865 -0.03491
V3 0.00038 -0.00166 0.00060
V4 -0.00516 0.02245 0.00606
V5 -0.00032 -0.00632 0.00160
V6 -0.00783 -0.00263 -0.00069
V7 0.00251 -0.00129 0.00189
V8 0.00910 0.01342 -0.00730
V9 -0.00637 0.01222 -0.00319
Sn1 -0.01580 -0.01754 0.02555
Sn2 -0.00221 -0.00127 0.00415
Sn3 0.00435 -0.00604 0.01295
Sn4 0.00335 0.00051 -0.00258
Sn5 -0.04225 -0.00893 -0.00838
Sn6 -0.00118 0.00145 -0.00068
Sn7 0.27763 0.26967 -0.02555
Sn8 -0.00639 0.00598 -0.00325
Sn9 0.00035 0.00304 0.00145
Sn10 -0.00521 -0.00304 0.00054
Sn11 0.00007 -0.00005 -0.00076
Sn12 0.03729 -0.05400 0.00759
Sn13 0.00763 0.00071 -0.00178
Sn14 -0.01299 0.00231 0.00589
Sn15 -0.00098 -0.00137 0.00314

Sn7 moved by -0.00534 0.00000 0.01402; energy -140510.948388
O1 -0.00072 -0.00052 -0.00788
O2 0.00830 0.00609 0.00682
O3 -0.00522 0.00375 0.01788
O4 -0.00820 -0.00281 -0.00134
O5 0.00082 0.00080 -0.00241
O6 -0.00402 -0.00717 -0.01067
O7 0.00082 -0.00418 -0.00175
O8 -0.00565 -0.00214 0.02072
O9 -0.00164 0.00050 -0.00685
O10 -0.04724 -0.00524 0.11467
O11 -0.00209 -0.00120 -0.01875
O12 -0.00530 0.00726 0.00906
O13 0.00144 0.00037 -0.00910
O14 0.00567 -0.00247 0.00545
O15 -0.00563 -0.00262 0.01968
O16 -0.00665 0.00443 -0.00200
O17 0.01529 0.00388 -0.01493
O18 -0.00128 -0.00182 -0.00420
O19 0.00105 0.00043 -0.00312
O20 0.00214 -0.00252 0.00666
O21 -0.00304 0.00077 -0.00534
O22 -0.00247 0.01067 0.00463
O23 0.00099 0.00174 -0.00403
O24 -0.05891 -0.00560 0.11548
O25 -0.00025 -0.00015 -0.00717
O26 -0.00053 0.00107 0.00502
O27 0.00138 -0.00057 0.00573
O28 -0.00017 -0.00005 -0.00045
O29 0.00014 0.00118 -0.00335
O30 -0.00642 0.00793 -0.01238
O31 -0.01200 -0.00296 -0.00540
O32 -0.00115 -0.00003 0.02203
O33 -0.00334 -0.00028 -0.00590
O34 -0.00329 -0.00665 0.01240
O35 0.00152 -0.00459 -0.00704
O36 -0.00751 -0.01475 0.00780
Cl1 0.00672 0.00143 -0.00344
Cl2 0.00007 -0.00127 -0.00056
Cl3 0.00515 0.00081 -0.00277
V1 0.00800 0.00180 -0.03103
V2 0.00672 0.01113 -0.00204
V3 -0.00046 0.00301 0.00806
V4 -0.02225 0.04150 0.01899
V5 0.00110 -0.00176 0.00306
V6 -0.00743 0.00203 -0.00492
V7 0.00323 -0.00472 0.01216
V8 0.00741 0.04251 0.03145
V9 0.00641 -0.00741 0.00068
Sn1 -0.02542 -0.03951 0.02455
Sn2 -0.00301 -0.00103 0.01814
Sn3 0.00411 -0.03737 0.03470
Sn4 0.00246 0.00387 0.01259
Sn5 0.00247 -0.00303 -0.01071
Sn6 0.00110 0.00116 0.00761
Sn7 0.14728 0.00061 -0.36512
Sn8 0.00040 0.00222 -0.01123
Sn9 0.00629 0.00037 0.01137
Sn10 -0.00257 0.00338 0.00523
Sn11 0.00124 -0.00006 0.00725
Sn12 0.00829 0.00100 -0.02710
Sn13 0.00704 -0.00006 0.02007
Sn14 -0.00834 0.00086 -0.00703
Sn15 -0.00290 -0.00404 0.01009

Sn7 moved by 0.00534 0.00000 -0.01402; energy -140510.948393
O1 0.00006 0.00019 0.00595
O2 -0.00758 -0.00564 -0.00818
O3 0.00355 -0.00464 -0.02006
O4 0.00815 0.00353 0.00009
O5 -0.00011 -0.00081 0.00276
O6 0.00438 0.00720 0.01105
O7 -0.00218 0.00439 0.00186
O8 0.00419 0.00287 -0.02190
O9 0.00198 -0.00170 0.00525
O10 0.04172 0.00504 -0.10037
O11 0.00386 0.00072 0.01838
O12 0.00118 -0.00735 -0.00644
O13 0.00096 -0.00038 0.00642
O14 -0.00502 0.00250 -0.00835
O15 0.00546 0.00337 -0.02039
O16 0.00742 -0.00438 0.00372
O17 -0.01507 -0.00466 0.01646
O18 0.00040 0.00029 0.00300
O19 -0.00158 -0.00044 0.00171
O20 -0.00249 0.00113 -0.00640
O21 0.00338 0.00042 0.00375
O22 0.00077 -0.01045 -0.00365
O23 0.00076 -0.00120 0.00367
O24 0.06565 0.00390 -0.12957
O25 -0.00041 0.00049 0.00525
O26 0.00131 -0.00160 -0.00639
O27 -0.00245 0.00063 -0.00753
O28 0.00012 -0.00071 -0.00082
O29 0.00005 -0.00047 0.00489
O30 0.00555 -0.00645 0.01125
O31 0.01090 0.00277 0.00557
O32 0.00139 0.00070 -0.02145
O33 0.00203 0.00029 0.00551
O34 0.00361 0.00653 -0.01540
O35 -0.00254 0.00462 0.00608
O36 0.00573 0.01591 -0.00885
Cl1 -0.00712 -0.00143 0.00466
Cl2 -0.00002 -0.00130 -0.00037
Cl3 -0.00507 0.00175 0.00182
V1 -0.00522 -0.00226 0.02959
V2 -0.00723 -0.01120 0.00171
V3 0.00206 -0.00302 -0.00594
V4 0.02318 -0.04146 -0.01954
V5 -0.00061 0.00168 0.00033
V6 0.00532 -0.00057 0.00470
V7 -0.00305 0.00477 -0.00872
V8 -0.00696 -0.04212 -0.02774
V9 -0.00853 0.00599 -0.00072
Sn1 0.03021 0.03791 -0.02346
Sn2 0.00292 -0.00156 -0.01711
Sn3 -0.00357 0.03697 -0.03931
Sn4 -0.00157 -0.00362 -0.01175
Sn5 -0.00246 0.00117 0.01285
Sn6 -0.00119 0.00142 -0.00658
Sn7 -0.15000 -0.00093 0.36397
Sn8 -0.00202 -0.00220 0.01227
Sn9 -0.00884 0.00165 -0.00689
Sn10 0.00690 -0.00135 -0.00369
Sn11 0.00077 0.00007 -0.00768
Sn12 -0.00566 0.00027 0.02660
Sn13 -0.00616 -0.00024 -0.01939
Sn14 0.00845 0.00098 0.00912
Sn15 0.00029 0.00202 -0.00562

Sn8 moved by 0.01255 -0.00821 0.00007; energy -140510.950216
O1 -0.00010 0.00009 -0.00015
O2 0.00008 0.00072 -0.00103
O3 0.00072 0.00541 -0.00060
O4 -0.00067 0.00270 0.00032
O5 -0.00020 0.00050 -0.00139
O6 0.00050 -0.00015 -0.00053
O7 -0.00121 -0.00138 -0.00047
O8 -0.01372 0.00120 -0.00697
O9 -0.00177 -0.00056 -0.00102
O10 -0.00714 0.00785 0.00629
O11 -0.00149 0.00157 0.00277
O12 -0.00320 0.00009 0.00162
O13 0.00240 -0.00026 0.00304
O14 0.01531 -0.00859 -0.00050
O15 0.09300 -0.00865 0.01675
O16 0.00337 -0.00334 0.01077
O17 0.00233 -0.00136 -0.00042
O18 -0.00100 -0.00152 -0.00181
O19 -0.00128 -0.00016 0.00054
O20 -0.00279 -0.00600 -0.00005
O21 -0.00160 0.00047 -0.00094
O22 -0.00563 -0.00731 0.00812
O23 -0.00153 -0.00191 0.00340
O24 -0.00012 0.00442 -0.01006
O25 0.00025 0.00036 -0.00067
O26 0.00094 0.00188 -0.00037
O27 0.00127 -0.00469 -0.00006
O28 0.00169 -0.00105 -0.00136
O29 0.00165 0.00144 -0.00011
O30 -0.00113 0.00148 -0.00191
O31 -0.00166 0.00157 -0.00002
O32 -0.00788 0.00588 0.00222
O33 -0.00222 0.00013 -0.00065
O34 -0.00506 -0.00080 -0.00265
O35 -0.00237 -0.00029 0.00102
O36 0.00135 -0.00584 -0.00917
Cl1 -0.00156 0.00013 0.00138
Cl2 0.00171 -0.00159 0.00134
Cl3 0.00123 0.00070 -0.00103
V1 0.01612 0.00253 -0.00348
V2 0.00353 -0.00084 0.00403
V3 0.00136 -0.00088 -0.00030
V4 -0.00864 0.00161 0.00837
V5 -0.00041 0.00748 0.00047
V6 0.00043 0.00640 -0.00307
V7 0.00264 -0.00001 -0.00020
V8 0.00445 -0.00677 0.00100
V9 0.00184 -0.00579 -0.01153
Sn1 0.00003 -0.00449 0.00453
Sn2 0.00208 -0.00153 0.00054
Sn3 0.01236 -0.00078 -0.01561
Sn4 0.00155 -0.00010 0.00188
Sn5 0.00022 -0.01454 0.00030
Sn6 0.00204 0.00121 -0.00032
Sn7 0.03142 -0.03209 0.01091
Sn8 -0.14307 0.05027 -0.02083
Sn9 -0.00301 -0.00451 -0.00478
Sn10 -0.00152 0.00342 0.00283
Sn11 0.00249 0.00050 -0.00022
Sn12 0.02248 0.03036 0.01024
Sn13 0.00165 0.00013 0.00185
Sn14 -0.00564 -0.02005 -0.00116
Sn15 -0.00691 0.00536 -0.00107

Sn8 moved by -0.01255 0.00821 -0.00007; energy -140510.950211
O1 -0.00056 -0.00041 -0.00178
O2 0.00072 -0.00022 -0.00029
O3 -0.00206 -0.00554 -0.00127
O4 0.00058 -0.00194 -0.00164
O5 0.00092 -0.00050 0.00180
O6 -0.00013 0.00013 0.00092
O7 -0.00017 0.00161 0.00065
O8 0.01167 -0.00115 0.00560
O9 0.00213 -0.00065 -0.00058
O10 0.00550 -0.00799 -0.00541
O11 0.00326 -0.00209 -0.00319
O12 -0.00097 -0.00014 0.00098
O13 -0.00001 0.00024 -0.00574
O14 -0.01456 0.00851 -0.00226
O15 -0.10091 0.00797 -0.01883
O16 -0.00263 0.00338 -0.00914
O17 -0.00214 0.00070 0.00194
O18 0.00012 -0.00001 0.00063
O19 0.00072 0.00016 -0.00191
O20 0.00252 0.00454 0.00033
O21 0.00196 0.00074 -0.00066
O22 0.00400 0.00751 -0.00720
O23 0.00331 0.00244 -0.00381
O24 -0.00163 -0.00568 0.00919
O25 -0.00090 -0.00003 -0.00126
O26 -0.00012 -0.00244 -0.00097
O27 -0.00250 0.00473 -0.00174
O28 -0.00175 0.00027 0.00008
O29 -0.00152 -0.00061 0.00168
O30 0.00025 0.00001 0.00075
O31 0.00025 -0.00174 0.00026
O32 0.00743 -0.00440 -0.00186
O33 0.00090 -0.00011 0.00025
O34 0.00552 0.00074 -0.00058
O35 0.00135 0.00027 -0.00210
O36 -0.00327 0.00686 0.00834
Cl1 0.00118 -0.00011 -0.00018
Cl2 -0.00166 -0.00098 -0.00233
Cl3 -0.00115 0.00189 0.00005
V1 -0.01316 -0.00233 0.00224
V2 -0.00407 0.00083 -0.00460
V3 0.00024 0.00088 0.00242
V4 0.00948 -0.00158 -0.00873
V5 0.00092 -0.00749 0.00296
V6 -0.00264 -0.00507 0.00279
V7 -0.00245 0.00002 0.00359
V8 -0.00388 0.00682 0.00250
V9 -0.00411 0.00441 0.01105
Sn1 0.00435 0.00256 -0.00311
Sn2 -0.00220 -0.00105 0.00053
Sn3 -0.01192 0.00072 0.01058
Sn4 -0.00067 0.00036 -0.00106
Sn5 0.00011 0.01325 0.00193
Sn6 -0.00214 0.00138 0.00133
Sn7 -0.02921 0.03135 -0.01151
Sn8 0.15072 -0.04966 0.02356
Sn9 0.00043 0.00655 0.00931
Sn10 0.00578 -0.00139 -0.00129
Sn11 -0.00050 -0.00050 -0.00015
Sn12 -0.01993 -0.02969 -0.01085
Sn13 -0.00075 -0.00039 -0.00112
Sn14 0.00567 0.02148 0.00332
Sn15 0.00428 -0.00741 0.00557

Sn8 moved by -0.00534 0.00000 0.01402; energy -140510.950637
O1 0.00003 -0.00103 -0.00474
O2 -0.00044 0.00339 0.00566
O3 0.00156 -0.00107 0.00253
O4 0.00018 -0.00286 0.00026
O5 0.00036 0.00000 -0.00248
O6 -0.00443 0.00000 -0.00681
O7 0.00165 0.00527 -0.00456
O8 0.00335 0.00000 0.00344
O9 -0.00152 0.00024 -0.00506
O10 0.00076 -0.00249 0.00490
O11 0.00566 -0.00480 -0.00471
O12 -0.00210 0.00000 0.00221
O13 0.00088 0.00000 -0.01455
O14 -0.00192 0.00000 0.03434
O15 -0.02286 0.00000 0.00899
O16 0.01077 0.00000 -0.01709
O17 -0.00123 0.00513 -0.01070
O18 -0.00080 -0.00136 -0.00345
O19 0.00844 0.00000 -0.01193
O20 0.00858 0.00260 0.00523
O21 -0.00152 -0.00024 -0.00506
O22 0.00076 0.00249 0.00490
O23 0.00566 0.00480 -0.00471
O24 -0.00550 0.00163 0.00190
O25 0.00003 0.00103 -0.00474
O26 -0.00044 -0.00339 0.00566
O27 0.00156 0.00107 0.00253
O28 0.00018 0.00286 0.00026
O29 -0.00123 -0.00513 -0.01070
O30 -0.00080 0.00136 -0.00345
O31 0.00165 -0.00527 -0.00456
O32 0.00858 -0.00260 0.00523
O33 -0.00294 0.00000 -0.00425
O34 -0.00126 0.00000 0.00816
O35 -0.00071 0.00000 -0.00190
O36 -0.00550 -0.00163 0.00190
Cl1 0.00028 0.00000 0.00059
Cl2 -0.00085 -0.00127 0.00150
Cl3 -0.00085 0.00127 0.00150
V1 -0.00804 0.00000 -0.01222
V2 0.00002 0.00000 -0.00132
V3 0.00072 0.00000 0.00459
V4 0.02506 0.00000 0.02633
V5 0.00205 -0.00380 -0.00221
V6 -0.01937 -0.02623 0.01940
V7 -0.00479 0.00000 0.01802
V8 0.00205 0.00380 -0.00221
V9 -0.01937 0.02623 0.01940
Sn1 0.00299 -0.00663 0.00373
Sn2 -0.00040 -0.00149 0.01042
Sn3 -0.01849 0.00000 -0.00395
Sn4 0.00081 0.00156 0.00923
Sn5 -0.00107 0.00097 -0.00733
Sn6 -0.00040 0.00149 0.01042
Sn7 -0.00265 0.00860 -0.01398
Sn8 0.03680 0.00000 -0.08786
Sn9 -0.00147 0.01549 0.01839
Sn10 0.00299 0.00663 0.00373
Sn11 0.00286 0.00000 0.00486
Sn12 -0.00265 -0.00860 -0.01398
Sn13 0.00081 -0.00156 0.00923
Sn14 -0.00107 -0.00097 -0.00733
Sn15 -0.00147 -0.01549 0.01839

Sn8 moved by 0.00534 0.00000 -0.01402; energy -140510.950549
O1 -0.00070 0.00069 0.00281
O2 0.00127 -0.00291 -0.00704
O3 -0.00276 0.00103 -0.00435
O4 -0.00022 0.00357 -0.00151
O5 0.00036 0.00000 0.00290
O6 0.00483 0.00000 0.00722
O7 -0.00303 -0.00508 0.00474
O8 -0.00553 0.00000 -0.00489
O9 0.00191 -0.00147 0.00346
O10 -0.00243 0.00233 -0.00388
O11 -0.00379 0.00418 0.00424
O12 -0.00205 0.00000 0.00032
O13 0.00147 0.00000 0.01172
O14 0.00356 0.00000 -0.04403
O15 0.02332 0.00000 -0.00971
O16 -0.00980 0.00000 0.01857
O17 0.00140 -0.00590 0.01235
O18 -0.00010 -0.00017 0.00225
O19 -0.00910 0.00000 0.01069
O20 -0.00902 -0.00407 -0.00507
O21 0.00191 0.00147 0.00346
O22 -0.00243 -0.00233 -0.00388
O23 -0.00379 -0.00418 0.00424
O24 0.00376 -0.00274 -0.00292
O25 -0.00070 -0.00069 0.00281
O26 0.00127 0.00291 -0.00704
O27 -0.00276 -0.00103 -0.00435
O28 -0.00022 -0.00357 -0.00151
O29 0.00140 0.00590 0.01235
O30 -0.00010 0.00017 0.00225
O31 -0.00303 0.00508 0.00474
O32 -0.00902 0.00407 -0.00507
O33 0.00165 0.00000 0.00386
O34 0.00184 0.00000 -0.01131
O35 -0.00027 0.00000 0.00083
O36 0.00376 0.00274 -0.00292
Cl1 -0.00067 0.00000 0.00062
Cl2 0.00088 -0.00129 -0.00240
Cl3 0.00088 0.00129 -0.00240
V1 0.01089 0.00000 0.01118
V2 -0.00052 0.00000 0.00076
V3 0.00087 0.00000 -0.00245
V4 -0.02458 0.00000 -0.02697
V5 -0.00156 0.00370 0.00553
V6 0.01747 0.02791 -0.02006
V7 0.00502 0.00000 -0.01465
V8 -0.00156 -0.00370 0.00553
V9 0.01747 -0.02791 -0.02006
Sn1 0.00127 0.00468 -0.00222
Sn2 0.00025 -0.00109 -0.00938
Sn3 0.01863 0.00000 -0.00136
Sn4 0.00008 -0.00129 -0.00842
Sn5 0.00122 -0.00298 0.00950
Sn6 0.00025 0.00109 -0.00938
Sn7 0.00553 -0.00971 0.01359
Sn8 -0.03969 0.00000 0.09670
Sn9 -0.00110 -0.01313 -0.01362
Sn10 0.00127 -0.00468 -0.00222
Sn11 -0.00088 0.00000 -0.00521
Sn12 0.00553 0.00971 0.01359
Sn13 0.00008 0.00129 -0.00842
Sn14 0.00122 0.00298 0.00950
Sn15 -0.00110 0.01313 -0.01362

Sn9 moved by 0.01255 -0.00821 0.00007; energy -140510.948933
O1 0.00194 -0.03211 -0.01490
O2 0.00031 -0.00004 -0.00175
O3 0.00036 0.00142 -0.00491
O4 0.02045 -0.04820 0.03629
O5 0.00015 0.00066 -0.00095
O6 0.00048 0.00190 0.00190
O7 -0.00099 0.00048 0.00172
O8 -0.00063 -0.00134 -0.00132
O9 0.00344 -0.01104 0.01320
O10 -0.00311 -0.00434 -0.01274
O11 0.06489 -0.01752 -0.00034
O12 -0.00196 0.00058 -0.00003
O13 0.03457 -0.06981 0.04062
O14 0.00060 -0.00028 0.00044
O15 0.00211 -0.00211 0.00156
O16 0.02189 -0.03038 -0.00848
O17 -0.00034 -0.00052 0.00452
O18 0.00101 -0.00561 -0.00239
O19 0.00454 -0.00161 -0.00491
O20 -0.00044 -0.00021 0.00025
O21 0.00505 0.00472 -0.00449
O22 -0.00260 -0.00306 0.00580
O23 0.00446 -0.00435 -0.00149
O24 -0.00105 -0.00060 -0.00077
O25 0.00078 0.01076 -0.00097
O26 0.00047 0.00021 -0.00131
O27 -0.00146 0.00101 -0.00082
O28 -0.00433 0.00673 -0.00320
O29 0.00071 -0.00024 -0.00076
O30 -0.00171 0.00260 -0.00322
O31 -0.00074 0.00145 -0.00045
O32 -0.00125 0.00192 -0.00132
O33 -0.00420 0.00375 0.00153
O34 -0.00386 0.00661 -0.00241
O35 -0.01043 0.01409 0.00035
O36 -0.00061 0.00034 -0.00081
Cl1 -0.00428 -0.00314 0.00006
Cl2 0.02259 0.00024 -0.01045
Cl3 -0.00888 0.00306 0.00241
V1 0.00286 -0.00299 0.00077
V2 0.00024 -0.00139 0.00026
V3 -0.00348 -0.04643 -0.00845
V4 -0.00069 0.00125 -0.00142
V5 0.02870 -0.00882 -0.00022
V6 -0.00166 0.00289 -0.00146
V7 -0.01988 0.01003 0.02875
V8 0.04445 -0.03009 0.03008
V9 -0.00041 -0.00205 0.00141
Sn1 0.00367 -0.00217 0.00232
Sn2 0.01886 -0.00178 -0.02085
Sn3 -0.00105 0.04206 0.02070
Sn4 -0.00405 -0.00286 -0.01540
Sn5 -0.00799 0.00282 0.00618
Sn6 -0.00208 0.00608 0.00375
Sn7 -0.00036 0.00167 0.00626
Sn8 -0.00051 -0.00252 -0.00782
Sn9 -0.20270 0.27198 -0.06898
Sn10 0.00264 0.00053 0.00227
Sn11 0.01343 -0.00587 0.00255
Sn12 0.00136 0.00046 -0.00340
Sn13 0.00103 -0.00576 0.00203
Sn14 0.00088 -0.00035 0.00120
Sn15 -0.01114 -0.05272 -0.00601

Sn9 moved by -0.01255 0.00821 -0.00007; energy -140510.948965
O1 -0.00235 0.03112 0.01262
O2 0.00051 0.00057 0.00043
O3 -0.00154 -0.00150 0.00311
O4 -0.02073 0.05195 -0.04023
O5 0.00059 -0.00067 0.00131
O6 -0.00008 -0.00186 -0.00147
O7 -0.00041 -0.00030 -0.00153
O8 -0.00140 0.00134 -0.00004
O9 -0.00331 0.00990 -0.01487
O10 0.00144 0.00419 0.01373
O11 -0.07055 0.01662 -0.00050
O12 -0.00218 -0.00059 0.00260
O13 -0.03200 0.06610 -0.03992
O14 0.00017 0.00028 -0.00334
O15 -0.00184 0.00212 -0.00203
O16 -0.02140 0.03039 0.01017
O17 0.00052 -0.00024 -0.00302
O18 -0.00185 0.00409 0.00123
O19 -0.00518 0.00161 0.00362
O20 0.00010 -0.00122 -0.00001
O21 -0.00479 -0.00356 0.00288
O22 0.00088 0.00322 -0.00491
O23 -0.00279 0.00482 0.00114
O24 -0.00074 -0.00053 -0.00018
O25 -0.00143 -0.01045 -0.00094
O26 0.00034 -0.00074 -0.00001
O27 0.00029 -0.00094 -0.00099
O28 0.00431 -0.00751 0.00196
O29 -0.00053 0.00101 0.00228
O30 0.00087 -0.00112 0.00207
O31 -0.00066 -0.00164 0.00064
O32 0.00091 -0.00050 0.00157
O33 0.00277 -0.00372 -0.00194
O34 0.00437 -0.00663 -0.00067
O35 0.00939 -0.01422 -0.00131
O36 -0.00118 0.00078 -0.00013
Cl1 0.00390 0.00310 0.00114
Cl2 -0.01963 -0.00257 0.00838
Cl3 0.00896 -0.00046 -0.00335
V1 -0.00006 0.00300 -0.00199
V2 -0.00076 0.00140 -0.00082
V3 0.00536 0.04668 0.01058
V4 0.00128 -0.00125 0.00103
V5 -0.02814 0.00876 0.00349
V6 -0.00042 -0.00141 0.00117
V7 0.02021 -0.01000 -0.02557
V8 -0.04450 0.03062 -0.02737
V9 -0.00168 0.00058 -0.00170
Sn1 0.00056 0.00019 -0.00080
Sn2 -0.01904 -0.00085 0.02202
Sn3 0.00173 -0.04228 -0.02600
Sn4 0.00511 0.00304 0.01605
Sn5 0.00811 -0.00465 -0.00399
Sn6 0.00202 -0.00346 -0.00270
Sn7 0.00308 -0.00252 -0.00676
Sn8 -0.00101 0.00251 0.00891
Sn9 0.20551 -0.26838 0.07542
Sn10 0.00159 0.00146 -0.00075
Sn11 -0.01137 0.00586 -0.00286
Sn12 0.00135 0.00039 0.00294
Sn13 -0.00009 0.00553 -0.00123
Sn14 -0.00075 0.00218 0.00094
Sn15 0.00818 0.05038 0.01047

Sn9 moved by 0.01255 0.00821 0.00007; energy -140510.948912
O1 0.04211 0.08762 0.06388
O2 0.00007 0.00063 0.00147
O3 0.00092 0.00178 0.00075
O4 0.01902 0.03517 -0.01251
O5 0.00043 0.00076 -0.00114
O6 -0.00303 -0.00471 -0.00467
O7 -0.00019 0.00237 0.00054
O8 -0.00195 -0.00102 -0.00172
O9 0.00449 0.00845 0.01249
O10 -0.00443 0.00247 -0.01021
O11 0.06124 0.01480 0.00079
O12 -0.00210 0.00048 0.00154
O13 0.00705 0.03278 -0.00988
O14 -0.00031 0.00006 -0.00265
O15 0.00088 -0.00096 -0.00393
O16 0.02136 0.02686 0.02376
O17 -0.00077 -0.00042 0.00456
O18 0.00118 0.00517 -0.00379
O19 -0.00192 -0.00069 0.00353
O20 0.00042 -0.00124 0.00091
O21 -0.00265 -0.00238 -0.00049
O22 -0.00628 -0.00671 0.00172
O23 -0.00834 -0.01478 0.00023
O24 -0.00107 -0.00047 -0.00076
O25 -0.00142 -0.00731 -0.00183
O26 0.00013 -0.00071 -0.00101
O27 -0.00157 -0.00061 -0.00073
O28 -0.00416 -0.00937 0.00092
O29 -0.00033 -0.00037 -0.00026
O30 0.00024 -0.00186 0.00121
O31 -0.00031 -0.00130 -0.00103
O32 0.00049 0.00220 -0.00025
O33 0.00577 -0.00609 -0.00341
O34 -0.00274 0.00360 0.00304
O35 0.00074 0.00550 -0.00003
O36 -0.00069 0.00020 -0.00153
Cl1 -0.01183 -0.00176 0.00250
Cl2 0.02216 -0.00226 -0.01010
Cl3 0.00329 0.00228 -0.00139
V1 0.00175 -0.00011 -0.00509
V2 0.00046 -0.00016 0.00095
V3 -0.00991 0.03930 -0.00759
V4 0.00275 0.00063 0.00208
V5 0.02734 0.00565 -0.00178
V6 -0.00148 -0.00113 -0.00205
V7 -0.00239 0.00466 -0.01725
V8 -0.00522 -0.03250 0.01425
V9 -0.00028 0.00097 0.00015
Sn1 0.00147 -0.00268 -0.00067
Sn2 0.01951 -0.00136 -0.02139
Sn3 0.05434 0.03901 0.03236
Sn4 -0.01426 -0.00673 0.02480
Sn5 -0.00012 0.00163 -0.00764
Sn6 0.00971 0.00603 0.00179
Sn7 -0.00021 -0.00257 0.00557
Sn8 -0.00837 -0.00338 0.00594
Sn9 -0.20591 -0.27530 -0.08009
Sn10 0.00309 0.00146 0.00251
Sn11 -0.00016 -0.00644 0.00477
Sn12 0.00237 0.00277 0.00049
Sn13 0.00121 0.00656 0.00241
Sn14 0.00116 0.00208 0.00096
Sn15 -0.01277 0.05347 -0.00604

Sn9 moved by -0.01255 -0.00821 -0.00007; energy -140510.948904
O1 -0.04229 -0.08328 -0.06148
O2 0.00075 -0.00010 -0.00280
O3 -0.00208 -0.00185 -0.00258
O4 -0.01948 -0.03456 0.01123
O5 0.00030 -0.00076 0.00152
O6 0.00345 0.00474 0.00511
O7 -0.00120 -0.00219 -0.00037
O8 -0.00009 0.00102 0.00035
O9 -0.00434 -0.00973 -0.01418
O10 0.00276 -0.00272 0.01114
O11 -0.06712 -0.01504 -0.00167
O12 -0.00204 -0.00047 0.00101
O13 -0.00434 -0.03249 0.00720
O14 0.00108 -0.00006 -0.00026
O15 -0.00062 0.00097 0.00346
O16 -0.02076 -0.02880 -0.02391
O17 0.00095 -0.00035 -0.00306
O18 -0.00204 -0.00668 0.00261
O19 0.00131 0.00068 -0.00483
O20 -0.00077 -0.00017 -0.00068
O21 0.00289 0.00356 -0.00113
O22 0.00457 0.00691 -0.00079
O23 0.01004 0.01541 -0.00055
O24 -0.00072 -0.00066 -0.00020
O25 0.00076 0.00761 -0.00008
O26 0.00069 0.00018 -0.00032
O27 0.00040 0.00069 -0.00107
O28 0.00413 0.00860 -0.00217
O29 0.00051 0.00114 0.00177
O30 -0.00111 0.00335 -0.00237
O31 -0.00109 0.00111 0.00121
O32 -0.00084 -0.00078 0.00048
O33 -0.00715 0.00612 0.00301
O34 0.00325 -0.00358 -0.00619
O35 -0.00182 -0.00547 -0.00095
O36 -0.00110 0.00092 0.00058
Cl1 0.01137 0.00173 -0.00126
Cl2 -0.01930 -0.00062 0.00806
Cl3 -0.00321 0.00033 0.00042
V1 0.00104 0.00010 0.00393
V2 -0.00099 0.00017 -0.00152
V3 0.01129 -0.03920 0.00975
V4 -0.00215 -0.00062 -0.00246
V5 -0.02678 -0.00574 0.00507
V6 -0.00061 0.00261 0.00178
V7 0.00278 -0.00463 0.02046
V8 0.00589 0.03267 -0.01086
V9 -0.00182 -0.00245 -0.00041
Sn1 0.00276 0.00070 0.00221
Sn2 -0.01972 -0.00117 0.02258
Sn3 -0.05452 -0.03955 -0.03841
Sn4 0.01519 0.00698 -0.02410
Sn5 0.00019 -0.00346 0.00981
Sn6 -0.00977 -0.00345 -0.00066
Sn7 0.00293 0.00173 -0.00604
Sn8 0.00687 0.00337 -0.00483
Sn9 0.20874 0.27509 0.08444
Sn10 0.00115 0.00052 -0.00096
Sn11 0.00220 0.00639 -0.00517
Sn12 0.00034 -0.00192 -0.00097
Sn13 -0.00026 -0.00683 -0.00162
Sn14 -0.00103 -0.00024 0.00119
Sn15 0.01057 -0.05578 0.01052

Sn9 moved by -0.00534 0.00000 0.01402; energy -140510.949682
O1 0.01981 0.04754 0.06391
O2 0.00152 0.00034 -0.00516
O3 0.00023 0.00013 -0.00448
O4 -0.00250 -0.03363 0.05191
O5 -0.00048 0.00016 0.00147
O6 -0.00157 -0.00277 -0.00280
O7 0.00160 -0.00329 -0.00619
O8 -0.00241 0.00016 -0.00365
O9 0.01918 0.00366 -0.02440
O10 -0.00412 0.00059 0.00174
O11 -0.02569 0.00200 0.02437
O12 -0.00087 0.00068 -0.00375
O13 0.01440 -0.04235 0.06040
O14 0.00130 0.00001 -0.00624
O15 0.00068 0.00012 -0.00396
O16 -0.00196 0.02371 0.05053
O17 0.00230 -0.00037 0.00026
O18 -0.00664 -0.00009 -0.00890
O19 0.00371 0.00358 -0.01045
O20 -0.00168 0.00000 -0.00397
O21 0.00716 0.00584 -0.00001
O22 -0.00077 0.00043 -0.00556
O23 0.00029 0.00144 0.01006
O24 -0.00014 -0.00064 -0.00378
O25 0.00085 0.00449 0.00336
O26 0.00112 0.00006 -0.00189
O27 0.00179 0.00000 -0.00242
O28 0.00365 -0.00469 0.00293
O29 -0.00031 0.00044 0.00349
O30 -0.00383 0.00517 -0.00406
O31 0.00005 -0.00025 -0.00179
O32 -0.00199 -0.00017 -0.00307
O33 0.00584 -0.00556 0.00126
O34 0.00217 -0.00030 -0.01071
O35 0.00270 -0.00357 0.00720
O36 -0.00079 -0.00038 -0.00359
Cl1 0.00146 0.00134 0.00183
Cl2 -0.01827 -0.00164 0.00923
Cl3 -0.00151 0.00042 0.00197
V1 -0.00028 -0.00088 0.01135
V2 -0.00161 0.00189 0.00267
V3 -0.00805 0.00776 -0.03303
V4 0.00239 -0.00039 0.00283
V5 -0.01939 0.00223 0.00620
V6 -0.00332 0.00124 0.00722
V7 0.00348 -0.02649 0.03408
V8 0.02297 0.00318 -0.00040
V9 -0.00303 -0.00194 0.00362
Sn1 0.00438 -0.00014 0.00524
Sn2 -0.02755 -0.00095 -0.00044
Sn3 0.02270 -0.00805 -0.01374
Sn4 0.00290 0.02594 0.03616
Sn5 -0.00398 -0.00605 0.01582
Sn6 -0.00276 -0.00091 -0.00733
Sn7 0.00281 -0.00041 0.00663
Sn8 -0.00504 0.00438 0.01496
Sn9 0.00011 -0.00664 -0.24012
Sn10 0.00685 0.00092 0.00665
Sn11 -0.00254 0.00300 -0.00895
Sn12 0.00073 0.00098 0.00809
Sn13 -0.00041 -0.00089 0.00093
Sn14 -0.00193 0.00103 0.00405
Sn15 -0.00575 -0.00145 -0.03756

Sn9 moved by 0.00534 0.00000 -0.01402; energy -140510.949582
O1 -0.01927 -0.04537 -0.06490
O2 -0.00068 0.00017 0.00383
O3 -0.00138 -0.00021 0.00263
O4 0.00157 0.03674 -0.05431
O5 0.00120 -0.00017 -0.00108
O6 0.00198 0.00278 0.00326
O7 -0.00297 0.00339 0.00626
O8 0.00036 -0.00017 0.00224
O9 -0.01858 -0.00479 0.02231
O10 0.00247 -0.00079 -0.00094
O11 0.02686 -0.00251 -0.02504
O12 -0.00325 -0.00068 0.00626
O13 -0.01102 0.03991 -0.06196
O14 -0.00052 0.00001 0.00333
O15 -0.00040 -0.00011 0.00347
O16 0.00205 -0.02606 -0.05026
O17 -0.00207 -0.00040 0.00127
O18 0.00568 -0.00142 0.00764
O19 -0.00432 -0.00351 0.00906
O20 0.00129 -0.00140 0.00416
O21 -0.00689 -0.00460 -0.00154
O22 -0.00093 -0.00026 0.00641
O23 0.00139 -0.00096 -0.01038
O24 -0.00163 -0.00048 0.00280
O25 -0.00150 -0.00417 -0.00518
O26 -0.00029 -0.00059 0.00053
O27 -0.00295 0.00007 0.00058
O28 -0.00369 0.00396 -0.00422
O29 0.00048 0.00033 -0.00193
O30 0.00294 -0.00363 0.00291
O31 -0.00145 0.00005 0.00197
O32 0.00162 0.00159 0.00327
O33 -0.00724 0.00552 -0.00159
O34 -0.00165 0.00031 0.00744
O35 -0.00381 0.00360 -0.00815
O36 -0.00101 0.00149 0.00261
Cl1 -0.00188 -0.00137 -0.00061
Cl2 0.02025 -0.00096 -0.01051
Cl3 0.00158 0.00217 -0.00291
V1 0.00304 0.00087 -0.01239
V2 0.00106 -0.00182 -0.00321
V3 0.00974 -0.00813 0.03511
V4 -0.00179 0.00039 -0.00321
V5 0.01992 -0.00231 -0.00287
V6 0.00120 0.00024 -0.00740
V7 -0.00286 0.02584 -0.03054
V8 -0.02233 -0.00321 0.00397
V9 0.00092 0.00043 -0.00385
Sn1 -0.00015 -0.00182 -0.00369
Sn2 0.02703 -0.00163 0.00126
Sn3 -0.02198 0.00820 0.00875
Sn4 -0.00167 -0.02499 -0.03496
Sn5 0.00409 0.00434 -0.01370
Sn6 0.00267 0.00348 0.00829
Sn7 -0.00014 -0.00044 -0.00702
Sn8 0.00355 -0.00449 -0.01391
Sn9 -0.00523 0.00843 0.24573
Sn10 -0.00255 0.00106 -0.00504
Sn11 0.00455 -0.00299 0.00846
Sn12 0.00197 -0.00014 -0.00846
Sn13 0.00136 0.00061 -0.00022
Sn14 0.00205 0.00081 -0.00184
Sn15 0.00318 -0.00021 0.04200

Sn11 moved by 0.01255 -0.00821 0.00007; energy -140510.950319
O1 -0.00777 0.00822 0.00211
O2 0.00180 -0.00048 -0.00249
O3 -0.00372 0.00028 -0.00120
O4 -0.00284 0.00405 0.00418
O5 0.00578 -0.00432 0.00887
O6 -0.01141 0.00083 -0.00667
O7 0.00094 0.00444 -0.00828
O8 -0.00081 -0.00001 -0.00122
O9 0.00216 0.00429 -0.00037
O10 -0.00019 0.00168 0.00277
O11 0.00113 0.00316 -0.00040
O12 -0.00347 -0.00018 0.00242
O13 -0.00485 -0.00124 -0.00253
O14 0.00053 0.00029 -0.00515
O15 -0.00249 0.00010 -0.00094
O16 -0.00144 0.00007 0.00068
O17 -0.00009 0.00006 -0.00107
O18 -0.00583 0.00260 0.00065
O19 -0.00114 0.00004 -0.00073
O20 -0.00038 -0.00054 -0.00082
O21 0.00288 -0.00308 -0.00029
O22 0.00014 -0.00142 0.00213
O23 0.00272 -0.00058 -0.00178
O24 -0.00095 -0.00138 -0.00185
O25 -0.00547 -0.00805 0.00371
O26 0.00129 0.00012 -0.00233
O27 -0.00349 -0.00039 -0.00103
O28 -0.00186 -0.00416 0.00464
O29 0.00026 0.00297 0.00277
O30 -0.00211 -0.00321 -0.00135
O31 0.00215 -0.00504 -0.00757
O32 -0.00011 0.00055 -0.00044
O33 0.07022 -0.00820 0.01468
O34 0.00050 -0.00008 0.00469
O35 0.01816 -0.00891 -0.00403
O36 -0.00145 0.00147 -0.00128
Cl1 -0.00100 0.00020 0.00131
Cl2 -0.00057 -0.00056 -0.00175
Cl3 0.00162 0.00058 0.00103
V1 0.00386 -0.00007 -0.00405
V2 -0.00754 0.00090 0.00468
V3 0.02509 0.00007 -0.01905
V4 0.00455 -0.00089 0.00408
V5 -0.00755 0.01048 -0.00524
V6 -0.00303 -0.00273 0.00315
V7 0.00938 0.00125 -0.00068
V8 -0.00206 -0.00922 -0.01049
V9 -0.00423 0.00229 0.00163
Sn1 0.00414 0.00379 0.00043
Sn2 -0.00012 -0.01487 0.00222
Sn3 0.00093 -0.00143 -0.00419
Sn4 0.02442 -0.02671 0.01417
Sn5 0.00300 -0.00164 0.00181
Sn6 -0.00641 -0.02089 -0.00217
Sn7 0.00262 -0.00083 0.00044
Sn8 0.00076 0.00050 0.00282
Sn9 0.00828 -0.00909 0.00085
Sn10 0.00501 -0.00269 -0.00561
Sn11 -0.13196 0.05023 -0.00227
Sn12 0.00267 0.00088 0.00050
Sn13 0.01639 0.02579 0.01354
Sn14 0.00264 0.00113 0.00101
Sn15 0.00030 0.00961 0.00134

Sn11 moved by -0.01255 0.00821 -0.00007; energy -140510.950325
O1 0.00707 -0.00858 -0.00397
O2 -0.00097 0.00101 0.00116
O3 0.00252 -0.00034 -0.00061
O4 0.00285 -0.00327 -0.00537
O5 -0.00517 0.00442 -0.00852
O6 0.01179 -0.00086 0.00709
O7 -0.00235 -0.00426 0.00840
O8 -0.00122 0.00000 -0.00017
O9 -0.00169 -0.00547 -0.00122
O10 -0.00150 -0.00191 -0.00187
O11 0.00070 -0.00363 -0.00001
O12 -0.00070 0.00019 0.00011
O13 0.00734 0.00132 -0.00006
O14 0.00025 -0.00028 0.00220
O15 0.00274 -0.00010 0.00048
O16 0.00226 -0.00005 0.00113
O17 0.00029 -0.00081 0.00259
O18 0.00500 -0.00413 -0.00194
O19 0.00062 -0.00002 -0.00071
O20 0.00005 -0.00090 0.00102
O21 -0.00250 0.00433 -0.00132
O22 -0.00184 0.00164 -0.00124
O23 -0.00094 0.00111 0.00137
O24 -0.00082 0.00024 0.00088
O25 0.00475 0.00837 -0.00559
O26 -0.00046 -0.00064 0.00100
O27 0.00228 0.00046 -0.00078
O28 0.00185 0.00336 -0.00586
O29 -0.00008 -0.00217 -0.00124
O30 0.00118 0.00474 0.00012
O31 -0.00355 0.00486 0.00773
O32 -0.00022 0.00090 0.00065
O33 -0.06550 0.00862 -0.01342
O34 0.00001 0.00008 -0.00774
O35 -0.01881 0.00901 0.00253
O36 -0.00033 -0.00034 0.00029
Cl1 0.00060 -0.00022 -0.00008
Cl2 0.00064 -0.00204 0.00091
Cl3 -0.00158 0.00198 -0.00196
V1 -0.00108 0.00007 0.00290
V2 0.00693 -0.00086 -0.00519
V3 -0.02324 0.00006 0.02081
V4 -0.00396 0.00089 -0.00443
V5 0.00810 -0.01064 0.00859
V6 0.00091 0.00421 -0.00339
V7 -0.00931 -0.00136 0.00420
V8 0.00248 0.00937 0.01376
V9 0.00213 -0.00379 -0.00190
Sn1 0.00018 -0.00573 0.00112
Sn2 -0.00015 0.01177 -0.00117
Sn3 -0.00040 0.00143 -0.00110
Sn4 -0.02318 0.02687 -0.01318
Sn5 -0.00283 -0.00019 0.00035
Sn6 0.00644 0.02387 0.00325
Sn7 0.00009 -0.00002 -0.00086
Sn8 -0.00222 -0.00051 -0.00173
Sn9 -0.01100 0.01114 0.00343
Sn10 -0.00065 0.00465 0.00731
Sn11 0.12684 -0.05084 0.00069
Sn12 0.00004 -0.00002 -0.00091
Sn13 -0.01536 -0.02591 -0.01268
Sn14 -0.00247 0.00071 0.00116
Sn15 -0.00289 -0.01173 0.00299

Sn11 moved by -0.00534 0.00000 0.01402; energy -140510.950708
O1 0.00171 -0.00271 0.00679
O2 -0.00136 0.00473 -0.00857
O3 0.00224 -0.00040 -0.00369
O4 0.00661 -0.00521 -0.00695
O5 0.00690 0.00000 -0.02232
O6 0.00340 0.00000 0.00390
O7 -0.00399 0.00243 0.00117
O8 -0.00463 0.00000 -0.00615
O9 0.00118 -0.00186 0.00283
O10 -0.00150 -0.00416 -0.00568
O11 -0.00074 -0.00420 0.00476
O12 0.00844 0.00000 -0.01066
O13 0.00166 0.00000 0.00608
O14 0.00064 0.00000 -0.00263
O15 0.00124 0.00000 -0.00224
O16 0.00010 0.00000 -0.00068
O17 -0.00060 0.00293 0.00486
O18 0.00639 -0.00459 0.00254
O19 -0.00040 0.00000 0.00085
O20 -0.00180 0.00071 -0.00326
O21 0.00118 0.00186 0.00283
O22 -0.00150 0.00416 -0.00568
O23 -0.00074 0.00420 0.00476
O24 -0.00039 0.00032 -0.00197
O25 0.00171 0.00271 0.00679
O26 -0.00136 -0.00473 -0.00857
O27 0.00224 0.00040 -0.00369
O28 0.00661 0.00521 -0.00695
O29 -0.00060 -0.00293 0.00486
O30 0.00639 0.00459 0.00254
O31 -0.00399 -0.00243 0.00117
O32 -0.00180 -0.00071 -0.00326
O33 -0.01795 0.00000 0.01660
O34 0.00218 0.00000 -0.02143
O35 -0.01088 0.00000 0.01625
O36 -0.00039 -0.00032 -0.00197
Cl1 0.00043 0.00000 0.00006
Cl2 -0.00477 -0.00139 0.00130
Cl3 -0.00477 0.00139 0.00130
V1 -0.00488 0.00000 0.01982
V2 0.01763 0.00000 0.01557
V3 -0.03337 0.00000 -0.00528
V4 -0.00109 0.00000 -0.00068
V5 0.00098 -0.02386 0.02873
V6 0.00023 -0.00226 0.00185
V7 -0.00731 0.00000 -0.00571
V8 0.00098 0.02386 0.02873
V9 0.00023 0.00226 0.00185
Sn1 -0.01119 -0.02110 0.01443
Sn2 0.00139 -0.00409 -0.00786
Sn3 0.00015 0.00000 0.00076
Sn4 0.00012 0.00629 -0.01153
Sn5 -0.00289 -0.00118 0.00884
Sn6 0.00139 0.00409 -0.00786
Sn7 0.00058 0.00095 0.00695
Sn8 -0.00140 0.00000 0.00462
Sn9 0.00066 0.00735 -0.00438
Sn10 -0.01119 0.02110 0.01443
Sn11 0.05340 0.00000 -0.06908
Sn12 0.00058 -0.00095 0.00695
Sn13 0.00012 -0.00629 -0.01153
Sn14 -0.00289 0.00118 0.00884
Sn15 0.00066 -0.00735 -0.00438

Sn11 moved by 0.00534 0.00000 -0.01402; energy -140510.950687
O1 -0.00236 0.00235 -0.00877
O2 0.00215 -0.00413 0.00706
O3 -0.00348 0.00033 0.00185
O4 -0.00670 0.00601 0.00571
O5 -0.00615 0.00000 0.02284
O6 -0.00291 0.00000 -0.00343
O7 0.00255 -0.00222 -0.00097
O8 0.00256 0.00000 0.00472
O9 -0.00082 0.00062 -0.00441
O10 -0.00017 0.00400 0.00667
O11 0.00251 0.00373 -0.00514
O12 -0.01245 0.00000 0.01303
O13 0.00070 0.00000 -0.00872
O14 0.00014 0.00000 -0.00037
O15 -0.00106 0.00000 0.00176
O16 0.00069 0.00000 0.00244
O17 0.00077 -0.00363 -0.00329
O18 -0.00716 0.00301 -0.00369
O19 -0.00015 0.00000 -0.00222
O20 0.00145 -0.00213 0.00345
O21 -0.00082 -0.00062 -0.00441
O22 -0.00017 -0.00400 0.00667
O23 0.00251 -0.00373 -0.00514
O24 -0.00140 -0.00143 0.00098
O25 -0.00236 -0.00235 -0.00877
O26 0.00215 0.00413 0.00706
O27 -0.00348 -0.00033 0.00185
O28 -0.00670 -0.00601 0.00571
O29 0.00077 0.00363 -0.00329
O30 -0.00716 -0.00301 -0.00369
O31 0.00255 0.00222 -0.00097
O32 0.00145 0.00213 0.00345
O33 0.01628 0.00000 -0.01699
O34 -0.00163 0.00000 0.01832
O35 0.01277 0.00000 -0.02222
O36 -0.00140 0.00143 0.00098
Cl1 -0.00081 0.00000 0.00116
Cl2 0.00488 -0.00117 -0.00232
Cl3 0.00488 0.00117 -0.00232
V1 0.00763 0.00000 -0.02087
V2 -0.01787 0.00000 -0.01583
V3 0.03538 0.00000 0.00741
V4 0.00168 0.00000 0.00033
V5 -0.00041 0.02397 -0.02575
V6 -0.00234 0.00371 -0.00207
V7 0.00741 0.00000 0.00902
V8 -0.00041 -0.02397 -0.02575
V9 -0.00234 -0.00371 -0.00207
Sn1 0.01521 0.01868 -0.01253
Sn2 -0.00150 0.00169 0.00883
Sn3 0.00039 0.00000 -0.00601
Sn4 0.00064 -0.00580 0.01219
Sn5 0.00308 -0.00066 -0.00659
Sn6 -0.00150 -0.00169 0.00883
Sn7 0.00216 -0.00178 -0.00738
Sn8 -0.00002 0.00000 -0.00350
Sn9 -0.00324 -0.00538 0.00887
Sn10 0.01521 -0.01868 -0.01253
Sn11 -0.05427 0.00000 0.07370
Sn12 0.00216 0.00178 -0.00738
Sn13 0.00064 0.00580 0.01219
Sn14 0.00308 0.00066 -0.00659
Sn15 -0.00324 0.00538 0.00887
```

The force constants are Φ(iα, jβ) = −ΔF(jβ)/Δu(iα), with the forces at rest taken off. In the first cell the force on O1 changes by -0.14768 eV/Å along its shift, so its spring that way is 0.14768/0.015 = 9.846 eV/Å² from this one sense. The two senses are averaged, and symmetry supplies the other atoms.

An exact Φ is symmetric, and each row sums to zero over the atoms, since moving the whole crystal costs nothing. The raw one is asymmetric by 0.0048 eV/Å² in root mean square and 0.081 at most, and its sums miss zero by up to 0.00066. Both faults were taken out. That repair, weighted by the masses and applied to a mode's eigenvector, measures the mode's noise, which is taken as no less than the root-mean-square asymmetry divided by the mode's mean mass, weighted by the squared displacements. For the lowest mode its size is 0.000372 eV/Å²/amu, which is worth 521.47 × √0.000372 = 10.1 cm⁻¹. A mode whose frequency is under its own noise can't be told from zero.

Each site's own block of Φ gives the springs that hold it when all other atoms stand still, and the frequencies at which it would rattle alone:

| Site | Atoms | Principal springs (eV/Å²) | Lone frequencies (cm⁻¹) |
| --- | --- | --- | --- |
| O1 | 2 | 7.49 14.98 23.44 | 357 505 631 |
| O2 | 2 | 9.31 11.86 14.52 | 398 449 497 |
| O3 | 2 | 5.86 13.35 21.48 | 316 476 604 |
| O4 | 2 | 8.82 12.88 16.30 | 387 468 526 |
| O5 | 1 | 9.98 14.20 14.28 | 412 491 493 |
| O6 | 1 | 5.34 15.95 20.84 | 301 521 595 |
| O7 | 2 | 4.98 13.56 24.77 | 291 480 649 |
| O8 | 1 | 5.39 15.26 21.71 | 303 509 607 |
| O9 | 2 | 6.72 13.37 20.65 | 338 477 592 |
| O10 | 2 | 5.48 15.22 22.43 | 305 509 618 |
| O11 | 2 | 9.44 12.43 14.12 | 401 460 490 |
| O12 | 1 | 5.61 17.04 20.21 | 309 538 586 |
| O13 | 1 | 6.09 17.68 17.79 | 322 548 550 |
| O14 | 1 | 11.28 11.77 12.76 | 438 447 466 |
| O15 | 1 | 5.84 13.51 20.50 | 315 479 590 |
| O16 | 1 | 11.34 11.92 13.64 | 439 450 481 |
| O17 | 2 | 10.14 10.49 13.54 | 415 422 480 |
| O18 | 2 | 5.85 14.17 22.77 | 315 491 622 |
| O19 | 1 | 5.86 10.18 28.20 | 316 416 692 |
| O20 | 2 | 5.20 13.92 20.55 | 297 486 591 |
| O24 | 2 | 4.93 15.27 25.72 | 289 510 661 |
| O33 | 1 | 6.00 12.00 18.28 | 319 452 557 |
| O34 | 1 | 6.04 10.64 22.12 | 320 425 613 |
| O35 | 1 | 11.43 12.82 13.61 | 441 467 481 |
| Cl1 | 1 | 1.62 4.53 9.43 | 112 186 269 |
| Cl2 | 2 | 1.57 4.59 8.49 | 110 188 255 |
| V1 | 1 | 19.84 24.39 24.39 | 325 361 361 |
| V2 | 1 | 17.40 20.84 21.28 | 305 334 337 |
| V3 | 1 | 8.27 19.79 23.27 | 210 325 352 |
| V4 | 1 | 16.11 19.94 24.68 | 293 326 363 |
| V5 | 2 | 11.41 19.01 23.10 | 247 319 351 |
| V6 | 2 | 16.58 18.13 22.98 | 298 311 350 |
| V7 | 1 | 20.60 25.18 29.44 | 332 367 396 |
| Sn1 | 2 | 19.41 24.52 34.03 | 211 237 279 |
| Sn2 | 2 | 4.80 6.52 12.52 | 105 122 169 |
| Sn3 | 1 | 14.79 23.28 31.41 | 184 231 268 |
| Sn4 | 2 | 19.57 29.20 30.54 | 212 259 265 |
| Sn5 | 2 | 6.25 6.75 13.42 | 120 124 175 |
| Sn7 | 2 | 20.33 26.30 31.76 | 216 245 270 |
| Sn8 | 1 | 6.09 6.65 12.28 | 118 123 168 |
| Sn9 | 2 | 11.73 24.22 33.26 | 164 236 276 |
| Sn11 | 1 | 5.13 6.16 10.31 | 108 119 154 |

### The modes

Dividing Φ by the square roots of the two masses gives the dynamical matrix, whose eigenvalues are the squared frequencies. Three are the crystal's rigid translations, which leaves 186 optical modes. The matrix was first split by the point group's representations, so that each mode has a label however close two frequencies lie. By symmetry the optical modes are 103A′ + 83A″, allowed in both Raman and infrared spectra.

For the highest mode the eigenvalue is 2.2429 eV/Å²/amu, and 521.47 × √2.2429 = 781.0 cm⁻¹. The number of atoms that take part is the inverse of the sum of the squares of their shares of the kinetic energy.

| Mode | cm⁻¹ | THz | Symmetry | Allowed in | Atoms taking part | Kinetic energy and motion |
| --- | --- | --- | --- | --- | --- | --- |
| 1 | 54.0 | 1.62 | A′ | Raman and infrared | 17.9 | Sn 58%, V 20%, O 15% |
| 2 | 58.2 | 1.75 | A″ | Raman and infrared | 6.3 | Sn 98% |
| 3 | 69.1 | 2.07 | A″ | Raman and infrared | 10.0 | Sn 79% |
| 4 | 70.1 | 2.10 | A″ | Raman and infrared | 4.2 | Sn 91% |
| 5 | 75.1 | 2.25 | A″ | Raman and infrared | 8.0 | Cl 59%, Sn 29% |
| 6 | 75.2 | 2.25 | A′ | Raman and infrared | 3.2 | Sn 90% |
| 7 | 81.7 | 2.45 | A″ | Raman and infrared | 7.0 | Sn 55%, Cl 37% |
| 8 | 82.9 | 2.49 | A′ | Raman and infrared | 6.2 | Sn 86% |
| 9 | 87.3 | 2.62 | A′ | Raman and infrared | 18.1 | Sn 81% |
| 10 | 88.3 | 2.65 | A″ | Raman and infrared | 8.9 | Sn 85% |
| 11 | 89.3 | 2.68 | A′ | Raman and infrared | 5.1 | Sn 63%, Cl 29% |
| 12 | 93.0 | 2.79 | A″ | Raman and infrared | 19.9 | Sn 52%, V 18%, O 18% |
| 13 | 95.3 | 2.86 | A′ | Raman and infrared | 9.0 | Sn 58%, Cl 30% |
| 14 | 98.9 | 2.97 | A″ | Raman and infrared | 11.1 | Sn 63%, Cl 27% |
| 15 | 99.2 | 2.97 | A′ | Raman and infrared | 14.4 | Sn 69% |
| 16 | 103.6 | 3.10 | A″ | Raman and infrared | 14.6 | Sn 72% |
| 17 | 106.8 | 3.20 | A″ | Raman and infrared | 14.2 | Sn 75% |
| 18 | 107.9 | 3.24 | A′ | Raman and infrared | 7.8 | Sn 49%, Cl 26%, V 19% |
| 19 | 109.5 | 3.28 | A″ | Raman and infrared | 9.6 | Sn 69%, Cl 27% |
| 20 | 111.1 | 3.33 | A′ | Raman and infrared | 10.7 | Sn 73% |
| 21 | 115.7 | 3.47 | A′ | Raman and infrared | 6.8 | Sn 71%, Cl 16% |
| 22 | 116.6 | 3.49 | A″ | Raman and infrared | 8.8 | Sn 77% |
| 23 | 118.8 | 3.56 | A′ | Raman and infrared | 12.8 | Sn 47%, Cl 36% |
| 24 | 126.6 | 3.80 | A′ | Raman and infrared | 11.6 | Sn 31%, Cl 28%, V 25% |
| 25 | 128.5 | 3.85 | A″ | Raman and infrared | 12.7 | Sn 76% |
| 26 | 130.6 | 3.91 | A′ | Raman and infrared | 17.1 | Sn 69%, O 24% |
| 27 | 131.0 | 3.93 | A″ | Raman and infrared | 17.8 | Sn 66%, V 20% |
| 28 | 133.1 | 3.99 | A′ | Raman and infrared | 19.6 | Sn 59%, O 30% |
| 29 | 135.3 | 4.06 | A″ | Raman and infrared | 3.2 | Sn 94% |
| 30 | 136.6 | 4.10 | A′ | Raman and infrared | 18.2 | Sn 73%, O 17% |
| 31 | 140.2 | 4.20 | A′ | Raman and infrared | 5.4 | Sn 85% |
| 32 | 141.7 | 4.25 | A″ | Raman and infrared | 9.3 | Sn 82% |
| 33 | 143.5 | 4.30 | A′ | Raman and infrared | 5.6 | Sn 87% |
| 34 | 146.7 | 4.40 | A″ | Raman and infrared | 15.8 | Sn 80% |
| 35 | 151.3 | 4.54 | A″ | Raman and infrared | 15.6 | Sn 71%, V 18% |
| 36 | 155.9 | 4.67 | A″ | Raman and infrared | 16.2 | Sn 65%, V 21% |
| 37 | 156.5 | 4.69 | A′ | Raman and infrared | 22.9 | Sn 59%, V 17%, O 17% |
| 38 | 159.9 | 4.79 | A″ | Raman and infrared | 17.8 | Sn 59%, O 23%, V 17% |
| 39 | 161.8 | 4.85 | A″ | Raman and infrared | 15.0 | Sn 69%, V 15%, O 15% |
| 40 | 163.1 | 4.89 | A′ | Raman and infrared | 22.1 | Sn 53%, V 26%, O 20% |
| 41 | 165.7 | 4.97 | A′ | Raman and infrared | 17.0 | Sn 55%, O 23%, V 20% |
| 42 | 167.4 | 5.02 | A′ | Raman and infrared | 13.7 | Sn 60%, V 21%, O 19% |
| 43 | 170.9 | 5.12 | A″ | Raman and infrared | 18.7 | Sn 60%, V 23%, O 16% |
| 44 | 172.1 | 5.16 | A′ | Raman and infrared | 28.0 | Sn 42%, V 30%, O 27% |
| 45 | 179.7 | 5.39 | A″ | Raman and infrared | 14.5 | Sn 46%, V 33%, O 21% |
| 46 | 180.7 | 5.42 | A′ | Raman and infrared | 15.3 | V 49%, O 27%, Sn 23% |
| 47 | 183.5 | 5.50 | A′ | Raman and infrared | 24.8 | V 37%, Sn 37%, O 26% |
| 48 | 186.1 | 5.58 | A′ | Raman and infrared | 21.0 | Sn 34%, V 33%, O 30% |
| 49 | 186.2 | 5.58 | A″ | Raman and infrared | 10.4 | Sn 73%, O 17% |
| 50 | 200.9 | 6.02 | A″ | Raman and infrared | 22.6 | O 56%, V 31% |
| 51 | 202.0 | 6.05 | A′ | Raman and infrared | 19.0 | O 37%, Sn 36%, V 25% |
| 52 | 208.1 | 6.24 | A′ | Raman and infrared | 22.4 | O 43%, V 34%, Sn 22% |
| 53 | 210.0 | 6.30 | A′ | Raman and infrared | 24.1 | O 46%, V 28%, Sn 25% |
| 54 | 210.5 | 6.31 | A″ | Raman and infrared | 19.5 | O 46%, V 21%, Cl 21% |
| 55 | 215.9 | 6.47 | A″ | Raman and infrared | 10.9 | Cl 33%, O 32%, V 26% |
| 56 | 216.8 | 6.50 | A′ | Raman and infrared | 13.9 | Cl 30%, O 30%, V 26% |
| 57 | 220.2 | 6.60 | A′ | Raman and infrared | 28.3 | O 42%, Sn 36% |
| 58 | 222.1 | 6.66 | A″ | Raman and infrared | 7.7 | Cl 49%, V 28%, O 19% |
| 59 | 223.6 | 6.70 | A′ | Raman and infrared | 6.2 | Cl 55%, O 20% |
| 60 | 230.1 | 6.90 | A′ | Raman and infrared | 24.7 | O 44%, V 41% |
| 61 | 234.4 | 7.03 | A″ | Raman and infrared | 6.1 | Cl 56%, O 21%, V 16% |
| 62 | 237.7 | 7.13 | A′ | Raman and infrared | 20.9 | O 37%, Sn 30%, V 25% |
| 63 | 242.4 | 7.27 | A′ | Raman and infrared | 8.8 | Cl 45%, Sn 22%, O 21% |
| 64 | 252.7 | 7.58 | A′ | Raman and infrared | 21.9 | Sn 37%, O 30%, Cl 18% |
| 65 | 254.8 | 7.64 | A′ | Raman and infrared | 22.3 | O 41%, Sn 31%, V 18% |
| 66 | 262.5 | 7.87 | A′ | Raman and infrared | 9.7 | Sn 64%, O 24% |
| 67 | 263.6 | 7.90 | A″ | Raman and infrared | 19.9 | O 50%, Sn 20%, V 20% |
| 68 | 266.0 | 7.98 | A″ | Raman and infrared | 17.7 | O 65%, V 26% |
| 69 | 266.2 | 7.98 | A′ | Raman and infrared | 15.7 | O 41%, Sn 24%, Cl 18% |
| 70 | 268.4 | 8.05 | A′ | Raman and infrared | 16.1 | Sn 32%, O 28%, V 27% |
| 71 | 269.6 | 8.08 | A″ | Raman and infrared | 20.9 | O 69%, V 20% |
| 72 | 271.5 | 8.14 | A″ | Raman and infrared | 23.1 | O 50%, V 24%, Sn 19% |
| 73 | 277.5 | 8.32 | A′ | Raman and infrared | 20.3 | Sn 35%, O 30%, V 22% |
| 74 | 277.7 | 8.33 | A″ | Raman and infrared | 17.1 | O 54%, V 30% |
| 75 | 283.2 | 8.49 | A′ | Raman and infrared | 26.0 | O 41%, Sn 30%, V 26% |
| 76 | 287.0 | 8.60 | A″ | Raman and infrared | 15.7 | O 53%, V 30% |
| 77 | 290.4 | 8.71 | A′ | Raman and infrared | 21.2 | O 38%, V 33%, Sn 16% |
| 78 | 291.5 | 8.74 | A″ | Raman and infrared | 10.9 | O 74%, V 15% |
| 79 | 293.8 | 8.81 | A′ | Raman and infrared | 15.8 | O 68%, V 20% |
| 80 | 298.2 | 8.94 | A′ | Raman and infrared | 20.8 | O 53%, V 31% |
| 81 | 300.8 | 9.02 | A′ | Raman and infrared | 19.5 | O 51%, V 40% |
| 82 | 305.2 | 9.15 | A″ | Raman and infrared | 14.7 | O 63%, V 24% |
| 83 | 306.7 | 9.19 | A′ | Raman and infrared | 19.2 | O 73% |
| 84 | 309.8 | 9.29 | A′ | Raman and infrared | 17.7 | O 61%, V 26% |
| 85 | 318.4 | 9.55 | A′ | Raman and infrared | 18.8 | O 54%, V 38% |
| 86 | 321.9 | 9.65 | A″ | Raman and infrared | 18.0 | O 71%, V 23% |
| 87 | 329.8 | 9.89 | A′ | Raman and infrared | 17.5 | O 63%, V 21%, Sn 16% |
| 88 | 334.2 | 10.02 | A′ | Raman and infrared | 25.5 | O 53%, V 38% |
| 89 | 334.5 | 10.03 | A″ | Raman and infrared | 19.4 | O 54%, V 35% |
| 90 | 334.5 | 10.03 | A′ | Raman and infrared | 15.1 | O 61%, V 30% |
| 91 | 338.8 | 10.16 | A″ | Raman and infrared | 30.8 | O 66%, V 20% |
| 92 | 344.1 | 10.32 | A′ | Raman and infrared | 21.8 | O 59%, V 33% |
| 93 | 347.5 | 10.42 | A″ | Raman and infrared | 17.1 | O 52%, V 33%, Sn 15% |
| 94 | 350.3 | 10.50 | A′ | Raman and infrared | 23.3 | O 50%, V 44% |
| 95 | 351.9 | 10.55 | A″ | Raman and infrared | 17.0 | O 55%, V 35% |
| 96 | 355.8 | 10.67 | A″ | Raman and infrared | 21.1 | O 67%, V 28% |
| 97 | 361.5 | 10.84 | A′ | Raman and infrared | 22.8 | O 46%, V 43% |
| 98 | 367.2 | 11.01 | A″ | Raman and infrared | 25.5 | O 66%, V 28% |
| 99 | 368.2 | 11.04 | A′ | Raman and infrared | 31.0 | O 57%, V 30% |
| 100 | 372.6 | 11.17 | A″ | Raman and infrared | 21.7 | O 63%, V 22%, Sn 15% |
| 101 | 373.3 | 11.19 | A′ | Raman and infrared | 25.8 | O 62%, V 29% |
| 102 | 379.5 | 11.38 | A″ | Raman and infrared | 20.8 | O 63%, V 30% |
| 103 | 382.4 | 11.46 | A′ | Raman and infrared | 27.1 | O 77%, V 16% |
| 104 | 383.4 | 11.50 | A′ | Raman and infrared | 23.7 | O 66%, V 28% |
| 105 | 388.6 | 11.65 | A″ | Raman and infrared | 15.6 | O 57%, V 32% |
| 106 | 389.9 | 11.69 | A′ | Raman and infrared | 16.7 | O 78% |
| 107 | 401.9 | 12.05 | A′ | Raman and infrared | 28.8 | O 75%, V 22% |
| 108 | 402.3 | 12.06 | A″ | Raman and infrared | 19.4 | O 71%, V 22% |
| 109 | 405.7 | 12.16 | A′ | Raman and infrared | 32.2 | O 73%, V 18% |
| 110 | 406.3 | 12.18 | A″ | Raman and infrared | 9.9 | O 86% |
| 111 | 411.1 | 12.32 | A′ | Raman and infrared | 23.4 | O 79%, V 16% |
| 112 | 411.5 | 12.34 | A″ | Raman and infrared | 14.1 | O 83%, V 16%; stretches V–O |
| 113 | 414.9 | 12.44 | A′ | Raman and infrared | 15.3 | O 86% |
| 114 | 419.1 | 12.56 | A′ | Raman and infrared | 17.9 | O 75%, V 19%; stretches V–O |
| 115 | 421.0 | 12.62 | A″ | Raman and infrared | 17.5 | O 81%, V 15% |
| 116 | 428.2 | 12.84 | A′ | Raman and infrared | 22.0 | O 84% |
| 117 | 429.0 | 12.86 | A″ | Raman and infrared | 8.2 | O 85% |
| 118 | 434.3 | 13.02 | A″ | Raman and infrared | 12.0 | O 93% |
| 119 | 436.0 | 13.07 | A″ | Raman and infrared | 25.7 | O 89% |
| 120 | 439.7 | 13.18 | A″ | Raman and infrared | 15.2 | O 87% |
| 121 | 443.4 | 13.29 | A′ | Raman and infrared | 14.9 | O 87%; stretches V–O |
| 122 | 445.3 | 13.35 | A″ | Raman and infrared | 12.2 | O 91% |
| 123 | 446.3 | 13.38 | A′ | Raman and infrared | 4.1 | O 89%; stretches V–O |
| 124 | 450.2 | 13.50 | A′ | Raman and infrared | 15.0 | O 85%; stretches V–O |
| 125 | 452.3 | 13.56 | A′ | Raman and infrared | 15.8 | O 88% |
| 126 | 455.7 | 13.66 | A″ | Raman and infrared | 15.0 | O 87% |
| 127 | 459.3 | 13.77 | A′ | Raman and infrared | 13.3 | O 83% |
| 128 | 461.9 | 13.85 | A′ | Raman and infrared | 19.9 | O 82% |
| 129 | 462.2 | 13.86 | A″ | Raman and infrared | 24.6 | O 91% |
| 130 | 464.7 | 13.93 | A″ | Raman and infrared | 19.6 | O 88%; stretches V–O |
| 131 | 467.7 | 14.02 | A″ | Raman and infrared | 24.2 | O 89%; stretches V–O |
| 132 | 471.7 | 14.14 | A′ | Raman and infrared | 19.1 | O 90% |
| 133 | 473.8 | 14.20 | A″ | Raman and infrared | 13.8 | O 90%; stretches V–O |
| 134 | 478.8 | 14.36 | A′ | Raman and infrared | 23.1 | O 85%; stretches V–O |
| 135 | 482.2 | 14.46 | A″ | Raman and infrared | 17.9 | O 93% |
| 136 | 483.7 | 14.50 | A′ | Raman and infrared | 20.7 | O 93% |
| 137 | 489.5 | 14.67 | A″ | Raman and infrared | 21.1 | O 93%; stretches V–O |
| 138 | 493.0 | 14.78 | A′ | Raman and infrared | 12.2 | O 92% |
| 139 | 495.4 | 14.85 | A″ | Raman and infrared | 21.1 | O 89%; stretches V–O |
| 140 | 500.8 | 15.01 | A′ | Raman and infrared | 26.3 | O 88% |
| 141 | 501.7 | 15.04 | A″ | Raman and infrared | 25.2 | O 89%; stretches V–O |
| 142 | 504.5 | 15.13 | A′ | Raman and infrared | 27.3 | O 91% |
| 143 | 517.2 | 15.51 | A″ | Raman and infrared | 18.1 | O 88%; stretches V–O |
| 144 | 517.3 | 15.51 | A′ | Raman and infrared | 19.4 | O 92%; stretches V–O |
| 145 | 520.9 | 15.61 | A″ | Raman and infrared | 19.6 | O 91% |
| 146 | 521.9 | 15.65 | A′ | Raman and infrared | 16.4 | O 94% |
| 147 | 523.3 | 15.69 | A′ | Raman and infrared | 21.8 | O 95% |
| 148 | 527.5 | 15.81 | A′ | Raman and infrared | 15.3 | O 96% |
| 149 | 528.5 | 15.84 | A″ | Raman and infrared | 8.8 | O 92% |
| 150 | 529.4 | 15.87 | A′ | Raman and infrared | 19.6 | O 96% |
| 151 | 534.1 | 16.01 | A″ | Raman and infrared | 6.5 | O 93% |
| 152 | 541.5 | 16.23 | A′ | Raman and infrared | 16.2 | O 93% |
| 153 | 543.1 | 16.28 | A′ | Raman and infrared | 25.7 | O 94% |
| 154 | 545.7 | 16.36 | A″ | Raman and infrared | 14.1 | O 94% |
| 155 | 548.1 | 16.43 | A″ | Raman and infrared | 10.1 | O 96% |
| 156 | 554.5 | 16.62 | A″ | Raman and infrared | 16.7 | O 96% |
| 157 | 555.2 | 16.65 | A′ | Raman and infrared | 20.8 | O 91% |
| 158 | 559.6 | 16.78 | A′ | Raman and infrared | 19.0 | O 93% |
| 159 | 561.5 | 16.83 | A″ | Raman and infrared | 19.2 | O 93% |
| 160 | 570.7 | 17.11 | A″ | Raman and infrared | 17.6 | O 92%; stretches V–O |
| 161 | 574.6 | 17.23 | A′ | Raman and infrared | 24.8 | O 93%; stretches V–O |
| 162 | 579.3 | 17.37 | A′ | Raman and infrared | 22.6 | O 88% |
| 163 | 579.3 | 17.37 | A″ | Raman and infrared | 15.0 | O 92% |
| 164 | 588.1 | 17.63 | A′ | Raman and infrared | 6.3 | O 95%; stretches V–O |
| 165 | 589.5 | 17.67 | A″ | Raman and infrared | 11.8 | O 91%; stretches V–O |
| 166 | 589.6 | 17.67 | A′ | Raman and infrared | 24.3 | O 90%; stretches V–O |
| 167 | 597.9 | 17.92 | A′ | Raman and infrared | 15.7 | O 93% |
| 168 | 611.3 | 18.32 | A″ | Raman and infrared | 16.4 | O 91% |
| 169 | 619.4 | 18.57 | A′ | Raman and infrared | 26.9 | O 91% |
| 170 | 625.2 | 18.74 | A″ | Raman and infrared | 10.5 | O 96% |
| 171 | 631.6 | 18.93 | A′ | Raman and infrared | 9.2 | O 95% |
| 172 | 638.6 | 19.14 | A′ | Raman and infrared | 17.1 | O 94% |
| 173 | 649.8 | 19.48 | A′ | Raman and infrared | 16.6 | O 94% |
| 174 | 650.1 | 19.49 | A″ | Raman and infrared | 17.7 | O 95% |
| 175 | 658.6 | 19.74 | A′ | Raman and infrared | 13.5 | O 91%; stretches V–O |
| 176 | 667.1 | 20.00 | A″ | Raman and infrared | 7.2 | O 94% |
| 177 | 682.6 | 20.46 | A″ | Raman and infrared | 17.9 | O 95% |
| 178 | 685.7 | 20.56 | A′ | Raman and infrared | 18.9 | O 94%; stretches V–O |
| 179 | 692.1 | 20.75 | A′ | Raman and infrared | 11.8 | O 96% |
| 180 | 693.1 | 20.78 | A″ | Raman and infrared | 9.6 | O 96% |
| 181 | 701.9 | 21.04 | A″ | Raman and infrared | 6.0 | O 96% |
| 182 | 702.8 | 21.07 | A′ | Raman and infrared | 11.9 | O 95% |
| 183 | 720.6 | 21.60 | A′ | Raman and infrared | 10.9 | O 94% |
| 184 | 721.1 | 21.62 | A′ | Raman and infrared | 8.6 | O 92%; stretches V–O |
| 185 | 749.0 | 22.45 | A′ | Raman and infrared | 12.2 | O 95%; stretches V–O |
| 186 | 781.0 | 23.41 | A′ | Raman and infrared | 2.7 | O 89%; stretches V–O |

The eigenvectors of the lowest and highest modes follow, weighted by mass and of unit length, with one partner of any degenerate set:

| Atom | 54 cm⁻¹ (A′) | 58 cm⁻¹ (A″) | 69 cm⁻¹ (A″) | 749 cm⁻¹ (A′) | 781 cm⁻¹ (A′) |
| --- | --- | --- | --- | --- | --- |
| O1 | -0.019 0.008 -0.011 | 0.000 -0.025 -0.003 | 0.004 0.045 0.005 | 0.001 -0.005 -0.024 | 0.002 0.021 -0.030 |
| O2 | 0.052 0.008 -0.020 | 0.004 0.026 -0.003 | -0.001 0.000 -0.009 | -0.006 0.001 -0.019 | 0.037 -0.023 -0.044 |
| O3 | 0.055 0.010 -0.033 | -0.002 0.026 0.001 | 0.002 0.024 0.013 | 0.277 -0.006 0.091 | -0.028 0.009 -0.012 |
| O4 | -0.130 0.001 0.053 | 0.005 -0.017 -0.006 | -0.001 0.047 0.005 | -0.003 0.003 0.006 | -0.001 0.005 -0.014 |
| O5 | 0.050 0.000 -0.025 | 0.000 0.001 0.000 | 0.000 0.015 0.000 | -0.022 0.000 0.007 | 0.013 0.000 0.020 |
| O6 | 0.030 0.000 -0.010 | 0.000 -0.018 0.000 | 0.000 0.032 0.000 | 0.047 0.000 0.031 | 0.069 0.000 0.052 |
| O7 | 0.047 0.000 -0.007 | 0.007 -0.006 -0.002 | -0.002 0.023 0.002 | -0.036 0.002 0.023 | -0.123 -0.029 0.161 |
| O8 | 0.051 0.000 -0.001 | 0.000 0.012 0.000 | 0.000 0.034 0.000 | -0.201 0.000 -0.134 | -0.017 0.000 -0.017 |
| O9 | 0.015 0.005 -0.018 | -0.001 -0.032 -0.003 | 0.003 0.020 0.005 | -0.023 -0.004 -0.011 | -0.149 0.054 -0.067 |
| O10 | 0.003 0.017 0.001 | -0.002 -0.001 0.000 | 0.003 0.043 0.002 | -0.021 -0.001 0.199 | 0.003 0.003 -0.041 |
| O11 | -0.114 -0.015 0.047 | 0.004 -0.017 -0.001 | 0.002 0.044 0.012 | -0.005 0.006 -0.007 | -0.014 0.002 0.004 |
| O12 | 0.045 0.000 -0.027 | 0.000 0.005 0.000 | 0.000 0.006 0.000 | 0.164 0.000 -0.210 | -0.022 0.000 0.027 |
| O13 | -0.016 0.000 0.002 | 0.000 -0.022 0.000 | 0.000 0.047 0.000 | 0.001 0.000 -0.010 | 0.003 0.000 -0.146 |
| O14 | 0.045 0.000 -0.008 | 0.000 0.017 0.000 | 0.000 0.001 0.000 | -0.008 0.000 -0.015 | 0.079 0.000 -0.079 |
| O15 | 0.043 0.000 0.007 | 0.000 0.028 0.000 | 0.000 0.023 0.000 | 0.228 0.000 0.088 | -0.011 0.000 -0.008 |
| O16 | -0.109 0.000 0.049 | 0.000 -0.020 0.000 | 0.000 0.057 0.000 | 0.006 0.000 0.009 | -0.002 0.000 -0.018 |
| O17 | 0.039 0.002 0.003 | -0.003 -0.008 0.001 | -0.005 -0.009 0.000 | -0.034 0.006 0.026 | 0.031 -0.015 0.037 |
| O18 | 0.033 -0.001 -0.016 | 0.000 -0.017 0.000 | -0.006 0.033 0.014 | 0.055 -0.002 0.037 | 0.133 0.040 0.098 |
| O19 | 0.034 0.000 -0.014 | 0.000 -0.002 0.000 | 0.000 0.010 0.000 | 0.001 0.000 -0.024 | -0.408 0.000 0.658 |
| O20 | 0.046 0.002 -0.009 | 0.002 0.014 -0.001 | 0.004 0.030 -0.009 | -0.197 0.017 -0.139 | -0.050 -0.026 -0.055 |
| O21 | 0.015 -0.005 -0.018 | 0.001 -0.032 0.003 | -0.003 0.020 -0.005 | -0.023 0.004 -0.011 | -0.149 -0.054 -0.067 |
| O22 | 0.003 -0.017 0.001 | 0.002 -0.001 0.000 | -0.003 0.043 -0.002 | -0.021 0.001 0.199 | 0.003 -0.003 -0.041 |
| O23 | -0.114 0.015 0.047 | -0.004 -0.017 0.001 | -0.002 0.044 -0.012 | -0.005 -0.006 -0.007 | -0.014 -0.002 0.004 |
| O24 | 0.044 -0.004 -0.002 | -0.007 0.010 -0.002 | -0.011 0.032 -0.004 | 0.215 0.043 -0.270 | 0.011 -0.002 -0.005 |
| O25 | -0.019 -0.008 -0.011 | 0.000 -0.025 0.003 | -0.004 0.045 -0.005 | 0.001 0.005 -0.024 | 0.002 -0.021 -0.030 |
| O26 | 0.052 -0.008 -0.020 | -0.004 0.026 0.003 | 0.001 0.000 0.009 | -0.006 -0.001 -0.019 | 0.037 0.023 -0.044 |
| O27 | 0.055 -0.010 -0.033 | 0.002 0.026 -0.001 | -0.002 0.024 -0.013 | 0.277 0.006 0.091 | -0.028 -0.009 -0.012 |
| O28 | -0.130 -0.001 0.053 | -0.005 -0.017 0.006 | 0.001 0.047 -0.005 | -0.003 -0.003 0.006 | -0.001 -0.005 -0.014 |
| O29 | 0.039 -0.002 0.003 | 0.003 -0.008 -0.001 | 0.005 -0.009 0.000 | -0.034 -0.006 0.026 | 0.031 0.015 0.037 |
| O30 | 0.033 0.001 -0.016 | 0.000 -0.017 0.000 | 0.006 0.033 -0.014 | 0.055 0.002 0.037 | 0.133 -0.040 0.098 |
| O31 | 0.047 0.000 -0.007 | -0.007 -0.006 0.002 | 0.002 0.023 -0.002 | -0.036 -0.002 0.023 | -0.123 0.029 0.161 |
| O32 | 0.046 -0.002 -0.009 | -0.002 0.014 0.001 | -0.004 0.030 0.009 | -0.197 -0.017 -0.139 | -0.050 0.026 -0.055 |
| O33 | -0.005 0.000 -0.004 | 0.000 -0.031 0.000 | 0.000 0.023 0.000 | -0.022 0.000 -0.011 | -0.041 0.000 -0.021 |
| O34 | 0.006 0.000 -0.003 | 0.000 0.003 0.000 | 0.000 0.046 0.000 | -0.075 0.000 0.349 | 0.016 0.000 -0.084 |
| O35 | -0.126 0.000 0.045 | 0.000 -0.024 0.000 | 0.000 0.039 0.000 | -0.006 0.000 -0.022 | -0.008 0.000 0.009 |
| O36 | 0.044 0.004 -0.002 | 0.007 0.010 0.002 | 0.011 0.032 0.004 | 0.215 -0.043 -0.270 | 0.011 0.002 -0.005 |
| Cl1 | -0.122 0.000 -0.093 | 0.000 -0.001 0.000 | 0.000 0.216 0.000 | 0.000 0.000 0.000 | 0.001 0.000 0.000 |
| Cl2 | -0.148 0.001 -0.041 | -0.001 -0.001 -0.014 | 0.010 0.217 0.017 | 0.004 0.000 -0.002 | 0.004 0.000 -0.002 |
| Cl3 | -0.148 -0.001 -0.041 | 0.001 -0.001 0.014 | -0.010 0.217 -0.017 | 0.004 0.000 -0.002 | 0.004 0.000 -0.002 |
| V1 | 0.076 0.000 0.034 | 0.000 0.035 0.000 | 0.000 0.056 0.000 | -0.001 0.000 -0.067 | 0.025 0.000 0.045 |
| V2 | 0.106 0.000 -0.011 | 0.000 0.028 0.000 | 0.000 0.025 0.000 | 0.059 0.000 0.047 | 0.020 0.000 -0.023 |
| V3 | -0.218 0.000 0.067 | 0.000 -0.039 0.000 | 0.000 0.083 0.000 | 0.008 0.000 0.007 | 0.009 0.000 0.016 |
| V4 | 0.073 0.000 -0.018 | 0.000 -0.002 0.000 | 0.000 0.030 0.000 | -0.062 0.000 0.046 | -0.037 0.000 -0.023 |
| V5 | -0.198 -0.007 0.107 | -0.006 -0.019 0.004 | -0.006 0.087 0.009 | -0.008 0.012 -0.054 | 0.001 0.000 0.012 |
| V6 | 0.085 0.000 -0.019 | 0.006 0.019 -0.004 | -0.010 0.016 -0.018 | 0.056 -0.004 0.045 | 0.020 0.032 -0.025 |
| V7 | 0.052 0.000 -0.027 | 0.000 -0.041 0.000 | 0.000 0.056 0.000 | -0.017 0.000 0.011 | 0.168 0.000 -0.251 |
| V8 | -0.198 0.007 0.107 | 0.006 -0.019 -0.004 | 0.006 0.087 -0.009 | -0.008 -0.012 -0.054 | 0.001 0.000 0.012 |
| V9 | 0.085 0.000 -0.019 | -0.006 0.019 0.004 | 0.010 0.016 0.018 | 0.056 0.004 0.045 | 0.020 -0.032 -0.025 |
| Sn1 | 0.097 -0.006 -0.025 | 0.005 0.005 -0.002 | 0.014 0.026 -0.058 | -0.048 -0.015 0.035 | -0.024 0.002 -0.028 |
| Sn2 | 0.024 -0.011 -0.079 | -0.004 -0.355 0.005 | 0.056 -0.368 -0.201 | 0.004 0.000 -0.004 | 0.025 0.000 -0.003 |
| Sn3 | -0.248 0.000 0.012 | 0.000 -0.026 0.000 | 0.000 0.125 0.000 | -0.006 0.000 -0.043 | 0.003 0.000 0.010 |
| Sn4 | 0.086 0.000 -0.024 | -0.008 -0.068 -0.011 | -0.011 0.090 0.000 | -0.004 0.003 -0.002 | 0.016 -0.007 -0.033 |
| Sn5 | 0.161 0.000 -0.132 | -0.016 0.441 0.030 | 0.032 -0.264 -0.076 | -0.044 0.001 -0.010 | 0.002 0.000 0.012 |
| Sn6 | 0.024 0.011 -0.079 | 0.004 -0.355 -0.005 | -0.056 -0.368 0.201 | 0.004 0.000 -0.004 | 0.025 0.000 -0.003 |
| Sn7 | 0.145 0.012 0.023 | 0.001 0.054 0.002 | 0.012 0.093 -0.002 | -0.021 -0.002 0.016 | 0.010 -0.008 0.015 |
| Sn8 | 0.157 0.000 -0.090 | 0.000 0.424 0.000 | 0.000 -0.248 0.000 | -0.036 0.000 -0.007 | -0.003 0.000 0.019 |
| Sn9 | -0.272 0.003 0.077 | 0.010 -0.063 -0.015 | 0.045 0.142 -0.015 | 0.002 0.001 0.003 | 0.007 -0.019 0.026 |
| Sn10 | 0.097 0.006 -0.025 | -0.005 0.005 0.002 | -0.014 0.026 0.058 | -0.048 0.015 0.035 | -0.024 -0.002 -0.028 |
| Sn11 | -0.141 0.000 0.355 | 0.000 -0.361 0.000 | 0.000 -0.335 0.000 | 0.003 0.000 0.001 | 0.006 0.000 -0.002 |
| Sn12 | 0.145 -0.012 0.023 | -0.001 0.054 -0.002 | -0.012 0.093 0.002 | -0.021 0.002 0.016 | 0.010 0.008 0.015 |
| Sn13 | 0.086 0.000 -0.024 | 0.008 -0.068 0.011 | 0.011 0.090 0.000 | -0.004 -0.003 -0.002 | 0.016 0.007 -0.033 |
| Sn14 | 0.161 0.000 -0.132 | 0.016 0.441 -0.030 | -0.032 -0.264 0.076 | -0.044 -0.001 -0.010 | 0.002 0.000 0.012 |
| Sn15 | -0.272 -0.003 0.077 | -0.010 -0.063 0.015 | -0.045 0.142 0.015 | 0.002 -0.001 0.003 | 0.007 0.019 0.026 |

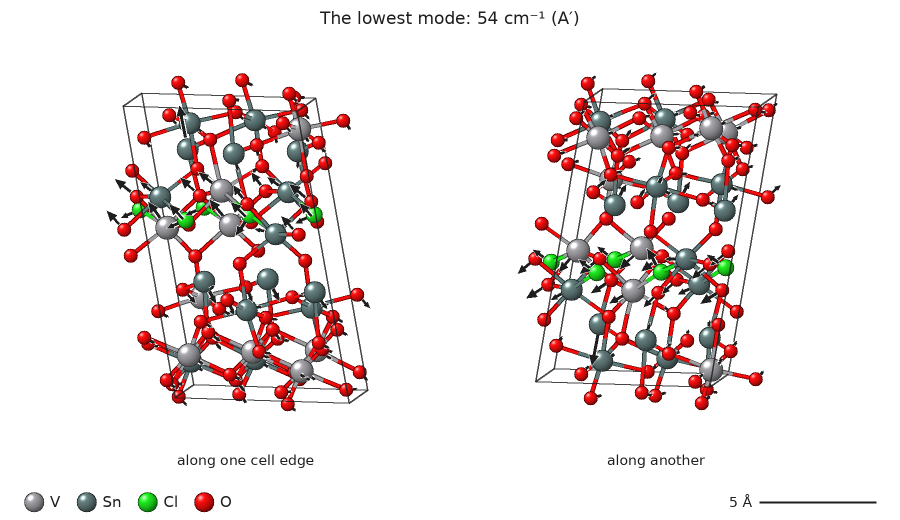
The lowest mode of ordering F1-1 (Cm), at 54 cm⁻¹ (A′). Its kinetic energy and motion: Sn 58%, V 20%, O 15%. The arrows give the atoms' displacements, much enlarged and seen along two edges of the cell. Those under 15% of the largest are left out.

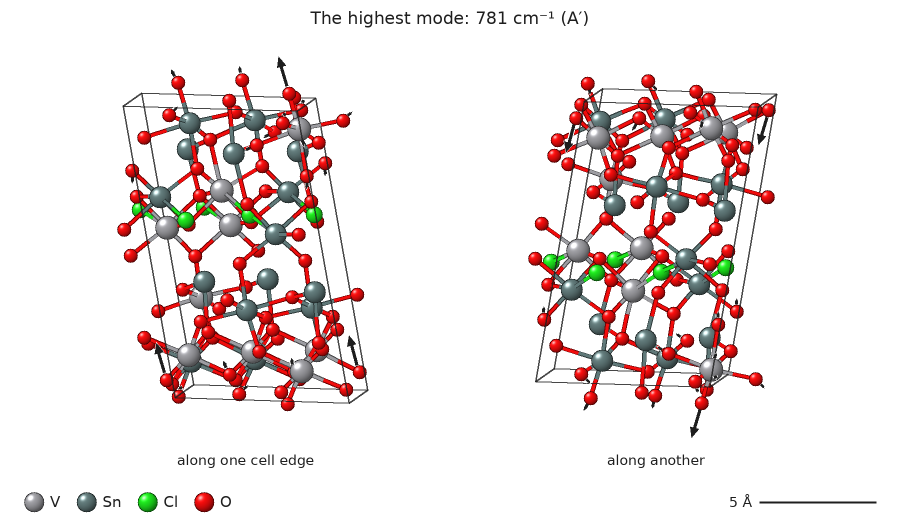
The highest mode of ordering F1-1 (Cm), at 781 cm⁻¹ (A′). Its kinetic energy and motion: O 89%; stretches V–O. The arrows give the atoms' displacements, much enlarged and seen along two edges of the cell. Those under 15% of the largest are left out.

### Convergence and error bars

To test the settings, a mode was frozen in, by 0.03 Å for the atom that moves most, in both senses. The table has its normal coordinate Q in Å √amu, and the returned forces projected on it, in eV/(Å √amu). The frequency is 521.47 times the root of (F₋ − F₊)/2Q.

| Mode | k-mesh | Cutoff (eV) | Q | F₊ | F₋ | cm⁻¹ |
| --- | --- | --- | --- | --- | --- | --- |
| 54 cm⁻¹ (A′) | 5×5×3 | 500 | 0.85540 | -0.009556 | 0.008721 | 53.90 |
| 54 cm⁻¹ (A′) | 7×7×5 | 500 | 0.85540 | -0.009696 | 0.008684 | 54.05 |
| 54 cm⁻¹ (A′) | 5×5×3 | 650 | 0.85540 | -0.009484 | 0.008776 | 53.87 |
| 781 cm⁻¹ (A′) | 5×5×3 | 500 | 0.15499 | -0.325096 | 0.370783 | 781.31 |
| 781 cm⁻¹ (A′) | 7×7×5 | 500 | 0.15499 | -0.325308 | 0.371061 | 781.59 |
| 781 cm⁻¹ (A′) | 5×5×3 | 650 | 0.15499 | -0.325774 | 0.369684 | 781.08 |

So the mode at 54 cm⁻¹ (A′) moves by 0.15 for the finer mesh, 0.03 for the higher cutoff, 0.10 for freezing the mode in place of single atoms and 0.93 for the noise in the force constants, which add in quadrature to ±1.0 cm⁻¹.

So the mode at 781 cm⁻¹ (A′) moves by 0.28 for the finer mesh, 0.24 for the higher cutoff, 0.35 for freezing the mode in place of single atoms and 0.13 for the noise in the force constants, which add in quadrature to ±0.6 cm⁻¹.

The error bars are numerical, and rounded up. They leave out the functional's own error, which is usually the larger, and all effects of temperature.

### Against the learned potential

The search for structures calculated the same modes in its learned interatomic potential, which is neither PET-MAD nor PET-OMat, and returned the frequencies in the last column.

| Place | DFT (cm⁻¹) | Potential (cm⁻¹) |
| --- | --- | --- |
| 1 | 54 | 50i |
| 2 | 58 | 50 |
| 3 | 69 | 59 |
| 4 | 70 | 64 |
| 5 | 75 | 69 |
| 6 | 75 | 71 |
| 7 | 82 | 78 |
| 8 | 83 | 79 |
| 9 | 87 | 82 |
| 10 | 88 | 84 |
| 11 | 89 | 87 |
| 12 | 93 | 90 |
| 13 | 95 | 96 |
| 14 | 99 | 100 |
| 15 | 99 | 101 |
| 16 | 104 | 102 |
| 17 | 107 | 104 |
| 18 | 108 | 107 |
| 19 | 110 | 108 |
| 20 | 111 | 110 |
| 21 | 116 | 113 |
| 22 | 117 | 116 |
| 23 | 119 | 118 |
| 24 | 127 | 126 |
| 25 | 128 | 131 |
| 26 | 131 | 132 |
| 27 | 131 | 133 |
| 28 | 133 | 138 |
| 29 | 135 | 139 |
| 30 | 137 | 139 |
| 31 | 140 | 139 |
| 32 | 142 | 142 |
| 33 | 143 | 146 |
| 34 | 147 | 147 |
| 35 | 151 | 148 |
| 36 | 156 | 152 |
| 37 | 156 | 154 |
| 38 | 160 | 157 |
| 39 | 162 | 161 |
| 40 | 163 | 161 |
| 41 | 166 | 167 |
| 42 | 167 | 168 |
| 43 | 171 | 168 |
| 44 | 172 | 176 |
| 45 | 180 | 179 |
| 46 | 181 | 182 |
| 47 | 184 | 185 |
| 48 | 186 | 186 |
| 49 | 186 | 189 |
| 50 | 201 | 191 |
| 51 | 202 | 204 |
| 52 | 208 | 211 |
| 53 | 210 | 213 |
| 54 | 210 | 215 |
| 55 | 216 | 218 |
| 56 | 217 | 221 |
| 57 | 220 | 224 |
| 58 | 222 | 228 |
| 59 | 224 | 228 |
| 60 | 230 | 230 |
| 61 | 234 | 232 |
| 62 | 238 | 239 |
| 63 | 242 | 241 |
| 64 | 253 | 243 |
| 65 | 255 | 247 |
| 66 | 263 | 255 |
| 67 | 264 | 258 |
| 68 | 266 | 266 |
| 69 | 266 | 269 |
| 70 | 268 | 269 |
| 71 | 270 | 275 |
| 72 | 271 | 275 |
| 73 | 278 | 279 |
| 74 | 278 | 279 |
| 75 | 283 | 285 |
| 76 | 287 | 286 |
| 77 | 290 | 293 |
| 78 | 292 | 294 |
| 79 | 294 | 298 |
| 80 | 298 | 300 |
| 81 | 301 | 303 |
| 82 | 305 | 305 |
| 83 | 307 | 313 |
| 84 | 310 | 315 |
| 85 | 318 | 318 |
| 86 | 322 | 324 |
| 87 | 330 | 329 |
| 88 | 334 | 331 |
| 89 | 335 | 335 |
| 90 | 335 | 337 |
| 91 | 339 | 338 |
| 92 | 344 | 343 |
| 93 | 348 | 349 |
| 94 | 350 | 350 |
| 95 | 352 | 354 |
| 96 | 356 | 358 |
| 97 | 361 | 363 |
| 98 | 367 | 366 |
| 99 | 368 | 369 |
| 100 | 373 | 375 |
| 101 | 373 | 378 |
| 102 | 380 | 381 |
| 103 | 382 | 383 |
| 104 | 383 | 386 |
| 105 | 389 | 391 |
| 106 | 390 | 396 |
| 107 | 402 | 397 |
| 108 | 402 | 402 |
| 109 | 406 | 403 |
| 110 | 406 | 409 |
| 111 | 411 | 415 |
| 112 | 411 | 415 |
| 113 | 415 | 418 |
| 114 | 419 | 421 |
| 115 | 421 | 425 |
| 116 | 428 | 429 |
| 117 | 429 | 431 |
| 118 | 434 | 438 |
| 119 | 436 | 439 |
| 120 | 440 | 444 |
| 121 | 443 | 445 |
| 122 | 445 | 450 |
| 123 | 446 | 452 |
| 124 | 450 | 454 |
| 125 | 452 | 460 |
| 126 | 456 | 461 |
| 127 | 459 | 466 |
| 128 | 462 | 467 |
| 129 | 462 | 469 |
| 130 | 465 | 471 |
| 131 | 468 | 475 |
| 132 | 472 | 478 |
| 133 | 474 | 479 |
| 134 | 479 | 485 |
| 135 | 482 | 488 |
| 136 | 484 | 490 |
| 137 | 489 | 493 |
| 138 | 493 | 498 |
| 139 | 495 | 498 |
| 140 | 501 | 500 |
| 141 | 502 | 508 |
| 142 | 505 | 519 |
| 143 | 517 | 521 |
| 144 | 517 | 522 |
| 145 | 521 | 527 |
| 146 | 522 | 529 |
| 147 | 523 | 530 |
| 148 | 528 | 535 |
| 149 | 529 | 535 |
| 150 | 529 | 536 |
| 151 | 534 | 548 |
| 152 | 541 | 549 |
| 153 | 543 | 553 |
| 154 | 546 | 555 |
| 155 | 548 | 559 |
| 156 | 554 | 564 |
| 157 | 555 | 566 |
| 158 | 560 | 570 |
| 159 | 562 | 570 |
| 160 | 571 | 578 |
| 161 | 575 | 581 |
| 162 | 579 | 584 |
| 163 | 579 | 587 |
| 164 | 588 | 594 |
| 165 | 590 | 597 |
| 166 | 590 | 598 |
| 167 | 598 | 598 |
| 168 | 611 | 619 |
| 169 | 619 | 624 |
| 170 | 625 | 628 |
| 171 | 632 | 632 |
| 172 | 639 | 639 |
| 173 | 650 | 651 |
| 174 | 650 | 656 |
| 175 | 659 | 666 |
| 176 | 667 | 676 |
| 177 | 683 | 687 |
| 178 | 686 | 689 |
| 179 | 692 | 696 |
| 180 | 693 | 702 |
| 181 | 702 | 704 |
| 182 | 703 | 710 |
| 183 | 721 | 720 |
| 184 | 721 | 728 |
| 185 | 749 | 753 |
| 186 | 781 | 776 |

Paired in order of frequency, the learned potential's 186 optical modes differ from DFT's by 9 cm⁻¹ in root mean square, and by 104 at most. Above 100 cm⁻¹ the potential is 0.8% higher at the median. Its lowest is 50i cm⁻¹ and its highest 776. Each method is on its own relaxed cell.

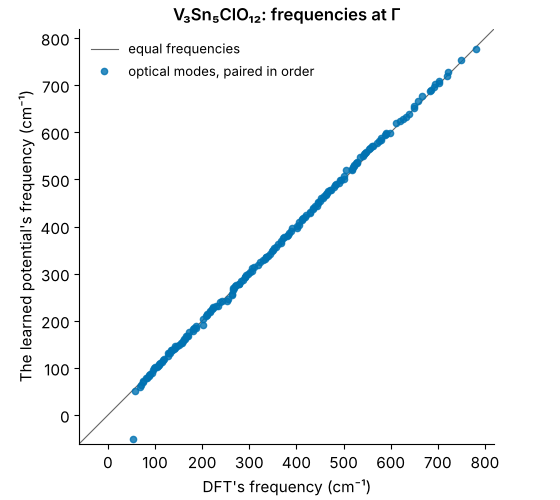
The optical frequencies at Γ of ordering F1-1 (Cm), in the learned potential against DFT, paired in order of frequency and not by symmetry. An imaginary frequency is drawn as negative.


```
Our DFT code, r²SCAN+rVV10+U with spin, the search for a lower electronic state: 63 atoms (Cm at rest), 2×2×2 k-points, 500 eV, 109 s on one NVIDIA GB200 GPU
Our DFT code, r²SCAN+rVV10+U with spin, a relaxation of the cell and the atoms: 63 atoms (Cm at rest), 5×5×3 k-points, 500 eV, 7.0 min on one NVIDIA GB200 GPU
Our DFT code, r²SCAN+rVV10+U with spin, the forces and stress at rest: 63 atoms (Cm at rest), 5×5×3 k-points, 500 eV, 28 s on one NVIDIA GB200 GPU
Our DFT code, r²SCAN+rVV10+U with spin, the forces of a displaced cell: 63 atoms (Cm at rest), 5×5×3 k-points, 500 eV, 46 s (median of 210 runs) on one NVIDIA GB200 GPU
Our DFT code, r²SCAN+rVV10+U with spin, the forces of a frozen mode: 63 atoms (Cm at rest), 5×5×3 k-points, 500 eV, 42 s (median of 4 runs) on one NVIDIA GB200 GPU
Our DFT code, r²SCAN+rVV10+U with spin, the forces of a frozen mode: 63 atoms (Cm at rest), 7×7×5 k-points, 500 eV, 108 s (median of 4 runs) on one NVIDIA GB200 GPU
Our DFT code, r²SCAN+rVV10+U with spin, the forces of a frozen mode: 63 atoms (Cm at rest), 5×5×3 k-points, 650 eV, 67 s (median of 4 runs) on one NVIDIA GB200 GPU
```

### Limits

Only Γ was calculated, so these modes say nothing of distortions that enlarge the cell. They are harmonic, at 0 K.

## The vibrations under pressure: polymorph F1 of V3Sn5ClO12

### Ordering F1-1 (Cm)

It stands for 93% of the polymorph at 300 K. Its modes are its own, so what follows isn't averaged with other orderings.

The modes are from r²SCAN+rVV10 with a Hubbard U of 4.63 eV on V, in our DFT code. The log of the vibrations tells of the spins and the U.

Pressure shortens bonds and usually raises their frequencies, and a mode that falls instead may point to a coming distortion. The elastic constants and the atoms' shifts under strain, from strained cells, gave the cell and the atoms for a small pressure of each sign. Each of those cells then had its force constants calculated as the relaxed one had, by displacements of 0.015 Å in r²SCAN+rVV10 with a Hubbard U of 4.63 eV on V, in our DFT code.

The relaxed cell was strained in each of the six ways, in both senses, with the atoms held at their fractional places. The stress in GPa, positive in tension, and the forces in eV/Å are from r²SCAN+rVV10 with a Hubbard U of 4.63 eV on V on a mesh of 5×5×3 k-points. Shears are engineering strains, and tensors are listed as xx, yy, zz, yz, xz and xy. Our DFT code returned:

```
strain xx +1%
stress 2.8739 0.9481 0.9933 0.0000 0.1857 0.0000
O1 -0.04928 0.00552 -0.00246
O2 -0.01857 0.00374 -0.04482
O3 0.01337 -0.00216 0.00471
O4 -0.14837 -0.01603 0.04879
O5 -0.05954 0.00000 0.07349
O6 -0.07876 0.00000 0.00761
O7 -0.02866 -0.00143 0.01225
O8 0.09349 0.00000 -0.00982
O9 -0.01286 0.00328 -0.00132
O10 0.02026 -0.00583 0.00266
O11 0.10122 -0.00892 -0.04764
O12 0.06726 0.00000 -0.06150
O13 -0.03964 0.00000 0.00900
O14 0.01468 0.00000 -0.03393
O15 0.00443 0.00000 -0.01545
O16 -0.09247 0.00000 0.05928
O17 -0.03059 0.01573 0.05407
O18 -0.07649 0.01186 0.01780
O19 0.01761 0.00000 -0.02420
O20 0.07836 0.01260 -0.00218
O21 -0.01286 -0.00328 -0.00132
O22 0.02026 0.00583 0.00266
O23 0.10122 0.00892 -0.04764
O24 0.05956 0.01869 -0.04191
O25 -0.04928 -0.00552 -0.00246
O26 -0.01857 -0.00374 -0.04482
O27 0.01337 0.00216 0.00471
O28 -0.14837 0.01603 0.04879
O29 -0.03059 -0.01573 0.05407
O30 -0.07649 -0.01186 0.01780
O31 -0.02866 0.00143 0.01225
O32 0.07836 -0.01260 -0.00218
O33 0.02574 0.00000 -0.00327
O34 0.03701 0.00000 -0.01867
O35 0.08145 0.00000 -0.02011
O36 0.05956 -0.01869 -0.04191
Cl1 0.13003 0.00000 -0.02717
Cl2 -0.01608 -0.00247 0.01569
Cl3 -0.01608 0.00247 0.01569
V1 0.06781 0.00000 -0.01773
V2 -0.03043 0.00000 -0.00558
V3 -0.12721 0.00000 -0.02314
V4 -0.00952 0.00000 0.00621
V5 0.13147 -0.00497 0.05870
V6 -0.01265 0.01909 -0.00381
V7 -0.06168 0.00000 0.07403
V8 0.13147 0.00497 0.05870
V9 -0.01265 -0.01909 -0.00381
Sn1 0.02296 -0.01111 0.00600
Sn2 0.22303 -0.00018 0.04315
Sn3 0.03434 0.00000 0.11234
Sn4 -0.03324 -0.02473 0.05073
Sn5 -0.22559 -0.00457 -0.06281
Sn6 0.22303 0.00018 0.04315
Sn7 0.07824 0.00805 -0.04474
Sn8 -0.21903 0.00000 -0.05249
Sn9 -0.10166 0.00668 -0.07470
Sn10 0.02296 0.01111 0.00600
Sn11 0.19553 0.00000 -0.00525
Sn12 0.07824 -0.00805 -0.04474
Sn13 -0.03324 0.02473 0.05073
Sn14 -0.22559 0.00457 -0.06281
Sn15 -0.10166 -0.00668 -0.07470

strain xx -1%
stress -3.0725 -1.0064 -1.0527 0.0000 -0.2157 0.0000
O1 0.04783 -0.00580 0.00037
O2 0.02427 -0.00348 0.05001
O3 -0.03483 0.00249 -0.00988
O4 0.16863 0.01787 -0.04740
O5 0.05803 0.00000 -0.07962
O6 0.08017 0.00000 -0.00812
O7 0.02518 0.00146 -0.01095
O8 -0.09850 0.00000 0.00848
O9 0.03201 -0.00511 0.00263
O10 -0.02122 0.00529 -0.00206
O11 -0.11998 0.00980 0.04605
O12 -0.07109 0.00000 0.06548
O13 0.04144 0.00000 -0.01147
O14 -0.01066 0.00000 0.03585
O15 -0.02350 0.00000 0.01324
O16 0.11070 0.00000 -0.05699
O17 0.02799 -0.01797 -0.05843
O18 0.07755 -0.01338 -0.02038
O19 -0.01937 0.00000 0.02441
O20 -0.08043 -0.01463 0.00288
O21 0.03201 0.00511 0.00263
O22 -0.02122 -0.00529 -0.00206
O23 -0.11998 -0.00980 0.04605
O24 -0.06023 -0.02065 0.04164
O25 0.04783 0.00580 0.00037
O26 0.02427 0.00348 0.05001
O27 -0.03483 -0.00249 -0.00988
O28 0.16863 -0.01787 -0.04740
O29 0.02799 0.01797 -0.05843
O30 0.07755 0.01338 -0.02038
O31 0.02518 -0.00146 -0.01095
O32 -0.08043 0.01463 0.00288
O33 -0.01222 0.00000 0.00626
O34 -0.03555 0.00000 0.01790
O35 -0.09690 0.00000 0.01764
O36 -0.06023 0.02065 0.04164
Cl1 -0.14327 0.00000 0.03227
Cl2 0.01685 0.00009 -0.01845
Cl3 0.01685 -0.00009 -0.01845
V1 -0.06705 0.00000 0.01638
V2 0.03738 0.00000 0.00643
V3 0.14355 0.00000 0.02851
V4 0.00520 0.00000 -0.00702
V5 -0.14375 0.00472 -0.06247
V6 0.01605 -0.01789 0.00415
V7 0.06161 0.00000 -0.07320
V8 -0.14375 -0.00472 -0.06247
V9 0.01605 0.01789 0.00415
Sn1 -0.02557 0.00911 -0.00562
Sn2 -0.24666 -0.00214 -0.04830
Sn3 -0.03978 0.00000 -0.12714
Sn4 0.03588 0.02608 -0.05257
Sn5 0.25086 0.00268 0.07195
Sn6 -0.24666 0.00214 -0.04830
Sn7 -0.07822 -0.00884 0.04614
Sn8 0.24257 0.00000 0.05922
Sn9 0.11305 -0.00411 0.08613
Sn10 -0.02557 -0.00911 -0.00562
Sn11 -0.21332 0.00000 0.00064
Sn12 -0.07822 0.00884 0.04614
Sn13 0.03588 -0.02608 -0.05257
Sn14 0.25086 -0.00268 0.07195
Sn15 0.11305 0.00411 0.08613

strain yy +1%
stress 0.9458 3.3955 0.9867 0.0000 0.0245 0.0000
O1 -0.08463 -0.04221 -0.07095
O2 0.02883 0.00263 -0.07903
O3 -0.10586 -0.01593 -0.03755
O4 -0.03336 -0.03806 0.11045
O5 -0.05655 0.00000 0.09837
O6 -0.09140 0.00000 -0.01032
O7 -0.07083 -0.01045 0.05022
O8 0.07846 0.00000 0.00613
O9 0.10539 -0.00454 0.05109
O10 0.04730 -0.03499 0.08657
O11 0.02964 -0.02787 -0.11160
O12 0.06762 0.00000 -0.02221
O13 -0.06552 0.00000 -0.09114
O14 0.05498 0.00000 -0.07573
O15 -0.09168 0.00000 -0.04724
O16 -0.03134 0.00000 0.10461
O17 -0.04940 0.01413 0.08469
O18 -0.07841 0.03245 0.00478
O19 -0.03629 0.00000 -0.00726
O20 0.06912 0.02521 0.01816
O21 0.10539 0.00454 0.05109
O22 0.04730 0.03499 0.08657
O23 0.02964 0.02787 -0.11160
O24 0.09031 0.05918 -0.04926
O25 -0.08463 0.04221 -0.07095
O26 0.02883 -0.00263 -0.07903
O27 -0.10586 0.01593 -0.03755
O28 -0.03336 0.03806 0.11045
O29 -0.04940 -0.01413 0.08469
O30 -0.07841 -0.03245 0.00478
O31 -0.07083 0.01045 0.05022
O32 0.06912 -0.02521 0.01816
O33 0.09128 0.00000 0.01726
O34 0.04650 0.00000 0.03602
O35 0.03925 0.00000 -0.12004
O36 0.09031 -0.05918 -0.04926
Cl1 0.01265 0.00000 -0.00635
Cl2 -0.01565 -0.00428 0.00558
Cl3 -0.01565 0.00428 0.00558
V1 0.02367 0.00000 -0.05965
V2 0.02987 0.00000 -0.05747
V3 0.01549 0.00000 0.03809
V4 -0.03656 0.00000 0.02452
V5 0.03267 0.01972 -0.03161
V6 0.00891 0.03159 -0.02575
V7 0.00602 0.00000 -0.02707
V8 0.03267 -0.01972 -0.03161
V9 0.00891 -0.03159 -0.02575
Sn1 -0.01962 0.01804 0.03609
Sn2 0.01841 -0.00690 0.02055
Sn3 0.06657 0.00000 -0.07520
Sn4 0.02448 -0.00580 0.00654
Sn5 -0.02294 0.01059 -0.01182
Sn6 0.01841 0.00690 0.02055
Sn7 0.00486 -0.00330 -0.00090
Sn8 -0.02849 0.00000 -0.02021
Sn9 -0.03671 -0.00365 0.07643
Sn10 -0.01962 -0.01804 0.03609
Sn11 0.02043 0.00000 0.02952
Sn12 0.00486 0.00330 -0.00090
Sn13 0.02448 0.00580 0.00654
Sn14 -0.02294 -0.01059 -0.01182
Sn15 -0.03671 0.00365 0.07643

strain yy -1%
stress -1.0094 -3.6536 -1.0475 0.0000 -0.0326 0.0000
O1 0.09052 0.04475 0.08019
O2 -0.03432 -0.00215 0.08228
O3 0.11652 0.01749 0.04028
O4 0.03056 0.04219 -0.12164
O5 0.06636 0.00000 -0.10470
O6 0.10471 0.00000 0.01617
O7 0.07819 0.01193 -0.05832
O8 -0.09261 0.00000 -0.01231
O9 -0.11500 0.00231 -0.05876
O10 -0.05253 0.03775 -0.09887
O11 -0.02607 0.02956 0.12000
O12 -0.08176 0.00000 0.03411
O13 0.07263 0.00000 0.10221
O14 -0.06246 0.00000 0.07832
O15 0.10310 0.00000 0.05200
O16 0.02995 0.00000 -0.11266
O17 0.05733 -0.01608 -0.08861
O18 0.08921 -0.03699 -0.00167
O19 0.04168 0.00000 0.00067
O20 -0.08123 -0.02911 -0.02448
O21 -0.11500 -0.00231 -0.05876
O22 -0.05253 -0.03775 -0.09887
O23 -0.02607 -0.02956 0.12000
O24 -0.10307 -0.06509 0.05752
O25 0.09052 -0.04475 0.08019
O26 -0.03432 0.00215 0.08228
O27 0.11652 -0.01749 0.04028
O28 0.03056 -0.04219 -0.12164
O29 0.05733 0.01608 -0.08861
O30 0.08921 0.03699 -0.00167
O31 0.07819 -0.01193 -0.05832
O32 -0.08123 0.02911 -0.02448
O33 -0.10087 0.00000 -0.02330
O34 -0.04822 0.00000 -0.04790
O35 -0.03988 0.00000 0.12846
O36 -0.10307 0.06509 0.05752
Cl1 -0.01310 0.00000 0.00807
Cl2 0.01583 0.00213 -0.00697
Cl3 0.01583 -0.00213 -0.00697
V1 -0.02164 0.00000 0.06130
V2 -0.03123 0.00000 0.06166
V3 -0.02196 0.00000 -0.03650
V4 0.03916 0.00000 -0.02795
V5 -0.02845 -0.02222 0.03678
V6 -0.01140 -0.03373 0.02883
V7 -0.00678 0.00000 0.03329
V8 -0.02845 0.02222 0.03678
V9 -0.01140 0.03373 0.02883
Sn1 0.02652 -0.02180 -0.03916
Sn2 -0.01896 0.00542 -0.01919
Sn3 -0.06495 0.00000 0.07548
Sn4 -0.02740 0.00681 -0.00567
Sn5 0.02296 -0.01346 0.01467
Sn6 -0.01896 -0.00542 -0.01919
Sn7 -0.00135 0.00289 0.00011
Sn8 0.02736 0.00000 0.02076
Sn9 0.03161 0.00678 -0.07512
Sn10 0.02652 0.02180 -0.03916
Sn11 -0.01846 0.00000 -0.03159
Sn12 -0.00135 -0.00289 0.00011
Sn13 -0.02740 -0.00681 -0.00567
Sn14 0.02296 0.01346 0.01467
Sn15 0.03161 -0.00678 -0.07512

strain zz +1%
stress 0.9920 0.9852 2.9078 0.0000 -0.0383 0.0000
O1 -0.10681 -0.02491 0.02628
O2 -0.01697 0.00650 -0.00648
O3 -0.00335 0.00294 -0.03638
O4 0.00791 -0.02261 0.10109
O5 -0.02736 0.00000 0.10958
O6 -0.00478 0.00000 0.02821
O7 0.04606 -0.01595 -0.09739
O8 -0.00458 0.00000 -0.04778
O9 -0.00410 -0.00316 0.03957
O10 0.08113 -0.00883 -0.01066
O11 -0.00955 -0.01980 -0.04815
O12 -0.01357 0.00000 0.04245
O13 -0.06235 0.00000 -0.08421
O14 -0.01426 0.00000 -0.01673
O15 0.00313 0.00000 -0.02889
O16 0.01554 0.00000 0.11381
O17 -0.00881 0.00212 0.05566
O18 0.01564 0.00418 0.05679
O19 0.12267 0.00000 -0.24770
O20 0.01227 -0.00211 -0.01779
O21 -0.00410 0.00316 0.03957
O22 0.08113 0.00883 -0.01066
O23 -0.00955 0.01980 -0.04815
O24 -0.03417 0.00822 0.10444
O25 -0.10681 0.02491 0.02628
O26 -0.01697 -0.00650 -0.00648
O27 -0.00335 -0.00294 -0.03638
O28 0.00791 0.02261 0.10109
O29 -0.00881 -0.00212 0.05566
O30 0.01564 -0.00418 0.05679
O31 0.04606 0.01595 -0.09739
O32 0.01227 0.00211 -0.01779
O33 -0.01575 0.00000 0.03925
O34 0.08783 0.00000 -0.16631
O35 -0.00382 0.00000 0.01473
O36 -0.03417 -0.00822 0.10444
Cl1 0.01239 0.00000 -0.00846
Cl2 -0.02238 0.00130 0.00079
Cl3 -0.02238 -0.00130 0.00079
V1 -0.03296 0.00000 0.19033
V2 0.03424 0.00000 0.02109
V3 0.00371 0.00000 -0.00915
V4 -0.00320 0.00000 0.00785
V5 0.01415 -0.00114 -0.00677
V6 0.01738 0.01029 -0.00232
V7 -0.15756 0.00000 0.16817
V8 0.01415 0.00114 -0.00677
V9 0.01738 -0.01029 -0.00232
Sn1 -0.00870 -0.02025 0.00187
Sn2 0.04097 -0.00047 0.05217
Sn3 0.01598 0.00000 -0.02698
Sn4 -0.06984 -0.00256 -0.06126
Sn5 -0.00390 -0.00513 -0.15304
Sn6 0.04097 0.00047 0.05217
Sn7 0.03442 0.00296 0.03754
Sn8 0.00141 0.00000 -0.13527
Sn9 0.00215 0.02781 0.01661
Sn10 -0.00870 0.02025 0.00187
Sn11 0.07626 0.00000 -0.06915
Sn12 0.03442 -0.00296 0.03754
Sn13 -0.06984 0.00256 -0.06126
Sn14 -0.00390 0.00513 -0.15304
Sn15 0.00215 -0.02781 0.01661

strain zz -1%
stress -1.0543 -1.0485 -3.1020 0.0000 0.0494 0.0000
O1 0.11642 0.02703 -0.04421
O2 0.02396 -0.00614 -0.00870
O3 0.00145 -0.00350 0.03489
O4 -0.01176 0.02415 -0.10522
O5 0.02564 0.00000 -0.10836
O6 0.00155 0.00000 -0.03246
O7 -0.05614 0.01727 0.11041
O8 0.00784 0.00000 0.05302
O9 0.00523 0.00205 -0.04040
O10 -0.09202 0.00964 0.02656
O11 0.01452 0.02090 0.04783
O12 0.01585 0.00000 -0.05071
O13 0.07159 0.00000 0.07480
O14 0.02097 0.00000 0.00060
O15 -0.00372 0.00000 0.02760
O16 -0.01840 0.00000 -0.11518
O17 0.00486 -0.00285 -0.04585
O18 -0.02289 -0.00611 -0.06505
O19 -0.13806 0.00000 0.26726
O20 -0.00891 0.00038 0.02305
O21 0.00523 -0.00205 -0.04040
O22 -0.09202 -0.00964 0.02656
O23 0.01452 -0.02090 0.04783
O24 0.04023 -0.00973 -0.11899
O25 0.11642 -0.02703 -0.04421
O26 0.02396 0.00614 -0.00870
O27 0.00145 0.00350 0.03489
O28 -0.01176 -0.02415 -0.10522
O29 0.00486 0.00285 -0.04585
O30 -0.02289 0.00611 -0.06505
O31 -0.05614 -0.01727 0.11041
O32 -0.00891 -0.00038 0.02305
O33 0.01460 0.00000 -0.03556
O34 -0.09833 0.00000 0.18671
O35 0.00864 0.00000 -0.01905
O36 0.04023 0.00973 -0.11899
Cl1 -0.01272 0.00000 0.00962
Cl2 0.02370 -0.00399 -0.00142
Cl3 0.02370 0.00399 -0.00142
V1 0.03733 0.00000 -0.21368
V2 -0.03630 0.00000 -0.02576
V3 -0.00195 0.00000 0.00868
V4 0.00373 0.00000 -0.00565
V5 -0.01186 0.00267 0.00940
V6 -0.02068 -0.00896 -0.00054
V7 0.17171 0.00000 -0.16857
V8 -0.01186 -0.00267 0.00940
V9 -0.02068 0.00896 -0.00054
Sn1 0.01484 0.01781 0.00360
Sn2 -0.04174 -0.00208 -0.05884
Sn3 -0.01514 0.00000 0.02167
Sn4 0.07345 0.00273 0.07504
Sn5 0.00202 0.00373 0.17189
Sn6 -0.04174 0.00208 -0.05884
Sn7 -0.03425 -0.00326 -0.04991
Sn8 -0.00477 0.00000 0.15138
Sn9 -0.00606 -0.02666 -0.01318
Sn10 0.01484 -0.01781 0.00360
Sn11 -0.07875 0.00000 0.07291
Sn12 -0.03425 0.00326 -0.04991
Sn13 0.07345 -0.00273 0.07504
Sn14 0.00202 -0.00373 0.17189
Sn15 -0.00606 0.02666 -0.01318

strain yz +2%
stress -0.0321 -0.0575 -0.0672 1.7961 -0.0025 0.1048
O1 -0.01718 -0.09529 -0.05404
O2 0.02420 -0.10427 -0.00797
O3 -0.01013 -0.11186 0.03201
O4 -0.00660 0.17314 -0.02708
O5 0.00397 0.15202 -0.00993
O6 0.00147 0.02139 -0.00128
O7 0.05841 0.01123 -0.06798
O8 -0.00175 -0.01814 -0.00137
O9 -0.00366 0.10725 -0.03051
O10 -0.01072 0.12375 -0.06463
O11 -0.01098 -0.16669 -0.03729
O12 -0.00937 -0.07357 0.00678
O13 0.00568 -0.14475 0.01123
O14 -0.00820 -0.16911 0.00888
O15 0.00391 -0.11201 0.00409
O16 0.00026 0.16922 -0.00773
O17 -0.04205 0.09273 0.00035
O18 0.02737 -0.01533 0.02515
O19 0.00141 0.00818 0.00023
O20 0.02297 0.02497 0.00921
O21 -0.00231 0.10797 0.02039
O22 0.00275 0.12609 0.03436
O23 0.01044 -0.17513 0.05278
O24 -0.08803 -0.01549 0.06292
O25 0.02637 -0.10315 0.07101
O26 -0.02553 -0.10302 0.01776
O27 0.01348 -0.11580 -0.02923
O28 0.01291 0.17002 0.00534
O29 0.04294 0.09459 -0.00987
O30 -0.02608 -0.01083 -0.02701
O31 -0.05665 0.00190 0.06031
O32 -0.02677 0.02684 -0.00990
O33 -0.00568 0.06410 -0.00206
O34 -0.00338 0.01289 -0.00093
O35 -0.00185 -0.16995 0.01360
O36 0.08356 -0.00858 -0.05725
Cl1 -0.00101 -0.00996 0.00104
Cl2 -0.01582 0.00342 0.00523
Cl3 0.01695 0.00500 -0.00728
V1 0.00413 -0.00885 -0.00564
V2 0.00038 0.09934 0.00454
V3 -0.00321 0.03279 -0.00105
V4 0.00479 -0.04874 -0.00153
V5 0.03419 0.00646 0.02277
V6 0.01948 -0.02661 0.00282
V7 0.00409 -0.02844 0.00221
V8 -0.03434 0.01371 -0.01257
V9 -0.02666 -0.02116 -0.00059
Sn1 0.00296 0.07083 -0.03075
Sn2 0.01798 -0.00141 -0.01293
Sn3 -0.00171 -0.09371 -0.00185
Sn4 -0.03222 -0.02117 -0.01158
Sn5 -0.00308 -0.02059 0.00737
Sn6 -0.02217 0.00201 0.01369
Sn7 0.03299 0.00773 -0.00144
Sn8 -0.00144 -0.00903 -0.00042
Sn9 0.01686 0.11243 0.08379
Sn10 0.01173 0.06977 0.02468
Sn11 0.00182 0.00923 -0.00169
Sn12 -0.03125 0.01677 0.00536
Sn13 0.03501 -0.02629 0.01639
Sn14 0.00450 -0.01968 -0.00146
Sn15 -0.02016 0.11086 -0.08948

strain yz -2%
stress -0.0321 -0.0575 -0.0672 -1.7961 -0.0025 -0.1048
O1 0.02637 0.10315 0.07101
O2 -0.02553 0.10303 0.01776
O3 0.01348 0.11580 -0.02922
O4 0.01291 -0.17002 0.00534
O5 0.00397 -0.15202 -0.00993
O6 0.00147 -0.02139 -0.00128
O7 -0.05664 -0.00192 0.06031
O8 -0.00175 0.01813 -0.00137
O9 -0.00231 -0.10797 0.02039
O10 0.00275 -0.12609 0.03437
O11 0.01044 0.17513 0.05278
O12 -0.00937 0.07357 0.00678
O13 0.00568 0.14475 0.01123
O14 -0.00820 0.16911 0.00888
O15 0.00391 0.11201 0.00409
O16 0.00026 -0.16922 -0.00773
O17 0.04294 -0.09460 -0.00986
O18 -0.02608 0.01083 -0.02701
O19 0.00141 -0.00819 0.00023
O20 -0.02677 -0.02684 -0.00990
O21 -0.00366 -0.10725 -0.03051
O22 -0.01072 -0.12375 -0.06463
O23 -0.01098 0.16669 -0.03729
O24 0.08355 0.00859 -0.05725
O25 -0.01718 0.09529 -0.05404
O26 0.02420 0.10428 -0.00796
O27 -0.01013 0.11187 0.03200
O28 -0.00660 -0.17314 -0.02708
O29 -0.04205 -0.09273 0.00035
O30 0.02737 0.01533 0.02515
O31 0.05840 -0.01124 -0.06798
O32 0.02297 -0.02497 0.00921
O33 -0.00568 -0.06410 -0.00206
O34 -0.00338 -0.01289 -0.00094
O35 -0.00185 0.16995 0.01360
O36 -0.08802 0.01550 0.06292
Cl1 -0.00101 0.00996 0.00104
Cl2 0.01695 -0.00500 -0.00728
Cl3 -0.01583 -0.00342 0.00523
V1 0.00413 0.00885 -0.00564
V2 0.00038 -0.09933 0.00454
V3 -0.00321 -0.03279 -0.00105
V4 0.00479 0.04874 -0.00153
V5 -0.03434 -0.01371 -0.01257
V6 -0.02665 0.02116 -0.00059
V7 0.00409 0.02844 0.00221
V8 0.03419 -0.00646 0.02276
V9 0.01947 0.02662 0.00283
Sn1 0.01172 -0.06977 0.02468
Sn2 -0.02217 -0.00201 0.01369
Sn3 -0.00171 0.09371 -0.00185
Sn4 0.03501 0.02628 0.01639
Sn5 0.00449 0.01968 -0.00145
Sn6 0.01798 0.00141 -0.01293
Sn7 -0.03125 -0.01677 0.00536
Sn8 -0.00144 0.00903 -0.00042
Sn9 -0.02016 -0.11086 -0.08948
Sn10 0.00296 -0.07083 -0.03075
Sn11 0.00182 -0.00923 -0.00169
Sn12 0.03298 -0.00773 -0.00143
Sn13 -0.03222 0.02117 -0.01159
Sn14 -0.00308 0.02059 0.00737
Sn15 0.01686 -0.11243 0.08379

strain xz +2%
stress 0.3359 0.0264 -0.1396 0.0000 2.0845 0.0000
O1 0.00876 -0.01540 -0.27223
O2 -0.13057 0.00945 -0.08617
O3 0.00514 -0.01326 -0.03336
O4 0.08042 -0.01436 0.02397
O5 0.19906 0.00000 -0.00203
O6 0.02626 0.00000 0.06645
O7 -0.04531 0.00886 0.11624
O8 -0.03505 0.00000 -0.07852
O9 -0.04319 0.00447 0.00902
O10 -0.01568 -0.01173 0.22132
O11 -0.08513 -0.00225 0.00576
O12 -0.06056 0.00000 0.01292
O13 0.00105 0.00000 -0.21825
O14 -0.11128 0.00000 -0.08303
O15 -0.00817 0.00000 -0.04299
O16 0.08721 0.00000 0.00312
O17 0.14172 -0.00058 0.05099
O18 0.05234 0.02174 0.09682
O19 -0.13303 0.00000 0.25459
O20 -0.02904 0.01919 -0.04910
O21 -0.04319 -0.00447 0.00902
O22 -0.01568 0.01173 0.22132
O23 -0.08513 0.00225 0.00576
O24 -0.01623 -0.02158 -0.07829
O25 0.00876 0.01540 -0.27223
O26 -0.13057 -0.00945 -0.08617
O27 0.00514 0.01326 -0.03336
O28 0.08042 0.01436 0.02397
O29 0.14172 0.00058 0.05099
O30 0.05234 -0.02174 0.09682
O31 -0.04531 -0.00886 0.11624
O32 -0.02904 -0.01919 -0.04910
O33 -0.05334 0.00000 -0.01315
O34 -0.07578 0.00000 0.25745
O35 -0.02083 0.00000 0.02015
O36 -0.01623 0.02158 -0.07829
Cl1 -0.04760 0.00000 0.02557
Cl2 0.03943 -0.00809 -0.02911
Cl3 0.03943 0.00809 -0.02911
V1 -0.08589 0.00000 -0.03973
V2 -0.01119 0.00000 0.20000
V3 -0.03248 0.00000 0.06292
V4 0.00008 0.00000 -0.12965
V5 0.12173 0.01634 -0.05144
V6 0.01052 -0.01840 0.15602
V7 0.26575 0.00000 -0.34395
V8 0.12173 -0.01634 -0.05144
V9 0.01052 0.01840 0.15602
Sn1 -0.01119 0.01383 -0.16159
Sn2 0.11243 -0.00236 0.01833
Sn3 0.15376 0.00000 -0.05949
Sn4 0.16431 -0.03464 -0.19580
Sn5 -0.13451 -0.00010 0.01348
Sn6 0.11243 0.00236 0.01833
Sn7 -0.12568 0.01121 0.14821
Sn8 -0.12090 0.00000 0.04104
Sn9 -0.08543 0.02317 0.08091
Sn10 -0.01119 -0.01383 -0.16159
Sn11 0.03321 0.00000 0.09855
Sn12 -0.12568 -0.01121 0.14821
Sn13 0.16431 0.03464 -0.19580
Sn14 -0.13451 0.00010 0.01348
Sn15 -0.08543 -0.02317 0.08091

strain xz -2%
stress -0.4658 -0.0869 0.0350 0.0000 -2.0677 0.0000
O1 -0.00550 0.01669 0.26714
O2 0.14326 -0.00831 0.09746
O3 -0.00771 0.01337 0.03556
O4 -0.07946 0.01568 -0.02736
O5 -0.20504 0.00000 -0.01160
O6 -0.03680 0.00000 -0.08279
O7 0.03235 -0.00749 -0.09731
O8 0.04461 0.00000 0.09790
O9 0.04308 -0.00513 -0.01456
O10 0.01221 0.01144 -0.21390
O11 0.08733 0.00208 -0.01057
O12 0.06098 0.00000 -0.01551
O13 0.00445 0.00000 0.21105
O14 0.12295 0.00000 0.09099
O15 0.01062 0.00000 0.04464
O16 -0.08475 0.00000 -0.00198
O17 -0.14876 -0.00181 -0.06012
O18 -0.06496 -0.02391 -0.11668
O19 0.11647 0.00000 -0.22993
O20 0.03858 -0.02172 0.06580
O21 0.04308 0.00513 -0.01456
O22 0.01221 -0.01144 -0.21390
O23 0.08733 -0.00208 -0.01057
O24 0.02115 0.01944 0.06207
O25 -0.00550 -0.01669 0.26714
O26 0.14326 0.00831 0.09746
O27 -0.00771 -0.01337 0.03556
O28 -0.07946 -0.01568 -0.02736
O29 -0.14876 0.00181 -0.06012
O30 -0.06496 0.02391 -0.11668
O31 0.03235 0.00749 -0.09731
O32 0.03858 0.02172 0.06580
O33 0.04593 0.00000 0.01154
O34 0.07459 0.00000 -0.25040
O35 0.02166 0.00000 -0.03491
O36 0.02115 -0.01944 0.06207
Cl1 0.04218 0.00000 -0.02446
Cl2 -0.03667 0.00540 0.02542
Cl3 -0.03667 -0.00540 0.02542
V1 0.07702 0.00000 0.05053
V2 0.00841 0.00000 -0.21197
V3 0.04071 0.00000 -0.06047
V4 0.00845 0.00000 0.13649
V5 -0.12087 -0.01751 0.04938
V6 -0.01835 0.01990 -0.16547
V7 -0.24826 0.00000 0.31834
V8 -0.12087 0.01751 0.04938
V9 -0.01835 -0.01990 -0.16547
Sn1 0.02056 -0.01593 0.16936
Sn2 -0.12361 -0.00037 -0.01239
Sn3 -0.15150 0.00000 0.04796
Sn4 -0.14714 0.03487 0.17853
Sn5 0.14311 -0.00131 -0.01087
Sn6 -0.12361 0.00037 -0.01239
Sn7 0.11364 -0.01375 -0.12975
Sn8 0.12522 0.00000 -0.04063
Sn9 0.08053 -0.02194 -0.07071
Sn10 0.02056 0.01593 0.16936
Sn11 -0.04345 0.00000 -0.08690
Sn12 0.11364 0.01375 -0.12975
Sn13 -0.14714 -0.03487 0.17853
Sn14 0.14311 0.00131 -0.01087
Sn15 0.08053 0.02194 -0.07071

strain xy +2%
stress -0.0642 -0.0604 -0.0289 0.1023 -0.0081 1.7535
O1 0.01679 -0.18317 -0.02376
O2 -0.02713 0.02433 0.02775
O3 0.01495 -0.23583 -0.01832
O4 -0.00807 -0.07551 0.00464
O5 0.00901 -0.07339 -0.01066
O6 0.00786 -0.25965 0.00352
O7 -0.05992 -0.04867 0.03505
O8 -0.00852 0.23371 -0.00485
O9 -0.01179 0.23300 0.00035
O10 -0.00562 0.10654 -0.00566
O11 -0.00888 0.06608 -0.00539
O12 -0.00811 0.16367 0.00573
O13 0.00279 -0.14927 -0.00039
O14 -0.01531 0.10584 0.00669
O15 0.01229 -0.19923 0.00401
O16 -0.00008 -0.08703 -0.00081
O17 0.07707 -0.00598 -0.02248
O18 0.00917 -0.19739 0.02229
O19 0.00061 -0.09004 -0.00036
O20 -0.01341 0.18311 -0.02457
O21 -0.00831 0.23610 -0.00788
O22 0.00174 0.10763 0.00836
O23 0.01023 0.06621 0.01113
O24 0.10895 0.06645 -0.07073
O25 -0.01174 -0.18011 0.02279
O26 0.02154 0.02429 -0.02489
O27 0.01013 -0.23660 0.02057
O28 0.00831 -0.07769 -0.01155
O29 -0.06860 0.00168 0.02214
O30 0.01151 -0.19217 -0.01847
O31 0.06352 -0.05819 -0.03634
O32 -0.00588 0.18649 0.01616
O33 -0.00980 0.17806 -0.00278
O34 -0.00120 0.08859 0.00022
O35 0.00010 0.05262 0.00165
O36 -0.11341 0.07831 0.06966
Cl1 -0.00015 0.01498 0.00008
Cl2 -0.01208 -0.00488 -0.00932
Cl3 0.01136 -0.00240 0.00825
V1 -0.00327 -0.00052 0.00354
V2 0.00357 -0.15499 0.00441
V3 0.00097 0.06247 -0.00062
V4 0.00552 0.09017 -0.00282
V5 0.02867 0.03466 0.02750
V6 0.01496 -0.03488 0.00228
V7 -0.00261 0.01117 0.00103
V8 -0.03136 0.03495 -0.02490
V9 -0.00501 -0.03023 -0.00300
Sn1 0.00620 -0.01833 0.00725
Sn2 0.00519 0.03843 0.00270
Sn3 -0.00332 0.06596 -0.00554
Sn4 -0.03273 0.08657 -0.02044
Sn5 0.00042 -0.02844 -0.01776
Sn6 -0.00937 0.04375 -0.00346
Sn7 0.00096 -0.02686 0.03266
Sn8 0.00002 -0.04828 -0.00108
Sn9 -0.00168 -0.01940 0.01791
Sn10 -0.01010 -0.02289 -0.00826
Sn11 0.00006 0.04939 -0.00043
Sn12 -0.00165 -0.01834 -0.03252
Sn13 0.02621 0.07315 0.02164
Sn14 0.00370 -0.02842 0.02187
Sn15 0.00473 -0.01962 -0.01380

strain xy -2%
stress -0.0642 -0.0603 -0.0289 -0.1024 -0.0081 -1.7533
O1 -0.01174 0.18011 0.02279
O2 0.02158 -0.02425 -0.02493
O3 0.01013 0.23662 0.02058
O4 0.00831 0.07769 -0.01155
O5 0.00902 0.07336 -0.01067
O6 0.00786 0.25969 0.00353
O7 0.06358 0.05808 -0.03638
O8 -0.00852 -0.23375 -0.00485
O9 -0.00831 -0.23611 -0.00788
O10 0.00174 -0.10763 0.00836
O11 0.01023 -0.06621 0.01113
O12 -0.00811 -0.16367 0.00573
O13 0.00280 0.14927 -0.00039
O14 -0.01533 -0.10584 0.00669
O15 0.01229 0.19922 0.00401
O16 -0.00009 0.08703 -0.00081
O17 -0.06865 -0.00176 0.02218
O18 0.01151 0.19217 -0.01846
O19 0.00061 0.09004 -0.00035
O20 -0.00588 -0.18649 0.01616
O21 -0.01179 -0.23301 0.00035
O22 -0.00562 -0.10654 -0.00566
O23 -0.00889 -0.06608 -0.00539
O24 -0.11349 -0.07819 0.06971
O25 0.01679 0.18317 -0.02376
O26 -0.02716 -0.02429 0.02778
O27 0.01494 0.23584 -0.01833
O28 -0.00807 0.07551 0.00465
O29 0.07713 0.00591 -0.02252
O30 0.00917 0.19739 0.02229
O31 -0.05999 0.04856 0.03510
O32 -0.01341 -0.18310 -0.02458
O33 -0.00980 -0.17805 -0.00279
O34 -0.00120 -0.08858 0.00022
O35 0.00010 -0.05262 0.00165
O36 0.10903 -0.06633 -0.07079
Cl1 -0.00015 -0.01498 0.00008
Cl2 0.01136 0.00240 0.00825
Cl3 -0.01208 0.00488 -0.00932
V1 -0.00327 0.00051 0.00354
V2 0.00356 0.15517 0.00442
V3 0.00097 -0.06248 -0.00062
V4 0.00553 -0.09029 -0.00282
V5 -0.03136 -0.03496 -0.02490
V6 -0.00497 0.03024 -0.00301
V7 -0.00260 -0.01117 0.00102
V8 0.02866 -0.03467 0.02749
V9 0.01493 0.03490 0.00229
Sn1 -0.01015 0.02288 -0.00824
Sn2 -0.00936 -0.04376 -0.00349
Sn3 -0.00332 -0.06596 -0.00554
Sn4 0.02619 -0.07316 0.02166
Sn5 0.00369 0.02842 0.02189
Sn6 0.00519 -0.03843 0.00273
Sn7 -0.00162 0.01834 -0.03255
Sn8 0.00002 0.04829 -0.00108
Sn9 0.00473 0.01962 -0.01380
Sn10 0.00625 0.01831 0.00723
Sn11 0.00006 -0.04939 -0.00043
Sn12 0.00094 0.02687 0.03269
Sn13 -0.03271 -0.08657 -0.02046
Sn14 0.00043 0.02844 -0.01778
Sn15 -0.00168 0.01940 0.01791
```

### The squeezed cell

Its vectors, as rows in Å, are:

```
 7.1415  -4.6817   0.0484
 7.1415   4.6817   0.0484
-4.6524   0.0000  12.2534
```

It returned this stress in GPa, positive in tension:

```
-1.3401   0.0000   0.0002
 0.0000  -1.3231   0.0000
 0.0002   0.0000  -1.3384
```

So its pressure is +1.3370 GPa from the relaxed cell's -0.0031, at a volume -1.20% from it. The largest force left on an atom is 8.4 meV/Å. Its displaced cells returned these forces in eV/Å, with the shifts in Å:

```
at rest
O1 -0.00127 -0.00130 0.00003
O2 0.00019 0.00024 -0.00220
O3 -0.00261 -0.00003 0.00001
O4 0.00078 0.00024 0.00096
O5 0.00025 0.00000 0.00163
O6 0.00003 0.00000 -0.00023
O7 -0.00138 -0.00010 0.00045
O8 -0.00078 0.00000 -0.00046
O9 0.00195 -0.00059 -0.00072
O10 -0.00215 -0.00090 0.00373
O11 0.00178 0.00027 -0.00353
O12 -0.00115 0.00000 0.00005
O13 0.00124 0.00000 -0.00258
O14 -0.00013 0.00000 -0.00199
O15 -0.00116 0.00000 -0.00046
O16 0.00016 0.00000 0.00355
O17 0.00029 -0.00040 0.00109
O18 -0.00015 -0.00068 -0.00038
O19 0.00064 0.00000 -0.00143
O20 0.00013 -0.00073 0.00091
O21 0.00195 0.00059 -0.00072
O22 -0.00215 0.00090 0.00373
O23 0.00178 -0.00027 -0.00353
O24 0.00014 -0.00057 -0.00151
O25 -0.00127 0.00130 0.00003
O26 0.00019 -0.00024 -0.00220
O27 -0.00261 0.00003 0.00001
O28 0.00078 -0.00024 0.00096
O29 0.00029 0.00040 0.00109
O30 -0.00015 0.00068 -0.00038
O31 -0.00138 0.00010 0.00045
O32 0.00013 0.00073 0.00091
O33 0.00026 0.00000 -0.00030
O34 -0.00139 0.00000 -0.00210
O35 0.00177 0.00000 -0.00161
O36 0.00014 0.00057 -0.00151
Cl1 0.00769 0.00000 -0.00325
Cl2 -0.00295 -0.00138 0.00120
Cl3 -0.00295 0.00138 0.00120
V1 0.00205 0.00000 0.00046
V2 -0.00084 0.00000 -0.00074
V3 -0.00309 0.00000 0.00370
V4 0.00068 0.00000 0.00027
V5 0.00351 0.00073 -0.00282
V6 -0.00176 0.00137 -0.00036
V7 -0.00209 0.00000 0.00331
V8 0.00351 -0.00073 -0.00282
V9 -0.00176 -0.00137 -0.00036
Sn1 0.00191 -0.00163 0.00104
Sn2 -0.00074 -0.00115 0.00079
Sn3 0.00189 0.00000 -0.00589
Sn4 -0.00083 0.00004 0.00040
Sn5 0.00097 -0.00106 0.00140
Sn6 -0.00074 0.00115 0.00079
Sn7 0.00205 -0.00030 -0.00071
Sn8 0.00030 0.00000 -0.00104
Sn9 -0.00334 0.00085 0.00493
Sn10 0.00191 0.00163 0.00104
Sn11 0.00066 0.00000 -0.00031
Sn12 0.00205 0.00030 -0.00071
Sn13 -0.00083 -0.00004 0.00040
Sn14 0.00097 0.00106 0.00140
Sn15 -0.00334 -0.00085 0.00493

O1 moved by 0.01254 -0.00822 0.00008
O1 -0.09484 0.12924 0.03640
O2 0.00032 0.00037 -0.00239
O3 -0.00294 -0.00023 0.00073
O4 -0.00170 0.00932 0.01102
O5 0.00183 -0.00059 0.00106
O6 -0.00419 0.00133 -0.00336
O7 -0.00123 0.00137 -0.00067
O8 -0.00098 0.00019 -0.00066
O9 -0.00005 0.00825 -0.00432
O10 -0.00180 -0.00012 0.00437
O11 0.00173 0.00280 -0.00286
O12 -0.00114 -0.00084 0.00142
O13 -0.00160 -0.01562 -0.00202
O14 -0.00029 0.00000 -0.00267
O15 -0.00169 0.00016 -0.00063
O16 -0.00075 -0.00012 0.00242
O17 0.00013 -0.00036 0.00088
O18 -0.00007 -0.00723 0.01171
O19 -0.00091 -0.00032 -0.00024
O20 0.00016 -0.00065 0.00089
O21 0.00494 -0.00269 0.00047
O22 -0.00134 0.00119 0.00357
O23 0.00282 -0.00129 -0.00495
O24 0.00006 -0.00076 -0.00172
O25 -0.00352 -0.00853 -0.00278
O26 0.00046 -0.00047 -0.00211
O27 -0.00275 0.00004 0.00083
O28 0.00196 -0.00932 0.01037
O29 0.00006 0.00075 0.00158
O30 0.00009 -0.00092 -0.00020
O31 -0.00082 -0.00167 -0.00189
O32 0.00017 0.00054 0.00094
O33 0.02779 -0.02677 -0.01820
O34 -0.00049 -0.00041 -0.00114
O35 0.01045 -0.00343 0.00242
O36 0.00000 0.00141 -0.00100
Cl1 0.00788 0.00169 -0.00464
Cl2 0.00983 -0.00599 -0.00858
Cl3 -0.00276 0.00111 0.00149
V1 0.00211 0.00003 -0.00074
V2 -0.00151 -0.00048 0.00051
V3 0.03635 -0.04966 0.02441
V4 0.00184 -0.00072 0.00145
V5 -0.00645 0.00253 -0.00557
V6 -0.00171 0.00027 0.00000
V7 0.00554 0.00247 -0.00102
V8 0.00026 -0.00199 -0.00605
V9 -0.00231 0.00012 -0.00053
Sn1 0.00151 -0.00109 0.00113
Sn2 -0.00182 -0.00236 0.00114
Sn3 0.00197 -0.00087 -0.00637
Sn4 0.02703 -0.01384 -0.04062
Sn5 0.00242 -0.00159 0.00095
Sn6 -0.00641 -0.00041 -0.00089
Sn7 0.00231 -0.00055 -0.00076
Sn8 0.00072 0.00050 -0.00003
Sn9 0.00056 -0.02677 -0.00300
Sn10 -0.00136 0.00147 -0.00222
Sn11 -0.01106 0.00199 -0.00143
Sn12 0.00218 0.00052 -0.00075
Sn13 0.00315 0.00818 0.00606
Sn14 0.00222 0.00105 0.00000
Sn15 -0.00235 0.00976 0.00881

O1 moved by -0.01254 0.00822 -0.00008
O1 0.09396 -0.13678 -0.03433
O2 0.00007 0.00010 -0.00203
O3 -0.00228 0.00016 -0.00073
O4 0.00336 -0.00894 -0.00902
O5 -0.00135 0.00059 0.00221
O6 0.00424 -0.00146 0.00282
O7 -0.00151 -0.00159 0.00152
O8 -0.00058 -0.00019 -0.00027
O9 0.00424 -0.00925 0.00279
O10 -0.00248 -0.00166 0.00310
O11 0.00187 -0.00227 -0.00416
O12 -0.00115 0.00084 -0.00135
O13 0.00403 0.01553 -0.00308
O14 0.00002 0.00001 -0.00134
O15 -0.00064 -0.00015 -0.00029
O16 0.00107 0.00016 0.00470
O17 0.00045 -0.00044 0.00129
O18 -0.00032 0.00591 -0.01243
O19 0.00220 0.00034 -0.00263
O20 0.00010 -0.00080 0.00090
O21 -0.00099 0.00392 -0.00187
O22 -0.00294 0.00060 0.00387
O23 0.00072 0.00080 -0.00207
O24 0.00022 -0.00039 -0.00133
O25 0.00102 0.01120 0.00291
O26 -0.00008 0.00000 -0.00231
O27 -0.00248 0.00003 -0.00085
O28 -0.00039 0.00900 -0.00860
O29 0.00049 0.00004 0.00059
O30 -0.00040 0.00229 -0.00056
O31 -0.00194 0.00187 0.00281
O32 0.00009 0.00092 0.00086
O33 -0.02798 0.02753 0.01822
O34 -0.00227 0.00038 -0.00314
O35 -0.00705 0.00348 -0.00573
O36 0.00028 -0.00027 -0.00204
Cl1 0.00747 -0.00169 -0.00184
Cl2 -0.01556 0.00314 0.01077
Cl3 -0.00312 0.00164 0.00091
V1 0.00198 -0.00002 0.00173
V2 -0.00019 0.00051 -0.00198
V3 -0.04395 0.05367 -0.01983
V4 -0.00044 0.00070 -0.00085
V5 0.01349 -0.00106 0.00002
V6 -0.00182 0.00247 -0.00067
V7 -0.00967 -0.00261 0.00765
V8 0.00671 0.00053 0.00047
V9 -0.00121 -0.00287 -0.00017
Sn1 0.00231 -0.00215 0.00095
Sn2 0.00024 0.00008 0.00040
Sn3 0.00184 0.00081 -0.00541
Sn4 -0.02830 0.01366 0.04192
Sn5 -0.00048 -0.00053 0.00183
Sn6 0.00489 0.00265 0.00242
Sn7 0.00180 -0.00004 -0.00064
Sn8 -0.00011 -0.00050 -0.00203
Sn9 -0.00752 0.02889 0.01291
Sn10 0.00523 0.00179 0.00435
Sn11 0.01244 -0.00194 0.00079
Sn12 0.00193 0.00006 -0.00063
Sn13 -0.00491 -0.00822 -0.00533
Sn14 -0.00030 0.00107 0.00282
Sn15 -0.00435 -0.01153 0.00103

O1 moved by 0.01254 0.00822 0.00008
O1 -0.10055 -0.13961 -0.01457
O2 0.00044 0.00016 -0.00262
O3 -0.00277 0.00003 0.00066
O4 0.00013 -0.01028 0.01233
O5 0.00004 -0.00014 0.00157
O6 0.00108 0.00697 0.01160
O7 -0.00120 -0.00161 -0.00067
O8 -0.00089 0.00003 -0.00061
O9 0.02229 0.01984 -0.01810
O10 -0.00080 0.00081 0.00495
O11 0.00861 0.00503 0.00187
O12 -0.00124 -0.00007 -0.00040
O13 0.00074 0.01145 -0.00254
O14 0.00081 0.00007 -0.00211
O15 -0.00146 0.00023 -0.00034
O16 0.00022 0.00156 0.00577
O17 0.00191 0.00012 0.00007
O18 -0.00365 -0.00287 -0.00231
O19 0.00148 0.00177 -0.00482
O20 -0.00014 -0.00090 0.00044
O21 0.00666 0.00286 0.00052
O22 -0.00156 0.00016 0.00330
O23 0.00294 0.00076 -0.00383
O24 0.00044 0.00017 -0.00106
O25 -0.00237 0.00930 0.00110
O26 0.00038 -0.00021 -0.00274
O27 -0.00297 -0.00025 -0.00050
O28 -0.00118 0.00084 -0.00239
O29 0.00022 0.00011 0.00142
O30 -0.00107 0.00357 -0.00104
O31 -0.00204 0.00032 0.00048
O32 0.00009 0.00073 0.00064
O33 -0.00237 -0.01142 -0.00435
O34 -0.00091 -0.00066 -0.00240
O35 -0.00003 -0.00227 -0.00221
O36 -0.00020 -0.00036 -0.00123
Cl1 0.01938 0.00407 -0.01125
Cl2 -0.00232 -0.00321 -0.00091
Cl3 -0.00285 0.00166 0.00139
V1 0.00207 0.00061 0.00110
V2 -0.00090 0.00079 -0.00035
V3 0.00999 0.01633 0.00948
V4 -0.00250 0.00047 -0.00255
V5 0.00403 0.00134 -0.00269
V6 -0.00256 0.00195 0.00160
V7 0.00315 -0.00914 0.01073
V8 0.00030 0.00045 -0.00472
V9 -0.00274 -0.00225 0.00010
Sn1 0.00195 -0.00188 0.00164
Sn2 -0.01116 -0.00259 -0.00016
Sn3 -0.00477 -0.00391 -0.00814
Sn4 0.02683 0.01426 -0.03849
Sn5 0.00249 -0.00097 0.00080
Sn6 -0.00730 0.00180 -0.00153
Sn7 0.00224 -0.00053 -0.00115
Sn8 0.00076 0.00003 -0.00107
Sn9 0.03749 0.09120 0.06520
Sn10 0.00266 0.00258 0.00187
Sn11 -0.00020 0.00170 -0.00027
Sn12 0.00239 0.00017 -0.00031
Sn13 0.00381 -0.00385 -0.00150
Sn14 0.00108 0.00088 0.00226
Sn15 -0.00437 -0.00819 0.00307

O1 moved by -0.01254 -0.00822 -0.00008
O1 0.09792 0.14228 0.01829
O2 -0.00006 0.00031 -0.00179
O3 -0.00246 -0.00009 -0.00064
O4 0.00154 0.01089 -0.01041
O5 0.00047 0.00014 0.00167
O6 -0.00107 -0.00694 -0.01194
O7 -0.00154 0.00143 0.00154
O8 -0.00067 -0.00003 -0.00031
O9 -0.01884 -0.02153 0.01723
O10 -0.00347 -0.00257 0.00250
O11 -0.00525 -0.00459 -0.00905
O12 -0.00105 0.00008 0.00048
O13 0.00180 -0.01164 -0.00255
O14 -0.00108 -0.00008 -0.00187
O15 -0.00087 -0.00023 -0.00058
O16 0.00011 -0.00153 0.00136
O17 -0.00135 -0.00091 0.00212
O18 0.00335 0.00159 0.00147
O19 -0.00019 -0.00178 0.00202
O20 0.00041 -0.00056 0.00138
O21 -0.00271 -0.00170 -0.00193
O22 -0.00272 0.00161 0.00418
O23 0.00062 -0.00132 -0.00321
O24 -0.00016 -0.00131 -0.00197
O25 -0.00023 -0.00669 -0.00110
O26 0.00000 -0.00026 -0.00168
O27 -0.00226 0.00032 0.00051
O28 0.00276 -0.00144 0.00437
O29 0.00034 0.00067 0.00075
O30 0.00078 -0.00223 0.00028
O31 -0.00072 -0.00014 0.00039
O32 0.00017 0.00073 0.00117
O33 0.00317 0.01125 0.00368
O34 -0.00187 0.00067 -0.00182
O35 0.00359 0.00224 -0.00098
O36 0.00048 0.00149 -0.00180
Cl1 -0.00387 -0.00398 0.00455
Cl2 -0.00357 0.00045 0.00330
Cl3 -0.00306 0.00110 0.00101
V1 0.00202 -0.00061 -0.00016
V2 -0.00080 -0.00079 -0.00110
V3 -0.01596 -0.01657 -0.00185
V4 0.00388 -0.00047 0.00312
V5 0.00297 0.00015 -0.00296
V6 -0.00097 0.00077 -0.00232
V7 -0.00744 0.00918 -0.00419
V8 0.00666 -0.00199 -0.00089
V9 -0.00078 -0.00047 -0.00081
Sn1 0.00187 -0.00139 0.00043
Sn2 0.00976 0.00027 0.00171
Sn3 0.00853 0.00398 -0.00358
Sn4 -0.02798 -0.01386 0.03954
Sn5 -0.00054 -0.00114 0.00198
Sn6 0.00576 0.00052 0.00309
Sn7 0.00187 -0.00006 -0.00025
Sn8 -0.00016 -0.00003 -0.00101
Sn9 -0.04458 -0.09426 -0.05979
Sn10 0.00119 0.00069 0.00025
Sn11 0.00144 -0.00172 -0.00038
Sn12 0.00172 0.00042 -0.00110
Sn13 -0.00543 0.00386 0.00233
Sn14 0.00087 0.00124 0.00053
Sn15 -0.00231 0.00657 0.00683

O1 moved by -0.00532 0.00000 0.01402
O1 0.05618 -0.04294 -0.32596
O2 -0.00040 0.00021 0.00090
O3 -0.00312 -0.00013 0.00451
O4 0.02564 -0.00435 0.03989
O5 0.00103 -0.00090 0.00093
O6 0.00644 0.01393 0.01229
O7 -0.00425 0.00030 0.00437
O8 -0.00012 0.00033 0.00209
O9 -0.02314 -0.02484 0.00464
O10 -0.00259 -0.00071 0.00850
O11 0.00445 0.00223 -0.00794
O12 -0.00254 -0.00136 0.00485
O13 0.00250 0.00261 -0.01084
O14 0.00052 -0.00023 0.00069
O15 -0.00194 0.00035 0.00131
O16 -0.00033 0.00130 0.00436
O17 0.00028 0.00022 -0.00007
O18 0.00598 -0.01435 0.01304
O19 -0.00029 -0.00177 0.00089
O20 0.00143 -0.00165 0.00373
O21 0.00009 -0.00042 -0.00392
O22 -0.00317 0.00118 0.00694
O23 0.00130 -0.00022 -0.00660
O24 -0.00036 0.00104 0.00167
O25 -0.00149 -0.00169 -0.01007
O26 -0.00014 -0.00051 -0.00038
O27 -0.00361 -0.00030 0.00184
O28 -0.00006 -0.00585 0.00431
O29 0.00204 0.00023 -0.00123
O30 0.00071 -0.00003 -0.00118
O31 -0.00271 0.00199 0.00295
O32 0.00173 0.00130 0.00358
O33 -0.02861 0.03105 0.00098
O34 -0.00230 -0.00040 0.00529
O35 0.00720 -0.00187 -0.00617
O36 -0.00006 0.00062 0.00173
Cl1 -0.00419 -0.00384 0.00375
Cl2 -0.01743 0.00408 0.01034
Cl3 -0.00134 0.00141 0.00039
V1 0.00312 0.00123 -0.00918
V2 0.00040 -0.00116 -0.00396
V3 0.00143 -0.00621 0.04426
V4 -0.00497 0.00091 -0.00546
V5 0.00788 0.00243 -0.00574
V6 -0.00060 0.00210 -0.00426
V7 -0.00403 0.01295 0.00814
V8 -0.00774 -0.00145 -0.00549
V9 -0.00148 -0.00173 -0.00295
Sn1 0.00094 -0.00221 -0.00123
Sn2 0.00773 -0.00217 0.00975
Sn3 0.00716 -0.00236 -0.00839
Sn4 -0.04859 -0.00346 0.14256
Sn5 0.00453 -0.00131 -0.00685
Sn6 -0.00060 0.00114 0.00765
Sn7 0.00249 -0.00157 -0.00729
Sn8 0.00075 -0.00057 -0.00488
Sn9 0.01476 0.05343 0.06866
Sn10 -0.00399 0.00169 -0.00618
Sn11 0.00763 0.00067 0.00933
Sn12 0.00306 0.00074 -0.00662
Sn13 -0.00117 -0.01001 0.00535
Sn14 0.00185 0.00170 -0.00218
Sn15 -0.00387 -0.00082 0.00860

O1 moved by 0.00532 0.00000 -0.01402
O1 -0.05169 0.04226 0.31299
O2 0.00079 0.00025 -0.00528
O3 -0.00209 0.00006 -0.00450
O4 -0.02468 0.00495 -0.03864
O5 -0.00051 0.00088 0.00233
O6 -0.00619 -0.01354 -0.01247
O7 0.00156 -0.00050 -0.00357
O8 -0.00144 -0.00032 -0.00299
O9 0.02660 0.02314 -0.00612
O10 -0.00166 -0.00104 -0.00101
O11 -0.00077 -0.00164 0.00095
O12 0.00024 0.00134 -0.00474
O13 0.00001 -0.00243 0.00562
O14 -0.00078 0.00023 -0.00464
O15 -0.00037 -0.00034 -0.00220
O16 0.00067 -0.00126 0.00279
O17 0.00029 -0.00101 0.00224
O18 -0.00613 0.01261 -0.01357
O19 0.00158 0.00176 -0.00374
O20 -0.00118 0.00019 -0.00191
O21 0.00382 0.00159 0.00245
O22 -0.00109 0.00058 0.00054
O23 0.00230 -0.00029 -0.00045
O24 0.00064 -0.00217 -0.00467
O25 -0.00108 0.00425 0.01001
O26 0.00053 0.00004 -0.00401
O27 -0.00160 0.00038 -0.00182
O28 0.00161 0.00521 -0.00234
O29 -0.00144 0.00057 0.00340
O30 -0.00102 0.00139 0.00039
O31 -0.00006 -0.00178 -0.00206
O32 -0.00148 0.00015 -0.00177
O33 0.02864 -0.03051 -0.00163
O34 -0.00045 0.00041 -0.00954
O35 -0.00368 0.00183 0.00299
O36 0.00035 0.00052 -0.00472
Cl1 0.01976 0.00397 -0.01038
Cl2 0.01177 -0.00698 -0.00809
Cl3 -0.00457 0.00134 0.00202
V1 0.00097 -0.00123 0.01010
V2 -0.00210 0.00114 0.00246
V3 -0.00795 0.00686 -0.03697
V4 0.00627 -0.00090 0.00595
V5 -0.00092 -0.00092 0.00013
V6 -0.00291 0.00064 0.00353
V7 -0.00014 -0.01285 -0.00138
V8 0.01476 -0.00005 -0.00015
V9 -0.00205 -0.00101 0.00223
Sn1 0.00287 -0.00105 0.00329
Sn2 -0.00918 -0.00014 -0.00811
Sn3 -0.00342 0.00233 -0.00339
Sn4 0.04215 0.00351 -0.12728
Sn5 -0.00261 -0.00081 0.00960
Sn6 -0.00088 0.00115 -0.00602
Sn7 0.00163 0.00099 0.00583
Sn8 -0.00014 0.00057 0.00276
Sn9 -0.02284 -0.05450 -0.05964
Sn10 0.00775 0.00157 0.00820
Sn11 -0.00627 -0.00066 -0.00990
Sn12 0.00106 -0.00016 0.00515
Sn13 -0.00047 0.00986 -0.00444
Sn14 0.00008 0.00041 0.00493
Sn15 -0.00284 -0.00087 0.00124

O2 moved by 0.01254 -0.00822 0.00008
O1 -0.00111 -0.00109 -0.00047
O2 -0.15433 0.08309 -0.00401
O3 0.00777 -0.00041 -0.01078
O4 -0.00023 0.00056 0.00095
O5 -0.00348 -0.01195 0.01877
O6 0.00127 0.00197 -0.00001
O7 0.01415 0.00978 -0.01856
O8 0.00464 0.00792 0.00124
O9 0.00088 -0.00096 -0.00249
O10 -0.00139 0.00070 0.00344
O11 0.00165 0.00024 -0.00409
O12 0.01666 -0.01355 -0.00146
O13 0.00178 -0.00029 -0.00407
O14 -0.00408 -0.00802 0.00030
O15 -0.00116 0.00036 -0.00064
O16 -0.00013 -0.00023 0.00352
O17 -0.00874 0.00184 -0.00116
O18 0.00348 -0.00176 0.00137
O19 0.00819 -0.00977 -0.01102
O20 0.01549 -0.01005 0.00668
O21 0.00127 -0.00087 -0.00170
O22 -0.00237 0.00084 0.00481
O23 0.00162 -0.00052 -0.00361
O24 0.00534 0.00988 -0.00082
O25 -0.00111 0.00122 -0.00041
O26 -0.00258 -0.00566 -0.00291
O27 -0.00130 -0.00156 -0.00069
O28 0.00086 -0.00054 0.00023
O29 0.00026 -0.00162 0.00076
O30 0.00333 -0.00029 0.00265
O31 -0.00253 0.00299 0.00049
O32 0.00231 0.00088 0.00147
O33 -0.00066 0.00124 -0.00145
O34 0.00022 -0.00154 -0.00448
O35 0.00083 0.00006 -0.00169
O36 0.00255 0.00070 -0.00221
Cl1 0.00738 0.00002 -0.00407
Cl2 -0.00238 -0.00125 0.00150
Cl3 -0.00259 0.00146 0.00119
V1 -0.01177 0.00970 0.00811
V2 0.01923 -0.02034 0.00002
V3 -0.00303 -0.00022 0.00460
V4 0.00463 -0.00314 -0.00037
V5 0.00338 0.00168 -0.00242
V6 0.03159 -0.03018 -0.01336
V7 -0.00744 0.00117 0.00910
V8 0.00324 -0.00163 -0.00060
V9 -0.00185 0.00341 -0.00163
Sn1 0.04914 -0.01371 0.02493
Sn2 0.00038 -0.00099 0.00151
Sn3 0.00262 -0.00040 -0.00547
Sn4 -0.00469 -0.00030 0.00632
Sn5 0.01602 -0.00883 -0.00018
Sn6 0.00001 0.00142 0.00127
Sn7 -0.00339 -0.00562 0.00083
Sn8 0.00099 0.00199 -0.00343
Sn9 -0.00363 0.00028 0.00580
Sn10 0.00046 0.01236 -0.00281
Sn11 0.00208 -0.00057 -0.00411
Sn12 -0.00558 -0.00115 -0.00369
Sn13 -0.00156 -0.00056 0.00026
Sn14 0.00089 0.00185 0.00304
Sn15 -0.00350 -0.00005 0.00578

O2 moved by -0.01254 0.00822 -0.00008
O1 -0.00144 -0.00150 0.00046
O2 0.15522 -0.07821 0.00506
O3 -0.01315 0.00023 0.01101
O4 0.00185 -0.00005 0.00082
O5 0.00425 0.01197 -0.01568
O6 -0.00122 -0.00191 -0.00050
O7 -0.01663 -0.00972 0.01902
O8 -0.00638 -0.00783 -0.00215
O9 0.00296 -0.00017 0.00103
O10 -0.00290 -0.00243 0.00417
O11 0.00193 0.00028 -0.00289
O12 -0.01947 0.01392 0.00155
O13 0.00072 0.00030 -0.00112
O14 0.00372 0.00795 -0.00423
O15 -0.00117 -0.00039 -0.00024
O16 0.00045 0.00024 0.00357
O17 0.00920 -0.00255 0.00351
O18 -0.00376 0.00042 -0.00216
O19 -0.00680 0.00961 0.00801
O20 -0.01495 0.00847 -0.00477
O21 0.00258 0.00198 0.00024
O22 -0.00191 0.00088 0.00279
O23 0.00195 0.00002 -0.00338
O24 -0.00518 -0.01100 -0.00212
O25 -0.00144 0.00136 0.00041
O26 0.00316 0.00533 -0.00167
O27 -0.00383 0.00167 0.00073
O28 0.00068 0.00002 0.00163
O29 0.00037 0.00230 0.00135
O30 -0.00359 0.00164 -0.00342
O31 -0.00021 -0.00282 0.00031
O32 -0.00208 0.00051 0.00036
O33 0.00117 -0.00124 0.00083
O34 -0.00302 0.00155 0.00017
O35 0.00259 -0.00007 -0.00164
O36 -0.00215 0.00063 -0.00087
Cl1 0.00799 -0.00002 -0.00246
Cl2 -0.00355 -0.00150 0.00087
Cl3 -0.00333 0.00130 0.00121
V1 0.01591 -0.00967 -0.00737
V2 -0.02150 0.01985 -0.00120
V3 -0.00312 0.00024 0.00287
V4 -0.00331 0.00297 0.00097
V5 0.00367 -0.00014 -0.00320
V6 -0.03236 0.02915 0.01055
V7 0.00325 -0.00118 -0.00233
V8 0.00377 0.00010 -0.00504
V9 -0.00170 -0.00607 0.00095
Sn1 -0.04828 0.01005 -0.02588
Sn2 -0.00180 -0.00130 0.00002
Sn3 0.00121 0.00039 -0.00625
Sn4 0.00313 0.00032 -0.00540
Sn5 -0.01410 0.00654 0.00286
Sn6 -0.00145 0.00087 0.00037
Sn7 0.00758 0.00516 -0.00238
Sn8 -0.00037 -0.00198 0.00126
Sn9 -0.00309 0.00134 0.00412
Sn10 0.00333 -0.00924 0.00499
Sn11 -0.00078 0.00058 0.00353
Sn12 0.00962 0.00159 0.00222
Sn13 0.00001 0.00053 0.00068
Sn14 0.00096 0.00031 -0.00028
Sn15 -0.00322 -0.00159 0.00412

O2 moved by 0.01254 0.00822 0.00008
O1 -0.00107 -0.00131 -0.00050
O2 -0.15077 -0.07739 -0.00765
O3 0.00763 -0.00287 -0.01095
O4 -0.00004 0.00004 0.00078
O5 -0.00948 -0.00555 -0.00420
O6 0.00329 0.00332 0.00131
O7 0.02004 -0.02355 -0.02313
O8 0.01747 0.00587 0.00739
O9 0.00033 -0.00332 -0.00263
O10 -0.00104 0.00106 0.00442
O11 0.00110 0.00014 -0.00304
O12 0.00447 -0.01146 -0.00032
O13 0.00136 -0.00025 -0.00294
O14 -0.00405 0.00519 -0.00126
O15 0.00155 0.00215 -0.00047
O16 0.00040 0.00036 0.00315
O17 -0.00660 0.00837 0.01878
O18 0.00137 -0.00259 -0.00042
O19 -0.00068 -0.00193 -0.00234
O20 0.00581 -0.00909 0.00276
O21 0.00159 0.00046 -0.00135
O22 -0.00237 0.00038 0.00519
O23 0.00176 -0.00015 -0.00345
O24 0.01615 0.01493 0.00019
O25 -0.00098 0.00150 -0.00003
O26 -0.00745 0.01256 0.00399
O27 -0.00320 -0.00064 -0.00030
O28 0.00045 -0.00009 0.00100
O29 0.00115 0.00180 -0.00009
O30 0.00263 -0.00038 0.00266
O31 0.00055 0.00185 -0.00374
O32 0.00234 0.00090 0.00095
O33 -0.00030 0.00165 -0.00217
O34 -0.00014 -0.00167 -0.00415
O35 0.00146 0.00004 -0.00255
O36 0.00336 0.00340 -0.00295
Cl1 0.00800 -0.00009 -0.00282
Cl2 -0.00320 -0.00135 0.00019
Cl3 -0.00273 0.00133 0.00125
V1 -0.00578 0.00782 0.00297
V2 0.02779 0.04687 -0.00894
V3 -0.00337 0.00000 0.00434
V4 0.00066 -0.01163 -0.00325
V5 0.00411 0.00149 -0.00246
V6 0.02574 0.02226 -0.00205
V7 -0.00332 0.00262 0.00371
V8 0.00309 -0.00148 -0.00066
V9 -0.00382 -0.00469 0.00026
Sn1 0.04760 0.01217 0.02170
Sn2 0.00180 -0.00033 -0.00416
Sn3 0.00165 -0.00043 -0.00623
Sn4 -0.00745 -0.00092 0.01034
Sn5 0.01550 0.00601 0.00242
Sn6 -0.00047 0.00091 0.00153
Sn7 -0.00999 -0.00861 0.00535
Sn8 -0.00016 -0.00069 -0.00008
Sn9 -0.00362 0.00098 0.00598
Sn10 0.00847 0.00345 0.00186
Sn11 0.00135 -0.00036 0.00103
Sn12 -0.00598 0.00388 -0.00553
Sn13 -0.00299 -0.00129 -0.00046
Sn14 0.00248 -0.00062 -0.00348
Sn15 -0.00348 -0.00102 0.00529

O2 moved by -0.01254 -0.00822 -0.00008
O1 -0.00148 -0.00130 0.00043
O2 0.15200 0.07365 0.00831
O3 -0.01299 0.00289 0.01115
O4 0.00165 0.00051 0.00090
O5 0.01008 0.00527 0.00731
O6 -0.00323 -0.00326 -0.00186
O7 -0.02225 0.02244 0.02333
O8 -0.01851 -0.00571 -0.00803
O9 0.00352 0.00209 0.00114
O10 -0.00322 -0.00268 0.00329
O11 0.00251 0.00035 -0.00391
O12 -0.00678 0.01145 0.00046
O13 0.00112 0.00025 -0.00222
O14 0.00384 -0.00525 -0.00274
O15 -0.00378 -0.00212 -0.00034
O16 -0.00007 -0.00034 0.00394
O17 0.00721 -0.00915 -0.01666
O18 -0.00165 0.00116 -0.00039
O19 0.00194 0.00198 -0.00037
O20 -0.00558 0.00760 -0.00092
O21 0.00228 0.00068 -0.00007
O22 -0.00191 0.00126 0.00251
O23 0.00185 -0.00033 -0.00350
O24 -0.01630 -0.01633 -0.00333
O25 -0.00157 0.00111 -0.00002
O26 0.00768 -0.01260 -0.00826
O27 -0.00199 0.00074 0.00031
O28 0.00104 -0.00048 0.00080
O29 -0.00053 -0.00103 0.00220
O30 -0.00292 0.00175 -0.00341
O31 -0.00340 -0.00187 0.00452
O32 -0.00211 0.00049 0.00085
O33 0.00084 -0.00160 0.00151
O34 -0.00267 0.00166 -0.00040
O35 0.00183 -0.00005 -0.00086
O36 -0.00301 -0.00223 -0.00010
Cl1 0.00740 0.00008 -0.00372
Cl2 -0.00276 -0.00141 0.00216
Cl3 -0.00320 0.00144 0.00114
V1 0.00984 -0.00783 -0.00191
V2 -0.02780 -0.04278 0.00587
V3 -0.00275 0.00003 0.00318
V4 0.00057 0.01160 0.00390
V5 0.00298 0.00014 -0.00310
V6 -0.02919 -0.01908 0.00136
V7 -0.00081 -0.00255 0.00288
V8 0.00392 -0.00014 -0.00492
V9 0.00015 0.00202 -0.00080
Sn1 -0.04678 -0.01486 -0.02277
Sn2 -0.00321 -0.00195 0.00572
Sn3 0.00218 0.00043 -0.00545
Sn4 0.00574 0.00096 -0.00916
Sn5 -0.01364 -0.00798 0.00035
Sn6 -0.00099 0.00139 0.00007
Sn7 0.01413 0.00796 -0.00698
Sn8 0.00076 0.00068 -0.00211
Sn9 -0.00314 0.00063 0.00397
Sn10 -0.00454 -0.00020 0.00041
Sn11 -0.00005 0.00034 -0.00158
Sn12 0.01005 -0.00321 0.00385
Sn13 0.00149 0.00117 0.00138
Sn14 -0.00057 0.00275 0.00607
Sn15 -0.00325 -0.00063 0.00460

O2 moved by -0.00532 0.00000 0.01402
O1 -0.00171 -0.00156 0.00314
O2 0.05962 -0.00363 -0.20686
O3 -0.01848 0.00140 0.00500
O4 -0.00635 0.00086 0.00925
O5 0.00747 -0.01975 0.02465
O6 -0.00097 -0.00229 0.00245
O7 -0.03299 0.00978 0.02703
O8 -0.00433 0.00504 -0.00777
O9 0.00675 0.00073 0.00515
O10 -0.00309 -0.00278 0.00184
O11 0.00200 -0.00054 -0.00286
O12 -0.00069 0.00311 -0.00699
O13 0.00017 0.00020 0.00075
O14 0.00325 0.00372 -0.00694
O15 -0.00249 -0.00136 -0.00256
O16 0.00064 -0.00098 0.00318
O17 0.00628 0.01919 0.02627
O18 -0.00062 0.00033 0.00224
O19 -0.00642 0.00801 0.00486
O20 -0.00387 0.00011 -0.00691
O21 0.00700 0.00218 0.00286
O22 -0.00154 0.00074 0.00045
O23 0.00308 -0.00023 -0.00419
O24 0.00141 -0.00378 -0.00823
O25 -0.00163 0.00182 0.00180
O26 0.00549 -0.00729 -0.00956
O27 -0.00308 0.00063 -0.00193
O28 0.00129 0.00040 0.00007
O29 -0.00153 -0.00006 0.00757
O30 0.00079 0.00139 0.00249
O31 -0.00159 -0.00243 0.00155
O32 -0.00242 0.00067 -0.00163
O33 0.00377 -0.00182 0.00498
O34 -0.00241 0.00190 -0.00493
O35 0.00206 0.00073 -0.00138
O36 -0.00226 -0.00071 -0.00215
Cl1 0.00935 0.00069 -0.00104
Cl2 -0.00162 -0.00232 0.00398
Cl3 -0.00372 0.00129 0.00107
V1 0.00793 -0.00925 0.00894
V2 -0.01014 -0.01591 0.03018
V3 -0.00315 -0.00250 -0.00002
V4 -0.00164 -0.00035 0.00185
V5 0.00227 0.00029 -0.00051
V6 -0.01576 0.00373 0.03685
V7 -0.00044 -0.00197 -0.00737
V8 0.00782 -0.00059 -0.00213
V9 -0.00018 -0.00205 0.00020
Sn1 0.00911 -0.00248 0.03309
Sn2 -0.00384 -0.00154 -0.01148
Sn3 0.00012 0.00080 -0.00344
Sn4 0.00526 0.00126 -0.01638
Sn5 -0.00804 -0.00042 0.04886
Sn6 -0.00403 0.00137 -0.00482
Sn7 0.00655 0.00625 0.00557
Sn8 0.00020 0.00035 0.00567
Sn9 -0.00266 0.00376 0.00018
Sn10 -0.00345 0.00638 0.00336
Sn11 -0.00164 0.00038 -0.00879
Sn12 0.00501 -0.00028 0.00647
Sn13 -0.00239 0.00045 -0.00544
Sn14 0.00034 0.00017 0.00921
Sn15 -0.00386 -0.00123 0.00329

O2 moved by 0.00532 0.00000 -0.01402
O1 -0.00085 -0.00105 -0.00320
O2 -0.05914 0.00440 0.19816
O3 0.01286 -0.00147 -0.00478
O4 0.00787 -0.00030 -0.00748
O5 -0.00693 0.01989 -0.02155
O6 0.00104 0.00246 -0.00292
O7 0.03149 -0.01086 -0.02706
O8 0.00255 -0.00536 0.00683
O9 -0.00283 -0.00194 -0.00659
O10 -0.00117 0.00111 0.00575
O11 0.00162 0.00102 -0.00414
O12 -0.00144 -0.00334 0.00704
O13 0.00231 -0.00022 -0.00589
O14 -0.00353 -0.00361 0.00291
O15 0.00010 0.00141 0.00163
O16 -0.00032 0.00099 0.00390
O17 -0.00601 -0.02036 -0.02404
O18 0.00035 -0.00177 -0.00300
O19 0.00774 -0.00807 -0.00755
O20 0.00406 -0.00144 0.00873
O21 -0.00301 -0.00111 -0.00419
O22 -0.00275 0.00091 0.00713
O23 0.00055 -0.00025 -0.00282
O24 -0.00112 0.00304 0.00528
O25 -0.00093 0.00079 -0.00183
O26 -0.00516 0.00717 0.00514
O27 -0.00216 -0.00053 0.00188
O28 0.00018 -0.00097 0.00172
O29 0.00223 0.00074 -0.00534
O30 -0.00104 -0.00008 -0.00317
O31 -0.00152 0.00194 -0.00058
O32 0.00263 0.00065 0.00337
O33 -0.00316 0.00190 -0.00554
O34 -0.00037 -0.00190 0.00031
O35 0.00127 -0.00073 -0.00207
O36 0.00270 0.00209 -0.00093
Cl1 0.00606 -0.00070 -0.00548
Cl2 -0.00430 -0.00044 -0.00161
Cl3 -0.00220 0.00148 0.00131
V1 -0.00385 0.00920 -0.00768
V2 0.00878 0.01841 -0.03204
V3 -0.00297 0.00251 0.00751
V4 0.00300 -0.00003 -0.00141
V5 0.00482 0.00133 -0.00494
V6 0.01369 -0.00251 -0.03866
V7 -0.00374 0.00209 0.01390
V8 -0.00078 -0.00102 -0.00336
V9 -0.00366 -0.00050 -0.00077
Sn1 -0.00668 -0.00064 -0.03165
Sn2 0.00238 -0.00075 0.01293
Sn3 0.00370 -0.00079 -0.00812
Sn4 -0.00693 -0.00129 0.01750
Sn5 0.00882 -0.00160 -0.03941
Sn6 0.00246 0.00093 0.00638
Sn7 -0.00234 -0.00666 -0.00688
Sn8 0.00045 -0.00046 -0.00763
Sn9 -0.00409 -0.00214 0.00975
Sn10 0.00747 -0.00310 -0.00126
Sn11 0.00286 -0.00040 0.00819
Sn12 -0.00077 0.00078 -0.00798
Sn13 0.00100 -0.00056 0.00612
Sn14 0.00158 0.00209 -0.00639
Sn15 -0.00288 -0.00040 0.00660

O3 moved by 0.01254 -0.00822 0.00008
O1 -0.00147 -0.00130 -0.00046
O2 0.01170 0.00143 -0.01274
O3 -0.24822 0.09373 -0.04628
O4 -0.00282 0.00252 0.00380
O5 -0.00236 0.00128 0.00436
O6 -0.00027 -0.00059 0.00030
O7 0.00002 -0.00218 0.00165
O8 0.00093 0.00032 -0.00075
O9 0.00526 -0.00120 0.00054
O10 -0.00142 0.01091 -0.00297
O11 0.00237 0.00075 -0.00702
O12 -0.01224 -0.00810 0.02172
O13 0.00095 -0.00015 -0.00259
O14 0.00305 -0.00186 -0.00247
O15 -0.00234 -0.00837 -0.00061
O16 0.00012 -0.00026 0.00312
O17 0.00187 -0.00053 0.00415
O18 0.00067 -0.00184 0.00228
O19 -0.00003 -0.00063 0.00218
O20 0.01639 -0.02701 0.01244
O21 0.00518 0.00101 0.00079
O22 0.00156 -0.00324 0.00393
O23 0.00296 -0.00133 -0.00619
O24 -0.00489 -0.00409 -0.00932
O25 -0.00160 0.00162 -0.00120
O26 -0.00024 0.00068 -0.00245
O27 -0.01168 -0.00976 -0.00288
O28 -0.00161 -0.00084 -0.00180
O29 0.00169 0.00048 0.00619
O30 -0.00034 0.00187 0.00103
O31 -0.00253 0.00220 0.00320
O32 0.03557 0.00286 0.02256
O33 0.00238 0.00028 0.00038
O34 0.02336 -0.02466 -0.03927
O35 0.00129 0.00033 -0.00896
O36 -0.00214 -0.00365 0.00062
Cl1 0.00918 0.00075 -0.00282
Cl2 -0.00072 -0.00199 0.00249
Cl3 -0.00151 0.00145 -0.00003
V1 0.04452 -0.01106 0.00498
V2 -0.00304 -0.00323 0.00016
V3 -0.00215 -0.00145 0.00505
V4 0.00012 0.00374 -0.00111
V5 0.00542 0.01042 0.00771
V6 -0.01015 0.00431 -0.00729
V7 -0.00274 -0.00037 -0.00135
V8 0.00700 -0.01223 0.01555
V9 -0.01078 -0.00294 -0.01054
Sn1 0.00923 -0.01029 0.00388
Sn2 -0.00355 -0.00142 -0.00002
Sn3 0.00189 -0.00215 -0.00204
Sn4 -0.00171 0.00085 -0.00149
Sn5 0.10607 -0.01041 0.02321
Sn6 -0.00341 0.00137 -0.00131
Sn7 0.02773 -0.00798 0.00294
Sn8 -0.00145 0.00067 0.00087
Sn9 -0.00326 0.00113 0.00560
Sn10 0.00718 0.00643 -0.00426
Sn11 -0.00257 0.00011 0.00109
Sn12 0.00598 0.01208 0.00230
Sn13 -0.00047 -0.00056 -0.00171
Sn14 0.00636 0.00201 0.00414
Sn15 -0.00427 0.00007 0.00672

O3 moved by -0.01254 0.00822 -0.00008
O1 -0.00109 -0.00131 0.00043
O2 -0.01110 -0.00090 0.00817
O3 0.24008 -0.10194 0.04590
O4 0.00424 -0.00201 -0.00212
O5 0.00288 -0.00129 -0.00108
O6 0.00034 0.00062 -0.00072
O7 -0.00278 0.00201 -0.00078
O8 -0.00243 -0.00023 -0.00013
O9 -0.00133 0.00003 -0.00197
O10 -0.00249 -0.01242 0.01007
O11 0.00121 -0.00026 -0.00008
O12 0.01016 0.00790 -0.02163
O13 0.00154 0.00015 -0.00258
O14 -0.00338 0.00187 -0.00151
O15 -0.00014 0.00851 -0.00034
O16 0.00019 0.00029 0.00395
O17 -0.00138 -0.00030 -0.00191
O18 -0.00098 0.00049 -0.00303
O19 0.00133 0.00063 -0.00502
O20 -0.01650 0.02613 -0.01084
O21 -0.00124 0.00017 -0.00222
O22 -0.00587 0.00515 0.00354
O23 0.00063 0.00083 -0.00086
O24 0.00494 0.00325 0.00673
O25 -0.00095 0.00098 0.00122
O26 0.00063 -0.00117 -0.00199
O27 0.00661 0.00988 0.00292
O28 0.00321 0.00032 0.00374
O29 -0.00114 0.00031 -0.00399
O30 0.00006 -0.00054 -0.00176
O31 -0.00019 -0.00200 -0.00233
O32 -0.03592 -0.00174 -0.02116
O33 -0.00180 -0.00029 -0.00099
O34 -0.02678 0.02531 0.03633
O35 0.00224 -0.00038 0.00572
O36 0.00247 0.00487 -0.00366
Cl1 0.00623 -0.00075 -0.00373
Cl2 -0.00526 -0.00073 -0.00012
Cl3 -0.00439 0.00131 0.00242
V1 -0.04520 0.01701 -0.00627
V2 0.00128 0.00320 -0.00167
V3 -0.00407 0.00154 0.00241
V4 0.00137 -0.00394 0.00161
V5 0.00151 -0.00912 -0.01349
V6 0.00671 -0.00157 0.00668
V7 -0.00146 0.00037 0.00797
V8 -0.00022 0.01108 -0.02085
V9 0.00725 0.00020 0.00983
Sn1 -0.00524 0.00717 -0.00211
Sn2 0.00205 -0.00087 0.00158
Sn3 0.00194 0.00195 -0.00955
Sn4 0.00002 -0.00080 0.00230
Sn5 -0.09538 0.00911 -0.01806
Sn6 0.00191 0.00092 0.00290
Sn7 -0.02367 0.00737 -0.00445
Sn8 0.00227 -0.00082 -0.00294
Sn9 -0.00340 0.00049 0.00435
Sn10 -0.00330 -0.00317 0.00629
Sn11 0.00387 -0.00012 -0.00170
Sn12 -0.00199 -0.01170 -0.00373
Sn13 -0.00124 0.00050 0.00249
Sn14 -0.00444 0.00021 -0.00135
Sn15 -0.00243 -0.00178 0.00316

O3 moved by 0.01254 0.00822 0.00008
O1 -0.00156 -0.00104 -0.00060
O2 0.00964 -0.00122 -0.01190
O3 -0.26737 -0.12347 -0.06250
O4 -0.00339 -0.00201 0.00291
O5 0.00029 0.00069 0.00291
O6 0.00071 0.00148 0.00210
O7 -0.00002 -0.00022 0.00062
O8 0.00512 0.00453 0.00047
O9 0.00434 -0.00114 -0.00009
O10 0.01506 0.02064 -0.02411
O11 0.00119 -0.00053 -0.00918
O12 -0.00820 0.00486 -0.00795
O13 0.00081 -0.00025 -0.00340
O14 0.00074 -0.00182 -0.00186
O15 -0.00659 0.01236 -0.00136
O16 -0.00114 0.00070 0.00175
O17 -0.00254 -0.00221 0.00487
O18 -0.00036 -0.00027 0.00002
O19 -0.00033 -0.00151 0.00111
O20 0.00071 -0.00862 0.00034
O21 0.00477 0.00070 0.00056
O22 0.00152 0.00303 0.00360
O23 0.00297 -0.00017 -0.00564
O24 -0.01011 0.00732 0.01731
O25 -0.00142 0.00133 -0.00075
O26 0.00127 0.00163 -0.00258
O27 -0.00680 0.00221 -0.00184
O28 0.00037 -0.00014 0.00028
O29 0.00214 0.00071 0.00576
O30 0.00010 -0.00044 0.00131
O31 -0.00109 0.00231 0.00317
O32 0.04022 -0.01408 0.02589
O33 0.00267 0.00024 0.00057
O34 0.00049 -0.01304 -0.01295
O35 0.00253 -0.00076 -0.00637
O36 0.00049 0.00354 -0.00034
Cl1 0.01118 0.00106 -0.00287
Cl2 -0.00240 -0.00204 0.00213
Cl3 -0.00137 0.00115 -0.00014
V1 0.03675 0.03623 0.00683
V2 -0.00506 -0.00405 -0.00129
V3 -0.00356 -0.00001 0.00467
V4 0.00431 -0.00645 -0.00357
V5 0.00416 0.00316 0.00107
V6 -0.00365 0.00600 -0.00109
V7 -0.00242 0.00064 0.00091
V8 0.00586 0.00596 0.01596
V9 -0.01146 -0.00368 -0.01182
Sn1 0.00996 0.00572 0.00304
Sn2 -0.00335 -0.00138 -0.00011
Sn3 0.00247 -0.01087 0.00406
Sn4 -0.00195 -0.00067 -0.00114
Sn5 0.10970 0.00525 0.02420
Sn6 -0.00314 0.00115 -0.00088
Sn7 0.06804 0.07279 0.02313
Sn8 0.00523 0.00004 0.00221
Sn9 -0.00111 0.00148 0.00664
Sn10 0.00246 -0.00120 -0.00102
Sn11 -0.00207 0.00025 0.00085
Sn12 -0.00148 -0.00429 0.00006
Sn13 -0.00195 0.00011 -0.00330
Sn14 0.00211 -0.00013 0.00265
Sn15 -0.00448 -0.00156 0.00671

O3 moved by -0.01254 -0.00822 -0.00008
O1 -0.00099 -0.00157 0.00060
O2 -0.00897 0.00160 0.00725
O3 0.26126 0.13414 0.06424
O4 0.00485 0.00250 -0.00111
O5 0.00018 -0.00069 0.00038
O6 -0.00066 -0.00147 -0.00254
O7 -0.00272 0.00000 0.00028
O8 -0.00661 -0.00446 -0.00136
O9 -0.00039 -0.00003 -0.00133
O10 -0.01968 -0.02276 0.03222
O11 0.00242 0.00108 0.00215
O12 0.00570 -0.00509 0.00828
O13 0.00168 0.00025 -0.00176
O14 -0.00103 0.00186 -0.00215
O15 0.00433 -0.01241 0.00046
O16 0.00148 -0.00069 0.00536
O17 0.00310 0.00139 -0.00263
O18 0.00007 -0.00109 -0.00074
O19 0.00163 0.00152 -0.00394
O20 -0.00023 0.00692 0.00160
O21 -0.00083 0.00047 -0.00198
O22 -0.00580 -0.00131 0.00386
O23 0.00061 -0.00036 -0.00144
O24 0.01049 -0.00831 -0.02033
O25 -0.00113 0.00128 0.00076
O26 -0.00092 -0.00211 -0.00186
O27 0.00140 -0.00205 0.00177
O28 0.00114 -0.00039 0.00161
O29 -0.00160 0.00007 -0.00356
O30 -0.00039 0.00179 -0.00204
O31 -0.00166 -0.00213 -0.00228
O32 -0.04094 0.01600 -0.02467
O33 -0.00209 -0.00024 -0.00117
O34 -0.00296 0.01287 0.00841
O35 0.00096 0.00076 0.00306
O36 -0.00022 -0.00241 -0.00267
Cl1 0.00417 -0.00108 -0.00364
Cl2 -0.00349 -0.00071 0.00024
Cl3 -0.00453 0.00161 0.00253
V1 -0.03275 -0.03620 -0.00593
V2 0.00330 0.00406 -0.00019
V3 -0.00260 0.00003 0.00278
V4 -0.00285 0.00640 0.00409
V5 0.00290 -0.00158 -0.00658
V6 0.00003 -0.00326 0.00030
V7 -0.00180 -0.00065 0.00567
V8 0.00105 -0.00765 -0.02139
V9 0.00794 0.00097 0.01114
Sn1 -0.00599 -0.00900 -0.00115
Sn2 0.00185 -0.00092 0.00165
Sn3 0.00131 0.01092 -0.01578
Sn4 0.00028 0.00074 0.00193
Sn5 -0.09977 -0.00837 -0.01918
Sn6 0.00163 0.00114 0.00245
Sn7 -0.07041 -0.08276 -0.02826
Sn8 -0.00460 -0.00011 -0.00428
Sn9 -0.00561 0.00016 0.00327
Sn10 0.00149 0.00454 0.00303
Sn11 0.00335 -0.00025 -0.00146
Sn12 0.00566 0.00496 -0.00143
Sn13 0.00026 -0.00018 0.00410
Sn14 -0.00006 0.00238 0.00017
Sn15 -0.00222 -0.00011 0.00318

O3 moved by -0.00532 0.00000 0.01402
O1 -0.00042 -0.00144 0.00506
O2 -0.01628 0.00014 0.00216
O3 0.04462 -0.00850 -0.07840
O4 0.01080 0.00099 0.02173
O5 -0.00122 -0.00036 0.00392
O6 0.00107 0.00130 0.00244
O7 -0.00261 0.00037 0.00193
O8 -0.00137 0.00008 -0.00291
O9 0.00235 -0.00102 0.00102
O10 -0.01764 -0.02076 0.01267
O11 0.00092 -0.00009 -0.00048
O12 0.00094 -0.02269 0.02182
O13 0.00108 -0.00004 -0.00022
O14 -0.00071 0.00057 -0.00367
O15 -0.00064 -0.00061 -0.00333
O16 0.00102 -0.00127 0.00376
O17 -0.00168 -0.00077 0.00393
O18 0.00115 -0.00157 0.00294
O19 0.00055 0.00047 -0.00022
O20 -0.00158 0.00174 -0.00134
O21 0.00254 0.00104 0.00055
O22 -0.00198 0.00025 0.00221
O23 0.00153 -0.00017 -0.00207
O24 -0.00016 0.01620 0.01547
O25 -0.00099 0.00240 0.00233
O26 -0.00048 -0.00116 -0.00422
O27 -0.00243 0.00073 -0.00282
O28 0.00128 0.00065 0.00068
O29 -0.00014 0.00019 0.00203
O30 0.00135 0.00042 0.00232
O31 -0.00080 -0.00013 0.00094
O32 0.00342 -0.00036 -0.00512
O33 0.00029 0.00006 0.00170
O34 -0.02039 0.02010 0.00570
O35 0.00134 0.00101 0.00259
O36 0.00134 0.00110 -0.00334
Cl1 0.00639 -0.00055 -0.00279
Cl2 -0.00302 -0.00124 0.00084
Cl3 -0.00495 0.00129 0.00191
V1 -0.00711 0.00204 0.02607
V2 0.00109 0.00248 -0.00078
V3 -0.00330 -0.00470 -0.00032
V4 0.00454 -0.00634 -0.00170
V5 0.00232 -0.00249 -0.00532
V6 0.00020 -0.00169 0.00015
V7 -0.00320 0.00003 -0.00077
V8 0.01356 0.00081 -0.02838
V9 -0.00173 -0.00124 -0.00055
Sn1 0.00662 -0.00096 -0.01673
Sn2 -0.00011 -0.00130 -0.00307
Sn3 0.00045 0.00601 -0.01024
Sn4 -0.00101 0.00055 -0.00425
Sn5 -0.01678 -0.00077 0.01205
Sn6 -0.00081 0.00121 -0.00136
Sn7 0.00001 0.00599 0.01940
Sn8 0.00026 0.00028 0.00169
Sn9 -0.00511 0.00591 0.00012
Sn10 0.00674 0.00647 -0.00201
Sn11 0.00176 0.00012 -0.00391
Sn12 0.00072 -0.00007 0.00471
Sn13 -0.00224 -0.00055 -0.00356
Sn14 0.00136 0.00082 0.00433
Sn15 -0.00269 -0.00098 0.00270

O3 moved by 0.00532 0.00000 -0.01402
O1 -0.00211 -0.00118 -0.00497
O2 0.01711 0.00031 -0.00680
O3 -0.04990 0.00786 0.07833
O4 -0.00895 -0.00045 -0.01923
O5 0.00174 0.00036 -0.00067
O6 -0.00102 -0.00129 -0.00291
O7 -0.00013 -0.00058 -0.00105
O8 -0.00018 -0.00007 0.00201
O9 0.00153 -0.00016 -0.00245
O10 0.01297 0.01852 -0.00508
O11 0.00262 0.00063 -0.00654
O12 -0.00335 0.02318 -0.02208
O13 0.00141 0.00004 -0.00493
O14 0.00045 -0.00058 -0.00030
O15 -0.00168 0.00060 0.00241
O16 -0.00069 0.00125 0.00333
O17 0.00225 -0.00003 -0.00176
O18 -0.00147 0.00021 -0.00372
O19 0.00073 -0.00048 -0.00260
O20 0.00186 -0.00331 0.00322
O21 0.00135 0.00014 -0.00199
O22 -0.00231 0.00150 0.00526
O23 0.00204 -0.00036 -0.00495
O24 0.00034 -0.01769 -0.01881
O25 -0.00155 0.00024 -0.00229
O26 0.00088 0.00070 -0.00020
O27 -0.00283 -0.00067 0.00282
O28 0.00025 -0.00115 0.00120
O29 0.00073 0.00058 0.00014
O30 -0.00166 0.00095 -0.00309
O31 -0.00195 0.00035 -0.00006
O32 -0.00302 0.00178 0.00701
O33 0.00025 -0.00005 -0.00230
O34 0.01725 -0.01964 -0.00990
O35 0.00214 -0.00100 -0.00577
O36 -0.00106 0.00006 0.00033
Cl1 0.00899 0.00054 -0.00372
Cl2 -0.00288 -0.00152 0.00154
Cl3 -0.00099 0.00146 0.00049
V1 0.01145 -0.00215 -0.02509
V2 -0.00285 -0.00252 -0.00068
V3 -0.00286 0.00462 0.00770
V4 -0.00322 0.00635 0.00227
V5 0.00471 0.00398 -0.00028
V6 -0.00376 0.00445 -0.00089
V7 -0.00095 -0.00003 0.00737
V8 -0.00628 -0.00229 0.02221
V9 -0.00183 -0.00150 -0.00023
Sn1 -0.00281 -0.00234 0.01899
Sn2 -0.00135 -0.00100 0.00464
Sn3 0.00334 -0.00596 -0.00154
Sn4 -0.00063 -0.00048 0.00505
Sn5 0.01796 -0.00134 -0.00916
Sn6 -0.00066 0.00109 0.00294
Sn7 0.00458 -0.00596 -0.02044
Sn8 0.00033 -0.00028 -0.00377
Sn9 -0.00160 -0.00415 0.00971
Sn10 -0.00293 -0.00321 0.00408
Sn11 -0.00042 -0.00012 0.00327
Sn12 0.00342 0.00068 -0.00614
Sn13 0.00060 0.00048 0.00439
Sn14 0.00059 0.00130 -0.00152
Sn15 -0.00399 -0.00070 0.00716

O4 moved by 0.01254 -0.00822 0.00008
O1 -0.00260 0.01003 0.02492
O2 -0.00070 0.00062 -0.00922
O3 -0.00642 0.00178 0.00713
O4 -0.18326 0.10832 -0.04848
O5 -0.00008 0.00042 0.00089
O6 0.00024 0.00207 0.00139
O7 -0.00121 -0.00020 0.00074
O8 0.00012 0.00117 0.00047
O9 0.00110 -0.00182 -0.00056
O10 -0.00286 0.00701 0.01110
O11 -0.00425 0.01252 -0.01063
O12 -0.00310 -0.00039 0.00320
O13 0.00155 -0.00156 -0.00173
O14 0.00025 -0.00050 -0.00202
O15 -0.00248 0.00101 -0.00069
O16 -0.00332 -0.01343 0.00393
O17 0.00019 -0.00067 0.00153
O18 0.00051 -0.00202 0.00117
O19 0.00042 -0.00032 -0.00049
O20 0.00249 -0.00316 0.00252
O21 0.00335 -0.00015 -0.00044
O22 -0.00088 0.00010 0.00290
O23 0.00253 -0.00210 -0.00357
O24 -0.00072 0.00019 -0.00007
O25 -0.00426 -0.00143 -0.00510
O26 0.00008 -0.00017 -0.00140
O27 -0.00418 -0.00188 0.00042
O28 0.00104 -0.00808 0.00088
O29 0.00052 0.00022 0.00246
O30 0.00014 0.00033 -0.00025
O31 -0.00158 0.00013 0.00101
O32 0.00184 0.00164 0.00295
O33 -0.00156 0.00195 -0.00265
O34 0.00115 -0.00852 0.01106
O35 0.02874 -0.02978 -0.02548
O36 -0.00022 0.00017 -0.00056
Cl1 0.01418 0.00208 -0.00389
Cl2 0.01921 -0.00664 -0.00006
Cl3 0.00578 0.00133 -0.00210
V1 0.00412 0.00265 -0.01182
V2 -0.00167 -0.00083 -0.00089
V3 0.02672 -0.02420 0.00712
V4 0.00088 0.00004 -0.00095
V5 -0.00676 0.01056 -0.00293
V6 -0.00334 0.00220 -0.00132
V7 -0.00202 0.00113 0.00175
V8 0.09474 -0.01316 -0.00306
V9 -0.00328 -0.00104 -0.00201
Sn1 0.00428 -0.00267 0.00027
Sn2 -0.00127 -0.00194 0.00205
Sn3 0.00454 -0.00525 -0.00287
Sn4 0.00284 -0.00023 -0.00564
Sn5 0.00383 -0.00511 0.01695
Sn6 -0.00262 0.00116 -0.00052
Sn7 0.00320 -0.00323 -0.00560
Sn8 -0.00017 0.00278 0.00087
Sn9 0.02141 -0.04521 0.03582
Sn10 0.00223 0.00263 -0.00096
Sn11 -0.00422 0.00082 0.00698
Sn12 0.00158 0.00152 -0.00082
Sn13 -0.00112 -0.00047 0.00209
Sn14 0.00246 0.00049 0.00035
Sn15 -0.00812 0.00706 0.00390

O4 moved by -0.01254 0.00822 -0.00008
O1 -0.00012 -0.01244 -0.02506
O2 0.00110 -0.00016 0.00482
O3 0.00127 -0.00187 -0.00697
O4 0.19258 -0.10517 0.04782
O5 0.00058 -0.00043 0.00239
O6 -0.00020 -0.00209 -0.00188
O7 -0.00154 0.00000 0.00012
O8 -0.00171 -0.00118 -0.00140
O9 0.00282 0.00067 -0.00088
O10 -0.00143 -0.00913 -0.00378
O11 0.00818 -0.01165 0.00344
O12 0.00081 0.00038 -0.00310
O13 0.00091 0.00162 -0.00341
O14 -0.00052 0.00050 -0.00199
O15 0.00018 -0.00103 -0.00024
O16 0.00357 0.01325 0.00314
O17 0.00038 -0.00012 0.00064
O18 -0.00082 0.00069 -0.00195
O19 0.00088 0.00032 -0.00235
O20 -0.00223 0.00172 -0.00072
O21 0.00056 0.00132 -0.00099
O22 -0.00343 0.00168 0.00459
O23 0.00105 0.00158 -0.00346
O24 0.00100 -0.00132 -0.00295
O25 0.00169 0.00391 0.00511
O26 0.00030 -0.00030 -0.00302
O27 -0.00104 0.00195 -0.00041
O28 0.00062 0.00749 0.00110
O29 0.00005 0.00058 -0.00027
O30 -0.00045 0.00101 -0.00052
O31 -0.00118 0.00006 -0.00014
O32 -0.00158 -0.00020 -0.00115
O33 0.00217 -0.00199 0.00203
O34 -0.00400 0.00852 -0.01535
O35 -0.02571 0.03050 0.02306
O36 0.00050 0.00096 -0.00247
Cl1 0.00120 -0.00204 -0.00258
Cl2 -0.02458 0.00371 0.00248
Cl3 -0.01187 0.00140 0.00456
V1 -0.00010 -0.00259 0.01282
V2 -0.00006 0.00085 -0.00056
V3 -0.03293 0.02508 0.00081
V4 0.00050 -0.00006 0.00152
V5 0.01360 -0.00916 -0.00269
V6 -0.00018 0.00053 0.00062
V7 -0.00215 -0.00115 0.00486
V8 -0.09570 0.01130 -0.00376
V9 -0.00025 -0.00168 0.00132
Sn1 -0.00046 -0.00058 0.00180
Sn2 -0.00026 -0.00035 -0.00039
Sn3 -0.00070 0.00523 -0.00909
Sn4 -0.00455 0.00029 0.00660
Sn5 -0.00176 0.00287 -0.01426
Sn6 0.00115 0.00111 0.00209
Sn7 0.00085 0.00259 0.00427
Sn8 0.00078 -0.00277 -0.00293
Sn9 -0.02784 0.04346 -0.02311
Sn10 0.00161 0.00063 0.00305
Sn11 0.00552 -0.00078 -0.00771
Sn12 0.00254 -0.00092 -0.00058
Sn13 -0.00055 0.00042 -0.00124
Sn14 -0.00052 0.00167 0.00244
Sn15 0.00151 -0.00868 0.00590

O4 moved by 0.01254 0.00822 0.00008
O1 -0.00352 -0.00987 0.01902
O2 -0.00067 0.00011 -0.00852
O3 -0.00640 -0.00273 0.00792
O4 -0.17496 -0.09392 -0.00677
O5 -0.00012 0.00028 0.00178
O6 0.00117 0.00097 0.00153
O7 -0.00138 -0.00075 0.00112
O8 0.00083 0.00141 0.00088
O9 0.00051 -0.00219 -0.00194
O10 0.00340 0.00679 0.01404
O11 0.03058 0.02811 -0.02478
O12 -0.00299 -0.00065 0.00301
O13 0.00065 -0.00042 -0.00507
O14 0.00008 -0.00006 -0.00105
O15 -0.00257 0.00160 0.00055
O16 -0.00189 0.00873 0.00281
O17 0.00018 -0.00076 -0.00009
O18 0.00030 -0.00211 0.00115
O19 0.00054 -0.00010 -0.00084
O20 0.00163 -0.00251 0.00211
O21 0.00229 0.00130 -0.00029
O22 -0.00079 0.00165 0.00275
O23 0.00265 0.00243 -0.00420
O24 -0.00050 -0.00021 -0.00005
O25 0.00095 0.00888 0.00335
O26 0.00013 0.00030 -0.00219
O27 -0.00387 -0.00116 -0.00054
O28 -0.00182 0.01182 -0.00198
O29 0.00048 0.00062 0.00219
O30 0.00032 0.00124 0.00049
O31 -0.00167 0.00052 0.00160
O32 0.00159 0.00076 0.00298
O33 -0.00230 0.00218 0.00176
O34 -0.00308 -0.00735 0.00639
O35 -0.00143 -0.02107 -0.01462
O36 -0.00021 0.00052 -0.00048
Cl1 0.02660 0.00360 -0.00491
Cl2 0.00580 -0.00456 0.00071
Cl3 0.00706 0.00061 -0.00237
V1 0.00345 0.00371 -0.00636
V2 -0.00190 -0.00041 -0.00141
V3 0.01785 0.01042 0.01470
V4 0.00030 -0.00029 -0.00129
V5 0.00441 0.00340 -0.00048
V6 -0.00253 0.00256 -0.00117
V7 -0.00208 -0.00027 0.00346
V8 0.09812 0.03059 -0.00417
V9 -0.00292 -0.00190 -0.00210
Sn1 0.00373 -0.00176 -0.00008
Sn2 -0.00475 -0.00129 0.00886
Sn3 -0.00839 -0.01442 -0.00572
Sn4 0.00126 0.00135 -0.00495
Sn5 0.00388 0.00238 0.01614
Sn6 -0.00203 0.00091 0.00006
Sn7 0.00264 -0.00251 -0.00945
Sn8 0.00186 0.00099 -0.00229
Sn9 0.01191 0.04160 -0.01155
Sn10 0.00244 0.00211 -0.00062
Sn11 0.00061 0.00087 0.00240
Sn12 0.00151 -0.00007 -0.00123
Sn13 -0.00057 -0.00123 -0.00251
Sn14 0.00046 -0.00172 0.00299
Sn15 -0.00682 -0.00903 0.00936

O4 moved by -0.01254 -0.00822 -0.00008
O1 0.00076 0.00707 -0.01938
O2 0.00108 0.00036 0.00413
O3 0.00129 0.00267 -0.00784
O4 0.18465 0.09392 0.00790
O5 0.00063 -0.00028 0.00148
O6 -0.00114 -0.00100 -0.00204
O7 -0.00136 0.00055 -0.00025
O8 -0.00241 -0.00144 -0.00182
O9 0.00343 0.00104 0.00050
O10 -0.00784 -0.00883 -0.00680
O11 -0.02758 -0.02811 0.01840
O12 0.00070 0.00065 -0.00294
O13 0.00183 0.00047 -0.00008
O14 -0.00035 0.00007 -0.00293
O15 0.00028 -0.00162 -0.00147
O16 0.00228 -0.00862 0.00430
O17 0.00039 -0.00003 0.00229
O18 -0.00061 0.00078 -0.00194
O19 0.00076 0.00010 -0.00200
O20 -0.00139 0.00106 -0.00031
O21 0.00162 -0.00012 -0.00114
O22 -0.00348 0.00005 0.00473
O23 0.00094 -0.00297 -0.00282
O24 0.00079 -0.00092 -0.00298
O25 -0.00351 -0.00637 -0.00339
O26 0.00027 -0.00075 -0.00225
O27 -0.00134 0.00125 0.00053
O28 0.00329 -0.01227 0.00389
O29 0.00009 0.00017 -0.00001
O30 -0.00063 0.00010 -0.00127
O31 -0.00107 -0.00033 -0.00074
O32 -0.00134 0.00069 -0.00120
O33 0.00284 -0.00220 -0.00233
O34 0.00037 0.00739 -0.01074
O35 0.00515 0.02105 0.01146
O36 0.00050 0.00062 -0.00256
Cl1 -0.01084 -0.00348 -0.00155
Cl2 -0.01183 0.00179 0.00173
Cl3 -0.01328 0.00215 0.00485
V1 0.00060 -0.00368 0.00736
V2 0.00017 0.00043 -0.00004
V3 -0.02402 -0.00910 -0.00624
V4 0.00108 0.00028 0.00186
V5 0.00271 -0.00188 -0.00514
V6 -0.00099 0.00016 0.00047
V7 -0.00210 0.00026 0.00318
V8 -0.09920 -0.03173 -0.00239
V9 -0.00060 -0.00083 0.00142
Sn1 0.00008 -0.00149 0.00216
Sn2 0.00327 -0.00102 -0.00737
Sn3 0.01202 0.01457 -0.00606
Sn4 -0.00301 -0.00129 0.00596
Sn5 -0.00186 -0.00440 -0.01351
Sn6 0.00057 0.00140 0.00151
Sn7 0.00141 0.00190 0.00817
Sn8 -0.00127 -0.00102 0.00019
Sn9 -0.01808 -0.04044 0.02192
Sn10 0.00139 0.00115 0.00273
Sn11 0.00068 -0.00089 -0.00302
Sn12 0.00262 0.00066 -0.00018
Sn13 -0.00110 0.00117 0.00335
Sn14 0.00149 0.00383 -0.00018
Sn15 0.00024 0.00732 0.00046

O4 moved by -0.00532 0.00000 0.01402
O1 0.01138 -0.00070 0.03469
O2 0.00056 0.00003 0.00889
O3 0.00159 -0.00065 0.01814
O4 0.04801 0.03272 -0.14751
O5 0.00014 -0.00097 0.00311
O6 0.00181 0.00178 0.00325
O7 -0.00273 0.00002 0.00239
O8 -0.00201 -0.00064 -0.00038
O9 -0.00149 -0.00267 0.00071
O10 0.00106 -0.00416 -0.00490
O11 -0.02267 -0.02044 -0.00007
O12 -0.00142 -0.00169 0.00250
O13 0.00133 -0.00080 -0.00151
O14 0.00002 0.00046 -0.00270
O15 -0.00116 0.00013 -0.00110
O16 0.00072 0.00298 0.00071
O17 0.00039 0.00039 0.00179
O18 0.00089 -0.00266 0.00224
O19 -0.00022 0.00006 0.00016
O20 -0.00023 -0.00131 0.00183
O21 -0.00042 0.00138 -0.00030
O22 -0.00307 0.00080 0.00184
O23 0.00086 -0.00064 -0.00249
O24 0.00020 0.00106 0.00028
O25 0.00228 0.01131 0.00496
O26 -0.00006 -0.00097 -0.00336
O27 -0.00392 -0.00109 -0.00095
O28 -0.00042 0.00121 -0.00496
O29 0.00043 0.00033 0.00003
O30 0.00065 0.00121 0.00119
O31 -0.00177 0.00073 0.00164
O32 0.00193 0.00117 0.00158
O33 -0.00434 0.00194 0.00289
O34 0.00047 -0.00422 -0.00231
O35 -0.01961 0.02183 0.00672
O36 0.00010 0.00042 -0.00103
Cl1 0.00598 -0.00108 -0.00410
Cl2 -0.00611 -0.00039 -0.00010
Cl3 -0.00280 0.00129 0.00174
V1 -0.00193 0.00622 -0.00224
V2 0.00059 0.00103 -0.00234
V3 -0.00855 0.00557 0.04027
V4 -0.00072 -0.00057 -0.00104
V5 0.00570 -0.00090 0.00408
V6 -0.00068 -0.00017 -0.00199
V7 -0.00113 0.00128 0.00063
V8 -0.03165 -0.00155 0.01523
V9 -0.00155 -0.00156 -0.00125
Sn1 -0.00037 -0.00167 -0.00278
Sn2 0.00323 -0.00144 -0.00360
Sn3 0.00042 0.00393 -0.00069
Sn4 0.00407 0.00171 -0.01170
Sn5 0.01311 -0.00119 -0.02012
Sn6 0.00033 0.00123 0.00018
Sn7 -0.00183 -0.00494 0.00038
Sn8 0.00011 -0.00232 -0.00009
Sn9 0.00294 -0.04323 0.06221
Sn10 0.00111 0.00242 -0.00044
Sn11 0.00747 0.00011 -0.00686
Sn12 0.00339 0.00094 0.00007
Sn13 0.00038 -0.00229 -0.00445
Sn14 0.00136 0.00342 0.00362
Sn15 -0.00216 -0.00422 0.00745

O4 moved by 0.00532 0.00000 -0.01402
O1 -0.01346 -0.00184 -0.03415
O2 -0.00015 0.00042 -0.01347
O3 -0.00696 0.00061 -0.01861
O4 -0.04797 -0.03163 0.14696
O5 0.00038 0.00098 0.00016
O6 -0.00177 -0.00177 -0.00372
O7 0.00000 -0.00022 -0.00154
O8 0.00045 0.00065 -0.00052
O9 0.00543 0.00150 -0.00217
O10 -0.00530 0.00251 0.01249
O11 0.02601 0.02052 -0.00705
O12 -0.00088 0.00171 -0.00241
O13 0.00115 0.00084 -0.00374
O14 -0.00029 -0.00047 -0.00126
O15 -0.00118 -0.00013 0.00022
O16 -0.00036 -0.00287 0.00641
O17 0.00018 -0.00119 0.00039
O18 -0.00120 0.00129 -0.00302
O19 0.00153 -0.00006 -0.00299
O20 0.00050 -0.00012 -0.00001
O21 0.00436 -0.00020 -0.00113
O22 -0.00118 0.00093 0.00569
O23 0.00276 0.00015 -0.00459
O24 0.00008 -0.00222 -0.00330
O25 -0.00478 -0.00858 -0.00499
O26 0.00048 0.00054 -0.00107
O27 -0.00129 0.00117 0.00096
O28 0.00190 -0.00178 0.00684
O29 0.00014 0.00047 0.00217
O30 -0.00096 0.00015 -0.00197
O31 -0.00096 -0.00053 -0.00078
O32 -0.00169 0.00026 0.00025
O33 0.00493 -0.00194 -0.00352
O34 -0.00328 0.00418 -0.00196
O35 0.02283 -0.02160 -0.01027
O36 0.00018 0.00072 -0.00197
Cl1 0.00934 0.00106 -0.00241
Cl2 0.00014 -0.00236 0.00251
Cl3 -0.00291 0.00145 0.00060
V1 0.00607 -0.00629 0.00313
V2 -0.00240 -0.00105 0.00089
V3 0.00287 -0.00370 -0.03105
V4 0.00210 0.00057 0.00159
V5 0.00135 0.00250 -0.00962
V6 -0.00286 0.00291 0.00129
V7 -0.00306 -0.00129 0.00604
V8 0.03866 0.00015 -0.02126
V9 -0.00199 -0.00117 0.00054
Sn1 0.00421 -0.00158 0.00488
Sn2 -0.00475 -0.00085 0.00523
Sn3 0.00332 -0.00403 -0.01101
Sn4 -0.00570 -0.00164 0.01258
Sn5 -0.01128 -0.00093 0.02309
Sn6 -0.00184 0.00106 0.00142
Sn7 0.00600 0.00442 -0.00191
Sn8 0.00053 0.00234 -0.00207
Sn9 -0.00857 0.04223 -0.05101
Sn10 0.00272 0.00083 0.00252
Sn11 -0.00619 -0.00012 0.00632
Sn12 0.00072 -0.00039 -0.00156
Sn13 -0.00204 0.00222 0.00532
Sn14 0.00057 -0.00132 -0.00091
Sn15 -0.00460 0.00251 0.00256

O5 moved by 0.01254 -0.00822 0.00008
O1 -0.00037 -0.00289 0.00150
O2 -0.00103 -0.00768 0.01547
O3 -0.00446 0.00227 -0.00181
O4 0.00017 0.00032 0.00113
O5 -0.17521 0.11428 0.00992
O6 0.00176 -0.00030 -0.00045
O7 0.01659 -0.01804 0.00025
O8 0.01022 0.00246 0.01227
O9 0.00616 -0.00240 -0.00027
O10 -0.00176 0.00044 0.00492
O11 0.00245 -0.00006 -0.00390
O12 0.02388 0.00594 -0.03170
O13 0.00123 0.00029 -0.00122
O14 -0.00065 -0.00210 -0.00193
O15 0.00113 -0.00047 0.00015
O16 0.00032 -0.00028 0.00395
O17 -0.00235 -0.01273 0.00071
O18 0.02218 -0.01283 0.00873
O19 0.00317 -0.00093 -0.00296
O20 0.00369 -0.00419 0.00277
O21 0.00322 0.00225 -0.00007
O22 -0.00172 -0.00034 0.00497
O23 0.00174 -0.00059 -0.00294
O24 -0.00024 0.00184 -0.00149
O25 -0.00083 0.00246 0.00031
O26 -0.01217 0.00115 -0.01201
O27 -0.00319 -0.00167 -0.00175
O28 0.00063 -0.00019 0.00017
O29 -0.00232 -0.01136 0.00174
O30 0.00611 0.00912 0.00217
O31 0.00273 0.00896 -0.00037
O32 0.00128 0.00333 0.00032
O33 0.00342 0.00065 -0.00718
O34 -0.00067 0.00009 -0.00721
O35 0.00153 0.00033 -0.00232
O36 0.00316 -0.00237 -0.00341
Cl1 0.00772 0.00003 -0.00310
Cl2 -0.00276 -0.00135 0.00148
Cl3 -0.00329 0.00134 0.00049
V1 -0.00536 0.00109 0.01618
V2 0.03258 -0.01654 0.01421
V3 -0.00416 0.00011 0.00547
V4 0.00054 0.00366 0.00031
V5 0.00350 0.00197 -0.00201
V6 -0.00277 0.01220 -0.00526
V7 -0.01018 -0.00471 0.00043
V8 0.00373 -0.00230 -0.00173
V9 0.00117 -0.00414 -0.00017
Sn1 0.02650 -0.01284 -0.00298
Sn2 -0.00188 0.00060 0.00350
Sn3 0.00173 0.00042 -0.00647
Sn4 -0.01337 0.01003 0.00533
Sn5 0.00373 -0.00165 -0.00298
Sn6 -0.00021 0.00227 -0.00250
Sn7 -0.00050 -0.00624 -0.00182
Sn8 -0.00027 0.00052 -0.00132
Sn9 -0.00394 0.00099 0.00393
Sn10 0.06100 -0.05551 -0.02564
Sn11 0.00661 -0.00463 0.00748
Sn12 -0.00304 0.00587 -0.00188
Sn13 -0.00553 -0.00557 0.00215
Sn14 0.00165 0.00068 0.00398
Sn15 -0.00297 -0.00108 0.00446

O5 moved by -0.01254 0.00822 -0.00008
O1 -0.00219 0.00030 -0.00154
O2 0.00144 0.00826 -0.02006
O3 -0.00070 -0.00237 0.00184
O4 0.00138 0.00020 0.00072
O5 0.17786 -0.12180 -0.01291
O6 -0.00169 0.00044 -0.00005
O7 -0.01869 0.01709 0.00052
O8 -0.01176 -0.00255 -0.01298
O9 -0.00236 0.00117 -0.00123
O10 -0.00251 -0.00216 0.00265
O11 0.00113 0.00058 -0.00311
O12 -0.02653 -0.00633 0.03232
O13 0.00127 -0.00031 -0.00395
O14 0.00037 0.00210 -0.00203
O15 -0.00343 0.00048 -0.00103
O16 0.00001 0.00028 0.00314
O17 0.00273 0.01185 0.00156
O18 -0.02309 0.01171 -0.00983
O19 -0.00187 0.00089 0.00016
O20 -0.00343 0.00274 -0.00091
O21 0.00069 -0.00114 -0.00134
O22 -0.00256 0.00207 0.00260
O23 0.00185 0.00007 -0.00407
O24 0.00042 -0.00279 -0.00146
O25 -0.00172 0.00016 -0.00030
O26 0.01257 -0.00149 0.00756
O27 -0.00200 0.00176 0.00177
O28 0.00091 -0.00034 0.00169
O29 0.00311 0.01226 0.00033
O30 -0.00625 -0.00780 -0.00287
O31 -0.00559 -0.00908 0.00128
O32 -0.00104 -0.00193 0.00149
O33 -0.00280 -0.00059 0.00648
O34 -0.00213 -0.00010 0.00290
O35 0.00181 -0.00033 -0.00090
O36 -0.00271 0.00360 0.00032
Cl1 0.00767 -0.00003 -0.00341
Cl2 -0.00314 -0.00141 0.00092
Cl3 -0.00261 0.00142 0.00192
V1 0.00945 -0.00108 -0.01530
V2 -0.03246 0.01731 -0.01349
V3 -0.00197 -0.00013 0.00202
V4 0.00078 -0.00388 0.00023
V5 0.00354 -0.00041 -0.00362
V6 -0.00053 -0.00934 0.00442
V7 0.00607 0.00496 0.00623
V8 0.00330 0.00074 -0.00390
V9 -0.00486 0.00150 -0.00049
Sn1 -0.02237 0.01006 0.00492
Sn2 0.00047 -0.00292 -0.00195
Sn3 0.00207 -0.00042 -0.00525
Sn4 0.01171 -0.01009 -0.00422
Sn5 -0.00189 -0.00048 0.00589
Sn6 -0.00129 0.00003 0.00415
Sn7 0.00464 0.00568 0.00035
Sn8 0.00086 -0.00052 -0.00080
Sn9 -0.00277 0.00068 0.00599
Sn10 -0.06159 0.06578 0.03165
Sn11 -0.00519 0.00465 -0.00817
Sn12 0.00713 -0.00529 0.00034
Sn13 0.00398 0.00539 -0.00135
Sn14 0.00025 0.00145 -0.00124
Sn15 -0.00374 -0.00058 0.00543

O5 moved by -0.00532 0.00000 0.01402
O1 -0.00190 -0.00029 -0.00121
O2 0.00943 -0.01756 0.02167
O3 0.00013 -0.00216 0.00389
O4 0.00058 0.00105 0.00238
O5 0.09061 0.00000 -0.15084
O6 -0.00128 0.00000 -0.00167
O7 -0.00330 0.00227 -0.00561
O8 0.00206 0.00000 0.00437
O9 0.00144 0.00051 -0.00189
O10 -0.00254 -0.00095 0.00524
O11 0.00227 0.00081 -0.00413
O12 -0.03797 0.00000 0.03367
O13 0.00233 0.00000 -0.00448
O14 -0.00074 0.00000 0.00121
O15 0.00200 0.00000 0.00132
O16 0.00087 0.00000 0.00347
O17 0.00160 0.00082 -0.00198
O18 -0.00034 -0.00068 -0.00446
O19 0.00080 0.00000 -0.00360
O20 -0.00124 0.00046 0.00226
O21 0.00144 -0.00051 -0.00189
O22 -0.00254 0.00095 0.00524
O23 0.00227 -0.00081 -0.00413
O24 -0.00035 -0.00323 -0.00114
O25 -0.00190 0.00029 -0.00121
O26 0.00943 0.01756 0.02167
O27 0.00013 0.00216 0.00389
O28 0.00058 -0.00105 0.00238
O29 0.00160 -0.00082 -0.00198
O30 -0.00034 0.00068 -0.00446
O31 -0.00330 -0.00227 -0.00561
O32 -0.00124 -0.00046 0.00226
O33 -0.00301 0.00000 0.00369
O34 -0.00309 0.00000 0.00739
O35 -0.00792 0.00000 0.01134
O36 -0.00035 0.00323 -0.00114
Cl1 0.00733 0.00000 -0.00309
Cl2 -0.00186 -0.00201 0.00336
Cl3 -0.00186 0.00201 0.00336
V1 0.00991 0.00000 -0.02310
V2 0.00093 0.00000 0.02718
V3 0.00066 0.00000 0.00338
V4 -0.00054 0.00000 0.00156
V5 0.00331 0.00236 -0.00728
V6 -0.00241 0.00259 0.00357
V7 -0.00183 0.00000 0.00795
V8 0.00331 -0.00236 -0.00728
V9 -0.00241 -0.00259 0.00357
Sn1 -0.03748 -0.03746 0.04297
Sn2 -0.00076 -0.00382 0.00349
Sn3 0.00163 0.00000 -0.00709
Sn4 0.00269 -0.00381 0.00335
Sn5 -0.00005 -0.00111 -0.00950
Sn6 -0.00076 0.00382 0.00349
Sn7 0.00077 0.00076 -0.00414
Sn8 -0.00128 0.00000 -0.00446
Sn9 -0.00475 0.00058 0.00611
Sn10 -0.03748 0.03746 0.04297
Sn11 0.00804 0.00000 -0.02211
Sn12 0.00077 -0.00076 -0.00414
Sn13 0.00269 0.00381 0.00335
Sn14 -0.00005 0.00111 -0.00950
Sn15 -0.00475 -0.00058 0.00611

O5 moved by 0.00532 0.00000 -0.01402
O1 -0.00064 -0.00235 0.00129
O2 -0.00888 0.01779 -0.02599
O3 -0.00536 0.00207 -0.00390
O4 0.00100 -0.00055 -0.00049
O5 -0.08673 0.00000 0.15250
O6 0.00134 0.00000 0.00125
O7 0.00048 -0.00244 0.00659
O8 -0.00372 0.00000 -0.00543
O9 0.00254 -0.00169 0.00052
O10 -0.00176 -0.00086 0.00222
O11 0.00132 -0.00029 -0.00293
O12 0.03476 0.00000 -0.03302
O13 0.00016 0.00000 -0.00061
O14 0.00048 0.00000 -0.00526
O15 -0.00438 0.00000 -0.00228
O16 -0.00053 0.00000 0.00363
O17 -0.00105 -0.00151 0.00424
O18 0.00017 -0.00075 0.00379
O19 0.00050 0.00000 0.00075
O20 0.00147 -0.00188 -0.00048
O21 0.00254 0.00169 0.00052
O22 -0.00176 0.00086 0.00222
O23 0.00132 0.00029 -0.00293
O24 0.00066 0.00214 -0.00193
O25 -0.00064 0.00235 0.00129
O26 -0.00888 -0.01779 -0.02599
O27 -0.00536 -0.00207 -0.00390
O28 0.00100 0.00055 -0.00049
O29 -0.00105 0.00151 0.00424
O30 0.00017 0.00075 0.00379
O31 0.00048 0.00244 0.00659
O32 0.00147 0.00188 -0.00048
O33 0.00373 0.00000 -0.00446
O34 0.00030 0.00000 -0.01160
O35 0.01153 0.00000 -0.01469
O36 0.00066 -0.00214 -0.00193
Cl1 0.00806 0.00000 -0.00342
Cl2 -0.00408 -0.00074 -0.00099
Cl3 -0.00408 0.00074 -0.00099
V1 -0.00579 0.00000 0.02399
V2 -0.00201 0.00000 -0.02855
V3 -0.00686 0.00000 0.00405
V4 0.00190 0.00000 -0.00099
V5 0.00370 -0.00091 0.00166
V6 -0.00109 0.00008 -0.00421
V7 -0.00245 0.00000 -0.00142
V8 0.00370 0.00091 0.00166
V9 -0.00109 -0.00008 -0.00421
Sn1 0.03946 0.03124 -0.04033
Sn2 -0.00075 0.00152 -0.00207
Sn3 0.00216 0.00000 -0.00463
Sn4 -0.00443 0.00398 -0.00268
Sn5 0.00198 -0.00101 0.01239
Sn6 -0.00075 -0.00152 -0.00207
Sn7 0.00336 -0.00129 0.00280
Sn8 0.00191 0.00000 0.00244
Sn9 -0.00193 0.00113 0.00372
Sn10 0.03946 -0.03124 -0.04033
Sn11 -0.00671 0.00000 0.02133
Sn12 0.00336 0.00129 0.00280
Sn13 -0.00443 -0.00398 -0.00268
Sn14 0.00198 0.00101 0.01239
Sn15 -0.00193 -0.00113 0.00372

O6 moved by 0.01254 -0.00822 0.00008
O1 -0.00550 0.00009 -0.00381
O2 0.00079 0.00113 -0.00155
O3 -0.00270 -0.00033 0.00015
O4 0.00048 0.00153 0.00141
O5 0.00200 -0.00038 0.00111
O6 -0.19212 0.12812 -0.09754
O7 0.00109 0.01024 -0.00301
O8 -0.00245 0.00169 -0.00190
O9 0.00377 0.00055 -0.00042
O10 -0.00239 -0.00061 0.00429
O11 0.00264 0.00077 -0.00472
O12 -0.00112 -0.00199 -0.00010
O13 0.00184 -0.00206 -0.00279
O14 0.01331 0.00207 0.00680
O15 -0.00169 0.00149 0.00081
O16 0.00027 -0.00015 0.00439
O17 0.00740 0.01044 -0.00201
O18 -0.00395 -0.01263 -0.00203
O19 0.00181 -0.00124 -0.00255
O20 0.00027 -0.00123 0.00152
O21 0.00728 -0.00536 0.00053
O22 -0.00232 0.00073 0.00472
O23 0.00399 -0.00129 -0.00491
O24 -0.00533 -0.00047 -0.00563
O25 -0.00014 -0.00558 0.01408
O26 0.00414 -0.00239 -0.00294
O27 -0.00214 -0.00179 0.00191
O28 0.00246 -0.00044 0.00422
O29 0.01581 -0.00813 0.00609
O30 -0.00205 -0.00949 -0.00250
O31 0.01810 -0.01203 -0.01448
O32 0.00024 -0.00019 0.00038
O33 0.03604 0.00568 0.02112
O34 -0.00171 -0.00026 -0.00035
O35 0.00395 0.00023 0.00171
O36 -0.00511 -0.01010 0.01259
Cl1 0.00678 -0.00001 -0.00318
Cl2 -0.00280 -0.00148 0.00163
Cl3 -0.00394 0.00124 0.00226
V1 0.00265 0.00167 -0.00101
V2 -0.00615 -0.00781 0.00496
V3 -0.00098 -0.00524 -0.00301
V4 0.03502 -0.01887 0.03345
V5 0.00235 0.00204 -0.00445
V6 -0.00724 -0.00412 0.00075
V7 -0.00228 0.00769 0.00546
V8 0.00388 -0.00205 -0.00411
V9 -0.01142 0.01006 0.00119
Sn1 0.00759 -0.00518 0.00355
Sn2 -0.00231 -0.00460 0.00538
Sn3 0.00229 0.00018 -0.00616
Sn4 0.02707 -0.00884 0.00835
Sn5 0.00124 -0.00118 0.00076
Sn6 -0.00799 0.00463 0.00684
Sn7 0.00324 -0.00090 0.00024
Sn8 0.00066 -0.00020 -0.00515
Sn9 -0.00393 0.00136 0.00467
Sn10 -0.00313 0.01356 -0.00186
Sn11 -0.01107 0.00085 -0.00186
Sn12 0.00705 -0.00067 -0.00679
Sn13 0.07172 -0.07519 0.02222
Sn14 0.00052 0.00122 0.00054
Sn15 -0.00581 0.00522 0.00071

O6 moved by -0.01254 0.00822 -0.00008
O1 0.00300 -0.00256 0.00409
O2 -0.00038 -0.00071 -0.00290
O3 -0.00253 0.00023 -0.00016
O4 0.00112 -0.00100 0.00049
O5 -0.00147 0.00038 0.00215
O6 0.19723 -0.13851 0.09773
O7 -0.00364 -0.01037 0.00372
O8 0.00086 -0.00168 0.00100
O9 0.00015 -0.00166 -0.00101
O10 -0.00190 -0.00116 0.00326
O11 0.00098 -0.00023 -0.00231
O12 -0.00118 0.00197 0.00021
O13 0.00065 0.00209 -0.00238
O14 -0.01347 -0.00201 -0.01074
O15 -0.00066 -0.00146 -0.00172
O16 0.00006 0.00015 0.00270
O17 -0.00677 -0.01105 0.00409
O18 0.00357 0.01127 0.00121
O19 -0.00049 0.00127 -0.00028
O20 -0.00002 -0.00020 0.00029
O21 -0.00333 0.00648 -0.00195
O22 -0.00197 0.00104 0.00283
O23 -0.00039 0.00076 -0.00214
O24 0.00570 -0.00092 0.00249
O25 -0.00235 0.00820 -0.01431
O26 -0.00374 0.00192 -0.00148
O27 -0.00309 0.00185 -0.00188
O28 -0.00089 -0.00011 -0.00236
O29 -0.01491 0.00879 -0.00365
O30 0.00182 0.01102 0.00178
O31 -0.02125 0.01245 0.01570
O32 0.00007 0.00162 0.00148
O33 -0.03614 -0.00600 -0.02222
O34 -0.00110 0.00026 -0.00396
O35 -0.00049 -0.00023 -0.00498
O36 0.00514 0.01108 -0.01553
Cl1 0.00861 0.00001 -0.00333
Cl2 -0.00315 -0.00128 0.00078
Cl3 -0.00198 0.00153 0.00014
V1 0.00142 -0.00166 0.00197
V2 0.00430 0.00795 -0.00642
V3 -0.00521 0.00533 0.01043
V4 -0.03217 0.01935 -0.03041
V5 0.00468 -0.00054 -0.00120
V6 0.00364 0.00671 -0.00145
V7 -0.00191 -0.00776 0.00118
V8 0.00311 0.00056 -0.00154
V9 0.00787 -0.01287 -0.00195
Sn1 -0.00370 0.00199 -0.00155
Sn2 0.00083 0.00232 -0.00376
Sn3 0.00151 -0.00019 -0.00558
Sn4 -0.02826 0.00935 -0.00738
Sn5 0.00069 -0.00094 0.00204
Sn6 0.00648 -0.00233 -0.00520
Sn7 0.00081 0.00032 -0.00163
Sn8 -0.00004 0.00018 0.00304
Sn9 -0.00279 0.00023 0.00515
Sn10 0.00698 -0.01021 0.00397
Sn11 0.01240 -0.00087 0.00126
Sn12 -0.00289 0.00123 0.00530
Sn13 -0.07992 0.08465 -0.02451
Sn14 0.00140 0.00091 0.00225
Sn15 -0.00089 -0.00692 0.00916

O6 moved by -0.00532 0.00000 0.01402
O1 0.00412 0.00957 0.01200
O2 0.00025 0.00072 0.00087
O3 -0.00113 0.00120 0.00285
O4 0.00238 0.00006 0.00438
O5 -0.00068 0.00000 0.00031
O6 -0.02702 0.00000 -0.11890
O7 -0.00907 -0.00727 0.00162
O8 -0.00149 0.00000 0.00190
O9 0.00102 -0.00047 -0.00333
O10 -0.00251 -0.00076 0.00597
O11 0.00225 0.00028 -0.00274
O12 -0.00172 0.00000 0.00047
O13 0.00150 0.00000 -0.00437
O14 0.00691 0.00000 0.00722
O15 0.00033 0.00000 0.00253
O16 0.00019 0.00000 0.00456
O17 0.00088 0.00079 -0.00400
O18 -0.00106 -0.00012 -0.00398
O19 0.00239 0.00000 -0.00447
O20 0.00065 -0.00183 0.00273
O21 0.00102 0.00047 -0.00333
O22 -0.00251 0.00076 0.00597
O23 0.00225 -0.00028 -0.00274
O24 0.00315 0.01297 0.01174
O25 0.00412 -0.00957 0.01200
O26 0.00025 -0.00072 0.00087
O27 -0.00113 -0.00120 0.00285
O28 0.00238 -0.00006 0.00438
O29 0.00088 -0.00079 -0.00400
O30 -0.00106 0.00012 -0.00398
O31 -0.00907 0.00727 0.00162
O32 0.00065 0.00183 0.00273
O33 0.01400 0.00000 -0.00110
O34 -0.00200 0.00000 0.00132
O35 0.00356 0.00000 -0.00171
O36 0.00315 -0.01297 0.01174
Cl1 0.00667 0.00000 -0.00288
Cl2 -0.00395 -0.00120 0.00189
Cl3 -0.00395 0.00120 0.00189
V1 0.00210 0.00000 -0.00379
V2 0.00457 0.00000 -0.00283
V3 -0.00706 0.00000 -0.00195
V4 0.01895 0.00000 0.04473
V5 0.00258 0.00056 -0.00502
V6 -0.00168 0.00333 -0.00049
V7 -0.00262 0.00000 0.00852
V8 0.00258 -0.00056 -0.00502
V9 -0.00168 -0.00333 -0.00049
Sn1 0.00004 -0.00698 0.00517
Sn2 0.00152 0.00234 0.00365
Sn3 0.00268 0.00000 -0.00871
Sn4 -0.00899 -0.00520 0.01867
Sn5 0.00010 -0.00121 -0.00256
Sn6 0.00152 -0.00234 0.00365
Sn7 0.00468 -0.00164 -0.00916
Sn8 -0.00062 0.00000 -0.00683
Sn9 -0.00449 -0.00363 0.00216
Sn10 0.00004 0.00698 0.00517
Sn11 -0.00209 0.00000 0.00116
Sn12 0.00468 0.00164 -0.00916
Sn13 -0.00899 0.00520 0.01867
Sn14 0.00010 0.00121 -0.00256
Sn15 -0.00449 0.00363 0.00216

O6 moved by 0.00532 0.00000 -0.01402
O1 -0.00676 -0.01235 -0.01211
O2 0.00015 -0.00025 -0.00529
O3 -0.00409 -0.00126 -0.00283
O4 -0.00081 0.00045 -0.00248
O5 0.00119 0.00000 0.00294
O6 0.02435 0.00000 0.11700
O7 0.00621 0.00699 -0.00075
O8 -0.00009 0.00000 -0.00281
O9 0.00293 -0.00067 0.00193
O10 -0.00178 -0.00104 0.00152
O11 0.00132 0.00026 -0.00432
O12 -0.00059 0.00000 -0.00037
O13 0.00099 0.00000 -0.00076
O14 -0.00714 0.00000 -0.01114
O15 -0.00265 0.00000 -0.00343
O16 0.00014 0.00000 0.00254
O17 -0.00033 -0.00158 0.00615
O18 0.00076 -0.00124 0.00320
O19 -0.00109 0.00000 0.00162
O20 -0.00039 0.00037 -0.00092
O21 0.00293 0.00067 0.00193
O22 -0.00178 0.00104 0.00152
O23 0.00132 -0.00026 -0.00432
O24 -0.00276 -0.01385 -0.01455
O25 -0.00676 0.01235 -0.01211
O26 0.00015 0.00025 -0.00529
O27 -0.00409 0.00126 -0.00283
O28 -0.00081 -0.00045 -0.00248
O29 -0.00033 0.00158 0.00615
O30 0.00076 0.00124 0.00320
O31 0.00621 -0.00699 -0.00075
O32 -0.00039 -0.00037 -0.00092
O33 -0.01331 0.00000 0.00065
O34 -0.00079 0.00000 -0.00554
O35 -0.00003 0.00000 -0.00149
O36 -0.00276 0.01385 -0.01455
Cl1 0.00871 0.00000 -0.00361
Cl2 -0.00196 -0.00156 0.00051
Cl3 -0.00196 0.00156 0.00051
V1 0.00200 0.00000 0.00473
V2 -0.00629 0.00000 0.00138
V3 0.00092 0.00000 0.00934
V4 -0.01592 0.00000 -0.04334
V5 0.00443 0.00093 -0.00064
V6 -0.00185 -0.00060 -0.00021
V7 -0.00158 0.00000 -0.00192
V8 0.00443 -0.00093 -0.00064
V9 -0.00185 0.00060 -0.00021
Sn1 0.00378 0.00370 -0.00304
Sn2 -0.00302 -0.00465 -0.00208
Sn3 0.00111 0.00000 -0.00305
Sn4 0.00787 0.00581 -0.01768
Sn5 0.00182 -0.00091 0.00535
Sn6 -0.00302 0.00465 -0.00208
Sn7 -0.00054 0.00104 0.00772
Sn8 0.00121 0.00000 0.00473
Sn9 -0.00221 0.00531 0.00770
Sn10 0.00378 -0.00370 -0.00304
Sn11 0.00331 0.00000 -0.00179
Sn12 -0.00054 -0.00104 0.00772
Sn13 0.00787 -0.00581 -0.01768
Sn14 0.00182 0.00091 0.00535
Sn15 -0.00221 -0.00531 0.00770

O7 moved by 0.01254 -0.00822 0.00008
O1 -0.00111 0.00024 -0.00278
O2 0.02286 0.02080 -0.02833
O3 -0.00042 -0.00108 -0.00057
O4 0.00108 0.00043 -0.00032
O5 0.01983 -0.01461 0.00557
O6 0.00361 0.01246 -0.00154
O7 -0.14950 0.09936 0.11959
O8 -0.00957 -0.00712 -0.00878
O9 -0.00653 -0.01116 -0.01433
O10 -0.00214 -0.00079 0.00238
O11 0.00071 0.00045 -0.00482
O12 0.00259 -0.00507 -0.00095
O13 0.00179 -0.00208 -0.00470
O14 -0.00254 -0.00108 0.00168
O15 -0.00324 0.00256 -0.00029
O16 -0.00008 0.00007 0.00300
O17 0.00169 0.00686 0.00385
O18 0.01513 -0.01660 -0.00601
O19 -0.00149 -0.00753 -0.00021
O20 0.00125 -0.00802 0.01313
O21 0.00133 -0.00524 0.00102
O22 -0.00253 0.00178 0.00357
O23 0.00157 -0.00045 -0.00340
O24 -0.00327 0.00450 0.00074
O25 -0.00183 0.00123 -0.00028
O26 0.00203 -0.00189 -0.00276
O27 -0.00168 -0.00109 0.00074
O28 0.00061 -0.00041 0.00088
O29 0.00623 -0.00228 -0.00052
O30 0.00086 -0.00253 0.00164
O31 -0.02072 -0.03994 0.01640
O32 -0.00107 -0.00296 -0.00174
O33 -0.00409 0.00242 0.00592
O34 -0.00118 -0.00116 -0.00176
O35 0.00115 0.00010 -0.00076
O36 0.01877 0.00685 0.00526
Cl1 0.00763 -0.00003 -0.00361
Cl2 -0.00269 -0.00137 0.00088
Cl3 -0.00256 0.00138 0.00123
V1 -0.00097 0.00725 -0.00040
V2 0.04754 -0.01884 -0.03477
V3 -0.00177 -0.00092 0.00384
V4 -0.00383 -0.01000 0.00037
V5 0.00354 0.00081 -0.00319
V6 0.02780 -0.01769 -0.01469
V7 -0.00020 0.01617 0.00744
V8 0.00335 -0.00090 -0.00249
V9 -0.01105 0.01338 0.00648
Sn1 -0.01237 -0.00450 -0.00319
Sn2 0.00559 -0.00254 -0.00025
Sn3 0.00243 0.00007 -0.00498
Sn4 0.04713 -0.01581 -0.05462
Sn5 -0.00110 -0.00105 0.01212
Sn6 -0.00209 0.00157 0.00140
Sn7 0.00527 0.00192 0.00428
Sn8 0.00059 -0.00022 -0.00190
Sn9 -0.00423 0.00046 0.00880
Sn10 -0.01160 0.01075 -0.00074
Sn11 -0.00036 0.00034 -0.00490
Sn12 0.00408 -0.00597 -0.01221
Sn13 0.01224 -0.00310 -0.01175
Sn14 0.00056 0.00158 0.00083
Sn15 -0.00306 0.00026 0.00550

O7 moved by -0.01254 0.00822 -0.00008
O1 -0.00147 -0.00286 0.00278
O2 -0.02272 -0.02109 0.02435
O3 -0.00479 0.00099 0.00057
O4 0.00039 0.00014 0.00209
O5 -0.01931 0.01515 -0.00309
O6 -0.00353 -0.01255 0.00104
O7 0.14713 -0.10372 -0.11839
O8 0.00816 0.00735 0.00794
O9 0.01031 0.01020 0.01306
O10 -0.00212 -0.00084 0.00527
O11 0.00292 0.00002 -0.00210
O12 -0.00499 0.00514 0.00118
O13 0.00066 0.00212 -0.00043
O14 0.00234 0.00131 -0.00573
O15 0.00093 -0.00262 -0.00055
O16 0.00042 -0.00007 0.00407
O17 -0.00084 -0.00757 -0.00161
O18 -0.01518 0.01495 0.00502
O19 0.00269 0.00762 -0.00247
O20 -0.00124 0.00689 -0.01150
O21 0.00256 0.00650 -0.00250
O22 -0.00172 -0.00017 0.00403
O23 0.00204 -0.00001 -0.00356
O24 0.00365 -0.00569 -0.00381
O25 -0.00072 0.00137 0.00021
O26 -0.00159 0.00142 -0.00205
O27 -0.00353 0.00122 -0.00075
O28 0.00086 -0.00016 0.00088
O29 -0.00578 0.00311 0.00275
O30 -0.00112 0.00400 -0.00246
O31 0.01849 0.04131 -0.01607
O32 0.00133 0.00437 0.00365
O33 0.00474 -0.00258 -0.00653
O34 -0.00159 0.00119 -0.00290
O35 0.00215 -0.00010 -0.00272
O36 -0.01833 -0.00566 -0.00812
Cl1 0.00778 0.00004 -0.00290
Cl2 -0.00324 -0.00140 0.00150
Cl3 -0.00338 0.00139 0.00115
V1 0.00514 -0.00746 0.00147
V2 -0.05176 0.02101 0.03674
V3 -0.00433 0.00092 0.00365
V4 0.00509 0.00998 0.00023
V5 0.00354 0.00082 -0.00229
V6 -0.03165 0.02018 0.01430
V7 -0.00376 -0.01633 -0.00083
V8 0.00373 -0.00073 -0.00300
V9 0.00772 -0.01645 -0.00742
Sn1 0.01624 0.00157 0.00556
Sn2 -0.00719 0.00021 0.00165
Sn3 0.00137 -0.00007 -0.00661
Sn4 -0.04745 0.01677 0.05206
Sn5 0.00301 -0.00102 -0.00954
Sn6 0.00064 0.00070 0.00017
Sn7 -0.00103 -0.00249 -0.00598
Sn8 0.00002 0.00022 -0.00016
Sn9 -0.00249 0.00117 0.00105
Sn10 0.01541 -0.00772 0.00285
Sn11 0.00154 -0.00030 0.00452
Sn12 0.00029 0.00664 0.01084
Sn13 -0.01406 0.00309 0.01308
Sn14 0.00132 0.00048 0.00196
Sn15 -0.00370 -0.00190 0.00441

O7 moved by 0.01254 0.00822 0.00008
O1 -0.00113 -0.00279 -0.00226
O2 0.01411 -0.01156 -0.01954
O3 -0.00194 0.00091 -0.00056
O4 0.00062 -0.00013 -0.00029
O5 0.00248 -0.00604 0.00210
O6 0.01855 0.01426 -0.00436
O7 -0.16319 -0.12061 0.12295
O8 -0.00146 0.00564 0.00884
O9 -0.00333 -0.00010 0.00736
O10 -0.00181 -0.00018 0.00473
O11 0.00126 0.00019 -0.00228
O12 -0.00143 -0.00110 0.00125
O13 0.00032 0.00047 -0.00133
O14 0.01102 0.01606 -0.00728
O15 0.00094 0.00057 0.00043
O16 0.00040 0.00017 0.00343
O17 0.02200 0.01119 0.00895
O18 0.00238 -0.01064 -0.00215
O19 -0.00596 0.00769 0.00666
O20 -0.01152 0.00134 -0.00947
O21 0.00185 0.00324 -0.00077
O22 -0.00217 0.00006 0.00374
O23 0.00163 0.00003 -0.00360
O24 0.00299 0.00287 -0.00141
O25 -0.00082 0.00322 -0.00209
O26 -0.00104 -0.00305 -0.00131
O27 -0.00443 -0.00101 -0.00004
O28 0.00039 -0.00001 0.00004
O29 0.00223 0.00064 0.00038
O30 0.00039 0.00331 0.00012
O31 -0.00351 0.01336 0.00211
O32 0.00063 0.00281 0.00171
O33 -0.00572 0.00588 -0.01225
O34 -0.00137 0.00071 -0.00445
O35 0.00025 -0.00028 -0.00321
O36 0.01703 0.00015 0.00630
Cl1 0.00803 0.00002 -0.00335
Cl2 -0.00293 -0.00141 0.00073
Cl3 -0.00273 0.00144 0.00113
V1 0.00463 -0.00543 0.00234
V2 0.02291 0.01360 -0.00931
V3 -0.00407 0.00030 0.00764
V4 -0.01478 -0.00888 -0.00589
V5 0.00409 0.00090 -0.00186
V6 0.04443 0.05990 -0.03424
V7 0.00692 -0.00005 -0.00248
V8 0.00366 -0.00093 -0.00210
V9 0.00114 -0.01078 -0.00406
Sn1 -0.00840 0.00255 0.00095
Sn2 -0.00208 -0.00276 -0.00646
Sn3 0.00155 -0.00014 -0.00636
Sn4 0.04818 0.01425 -0.05754
Sn5 0.00059 -0.00047 0.00661
Sn6 -0.00127 0.00099 0.00218
Sn7 -0.00075 -0.00412 -0.00303
Sn8 -0.00147 -0.00045 0.00333
Sn9 -0.00234 0.00238 0.00531
Sn10 -0.00268 0.00752 -0.00014
Sn11 0.00584 0.00128 0.00011
Sn12 0.00347 0.00761 -0.00895
Sn13 -0.00052 -0.01312 0.00618
Sn14 0.00123 0.00107 0.00112
Sn15 -0.00332 -0.00254 0.00570

O7 moved by -0.01254 -0.00822 -0.00008
O1 -0.00143 0.00016 0.00230
O2 -0.01378 0.01224 0.01528
O3 -0.00325 -0.00099 0.00057
O4 0.00092 0.00068 0.00214
O5 -0.00180 0.00600 0.00118
O6 -0.01819 -0.01395 0.00369
O7 0.16239 0.12763 -0.12307
O8 -0.00024 -0.00578 -0.00974
O9 0.00726 -0.00101 -0.00877
O10 -0.00246 -0.00156 0.00280
O11 0.00235 0.00032 -0.00473
O12 -0.00085 0.00107 -0.00119
O13 0.00215 -0.00046 -0.00381
O14 -0.01160 -0.01651 0.00346
O15 -0.00332 -0.00055 -0.00132
O16 -0.00008 -0.00016 0.00368
O17 -0.02215 -0.01229 -0.00692
O18 -0.00270 0.00922 0.00138
O19 0.00724 -0.00760 -0.00942
O20 0.01195 -0.00261 0.01135
O21 0.00207 -0.00209 -0.00063
O22 -0.00211 0.00168 0.00381
O23 0.00198 -0.00054 -0.00342
O24 -0.00278 -0.00391 -0.00155
O25 -0.00175 -0.00061 0.00209
O26 0.00146 0.00260 -0.00306
O27 -0.00075 0.00107 0.00005
O28 0.00114 -0.00054 0.00182
O29 -0.00160 0.00007 0.00175
O30 -0.00074 -0.00192 -0.00088
O31 0.00050 -0.01351 -0.00108
O32 -0.00037 -0.00143 0.00009
O33 0.00618 -0.00588 0.01164
O34 -0.00143 -0.00071 0.00008
O35 0.00317 0.00028 -0.00006
O36 -0.01647 0.00092 -0.00918
Cl1 0.00737 -0.00002 -0.00316
Cl2 -0.00299 -0.00135 0.00167
Cl3 -0.00319 0.00132 0.00128
V1 -0.00058 0.00546 -0.00131
V2 -0.02453 -0.01357 0.00745
V3 -0.00206 -0.00030 -0.00022
V4 0.01621 0.00888 0.00641
V5 0.00294 0.00065 -0.00373
V6 -0.05027 -0.06311 0.03726
V7 -0.01102 0.00000 0.00905
V8 0.00336 -0.00061 -0.00349
V9 -0.00485 0.00827 0.00350
Sn1 0.01218 -0.00598 0.00104
Sn2 0.00050 0.00046 0.00810
Sn3 0.00224 0.00013 -0.00535
Sn4 -0.04899 -0.01490 0.05550
Sn5 0.00129 -0.00165 -0.00374
Sn6 -0.00023 0.00132 -0.00059
Sn7 0.00493 0.00359 0.00159
Sn8 0.00211 0.00044 -0.00557
Sn9 -0.00436 -0.00071 0.00455
Sn10 0.00653 -0.00416 0.00230
Sn11 -0.00457 -0.00128 -0.00079
Sn12 0.00074 -0.00710 0.00751
Sn13 -0.00096 0.01295 -0.00537
Sn14 0.00067 0.00106 0.00164
Sn15 -0.00338 0.00087 0.00416

O7 moved by -0.00532 0.00000 0.01402
O1 -0.00261 -0.00136 0.00461
O2 -0.03146 -0.00551 0.02530
O3 -0.00246 -0.00092 0.00203
O4 0.00127 0.00066 0.00357
O5 -0.00463 0.00379 -0.00577
O6 -0.01476 -0.01554 -0.00183
O7 0.19897 0.00847 -0.29773
O8 0.00633 0.01299 0.01185
O9 0.01012 0.02625 0.01963
O10 -0.00222 -0.00042 0.00700
O11 0.00379 0.00011 -0.00133
O12 -0.00159 0.00302 -0.00262
O13 0.00009 0.00253 -0.00086
O14 -0.00711 -0.01388 0.00179
O15 0.00180 -0.00110 0.00093
O16 0.00059 0.00001 0.00491
O17 -0.00256 -0.00132 -0.00877
O18 -0.01201 0.01390 -0.00041
O19 0.00766 -0.00031 -0.01184
O20 0.01103 -0.01184 0.01635
O21 0.00328 0.00248 -0.00227
O22 -0.00188 0.00068 0.00682
O23 0.00273 -0.00024 -0.00309
O24 0.00131 -0.00408 -0.00455
O25 -0.00255 -0.00112 0.00247
O26 -0.00218 0.00456 -0.00218
O27 0.00067 0.00053 0.00152
O28 0.00185 -0.00082 0.00264
O29 -0.00343 0.00109 0.00043
O30 -0.00139 0.00198 -0.00298
O31 0.01306 0.01806 -0.01458
O32 0.00032 0.00187 0.00188
O33 0.00641 -0.01840 0.01857
O34 -0.00188 -0.00069 0.00255
O35 0.00433 0.00019 0.00104
O36 -0.00109 -0.00118 -0.00655
Cl1 0.00695 0.00008 -0.00247
Cl2 -0.00376 -0.00134 0.00214
Cl3 -0.00378 0.00133 0.00195
V1 -0.00309 0.00531 -0.00354
V2 -0.03783 0.00798 0.05196
V3 -0.00163 0.00032 -0.00376
V4 0.00962 0.00358 0.01013
V5 0.00254 0.00126 -0.00578
V6 -0.04344 -0.02846 0.05335
V7 -0.00339 -0.01624 0.01128
V8 0.00312 -0.00062 -0.00595
V9 0.00145 -0.00488 -0.00048
Sn1 0.01201 -0.00240 0.01045
Sn2 -0.01227 -0.00105 0.00013
Sn3 0.00163 -0.00069 -0.00888
Sn4 -0.08547 0.00142 0.13298
Sn5 0.00217 -0.00131 -0.01167
Sn6 -0.00057 0.00088 0.00032
Sn7 -0.00183 -0.00395 -0.00463
Sn8 0.00030 0.00054 -0.00666
Sn9 -0.00209 -0.00040 -0.00191
Sn10 0.00839 0.00001 0.00943
Sn11 -0.00918 0.00036 -0.00171
Sn12 -0.00920 -0.00036 -0.00625
Sn13 -0.00601 0.01402 0.00985
Sn14 -0.00008 0.00039 -0.00123
Sn15 -0.00435 -0.00022 0.00246

O7 moved by 0.00532 0.00000 -0.01402
O1 0.00004 -0.00126 -0.00457
O2 0.03143 0.00594 -0.02954
O3 -0.00271 0.00082 -0.00203
O4 0.00023 -0.00010 -0.00183
O5 0.00557 -0.00405 0.00883
O6 0.01519 0.01597 0.00138
O7 -0.20841 -0.00777 0.31026
O8 -0.00787 -0.01290 -0.01249
O9 -0.00651 -0.02810 -0.02146
O10 -0.00204 -0.00121 0.00065
O11 -0.00019 0.00037 -0.00564
O12 -0.00070 -0.00304 0.00275
O13 0.00240 -0.00255 -0.00429
O14 0.00689 0.01372 -0.00589
O15 -0.00414 0.00111 -0.00181
O16 -0.00026 -0.00001 0.00216
O17 0.00328 0.00071 0.01106
O18 0.01203 -0.01570 -0.00032
O19 -0.00644 0.00043 0.00928
O20 -0.01077 0.01039 -0.01448
O21 0.00062 -0.00134 0.00091
O22 -0.00239 0.00095 0.00081
O23 0.00088 -0.00023 -0.00387
O24 -0.00107 0.00303 0.00156
O25 0.00001 0.00375 -0.00253
O26 0.00260 -0.00463 -0.00233
O27 -0.00586 -0.00042 -0.00154
O28 -0.00037 0.00025 -0.00089
O29 0.00405 -0.00035 0.00177
O30 0.00110 -0.00061 0.00223
O31 -0.01588 -0.01824 0.01548
O32 -0.00009 -0.00053 -0.00008
O33 -0.00606 0.01893 -0.01960
O34 -0.00091 0.00069 -0.00721
O35 -0.00107 -0.00019 -0.00450
O36 0.00122 0.00240 0.00348
Cl1 0.00847 -0.00008 -0.00405
Cl2 -0.00216 -0.00143 0.00023
Cl3 -0.00214 0.00144 0.00043
V1 0.00717 -0.00535 0.00466
V2 0.03402 -0.00550 -0.05214
V3 -0.00449 -0.00032 0.01133
V4 -0.00837 -0.00367 -0.00964
V5 0.00454 0.00037 0.00029
V6 0.03821 0.02816 -0.05272
V7 -0.00067 0.01639 -0.00489
V8 0.00395 -0.00101 0.00046
V9 -0.00515 0.00224 -0.00010
Sn1 -0.00843 -0.00076 -0.00830
Sn2 0.01088 -0.00126 0.00133
Sn3 0.00218 0.00070 -0.00271
Sn4 0.09417 -0.00152 -0.14638
Sn5 -0.00034 -0.00080 0.01458
Sn6 -0.00093 0.00142 0.00123
Sn7 0.00602 0.00343 0.00315
Sn8 0.00033 -0.00055 0.00459
Sn9 -0.00465 0.00206 0.01186
Sn10 -0.00451 0.00316 -0.00730
Sn11 0.01054 -0.00036 0.00114
Sn12 0.01340 0.00094 0.00484
Sn13 0.00455 -0.01424 -0.00905
Sn14 0.00198 0.00174 0.00398
Sn15 -0.00239 -0.00142 0.00745

O8 moved by 0.01254 -0.00822 0.00008
O1 -0.00151 -0.00116 0.00037
O2 0.00740 0.01052 -0.00548
O3 -0.00043 0.00104 0.00026
O4 0.00122 0.00065 0.00041
O5 0.01132 0.00258 0.00845
O6 -0.00163 0.00165 -0.00147
O7 -0.00593 0.00043 -0.00213
O8 -0.20786 0.13400 -0.10351
O9 0.00207 -0.00096 -0.00055
O10 -0.00605 0.00107 0.00055
O11 0.00146 0.00065 -0.00345
O12 0.00159 -0.00173 -0.00210
O13 0.00121 -0.00025 -0.00113
O14 0.00219 -0.00119 -0.00373
O15 0.04593 0.00721 0.01815
O16 0.00115 0.00049 0.00587
O17 -0.00008 0.00107 0.00129
O18 -0.00056 -0.00222 -0.00154
O19 0.00028 -0.00144 -0.00097
O20 -0.00125 -0.01262 -0.00118
O21 0.00271 -0.00097 0.00118
O22 -0.00171 -0.00512 0.01881
O23 0.00239 -0.00059 -0.00067
O24 0.00138 0.00739 -0.00440
O25 -0.00137 0.00131 0.00080
O26 0.01639 -0.00882 0.00356
O27 0.00267 -0.00525 0.00152
O28 0.00294 -0.00090 0.00029
O29 0.00505 -0.00189 0.00041
O30 -0.00023 0.00069 -0.00008
O31 -0.00622 -0.01208 0.01216
O32 -0.00307 -0.01168 -0.00056
O33 0.00012 0.00104 0.00099
O34 -0.00071 -0.00178 -0.00302
O35 0.00136 -0.00091 -0.00013
O36 0.01778 -0.01002 -0.01509
Cl1 0.00662 0.00019 -0.00305
Cl2 -0.00363 -0.00136 0.00191
Cl3 -0.00283 0.00125 0.00152
V1 0.00080 0.00849 0.00310
V2 0.03771 -0.01521 0.03802
V3 -0.00277 0.00023 0.00311
V4 -0.00341 -0.00590 0.00534
V5 0.00155 0.00667 -0.00610
V6 0.00345 -0.00108 0.00276
V7 -0.00149 0.00177 0.00203
V8 0.00303 -0.00001 -0.00326
V9 -0.00694 0.00860 -0.00139
Sn1 -0.00401 -0.00712 0.00151
Sn2 -0.00061 -0.00133 0.00015
Sn3 0.00381 -0.00601 -0.01150
Sn4 0.00014 -0.00042 0.00130
Sn5 -0.00037 -0.00448 0.00563
Sn6 -0.00119 0.00135 -0.00034
Sn7 0.02998 -0.00898 0.00726
Sn8 -0.01251 0.00122 -0.00201
Sn9 -0.00281 -0.00035 0.00376
Sn10 -0.00868 0.01222 0.00213
Sn11 0.00090 -0.00003 -0.00355
Sn12 0.08011 -0.08324 0.02315
Sn13 0.00376 -0.00127 -0.00546
Sn14 -0.00626 0.00455 0.00675
Sn15 -0.00438 0.00004 0.00336

O8 moved by -0.01254 0.00822 -0.00008
O1 -0.00105 -0.00145 -0.00035
O2 -0.00711 -0.01049 0.00119
O3 -0.00481 -0.00118 -0.00025
O4 0.00031 -0.00013 0.00145
O5 -0.01074 -0.00242 -0.00516
O6 0.00167 -0.00176 0.00098
O7 0.00292 0.00013 0.00322
O8 0.20065 -0.12352 0.10208
O9 0.00184 -0.00013 -0.00083
O10 0.00172 -0.00295 0.00677
O11 0.00213 -0.00013 -0.00360
O12 -0.00393 0.00174 0.00225
O13 0.00127 0.00026 -0.00403
O14 -0.00244 0.00122 -0.00026
O15 -0.04738 -0.00684 -0.01858
O16 -0.00083 -0.00048 0.00122
O17 0.00076 -0.00175 0.00084
O18 0.00022 0.00087 0.00074
O19 0.00105 0.00148 -0.00186
O20 0.00140 0.01103 0.00291
O21 0.00117 0.00218 -0.00265
O22 -0.00264 0.00683 -0.01095
O23 0.00120 0.00007 -0.00632
O24 -0.00114 -0.00879 0.00144
O25 -0.00118 0.00128 -0.00079
O26 -0.01615 0.00839 -0.00854
O27 -0.00793 0.00540 -0.00153
O28 -0.00138 0.00038 0.00154
O29 -0.00457 0.00281 0.00180
O30 -0.00004 0.00070 -0.00070
O31 0.00406 0.01303 -0.01169
O32 0.00342 0.01311 0.00246
O33 0.00041 -0.00110 -0.00159
O34 -0.00208 0.00174 -0.00135
O35 0.00207 0.00091 -0.00321
O36 -0.01729 0.01081 0.01184
Cl1 0.00878 -0.00019 -0.00347
Cl2 -0.00230 -0.00140 0.00048
Cl3 -0.00308 0.00151 0.00087
V1 0.00331 -0.00845 -0.00217
V2 -0.04110 0.01362 -0.04184
V3 -0.00338 -0.00022 0.00434
V4 0.00476 0.00597 -0.00477
V5 0.00549 -0.00511 0.00048
V6 -0.00723 0.00364 -0.00326
V7 -0.00266 -0.00185 0.00462
V8 0.00403 -0.00142 -0.00232
V9 0.00352 -0.01153 0.00053
Sn1 0.00803 0.00403 0.00065
Sn2 -0.00091 -0.00098 0.00146
Sn3 0.00004 0.00592 -0.00013
Sn4 -0.00153 0.00051 -0.00059
Sn5 0.00229 0.00232 -0.00294
Sn6 -0.00025 0.00095 0.00191
Sn7 -0.02632 0.00804 -0.00887
Sn8 0.01309 -0.00121 -0.00009
Sn9 -0.00388 0.00201 0.00611
Sn10 0.01241 -0.00892 0.00003
Sn11 0.00037 0.00005 0.00298
Sn12 -0.06937 0.07428 -0.02163
Sn13 -0.00548 0.00128 0.00653
Sn14 0.00818 -0.00242 -0.00391
Sn15 -0.00235 -0.00171 0.00654

O8 moved by -0.00532 0.00000 0.01402
O1 -0.00141 -0.00130 0.00223
O2 0.00053 0.00132 -0.00809
O3 -0.00388 -0.00037 -0.00272
O4 0.00151 0.00040 0.00173
O5 0.00961 0.00000 0.00895
O6 -0.00092 0.00000 0.00202
O7 0.00106 0.01217 0.01075
O8 -0.02660 0.00000 -0.11915
O9 0.00365 0.00025 0.00215
O10 0.00390 0.01118 0.01764
O11 0.00245 0.00032 -0.00055
O12 0.00108 0.00000 -0.00338
O13 0.00092 0.00000 -0.00013
O14 0.00007 0.00000 -0.00439
O15 0.00913 0.00000 -0.00487
O16 0.00174 0.00000 0.00403
O17 -0.00043 0.00044 0.00417
O18 0.00038 0.00010 0.00137
O19 0.00001 0.00000 -0.00047
O20 -0.00112 -0.00120 -0.00312
O21 0.00365 -0.00025 0.00215
O22 0.00390 -0.01118 0.01764
O23 0.00245 -0.00032 -0.00055
O24 -0.00710 -0.00736 -0.00039
O25 -0.00141 0.00130 0.00223
O26 0.00053 -0.00132 -0.00809
O27 -0.00388 0.00037 -0.00272
O28 0.00151 -0.00040 0.00173
O29 -0.00043 -0.00044 0.00417
O30 0.00038 -0.00010 0.00137
O31 0.00106 -0.01217 0.01075
O32 -0.00112 0.00120 -0.00312
O33 0.00157 0.00000 0.00307
O34 -0.00088 0.00000 -0.00565
O35 0.00117 0.00000 0.00087
O36 -0.00710 0.00736 -0.00039
Cl1 0.00656 0.00000 -0.00264
Cl2 -0.00375 -0.00145 0.00164
Cl3 -0.00375 0.00145 0.00164
V1 0.00124 0.00000 0.00670
V2 0.02144 0.00000 0.05246
V3 -0.00281 0.00000 0.00084
V4 0.00525 0.00000 -0.00113
V5 0.00273 0.00651 -0.00513
V6 -0.00337 -0.00423 0.00395
V7 -0.00248 0.00000 -0.00025
V8 0.00273 -0.00651 -0.00513
V9 -0.00337 0.00423 0.00395
Sn1 0.00146 -0.00068 0.00161
Sn2 -0.00160 -0.00142 -0.00345
Sn3 -0.00146 0.00000 -0.01571
Sn4 0.00147 -0.00093 -0.00797
Sn5 0.00366 0.00272 0.00498
Sn6 -0.00160 0.00142 -0.00345
Sn7 -0.00769 -0.00691 0.01842
Sn8 -0.00127 0.00000 0.00085
Sn9 -0.00415 0.00095 0.00218
Sn10 0.00146 0.00068 0.00161
Sn11 0.00000 0.00000 -0.00481
Sn12 -0.00769 0.00691 0.01842
Sn13 0.00147 0.00093 -0.00797
Sn14 0.00366 -0.00272 0.00498
Sn15 -0.00415 -0.00095 0.00218

O8 moved by 0.00532 0.00000 -0.01402
O1 -0.00114 -0.00131 -0.00220
O2 -0.00007 -0.00088 0.00367
O3 -0.00139 0.00027 0.00270
O4 0.00004 0.00011 0.00016
O5 -0.00915 0.00000 -0.00577
O6 0.00098 0.00000 -0.00250
O7 -0.00387 -0.01260 -0.01005
O8 0.02815 0.00000 0.11994
O9 0.00025 -0.00144 -0.00359
O10 -0.00807 -0.01276 -0.00995
O11 0.00112 0.00020 -0.00648
O12 -0.00340 0.00000 0.00351
O13 0.00157 0.00000 -0.00502
O14 -0.00034 0.00000 0.00043
O15 -0.01175 0.00000 0.00382
O16 -0.00141 0.00000 0.00305
O17 0.00099 -0.00123 -0.00198
O18 -0.00069 -0.00146 -0.00214
O19 0.00129 0.00000 -0.00235
O20 0.00138 -0.00022 0.00495
O21 0.00025 0.00144 -0.00359
O22 -0.00807 0.01276 -0.00995
O23 0.00112 -0.00020 -0.00648
O24 0.00747 0.00631 -0.00262
O25 -0.00114 0.00131 -0.00220
O26 -0.00007 0.00088 0.00367
O27 -0.00139 -0.00027 0.00270
O28 0.00004 -0.00011 0.00016
O29 0.00099 0.00123 -0.00198
O30 -0.00069 0.00146 -0.00214
O31 -0.00387 0.01260 -0.01005
O32 0.00138 0.00022 0.00495
O33 -0.00104 0.00000 -0.00368
O34 -0.00192 0.00000 0.00132
O35 0.00229 0.00000 -0.00413
O36 0.00747 -0.00631 -0.00262
Cl1 0.00884 0.00000 -0.00389
Cl2 -0.00217 -0.00131 0.00076
Cl3 -0.00217 0.00131 0.00076
V1 0.00290 0.00000 -0.00573
V2 -0.02540 0.00000 -0.05515
V3 -0.00337 0.00000 0.00659
V4 -0.00390 0.00000 0.00166
V5 0.00430 -0.00499 -0.00048
V6 -0.00016 0.00700 -0.00472
V7 -0.00169 0.00000 0.00687
V8 0.00430 0.00499 -0.00048
V9 -0.00016 -0.00700 -0.00472
Sn1 0.00239 -0.00254 0.00046
Sn2 0.00014 -0.00088 0.00502
Sn3 0.00520 0.00000 0.00394
Sn4 -0.00312 0.00100 0.00885
Sn5 -0.00172 -0.00483 -0.00215
Sn6 0.00014 0.00088 0.00502
Sn7 0.01130 0.00586 -0.01998
Sn8 0.00198 0.00000 -0.00292
Sn9 -0.00255 0.00073 0.00770
Sn10 0.00239 0.00254 0.00046
Sn11 0.00131 0.00000 0.00421
Sn12 0.01130 -0.00586 -0.01998
Sn13 -0.00312 -0.00100 0.00885
Sn14 -0.00172 0.00483 -0.00215
Sn15 -0.00255 -0.00073 0.00770

O9 moved by 0.01254 -0.00822 0.00008
O1 -0.00192 0.00985 -0.00812
O2 -0.00013 0.00094 0.00120
O3 0.00059 -0.00078 0.00186
O4 0.00058 -0.00004 -0.00093
O5 0.00420 -0.00233 0.00197
O6 0.00126 0.00022 -0.00071
O7 -0.00478 -0.00321 -0.00941
O8 -0.00074 -0.00049 0.00060
O9 -0.22496 0.10594 -0.06408
O10 -0.00235 -0.00129 0.00469
O11 0.00238 0.00377 0.00464
O12 -0.00059 -0.00102 0.00554
O13 0.02249 -0.02607 -0.03295
O14 -0.00254 0.00109 0.00296
O15 0.00116 0.00037 0.00076
O16 -0.00189 0.00081 -0.00108
O17 0.00991 -0.00066 -0.00592
O18 0.03187 0.00313 0.02037
O19 -0.01284 -0.00759 0.02335
O20 0.00026 0.00013 0.00285
O21 -0.00723 -0.00991 -0.00501
O22 -0.00262 0.00128 0.00295
O23 -0.00001 -0.00044 -0.00519
O24 0.00178 -0.00225 -0.00014
O25 0.00224 -0.00285 -0.00093
O26 -0.00082 -0.00117 0.00284
O27 0.00056 0.00050 0.00202
O28 0.00165 -0.00016 -0.00035
O29 0.00016 0.00214 0.00085
O30 0.01835 -0.02316 0.00403
O31 -0.00275 -0.00450 0.00216
O32 0.00135 -0.00008 0.00427
O33 -0.00104 -0.00745 -0.00040
O34 -0.00164 -0.00026 -0.00099
O35 0.00145 -0.00045 -0.00182
O36 -0.00078 0.00261 0.00182
Cl1 0.00846 0.00087 -0.00216
Cl2 -0.00149 -0.00113 -0.00038
Cl3 0.00069 0.00039 0.00151
V1 0.00149 -0.00037 -0.00616
V2 -0.00142 0.00442 -0.00311
V3 -0.00119 -0.00170 0.00557
V4 -0.00052 -0.00322 0.00011
V5 0.00269 0.00105 -0.00234
V6 0.00384 -0.00786 -0.00067
V7 0.04496 -0.02746 0.02732
V8 0.00332 0.00085 -0.00329
V9 0.00330 0.00391 -0.00574
Sn1 -0.00771 0.00329 -0.00579
Sn2 0.08458 -0.01292 0.01882
Sn3 0.00461 -0.00274 -0.00598
Sn4 0.02291 -0.00938 0.00574
Sn5 -0.00134 -0.00109 -0.00082
Sn6 0.00530 0.00188 0.00493
Sn7 0.00118 0.00064 -0.00342
Sn8 -0.00157 0.00008 -0.00377
Sn9 0.00131 -0.00850 0.02088
Sn10 -0.00667 0.00010 -0.00964
Sn11 -0.00015 0.00126 0.00122
Sn12 0.00215 -0.00040 -0.00346
Sn13 0.00196 0.01169 0.00392
Sn14 -0.00135 0.00099 -0.00188
Sn15 -0.00193 0.00873 0.01490

O9 moved by -0.01254 0.00822 -0.00008
O1 -0.00100 -0.01271 0.00850
O2 0.00057 -0.00047 -0.00566
O3 -0.00583 0.00071 -0.00184
O4 0.00101 0.00055 0.00291
O5 -0.00362 0.00231 0.00130
O6 -0.00128 -0.00031 0.00019
O7 0.00223 0.00279 0.00992
O8 -0.00085 0.00047 -0.00153
O9 0.23222 -0.09952 0.06194
O10 -0.00194 -0.00049 0.00287
O11 0.00134 -0.00328 -0.01159
O12 -0.00172 0.00103 -0.00539
O13 -0.01957 0.02557 0.02703
O14 0.00225 -0.00107 -0.00694
O15 -0.00351 -0.00038 -0.00167
O16 0.00219 -0.00077 0.00816
O17 -0.00952 -0.00020 0.00824
O18 -0.03167 -0.00417 -0.02076
O19 0.01361 0.00762 -0.02568
O20 -0.00002 -0.00154 -0.00104
O21 0.01092 0.01104 0.00351
O22 -0.00168 0.00051 0.00456
O23 0.00358 -0.00007 -0.00187
O24 -0.00152 0.00110 -0.00284
O25 -0.00477 0.00537 0.00095
O26 0.00123 0.00068 -0.00728
O27 -0.00580 -0.00043 -0.00201
O28 -0.00009 -0.00037 0.00229
O29 0.00041 -0.00134 0.00134
O30 -0.01828 0.02412 -0.00471
O31 0.00000 0.00462 -0.00129
O32 -0.00109 0.00152 -0.00242
O33 0.00171 0.00737 -0.00018
O34 -0.00115 0.00026 -0.00322
O35 0.00210 0.00043 -0.00141
O36 0.00104 -0.00144 -0.00484
Cl1 0.00691 -0.00086 -0.00432
Cl2 -0.00445 -0.00162 0.00280
Cl3 -0.00655 0.00234 0.00088
V1 0.00262 0.00035 0.00704
V2 -0.00042 -0.00426 0.00169
V3 -0.00506 0.00188 0.00175
V4 0.00194 0.00322 0.00049
V5 0.00434 0.00045 -0.00332
V6 -0.00741 0.01035 0.00009
V7 -0.04502 0.02167 -0.01777
V8 0.00367 -0.00231 -0.00240
V9 -0.00678 -0.00651 0.00499
Sn1 0.01142 -0.00655 0.00780
Sn2 -0.09419 0.01001 -0.01941
Sn3 -0.00077 0.00267 -0.00584
Sn4 -0.02456 0.00949 -0.00481
Sn5 0.00328 -0.00103 0.00361
Sn6 -0.00674 0.00031 -0.00331
Sn7 0.00296 -0.00120 0.00195
Sn8 0.00219 -0.00008 0.00167
Sn9 -0.00769 0.00994 -0.01160
Sn10 0.01051 0.00314 0.01171
Sn11 0.00129 -0.00112 -0.00186
Sn12 0.00200 0.00098 0.00205
Sn13 -0.00354 -0.01154 -0.00305
Sn14 0.00328 0.00113 0.00468
Sn15 -0.00473 -0.01036 -0.00499

O9 moved by 0.01254 0.00822 0.00008
O1 0.01794 0.02216 -0.02942
O2 -0.00212 -0.00130 0.00195
O3 -0.00018 -0.00072 0.00105
O4 -0.00130 -0.00038 -0.00416
O5 0.00190 -0.00227 0.00241
O6 0.00585 0.00505 0.00117
O7 -0.01171 0.00774 0.01997
O8 0.00002 0.00148 0.00188
O9 -0.23802 -0.12643 -0.06513
O10 -0.00224 -0.00091 0.00363
O11 0.00116 -0.00346 0.00326
O12 -0.00217 -0.00190 0.00395
O13 0.00232 -0.01321 -0.01097
O14 -0.00079 -0.00021 0.00114
O15 0.00145 0.00032 0.00062
O16 -0.00039 -0.00009 0.00124
O17 0.00707 -0.00185 -0.00514
O18 0.03613 -0.01347 0.02368
O19 -0.00851 0.00194 -0.00813
O20 0.00027 -0.00154 0.00255
O21 -0.00221 0.00364 -0.00214
O22 -0.00231 0.00112 0.00300
O23 0.00129 0.00011 -0.00374
O24 0.00147 -0.00043 -0.00150
O25 0.00290 0.00281 0.00052
O26 0.00015 0.00025 0.00133
O27 0.00020 0.00020 0.00135
O28 0.00168 0.00127 -0.00132
O29 0.00208 0.00287 0.00109
O30 -0.00093 -0.00347 -0.00204
O31 -0.00077 0.00385 0.00080
O32 0.00031 0.00087 0.00203
O33 -0.00439 0.01073 -0.00183
O34 -0.00152 -0.00035 -0.00252
O35 -0.00054 0.00034 -0.00314
O36 0.00054 0.00249 0.00162
Cl1 0.01017 0.00072 -0.00200
Cl2 -0.00095 -0.00164 -0.00068
Cl3 -0.00168 0.00074 0.00118
V1 0.00186 0.00038 -0.00247
V2 0.00209 -0.00870 -0.00508
V3 0.00006 -0.01080 0.01204
V4 -0.00288 -0.00351 -0.00098
V5 0.00276 -0.00011 -0.00148
V6 0.00419 0.00885 -0.00007
V7 0.03335 0.03425 0.00718
V8 0.00539 0.00138 -0.00181
V9 -0.00115 -0.00317 -0.00279
Sn1 0.00039 0.00387 0.00143
Sn2 0.08828 0.00532 0.01825
Sn3 0.00239 -0.00096 -0.00577
Sn4 0.06038 0.06920 0.02636
Sn5 -0.00118 -0.00110 -0.00043
Sn6 -0.00024 -0.00034 0.00255
Sn7 0.00097 -0.00061 -0.00216
Sn8 -0.00145 0.00019 -0.00270
Sn9 0.00023 0.01165 0.02578
Sn10 -0.00673 -0.00012 -0.01080
Sn11 0.00568 0.00011 0.00189
Sn12 0.00101 0.00029 -0.00416
Sn13 -0.00361 -0.00552 -0.00005
Sn14 -0.00124 0.00089 -0.00057
Sn15 -0.00267 0.00148 0.00834

O9 moved by -0.01254 -0.00822 -0.00008
O1 -0.02002 -0.02427 0.02876
O2 0.00254 0.00174 -0.00639
O3 -0.00507 0.00065 -0.00106
O4 0.00283 0.00089 0.00605
O5 -0.00135 0.00223 0.00088
O6 -0.00586 -0.00512 -0.00164
O7 0.00882 -0.00808 -0.01907
O8 -0.00160 -0.00148 -0.00281
O9 0.24294 0.11533 0.06225
O10 -0.00204 -0.00088 0.00388
O11 0.00253 0.00404 -0.01026
O12 -0.00015 0.00187 -0.00385
O13 -0.00012 0.01337 0.00603
O14 0.00056 0.00021 -0.00516
O15 -0.00379 -0.00031 -0.00154
O16 0.00073 0.00010 0.00590
O17 -0.00672 0.00114 0.00751
O18 -0.03555 0.01171 -0.02385
O19 0.00994 -0.00180 0.00507
O20 -0.00003 0.00009 -0.00078
O21 0.00630 -0.00255 0.00081
O22 -0.00197 0.00066 0.00450
O23 0.00232 -0.00062 -0.00331
O24 -0.00120 -0.00070 -0.00153
O25 -0.00543 -0.00016 -0.00045
O26 0.00028 -0.00072 -0.00580
O27 -0.00545 -0.00013 -0.00136
O28 -0.00012 -0.00178 0.00322
O29 -0.00147 -0.00204 0.00114
O30 0.00044 0.00512 0.00118
O31 -0.00196 -0.00361 0.00006
O32 -0.00006 0.00058 -0.00024
O33 0.00491 -0.01067 0.00121
O34 -0.00127 0.00035 -0.00175
O35 0.00404 -0.00035 -0.00010
O36 -0.00029 -0.00135 -0.00463
Cl1 0.00524 -0.00071 -0.00450
Cl2 -0.00496 -0.00112 0.00309
Cl3 -0.00426 0.00202 0.00124
V1 0.00225 -0.00039 0.00347
V2 -0.00390 0.00870 0.00364
V3 -0.00620 0.01071 -0.00460
V4 0.00428 0.00351 0.00154
V5 0.00426 0.00159 -0.00414
V6 -0.00784 -0.00608 -0.00051
V7 -0.03765 -0.03400 -0.00071
V8 0.00166 -0.00285 -0.00382
V9 -0.00246 0.00038 0.00212
Sn1 0.00354 -0.00713 0.00074
Sn2 -0.09704 -0.00665 -0.01867
Sn3 0.00139 0.00093 -0.00600
Sn4 -0.05651 -0.06089 -0.02197
Sn5 0.00312 -0.00102 0.00325
Sn6 -0.00137 0.00250 -0.00101
Sn7 0.00316 0.00002 0.00076
Sn8 0.00207 -0.00019 0.00064
Sn9 -0.00674 -0.00980 -0.01614
Sn10 0.01057 0.00337 0.01286
Sn11 -0.00439 -0.00004 -0.00253
Sn12 0.00314 0.00030 0.00276
Sn13 0.00188 0.00537 0.00083
Sn14 0.00318 0.00122 0.00339
Sn15 -0.00406 -0.00325 0.00144

O9 moved by -0.00532 0.00000 0.01402
O1 -0.01690 -0.02046 0.00879
O2 -0.00127 0.00036 0.00125
O3 -0.00277 -0.00027 0.00151
O4 0.00066 -0.00072 0.00365
O5 -0.00030 0.00110 0.00042
O6 -0.00062 -0.00033 -0.00274
O7 -0.00160 0.01748 0.01780
O8 0.00016 0.00129 0.00212
O9 0.03119 0.00291 -0.09848
O10 -0.00185 -0.00117 0.00950
O11 0.01467 0.00132 0.02210
O12 -0.00142 0.00048 0.00143
O13 -0.01642 0.02293 0.00661
O14 -0.00122 -0.00105 0.00072
O15 -0.00111 -0.00002 0.00110
O16 -0.00034 0.00156 0.00635
O17 -0.01304 -0.00013 0.00526
O18 0.00445 -0.00038 -0.00512
O19 0.00626 -0.01966 0.01839
O20 0.00183 -0.00130 0.00384
O21 0.00161 -0.00022 -0.00444
O22 -0.00221 0.00128 0.00574
O23 0.00277 0.00123 -0.00460
O24 -0.00165 -0.00047 0.00078
O25 -0.00153 0.00181 -0.00254
O26 -0.00054 -0.00036 -0.00082
O27 -0.00234 0.00011 0.00114
O28 0.00079 -0.00073 0.00227
O29 0.00023 -0.00028 -0.00055
O30 0.00097 -0.00271 -0.00133
O31 -0.00035 0.00169 -0.00119
O32 0.00094 0.00061 0.00323
O33 0.00112 -0.00136 -0.00354
O34 -0.00181 -0.00067 0.00175
O35 0.00317 -0.00115 -0.00261
O36 0.00078 0.00052 -0.00085
Cl1 0.00773 0.00004 -0.00324
Cl2 -0.00491 -0.00128 0.00216
Cl3 -0.00408 0.00178 0.00174
V1 0.00184 0.00048 -0.00466
V2 0.00203 -0.00760 -0.00277
V3 -0.00608 0.00641 0.00106
V4 0.00233 0.00254 0.00023
V5 0.00387 0.00053 -0.00474
V6 0.00135 0.00135 -0.01314
V7 -0.00919 -0.00401 0.03448
V8 0.00297 0.00411 -0.00631
V9 0.00174 0.00117 -0.00296
Sn1 0.00367 -0.00525 -0.00066
Sn2 -0.01706 -0.00053 0.01346
Sn3 0.00043 -0.00602 -0.01090
Sn4 -0.00198 0.00658 0.02295
Sn5 0.00170 -0.00105 -0.00258
Sn6 -0.00022 0.00106 0.00426
Sn7 0.00249 -0.00067 -0.00598
Sn8 0.00093 0.00003 -0.00454
Sn9 0.01084 -0.00006 -0.02089
Sn10 0.00140 0.00145 0.00004
Sn11 0.00026 -0.00015 0.00284
Sn12 0.00094 0.00015 -0.00455
Sn13 -0.00057 0.00155 0.00655
Sn14 0.00094 0.00100 -0.00092
Sn15 -0.00569 -0.00686 0.00217

O9 moved by 0.00532 0.00000 -0.01402
O1 0.01476 0.01831 -0.00883
O2 0.00165 0.00010 -0.00564
O3 -0.00245 0.00021 -0.00150
O4 0.00092 0.00124 -0.00175
O5 0.00079 -0.00108 0.00283
O6 0.00066 0.00032 0.00228
O7 -0.00109 -0.01730 -0.01659
O8 -0.00173 -0.00129 -0.00304
O9 -0.02764 -0.00363 0.09790
O10 -0.00244 -0.00062 -0.00208
O11 -0.01150 -0.00079 -0.02989
O12 -0.00088 -0.00047 -0.00136
O13 0.01930 -0.02341 -0.01179
O14 0.00096 0.00105 -0.00469
O15 -0.00120 0.00001 -0.00202
O16 0.00069 -0.00158 0.00073
O17 0.01322 -0.00064 -0.00287
O18 -0.00487 -0.00094 0.00428
O19 -0.00486 0.01916 -0.02078
O20 -0.00157 -0.00015 -0.00203
O21 0.00232 0.00142 0.00304
O22 -0.00208 0.00051 0.00174
O23 0.00081 -0.00178 -0.00243
O24 0.00191 -0.00066 -0.00378
O25 -0.00099 0.00079 0.00262
O26 0.00092 -0.00011 -0.00359
O27 -0.00288 -0.00004 -0.00114
O28 0.00078 0.00023 -0.00037
O29 0.00034 0.00106 0.00273
O30 -0.00134 0.00420 0.00054
O31 -0.00239 -0.00145 0.00206
O32 -0.00069 0.00085 -0.00142
O33 -0.00059 0.00135 0.00296
O34 -0.00098 0.00068 -0.00601
O35 0.00034 0.00117 -0.00059
O36 -0.00049 0.00061 -0.00218
Cl1 0.00763 -0.00005 -0.00326
Cl2 -0.00098 -0.00148 0.00024
Cl3 -0.00184 0.00097 0.00067
V1 0.00224 -0.00050 0.00563
V2 -0.00372 0.00754 0.00130
V3 -0.00007 -0.00647 0.00637
V4 -0.00095 -0.00251 0.00032
V5 0.00313 0.00094 -0.00089
V6 -0.00487 0.00135 0.01231
V7 0.00502 0.00403 -0.02831
V8 0.00404 -0.00565 0.00070
V9 -0.00523 -0.00391 0.00225
Sn1 0.00020 0.00194 0.00278
Sn2 0.01623 -0.00178 -0.01201
Sn3 0.00337 0.00611 -0.00082
Sn4 0.00006 -0.00696 -0.02261
Sn5 0.00022 -0.00107 0.00537
Sn6 -0.00126 0.00123 -0.00270
Sn7 0.00161 0.00008 0.00457
Sn8 -0.00035 -0.00003 0.00246
Sn9 -0.01770 0.00179 0.03093
Sn10 0.00246 0.00182 0.00209
Sn11 0.00106 0.00014 -0.00348
Sn12 0.00316 0.00045 0.00314
Sn13 -0.00112 -0.00165 -0.00573
Sn14 0.00098 0.00111 0.00372
Sn15 -0.00099 0.00519 0.00769

O10 moved by 0.01254 -0.00822 0.00008
O1 -0.00124 -0.00101 -0.00047
O2 0.00001 0.00032 -0.00203
O3 -0.00478 0.00762 -0.00287
O4 -0.00196 0.00524 0.00468
O5 -0.00013 0.00008 0.00118
O6 -0.00032 0.00012 -0.00076
O7 -0.00144 -0.00016 0.00011
O8 -0.00509 0.00147 -0.00361
O9 0.00193 -0.00069 -0.00027
O10 -0.07624 0.13635 0.00330
O11 -0.00154 0.00914 0.00492
O12 -0.00231 -0.00013 0.00089
O13 0.00258 -0.00094 -0.00094
O14 0.00164 -0.00030 -0.00306
O15 0.01939 -0.01748 -0.01583
O16 0.00967 -0.00627 0.01276
O17 0.00051 -0.00031 0.00082
O18 -0.00021 -0.00090 -0.00062
O19 0.00060 -0.00039 -0.00078
O20 0.00079 -0.00259 0.00094
O21 0.00182 0.00043 -0.00058
O22 -0.00274 -0.01074 0.00423
O23 0.00137 -0.00177 -0.00153
O24 0.00039 0.00074 -0.00284
O25 -0.00073 0.00198 -0.00052
O26 -0.00015 -0.00001 -0.00190
O27 0.00038 -0.00312 0.00091
O28 0.00207 -0.00113 0.00054
O29 0.00106 0.00030 0.00097
O30 -0.00026 0.00079 -0.00055
O31 -0.00153 0.00071 0.00054
O32 0.00022 -0.00403 0.00979
O33 -0.00016 0.00017 -0.00084
O34 -0.00348 -0.00918 0.00280
O35 0.00211 -0.00350 -0.00613
O36 0.00043 -0.00114 -0.00379
Cl1 0.00834 0.00186 -0.00509
Cl2 -0.00246 -0.00149 0.00148
Cl3 0.00981 -0.00289 -0.00666
V1 0.00853 0.00292 -0.00453
V2 0.00034 -0.00058 0.00053
V3 -0.00233 -0.00022 0.00345
V4 0.00008 -0.00022 0.00224
V5 0.00228 0.00789 -0.00471
V6 -0.00210 0.00128 -0.00036
V7 -0.00171 0.00023 0.00260
V8 0.01253 -0.02414 -0.00798
V9 -0.00426 -0.00155 -0.00243
Sn1 0.00189 -0.00274 0.00144
Sn2 0.00071 -0.00139 0.00005
Sn3 0.02609 -0.07531 0.04031
Sn4 -0.00069 -0.00030 0.00108
Sn5 0.00020 -0.00247 0.00112
Sn6 -0.00013 0.00113 0.00033
Sn7 0.02420 -0.01502 -0.03083
Sn8 -0.01046 0.00149 -0.00225
Sn9 -0.00587 -0.00344 0.00062
Sn10 0.00133 0.00287 0.00112
Sn11 0.00048 0.00045 0.00129
Sn12 0.00535 0.00810 0.00534
Sn13 -0.00061 0.00015 0.00104
Sn14 -0.00391 -0.00010 -0.00122
Sn15 -0.01028 0.00378 0.00259

O10 moved by -0.01254 0.00822 -0.00008
O1 -0.00131 -0.00161 0.00050
O2 0.00037 0.00015 -0.00238
O3 -0.00064 -0.00780 0.00297
O4 0.00354 -0.00475 -0.00278
O5 0.00065 -0.00008 0.00209
O6 0.00037 -0.00012 0.00030
O7 -0.00131 -0.00003 0.00078
O8 0.00351 -0.00138 0.00278
O9 0.00197 -0.00048 -0.00118
O10 0.07244 -0.13487 0.00147
O11 0.00503 -0.00852 -0.01205
O12 0.00000 0.00011 -0.00076
O13 -0.00011 0.00097 -0.00416
O14 -0.00188 0.00031 -0.00094
O15 -0.02129 0.01709 0.01445
O16 -0.00910 0.00614 -0.00547
O17 0.00006 -0.00048 0.00137
O18 -0.00010 -0.00046 -0.00013
O19 0.00069 0.00039 -0.00204
O20 -0.00052 0.00112 0.00088
O21 0.00208 0.00074 -0.00084
O22 -0.00159 0.01234 0.00321
O23 0.00219 0.00127 -0.00553
O24 -0.00013 -0.00185 -0.00015
O25 -0.00182 0.00062 0.00057
O26 0.00055 -0.00046 -0.00252
O27 -0.00567 0.00315 -0.00093
O28 -0.00051 0.00059 0.00136
O29 -0.00049 0.00049 0.00122
O30 -0.00005 0.00056 -0.00021
O31 -0.00123 -0.00052 0.00036
O32 0.00009 0.00550 -0.00804
O33 0.00071 -0.00017 0.00024
O34 0.00072 0.00916 -0.00698
O35 0.00139 0.00343 0.00291
O36 -0.00016 0.00227 0.00075
Cl1 0.00703 -0.00187 -0.00141
Cl2 -0.00344 -0.00127 0.00092
Cl3 -0.01590 0.00575 0.00927
V1 -0.00447 -0.00282 0.00544
V2 -0.00210 0.00060 -0.00203
V3 -0.00385 0.00024 0.00396
V4 0.00129 0.00021 -0.00168
V5 0.00473 -0.00637 -0.00093
V6 -0.00144 0.00143 -0.00035
V7 -0.00245 -0.00024 0.00398
V8 -0.00529 0.02273 0.00221
V9 0.00070 -0.00117 0.00171
Sn1 0.00194 -0.00053 0.00060
Sn2 -0.00221 -0.00091 0.00156
Sn3 -0.02281 0.07223 -0.04915
Sn4 -0.00096 0.00038 -0.00027
Sn5 0.00180 0.00033 0.00172
Sn6 -0.00134 0.00116 0.00124
Sn7 -0.02054 0.01468 0.02938
Sn8 0.01099 -0.00152 0.00019
Sn9 -0.00075 0.00505 0.00919
Sn10 0.00249 0.00041 0.00094
Sn11 0.00081 -0.00045 -0.00192
Sn12 -0.00116 -0.00750 -0.00671
Sn13 -0.00105 -0.00021 -0.00025
Sn14 0.00588 0.00224 0.00405
Sn15 0.00364 -0.00540 0.00723

O10 moved by 0.01254 0.00822 0.00008
O1 0.00037 -0.00007 0.00037
O2 0.00223 0.00065 -0.00341
O3 0.01745 0.01787 -0.01783
O4 0.00853 0.00501 0.00469
O5 0.00145 -0.00001 0.00171
O6 -0.00004 0.00000 -0.00048
O7 -0.00101 0.00055 0.00080
O8 0.00016 0.00541 0.01230
O9 0.00166 -0.00032 -0.00070
O10 -0.07316 -0.13184 0.03693
O11 -0.00363 -0.01006 0.00167
O12 0.00039 0.00202 -0.00381
O13 0.00168 -0.00045 -0.00282
O14 -0.00038 -0.00002 -0.00197
O15 -0.00425 -0.00698 -0.00271
O16 -0.00024 -0.00404 0.00449
O17 0.00044 -0.00042 0.00065
O18 -0.00039 -0.00047 -0.00090
O19 0.00070 0.00000 -0.00202
O20 -0.00065 0.00327 0.00039
O21 0.00143 0.00028 -0.00119
O22 -0.00513 0.01605 0.00376
O23 0.00087 0.00009 -0.00468
O24 0.00043 -0.00212 -0.00273
O25 -0.00044 0.00096 -0.00075
O26 0.00011 -0.00048 -0.00164
O27 0.00171 0.00328 0.00214
O28 0.00212 0.00050 0.00063
O29 0.00008 0.00037 0.00035
O30 -0.00053 0.00046 -0.00092
O31 -0.00164 -0.00106 0.00068
O32 -0.00371 -0.00073 -0.00219
O33 0.00054 0.00007 0.00021
O34 -0.00046 0.01018 -0.00982
O35 -0.00087 0.01010 0.00497
O36 -0.00047 0.00084 -0.00140
Cl1 0.01981 0.00446 -0.01281
Cl2 -0.00237 -0.00134 0.00132
Cl3 -0.00140 -0.00020 -0.00099
V1 0.00565 -0.01060 0.00935
V2 -0.00418 0.00069 -0.00404
V3 -0.01113 -0.00255 0.00249
V4 0.00056 0.00079 0.00076
V5 0.00450 -0.00792 -0.00003
V6 -0.00175 0.00124 0.00025
V7 -0.00179 0.00028 0.00426
V8 0.02814 0.04320 0.03726
V9 -0.00055 -0.00045 0.00113
Sn1 0.00075 -0.00076 0.00380
Sn2 0.00081 -0.00056 0.00015
Sn3 0.00916 0.03860 -0.02017
Sn4 -0.00075 0.00000 0.00056
Sn5 -0.01030 -0.00268 -0.00051
Sn6 -0.00032 0.00059 0.00232
Sn7 0.02545 0.01571 -0.03644
Sn8 -0.00012 0.00093 -0.00120
Sn9 -0.00700 0.00301 0.00119
Sn10 0.00074 0.00011 0.00172
Sn11 0.00260 0.00002 -0.00261
Sn12 0.00746 -0.00374 -0.00623
Sn13 -0.00065 -0.00018 0.00102
Sn14 -0.00495 0.00226 -0.00193
Sn15 -0.00372 0.00019 0.00463

O10 moved by -0.01254 -0.00822 -0.00008
O1 -0.00291 -0.00255 -0.00030
O2 -0.00181 -0.00021 -0.00104
O3 -0.02230 -0.01759 0.01736
O4 -0.00680 -0.00441 -0.00283
O5 -0.00093 0.00001 0.00156
O6 0.00010 0.00001 0.00003
O7 -0.00174 -0.00073 0.00008
O8 -0.00168 -0.00539 -0.01329
O9 0.00224 -0.00086 -0.00074
O10 0.06858 0.12798 -0.03176
O11 0.00716 0.01052 -0.00880
O12 -0.00268 -0.00200 0.00387
O13 0.00081 0.00045 -0.00235
O14 0.00010 0.00002 -0.00199
O15 0.00171 0.00713 0.00190
O16 0.00053 0.00405 0.00256
O17 0.00012 -0.00038 0.00155
O18 0.00008 -0.00089 0.00013
O19 0.00059 0.00000 -0.00081
O20 0.00090 -0.00469 0.00141
O21 0.00248 0.00090 -0.00023
O22 0.00089 -0.01442 0.00369
O23 0.00271 -0.00058 -0.00238
O24 -0.00018 0.00096 -0.00024
O25 -0.00210 0.00167 0.00079
O26 0.00031 0.00002 -0.00280
O27 -0.00695 -0.00318 -0.00215
O28 -0.00057 -0.00099 0.00125
O29 0.00049 0.00042 0.00185
O30 0.00022 0.00090 0.00015
O31 -0.00110 0.00128 0.00019
O32 0.00395 0.00206 0.00407
O33 0.00001 -0.00007 -0.00081
O34 -0.00228 -0.01008 0.00537
O35 0.00435 -0.01003 -0.00814
O36 0.00075 0.00032 -0.00159
Cl1 -0.00465 -0.00456 0.00652
Cl2 -0.00354 -0.00142 0.00107
Cl3 -0.00445 0.00297 0.00332
V1 -0.00150 0.01061 -0.00827
V2 0.00238 -0.00071 0.00255
V3 0.00500 0.00249 0.00489
V4 0.00081 -0.00079 -0.00023
V5 0.00253 0.00940 -0.00560
V6 -0.00179 0.00150 -0.00095
V7 -0.00238 -0.00029 0.00236
V8 -0.02143 -0.04238 -0.04034
V9 -0.00300 -0.00230 -0.00187
Sn1 0.00308 -0.00247 -0.00171
Sn2 -0.00230 -0.00174 0.00142
Sn3 -0.00469 -0.03899 0.00911
Sn4 -0.00088 0.00007 0.00024
Sn5 0.01216 0.00060 0.00336
Sn6 -0.00117 0.00171 -0.00076
Sn7 -0.02170 -0.01649 0.03462
Sn8 0.00082 -0.00091 -0.00087
Sn9 0.00033 -0.00125 0.00868
Sn10 0.00308 0.00312 0.00036
Sn11 -0.00128 -0.00003 0.00197
Sn12 -0.00339 0.00422 0.00481
Sn13 -0.00100 0.00012 -0.00021
Sn14 0.00691 -0.00019 0.00476
Sn15 -0.00300 -0.00192 0.00526

O10 moved by -0.00532 0.00000 0.01402
O1 -0.00061 -0.00115 0.00519
O2 -0.00010 0.00097 -0.00392
O3 -0.02563 -0.02365 0.00585
O4 0.00989 0.00072 -0.00559
O5 0.00131 0.00003 0.00368
O6 0.00090 0.00034 0.00249
O7 -0.00172 0.00180 0.00348
O8 0.00637 0.01374 0.01366
O9 0.00242 -0.00155 0.00514
O10 0.04746 0.02716 -0.31225
O11 0.01614 0.00521 0.03796
O12 -0.00132 -0.00175 0.00181
O13 0.00123 -0.00045 0.00210
O14 -0.00052 -0.00075 -0.00300
O15 -0.02680 0.02224 0.00608
O16 0.00323 -0.00222 0.00082
O17 -0.00053 -0.00058 0.00429
O18 0.00121 -0.00063 0.00212
O19 -0.00093 -0.00089 0.00256
O20 0.00040 -0.00029 0.00033
O21 0.00121 0.00068 0.00102
O22 -0.00101 0.00054 -0.00472
O23 0.00083 -0.00218 -0.00160
O24 -0.00322 -0.00053 0.00372
O25 -0.00191 0.00151 0.00338
O26 0.00159 -0.00055 -0.00524
O27 -0.00415 0.00029 -0.00217
O28 -0.00087 -0.00011 -0.00125
O29 0.00062 0.00033 0.00316
O30 0.00065 0.00014 0.00202
O31 -0.00147 0.00004 0.00330
O32 0.00467 -0.01317 0.01185
O33 -0.00065 0.00038 0.00215
O34 0.00085 0.00380 -0.01891
O35 -0.00254 0.00803 0.00383
O36 -0.00102 0.00275 0.00162
Cl1 -0.00521 -0.00524 0.00433
Cl2 -0.00196 -0.00133 0.00058
Cl3 -0.01613 0.00579 0.00746
V1 -0.00132 0.01289 0.01071
V2 -0.00697 0.00072 -0.00729
V3 0.00068 -0.00392 0.00003
V4 0.00225 -0.00062 -0.00342
V5 0.00395 0.00010 0.00061
V6 -0.00262 0.00074 -0.00185
V7 -0.00168 0.00185 -0.00401
V8 0.01103 0.01351 0.05274
V9 -0.00685 -0.00192 -0.00569
Sn1 0.00372 -0.00079 -0.00326
Sn2 0.00493 -0.00096 -0.01087
Sn3 0.01069 -0.05821 0.06274
Sn4 -0.00082 -0.00079 -0.00652
Sn5 0.00906 -0.00200 0.01082
Sn6 -0.00001 0.00187 -0.00329
Sn7 -0.03231 0.00383 0.11141
Sn8 0.01014 0.00106 0.00672
Sn9 -0.01539 0.00351 0.00298
Sn10 0.00249 0.00089 -0.00145
Sn11 0.00236 -0.00068 -0.00533
Sn12 0.00109 -0.01273 0.00358
Sn13 -0.00011 -0.00038 -0.00547
Sn14 0.00080 0.00110 0.00787
Sn15 0.00220 0.00146 0.00092

O10 moved by 0.00532 0.00000 -0.01402
O1 -0.00193 -0.00146 -0.00520
O2 0.00052 -0.00054 -0.00054
O3 0.02086 0.02410 -0.00587
O4 -0.00822 -0.00024 0.00733
O5 -0.00079 -0.00003 -0.00042
O6 -0.00086 -0.00035 -0.00298
O7 -0.00099 -0.00203 -0.00266
O8 -0.00817 -0.01413 -0.01480
O9 0.00148 0.00037 -0.00656
O10 -0.05806 -0.02740 0.33108
O11 -0.01212 -0.00455 -0.04416
O12 -0.00098 0.00176 -0.00171
O13 0.00125 0.00046 -0.00729
O14 0.00024 0.00076 -0.00096
O15 0.02491 -0.02274 -0.00698
O16 -0.00302 0.00231 0.00617
O17 0.00110 -0.00020 -0.00213
O18 -0.00152 -0.00073 -0.00290
O19 0.00224 0.00089 -0.00537
O20 -0.00014 -0.00113 0.00152
O21 0.00268 0.00049 -0.00246
O22 -0.00327 0.00134 0.01234
O23 0.00276 0.00173 -0.00548
O24 0.00344 -0.00062 -0.00665
O25 -0.00064 0.00111 -0.00339
O26 -0.00119 0.00012 0.00080
O27 -0.00107 -0.00021 0.00220
O28 0.00233 -0.00044 0.00309
O29 -0.00006 0.00047 -0.00099
O30 -0.00096 0.00121 -0.00280
O31 -0.00126 0.00015 -0.00247
O32 -0.00456 0.01497 -0.01027
O33 0.00122 -0.00038 -0.00278
O34 -0.00364 -0.00398 0.01481
O35 0.00590 -0.00813 -0.00712
O36 0.00130 -0.00163 -0.00464
Cl1 0.02043 0.00513 -0.01076
Cl2 -0.00394 -0.00142 0.00181
Cl3 0.00992 -0.00291 -0.00495
V1 0.00543 -0.01302 -0.00994
V2 0.00518 -0.00071 0.00590
V3 -0.00680 0.00387 0.00744
V4 -0.00089 0.00064 0.00399
V5 0.00311 0.00144 -0.00608
V6 -0.00091 0.00198 0.00114
V7 -0.00249 -0.00184 0.01064
V8 -0.00327 -0.01321 -0.05790
V9 0.00337 -0.00078 0.00504
Sn1 0.00010 -0.00246 0.00536
Sn2 -0.00640 -0.00132 0.01246
Sn3 -0.00579 0.05472 -0.07296
Sn4 -0.00082 0.00085 0.00741
Sn5 -0.00720 -0.00012 -0.00804
Sn6 -0.00147 0.00042 0.00489
Sn7 0.04045 -0.00437 -0.12668
Sn8 -0.00956 -0.00107 -0.00888
Sn9 0.00871 -0.00176 0.00700
Sn10 0.00134 0.00236 0.00355
Sn11 -0.00108 0.00068 0.00474
Sn12 0.00304 0.01337 -0.00519
Sn13 -0.00153 0.00032 0.00636
Sn14 0.00112 0.00103 -0.00513
Sn15 -0.00882 -0.00316 0.00902

O11 moved by 0.01254 -0.00822 0.00008
O1 -0.00023 0.00296 0.00160
O2 -0.00021 -0.00012 -0.00172
O3 -0.00259 -0.00031 -0.00049
O4 -0.00103 0.01905 -0.00944
O5 0.00052 -0.00086 0.00183
O6 0.00102 0.00078 0.00057
O7 -0.00226 0.00047 0.00198
O8 -0.00084 0.00076 0.00008
O9 0.00188 0.00213 0.01046
O10 -0.00598 0.00693 0.01251
O11 -0.16616 0.08143 0.00392
O12 -0.00132 -0.00025 0.00108
O13 0.00746 -0.00678 0.00569
O14 -0.00045 0.00053 -0.00269
O15 -0.00145 0.00113 -0.00207
O16 0.03030 -0.03114 -0.01889
O17 -0.00003 -0.00007 -0.00812
O18 0.00115 -0.00031 0.00136
O19 -0.00103 -0.00036 0.00169
O20 0.00023 -0.00111 0.00110
O21 0.00084 -0.00066 0.00061
O22 -0.00318 0.00035 0.00135
O23 -0.00183 -0.01071 -0.00347
O24 0.00086 -0.00073 -0.00164
O25 -0.00016 0.00016 0.00001
O26 0.00000 -0.00053 -0.00112
O27 -0.00178 -0.00057 0.00015
O28 0.00184 -0.00263 0.00029
O29 0.00015 0.00064 0.00233
O30 0.00204 -0.00116 0.00108
O31 -0.00159 -0.00022 0.00122
O32 0.00071 0.00048 0.00183
O33 -0.00059 0.00061 -0.00027
O34 -0.00241 -0.00508 0.00274
O35 -0.00067 -0.00780 -0.00376
O36 -0.00009 0.00044 -0.00088
Cl1 0.01620 0.00428 -0.00259
Cl2 0.00068 -0.00112 -0.00028
Cl3 0.01274 -0.00236 0.00076
V1 0.00310 0.00003 -0.00214
V2 -0.00025 -0.00005 -0.00163
V3 -0.00255 -0.00171 0.00421
V4 -0.00028 -0.00118 0.00028
V5 0.00351 0.00583 -0.00065
V6 0.00055 0.00067 -0.00077
V7 -0.00086 0.00269 -0.00697
V8 0.02700 -0.02013 0.00864
V9 -0.00134 -0.00084 -0.00178
Sn1 -0.00005 -0.00019 0.00078
Sn2 0.00732 -0.00574 0.01065
Sn3 0.02212 -0.02801 -0.01644
Sn4 -0.00054 -0.00288 -0.00330
Sn5 -0.00041 -0.00129 0.00253
Sn6 0.00205 0.00074 -0.00241
Sn7 0.00313 -0.00084 -0.00263
Sn8 -0.00363 -0.00024 0.00476
Sn9 0.07019 -0.01738 0.00610
Sn10 0.00062 0.00210 -0.00057
Sn11 0.00016 0.00252 0.00046
Sn12 0.00231 0.00089 0.00029
Sn13 -0.00171 0.00108 -0.00089
Sn14 -0.00055 0.00138 0.00103
Sn15 -0.01263 0.01429 0.00171

O11 moved by -0.01254 0.00822 -0.00008
O1 -0.00229 -0.00550 -0.00154
O2 0.00059 0.00058 -0.00270
O3 -0.00268 0.00023 0.00053
O4 0.00250 -0.01860 0.01142
O5 -0.00002 0.00087 0.00145
O6 -0.00096 -0.00078 -0.00103
O7 -0.00050 -0.00068 -0.00110
O8 -0.00072 -0.00074 -0.00098
O9 0.00194 -0.00326 -0.01199
O10 0.00178 -0.00895 -0.00469
O11 0.16231 -0.08174 -0.00992
O12 -0.00099 0.00024 -0.00096
O13 -0.00482 0.00663 -0.01064
O14 0.00019 -0.00053 -0.00133
O15 -0.00090 -0.00112 0.00113
O16 -0.02928 0.03033 0.02516
O17 0.00058 -0.00072 0.01024
O18 -0.00146 -0.00103 -0.00211
O19 0.00230 0.00036 -0.00451
O20 0.00004 -0.00035 0.00072
O21 0.00305 0.00183 -0.00204
O22 -0.00112 0.00145 0.00613
O23 0.00531 0.01017 -0.00362
O24 -0.00058 -0.00040 -0.00137
O25 -0.00236 0.00243 0.00005
O26 0.00038 0.00006 -0.00330
O27 -0.00346 0.00063 -0.00014
O28 -0.00030 0.00207 0.00161
O29 0.00042 0.00016 -0.00015
O30 -0.00234 0.00250 -0.00182
O31 -0.00117 0.00041 -0.00032
O32 -0.00044 0.00095 0.00001
O33 0.00114 -0.00060 -0.00032
O34 -0.00037 0.00501 -0.00692
O35 0.00423 0.00790 0.00056
O36 0.00038 0.00070 -0.00214
Cl1 -0.00074 -0.00433 -0.00396
Cl2 -0.00659 -0.00163 0.00269
Cl3 -0.01904 0.00528 0.00155
V1 0.00101 0.00000 0.00303
V2 -0.00148 0.00006 0.00015
V3 -0.00369 0.00173 0.00324
V4 0.00164 0.00115 0.00029
V5 0.00351 -0.00436 -0.00495
V6 -0.00406 0.00205 0.00008
V7 -0.00324 -0.00274 0.01346
V8 -0.02014 0.01995 -0.01516
V9 -0.00220 -0.00189 0.00105
Sn1 0.00386 -0.00305 0.00129
Sn2 -0.00891 0.00349 -0.00879
Sn3 -0.01854 0.02786 0.00442
Sn4 -0.00110 0.00297 0.00410
Sn5 0.00237 -0.00084 0.00026
Sn6 -0.00350 0.00154 0.00399
Sn7 0.00104 0.00022 0.00111
Sn8 0.00419 0.00023 -0.00673
Sn9 -0.06948 0.01963 0.00417
Sn10 0.00321 0.00116 0.00264
Sn11 0.00113 -0.00252 -0.00111
Sn12 0.00182 -0.00030 -0.00170
Sn13 0.00004 -0.00114 0.00169
Sn14 0.00248 0.00076 0.00178
Sn15 0.00605 -0.01581 0.00807

O11 moved by 0.01254 0.00822 0.00008
O1 0.00462 0.00526 0.00574
O2 -0.00027 -0.00021 -0.00269
O3 -0.00277 -0.00161 -0.00103
O4 0.02576 0.03556 -0.02386
O5 0.00054 -0.00023 0.00248
O6 0.00203 0.00131 0.00098
O7 -0.00216 0.00017 0.00185
O8 -0.00040 0.00070 0.00033
O9 0.00172 -0.00521 0.01164
O10 -0.00694 -0.01207 0.01777
O11 -0.17706 -0.09714 -0.02696
O12 -0.00079 -0.00009 0.00008
O13 0.00247 -0.00631 0.00031
O14 -0.00042 0.00035 -0.00154
O15 -0.00130 0.00057 -0.00073
O16 0.00085 -0.01614 -0.00344
O17 -0.00002 -0.00062 -0.00820
O18 0.00106 -0.00110 0.00125
O19 -0.00058 -0.00082 0.00096
O20 -0.00031 0.00004 0.00039
O21 0.00074 -0.00011 -0.00119
O22 -0.00241 0.00226 0.00394
O23 -0.00274 0.01162 -0.00408
O24 0.00084 -0.00103 -0.00164
O25 -0.00015 0.00228 -0.00003
O26 0.00013 -0.00016 -0.00111
O27 -0.00115 0.00061 0.00028
O28 0.00128 0.00197 0.00053
O29 0.00036 0.00136 0.00093
O30 0.00122 -0.00094 0.00066
O31 -0.00163 0.00030 0.00119
O32 0.00007 -0.00063 0.00178
O33 -0.00077 0.00165 0.00116
O34 -0.00403 0.00320 -0.00846
O35 0.00001 0.00695 -0.00028
O36 0.00016 0.00076 -0.00101
Cl1 0.03030 0.00662 -0.00277
Cl2 0.00067 -0.00127 -0.00041
Cl3 0.00141 -0.00130 0.00171
V1 0.00114 0.00012 0.00434
V2 -0.00068 -0.00035 -0.00194
V3 -0.01082 -0.01198 0.00257
V4 -0.00098 -0.00090 0.00024
V5 0.00266 -0.00487 -0.00316
V6 0.00089 0.00138 -0.00043
V7 -0.00201 0.00462 -0.00192
V8 0.03454 0.01835 -0.00203
V9 -0.00084 -0.00131 -0.00126
Sn1 0.00032 0.00045 0.00099
Sn2 0.00857 0.00530 0.00988
Sn3 0.02599 0.03946 0.01965
Sn4 -0.00042 -0.00198 -0.00747
Sn5 -0.00317 -0.00116 0.00624
Sn6 -0.00097 -0.00200 0.00280
Sn7 0.00378 -0.00025 -0.00361
Sn8 -0.00081 0.00014 0.00019
Sn9 0.06902 0.01389 0.00819
Sn10 0.00035 0.00097 -0.00023
Sn11 0.00298 0.00001 -0.00308
Sn12 0.00209 -0.00053 -0.00150
Sn13 -0.00160 -0.00075 -0.00058
Sn14 -0.00082 0.00119 0.00035
Sn15 0.00039 0.00366 0.00525

O11 moved by -0.01254 -0.00822 -0.00008
O1 -0.00702 -0.00773 -0.00556
O2 0.00064 0.00069 -0.00174
O3 -0.00250 0.00153 0.00102
O4 -0.02360 -0.03414 0.02492
O5 -0.00004 0.00022 0.00077
O6 -0.00196 -0.00129 -0.00140
O7 -0.00061 -0.00038 -0.00095
O8 -0.00114 -0.00068 -0.00123
O9 0.00210 0.00394 -0.01318
O10 0.00277 0.01030 -0.01001
O11 0.17294 0.09954 0.02222
O12 -0.00152 0.00008 0.00001
O13 0.00002 0.00625 -0.00546
O14 0.00016 -0.00035 -0.00244
O15 -0.00104 -0.00055 -0.00017
O16 -0.00081 0.01621 0.01057
O17 0.00058 -0.00018 0.01033
O18 -0.00138 -0.00027 -0.00200
O19 0.00186 0.00082 -0.00381
O20 0.00057 -0.00151 0.00142
O21 0.00317 0.00129 -0.00024
O22 -0.00186 -0.00041 0.00354
O23 0.00637 -0.01230 -0.00295
O24 -0.00056 -0.00011 -0.00137
O25 -0.00237 0.00036 0.00010
O26 0.00025 -0.00032 -0.00330
O27 -0.00409 -0.00055 -0.00028
O28 0.00026 -0.00241 0.00137
O29 0.00020 -0.00057 0.00128
O30 -0.00151 0.00230 -0.00142
O31 -0.00114 -0.00010 -0.00028
O32 0.00019 0.00208 0.00006
O33 0.00128 -0.00163 -0.00174
O34 0.00122 -0.00327 0.00428
O35 0.00345 -0.00693 -0.00300
O36 0.00011 0.00038 -0.00200
Cl1 -0.01549 -0.00686 -0.00384
Cl2 -0.00662 -0.00148 0.00282
Cl3 -0.00735 0.00410 0.00066
V1 0.00299 -0.00011 -0.00344
V2 -0.00101 0.00035 0.00046
V3 0.00474 0.01185 0.00480
V4 0.00233 0.00088 0.00029
V5 0.00438 0.00635 -0.00243
V6 -0.00440 0.00136 -0.00027
V7 -0.00216 -0.00465 0.00854
V8 -0.02735 -0.01935 -0.00375
V9 -0.00271 -0.00144 0.00052
Sn1 0.00350 -0.00369 0.00109
Sn2 -0.01018 -0.00765 -0.00803
Sn3 -0.02225 -0.04191 -0.03368
Sn4 -0.00120 0.00210 0.00817
Sn5 0.00508 -0.00093 -0.00335
Sn6 -0.00054 0.00430 -0.00122
Sn7 0.00039 -0.00034 0.00208
Sn8 0.00144 -0.00014 -0.00231
Sn9 -0.06802 -0.01257 0.00220
Sn10 0.00348 0.00230 0.00230
Sn11 -0.00163 0.00000 0.00245
Sn12 0.00202 0.00110 0.00008
Sn13 -0.00008 0.00066 0.00136
Sn14 0.00274 0.00091 0.00246
Sn15 -0.00710 -0.00545 0.00469

O11 moved by -0.00532 0.00000 0.01402
O1 0.00071 0.00051 -0.00470
O2 0.00025 0.00132 -0.00159
O3 -0.00774 -0.00152 0.00144
O4 -0.01996 -0.02345 0.00583
O5 0.00020 0.00105 0.00083
O6 -0.00208 -0.00060 -0.00041
O7 -0.00112 0.00193 0.00196
O8 0.00079 0.00204 0.00285
O9 0.01031 -0.00137 0.02375
O10 0.00689 -0.00296 0.04265
O11 0.06553 -0.02256 -0.17203
O12 -0.00241 -0.00012 0.00216
O13 0.00378 -0.00188 -0.00878
O14 0.00006 -0.00114 -0.00114
O15 -0.00580 0.00161 0.00188
O16 -0.02593 0.02699 0.01057
O17 0.00053 -0.00065 0.01719
O18 0.00176 -0.00078 -0.00020
O19 0.00095 -0.00135 -0.00007
O20 0.00202 -0.00172 0.00356
O21 0.00143 -0.00023 -0.00239
O22 -0.00140 0.00343 0.00637
O23 0.00327 0.00003 -0.00863
O24 -0.00207 0.00004 0.00093
O25 -0.00269 0.00037 -0.00341
O26 0.00018 -0.00033 -0.00335
O27 -0.00580 -0.00044 0.00034
O28 0.00002 0.00033 0.00209
O29 0.00061 -0.00079 -0.00025
O30 -0.00152 0.00061 -0.00024
O31 -0.00130 0.00026 0.00052
O32 0.00165 -0.00089 0.00447
O33 -0.00007 0.00047 -0.00245
O34 0.00037 -0.00691 0.00602
O35 0.00143 -0.00287 -0.00888
O36 -0.00009 0.00089 -0.00057
Cl1 0.00813 -0.00060 -0.00511
Cl2 -0.00452 -0.00155 0.00184
Cl3 -0.00350 0.00266 -0.00012
V1 0.00486 0.00211 -0.00779
V2 -0.00227 -0.00101 -0.00182
V3 -0.00237 0.00339 0.01172
V4 0.00276 0.00189 -0.00144
V5 0.00343 0.00127 -0.00327
V6 -0.00553 0.00142 -0.00402
V7 -0.00713 0.00661 0.00456
V8 -0.00658 0.00069 0.03080
V9 -0.00355 -0.00090 -0.00174
Sn1 0.00458 -0.00508 -0.00166
Sn2 0.00374 -0.00237 -0.01005
Sn3 -0.00216 0.02834 0.04061
Sn4 -0.00452 -0.00451 0.00195
Sn5 0.00607 -0.00151 -0.00261
Sn6 -0.00197 0.00346 0.00516
Sn7 0.00804 -0.00095 -0.01573
Sn8 0.00515 0.00059 -0.00582
Sn9 -0.03108 0.00300 0.02890
Sn10 0.00283 0.00189 0.00020
Sn11 -0.00082 -0.00174 0.00479
Sn12 0.00285 -0.00119 -0.00430
Sn13 0.00109 0.00035 0.00286
Sn14 0.00243 0.00096 0.00025
Sn15 -0.00274 -0.00652 0.01553

O11 moved by 0.00532 0.00000 -0.01402
O1 -0.00328 -0.00317 0.00463
O2 0.00014 -0.00085 -0.00283
O3 0.00251 0.00145 -0.00142
O4 0.02175 0.02423 -0.00376
O5 0.00031 -0.00105 0.00245
O6 0.00211 0.00059 -0.00006
O7 -0.00164 -0.00212 -0.00107
O8 -0.00237 -0.00206 -0.00376
O9 -0.00607 0.00017 -0.02451
O10 -0.01156 0.00126 -0.03586
O11 -0.06092 0.02417 0.16582
O12 0.00009 0.00011 -0.00204
O13 -0.00135 0.00197 0.00351
O14 -0.00033 0.00114 -0.00284
O15 0.00346 -0.00162 -0.00277
O16 0.02658 -0.02736 -0.00337
O17 0.00005 -0.00014 -0.01493
O18 -0.00205 -0.00058 -0.00058
O19 0.00036 0.00136 -0.00278
O20 -0.00176 0.00027 -0.00173
O21 0.00252 0.00140 0.00093
O22 -0.00286 -0.00164 0.00119
O23 0.00032 -0.00039 0.00155
O24 0.00237 -0.00120 -0.00395
O25 0.00015 0.00224 0.00341
O26 0.00022 -0.00013 -0.00107
O27 0.00055 0.00051 -0.00034
O28 0.00148 -0.00084 -0.00016
O29 -0.00005 0.00158 0.00246
O30 0.00119 0.00074 -0.00054
O31 -0.00145 -0.00006 0.00035
O32 -0.00139 0.00236 -0.00266
O33 0.00064 -0.00048 0.00181
O34 -0.00318 0.00694 -0.01022
O35 0.00211 0.00283 0.00558
O36 0.00036 0.00024 -0.00243
Cl1 0.00732 0.00061 -0.00140
Cl2 -0.00142 -0.00121 0.00058
Cl3 -0.00239 0.00007 0.00252
V1 -0.00075 -0.00210 0.00867
V2 0.00052 0.00101 0.00036
V3 -0.00383 -0.00333 -0.00427
V4 -0.00138 -0.00189 0.00198
V5 0.00360 0.00022 -0.00237
V6 0.00200 0.00132 0.00330
V7 0.00288 -0.00655 0.00217
V8 0.01318 -0.00066 -0.03778
V9 0.00001 -0.00184 0.00103
Sn1 -0.00074 0.00184 0.00372
Sn2 -0.00600 0.00003 0.01295
Sn3 0.00490 -0.03108 -0.05404
Sn4 0.00282 0.00454 -0.00103
Sn5 -0.00412 -0.00061 0.00536
Sn6 0.00040 -0.00120 -0.00348
Sn7 -0.00396 0.00037 0.01429
Sn8 -0.00452 -0.00058 0.00370
Sn9 0.02520 -0.00126 -0.01852
Sn10 0.00102 0.00138 0.00187
Sn11 0.00207 0.00179 -0.00531
Sn12 0.00128 0.00177 0.00281
Sn13 -0.00275 -0.00042 -0.00199
Sn14 -0.00047 0.00116 0.00252
Sn15 -0.00388 0.00474 -0.00566

O12 moved by 0.01254 -0.00822 0.00008
O1 -0.00101 -0.00178 -0.00029
O2 0.02049 -0.01057 0.00392
O3 -0.01075 -0.00342 0.01244
O4 -0.00076 0.00046 0.00115
O5 0.02560 0.00628 -0.02139
O6 0.00006 -0.00198 -0.00072
O7 0.00233 -0.00505 -0.00028
O8 0.00195 -0.00170 0.00256
O9 0.00273 -0.00136 -0.00093
O10 -0.00259 0.00007 0.00446
O11 0.00200 0.00059 -0.00447
O12 -0.14567 0.14634 0.09272
O13 0.00098 0.00071 -0.00284
O14 0.00135 -0.00071 -0.00131
O15 -0.00105 -0.00228 0.00059
O16 -0.00007 -0.00027 0.00348
O17 0.00355 -0.00362 -0.00102
O18 -0.00097 -0.00271 0.00655
O19 0.00782 0.00098 0.00586
O20 0.02027 -0.01576 -0.00634
O21 0.00082 0.00223 -0.00110
O22 -0.00133 -0.00219 0.00288
O23 0.00178 -0.00075 -0.00469
O24 -0.00175 -0.01406 0.00055
O25 -0.00160 0.00101 -0.00210
O26 0.00371 0.00806 0.00128
O27 -0.01242 -0.00957 -0.01518
O28 -0.00142 -0.00020 -0.00110
O29 0.00013 0.00219 0.00111
O30 -0.00892 -0.00033 -0.00959
O31 -0.00158 0.00134 0.00166
O32 0.00692 0.01179 -0.00024
O33 0.00089 0.00006 -0.00223
O34 0.00077 -0.00151 -0.02367
O35 0.00193 0.00027 -0.00608
O36 -0.00351 -0.01164 0.00115
Cl1 0.00812 -0.00004 -0.00330
Cl2 -0.00200 -0.00144 0.00070
Cl3 -0.00240 0.00139 0.00059
V1 0.02271 -0.01385 0.00805
V2 -0.01273 -0.00009 -0.00482
V3 -0.00287 -0.00012 0.00525
V4 0.00035 0.00752 -0.00012
V5 0.00472 0.00489 0.00258
V6 -0.01260 0.00959 -0.00417
V7 0.00203 -0.00672 -0.00097
V8 0.00580 -0.00527 -0.00025
V9 -0.00599 -0.00574 -0.00195
Sn1 0.06111 -0.07922 -0.04561
Sn2 -0.00185 -0.00051 0.00344
Sn3 0.00182 0.00103 -0.00454
Sn4 -0.00369 0.00313 0.00144
Sn5 0.00069 0.00048 -0.00778
Sn6 -0.00075 0.00098 0.00158
Sn7 0.00810 -0.00254 -0.00568
Sn8 -0.00087 0.00007 -0.00150
Sn9 -0.00371 0.00080 0.00547
Sn10 0.01723 -0.01845 -0.00209
Sn11 -0.00074 -0.00023 0.00876
Sn12 0.00127 0.01202 0.00046
Sn13 0.00172 0.00252 0.00276
Sn14 0.00687 -0.00046 -0.00162
Sn15 -0.00300 -0.00067 0.00654

O12 moved by -0.01254 0.00822 -0.00008
O1 -0.00153 -0.00084 0.00035
O2 -0.01955 0.01075 -0.00818
O3 0.00549 0.00338 -0.01240
O4 0.00232 0.00005 0.00074
O5 -0.02469 -0.00600 0.02416
O6 -0.00001 0.00198 0.00025
O7 -0.00506 0.00490 0.00112
O8 -0.00352 0.00174 -0.00347
O9 0.00119 0.00019 -0.00048
O10 -0.00170 -0.00184 0.00306
O11 0.00158 -0.00006 -0.00256
O12 0.14013 -0.13806 -0.08889
O13 0.00152 -0.00071 -0.00230
O14 -0.00163 0.00068 -0.00268
O15 -0.00128 0.00226 -0.00150
O16 0.00039 0.00027 0.00361
O17 -0.00305 0.00285 0.00322
O18 0.00078 0.00129 -0.00721
O19 -0.00661 -0.00102 -0.00881
O20 -0.02057 0.01475 0.00843
O21 0.00309 -0.00105 -0.00033
O22 -0.00294 0.00397 0.00465
O23 0.00180 0.00022 -0.00234
O24 0.00192 0.01277 -0.00352
O25 -0.00094 0.00161 0.00215
O26 -0.00343 -0.00851 -0.00577
O27 0.00742 0.00957 0.01514
O28 0.00299 -0.00032 0.00298
O29 0.00044 -0.00146 0.00108
O30 0.00854 0.00177 0.00880
O31 -0.00115 -0.00108 -0.00081
O32 -0.00670 -0.01042 0.00202
O33 -0.00034 -0.00006 0.00162
O34 -0.00363 0.00168 0.01960
O35 0.00156 -0.00028 0.00283
O36 0.00389 0.01283 -0.00423
Cl1 0.00726 0.00004 -0.00321
Cl2 -0.00392 -0.00132 0.00170
Cl3 -0.00352 0.00137 0.00181
V1 -0.01882 0.01332 -0.00632
V2 0.01093 -0.00007 0.00339
V3 -0.00331 0.00012 0.00216
V4 0.00103 -0.00752 0.00068
V5 0.00227 -0.00341 -0.00823
V6 0.00911 -0.00681 0.00363
V7 -0.00630 0.00666 0.00748
V8 0.00122 0.00378 -0.00539
V9 0.00247 0.00301 0.00124
Sn1 -0.05367 0.06869 0.04288
Sn2 0.00037 -0.00179 -0.00188
Sn3 0.00198 -0.00104 -0.00721
Sn4 0.00199 -0.00300 -0.00063
Sn5 0.00129 -0.00262 0.01048
Sn6 -0.00072 0.00132 -0.00001
Sn7 -0.00398 0.00195 0.00420
Sn8 0.00150 -0.00005 -0.00060
Sn9 -0.00299 0.00088 0.00439
Sn10 -0.01362 0.02100 0.00445
Sn11 0.00206 0.00023 -0.00935
Sn12 0.00271 -0.01152 -0.00190
Sn13 -0.00340 -0.00261 -0.00191
Sn14 -0.00494 0.00258 0.00450
Sn15 -0.00371 -0.00101 0.00332

O12 moved by -0.00532 0.00000 0.01402
O1 -0.00075 -0.00284 0.00557
O2 -0.00599 0.00531 -0.01174
O3 0.00890 -0.02719 0.02564
O4 0.00502 0.00008 0.00511
O5 -0.04595 0.00000 0.03082
O6 -0.00015 0.00000 0.00036
O7 -0.00200 0.00317 -0.00235
O8 -0.00437 0.00000 -0.00615
O9 0.00728 -0.00144 0.00283
O10 -0.00392 -0.00577 0.00492
O11 0.00233 -0.00078 -0.00070
O12 0.16238 0.00000 -0.25163
O13 0.00129 0.00000 0.00251
O14 -0.00193 0.00000 -0.00427
O15 -0.00042 0.00000 -0.00304
O16 0.00128 0.00000 0.00470
O17 -0.00259 0.00353 0.00332
O18 0.01093 -0.01379 0.01806
O19 0.00658 0.00000 -0.00394
O20 -0.01757 0.01699 -0.00037
O21 0.00728 0.00144 0.00283
O22 -0.00392 0.00577 0.00492
O23 0.00233 0.00078 -0.00070
O24 0.00360 0.00228 -0.00884
O25 -0.00075 0.00284 0.00557
O26 -0.00599 -0.00531 -0.01174
O27 0.00890 0.02719 0.02564
O28 0.00502 -0.00008 0.00511
O29 -0.00259 -0.00353 0.00332
O30 0.01093 0.01379 0.01806
O31 -0.00200 -0.00317 -0.00235
O32 -0.01757 -0.01699 -0.00037
O33 0.00057 0.00000 0.00380
O34 -0.00702 0.00000 0.03932
O35 0.00228 0.00000 0.00700
O36 0.00360 -0.00228 -0.00884
Cl1 0.00660 0.00000 -0.00236
Cl2 -0.00502 -0.00135 0.00261
Cl3 -0.00502 0.00135 0.00261
V1 -0.02466 0.00000 0.01904
V2 0.01333 0.00000 0.01196
V3 -0.00454 0.00000 -0.00160
V4 0.00238 0.00000 0.00149
V5 0.00209 -0.00792 -0.01297
V6 0.00452 -0.00240 0.00895
V7 -0.01642 0.00000 -0.00620
V8 0.00209 0.00792 -0.01297
V9 0.00452 0.00240 0.00895
Sn1 -0.03398 0.02820 0.04841
Sn2 -0.00222 -0.00204 -0.00439
Sn3 0.00120 0.00000 -0.00988
Sn4 -0.00587 0.00702 -0.00410
Sn5 -0.01039 -0.00136 0.00459
Sn6 -0.00222 0.00204 -0.00439
Sn7 0.00129 0.01384 0.00832
Sn8 0.00126 0.00000 0.00030
Sn9 -0.00384 0.00233 -0.00093
Sn10 -0.03398 -0.02820 0.04841
Sn11 0.00270 0.00000 -0.01605
Sn12 0.00129 -0.01384 0.00832
Sn13 -0.00587 -0.00702 -0.00410
Sn14 -0.01039 0.00136 0.00459
Sn15 -0.00384 -0.00233 -0.00093

O12 moved by 0.00532 0.00000 -0.01402
O1 -0.00178 0.00022 -0.00545
O2 0.00605 -0.00464 0.00718
O3 -0.01364 0.02638 -0.02517
O4 -0.00337 0.00042 -0.00316
O5 0.04742 0.00000 -0.02802
O6 0.00023 0.00000 -0.00076
O7 -0.00074 -0.00336 0.00321
O8 0.00277 0.00000 0.00515
O9 -0.00332 0.00022 -0.00419
O10 -0.00039 0.00390 0.00260
O11 0.00125 0.00127 -0.00626
O12 -0.16533 0.00000 0.24800
O13 0.00119 0.00000 -0.00755
O14 0.00161 0.00000 0.00022
O15 -0.00191 0.00000 0.00203
O16 -0.00094 0.00000 0.00241
O17 0.00307 -0.00426 -0.00106
O18 -0.01126 0.01257 -0.01882
O19 -0.00515 0.00000 0.00124
O20 0.01732 -0.01787 0.00203
O21 -0.00332 -0.00022 -0.00419
O22 -0.00039 -0.00390 0.00260
O23 0.00125 -0.00127 -0.00626
O24 -0.00328 -0.00314 0.00571
O25 -0.00178 -0.00022 -0.00545
O26 0.00605 0.00464 0.00718
O27 -0.01364 -0.02638 -0.02517
O28 -0.00337 -0.00042 -0.00316
O29 0.00307 0.00426 -0.00106
O30 -0.01126 -0.01257 -0.01882
O31 -0.00074 0.00336 0.00321
O32 0.01732 0.01787 0.00203
O33 0.00001 0.00000 -0.00436
O34 0.00393 0.00000 -0.04217
O35 0.00122 0.00000 -0.01009
O36 -0.00328 0.00314 0.00571
Cl1 0.00877 0.00000 -0.00414
Cl2 -0.00095 -0.00140 -0.00019
Cl3 -0.00095 0.00140 -0.00019
V1 0.02448 0.00000 -0.01266
V2 -0.01495 0.00000 -0.01349
V3 -0.00167 0.00000 0.00893
V4 -0.00088 0.00000 -0.00103
V5 0.00489 0.00916 0.00712
V6 -0.00791 0.00508 -0.00948
V7 0.01219 0.00000 0.01255
V8 0.00489 -0.00916 0.00712
V9 -0.00791 -0.00508 -0.00948
Sn1 0.04039 -0.03609 -0.04810
Sn2 0.00073 -0.00026 0.00586
Sn3 0.00258 0.00000 -0.00192
Sn4 0.00415 -0.00686 0.00480
Sn5 0.01217 -0.00083 -0.00157
Sn6 0.00073 0.00026 0.00586
Sn7 0.00268 -0.01418 -0.00945
Sn8 -0.00058 0.00000 -0.00231
Sn9 -0.00286 -0.00060 0.01070
Sn10 0.04039 0.03609 -0.04810
Sn11 -0.00135 0.00000 0.01535
Sn12 0.00268 0.01418 -0.00945
Sn13 0.00415 0.00686 0.00480
Sn14 0.01217 0.00083 -0.00157
Sn15 -0.00286 0.00060 0.01070

O13 moved by 0.01254 -0.00822 0.00008
O1 -0.00159 -0.01303 -0.00049
O2 0.00069 -0.00011 -0.00307
O3 -0.00285 -0.00009 -0.00019
O4 0.00133 -0.00106 0.00174
O5 0.00023 0.00031 0.00258
O6 0.00062 -0.00207 0.00022
O7 -0.00103 -0.00246 -0.00189
O8 -0.00080 -0.00025 -0.00074
O9 0.02563 -0.02158 -0.02081
O10 -0.00079 -0.00187 0.00453
O11 0.00960 -0.00367 0.00280
O12 -0.00142 0.00071 0.00001
O13 -0.07778 0.14633 -0.01270
O14 0.00048 0.00025 -0.00287
O15 -0.00138 -0.00017 -0.00007
O16 -0.00394 0.00817 0.01195
O17 0.00234 -0.00086 0.00008
O18 -0.00347 -0.00059 -0.00297
O19 0.00275 -0.00144 -0.00522
O20 -0.00042 -0.00049 0.00015
O21 0.00027 0.00940 -0.00379
O22 -0.00171 0.00135 0.00367
O23 0.00126 0.00328 -0.00260
O24 0.00053 -0.00154 -0.00112
O25 -0.00430 -0.01408 0.00145
O26 0.00034 0.00004 -0.00298
O27 -0.00312 0.00019 -0.00034
O28 -0.00002 -0.00009 0.00027
O29 0.00027 0.00065 0.00118
O30 -0.00009 -0.00251 0.01063
O31 -0.00208 -0.00003 0.00063
O32 -0.00023 0.00055 0.00044
O33 0.00383 -0.00281 0.00127
O34 -0.00081 0.00021 -0.00298
O35 0.00244 -0.00034 -0.00246
O36 -0.00001 0.00031 -0.00188
Cl1 0.00862 0.00009 -0.00304
Cl2 -0.00243 0.00064 -0.00072
Cl3 0.00902 -0.00243 -0.00795
V1 0.00228 -0.00005 0.00175
V2 -0.00172 0.00156 -0.00055
V3 -0.00317 0.00701 0.00448
V4 0.00009 0.00007 0.00039
V5 0.00362 -0.00021 -0.00283
V6 -0.00223 0.00221 0.00231
V7 0.01558 -0.01331 -0.00495
V8 -0.00197 0.00131 -0.00399
V9 -0.00154 -0.00245 0.00068
Sn1 -0.00062 -0.00097 -0.00090
Sn2 -0.01139 0.00094 -0.00048
Sn3 -0.00181 -0.00265 -0.00982
Sn4 0.00199 0.00766 0.00516
Sn5 0.00128 -0.00106 0.00189
Sn6 -0.00158 -0.00013 0.00067
Sn7 0.00224 -0.00005 -0.00063
Sn8 0.00165 -0.00026 -0.00096
Sn9 0.02855 -0.07149 0.05283
Sn10 0.00312 0.00091 0.00222
Sn11 -0.00563 -0.00138 -0.00230
Sn12 0.00231 0.00006 -0.00018
Sn13 0.00374 0.00194 -0.00562
Sn14 0.00138 0.00143 0.00276
Sn15 0.00390 -0.02996 -0.00463

O13 moved by -0.01254 0.00822 -0.00008
O1 -0.00090 0.01061 0.00060
O2 -0.00031 0.00058 -0.00134
O3 -0.00238 0.00003 0.00019
O4 0.00027 0.00150 0.00021
O5 0.00026 -0.00030 0.00068
O6 -0.00056 0.00208 -0.00066
O7 -0.00174 0.00227 0.00282
O8 -0.00076 0.00025 -0.00018
O9 -0.02228 0.02094 0.02001
O10 -0.00348 0.00005 0.00290
O11 -0.00626 0.00430 -0.00999
O12 -0.00088 -0.00070 0.00007
O13 0.08082 -0.15074 0.01044
O14 -0.00073 -0.00025 -0.00112
O15 -0.00094 0.00017 -0.00083
O16 0.00440 -0.00823 -0.00476
O17 -0.00178 0.00006 0.00213
O18 0.00316 -0.00086 0.00214
O19 -0.00133 0.00148 0.00222
O20 0.00068 -0.00098 0.00165
O21 0.00387 -0.00806 0.00225
O22 -0.00257 0.00045 0.00382
O23 0.00234 -0.00384 -0.00444
O24 -0.00025 0.00040 -0.00190
O25 0.00171 0.01651 -0.00136
O26 0.00004 -0.00051 -0.00145
O27 -0.00213 -0.00012 0.00035
O28 0.00157 -0.00037 0.00166
O29 0.00032 0.00014 0.00099
O30 -0.00025 0.00385 -0.01127
O31 -0.00069 0.00026 0.00026
O32 0.00049 0.00092 0.00136
O33 -0.00325 0.00282 -0.00185
O34 -0.00197 -0.00020 -0.00124
O35 0.00108 0.00037 -0.00075
O36 0.00029 0.00082 -0.00115
Cl1 0.00676 -0.00009 -0.00347
Cl2 -0.00349 -0.00339 0.00314
Cl3 -0.01472 0.00509 0.01013
V1 0.00182 0.00004 -0.00079
V2 0.00004 -0.00158 -0.00092
V3 -0.00301 -0.00702 0.00295
V4 0.00127 -0.00005 0.00015
V5 0.00343 0.00165 -0.00281
V6 -0.00131 0.00059 -0.00303
V7 -0.01972 0.01318 0.01191
V8 0.00892 -0.00282 -0.00163
V9 -0.00199 -0.00035 -0.00136
Sn1 0.00445 -0.00230 0.00298
Sn2 0.00996 -0.00320 0.00203
Sn3 0.00550 0.00274 -0.00190
Sn4 -0.00371 -0.00757 -0.00441
Sn5 0.00065 -0.00104 0.00091
Sn6 0.00003 0.00243 0.00088
Sn7 0.00187 -0.00054 -0.00077
Sn8 -0.00102 0.00026 -0.00114
Sn9 -0.03531 0.07709 -0.04649
Sn10 0.00073 0.00234 -0.00012
Sn11 0.00689 0.00134 0.00165
Sn12 0.00180 0.00053 -0.00123
Sn13 -0.00535 -0.00208 0.00639
Sn14 0.00056 0.00068 0.00006
Sn15 -0.01092 0.02840 0.01446

O13 moved by -0.00532 0.00000 0.01402
O1 -0.00019 -0.00261 -0.00833
O2 -0.00100 0.00134 0.00111
O3 -0.00293 -0.00069 0.00232
O4 -0.00008 -0.00233 0.00175
O5 0.00182 0.00000 -0.00015
O6 -0.00046 0.00000 -0.00235
O7 -0.00182 0.00329 0.00242
O8 0.00083 0.00000 0.00274
O9 -0.02461 0.02444 0.00522
O10 -0.00179 -0.00217 0.00860
O11 0.00651 -0.00269 -0.00886
O12 -0.00137 0.00000 0.00503
O13 0.02615 0.00000 -0.25461
O14 -0.00319 0.00000 0.00431
O15 -0.00095 0.00000 0.00574
O16 0.02480 0.00000 0.04711
O17 -0.00138 -0.00044 -0.00074
O18 0.00690 0.01251 0.01094
O19 -0.02160 0.00000 0.02698
O20 0.00213 -0.00063 0.00527
O21 -0.02461 -0.02444 0.00522
O22 -0.00179 0.00217 0.00860
O23 0.00651 0.00269 -0.00886
O24 -0.00030 -0.00211 0.00196
O25 -0.00019 0.00261 -0.00833
O26 -0.00100 -0.00134 0.00111
O27 -0.00293 0.00069 0.00232
O28 -0.00008 0.00233 0.00175
O29 -0.00138 0.00044 -0.00074
O30 0.00690 -0.01251 0.01094
O31 -0.00182 -0.00329 0.00242
O32 0.00213 0.00063 0.00527
O33 -0.00084 0.00000 -0.00409
O34 -0.00309 0.00000 0.00526
O35 0.00153 0.00000 -0.00455
O36 -0.00030 0.00211 0.00196
Cl1 0.00841 0.00000 -0.00378
Cl2 -0.01643 -0.00616 0.00950
Cl3 -0.01643 0.00616 0.00950
V1 0.00301 0.00000 -0.01069
V2 0.00009 0.00000 -0.00347
V3 -0.00334 0.00000 0.00685
V4 0.00127 0.00000 -0.00050
V5 0.00902 -0.00306 -0.00567
V6 0.00110 -0.00495 -0.00639
V7 0.00441 0.00000 0.02180
V8 0.00902 0.00306 -0.00567
V9 0.00110 0.00495 -0.00639
Sn1 -0.00300 -0.00173 -0.00465
Sn2 0.00723 -0.00108 0.01188
Sn3 -0.01438 0.00000 -0.00664
Sn4 -0.00320 -0.01181 0.00701
Sn5 0.00129 -0.00020 -0.00372
Sn6 0.00723 0.00108 0.01188
Sn7 0.00158 0.00140 -0.00881
Sn8 0.00493 0.00000 -0.01282
Sn9 0.00608 -0.03164 0.06431
Sn10 -0.00300 0.00173 -0.00465
Sn11 0.00178 0.00000 0.00758
Sn12 0.00158 -0.00140 -0.00881
Sn13 -0.00320 0.01181 0.00701
Sn14 0.00129 0.00020 -0.00372
Sn15 0.00608 0.03164 0.06431

O13 moved by 0.00532 0.00000 -0.01402
O1 -0.00232 -0.00023 0.00825
O2 0.00137 -0.00084 -0.00545
O3 -0.00229 0.00061 -0.00226
O4 0.00169 0.00280 0.00024
O5 -0.00128 0.00000 0.00337
O6 0.00047 0.00000 0.00180
O7 -0.00094 -0.00342 -0.00153
O8 -0.00238 0.00000 -0.00361
O9 0.02794 -0.02503 -0.00679
O10 -0.00252 0.00037 -0.00104
O11 -0.00277 0.00314 0.00185
O12 -0.00093 0.00000 -0.00482
O13 -0.01878 0.00000 0.24600
O14 0.00285 0.00000 -0.00817
O15 -0.00136 0.00000 -0.00661
O16 -0.02499 0.00000 -0.04068
O17 0.00192 -0.00035 0.00288
O18 -0.00698 -0.01342 -0.01141
O19 0.02209 0.00000 -0.02881
O20 -0.00182 -0.00082 -0.00337
O21 0.02794 0.02503 -0.00679
O22 -0.00252 -0.00037 -0.00104
O23 -0.00277 -0.00314 0.00185
O24 0.00058 0.00094 -0.00492
O25 -0.00232 0.00023 0.00825
O26 0.00137 0.00084 -0.00545
O27 -0.00229 -0.00061 -0.00226
O28 0.00169 -0.00280 0.00024
O29 0.00192 0.00035 0.00288
O30 -0.00698 0.01342 -0.01141
O31 -0.00094 0.00342 -0.00153
O32 -0.00182 0.00082 -0.00337
O33 0.00137 0.00000 0.00339
O34 0.00027 0.00000 -0.00931
O35 0.00205 0.00000 0.00132
O36 0.00058 -0.00094 -0.00492
Cl1 0.00698 0.00000 -0.00272
Cl2 0.01063 0.00352 -0.00717
Cl3 0.01063 -0.00352 -0.00717
V1 0.00110 0.00000 0.01138
V2 -0.00178 0.00000 0.00196
V3 -0.00293 0.00000 0.00045
V4 0.00013 0.00000 0.00106
V5 -0.00200 0.00447 -0.00009
V6 -0.00454 0.00749 0.00556
V7 -0.00961 0.00000 -0.00994
V8 -0.00200 -0.00447 -0.00009
V9 -0.00454 -0.00749 0.00556
Sn1 0.00671 -0.00155 0.00661
Sn2 -0.00863 -0.00120 -0.01008
Sn3 0.01810 0.00000 -0.00533
Sn4 0.00151 0.01167 -0.00591
Sn5 0.00064 -0.00191 0.00643
Sn6 -0.00863 0.00120 -0.01008
Sn7 0.00253 -0.00198 0.00726
Sn8 -0.00433 0.00000 0.01062
Sn9 -0.01401 0.03638 -0.05571
Sn10 0.00671 0.00155 0.00661
Sn11 -0.00042 0.00000 -0.00808
Sn12 0.00253 0.00198 0.00726
Sn13 0.00151 -0.01167 -0.00591
Sn14 0.00064 0.00191 0.00643
Sn15 -0.01401 -0.03638 -0.05571

O14 moved by 0.01254 -0.00822 0.00008
O1 -0.00092 -0.00050 0.00086
O2 -0.00275 -0.00640 -0.00252
O3 0.00071 -0.00182 0.00040
O4 0.00126 -0.00008 0.00098
O5 -0.00024 -0.00211 0.00091
O6 0.01333 0.00197 0.01111
O7 -0.00196 0.00151 0.00214
O8 0.00148 -0.00124 0.00060
O9 0.00016 0.00136 -0.00174
O10 -0.00128 -0.00254 0.00423
O11 0.00120 0.00037 -0.00288
O12 0.00035 -0.00069 -0.00097
O13 0.00186 0.00025 -0.00502
O14 -0.15241 0.09753 -0.00099
O15 0.00640 0.00105 -0.01056
O16 -0.00028 0.00033 0.00300
O17 -0.00198 -0.01104 0.01715
O18 0.00115 0.00191 0.00020
O19 0.01649 0.00647 -0.02065
O20 0.00645 0.00647 0.00301
O21 0.00073 -0.00006 -0.00276
O22 -0.00148 0.00224 0.00325
O23 0.00179 -0.00019 -0.00400
O24 0.01466 -0.01200 -0.00127
O25 -0.00087 0.00042 0.00061
O26 -0.00467 -0.00678 0.00114
O27 -0.00177 0.00180 0.00014
O28 0.00088 -0.00036 0.00140
O29 -0.01194 0.00257 -0.00849
O30 0.00325 -0.00191 0.00112
O31 0.00819 -0.01938 -0.01037
O32 0.02219 -0.00793 0.01125
O33 0.00200 -0.00146 -0.00063
O34 -0.00185 0.00060 0.00061
O35 0.00178 -0.00008 -0.00119
O36 0.00543 0.00985 -0.00326
Cl1 0.00769 0.00006 -0.00312
Cl2 -0.00333 -0.00133 0.00026
Cl3 -0.00268 0.00151 0.00155
V1 -0.00559 -0.00531 -0.00409
V2 0.00068 0.00759 -0.00313
V3 -0.00329 0.00029 0.00345
V4 0.03326 -0.02055 0.01329
V5 0.00387 -0.00008 -0.00337
V6 0.02019 -0.01653 -0.00510
V7 -0.00772 -0.00071 0.01284
V8 0.00310 -0.00009 -0.00364
V9 0.03287 -0.03077 -0.01076
Sn1 -0.00042 0.00955 -0.00185
Sn2 0.00146 -0.00158 -0.00343
Sn3 0.00122 0.00001 -0.00448
Sn4 -0.00395 -0.00460 -0.00013
Sn5 0.00025 0.00014 0.00269
Sn6 0.00073 0.00083 0.00289
Sn7 -0.00965 0.00940 0.00113
Sn8 0.01496 -0.00857 0.00254
Sn9 -0.00353 -0.00005 0.00569
Sn10 0.00661 -0.00124 0.00121
Sn11 0.00072 0.00027 -0.00004
Sn12 -0.00394 -0.00553 0.00035
Sn13 -0.00869 0.00449 0.00447
Sn14 0.00154 0.00297 -0.00165
Sn15 -0.00367 -0.00030 0.00563

O14 moved by -0.01254 0.00822 -0.00008
O1 -0.00164 -0.00211 -0.00085
O2 0.00324 0.00692 -0.00193
O3 -0.00583 0.00176 -0.00034
O4 0.00030 0.00057 0.00093
O5 0.00075 0.00209 0.00233
O6 -0.01342 -0.00210 -0.01171
O7 -0.00090 -0.00194 -0.00116
O8 -0.00307 0.00117 -0.00149
O9 0.00373 -0.00254 0.00029
O10 -0.00300 0.00076 0.00334
O11 0.00238 0.00015 -0.00414
O12 -0.00265 0.00070 0.00107
O13 0.00063 -0.00025 -0.00016
O14 0.15137 -0.09220 0.00221
O15 -0.00883 -0.00112 0.00982
O16 0.00070 -0.00033 0.00402
O17 0.00271 0.01030 -0.01510
O18 -0.00147 -0.00328 -0.00099
O19 -0.01513 -0.00636 0.01763
O20 -0.00630 -0.00787 -0.00123
O21 0.00315 0.00126 0.00130
O22 -0.00280 -0.00049 0.00428
O23 0.00179 -0.00032 -0.00303
O24 -0.01455 0.01094 -0.00194
O25 -0.00168 0.00219 -0.00060
O26 0.00500 0.00634 -0.00551
O27 -0.00344 -0.00173 -0.00011
O28 0.00067 -0.00014 0.00052
O29 0.01236 -0.00163 0.01071
O30 -0.00355 0.00330 -0.00191
O31 -0.01070 0.01897 0.01102
O32 -0.02133 0.00905 -0.00914
O33 -0.00151 0.00144 -0.00002
O34 -0.00096 -0.00058 -0.00484
O35 0.00168 0.00008 -0.00208
O36 -0.00522 -0.00889 0.00034
Cl1 0.00770 -0.00006 -0.00338
Cl2 -0.00259 -0.00143 0.00211
Cl3 -0.00324 0.00126 0.00083
V1 0.00962 0.00513 0.00496
V2 -0.00236 -0.00738 0.00165
V3 -0.00288 -0.00029 0.00400
V4 -0.03419 0.02048 -0.01518
V5 0.00317 0.00158 -0.00228
V6 -0.02362 0.01907 0.00434
V7 0.00359 0.00069 -0.00624
V8 0.00393 -0.00141 -0.00201
V9 -0.03355 0.02403 0.00764
Sn1 0.00416 -0.01285 0.00398
Sn2 -0.00293 -0.00071 0.00505
Sn3 0.00253 -0.00001 -0.00731
Sn4 0.00234 0.00471 0.00097
Sn5 0.00164 -0.00222 0.00006
Sn6 -0.00217 0.00147 -0.00129
Sn7 0.01371 -0.00988 -0.00270
Sn8 -0.01439 0.00845 -0.00463
Sn9 -0.00318 0.00176 0.00421
Sn10 -0.00281 0.00451 0.00093
Sn11 0.00063 -0.00027 -0.00055
Sn12 0.00809 0.00616 -0.00184
Sn13 0.00700 -0.00459 -0.00348
Sn14 0.00038 -0.00086 0.00438
Sn15 -0.00303 -0.00141 0.00427

O14 moved by -0.00532 0.00000 0.01402
O1 -0.00190 -0.00119 0.00221
O2 0.00359 -0.00112 -0.00719
O3 -0.00368 0.00126 -0.00188
O4 0.00117 0.00111 0.00033
O5 0.00050 0.00000 0.00523
O6 0.00418 0.00000 0.00792
O7 -0.00423 -0.01227 0.00580
O8 -0.00370 0.00000 -0.00407
O9 0.00714 -0.00268 0.00439
O10 -0.00305 0.00069 0.00251
O11 0.00178 0.00122 -0.00276
O12 -0.00101 0.00000 -0.00146
O13 -0.00004 0.00000 0.00432
O14 0.06320 0.00000 -0.18614
O15 -0.01385 0.00000 0.00294
O16 -0.00634 0.00000 0.01254
O17 0.00804 -0.01912 0.02909
O18 -0.00095 -0.00110 0.00141
O19 -0.02583 0.00000 0.02353
O20 -0.00378 0.00210 -0.00580
O21 0.00714 0.00268 0.00439
O22 -0.00305 -0.00069 0.00251
O23 0.00178 -0.00122 -0.00276
O24 -0.00041 0.00017 -0.00780
O25 -0.00190 0.00119 0.00221
O26 0.00359 0.00112 -0.00719
O27 -0.00368 -0.00126 -0.00188
O28 0.00117 -0.00111 0.00033
O29 0.00804 0.01912 0.02909
O30 -0.00095 0.00110 0.00141
O31 -0.00423 0.01227 0.00580
O32 -0.00378 -0.00210 -0.00580
O33 0.00517 0.00000 0.00439
O34 -0.00028 0.00000 -0.00742
O35 0.00353 0.00000 -0.00307
O36 -0.00041 -0.00017 -0.00780
Cl1 0.00738 0.00000 -0.00345
Cl2 -0.00195 -0.00048 0.00408
Cl3 -0.00195 0.00048 0.00408
V1 0.00367 0.00000 0.00756
V2 -0.00282 0.00000 0.00360
V3 -0.00375 0.00000 0.00188
V4 -0.00313 0.00000 0.02037
V5 0.00223 0.00180 -0.00033
V6 -0.01805 -0.00097 0.02736
V7 0.00405 0.00000 -0.01574
V8 0.00223 -0.00180 -0.00033
V9 -0.01805 0.00097 0.02736
Sn1 -0.00045 0.00207 0.00371
Sn2 -0.00351 -0.00119 -0.01095
Sn3 0.00596 0.00000 -0.00554
Sn4 -0.00092 -0.00088 -0.00874
Sn5 0.00121 -0.00234 0.00708
Sn6 -0.00351 0.00119 -0.01095
Sn7 0.00652 -0.00640 0.00601
Sn8 -0.00536 0.00000 0.03909
Sn9 -0.00283 -0.00158 -0.00010
Sn10 -0.00045 -0.00207 0.00371
Sn11 -0.00344 0.00000 -0.00331
Sn12 0.00652 0.00640 0.00601
Sn13 -0.00092 0.00088 -0.00874
Sn14 0.00121 0.00234 0.00708
Sn15 -0.00283 0.00158 -0.00010

O14 moved by 0.00532 0.00000 -0.01402
O1 -0.00065 -0.00142 -0.00218
O2 -0.00315 0.00142 0.00268
O3 -0.00158 -0.00133 0.00184
O4 0.00036 -0.00059 0.00154
O5 0.00003 0.00000 -0.00186
O6 -0.00396 0.00000 -0.00821
O7 0.00147 0.01216 -0.00497
O8 0.00206 0.00000 0.00312
O9 -0.00316 0.00150 -0.00576
O10 -0.00124 -0.00240 0.00499
O11 0.00182 -0.00070 -0.00429
O12 -0.00131 0.00000 0.00158
O13 0.00252 0.00000 -0.00947
O14 -0.06463 0.00000 0.17771
O15 0.01118 0.00000 -0.00364
O16 0.00668 0.00000 -0.00545
O17 -0.00771 0.01864 -0.02697
O18 0.00063 -0.00026 -0.00215
O19 0.02766 0.00000 -0.02653
O20 0.00390 -0.00356 0.00756
O21 -0.00316 -0.00150 -0.00576
O22 -0.00124 0.00240 0.00499
O23 0.00182 0.00070 -0.00429
O24 0.00076 -0.00135 0.00474
O25 -0.00065 0.00142 -0.00218
O26 -0.00315 -0.00142 0.00268
O27 -0.00158 0.00133 0.00184
O28 0.00036 0.00059 0.00154
O29 -0.00771 -0.01864 -0.02697
O30 0.00063 0.00026 -0.00215
O31 0.00147 -0.01216 -0.00497
O32 0.00390 0.00356 0.00756
O33 -0.00452 0.00000 -0.00494
O34 -0.00251 0.00000 0.00300
O35 -0.00005 0.00000 -0.00028
O36 0.00076 0.00135 0.00474
Cl1 0.00800 0.00000 -0.00308
Cl2 -0.00395 -0.00228 -0.00168
Cl3 -0.00395 0.00228 -0.00168
V1 0.00053 0.00000 -0.00650
V2 0.00094 0.00000 -0.00514
V3 -0.00243 0.00000 0.00555
V4 0.00387 0.00000 -0.02004
V5 0.00481 -0.00025 -0.00520
V6 0.01598 0.00528 -0.02869
V7 -0.00818 0.00000 0.02222
V8 0.00481 0.00025 -0.00520
V9 0.01598 -0.00528 -0.02869
Sn1 0.00428 -0.00524 -0.00175
Sn2 0.00197 -0.00110 0.01246
Sn3 -0.00217 0.00000 -0.00615
Sn4 -0.00076 0.00089 0.00951
Sn5 0.00071 0.00030 -0.00413
Sn6 0.00197 0.00110 0.01246
Sn7 -0.00234 0.00574 -0.00733
Sn8 0.00501 0.00000 -0.03499
Sn9 -0.00387 0.00326 0.00998
Sn10 0.00428 0.00524 -0.00175
Sn11 0.00467 0.00000 0.00269
Sn12 -0.00234 -0.00574 -0.00733
Sn13 -0.00076 -0.00089 0.00951
Sn14 0.00071 -0.00030 -0.00413
Sn15 -0.00387 -0.00326 0.00998

O15 moved by 0.01254 -0.00822 0.00008
O1 -0.00180 -0.00117 -0.00109
O2 0.00072 0.00138 -0.00239
O3 -0.00713 -0.01374 -0.00092
O4 -0.00146 -0.00010 0.00003
O5 0.00251 -0.00048 0.00538
O6 -0.00048 0.00146 0.00094
O7 -0.00235 0.00407 0.00334
O8 0.04534 0.00681 0.02630
O9 0.00423 -0.00034 0.00021
O10 0.01448 -0.02352 -0.02586
O11 0.00108 0.00065 -0.00888
O12 -0.00105 -0.00227 0.00075
O13 0.00103 -0.00017 -0.00247
O14 0.00757 0.00111 -0.01036
O15 -0.24400 0.10767 -0.05633
O16 -0.00175 0.00296 0.00723
O17 -0.00292 0.00029 0.00549
O18 -0.00032 -0.00088 0.00022
O19 0.00117 0.00000 -0.00107
O20 0.00279 0.00183 0.00108
O21 0.00468 0.00040 0.00036
O22 -0.00130 0.01357 -0.00605
O23 0.00216 -0.00009 -0.00661
O24 -0.01045 -0.00760 0.01925
O25 -0.00156 0.00110 -0.00060
O26 0.00233 -0.00309 -0.00336
O27 -0.00467 -0.00701 -0.00067
O28 0.00025 -0.00048 0.00083
O29 0.00046 -0.00079 0.00349
O30 0.00124 -0.00086 0.00247
O31 -0.00036 -0.00216 0.00288
O32 0.00528 -0.00576 0.00159
O33 0.00256 -0.00015 0.00084
O34 0.00174 -0.00230 -0.00158
O35 0.00379 -0.00075 -0.00505
O36 -0.00484 0.00000 -0.00899
Cl1 0.00955 0.00033 -0.00492
Cl2 -0.00229 -0.00068 0.00210
Cl3 -0.00061 0.00069 0.00265
V1 -0.00056 0.00673 0.00156
V2 -0.01157 -0.00018 -0.01454
V3 -0.00378 0.00081 0.00515
V4 0.00716 -0.00869 0.00189
V5 0.00433 -0.00300 0.00031
V6 -0.00400 -0.00460 0.00056
V7 -0.00343 0.00073 0.00181
V8 0.00529 0.01164 0.00533
V9 -0.00626 0.00373 -0.00105
Sn1 0.00594 0.00392 -0.00383
Sn2 -0.00332 -0.00120 -0.00046
Sn3 0.00250 -0.00837 0.01369
Sn4 -0.00038 -0.00035 -0.00213
Sn5 0.00606 -0.00080 0.00489
Sn6 -0.00322 0.00102 0.00038
Sn7 0.05934 -0.05062 0.01797
Sn8 0.10015 -0.00782 0.01605
Sn9 -0.00100 -0.00071 0.00620
Sn10 0.00184 0.00444 -0.00086
Sn11 -0.00187 0.00013 -0.00046
Sn12 0.02554 -0.01805 0.00166
Sn13 -0.00214 -0.00026 -0.00337
Sn14 0.00083 0.00201 0.00344
Sn15 -0.00304 -0.00044 0.00560

O15 moved by -0.01254 0.00822 -0.00008
O1 -0.00074 -0.00144 0.00112
O2 -0.00035 -0.00094 -0.00204
O3 0.00199 0.01376 0.00095
O4 0.00304 0.00060 0.00186
O5 -0.00203 0.00048 -0.00209
O6 0.00055 -0.00147 -0.00136
O7 -0.00038 -0.00429 -0.00246
O8 -0.04782 -0.00723 -0.02772
O9 -0.00027 -0.00084 -0.00162
O10 -0.01914 0.02214 0.03398
O11 0.00252 -0.00013 0.00182
O12 -0.00127 0.00229 -0.00064
O13 0.00146 0.00017 -0.00273
O14 -0.00764 -0.00106 0.00622
O15 0.24044 -0.11747 0.05707
O16 0.00199 -0.00294 -0.00026
O17 0.00347 -0.00110 -0.00326
O18 0.00004 -0.00045 -0.00093
O19 0.00013 0.00000 -0.00176
O20 -0.00248 -0.00324 0.00076
O21 -0.00073 0.00078 -0.00178
O22 -0.00272 -0.01163 0.01322
O23 0.00143 -0.00044 -0.00052
O24 0.01087 0.00628 -0.02227
O25 -0.00099 0.00152 0.00062
O26 -0.00200 0.00266 -0.00104
O27 -0.00070 0.00715 0.00064
O28 0.00128 0.00000 0.00106
O29 0.00006 0.00157 -0.00123
O30 -0.00154 0.00220 -0.00320
O31 -0.00239 0.00237 -0.00198
O32 -0.00497 0.00715 0.00025
O33 -0.00198 0.00015 -0.00143
O34 -0.00453 0.00233 -0.00269
O35 -0.00026 0.00077 0.00177
O36 0.00494 0.00140 0.00631
Cl1 0.00584 -0.00033 -0.00160
Cl2 -0.00361 -0.00208 0.00027
Cl3 -0.00533 0.00209 -0.00028
V1 0.00463 -0.00678 -0.00062
V2 0.00987 0.00017 0.01309
V3 -0.00240 -0.00083 0.00228
V4 -0.00566 0.00874 -0.00150
V5 0.00274 0.00435 -0.00583
V6 0.00043 0.00733 -0.00130
V7 -0.00080 -0.00074 0.00480
V8 0.00171 -0.01320 -0.01095
V9 0.00271 -0.00646 0.00032
Sn1 -0.00203 -0.00713 0.00585
Sn2 0.00181 -0.00110 0.00202
Sn3 0.00115 0.00855 -0.02525
Sn4 -0.00133 0.00042 0.00289
Sn5 -0.00410 -0.00125 -0.00208
Sn6 0.00170 0.00128 0.00118
Sn7 -0.06120 0.05843 -0.02267
Sn8 -0.09179 0.00865 -0.01653
Sn9 -0.00572 0.00246 0.00372
Sn10 0.00210 -0.00130 0.00285
Sn11 0.00316 -0.00013 -0.00014
Sn12 -0.02123 0.01890 -0.00299
Sn13 0.00045 0.00019 0.00415
Sn14 0.00125 -0.00004 -0.00061
Sn15 -0.00364 -0.00128 0.00433

O15 moved by -0.00532 0.00000 0.01402
O1 -0.00114 -0.00112 0.00214
O2 -0.00052 -0.00049 -0.00406
O3 -0.00179 0.00070 -0.00275
O4 0.00182 0.00133 0.00067
O5 -0.00007 0.00000 0.00209
O6 0.00163 0.00000 0.00280
O7 -0.00084 -0.00081 0.00091
O8 0.00013 0.00000 -0.00842
O9 0.00216 -0.00080 0.00091
O10 -0.01582 0.01778 0.01504
O11 0.00079 0.00136 0.00020
O12 -0.00001 0.00000 -0.00233
O13 0.00173 0.00000 0.00374
O14 -0.01459 0.00000 0.00042
O15 0.03868 0.00000 -0.08055
O16 0.00814 0.00000 0.02450
O17 -0.00162 -0.00103 0.00364
O18 0.00117 0.00098 0.00252
O19 -0.00087 0.00000 0.00059
O20 -0.00091 -0.00044 -0.00146
O21 0.00216 0.00080 0.00091
O22 -0.01582 -0.01778 0.01504
O23 0.00079 -0.00136 0.00020
O24 0.00166 -0.01813 0.01573
O25 -0.00114 0.00112 0.00214
O26 -0.00052 0.00049 -0.00406
O27 -0.00179 -0.00070 -0.00275
O28 0.00182 -0.00133 0.00067
O29 -0.00162 0.00103 0.00364
O30 0.00117 -0.00098 0.00252
O31 -0.00084 0.00081 0.00091
O32 -0.00091 0.00044 -0.00146
O33 0.00066 0.00000 0.00115
O34 -0.00089 0.00000 -0.00688
O35 0.00067 0.00000 0.00050
O36 0.00166 0.01813 0.01573
Cl1 0.00587 0.00000 -0.00230
Cl2 -0.00327 -0.00160 0.00101
Cl3 -0.00327 0.00160 0.00101
V1 0.00124 0.00000 0.00686
V2 -0.00080 0.00000 -0.00019
V3 -0.00279 0.00000 0.00145
V4 0.00515 0.00000 -0.01294
V5 0.00167 0.00802 -0.00576
V6 0.00060 0.00438 -0.00017
V7 -0.00215 0.00000 -0.00173
V8 0.00167 -0.00802 -0.00576
V9 0.00060 -0.00438 -0.00017
Sn1 0.00572 0.00443 -0.00085
Sn2 0.00016 -0.00120 -0.00318
Sn3 0.01325 0.00000 -0.02685
Sn4 -0.00228 -0.00028 -0.00376
Sn5 0.00075 -0.00123 0.00415
Sn6 0.00016 0.00120 -0.00318
Sn7 -0.00113 -0.00620 0.02050
Sn8 -0.02038 0.00000 0.00935
Sn9 -0.00496 -0.00370 0.00028
Sn10 0.00572 -0.00443 -0.00085
Sn11 0.00093 0.00000 -0.00265
Sn12 -0.00113 0.00620 0.02050
Sn13 -0.00228 0.00028 -0.00376
Sn14 0.00075 0.00123 0.00415
Sn15 -0.00496 0.00370 0.00028

O15 moved by 0.00532 0.00000 -0.01402
O1 -0.00141 -0.00148 -0.00209
O2 0.00091 0.00098 -0.00034
O3 -0.00344 -0.00080 0.00276
O4 -0.00025 -0.00082 0.00123
O5 0.00058 0.00000 0.00117
O6 -0.00159 0.00000 -0.00326
O7 -0.00193 0.00064 -0.00001
O8 -0.00148 0.00000 0.00760
O9 0.00173 -0.00038 -0.00234
O10 0.01121 -0.01920 -0.00743
O11 0.00276 -0.00081 -0.00723
O12 -0.00229 0.00000 0.00245
O13 0.00077 0.00000 -0.00883
O14 0.01471 0.00000 -0.00455
O15 -0.04125 0.00000 0.07870
O16 -0.00760 0.00000 -0.01687
O17 0.00219 0.00024 -0.00146
O18 -0.00148 -0.00234 -0.00329
O19 0.00216 0.00000 -0.00343
O20 0.00119 -0.00098 0.00329
O21 0.00173 0.00038 -0.00234
O22 0.01121 0.01920 -0.00743
O23 0.00276 0.00081 -0.00723
O24 -0.00150 0.01736 -0.01908
O25 -0.00141 0.00148 -0.00209
O26 0.00091 -0.00098 -0.00034
O27 -0.00344 0.00080 0.00276
O28 -0.00025 0.00082 0.00123
O29 0.00219 -0.00024 -0.00146
O30 -0.00148 0.00234 -0.00329
O31 -0.00193 -0.00064 -0.00001
O32 0.00119 0.00098 0.00329
O33 -0.00013 0.00000 -0.00175
O34 -0.00190 0.00000 0.00263
O35 0.00285 0.00000 -0.00370
O36 -0.00150 -0.01736 -0.01908
Cl1 0.00950 0.00000 -0.00421
Cl2 -0.00263 -0.00115 0.00138
Cl3 -0.00263 0.00115 0.00138
V1 0.00283 0.00000 -0.00594
V2 -0.00095 0.00000 -0.00137
V3 -0.00339 0.00000 0.00595
V4 -0.00382 0.00000 0.01367
V5 0.00533 -0.00651 0.00011
V6 -0.00415 -0.00169 -0.00055
V7 -0.00200 0.00000 0.00834
V8 0.00533 0.00651 0.00011
V9 -0.00415 0.00169 -0.00055
Sn1 -0.00192 -0.00770 0.00291
Sn2 -0.00163 -0.00110 0.00475
Sn3 -0.00932 0.00000 0.01491
Sn4 0.00063 0.00035 0.00456
Sn5 0.00118 -0.00090 -0.00134
Sn6 -0.00163 0.00110 0.00475
Sn7 0.00560 0.00520 -0.02158
Sn8 0.02057 0.00000 -0.01119
Sn9 -0.00173 0.00535 0.00957
Sn10 -0.00192 0.00770 0.00291
Sn11 0.00039 0.00000 0.00202
Sn12 0.00560 -0.00520 -0.02158
Sn13 0.00063 -0.00035 0.00456
Sn14 0.00118 0.00090 -0.00134
Sn15 -0.00173 -0.00535 0.00957

O16 moved by 0.01254 -0.00822 0.00008
O1 -0.00215 -0.00141 -0.00150
O2 0.00012 0.00034 -0.00122
O3 -0.00343 -0.00149 0.00119
O4 -0.00039 -0.00973 -0.00073
O5 0.00040 -0.00028 0.00231
O6 0.00014 -0.00015 -0.00016
O7 -0.00147 0.00023 0.00079
O8 0.00022 0.00048 0.00133
O9 0.00044 0.00098 -0.00265
O10 0.00560 -0.00937 0.01072
O11 0.03220 -0.02861 -0.03078
O12 -0.00138 -0.00027 0.00095
O13 -0.00309 0.00829 0.01816
O14 -0.00059 0.00033 -0.00794
O15 -0.00301 0.00293 0.00603
O16 -0.15475 0.09910 -0.01306
O17 0.00003 -0.00001 -0.00040
O18 0.00011 0.00034 0.00075
O19 -0.00062 0.00023 0.00033
O20 0.00087 -0.00010 0.00181
O21 0.00087 -0.00010 -0.00066
O22 -0.00098 0.00725 0.00562
O23 0.00180 0.01448 -0.01110
O24 -0.00025 -0.00065 -0.00041
O25 -0.00125 -0.00026 0.00034
O26 0.00020 -0.00093 -0.00235
O27 -0.00316 0.00053 -0.00018
O28 -0.00357 -0.01236 0.00149
O29 0.00007 0.00017 0.00127
O30 0.00042 0.00023 0.00034
O31 -0.00132 -0.00033 0.00087
O32 0.00150 -0.00057 0.00226
O33 0.00084 -0.00053 -0.00021
O34 -0.00051 -0.00141 -0.00190
O35 0.00302 -0.00202 -0.00269
O36 -0.00042 0.00106 -0.00024
Cl1 0.01195 0.00026 -0.00468
Cl2 0.00488 0.00225 0.00139
Cl3 0.02151 -0.00418 0.00033
V1 0.00162 0.00118 -0.00041
V2 -0.00166 0.00030 -0.00208
V3 -0.00384 0.00586 0.00463
V4 0.00226 -0.00037 0.00025
V5 0.00599 -0.00171 -0.00086
V6 -0.00231 -0.00021 -0.00056
V7 0.00211 -0.00043 -0.00289
V8 -0.00648 0.00949 -0.00220
V9 -0.00290 -0.00015 -0.00083
Sn1 0.00174 -0.00128 -0.00013
Sn2 -0.00585 -0.00144 0.01030
Sn3 0.05816 -0.01741 -0.00560
Sn4 -0.00043 -0.00004 0.00071
Sn5 0.00246 -0.00144 -0.00025
Sn6 -0.00179 0.00093 0.00275
Sn7 0.00331 0.00079 -0.00905
Sn8 0.00370 -0.00359 0.00946
Sn9 0.01891 -0.02819 -0.00263
Sn10 0.00208 0.00174 0.00001
Sn11 -0.00121 0.00006 -0.00129
Sn12 0.00298 -0.00174 -0.00414
Sn13 -0.00085 0.00063 -0.00092
Sn14 0.00022 0.00356 0.00310
Sn15 0.01694 -0.03126 0.02725

O16 moved by -0.01254 0.00822 -0.00008
O1 -0.00040 -0.00123 0.00156
O2 0.00026 0.00013 -0.00318
O3 -0.00178 0.00144 -0.00119
O4 0.00207 0.01023 0.00271
O5 0.00009 0.00028 0.00095
O6 -0.00009 0.00015 -0.00030
O7 -0.00130 -0.00043 0.00010
O8 -0.00177 -0.00049 -0.00226
O9 0.00352 -0.00219 0.00124
O10 -0.01009 0.00777 -0.00345
O11 -0.02936 0.02997 0.02461
O12 -0.00091 0.00027 -0.00087
O13 0.00542 -0.00811 -0.02367
O14 0.00033 -0.00033 0.00395
O15 0.00077 -0.00297 -0.00687
O16 0.16194 -0.09746 0.01793
O17 0.00054 -0.00078 0.00260
O18 -0.00042 -0.00172 -0.00154
O19 0.00194 -0.00022 -0.00322
O20 -0.00061 -0.00137 0.00000
O21 0.00306 0.00130 -0.00078
O22 -0.00331 -0.00555 0.00184
O23 0.00203 -0.01498 0.00399
O24 0.00053 -0.00049 -0.00261
O25 -0.00132 0.00294 -0.00030
O26 0.00018 0.00045 -0.00207
O27 -0.00208 -0.00046 0.00018
O28 0.00504 0.01172 0.00040
O29 0.00050 0.00062 0.00090
O30 -0.00074 0.00115 -0.00113
O31 -0.00145 0.00053 0.00002
O32 -0.00124 0.00206 -0.00048
O33 -0.00031 0.00053 -0.00039
O34 -0.00227 0.00144 -0.00232
O35 0.00052 0.00208 -0.00052
O36 0.00070 0.00008 -0.00278
Cl1 0.00345 -0.00027 -0.00183
Cl2 -0.01087 -0.00496 0.00104
Cl3 -0.02682 0.00673 0.00212
V1 0.00248 -0.00119 0.00136
V2 -0.00002 -0.00030 0.00061
V3 -0.00236 -0.00585 0.00277
V4 -0.00090 0.00038 0.00029
V5 0.00111 0.00313 -0.00482
V6 -0.00122 0.00297 -0.00015
V7 -0.00640 0.00045 0.00970
V8 0.01336 -0.01112 -0.00342
V9 -0.00062 -0.00261 0.00013
Sn1 0.00210 -0.00198 0.00221
Sn2 0.00440 -0.00083 -0.00886
Sn3 -0.06118 0.01706 -0.00656
Sn4 -0.00125 0.00013 0.00010
Sn5 -0.00055 -0.00066 0.00303
Sn6 0.00026 0.00138 -0.00111
Sn7 0.00075 -0.00136 0.00775
Sn8 -0.00306 0.00351 -0.01156
Sn9 -0.02540 0.03015 0.01272
Sn10 0.00176 0.00152 0.00208
Sn11 0.00254 -0.00008 0.00066
Sn12 0.00113 0.00233 0.00272
Sn13 -0.00081 -0.00073 0.00171
Sn14 0.00174 -0.00142 -0.00029
Sn15 -0.02360 0.02729 -0.01543

O16 moved by -0.00532 0.00000 0.01402
O1 -0.00051 0.00123 0.00127
O2 -0.00003 -0.00024 -0.00283
O3 -0.00357 -0.00081 -0.00045
O4 0.00178 -0.00119 -0.00171
O5 0.00064 0.00000 0.00143
O6 0.00092 0.00000 0.00111
O7 -0.00175 0.00009 0.00151
O8 0.00138 0.00000 0.00027
O9 -0.00139 0.00089 0.00101
O10 0.00159 -0.00470 0.00132
O11 -0.02115 0.02262 0.00470
O12 -0.00114 0.00000 0.00079
O13 0.01234 0.00000 0.03640
O14 -0.00057 0.00000 0.00924
O15 0.00359 0.00000 0.01882
O16 0.05072 0.00000 -0.16964
O17 -0.00001 -0.00116 0.00214
O18 0.00109 0.00124 0.00239
O19 -0.00277 0.00000 0.00333
O20 -0.00078 -0.00073 0.00155
O21 -0.00139 -0.00089 0.00101
O22 0.00159 0.00470 0.00132
O23 -0.02115 -0.02262 0.00470
O24 0.00001 -0.00224 0.00038
O25 -0.00051 -0.00123 0.00127
O26 -0.00003 0.00024 -0.00283
O27 -0.00357 0.00081 -0.00045
O28 0.00178 0.00119 -0.00171
O29 -0.00001 0.00116 0.00214
O30 0.00109 -0.00124 0.00239
O31 -0.00175 -0.00009 0.00151
O32 -0.00078 0.00073 0.00155
O33 -0.00090 0.00000 0.00008
O34 -0.00222 0.00000 -0.00406
O35 0.00086 0.00000 -0.00006
O36 0.00001 0.00224 0.00038
Cl1 0.00629 0.00000 -0.00307
Cl2 -0.00538 -0.00230 -0.00025
Cl3 -0.00538 0.00230 -0.00025
V1 0.00283 0.00000 0.00091
V2 -0.00107 0.00000 -0.00157
V3 -0.00226 0.00000 0.00402
V4 -0.00128 0.00000 -0.00281
V5 0.00341 0.00200 0.00269
V6 0.00004 0.00258 -0.00241
V7 0.00574 0.00000 -0.01305
V8 0.00341 -0.00200 0.00269
V9 0.00004 -0.00258 -0.00241
Sn1 0.00095 -0.00065 -0.00055
Sn2 0.00453 -0.00065 -0.00498
Sn3 -0.03212 0.00000 0.01624
Sn4 -0.00054 -0.00218 -0.00183
Sn5 0.00112 0.00112 0.00307
Sn6 0.00453 0.00065 -0.00498
Sn7 -0.00135 0.00411 -0.00199
Sn8 0.01021 0.00000 -0.01916
Sn9 -0.00420 0.03053 0.05619
Sn10 0.00095 0.00065 -0.00055
Sn11 0.00113 0.00000 -0.00163
Sn12 -0.00135 -0.00411 -0.00199
Sn13 -0.00054 0.00218 -0.00183
Sn14 0.00112 -0.00112 0.00307
Sn15 -0.00420 -0.03053 0.05619

O16 moved by 0.00532 0.00000 -0.01402
O1 -0.00205 -0.00385 -0.00126
O2 0.00041 0.00073 -0.00157
O3 -0.00167 0.00074 0.00049
O4 -0.00021 0.00163 0.00364
O5 -0.00014 0.00000 0.00182
O6 -0.00087 0.00000 -0.00157
O7 -0.00101 -0.00029 -0.00062
O8 -0.00295 0.00000 -0.00117
O9 0.00530 -0.00206 -0.00247
O10 -0.00589 0.00287 0.00623
O11 0.02441 -0.02173 -0.01187
O12 -0.00117 0.00000 -0.00068
O13 -0.00936 0.00000 -0.04073
O14 0.00031 0.00000 -0.01337
O15 -0.00612 0.00000 -0.02026
O16 -0.05133 0.00000 0.17446
O17 0.00058 0.00037 0.00003
O18 -0.00139 -0.00259 -0.00315
O19 0.00405 0.00000 -0.00616
O20 0.00107 -0.00073 0.00028
O21 0.00530 0.00206 -0.00247
O22 -0.00589 -0.00287 0.00623
O23 0.02441 0.02173 -0.01187
O24 0.00027 0.00111 -0.00340
O25 -0.00205 0.00385 -0.00126
O26 0.00041 -0.00073 -0.00157
O27 -0.00167 -0.00074 0.00049
O28 -0.00021 -0.00163 0.00364
O29 0.00058 -0.00037 0.00003
O30 -0.00139 0.00259 -0.00315
O31 -0.00101 0.00029 -0.00062
O32 0.00107 0.00073 0.00028
O33 0.00145 0.00000 -0.00070
O34 -0.00057 0.00000 -0.00008
O35 0.00271 0.00000 -0.00320
O36 0.00027 -0.00111 -0.00340
Cl1 0.00912 0.00000 -0.00345
Cl2 -0.00054 -0.00045 0.00265
Cl3 -0.00054 0.00045 0.00265
V1 0.00127 0.00000 -0.00006
V2 -0.00062 0.00000 0.00009
V3 -0.00393 0.00000 0.00346
V4 0.00267 0.00000 0.00337
V5 0.00358 -0.00058 -0.00834
V6 -0.00359 0.00014 0.00170
V7 -0.00986 0.00000 0.01959
V8 0.00358 0.00058 -0.00834
V9 -0.00359 -0.00014 0.00170
Sn1 0.00288 -0.00262 0.00261
Sn2 -0.00603 -0.00165 0.00661
Sn3 0.03526 0.00000 -0.02856
Sn4 -0.00112 0.00225 0.00266
Sn5 0.00085 -0.00325 -0.00034
Sn6 -0.00603 0.00165 0.00661
Sn7 0.00550 -0.00474 0.00049
Sn8 -0.00963 0.00000 0.01719
Sn9 -0.00153 -0.02642 -0.04489
Sn10 0.00288 0.00262 0.00261
Sn11 0.00015 0.00000 0.00105
Sn12 0.00550 0.00474 0.00049
Sn13 -0.00112 -0.00225 0.00266
Sn14 0.00085 0.00325 -0.00034
Sn15 -0.00153 0.02642 -0.04489

O17 moved by 0.01254 -0.00822 0.00008
O1 -0.00072 -0.00017 -0.00017
O2 -0.01115 -0.00136 -0.01254
O3 -0.00253 -0.00259 -0.00149
O4 0.00088 0.00029 0.00061
O5 -0.00214 -0.01209 0.00116
O6 0.00499 0.00743 0.00148
O7 0.00422 0.01342 0.00041
O8 0.00017 0.00350 -0.00119
O9 0.01091 -0.00206 -0.00930
O10 -0.00197 -0.00088 0.00323
O11 0.00133 0.00054 -0.00315
O12 0.00212 -0.00336 -0.00352
O13 0.00250 -0.00168 -0.00360
O14 -0.00337 -0.01193 0.01518
O15 -0.00323 0.00233 -0.00254
O16 -0.00028 0.00013 0.00357
O17 -0.16125 0.10452 0.01755
O18 0.00220 -0.00073 0.00042
O19 0.01441 -0.00827 -0.00657
O20 0.01118 -0.00060 0.01474
O21 0.00410 -0.00123 -0.00036
O22 -0.00190 0.00160 0.00413
O23 0.00217 -0.00077 -0.00379
O24 0.02192 0.01019 -0.02671
O25 -0.00139 0.00150 0.00139
O26 0.00038 -0.00253 -0.00396
O27 -0.00078 -0.00042 0.00020
O28 0.00101 -0.00043 0.00111
O29 -0.00166 -0.00543 0.00206
O30 0.02137 -0.01322 0.00817
O31 0.00169 0.00154 -0.00122
O32 0.00218 -0.00175 0.00100
O33 0.00049 0.00045 -0.00028
O34 -0.00103 -0.00084 -0.00139
O35 0.00146 -0.00040 -0.00089
O36 -0.00151 0.00378 -0.00044
Cl1 0.00737 0.00001 -0.00406
Cl2 -0.00289 -0.00132 0.00128
Cl3 -0.00267 0.00141 0.00164
V1 -0.00269 0.00697 0.00128
V2 0.00356 -0.00628 -0.00116
V3 -0.00275 -0.00041 0.00361
V4 0.02940 -0.01872 -0.00307
V5 0.00329 0.00108 -0.00336
V6 0.02633 -0.01538 0.00649
V7 -0.01657 0.01356 0.00866
V8 0.00327 -0.00052 -0.00293
V9 -0.00424 0.00482 -0.00176
Sn1 0.05191 -0.05359 -0.01987
Sn2 0.01041 -0.00875 0.00661
Sn3 0.00168 -0.00050 -0.00520
Sn4 -0.00614 -0.00509 0.00138
Sn5 0.00103 -0.00142 0.00415
Sn6 -0.00107 0.00239 0.00112
Sn7 -0.00259 0.00111 0.00840
Sn8 0.00281 -0.00045 -0.00460
Sn9 -0.00389 0.00044 0.00681
Sn10 -0.00095 0.00804 0.00150
Sn11 0.00138 0.00189 -0.00262
Sn12 -0.00033 -0.00522 -0.00120
Sn13 -0.00906 -0.00393 -0.00331
Sn14 0.00038 0.00136 0.00235
Sn15 -0.00373 0.00001 0.00457

O17 moved by -0.01254 0.00822 -0.00008
O1 -0.00182 -0.00242 0.00018
O2 0.01156 0.00170 0.00809
O3 -0.00266 0.00251 0.00152
O4 0.00069 0.00021 0.00128
O5 0.00278 0.01231 0.00207
O6 -0.00485 -0.00756 -0.00189
O7 -0.00700 -0.01344 0.00047
O8 -0.00175 -0.00349 0.00029
O9 -0.00684 0.00098 0.00769
O10 -0.00233 -0.00091 0.00428
O11 0.00212 0.00000 -0.00378
O12 -0.00439 0.00330 0.00362
O13 -0.00001 0.00168 -0.00162
O14 0.00295 0.01186 -0.01899
O15 0.00093 -0.00234 0.00166
O16 0.00060 -0.00011 0.00352
O17 0.16407 -0.11188 -0.02151
O18 -0.00247 -0.00060 -0.00117
O19 -0.01285 0.00813 0.00378
O20 -0.01081 -0.00083 -0.01271
O21 -0.00028 0.00239 -0.00112
O22 -0.00239 0.00020 0.00338
O23 0.00141 0.00025 -0.00327
O24 -0.02195 -0.01183 0.02416
O25 -0.00115 0.00109 -0.00138
O26 0.00002 0.00205 -0.00044
O27 -0.00440 0.00049 -0.00017
O28 0.00056 -0.00008 0.00078
O29 0.00210 0.00629 0.00018
O30 -0.02225 0.01489 -0.00919
O31 -0.00442 -0.00129 0.00210
O32 -0.00194 0.00320 0.00083
O33 0.00006 -0.00045 -0.00034
O34 -0.00176 0.00083 -0.00282
O35 0.00206 0.00040 -0.00234
O36 0.00180 -0.00265 -0.00257
Cl1 0.00803 0.00000 -0.00242
Cl2 -0.00302 -0.00144 0.00111
Cl3 -0.00323 0.00134 0.00077
V1 0.00675 -0.00692 -0.00040
V2 -0.00530 0.00618 -0.00035
V3 -0.00343 0.00042 0.00383
V4 -0.02797 0.01912 0.00355
V5 0.00372 0.00040 -0.00230
V6 -0.02777 0.01814 -0.00537
V7 0.01241 -0.01367 -0.00190
V8 0.00374 -0.00093 -0.00274
V9 0.00080 -0.00753 0.00101
Sn1 -0.05225 0.05665 0.02563
Sn2 -0.01178 0.00650 -0.00500
Sn3 0.00213 0.00046 -0.00659
Sn4 0.00447 0.00509 -0.00055
Sn5 0.00087 -0.00071 -0.00136
Sn6 -0.00036 -0.00013 0.00048
Sn7 0.00668 -0.00172 -0.00983
Sn8 -0.00222 0.00043 0.00249
Sn9 -0.00276 0.00123 0.00312
Sn10 0.00472 -0.00484 0.00055
Sn11 -0.00006 -0.00187 0.00204
Sn12 0.00444 0.00579 -0.00026
Sn13 0.00749 0.00401 0.00416
Sn14 0.00152 0.00076 0.00043
Sn15 -0.00296 -0.00169 0.00535

O17 moved by 0.01254 0.00822 0.00008
O1 -0.00037 0.00030 0.00064
O2 -0.00424 0.00510 0.01333
O3 -0.00376 -0.00439 -0.00248
O4 0.00041 0.00022 0.00132
O5 -0.00252 0.01199 0.00245
O6 0.01718 0.00477 0.00746
O7 0.01684 0.01820 0.00402
O8 0.00255 0.00460 0.00075
O9 0.00979 -0.00340 -0.00940
O10 -0.00190 -0.00090 0.00310
O11 0.00144 -0.00004 -0.00340
O12 -0.00122 -0.00204 -0.00022
O13 0.00203 -0.00150 -0.00380
O14 -0.01160 -0.00326 -0.01004
O15 -0.00201 0.00296 -0.00279
O16 0.00012 -0.00003 0.00283
O17 -0.14213 -0.07594 0.00324
O18 0.00230 0.00017 -0.00026
O19 0.00501 -0.00635 -0.00471
O20 0.01316 -0.00450 0.01338
O21 0.00138 -0.00051 -0.00059
O22 -0.00181 0.00159 0.00434
O23 0.00136 -0.00002 -0.00262
O24 0.02729 -0.01996 -0.02889
O25 -0.00145 0.00088 0.00155
O26 0.00086 0.00082 -0.00347
O27 -0.00098 -0.00030 0.00041
O28 0.00095 -0.00004 0.00113
O29 -0.00888 0.01730 0.00792
O30 0.00712 -0.00941 0.00381
O31 0.00340 0.00468 -0.00162
O32 0.00055 -0.00239 -0.00073
O33 0.00284 0.00196 0.00003
O34 -0.00114 -0.00091 -0.00157
O35 0.00215 0.00047 -0.00211
O36 0.00029 0.00096 -0.00423
Cl1 0.00792 -0.00011 -0.00289
Cl2 -0.00293 -0.00142 0.00132
Cl3 -0.00330 0.00137 0.00050
V1 -0.00069 0.00846 0.00008
V2 -0.00293 -0.01486 -0.00503
V3 -0.00349 -0.00036 0.00330
V4 0.03760 0.04023 -0.01192
V5 0.00337 0.00036 -0.00314
V6 0.02240 0.02012 0.00722
V7 -0.00948 0.00893 0.00486
V8 0.00338 -0.00025 -0.00219
V9 0.00272 -0.00069 0.00132
Sn1 0.03031 0.00943 -0.00528
Sn2 0.00950 0.00573 0.00843
Sn3 0.00158 -0.00010 -0.00555
Sn4 -0.01296 -0.00860 0.00600
Sn5 0.00358 -0.00059 -0.00269
Sn6 0.00100 -0.00042 -0.00502
Sn7 -0.00582 -0.00065 0.01231
Sn8 0.00149 -0.00080 0.00138
Sn9 -0.00409 0.00054 0.00682
Sn10 -0.00111 -0.00500 0.00217
Sn11 -0.00007 -0.00127 0.00087
Sn12 -0.00122 -0.00503 -0.00275
Sn13 -0.00920 0.00304 -0.00565
Sn14 0.00027 0.00093 0.00194
Sn15 -0.00279 -0.00008 0.00482

O17 moved by -0.01254 -0.00822 -0.00008
O1 -0.00220 -0.00292 -0.00073
O2 0.00462 -0.00482 -0.01789
O3 -0.00133 0.00434 0.00253
O4 0.00105 0.00033 0.00044
O5 0.00306 -0.01207 0.00086
O6 -0.01777 -0.00496 -0.00822
O7 -0.01902 -0.01804 -0.00307
O8 -0.00428 -0.00461 -0.00159
O9 -0.00578 0.00215 0.00785
O10 -0.00234 -0.00070 0.00460
O11 0.00205 0.00051 -0.00339
O12 -0.00104 0.00204 0.00031
O13 0.00045 0.00149 -0.00137
O14 0.01112 0.00339 0.00630
O15 -0.00032 -0.00302 0.00198
O16 0.00020 0.00005 0.00426
O17 0.14272 0.07900 -0.00533
O18 -0.00262 -0.00156 -0.00054
O19 -0.00370 0.00635 0.00192
O20 -0.01281 0.00316 -0.01148
O21 0.00255 0.00167 -0.00086
O22 -0.00244 0.00000 0.00334
O23 0.00227 -0.00043 -0.00434
O24 -0.02743 0.01949 0.02636
O25 -0.00109 0.00173 -0.00163
O26 -0.00037 -0.00121 -0.00101
O27 -0.00412 0.00043 -0.00042
O28 0.00053 -0.00053 0.00063
O29 0.00971 -0.01691 -0.00598
O30 -0.00729 0.01082 -0.00460
O31 -0.00607 -0.00442 0.00237
O32 -0.00033 0.00381 0.00259
O33 -0.00235 -0.00198 -0.00073
O34 -0.00164 0.00092 -0.00307
O35 0.00109 -0.00049 -0.00136
O36 0.00017 0.00029 0.00116
Cl1 0.00750 0.00012 -0.00362
Cl2 -0.00299 -0.00135 0.00106
Cl3 -0.00260 0.00140 0.00191
V1 0.00472 -0.00850 0.00096
V2 0.00093 0.01479 0.00357
V3 -0.00262 0.00036 0.00425
V4 -0.03823 -0.04398 0.01442
V5 0.00371 0.00131 -0.00234
V6 -0.02401 -0.01782 -0.00589
V7 0.00531 -0.00888 0.00175
V8 0.00371 -0.00139 -0.00332
V9 -0.00626 -0.00206 -0.00216
Sn1 -0.02649 -0.01280 0.00756
Sn2 -0.01082 -0.00818 -0.00714
Sn3 0.00224 0.00006 -0.00609
Sn4 0.01143 0.00881 -0.00493
Sn5 -0.00177 -0.00157 0.00548
Sn6 -0.00251 0.00271 0.00679
Sn7 0.01009 0.00014 -0.01406
Sn8 -0.00091 0.00084 -0.00357
Sn9 -0.00261 0.00108 0.00312
Sn10 0.00500 0.00827 -0.00013
Sn11 0.00138 0.00134 -0.00143
Sn12 0.00534 0.00558 0.00121
Sn13 0.00765 -0.00329 0.00677
Sn14 0.00158 0.00121 0.00082
Sn15 -0.00398 -0.00154 0.00512

O17 moved by -0.00532 0.00000 0.01402
O1 -0.00227 -0.00258 -0.00153
O2 0.01210 0.01674 0.02511
O3 0.00142 0.00208 0.00514
O4 0.00039 -0.00111 0.00141
O5 0.00157 0.00087 -0.00146
O6 -0.00366 0.00425 -0.00694
O7 -0.00039 -0.00233 -0.00802
O8 -0.00205 -0.00255 0.00243
O9 -0.00889 0.00093 0.00403
O10 -0.00265 -0.00097 0.00715
O11 -0.00847 0.00018 0.00860
O12 -0.00299 0.00295 0.00258
O13 0.00030 0.00162 -0.00411
O14 0.00646 -0.01892 0.02568
O15 0.00317 -0.00290 0.00447
O16 -0.00048 0.00143 0.00447
O17 0.08059 -0.02041 -0.16744
O18 -0.00224 -0.00087 -0.00244
O19 -0.00131 0.00248 -0.00508
O20 0.00565 -0.00413 0.00680
O21 0.00152 0.00101 -0.00249
O22 -0.00276 0.00105 0.00552
O23 0.00245 0.00103 -0.00477
O24 -0.03773 0.00387 0.02923
O25 -0.00071 0.00149 -0.00276
O26 -0.00078 0.00077 0.00448
O27 0.00209 0.00062 0.00284
O28 0.00206 -0.00008 0.00026
O29 0.00701 -0.00697 -0.00462
O30 -0.00330 0.00345 -0.00612
O31 -0.00423 -0.00191 -0.00002
O32 -0.00034 0.00320 0.00376
O33 -0.00096 -0.00092 -0.00270
O34 -0.00234 0.00012 0.00167
O35 0.00227 -0.00106 -0.00285
O36 0.00152 -0.00232 -0.00152
Cl1 0.00857 0.00091 -0.00080
Cl2 -0.00323 -0.00131 0.00097
Cl3 -0.00192 0.00080 0.00285
V1 0.00089 -0.00136 -0.00645
V2 -0.00141 0.00134 0.00111
V3 -0.00404 0.00057 0.00575
V4 -0.01860 -0.01317 0.03406
V5 0.00283 0.00030 -0.00411
V6 -0.00708 0.00688 0.02464
V7 0.00334 -0.00775 0.00837
V8 0.00376 0.00236 -0.00607
V9 -0.00497 0.00108 0.00057
Sn1 -0.03285 0.02561 0.03898
Sn2 0.00193 -0.00202 0.00452
Sn3 0.00269 -0.00337 -0.01012
Sn4 0.00314 0.00541 0.00584
Sn5 -0.00086 -0.00097 -0.01077
Sn6 -0.00162 -0.00125 0.00807
Sn7 0.00886 -0.00118 -0.01977
Sn8 -0.00156 0.00063 -0.01298
Sn9 0.00122 0.00097 0.00530
Sn10 0.00359 0.00220 0.00027
Sn11 0.00071 0.00323 0.00418
Sn12 -0.00068 0.00161 -0.00597
Sn13 0.00175 -0.00077 0.00761
Sn14 -0.00159 0.00068 -0.00409
Sn15 -0.00490 -0.00157 0.00730

O17 moved by 0.00532 0.00000 -0.01402
O1 -0.00028 -0.00001 0.00151
O2 -0.01143 -0.01612 -0.02950
O3 -0.00661 -0.00216 -0.00518
O4 0.00113 0.00167 0.00037
O5 -0.00099 -0.00108 0.00480
O6 0.00375 -0.00423 0.00648
O7 -0.00234 0.00219 0.00880
O8 0.00034 0.00255 -0.00333
O9 0.01325 -0.00217 -0.00565
O10 -0.00162 -0.00068 0.00050
O11 0.01208 0.00032 -0.01557
O12 0.00074 -0.00303 -0.00253
O13 0.00218 -0.00165 -0.00101
O14 -0.00667 0.01856 -0.02937
O15 -0.00556 0.00290 -0.00538
O16 0.00080 -0.00142 0.00263
O17 -0.07793 0.01852 0.17094
O18 0.00194 -0.00050 0.00169
O19 0.00252 -0.00239 0.00245
O20 -0.00563 0.00284 -0.00512
O21 0.00246 0.00017 0.00112
O22 -0.00151 0.00060 0.00212
O23 0.00119 -0.00152 -0.00222
O24 0.03731 -0.00524 -0.03191
O25 -0.00181 0.00112 0.00278
O26 0.00129 -0.00119 -0.00911
O27 -0.00733 -0.00055 -0.00288
O28 -0.00054 -0.00049 0.00154
O29 -0.00652 0.00790 0.00692
O30 0.00317 -0.00219 0.00545
O31 0.00162 0.00217 0.00074
O32 0.00058 -0.00180 -0.00196
O33 0.00159 0.00093 0.00213
O34 -0.00045 -0.00011 -0.00629
O35 0.00107 0.00107 -0.00059
O36 -0.00126 0.00326 -0.00145
Cl1 0.00683 -0.00091 -0.00573
Cl2 -0.00270 -0.00146 0.00142
Cl3 -0.00402 0.00197 -0.00047
V1 0.00317 0.00128 0.00760
V2 -0.00063 -0.00137 -0.00242
V3 -0.00210 -0.00058 0.00171
V4 0.01897 0.01191 -0.03306
V5 0.00423 0.00131 -0.00140
V6 0.00434 -0.00440 -0.02510
V7 -0.00755 0.00792 -0.00200
V8 0.00328 -0.00396 0.00055
V9 0.00143 -0.00378 -0.00120
Sn1 0.03466 -0.02567 -0.03592
Sn2 -0.00294 -0.00033 -0.00640
Sn3 0.00111 0.00334 -0.00150
Sn4 -0.00479 -0.00541 -0.00501
Sn5 0.00277 -0.00117 0.01366
Sn6 0.00011 0.00348 -0.00667
Sn7 -0.00478 0.00063 0.01832
Sn8 0.00222 -0.00066 0.01087
Sn9 -0.00793 0.00068 0.00460
Sn10 0.00019 0.00107 0.00194
Sn11 0.00054 -0.00318 -0.00488
Sn12 0.00487 -0.00104 0.00446
Sn13 -0.00349 0.00067 -0.00675
Sn14 0.00350 0.00147 0.00695
Sn15 -0.00184 -0.00007 0.00255

O18 moved by 0.01254 -0.00822 0.00008
O1 -0.00010 -0.00631 0.01373
O2 0.00370 -0.00105 -0.00186
O3 -0.00207 -0.00163 0.00193
O4 0.00225 0.00015 0.00361
O5 0.02171 -0.01466 0.00950
O6 -0.00222 -0.00965 -0.00225
O7 0.01569 -0.01242 -0.01221
O8 -0.00051 -0.00053 -0.00030
O9 0.03823 0.01046 0.01694
O10 -0.00230 -0.00125 0.00492
O11 0.00307 0.00059 -0.00128
O12 -0.00582 -0.00760 0.01612
O13 -0.00140 0.00119 -0.00484
O14 0.00053 0.00159 -0.00220
O15 -0.00098 0.00034 -0.00016
O16 0.00011 0.00051 0.00354
O17 0.00240 -0.00082 0.00014
O18 -0.21286 0.13183 -0.11202
O19 0.00494 0.00911 -0.00657
O20 -0.00183 0.00043 -0.00057
O21 0.00171 0.00553 -0.00179
O22 -0.00242 0.00127 0.00408
O23 0.00247 0.00026 -0.00451
O24 0.00080 -0.00276 -0.00247
O25 -0.00120 -0.00003 0.00039
O26 0.00266 0.00032 -0.00005
O27 -0.00256 0.00085 0.00123
O28 0.00124 -0.00086 0.00215
O29 0.00696 0.00961 0.00232
O30 -0.00757 -0.00864 -0.00399
O31 -0.00073 -0.00237 0.00025
O32 -0.00048 -0.00003 0.00122
O33 0.00563 -0.00363 0.00199
O34 -0.00186 -0.00016 0.00063
O35 0.00436 -0.00072 -0.00305
O36 -0.00515 0.00237 -0.00240
Cl1 0.00708 0.00008 -0.00261
Cl2 -0.00411 -0.00120 0.00148
Cl3 -0.00313 0.00129 0.00141
V1 0.00736 -0.00115 -0.00788
V2 -0.00987 0.00834 -0.00279
V3 -0.00555 0.00444 0.00069
V4 0.00459 -0.00193 0.00272
V5 0.00348 0.00026 -0.00349
V6 -0.00673 -0.00287 0.00474
V7 0.03899 -0.02303 0.01655
V8 0.00262 0.00063 -0.00406
V9 -0.00508 -0.00266 -0.00032
Sn1 0.00152 0.01132 -0.00225
Sn2 -0.01040 0.00062 -0.00033
Sn3 0.00242 -0.00119 -0.00700
Sn4 0.07125 -0.09005 0.02216
Sn5 0.00043 -0.00098 0.00052
Sn6 -0.00275 -0.00232 0.00418
Sn7 0.00220 0.00064 -0.00080
Sn8 0.00019 -0.00013 -0.00104
Sn9 -0.00214 -0.00440 -0.00075
Sn10 0.04794 -0.00695 0.04690
Sn11 -0.00552 0.00271 0.00608
Sn12 0.00379 0.00005 -0.00112
Sn13 -0.00168 0.00628 0.00129
Sn14 0.00058 0.00110 -0.00062
Sn15 -0.00388 -0.00017 0.00417

O18 moved by -0.01254 0.00822 -0.00008
O1 -0.00237 0.00371 -0.01392
O2 -0.00333 0.00150 -0.00252
O3 -0.00317 0.00156 -0.00193
O4 -0.00069 0.00036 -0.00171
O5 -0.02068 0.01430 -0.00606
O6 0.00236 0.00978 0.00183
O7 -0.01884 0.01238 0.01342
O8 -0.00102 0.00053 -0.00057
O9 -0.03529 -0.01202 -0.01892
O10 -0.00199 -0.00054 0.00258
O11 0.00050 -0.00006 -0.00578
O12 0.00341 0.00759 -0.01592
O13 0.00393 -0.00109 -0.00016
O14 -0.00079 -0.00160 -0.00179
O15 -0.00134 -0.00034 -0.00076
O16 0.00023 -0.00052 0.00358
O17 -0.00183 0.00002 0.00203
O18 0.21758 -0.14365 0.11163
O19 -0.00350 -0.00912 0.00364
O20 0.00210 -0.00190 0.00238
O21 0.00236 -0.00416 0.00046
O22 -0.00186 0.00051 0.00342
O23 0.00113 -0.00079 -0.00252
O24 -0.00050 0.00160 -0.00055
O25 -0.00136 0.00267 -0.00035
O26 -0.00232 -0.00074 -0.00439
O27 -0.00267 -0.00078 -0.00123
O28 0.00032 0.00035 -0.00025
O29 -0.00634 -0.00869 -0.00013
O30 0.00715 0.00986 0.00319
O31 -0.00203 0.00261 0.00062
O32 0.00073 0.00149 0.00058
O33 -0.00503 0.00359 -0.00258
O34 -0.00093 0.00016 -0.00488
O35 -0.00084 0.00072 -0.00021
O36 0.00541 -0.00130 -0.00066
Cl1 0.00830 -0.00008 -0.00390
Cl2 -0.00181 -0.00156 0.00092
Cl3 -0.00280 0.00147 0.00099
V1 -0.00327 0.00116 0.00885
V2 0.00811 -0.00842 0.00125
V3 -0.00063 -0.00445 0.00672
V4 -0.00323 0.00198 -0.00221
V5 0.00354 0.00122 -0.00215
V6 0.00320 0.00576 -0.00549
V7 -0.04307 0.02319 -0.01004
V8 0.00440 -0.00211 -0.00157
V9 0.00154 -0.00013 -0.00034
Sn1 0.00239 -0.01450 0.00426
Sn2 0.00895 -0.00293 0.00192
Sn3 0.00136 0.00120 -0.00476
Sn4 -0.07904 0.09985 -0.02434
Sn5 0.00150 -0.00113 0.00227
Sn6 0.00120 0.00461 -0.00262
Sn7 0.00190 -0.00124 -0.00061
Sn8 0.00042 0.00013 -0.00104
Sn9 -0.00458 0.00614 0.01059
Sn10 -0.04259 0.01098 -0.04197
Sn11 0.00678 -0.00270 -0.00660
Sn12 0.00029 0.00054 -0.00030
Sn13 0.00009 -0.00644 -0.00043
Sn14 0.00136 0.00102 0.00341
Sn15 -0.00280 -0.00156 0.00564

O18 moved by 0.01254 0.00822 0.00008
O1 -0.00574 -0.00205 -0.00394
O2 0.00178 -0.00175 -0.00142
O3 -0.00256 -0.00003 0.00069
O4 0.00048 0.00005 0.00064
O5 0.00788 -0.01071 0.00429
O6 -0.00342 0.01245 -0.00204
O7 -0.00083 -0.00683 -0.00155
O8 -0.00154 0.00100 0.00020
O9 0.03259 -0.00543 0.01514
O10 -0.00231 -0.00084 0.00495
O11 0.00303 -0.00017 -0.00142
O12 -0.00628 -0.00447 0.00033
O13 0.00069 0.00421 0.01098
O14 0.00390 0.00162 -0.00137
O15 -0.00014 0.00208 0.00210
O16 0.00106 -0.00005 0.00613
O17 0.00296 0.00020 0.00010
O18 -0.19167 -0.10103 -0.10041
O19 0.02456 0.01289 -0.02036
O20 -0.00193 -0.00229 -0.00079
O21 0.01966 0.02448 0.00902
O22 -0.00237 0.00096 0.00471
O23 0.00470 0.00046 -0.00362
O24 -0.00035 0.00239 -0.00154
O25 -0.00204 0.00442 0.00090
O26 0.00393 0.00022 -0.00038
O27 -0.00264 -0.00147 0.00152
O28 0.00111 0.00005 0.00150
O29 0.02290 0.01370 0.00510
O30 -0.00708 0.00939 -0.00470
O31 -0.00038 0.00329 -0.00103
O32 -0.00022 0.00116 0.00068
O33 0.00077 0.00035 -0.00072
O34 -0.00178 -0.00021 -0.00109
O35 0.00264 -0.00044 -0.00283
O36 -0.00297 0.01071 0.01600
Cl1 0.00785 0.00008 -0.00292
Cl2 -0.00381 -0.00150 0.00152
Cl3 -0.00389 0.00140 0.00187
V1 0.00472 0.00023 -0.00029
V2 -0.00458 0.00044 -0.00190
V3 -0.00372 -0.00191 0.00342
V4 -0.00342 -0.01074 -0.00253
V5 0.00370 0.00007 -0.00339
V6 -0.00808 0.00761 0.00489
V7 0.05132 0.02976 0.01042
V8 0.00412 0.00043 -0.00355
V9 -0.01113 -0.00712 0.00022
Sn1 0.00699 0.00200 0.00417
Sn2 -0.01015 -0.00093 -0.00050
Sn3 0.00106 -0.00055 -0.00763
Sn4 0.02916 0.00133 0.01014
Sn5 0.00073 -0.00101 0.00090
Sn6 -0.01506 -0.00207 0.00805
Sn7 0.00304 -0.00182 -0.00167
Sn8 -0.00075 -0.00007 -0.00211
Sn9 -0.00143 0.00633 0.00027
Sn10 0.04597 0.02008 0.04636
Sn11 -0.00044 0.00335 0.00320
Sn12 0.00787 0.00220 -0.00802
Sn13 0.00451 -0.01230 0.00475
Sn14 0.00037 0.00108 -0.00057
Sn15 -0.00336 -0.00463 -0.00083

O18 moved by -0.01254 -0.00822 -0.00008
O1 0.00329 -0.00072 0.00430
O2 -0.00141 0.00227 -0.00302
O3 -0.00268 -0.00001 -0.00071
O4 0.00113 0.00045 0.00132
O5 -0.00740 0.01065 -0.00106
O6 0.00339 -0.01254 0.00156
O7 -0.00166 0.00655 0.00228
O8 -0.00003 -0.00102 -0.00113
O9 -0.02923 0.00457 -0.01694
O10 -0.00198 -0.00098 0.00252
O11 0.00054 0.00073 -0.00566
O12 0.00397 0.00462 -0.00040
O13 0.00189 -0.00415 -0.01632
O14 -0.00423 -0.00159 -0.00257
O15 -0.00220 -0.00209 -0.00304
O16 -0.00074 0.00006 0.00095
O17 -0.00240 -0.00095 0.00208
O18 0.19498 0.10729 0.09788
O19 -0.02413 -0.01321 0.01840
O20 0.00222 0.00086 0.00261
O21 -0.01617 -0.02392 -0.01069
O22 -0.00193 0.00085 0.00276
O23 -0.00114 -0.00101 -0.00348
O24 0.00065 -0.00357 -0.00148
O25 -0.00049 -0.00188 -0.00089
O26 -0.00365 -0.00074 -0.00407
O27 -0.00262 0.00153 -0.00153
O28 0.00047 -0.00057 0.00043
O29 -0.02198 -0.01259 -0.00277
O30 0.00698 -0.00812 0.00405
O31 -0.00238 -0.00323 0.00195
O32 0.00054 0.00030 0.00119
O33 -0.00020 -0.00043 0.00014
O34 -0.00100 0.00022 -0.00311
O35 0.00091 0.00043 -0.00036
O36 0.00308 -0.00967 -0.01901
Cl1 0.00752 -0.00008 -0.00359
Cl2 -0.00211 -0.00125 0.00088
Cl3 -0.00201 0.00135 0.00053
V1 -0.00072 -0.00025 0.00131
V2 0.00288 -0.00025 0.00048
V3 -0.00249 0.00204 0.00395
V4 0.00493 0.01077 0.00306
V5 0.00331 0.00141 -0.00227
V6 0.00456 -0.00520 -0.00564
V7 -0.06073 -0.03607 -0.00612
V8 0.00286 -0.00191 -0.00211
V9 0.00767 0.00462 -0.00112
Sn1 -0.00320 -0.00539 -0.00220
Sn2 0.00871 -0.00136 0.00210
Sn3 0.00274 0.00054 -0.00414
Sn4 -0.03070 -0.00142 -0.00941
Sn5 0.00122 -0.00111 0.00192
Sn6 0.01370 0.00435 -0.00634
Sn7 0.00104 0.00124 0.00027
Sn8 0.00137 0.00007 0.00002
Sn9 -0.00531 -0.00480 0.00953
Sn10 -0.03959 -0.01725 -0.04028
Sn11 0.00178 -0.00338 -0.00386
Sn12 -0.00380 -0.00160 0.00670
Sn13 -0.00628 0.01248 -0.00400
Sn14 0.00159 0.00104 0.00338
Sn15 -0.00334 0.00298 0.01078

O18 moved by -0.00532 0.00000 0.01402
O1 0.00498 -0.01193 0.01333
O2 0.00009 -0.00058 0.00053
O3 -0.00106 -0.00164 0.00343
O4 0.00226 0.00029 0.00376
O5 0.00077 -0.00045 -0.00223
O6 -0.00084 -0.00106 -0.00380
O7 -0.00922 0.00714 0.00195
O8 -0.00117 0.00114 0.00095
O9 0.01247 0.00083 -0.00315
O10 -0.00252 -0.00108 0.00557
O11 0.00312 0.00020 -0.00354
O12 -0.00048 -0.01131 0.01466
O13 0.00650 0.01033 0.00791
O14 0.00004 0.00011 0.00015
O15 0.00048 0.00143 0.00257
O16 0.00102 -0.00044 0.00616
O17 -0.00015 -0.00091 -0.00040
O18 -0.03216 0.00313 -0.13466
O19 -0.00920 -0.00929 -0.00292
O20 -0.00084 -0.00103 0.00272
O21 -0.00017 -0.00037 -0.00288
O22 -0.00245 0.00113 0.00571
O23 0.00241 -0.00019 -0.00262
O24 -0.00065 0.00070 -0.00131
O25 -0.00139 0.00164 -0.00111
O26 0.00222 -0.00042 0.00105
O27 -0.00092 -0.00007 0.00278
O28 0.00118 -0.00081 0.00239
O29 0.00131 -0.00044 -0.00305
O30 -0.00153 0.00147 -0.00463
O31 -0.00031 0.00122 -0.00126
O32 -0.00046 0.00025 0.00199
O33 -0.00058 0.00028 -0.00257
O34 -0.00220 -0.00028 0.00260
O35 0.00251 0.00022 -0.00037
O36 0.00409 0.01472 0.01155
Cl1 0.00695 0.00000 -0.00280
Cl2 -0.00404 -0.00132 0.00181
Cl3 -0.00376 0.00143 0.00166
V1 0.00639 0.00066 -0.01117
V2 0.00006 -0.00416 -0.00182
V3 -0.00502 0.00429 0.00141
V4 -0.00204 -0.00540 0.00443
V5 0.00357 0.00021 -0.00542
V6 0.00369 0.00225 -0.00177
V7 -0.01212 -0.00924 0.02837
V8 0.00275 -0.00036 -0.00528
V9 -0.00116 -0.00039 -0.00206
Sn1 -0.00038 0.00233 0.00586
Sn2 -0.00250 -0.00083 0.00200
Sn3 0.00142 0.00011 -0.00820
Sn4 -0.00750 0.00320 0.01792
Sn5 -0.00025 -0.00092 -0.00222
Sn6 0.00184 0.00425 0.00337
Sn7 0.00261 -0.00043 -0.00379
Sn8 -0.00083 -0.00002 -0.00428
Sn9 -0.00677 -0.00037 -0.00232
Sn10 0.03793 0.00638 0.06590
Sn11 0.00257 -0.00311 0.00101
Sn12 0.00523 0.00023 -0.00928
Sn13 -0.00159 0.00034 0.00480
Sn14 -0.00054 0.00093 -0.00196
Sn15 -0.00367 -0.00403 0.00262

O18 moved by 0.00532 0.00000 -0.01402
O1 -0.00765 0.00953 -0.01349
O2 0.00031 0.00105 -0.00496
O3 -0.00415 0.00155 -0.00340
O4 -0.00070 0.00021 -0.00185
O5 -0.00025 0.00043 0.00545
O6 0.00089 0.00102 0.00334
O7 0.00637 -0.00726 -0.00109
O8 -0.00042 -0.00114 -0.00187
O9 -0.00842 -0.00198 0.00185
O10 -0.00177 -0.00071 0.00192
O11 0.00045 0.00033 -0.00348
O12 -0.00178 0.01102 -0.01428
O13 -0.00411 -0.01051 -0.01321
O14 -0.00030 -0.00011 -0.00414
O15 -0.00279 -0.00141 -0.00347
O16 -0.00069 0.00045 0.00092
O17 0.00073 0.00015 0.00257
O18 0.02843 -0.00429 0.13197
O19 0.01030 0.00910 0.00008
O20 0.00108 -0.00043 -0.00090
O21 0.00419 0.00173 0.00152
O22 -0.00184 0.00066 0.00178
O23 0.00117 -0.00034 -0.00442
O24 0.00094 -0.00186 -0.00173
O25 -0.00116 0.00097 0.00118
O26 -0.00185 -0.00004 -0.00549
O27 -0.00429 0.00013 -0.00276
O28 0.00039 0.00031 -0.00048
O29 -0.00075 0.00125 0.00520
O30 0.00120 -0.00008 0.00385
O31 -0.00244 -0.00103 0.00213
O32 0.00070 0.00119 -0.00019
O33 0.00116 -0.00030 0.00200
O34 -0.00059 0.00027 -0.00682
O35 0.00100 -0.00023 -0.00287
O36 -0.00372 -0.01326 -0.01430
Cl1 0.00844 0.00000 -0.00371
Cl2 -0.00188 -0.00144 0.00060
Cl3 -0.00215 0.00132 0.00074
V1 -0.00227 -0.00064 0.01205
V2 -0.00179 0.00419 0.00037
V3 -0.00116 -0.00431 0.00600
V4 0.00338 0.00537 -0.00381
V5 0.00345 0.00126 -0.00022
V6 -0.00717 0.00049 0.00107
V7 0.00846 0.00952 -0.02174
V8 0.00427 -0.00111 -0.00036
V9 -0.00236 -0.00233 0.00139
Sn1 0.00419 -0.00557 -0.00373
Sn2 0.00096 -0.00145 -0.00043
Sn3 0.00237 -0.00011 -0.00357
Sn4 0.00644 -0.00391 -0.01693
Sn5 0.00216 -0.00120 0.00502
Sn6 -0.00340 -0.00198 -0.00184
Sn7 0.00150 -0.00016 0.00238
Sn8 0.00142 0.00002 0.00219
Sn9 0.00011 0.00206 0.01220
Sn10 -0.03163 -0.00296 -0.06234
Sn11 -0.00127 0.00313 -0.00165
Sn12 -0.00109 0.00034 0.00779
Sn13 -0.00006 -0.00043 -0.00400
Sn14 0.00245 0.00118 0.00475
Sn15 -0.00302 0.00234 0.00723

O19 moved by 0.01254 -0.00822 0.00008
O1 -0.00212 -0.00055 -0.00012
O2 0.00710 -0.01030 -0.01052
O3 -0.00272 0.00017 -0.00039
O4 0.00075 0.00025 0.00011
O5 0.00277 -0.00089 0.00272
O6 0.00115 -0.00126 0.00173
O7 -0.00572 -0.01093 0.00526
O8 -0.00117 -0.00145 -0.00116
O9 -0.00743 -0.00245 0.01220
O10 -0.00200 -0.00100 0.00296
O11 0.00076 0.00083 -0.00283
O12 0.00610 0.00101 0.00808
O13 0.00343 -0.00150 -0.02116
O14 0.01556 0.00630 -0.01960
O15 -0.00064 0.00001 -0.00159
O16 -0.00108 0.00023 0.00005
O17 0.01382 -0.00825 0.00316
O18 0.00681 0.01271 -0.00100
O19 -0.15126 0.08258 0.12539
O20 -0.00646 -0.00070 -0.00621
O21 -0.01110 -0.00702 -0.01186
O22 -0.00225 0.00061 0.00182
O23 -0.00001 -0.00037 -0.00472
O24 0.00243 -0.00303 -0.00090
O25 -0.00117 -0.00154 -0.00182
O26 -0.00051 0.00260 -0.00412
O27 -0.00412 0.00070 -0.00037
O28 0.00047 -0.00047 0.00008
O29 0.00451 0.00651 0.00238
O30 0.02162 -0.01682 -0.00652
O31 -0.00569 -0.00402 0.00485
O32 -0.00202 -0.00094 0.00364
O33 0.00000 -0.00138 0.00102
O34 -0.00131 0.00025 -0.00353
O35 0.00128 -0.00013 -0.00151
O36 -0.00021 0.00160 -0.00051
Cl1 0.00789 0.00003 -0.00347
Cl2 -0.00205 -0.00124 0.00030
Cl3 -0.00167 0.00125 0.00035
V1 0.00635 -0.00358 -0.00076
V2 -0.00228 0.00696 -0.00124
V3 -0.00225 0.00101 0.00464
V4 -0.00753 -0.00065 -0.00153
V5 0.00358 0.00124 -0.00164
V6 0.02693 -0.02168 -0.01185
V7 0.07588 -0.01196 -0.07518
V8 0.00311 -0.00105 -0.00201
V9 0.01017 -0.02493 0.00536
Sn1 -0.01234 0.00415 -0.00649
Sn2 -0.00145 0.00058 -0.00472
Sn3 0.00307 -0.00036 -0.00453
Sn4 0.00637 -0.00263 -0.00364
Sn5 0.00034 -0.00109 0.00596
Sn6 0.00451 -0.00056 -0.00094
Sn7 0.00183 0.00076 0.00008
Sn8 -0.00071 -0.00018 0.00644
Sn9 -0.00093 -0.00452 0.00729
Sn10 -0.00371 -0.00245 -0.00215
Sn11 -0.00036 -0.00001 -0.00072
Sn12 0.00478 0.00207 0.00173
Sn13 0.00239 0.01276 0.00008
Sn14 0.00108 0.00114 0.00271
Sn15 -0.00250 0.00361 0.01093

O19 moved by -0.01254 0.00822 -0.00008
O1 -0.00044 -0.00205 0.00010
O2 -0.00672 0.01082 0.00617
O3 -0.00250 -0.00024 0.00038
O4 0.00075 0.00027 0.00177
O5 -0.00223 0.00092 0.00058
O6 -0.00111 0.00125 -0.00221
O7 0.00314 0.01091 -0.00452
O8 -0.00043 0.00146 0.00026
O9 0.01132 0.00127 -0.01365
O10 -0.00226 -0.00073 0.00452
O11 0.00282 -0.00033 -0.00418
O12 -0.00833 -0.00098 -0.00787
O13 -0.00084 0.00142 0.01592
O14 -0.01603 -0.00653 0.01594
O15 -0.00170 0.00000 0.00069
O16 0.00141 -0.00022 0.00704
O17 -0.01360 0.00773 -0.00091
O18 -0.00706 -0.01389 0.00038
O19 0.15397 -0.08759 -0.12704
O20 0.00671 -0.00075 0.00798
O21 0.01481 0.00822 0.01056
O22 -0.00201 0.00113 0.00567
O23 0.00358 -0.00014 -0.00231
O24 -0.00216 0.00188 -0.00207
O25 -0.00140 0.00415 0.00181
O26 0.00095 -0.00295 -0.00036
O27 -0.00109 -0.00065 0.00036
O28 0.00103 -0.00005 0.00181
O29 -0.00389 -0.00574 -0.00018
O30 -0.02136 0.01765 0.00542
O31 0.00285 0.00426 -0.00390
O32 0.00221 0.00240 -0.00188
O33 0.00055 0.00141 -0.00164
O34 -0.00145 -0.00025 -0.00085
O35 0.00215 0.00013 -0.00177
O36 0.00049 -0.00049 -0.00248
Cl1 0.00751 -0.00003 -0.00304
Cl2 -0.00385 -0.00152 0.00210
Cl3 -0.00422 0.00150 0.00204
V1 -0.00222 0.00357 0.00186
V2 0.00052 -0.00700 -0.00025
V3 -0.00391 -0.00101 0.00282
V4 0.00891 0.00068 0.00205
V5 0.00346 0.00031 -0.00391
V6 -0.03236 0.02774 0.01320
V7 -0.07982 0.01326 0.07842
V8 0.00393 -0.00050 -0.00354
V9 -0.01364 0.02253 -0.00613
Sn1 0.01612 -0.00745 0.00835
Sn2 -0.00005 -0.00286 0.00636
Sn3 0.00072 0.00036 -0.00718
Sn4 -0.00800 0.00272 0.00453
Sn5 0.00157 -0.00102 -0.00315
Sn6 -0.00599 0.00285 0.00248
Sn7 0.00232 -0.00138 -0.00150
Sn8 0.00132 0.00017 -0.00856
Sn9 -0.00576 0.00618 0.00262
Sn10 0.00752 0.00574 0.00418
Sn11 0.00166 -0.00001 0.00010
Sn12 -0.00064 -0.00147 -0.00321
Sn13 -0.00387 -0.01277 0.00075
Sn14 0.00083 0.00098 0.00010
Sn15 -0.00418 -0.00526 -0.00103

O19 moved by -0.00532 0.00000 0.01402
O1 -0.00237 -0.00594 0.00225
O2 -0.00695 0.01030 0.00377
O3 0.00112 -0.00083 0.00259
O4 0.00162 -0.00010 0.00318
O5 -0.00252 0.00000 -0.00162
O6 -0.00169 0.00000 -0.00453
O7 0.00567 0.00713 -0.01012
O8 -0.00014 0.00000 0.00093
O9 0.01606 -0.02789 0.02219
O10 -0.00214 -0.00192 0.00820
O11 0.00537 -0.00049 -0.00091
O12 0.00383 0.00000 -0.00286
O13 -0.00387 0.00000 0.03085
O14 -0.02869 0.00000 0.02263
O15 -0.00104 0.00000 0.00216
O16 0.00259 0.00000 0.01040
O17 -0.00809 0.00410 -0.00504
O18 -0.01953 -0.01891 -0.00530
O19 0.20273 0.00000 -0.35828
O20 0.00657 0.00768 0.01532
O21 0.01606 0.02789 0.02219
O22 -0.00214 0.00192 0.00820
O23 0.00537 0.00049 -0.00091
O24 -0.00002 0.00094 -0.00391
O25 -0.00237 0.00594 0.00225
O26 -0.00695 -0.01030 0.00377
O27 0.00112 0.00083 0.00259
O28 0.00162 0.00010 0.00318
O29 -0.00809 -0.00410 -0.00504
O30 -0.01953 0.01891 -0.00530
O31 0.00567 -0.00713 -0.01012
O32 0.00657 -0.00768 0.01532
O33 0.00124 0.00000 -0.00304
O34 -0.00198 0.00000 0.00468
O35 0.00323 0.00000 -0.00147
O36 -0.00002 -0.00094 -0.00391
Cl1 0.00718 0.00000 -0.00236
Cl2 -0.00535 -0.00157 0.00297
Cl3 -0.00535 0.00157 0.00297
V1 -0.00775 0.00000 -0.01141
V2 0.00105 0.00000 -0.00009
V3 -0.00527 0.00000 0.00097
V4 0.01091 0.00000 0.00613
V5 0.00351 -0.00108 -0.00669
V6 -0.00900 -0.00669 0.02222
V7 -0.13383 0.00000 0.21019
V8 0.00351 0.00108 -0.00669
V9 -0.00900 0.00669 0.02222
Sn1 0.01141 -0.00320 0.01305
Sn2 -0.01210 -0.00233 0.00338
Sn3 -0.00054 0.00000 -0.01051
Sn4 -0.00369 0.01504 0.01103
Sn5 0.00009 -0.00098 -0.00569
Sn6 -0.01210 0.00233 0.00338
Sn7 -0.00259 0.00379 -0.00539
Sn8 0.00216 0.00000 -0.01512
Sn9 -0.00396 0.01004 -0.00661
Sn10 0.01141 0.00320 0.01305
Sn11 0.00119 0.00000 0.00139
Sn12 -0.00259 -0.00379 -0.00539
Sn13 -0.00369 -0.01504 0.01103
Sn14 0.00009 0.00098 -0.00569
Sn15 -0.00396 -0.01004 -0.00661

O19 moved by 0.00532 0.00000 -0.01402
O1 -0.00016 0.00346 -0.00230
O2 0.00752 -0.00999 -0.00849
O3 -0.00638 0.00082 -0.00268
O4 -0.00015 0.00062 -0.00136
O5 0.00314 0.00000 0.00503
O6 0.00176 0.00000 0.00415
O7 -0.00842 -0.00751 0.01113
O8 -0.00152 0.00000 -0.00190
O9 -0.01315 0.02776 -0.02382
O10 -0.00211 0.00022 -0.00083
O11 -0.00192 0.00103 -0.00617
O12 -0.00650 0.00000 0.00290
O13 0.00663 0.00000 -0.03751
O14 0.02784 0.00000 -0.02629
O15 -0.00133 0.00000 -0.00311
O16 -0.00236 0.00000 -0.00356
O17 0.00895 -0.00506 0.00745
O18 0.01986 0.01840 0.00523
O19 -0.21427 0.00000 0.37759
O20 -0.00647 -0.00889 -0.01360
O21 -0.01315 -0.02776 -0.02382
O22 -0.00211 -0.00022 -0.00083
O23 -0.00192 -0.00103 -0.00617
O24 0.00032 -0.00208 0.00096
O25 -0.00016 -0.00346 -0.00230
O26 0.00752 0.00999 -0.00849
O27 -0.00638 -0.00082 -0.00268
O28 -0.00015 -0.00062 -0.00136
O29 0.00895 0.00506 0.00745
O30 0.01986 -0.01840 0.00523
O31 -0.00842 0.00751 0.01113
O32 -0.00647 0.00889 -0.01360
O33 -0.00073 0.00000 0.00249
O34 -0.00075 0.00000 -0.00927
O35 0.00018 0.00000 -0.00182
O36 0.00032 0.00208 0.00096
Cl1 0.00821 0.00000 -0.00416
Cl2 -0.00045 -0.00117 -0.00063
Cl3 -0.00045 0.00117 -0.00063
V1 0.01194 0.00000 0.01287
V2 -0.00286 0.00000 -0.00138
V3 -0.00084 0.00000 0.00655
V4 -0.00977 0.00000 -0.00559
V5 0.00352 0.00270 0.00127
V6 0.00409 0.01118 -0.02149
V7 0.14572 0.00000 -0.22759
V8 0.00352 -0.00270 0.00127
V9 0.00409 -0.01118 -0.02149
Sn1 -0.00784 -0.00010 -0.01143
Sn2 0.01092 0.00015 -0.00203
Sn3 0.00442 0.00000 -0.00108
Sn4 0.00224 -0.01526 -0.01057
Sn5 0.00183 -0.00115 0.00870
Sn6 0.01092 -0.00015 -0.00203
Sn7 0.00681 -0.00449 0.00408
Sn8 -0.00159 0.00000 0.01318
Sn9 -0.00268 -0.00874 0.01686
Sn10 -0.00784 0.00010 -0.01143
Sn11 0.00007 0.00000 -0.00207
Sn12 0.00681 0.00449 0.00408
Sn13 0.00224 0.01526 -0.01057
Sn14 0.00183 0.00115 0.00870
Sn15 -0.00268 0.00874 0.01686

O20 moved by 0.01254 -0.00822 0.00008
O1 -0.00138 -0.00142 0.00170
O2 0.01630 -0.00750 -0.00016
O3 0.01732 -0.02192 0.00451
O4 0.00410 -0.00071 0.00226
O5 0.00469 -0.00225 0.00140
O6 0.00001 -0.00077 0.00088
O7 -0.00495 -0.01474 0.01556
O8 -0.00325 -0.01364 -0.00223
O9 0.00208 0.00025 0.00122
O10 -0.00290 -0.00495 0.00345
O11 0.00147 -0.00074 -0.00135
O12 0.02143 -0.01252 -0.01753
O13 0.00063 0.00018 -0.00107
O14 0.00887 0.01108 -0.00371
O15 -0.00025 -0.00010 -0.00122
O16 0.00058 0.00014 0.00287
O17 0.01347 0.00303 0.01318
O18 -0.00204 0.00061 -0.00178
O19 -0.00427 0.00269 -0.00213
O20 -0.17723 0.10417 -0.09773
O21 0.00244 0.00091 0.00016
O22 -0.00601 0.00217 -0.00194
O23 0.00152 0.00080 -0.00322
O24 0.00286 -0.00440 -0.00488
O25 -0.00135 0.00128 0.00177
O26 0.00260 -0.00028 -0.00364
O27 0.03167 0.00520 0.01533
O28 0.00267 0.00037 0.00356
O29 -0.00030 0.00195 0.00195
O30 -0.00076 -0.00010 -0.00141
O31 -0.00216 -0.00400 0.00094
O32 -0.00810 -0.01011 -0.00328
O33 0.00101 -0.00123 0.00252
O34 -0.00478 -0.00727 0.02279
O35 0.00271 0.00028 0.00254
O36 0.00069 0.00632 -0.00440
Cl1 0.00773 -0.00010 -0.00277
Cl2 -0.00437 -0.00130 0.00167
Cl3 -0.00426 0.00141 0.00199
V1 0.05607 -0.03284 0.02335
V2 -0.00603 0.01226 -0.00196
V3 -0.00385 0.00032 0.00126
V4 -0.00414 -0.00222 0.00033
V5 0.00356 -0.00729 -0.00905
V6 0.02977 -0.01994 0.02200
V7 0.00064 -0.00056 0.00143
V8 0.00266 0.00600 -0.01036
V9 0.00287 -0.00433 0.00364
Sn1 -0.00989 0.00886 0.00561
Sn2 -0.00033 -0.00137 -0.00469
Sn3 0.00128 0.00210 -0.00640
Sn4 0.00440 -0.00121 -0.00727
Sn5 -0.01308 0.00217 0.00630
Sn6 -0.00110 0.00103 -0.00057
Sn7 0.00624 0.01268 0.00404
Sn8 -0.00138 -0.00403 0.00434
Sn9 -0.00311 0.00207 0.00323
Sn10 -0.00419 -0.00462 0.00857
Sn11 0.00050 0.00019 -0.00273
Sn12 0.03219 -0.00188 0.00976
Sn13 -0.00045 0.00114 -0.00184
Sn14 -0.00852 0.00106 0.00027
Sn15 -0.00259 -0.00239 0.00300

O20 moved by -0.01254 0.00822 -0.00008
O1 -0.00117 -0.00120 -0.00166
O2 -0.01613 0.00812 -0.00448
O3 -0.02213 0.02137 -0.00439
O4 -0.00253 0.00124 -0.00033
O5 -0.00409 0.00227 0.00182
O6 0.00004 0.00075 -0.00133
O7 0.00236 0.01444 -0.01468
O8 0.00175 0.01348 0.00135
O9 0.00182 -0.00143 -0.00264
O10 -0.00140 0.00309 0.00406
O11 0.00211 0.00124 -0.00567
O12 -0.02325 0.01233 0.01714
O13 0.00186 -0.00018 -0.00408
O14 -0.00913 -0.01114 -0.00024
O15 -0.00213 0.00001 0.00029
O16 -0.00027 -0.00015 0.00420
O17 -0.01293 -0.00388 -0.01106
O18 0.00172 -0.00193 0.00102
O19 0.00555 -0.00259 -0.00052
O20 0.17421 -0.09872 0.09909
O21 0.00145 0.00027 -0.00158
O22 0.00167 -0.00054 0.00911
O23 0.00205 -0.00129 -0.00386
O24 -0.00256 0.00312 0.00182
O25 -0.00120 0.00134 -0.00174
O26 -0.00220 -0.00014 -0.00080
O27 -0.03643 -0.00473 -0.01498
O28 -0.00112 -0.00089 -0.00166
O29 0.00082 -0.00112 0.00027
O30 0.00043 0.00143 0.00062
O31 -0.00061 0.00413 -0.00005
O32 0.00813 0.01142 0.00502
O33 -0.00044 0.00123 -0.00311
O34 0.00181 0.00731 -0.02645
O35 0.00078 -0.00026 -0.00574
O36 -0.00074 -0.00533 0.00158
Cl1 0.00768 0.00009 -0.00375
Cl2 -0.00155 -0.00146 0.00073
Cl3 -0.00168 0.00135 0.00042
V1 -0.04746 0.02666 -0.01944
V2 0.00413 -0.01220 0.00047
V3 -0.00233 -0.00034 0.00615
V4 0.00555 0.00241 0.00018
V5 0.00346 0.00856 0.00344
V6 -0.03516 0.02256 -0.02558
V7 -0.00475 0.00054 0.00509
V8 0.00434 -0.00738 0.00463
V9 -0.00637 0.00157 -0.00426
Sn1 0.01368 -0.01198 -0.00339
Sn2 -0.00115 -0.00092 0.00626
Sn3 0.00252 -0.00197 -0.00526
Sn4 -0.00604 0.00128 0.00803
Sn5 0.01491 -0.00431 -0.00360
Sn6 -0.00038 0.00127 0.00213
Sn7 -0.00202 -0.01301 -0.00543
Sn8 0.00196 0.00398 -0.00639
Sn9 -0.00359 -0.00036 0.00663
Sn10 0.00810 0.00761 -0.00649
Sn11 0.00082 -0.00019 0.00211
Sn12 -0.02799 0.00257 -0.01105
Sn13 -0.00117 -0.00119 0.00265
Sn14 0.01044 0.00108 0.00253
Sn15 -0.00407 0.00069 0.00687

O20 moved by 0.01254 0.00822 0.00008
O1 -0.00143 -0.00166 0.00060
O2 0.00488 -0.00654 -0.00353
O3 -0.00545 -0.00276 -0.00115
O4 0.00132 -0.00007 0.00048
O5 0.00060 -0.00143 0.00125
O6 0.00025 0.00066 -0.00032
O7 -0.00842 -0.00544 0.00113
O8 -0.00291 0.01071 -0.00270
O9 0.00210 -0.00141 0.00053
O10 -0.00151 0.00096 0.00447
O11 0.00173 0.00044 -0.00242
O12 0.00375 -0.00827 -0.00342
O13 0.00092 0.00012 -0.00086
O14 0.01883 0.01229 0.00337
O15 0.00561 0.00384 0.00133
O16 0.00186 0.00082 0.00338
O17 0.01112 -0.00082 0.00819
O18 -0.00231 -0.00214 -0.00222
O19 -0.00320 0.00428 0.00788
O20 -0.20016 -0.14067 -0.09645
O21 0.00287 0.00186 0.00044
O22 -0.00210 0.00560 0.01632
O23 0.00255 -0.00035 -0.00090
O24 0.00140 0.00117 -0.00267
O25 -0.00122 0.00146 0.00115
O26 0.00229 -0.00025 -0.00369
O27 0.04024 -0.01253 0.01985
O28 0.00205 -0.00051 0.00279
O29 0.00335 0.00136 0.00039
O30 -0.00053 0.00110 -0.00076
O31 -0.00123 0.00166 -0.00002
O32 -0.00594 0.00840 -0.00134
O33 0.00038 -0.00042 0.00038
O34 -0.00627 -0.00225 -0.00495
O35 0.00155 -0.00062 -0.00066
O36 0.01784 0.01307 -0.01542
Cl1 0.00689 0.00014 -0.00233
Cl2 -0.00397 -0.00142 0.00119
Cl3 -0.00299 0.00151 0.00144
V1 0.04417 0.02778 0.01103
V2 0.00236 0.00290 0.00350
V3 -0.00280 0.00099 0.00260
V4 -0.00786 -0.00956 0.00018
V5 0.00439 0.00526 -0.00693
V6 0.03012 0.01449 0.02803
V7 0.00209 0.00035 -0.00271
V8 0.00280 -0.00144 -0.00330
V9 -0.00194 -0.00984 -0.00326
Sn1 -0.00310 0.00309 0.00320
Sn2 -0.00059 -0.00140 -0.00321
Sn3 0.00044 -0.00471 -0.00992
Sn4 0.00166 0.00023 -0.00058
Sn5 -0.00001 0.00253 0.00419
Sn6 -0.00102 0.00106 0.00021
Sn7 -0.00045 -0.00667 -0.00062
Sn8 -0.00832 -0.00382 0.00564
Sn9 -0.00315 0.00099 0.00407
Sn10 -0.00422 0.00702 0.00844
Sn11 0.00070 0.00022 -0.00092
Sn12 0.07475 0.09221 0.02666
Sn13 -0.00106 -0.00068 0.00006
Sn14 -0.00931 -0.00079 -0.00047
Sn15 -0.00443 -0.00210 0.00340

O20 moved by -0.01254 -0.00822 -0.00008
O1 -0.00112 -0.00095 -0.00058
O2 -0.00455 0.00708 -0.00083
O3 0.00006 0.00293 0.00108
O4 0.00020 0.00058 0.00140
O5 -0.00011 0.00143 0.00202
O6 -0.00023 -0.00065 -0.00018
O7 0.00565 0.00520 -0.00018
O8 0.00125 -0.01058 0.00176
O9 0.00179 0.00024 -0.00198
O10 -0.00277 -0.00270 0.00302
O11 0.00184 0.00011 -0.00464
O12 -0.00620 0.00828 0.00359
O13 0.00158 -0.00012 -0.00431
O14 -0.01956 -0.01258 -0.00760
O15 -0.00802 -0.00389 -0.00226
O16 -0.00154 -0.00082 0.00373
O17 -0.01056 0.00001 -0.00607
O18 0.00200 0.00077 0.00146
O19 0.00457 -0.00430 -0.01076
O20 0.19515 0.12919 0.09684
O21 0.00102 -0.00069 -0.00188
O22 -0.00224 -0.00384 -0.00864
O23 0.00102 -0.00019 -0.00615
O24 -0.00115 -0.00225 -0.00031
O25 -0.00133 0.00115 -0.00113
O26 -0.00189 -0.00023 -0.00071
O27 -0.04449 0.01222 -0.01925
O28 -0.00051 0.00000 -0.00088
O29 -0.00274 -0.00060 0.00174
O30 0.00024 0.00025 0.00000
O31 -0.00153 -0.00147 0.00091
O32 0.00634 -0.00702 0.00322
O33 0.00015 0.00042 -0.00100
O34 0.00348 0.00237 0.00044
O35 0.00195 0.00061 -0.00260
O36 -0.01715 -0.01169 0.01205
Cl1 0.00849 -0.00014 -0.00417
Cl2 -0.00192 -0.00134 0.00120
Cl3 -0.00291 0.00124 0.00096
V1 -0.04029 -0.02775 -0.01002
V2 -0.00407 -0.00287 -0.00493
V3 -0.00336 -0.00099 0.00483
V4 0.00924 0.00944 0.00044
V5 0.00266 -0.00368 0.00136
V6 -0.03466 -0.01118 -0.03065
V7 -0.00628 -0.00034 0.00935
V8 0.00422 -0.00013 -0.00224
V9 -0.00167 0.00717 0.00254
Sn1 0.00697 -0.00643 -0.00115
Sn2 -0.00088 -0.00090 0.00483
Sn3 0.00336 0.00470 -0.00182
Sn4 -0.00329 -0.00017 0.00140
Sn5 0.00202 -0.00464 -0.00140
Sn6 -0.00045 0.00124 0.00140
Sn7 0.00454 0.00597 -0.00085
Sn8 0.00900 0.00385 -0.00783
Sn9 -0.00355 0.00068 0.00582
Sn10 0.00804 -0.00361 -0.00636
Sn11 0.00061 -0.00022 0.00032
Sn12 -0.06475 -0.08211 -0.02482
Sn13 -0.00058 0.00061 0.00077
Sn14 0.01122 0.00288 0.00325
Sn15 -0.00227 0.00042 0.00649

O20 moved by -0.00532 0.00000 0.01402
O1 -0.00150 -0.00160 0.00224
O2 0.00003 -0.00006 -0.00856
O3 -0.00012 -0.00524 -0.00067
O4 0.00150 0.00019 0.00228
O5 -0.00006 -0.00127 0.00340
O6 0.00000 -0.00097 0.00139
O7 0.00172 -0.01499 0.01285
O8 -0.00178 0.00108 -0.00439
O9 0.00388 -0.00084 0.00230
O10 -0.00237 -0.00086 0.00295
O11 0.00167 -0.00018 -0.00163
O12 -0.01162 0.00965 0.00146
O13 0.00074 0.00018 0.00081
O14 0.00082 0.00190 -0.00683
O15 -0.00236 -0.00038 -0.00288
O16 0.00098 0.00019 0.00485
O17 0.00969 -0.00217 0.00851
O18 -0.00108 -0.00083 0.00144
O19 -0.00005 0.00690 0.01026
O20 -0.02767 0.00809 -0.11919
O21 0.00413 0.00214 0.00213
O22 0.00187 0.00996 0.01465
O23 0.00265 -0.00043 -0.00019
O24 0.00217 -0.00131 -0.00460
O25 -0.00141 0.00154 0.00202
O26 -0.00037 0.00016 -0.00400
O27 0.00747 -0.00131 -0.00349
O28 0.00240 -0.00037 0.00153
O29 -0.00111 0.00132 0.00357
O30 0.00008 0.00124 0.00102
O31 -0.00221 -0.00220 0.00096
O32 -0.00038 -0.00020 -0.00327
O33 0.00156 -0.00089 0.00266
O34 0.00499 -0.01040 0.01117
O35 0.00216 -0.00035 0.00085
O36 -0.00827 -0.00724 -0.00013
Cl1 0.00669 0.00019 -0.00254
Cl2 -0.00397 -0.00135 0.00169
Cl3 -0.00366 0.00133 0.00168
V1 -0.00307 0.00137 0.02764
V2 -0.00235 0.00763 0.00345
V3 -0.00343 -0.00003 0.00114
V4 0.00121 0.00194 0.00003
V5 0.00046 0.00133 -0.00931
V6 0.01229 0.00336 0.04588
V7 0.00074 -0.00131 -0.00680
V8 0.00385 0.00260 -0.00655
V9 -0.00230 -0.00308 0.00260
Sn1 0.00189 -0.00191 0.00098
Sn2 -0.00181 -0.00144 -0.00470
Sn3 0.00140 -0.00411 -0.00920
Sn4 0.00179 0.00128 -0.00798
Sn5 0.00179 -0.00461 0.00452
Sn6 -0.00168 0.00113 -0.00310
Sn7 0.00206 0.00051 0.00502
Sn8 0.00361 0.00366 0.00204
Sn9 -0.00287 0.00114 0.00155
Sn10 0.00916 0.00156 -0.00051
Sn11 -0.00010 0.00021 -0.00345
Sn12 -0.00370 -0.00108 0.01891
Sn13 -0.00118 -0.00029 -0.00315
Sn14 -0.00073 0.00072 0.00263
Sn15 -0.00424 -0.00117 0.00207

O20 moved by 0.00532 0.00000 -0.01402
O1 -0.00104 -0.00101 -0.00221
O2 0.00041 0.00050 0.00417
O3 -0.00527 0.00535 0.00065
O4 0.00004 0.00032 -0.00038
O5 0.00057 0.00128 -0.00013
O6 0.00005 0.00097 -0.00185
O7 -0.00454 0.01509 -0.01218
O8 0.00020 -0.00110 0.00348
O9 0.00001 -0.00035 -0.00375
O10 -0.00191 -0.00090 0.00451
O11 0.00190 0.00070 -0.00541
O12 0.00948 -0.00983 -0.00137
O13 0.00175 -0.00019 -0.00596
O14 -0.00106 -0.00191 0.00289
O15 -0.00002 0.00037 0.00194
O16 -0.00065 -0.00019 0.00226
O17 -0.00920 0.00144 -0.00636
O18 0.00079 -0.00053 -0.00220
O19 0.00126 -0.00702 -0.01325
O20 0.03021 -0.00915 0.12276
O21 -0.00024 -0.00097 -0.00357
O22 -0.00607 -0.00802 -0.00698
O23 0.00092 -0.00011 -0.00683
O24 -0.00190 0.00017 0.00161
O25 -0.00113 0.00107 -0.00199
O26 0.00075 -0.00062 -0.00041
O27 -0.01288 0.00139 0.00337
O28 -0.00084 -0.00014 0.00035
O29 0.00168 -0.00052 -0.00139
O30 -0.00039 0.00012 -0.00178
O31 -0.00056 0.00241 -0.00006
O32 0.00070 0.00170 0.00509
O33 -0.00102 0.00090 -0.00328
O34 -0.00761 0.01024 -0.01517
O35 0.00134 0.00035 -0.00408
O36 0.00866 0.00848 -0.00287
Cl1 0.00868 -0.00019 -0.00396
Cl2 -0.00193 -0.00140 0.00070
Cl3 -0.00224 0.00142 0.00072
V1 0.00687 -0.00124 -0.02717
V2 0.00065 -0.00767 -0.00499
V3 -0.00274 0.00002 0.00628
V4 0.00016 -0.00193 0.00051
V5 0.00653 0.00017 0.00366
V6 -0.01738 -0.00080 -0.04760
V7 -0.00492 0.00132 0.01343
V8 0.00318 -0.00408 0.00092
V9 -0.00125 0.00035 -0.00335
Sn1 0.00194 -0.00134 0.00105
Sn2 0.00035 -0.00085 0.00629
Sn3 0.00240 0.00409 -0.00256
Sn4 -0.00349 -0.00121 0.00886
Sn5 0.00023 0.00247 -0.00168
Sn6 0.00022 0.00116 0.00467
Sn7 0.00206 -0.00114 -0.00642
Sn8 -0.00297 -0.00363 -0.00411
Sn9 -0.00382 0.00055 0.00832
Sn10 -0.00538 0.00170 0.00257
Sn11 0.00142 -0.00021 0.00284
Sn12 0.00730 0.00101 -0.02056
Sn13 -0.00047 0.00022 0.00396
Sn14 0.00273 0.00140 0.00018
Sn15 -0.00246 -0.00051 0.00780

O24 moved by 0.01254 -0.00822 0.00008
O1 -0.00132 -0.00144 -0.00143
O2 0.00225 0.00591 0.00171
O3 -0.01139 -0.01011 -0.01371
O4 -0.00042 0.00065 -0.00043
O5 -0.00015 0.00231 0.00262
O6 -0.00885 -0.00543 -0.00879
O7 -0.00443 0.00555 0.00240
O8 0.00242 0.01146 -0.00170
O9 0.00404 -0.00174 -0.00160
O10 -0.00172 0.00071 0.00092
O11 0.00278 0.00034 -0.00552
O12 -0.00348 -0.01454 0.00057
O13 0.00160 -0.00106 -0.00192
O14 0.01657 -0.00830 0.00355
O15 -0.00699 0.00083 0.00934
O16 -0.00013 0.00007 0.00433
O17 0.02806 0.01951 -0.02499
O18 -0.00030 -0.00425 -0.00208
O19 0.00282 -0.00280 -0.00165
O20 0.00270 -0.00468 0.00426
O21 0.00298 -0.00038 0.00025
O22 -0.00274 0.00048 0.00386
O23 0.00167 -0.00058 -0.00342
O24 -0.13664 0.10256 0.10583
O25 -0.00155 0.00234 -0.00022
O26 0.00407 -0.00222 -0.00397
O27 -0.00389 -0.00586 0.00103
O28 0.00021 -0.00045 0.00060
O29 0.00059 0.00065 0.00107
O30 -0.00034 -0.00553 0.01151
O31 0.01823 0.00470 0.00557
O32 0.01505 -0.01534 -0.00556
O33 -0.00125 0.00191 -0.00080
O34 -0.00040 -0.00261 -0.00652
O35 0.00142 0.00006 -0.00275
O36 -0.01934 -0.03358 0.01359
Cl1 0.00784 -0.00004 -0.00376
Cl2 -0.00260 -0.00138 0.00127
Cl3 -0.00259 0.00143 0.00099
V1 0.00228 0.01680 0.00756
V2 -0.00527 -0.01222 -0.00119
V3 -0.00273 -0.00002 0.00451
V4 0.05665 -0.03510 -0.03679
V5 0.00389 0.00211 -0.00161
V6 -0.01379 -0.00036 -0.00603
V7 -0.00593 0.00727 0.00197
V8 0.00323 -0.00158 0.00086
V9 -0.01486 0.00724 -0.00288
Sn1 0.02587 -0.01223 -0.01038
Sn2 -0.00313 -0.00119 0.01389
Sn3 0.00267 -0.00063 -0.00479
Sn4 0.00130 0.00258 0.00611
Sn5 0.00755 -0.00233 0.00030
Sn6 -0.00099 0.00195 -0.00068
Sn7 0.03682 -0.01856 -0.04076
Sn8 -0.00194 -0.00006 -0.00736
Sn9 -0.00366 0.00070 0.00564
Sn10 -0.00481 0.01512 0.00423
Sn11 0.00089 -0.00051 -0.00030
Sn12 0.01374 -0.00167 -0.01195
Sn13 0.00074 -0.00731 -0.01160
Sn14 -0.00001 0.00148 0.00240
Sn15 -0.00328 -0.00062 0.00444

O24 moved by -0.01254 0.00822 -0.00008
O1 -0.00123 -0.00113 0.00138
O2 -0.00198 -0.00562 -0.00623
O3 0.00639 0.00974 0.01346
O4 0.00180 -0.00009 0.00219
O5 0.00074 -0.00230 0.00071
O6 0.00871 0.00525 0.00815
O7 0.00169 -0.00568 -0.00161
O8 -0.00415 -0.01136 0.00080
O9 -0.00008 0.00055 0.00016
O10 -0.00247 -0.00222 0.00665
O11 0.00084 0.00009 -0.00143
O12 0.00127 0.01437 -0.00052
O13 0.00090 0.00104 -0.00322
O14 -0.01692 0.00796 -0.00715
O15 0.00451 -0.00057 -0.01014
O16 0.00044 -0.00007 0.00278
O17 -0.02696 -0.01951 0.02655
O18 -0.00002 0.00283 0.00121
O19 -0.00144 0.00277 -0.00117
O20 -0.00251 0.00322 -0.00240
O21 0.00097 0.00153 -0.00166
O22 -0.00147 0.00106 0.00379
O23 0.00193 0.00014 -0.00348
O24 0.13622 -0.09918 -0.10895
O25 -0.00100 0.00025 0.00021
O26 -0.00347 0.00181 -0.00060
O27 -0.00122 0.00585 -0.00099
O28 0.00118 -0.00011 0.00119
O29 -0.00012 0.00031 0.00125
O30 0.00019 0.00665 -0.01210
O31 -0.02094 -0.00453 -0.00501
O32 -0.01512 0.01696 0.00754
O33 0.00184 -0.00187 0.00014
O34 -0.00231 0.00257 0.00174
O35 0.00178 -0.00006 -0.00080
O36 0.01908 0.03371 -0.01614
Cl1 0.00755 0.00004 -0.00276
Cl2 -0.00329 -0.00139 0.00112
Cl3 -0.00330 0.00135 0.00140
V1 0.00159 -0.01660 -0.00645
V2 0.00311 0.01213 -0.00027
V3 -0.00338 0.00002 0.00301
V4 -0.05274 0.03246 0.03443
V5 0.00323 -0.00037 -0.00376
V6 0.01023 0.00295 0.00513
V7 0.00162 -0.00708 0.00465
V8 0.00385 -0.00016 -0.00618
V9 0.01139 -0.00979 0.00223
Sn1 -0.02188 0.00856 0.01251
Sn2 0.00160 -0.00117 -0.01206
Sn3 0.00115 0.00062 -0.00674
Sn4 -0.00295 -0.00247 -0.00495
Sn5 -0.00556 0.00020 0.00260
Sn6 -0.00047 0.00043 0.00221
Sn7 -0.03365 0.01732 0.04229
Sn8 0.00260 -0.00001 0.00505
Sn9 -0.00312 0.00087 0.00428
Sn10 0.00843 -0.01172 -0.00186
Sn11 0.00038 0.00050 -0.00029
Sn12 -0.00929 0.00208 0.01000
Sn13 -0.00253 0.00710 0.01234
Sn14 0.00183 0.00069 0.00036
Sn15 -0.00350 -0.00095 0.00545

O24 moved by 0.01254 0.00822 0.00008
O1 -0.00098 -0.00054 0.00066
O2 0.01974 0.01134 0.00428
O3 -0.00891 0.00173 0.00746
O4 0.00040 0.00021 0.00185
O5 0.00325 0.00277 0.00076
O6 -0.00172 0.00563 0.00967
O7 0.00119 0.00379 0.00031
O8 0.01450 0.01336 -0.00501
O9 0.00296 0.00007 -0.00186
O10 -0.00193 -0.00229 0.00087
O11 0.00229 0.00011 -0.00494
O12 -0.00436 0.01151 0.00352
O13 0.00114 0.00019 -0.00388
O14 0.00294 -0.00606 -0.00094
O15 -0.01078 0.00810 -0.01304
O16 -0.00048 -0.00033 0.00222
O17 0.02226 -0.01185 -0.02161
O18 0.00018 0.00104 -0.00020
O19 0.00047 -0.00131 -0.00077
O20 0.00143 0.00091 0.00276
O21 0.00044 -0.00046 -0.00070
O22 -0.00182 0.00256 0.00155
O23 0.00167 -0.00031 -0.00396
O24 -0.18290 -0.17443 0.13667
O25 -0.00148 0.00057 -0.00024
O26 0.00200 0.00056 -0.00289
O27 -0.00317 0.00165 0.00055
O28 0.00059 -0.00008 0.00094
O29 -0.00170 -0.00233 0.00320
O30 -0.00819 0.00302 -0.00808
O31 0.01418 -0.00186 0.00634
O32 0.00323 -0.00870 -0.00086
O33 0.00117 0.00059 0.00061
O34 -0.00229 0.00023 -0.00126
O35 0.00203 0.00011 -0.00179
O36 -0.00256 0.00939 0.00112
Cl1 0.00799 -0.00002 -0.00353
Cl2 -0.00274 -0.00141 0.00135
Cl3 -0.00297 0.00138 0.00088
V1 0.01003 0.00190 -0.00358
V2 -0.01267 -0.00955 -0.00290
V3 -0.00305 -0.00005 0.00337
V4 0.02707 0.01594 -0.01006
V5 0.00356 -0.00037 -0.00222
V6 -0.01025 0.00274 -0.00239
V7 -0.00009 -0.00289 0.00425
V8 0.00428 0.00041 -0.00241
V9 -0.00662 0.00483 -0.00072
Sn1 0.08078 0.12296 -0.05596
Sn2 -0.00119 -0.00109 0.00886
Sn3 0.00122 0.00024 -0.00286
Sn4 -0.00359 -0.00385 -0.00109
Sn5 0.00063 -0.00237 -0.00610
Sn6 -0.00046 0.00144 0.00014
Sn7 0.04038 0.00971 -0.04582
Sn8 0.00546 0.00185 -0.00182
Sn9 -0.00349 0.00092 0.00548
Sn10 0.00072 -0.00630 0.00088
Sn11 -0.00023 -0.00042 0.00035
Sn12 0.00213 -0.01109 0.00252
Sn13 0.00095 0.00628 -0.00801
Sn14 0.00030 0.00076 0.00238
Sn15 -0.00290 -0.00086 0.00574

O24 moved by -0.01254 -0.00822 -0.00008
O1 -0.00157 -0.00206 -0.00060
O2 -0.01879 -0.01062 -0.00850
O3 0.00362 -0.00182 -0.00741
O4 0.00116 0.00030 0.00007
O5 -0.00282 -0.00286 0.00251
O6 0.00189 -0.00551 -0.01013
O7 -0.00388 -0.00405 0.00053
O8 -0.01639 -0.01366 0.00430
O9 0.00095 -0.00124 0.00042
O10 -0.00235 0.00049 0.00658
O11 0.00127 0.00042 -0.00211
O12 0.00196 -0.01129 -0.00333
O13 0.00135 -0.00020 -0.00127
O14 -0.00329 0.00601 -0.00308
O15 0.00860 -0.00804 0.01210
O16 0.00081 0.00033 0.00488
O17 -0.02130 0.01058 0.02329
O18 -0.00049 -0.00237 -0.00055
O19 0.00082 0.00131 -0.00207
O20 -0.00116 -0.00237 -0.00095
O21 0.00347 0.00165 -0.00074
O22 -0.00246 -0.00077 0.00593
O23 0.00191 -0.00023 -0.00309
O24 0.17892 0.16268 -0.13607
O25 -0.00107 0.00203 0.00029
O26 -0.00165 -0.00099 -0.00150
O27 -0.00207 -0.00154 -0.00055
O28 0.00098 -0.00043 0.00097
O29 0.00230 0.00307 -0.00107
O30 0.00779 -0.00171 0.00724
O31 -0.01724 0.00214 -0.00560
O32 -0.00297 0.01022 0.00269
O33 -0.00062 -0.00061 -0.00121
O34 -0.00049 -0.00023 -0.00295
O35 0.00149 -0.00011 -0.00143
O36 0.00312 -0.00801 -0.00430
Cl1 0.00740 0.00002 -0.00298
Cl2 -0.00317 -0.00135 0.00105
Cl3 -0.00294 0.00137 0.00152
V1 -0.00593 -0.00191 0.00445
V2 0.01099 0.00956 0.00153
V3 -0.00313 0.00005 0.00403
V4 -0.02609 -0.01567 0.01099
V5 0.00345 0.00185 -0.00342
V6 0.00673 0.00009 0.00173
V7 -0.00411 0.00289 0.00237
V8 0.00273 -0.00189 -0.00324
V9 0.00309 -0.00762 -0.00004
Sn1 -0.07253 -0.11652 0.05273
Sn2 -0.00026 -0.00122 -0.00730
Sn3 0.00256 -0.00024 -0.00890
Sn4 0.00189 0.00388 0.00187
Sn5 0.00136 0.00025 0.00879
Sn6 -0.00102 0.00085 0.00148
Sn7 -0.03655 -0.00966 0.04627
Sn8 -0.00482 -0.00183 -0.00022
Sn9 -0.00319 0.00077 0.00439
Sn10 0.00319 0.00945 0.00116
Sn11 0.00155 0.00043 -0.00096
Sn12 0.00182 0.01175 -0.00391
Sn13 -0.00270 -0.00634 0.00880
Sn14 0.00165 0.00134 0.00040
Sn15 -0.00379 -0.00083 0.00413

O24 moved by -0.00532 0.00000 0.01402
O1 -0.00121 -0.00088 0.00337
O2 -0.00301 -0.00252 -0.01076
O3 0.00673 0.02499 0.02095
O4 0.00267 0.00023 0.00339
O5 -0.00132 -0.00275 0.00166
O6 0.00766 0.01547 0.01453
O7 0.00010 -0.00396 -0.00259
O8 -0.01417 -0.01453 -0.00156
O9 0.00204 -0.00162 0.00229
O10 -0.00372 -0.00073 0.00964
O11 0.00131 0.00024 -0.00032
O12 0.00275 0.00118 -0.00711
O13 0.00118 -0.00046 0.00102
O14 -0.00529 0.00123 -0.00989
O15 0.00946 -0.02653 0.02056
O16 0.00168 0.00021 0.00606
O17 -0.03955 -0.00403 0.03043
O18 -0.00076 0.00053 -0.00003
O19 0.00115 0.00125 -0.00356
O20 -0.00322 0.00171 -0.00431
O21 0.00569 0.00118 0.00111
O22 -0.00330 -0.00151 0.00696
O23 0.00250 -0.00003 -0.00224
O24 0.20836 0.03730 -0.31030
O25 -0.00074 0.00143 0.00348
O26 -0.00212 0.00071 -0.00282
O27 -0.00033 0.00186 -0.00155
O28 0.00199 -0.00036 0.00184
O29 -0.00034 0.00411 0.00024
O30 0.01078 -0.01411 0.01510
O31 -0.00060 -0.00130 -0.00396
O32 -0.01326 0.01553 0.00051
O33 0.00372 -0.00079 0.00200
O34 -0.00304 0.00280 0.00082
O35 0.00228 -0.00001 -0.00008
O36 0.01468 0.01621 -0.01575
Cl1 0.00683 0.00004 -0.00229
Cl2 -0.00371 -0.00137 0.00175
Cl3 -0.00384 0.00130 0.00197
V1 0.00297 -0.01735 0.00540
V2 0.00487 0.00471 0.00753
V3 -0.00391 -0.00063 0.00077
V4 -0.03784 0.00891 0.04844
V5 0.00256 0.00111 -0.00525
V6 0.00829 0.00213 0.01074
V7 -0.00788 0.00567 0.00078
V8 0.00397 -0.00138 -0.00853
V9 0.00527 -0.00245 0.00818
Sn1 -0.05156 -0.06821 0.05748
Sn2 0.00038 -0.00121 -0.01561
Sn3 0.00303 0.00049 -0.01197
Sn4 -0.00480 -0.00396 -0.00408
Sn5 -0.01059 -0.00066 0.00098
Sn6 -0.00235 0.00031 -0.00113
Sn7 -0.07569 0.00723 0.13220
Sn8 -0.01056 0.00048 -0.00109
Sn9 -0.00355 0.00084 0.00120
Sn10 0.00599 -0.00217 0.00154
Sn11 -0.00038 0.00079 -0.00248
Sn12 -0.00069 0.01355 0.00929
Sn13 -0.01421 -0.00084 -0.00722
Sn14 0.00093 0.00086 0.00084
Sn15 -0.00426 -0.00022 0.00145

O24 moved by 0.00532 0.00000 -0.01402
O1 -0.00134 -0.00173 -0.00342
O2 0.00323 0.00271 0.00615
O3 -0.01159 -0.02452 -0.02064
O4 -0.00119 0.00034 -0.00162
O5 0.00189 0.00269 0.00170
O6 -0.00783 -0.01580 -0.01540
O7 -0.00278 0.00377 0.00336
O8 0.01212 0.01420 0.00066
O9 0.00189 0.00046 -0.00372
O10 -0.00051 -0.00087 -0.00207
O11 0.00230 0.00023 -0.00661
O12 -0.00498 -0.00140 0.00713
O13 0.00131 0.00045 -0.00615
O14 0.00470 -0.00112 0.00599
O15 -0.01152 0.02596 -0.02101
O16 -0.00134 -0.00020 0.00104
O17 0.04107 0.00320 -0.02875
O18 0.00046 -0.00190 -0.00074
O19 0.00018 -0.00126 0.00081
O20 0.00344 -0.00308 0.00610
O21 -0.00177 -0.00003 -0.00252
O22 -0.00096 0.00311 0.00073
O23 0.00112 -0.00044 -0.00470
O24 -0.20314 -0.04082 0.29550
O25 -0.00181 0.00118 -0.00350
O26 0.00261 -0.00110 -0.00175
O27 -0.00482 -0.00178 0.00150
O28 -0.00051 -0.00021 -0.00007
O29 0.00081 -0.00343 0.00197
O30 -0.01117 0.01565 -0.01595
O31 -0.00184 0.00154 0.00472
O32 0.01320 -0.01380 0.00126
O33 -0.00315 0.00080 -0.00262
O34 0.00026 -0.00280 -0.00548
O35 0.00098 0.00001 -0.00336
O36 -0.01444 -0.01512 0.01274
Cl1 0.00857 -0.00004 -0.00423
Cl2 -0.00221 -0.00140 0.00064
Cl3 -0.00208 0.00147 0.00042
V1 0.00101 0.01727 -0.00417
V2 -0.00692 -0.00474 -0.00887
V3 -0.00220 0.00062 0.00673
V4 0.04080 -0.01056 -0.04853
V5 0.00452 0.00056 -0.00024
V6 -0.01174 0.00051 -0.01155
V7 0.00368 -0.00562 0.00578
V8 0.00311 -0.00029 0.00302
V9 -0.00874 -0.00020 -0.00883
Sn1 0.05743 0.06930 -0.05611
Sn2 -0.00184 -0.00112 0.01722
Sn3 0.00079 -0.00049 0.00034
Sn4 0.00324 0.00406 0.00502
Sn5 0.01240 -0.00146 0.00193
Sn6 0.00087 0.00200 0.00267
Sn7 0.07106 -0.00732 -0.12027
Sn8 0.01112 -0.00052 -0.00099
Sn9 -0.00320 0.00078 0.00869
Sn10 -0.00212 0.00541 0.00055
Sn11 0.00165 -0.00079 0.00188
Sn12 0.00485 -0.01295 -0.01081
Sn13 0.01262 0.00070 0.00805
Sn14 0.00094 0.00128 0.00199
Sn15 -0.00249 -0.00139 0.00844

O33 moved by 0.01254 -0.00822 0.00008
O1 0.02439 -0.03287 -0.03445
O2 -0.00149 0.00037 0.00132
O3 -0.00057 0.00021 0.00078
O4 -0.00278 -0.00035 -0.00565
O5 0.00326 0.00060 -0.00018
O6 0.03637 0.00599 0.02591
O7 -0.00937 -0.00312 0.01395
O8 -0.00092 0.00105 0.00066
O9 -0.00216 -0.01219 -0.00074
O10 -0.00230 -0.00030 0.00263
O11 0.00012 -0.00036 -0.00476
O12 -0.00055 0.00006 0.00055
O13 0.00479 -0.00284 -0.00222
O14 0.00159 -0.00145 0.00301
O15 0.00109 -0.00015 0.00076
O16 0.00074 -0.00054 0.00274
O17 0.00092 0.00070 0.00071
O18 0.00379 -0.00635 0.00015
O19 0.00037 -0.00140 -0.00065
O20 0.00109 -0.00160 0.00295
O21 0.00008 -0.00594 -0.00149
O22 -0.00215 0.00040 0.00315
O23 0.00160 -0.00068 -0.00364
O24 -0.00100 0.00191 0.00158
O25 -0.00154 0.01659 -0.00739
O26 0.00034 -0.00065 -0.00009
O27 -0.00023 -0.00016 0.00097
O28 -0.00005 0.00014 -0.00231
O29 0.00248 -0.00217 0.00024
O30 0.00168 0.00237 -0.00031
O31 -0.00381 -0.00051 -0.00576
O32 0.00001 0.00079 0.00149
O33 -0.20517 0.10452 -0.06232
O34 -0.00155 -0.00003 -0.00182
O35 -0.00046 0.00417 0.01284
O36 0.00058 -0.00070 0.00130
Cl1 0.00996 0.00009 -0.00453
Cl2 0.00144 -0.00287 0.00193
Cl3 -0.00132 0.00235 0.00216
V1 0.00138 0.00044 -0.00092
V2 0.00289 -0.00779 -0.00074
V3 0.01119 -0.01599 0.02747
V4 -0.00923 0.00065 -0.01084
V5 0.00393 0.00209 -0.00308
V6 0.00032 0.00650 -0.00390
V7 -0.00306 0.00600 0.00361
V8 0.00657 -0.00317 -0.00241
V9 -0.00223 0.00066 -0.00158
Sn1 0.00051 -0.00565 0.00081
Sn2 0.00393 -0.00107 0.00335
Sn3 0.00064 0.00096 -0.00424
Sn4 0.04373 -0.04108 0.02251
Sn5 -0.00113 -0.00078 0.00020
Sn6 -0.00115 0.00268 0.00224
Sn7 0.00250 -0.00061 -0.00280
Sn8 -0.00122 0.00014 -0.00366
Sn9 -0.00115 0.01337 0.01485
Sn10 -0.00183 0.00505 -0.00048
Sn11 0.06605 -0.00863 0.00954
Sn12 0.00135 0.00025 -0.00365
Sn13 0.02024 -0.01626 0.00212
Sn14 -0.00093 0.00062 0.00047
Sn15 -0.00263 -0.00349 0.00768

O33 moved by -0.01254 0.00822 -0.00008
O1 -0.02626 0.02955 0.03361
O2 0.00191 0.00011 -0.00578
O3 -0.00469 -0.00028 -0.00078
O4 0.00430 0.00091 0.00757
O5 -0.00286 -0.00062 0.00350
O6 -0.03575 -0.00568 -0.02591
O7 0.00657 0.00305 -0.01314
O8 -0.00066 -0.00106 -0.00160
O9 0.00602 0.01095 -0.00071
O10 -0.00198 -0.00149 0.00486
O11 0.00346 0.00090 -0.00229
O12 -0.00176 -0.00006 -0.00045
O13 -0.00230 0.00279 -0.00290
O14 -0.00182 0.00145 -0.00703
O15 -0.00345 0.00015 -0.00169
O16 -0.00042 0.00053 0.00438
O17 -0.00033 -0.00147 0.00149
O18 -0.00414 0.00506 -0.00095
O19 0.00093 0.00139 -0.00219
O20 -0.00084 0.00016 -0.00116
O21 0.00394 0.00713 0.00009
O22 -0.00213 0.00138 0.00436
O23 0.00201 0.00013 -0.00339
O24 0.00127 -0.00304 -0.00461
O25 -0.00137 -0.01420 0.00774
O26 0.00007 0.00019 -0.00436
O27 -0.00503 0.00023 -0.00097
O28 0.00162 -0.00069 0.00429
O29 -0.00189 0.00295 0.00196
O30 -0.00203 -0.00105 -0.00048
O31 0.00118 0.00057 0.00649
O32 0.00024 0.00064 0.00029
O33 0.20660 -0.09697 0.06072
O34 -0.00124 0.00003 -0.00241
O35 0.00408 -0.00427 -0.01610
O36 -0.00031 0.00183 -0.00433
Cl1 0.00541 -0.00010 -0.00196
Cl2 -0.00730 0.00010 0.00046
Cl3 -0.00463 0.00039 0.00026
V1 0.00274 -0.00044 0.00187
V2 -0.00471 0.00780 -0.00065
V3 -0.01693 0.01572 -0.02058
V4 0.01060 -0.00063 0.01140
V5 0.00305 -0.00058 -0.00258
V6 -0.00391 -0.00384 0.00323
V7 -0.00112 -0.00598 0.00300
V8 0.00046 0.00166 -0.00324
V9 -0.00137 -0.00330 0.00092
Sn1 0.00334 0.00239 0.00129
Sn2 -0.00543 -0.00129 -0.00178
Sn3 0.00315 -0.00095 -0.00753
Sn4 -0.04149 0.03511 -0.01822
Sn5 0.00307 -0.00134 0.00263
Sn6 -0.00047 -0.00029 -0.00070
Sn7 0.00163 0.00003 0.00141
Sn8 0.00184 -0.00014 0.00159
Sn9 -0.00551 -0.01167 -0.00499
Sn10 0.00567 -0.00179 0.00259
Sn11 -0.07044 0.00811 -0.01177
Sn12 0.00279 0.00034 0.00224
Sn13 -0.02211 0.01600 -0.00140
Sn14 0.00289 0.00149 0.00234
Sn15 -0.00412 0.00196 0.00208

O33 moved by -0.00532 0.00000 0.01402
O1 -0.01893 0.02058 0.00546
O2 -0.00116 -0.00050 0.00121
O3 -0.00268 0.00002 0.00196
O4 0.00151 0.00417 0.00614
O5 -0.00880 0.00000 0.00368
O6 0.00888 0.00000 -0.00298
O7 -0.00244 -0.01522 0.01685
O8 0.00068 0.00000 0.00300
O9 0.00234 -0.00072 -0.00413
O10 -0.00214 -0.00021 0.00658
O11 0.00303 0.00152 -0.00503
O12 -0.00359 0.00000 0.00312
O13 0.00152 0.00000 -0.00578
O14 -0.00124 0.00000 0.00042
O15 -0.00086 0.00000 0.00096
O16 0.00002 0.00000 0.00432
O17 -0.00007 -0.00087 -0.00098
O18 -0.00035 -0.00141 -0.00242
O19 0.00227 0.00000 -0.00394
O20 0.00189 -0.00232 0.00406
O21 0.00234 0.00072 -0.00413
O22 -0.00214 0.00021 0.00658
O23 0.00303 -0.00152 -0.00503
O24 0.00052 -0.00019 -0.00036
O25 -0.01893 -0.02058 0.00546
O26 -0.00116 0.00050 0.00121
O27 -0.00268 -0.00002 0.00196
O28 0.00151 -0.00417 0.00614
O29 -0.00007 0.00087 -0.00098
O30 -0.00035 0.00141 -0.00242
O31 -0.00244 0.01522 0.01685
O32 0.00189 0.00232 0.00406
O33 0.01884 0.00000 -0.08958
O34 -0.00208 0.00000 0.00523
O35 0.02226 0.00000 0.02471
O36 0.00052 0.00019 -0.00036
Cl1 0.00519 0.00000 -0.00245
Cl2 -0.00408 -0.00068 0.00117
Cl3 -0.00408 0.00068 0.00117
V1 0.00226 0.00000 -0.00717
V2 0.00333 0.00000 -0.01228
V3 0.00845 0.00000 -0.02554
V4 -0.00094 0.00000 -0.00170
V5 0.00115 0.00535 -0.00835
V6 0.00143 0.00877 -0.00351
V7 -0.00336 0.00000 0.00887
V8 0.00115 -0.00535 -0.00835
V9 0.00143 -0.00877 -0.00351
Sn1 0.00410 0.00009 0.00022
Sn2 -0.00043 -0.00099 0.00517
Sn3 0.00309 0.00000 -0.00812
Sn4 -0.00397 -0.00411 0.02736
Sn5 0.00200 -0.00123 -0.00305
Sn6 -0.00043 0.00099 0.00517
Sn7 0.00105 -0.00101 -0.00584
Sn8 0.00046 0.00000 -0.00420
Sn9 -0.00483 -0.00660 0.00331
Sn10 0.00410 -0.00009 0.00022
Sn11 -0.01221 0.00000 0.01778
Sn12 0.00105 0.00101 -0.00584
Sn13 -0.00397 0.00411 0.02736
Sn14 0.00200 0.00123 -0.00305
Sn15 -0.00483 0.00660 0.00331

O33 moved by 0.00532 0.00000 -0.01402
O1 0.01665 -0.02346 -0.00535
O2 0.00157 0.00094 -0.00563
O3 -0.00251 -0.00010 -0.00196
O4 0.00004 -0.00379 -0.00432
O5 0.00910 0.00000 -0.00025
O6 -0.00896 0.00000 0.00238
O7 -0.00024 0.01476 -0.01575
O8 -0.00225 0.00000 -0.00390
O9 0.00156 -0.00043 0.00271
O10 -0.00215 -0.00156 0.00092
O11 0.00054 -0.00100 -0.00198
O12 0.00127 0.00000 -0.00300
O13 0.00099 0.00000 0.00066
O14 0.00095 0.00000 -0.00439
O15 -0.00145 0.00000 -0.00187
O16 0.00031 0.00000 0.00277
O17 0.00063 0.00007 0.00316
O18 0.00002 0.00008 0.00164
O19 -0.00097 0.00000 0.00109
O20 -0.00163 0.00088 -0.00224
O21 0.00156 0.00043 0.00271
O22 -0.00215 0.00156 0.00092
O23 0.00054 0.00100 -0.00198
O24 -0.00023 -0.00096 -0.00267
O25 0.01665 0.02346 -0.00535
O26 0.00157 -0.00094 -0.00563
O27 -0.00251 0.00010 -0.00196
O28 0.00004 0.00379 -0.00432
O29 0.00063 -0.00007 0.00316
O30 0.00002 -0.00008 0.00164
O31 -0.00024 -0.01476 -0.01575
O32 -0.00163 -0.00088 -0.00224
O33 -0.01972 0.00000 0.09130
O34 -0.00071 0.00000 -0.00956
O35 -0.01910 0.00000 -0.02850
O36 -0.00023 0.00096 -0.00267
Cl1 0.01022 0.00000 -0.00407
Cl2 -0.00183 -0.00209 0.00125
Cl3 -0.00183 0.00209 0.00125
V1 0.00182 0.00000 0.00814
V2 -0.00511 0.00000 0.01070
V3 -0.01393 0.00000 0.03148
V4 0.00235 0.00000 0.00232
V5 0.00594 -0.00387 0.00277
V6 -0.00493 -0.00602 0.00280
V7 -0.00079 0.00000 -0.00222
V8 0.00594 0.00387 0.00277
V9 -0.00493 0.00602 0.00280
Sn1 -0.00025 -0.00329 0.00186
Sn2 -0.00104 -0.00130 -0.00361
Sn3 0.00069 0.00000 -0.00361
Sn4 0.00236 0.00423 -0.02688
Sn5 -0.00010 -0.00089 0.00586
Sn6 -0.00104 0.00130 -0.00361
Sn7 0.00305 0.00045 0.00441
Sn8 0.00014 0.00000 0.00211
Sn9 -0.00190 0.00833 0.00651
Sn10 -0.00025 0.00329 0.00186
Sn11 0.01409 0.00000 -0.01852
Sn12 0.00305 -0.00045 0.00441
Sn13 0.00236 -0.00423 -0.02688
Sn14 -0.00010 0.00089 0.00586
Sn15 -0.00190 -0.00833 0.00651

O34 moved by 0.01254 -0.00822 0.00008
O1 -0.00025 -0.00148 -0.00013
O2 0.00269 0.00001 -0.00331
O3 0.02346 -0.02397 -0.01901
O4 0.00643 -0.00367 0.00728
O5 0.00094 0.00010 0.00047
O6 -0.00026 -0.00026 -0.00087
O7 -0.00112 -0.00116 0.00056
O8 -0.00012 -0.00176 0.00024
O9 0.00197 -0.00045 -0.00066
O10 -0.00304 -0.00828 0.00296
O11 0.00049 -0.00519 0.00174
O12 0.00080 -0.00161 -0.00370
O13 0.00182 0.00019 -0.00381
O14 -0.00054 0.00058 -0.00120
O15 0.00195 -0.00231 0.00114
O16 0.00104 -0.00143 0.00314
O17 0.00116 -0.00047 0.00056
O18 -0.00042 -0.00060 -0.00102
O19 0.00072 0.00025 -0.00189
O20 -0.00079 -0.00456 0.01225
O21 0.00158 0.00053 -0.00160
O22 -0.00244 -0.01090 0.00783
O23 -0.00063 -0.00315 -0.00686
O24 0.00094 -0.00336 -0.00432
O25 -0.00094 0.00176 -0.00089
O26 0.00057 0.00009 -0.00189
O27 -0.00189 0.01162 -0.00477
O28 -0.00391 0.00247 -0.00163
O29 0.00004 0.00051 0.00025
O30 -0.00067 0.00065 -0.00143
O31 -0.00139 -0.00067 -0.00039
O32 -0.00701 -0.00039 -0.00208
O33 0.00014 -0.00003 -0.00092
O34 -0.08741 0.09218 0.03800
O35 -0.00309 0.01173 -0.00096
O36 -0.00060 0.00055 -0.00161
Cl1 0.00747 -0.00036 -0.00306
Cl2 0.00617 -0.00391 -0.00467
Cl3 -0.00243 0.00233 -0.00004
V1 0.03913 -0.01164 -0.03996
V2 -0.00153 0.00051 -0.00056
V3 -0.00348 -0.00267 0.00242
V4 -0.00018 0.00140 0.00077
V5 0.02072 -0.01444 -0.00156
V6 -0.00429 0.00247 -0.00206
V7 -0.00198 0.00019 0.00497
V8 0.02492 -0.04043 0.01954
V9 -0.00013 -0.00187 0.00183
Sn1 0.00012 -0.00063 0.00542
Sn2 0.00021 -0.00135 0.00036
Sn3 0.00201 0.00833 -0.00441
Sn4 -0.00062 -0.00019 0.00127
Sn5 -0.01014 0.00049 -0.00172
Sn6 -0.00095 0.00133 0.00232
Sn7 0.00631 0.00910 0.00176
Sn8 -0.00514 -0.00080 -0.00448
Sn9 -0.01042 0.00320 0.00409
Sn10 0.00136 -0.00018 0.00296
Sn11 0.00095 -0.00004 0.00139
Sn12 0.00691 0.00191 -0.00563
Sn13 -0.00049 0.00008 0.00206
Sn14 -0.00106 -0.00017 -0.00076
Sn15 -0.00362 -0.00020 0.00630

O34 moved by -0.01254 0.00822 -0.00008
O1 -0.00232 -0.00112 0.00017
O2 -0.00227 0.00046 -0.00116
O3 -0.02811 0.02338 0.01831
O4 -0.00490 0.00409 -0.00533
O5 -0.00047 -0.00010 0.00284
O6 0.00030 0.00026 0.00040
O7 -0.00161 0.00096 0.00030
O8 -0.00148 0.00177 -0.00118
O9 0.00194 -0.00073 -0.00076
O10 -0.00121 0.00655 0.00447
O11 0.00304 0.00564 -0.00869
O12 -0.00333 0.00159 0.00399
O13 0.00066 -0.00021 -0.00132
O14 0.00029 -0.00059 -0.00279
O15 -0.00432 0.00231 -0.00207
O16 -0.00071 0.00141 0.00396
O17 -0.00059 -0.00032 0.00164
O18 0.00013 -0.00076 0.00028
O19 0.00057 -0.00025 -0.00090
O20 0.00111 0.00315 -0.01060
O21 0.00233 0.00064 0.00017
O22 -0.00177 0.01277 -0.00040
O23 0.00418 0.00261 -0.00014
O24 -0.00066 0.00222 0.00127
O25 -0.00162 0.00086 0.00088
O26 -0.00019 -0.00054 -0.00255
O27 -0.00353 -0.01166 0.00481
O28 0.00539 -0.00300 0.00350
O29 0.00053 0.00028 0.00195
O30 0.00037 0.00071 0.00068
O31 -0.00134 0.00088 0.00126
O32 0.00724 0.00190 0.00403
O33 0.00043 0.00003 0.00031
O34 0.08467 -0.09045 -0.04400
O35 0.00648 -0.01179 -0.00243
O36 0.00088 0.00056 -0.00140
Cl1 0.00791 0.00036 -0.00344
Cl2 -0.01224 0.00123 0.00724
Cl3 -0.00345 0.00042 0.00244
V1 -0.03545 0.01218 0.04123
V2 -0.00023 -0.00053 -0.00088
V3 -0.00267 0.00263 0.00501
V4 0.00155 -0.00138 -0.00021
V5 -0.01355 0.01602 -0.00404
V6 0.00076 0.00023 0.00134
V7 -0.00220 -0.00018 0.00160
V8 -0.01775 0.03717 -0.02328
V9 -0.00343 -0.00084 -0.00257
Sn1 0.00373 -0.00271 -0.00334
Sn2 -0.00167 -0.00095 0.00119
Sn3 0.00176 -0.00834 -0.00734
Sn4 -0.00102 0.00026 -0.00045
Sn5 0.01203 -0.00265 0.00452
Sn6 -0.00053 0.00095 -0.00077
Sn7 -0.00211 -0.00972 -0.00316
Sn8 0.00584 0.00084 0.00245
Sn9 0.00378 -0.00150 0.00576
Sn10 0.00249 0.00352 -0.00092
Sn11 0.00036 0.00006 -0.00206
Sn12 -0.00283 -0.00126 0.00428
Sn13 -0.00116 -0.00015 -0.00123
Sn14 0.00304 0.00228 0.00359
Sn15 -0.00308 -0.00142 0.00359

O34 moved by -0.00532 0.00000 0.01402
O1 -0.00121 -0.00229 0.00773
O2 -0.00264 0.00062 -0.00561
O3 -0.03511 0.03034 0.00272
O4 0.01270 -0.00225 0.00446
O5 -0.00556 0.00000 0.00948
O6 0.00215 0.00000 0.00418
O7 -0.00237 -0.00245 0.00503
O8 -0.00214 0.00000 -0.00455
O9 0.00238 -0.00187 0.00348
O10 -0.00328 -0.01244 -0.01440
O11 0.00165 -0.00876 0.00382
O12 -0.02605 0.00000 0.03267
O13 -0.00003 0.00000 0.00481
O14 0.00313 0.00000 -0.00638
O15 -0.00179 0.00000 -0.00559
O16 0.00003 0.00000 0.00181
O17 0.00095 -0.00036 0.00562
O18 0.00206 -0.00220 0.00540
O19 -0.00092 0.00000 0.00513
O20 0.01376 -0.02317 0.01691
O21 0.00238 0.00187 0.00348
O22 -0.00328 0.01244 -0.01440
O23 0.00165 0.00876 0.00382
O24 -0.00173 0.00423 0.00155
O25 -0.00121 0.00229 0.00773
O26 -0.00264 -0.00062 -0.00561
O27 -0.03511 -0.03034 0.00272
O28 0.01270 0.00225 0.00446
O29 0.00095 0.00036 0.00562
O30 0.00206 0.00220 0.00540
O31 -0.00237 0.00245 0.00503
O32 0.01376 0.02317 0.01691
O33 0.00061 0.00000 0.00747
O34 0.07975 0.00000 -0.31993
O35 0.01281 0.00000 0.04496
O36 -0.00173 -0.00423 0.00155
Cl1 0.00837 0.00000 -0.00366
Cl2 -0.01408 0.00113 0.00737
Cl3 -0.01408 -0.00113 0.00737
V1 -0.03071 0.00000 0.15211
V2 -0.00004 0.00000 -0.00026
V3 -0.01083 0.00000 -0.00453
V4 0.00207 0.00000 -0.00288
V5 -0.00521 -0.00893 0.02077
V6 -0.01024 0.00137 -0.00927
V7 -0.00169 0.00000 -0.01022
V8 -0.00521 0.00893 0.02077
V9 -0.01024 -0.00137 -0.00927
Sn1 0.00933 -0.01217 -0.00939
Sn2 0.00077 -0.00099 -0.00722
Sn3 0.00216 0.00000 -0.00524
Sn4 -0.00117 0.00259 -0.01045
Sn5 0.01233 -0.00090 0.01598
Sn6 0.00077 0.00099 -0.00722
Sn7 0.00030 -0.01871 0.01354
Sn8 0.00120 0.00000 0.00991
Sn9 0.00066 0.00525 -0.00347
Sn10 0.00933 0.01217 -0.00939
Sn11 0.00771 0.00000 -0.01838
Sn12 0.00030 0.01871 0.01354
Sn13 -0.00117 -0.00259 -0.01045
Sn14 0.01233 0.00090 0.01598
Sn15 0.00066 -0.00525 -0.00347

O34 moved by 0.00532 0.00000 -0.01402
O1 -0.00134 -0.00035 -0.00784
O2 0.00309 -0.00021 0.00121
O3 0.03039 -0.03097 -0.00227
O4 -0.01119 0.00291 -0.00274
O5 0.00624 0.00000 -0.00635
O6 -0.00212 0.00000 -0.00472
O7 -0.00033 0.00228 -0.00426
O8 0.00056 0.00000 0.00371
O9 0.00147 0.00071 -0.00499
O10 -0.00104 0.01077 0.02192
O11 0.00189 0.00936 -0.01095
O12 0.02466 0.00000 -0.03372
O13 0.00252 0.00000 -0.01006
O14 -0.00347 0.00000 0.00247
O15 -0.00044 0.00000 0.00478
O16 0.00027 0.00000 0.00531
O17 -0.00040 -0.00045 -0.00353
O18 -0.00242 0.00089 -0.00628
O19 0.00224 0.00000 -0.00802
O20 -0.01398 0.02236 -0.01522
O21 0.00147 -0.00071 -0.00499
O22 -0.00104 -0.01077 0.02192
O23 0.00189 -0.00936 -0.01095
O24 0.00204 -0.00544 -0.00458
O25 -0.00134 0.00035 -0.00784
O26 0.00309 0.00021 0.00121
O27 0.03039 0.03097 -0.00227
O28 -0.01119 -0.00291 -0.00274
O29 -0.00040 0.00045 -0.00353
O30 -0.00242 -0.00089 -0.00628
O31 -0.00033 -0.00228 -0.00426
O32 -0.01398 -0.02236 -0.01522
O33 -0.00002 0.00000 -0.00814
O34 -0.08955 0.00000 0.33249
O35 -0.00907 0.00000 -0.04745
O36 0.00204 0.00544 -0.00458
Cl1 0.00705 0.00000 -0.00285
Cl2 0.00811 -0.00381 -0.00491
Cl3 0.00811 0.00381 -0.00491
V1 0.03991 0.00000 -0.17132
V2 -0.00185 0.00000 -0.00119
V3 0.00474 0.00000 0.01215
V4 -0.00072 0.00000 0.00349
V5 0.01279 0.01223 -0.02450
V6 0.00686 0.00135 0.00873
V7 -0.00245 0.00000 0.01705
V8 0.01279 -0.01223 -0.02450
V9 0.00686 -0.00135 0.00873
Sn1 -0.00567 0.00919 0.01165
Sn2 -0.00226 -0.00130 0.00895
Sn3 0.00158 0.00000 -0.00653
Sn4 -0.00046 -0.00256 0.01146
Sn5 -0.01048 -0.00124 -0.01337
Sn6 -0.00226 0.00130 0.00895
Sn7 0.00377 0.01828 -0.01530
Sn8 -0.00076 0.00000 -0.01222
Sn9 -0.00731 -0.00359 0.01348
Sn10 -0.00567 -0.00919 0.01165
Sn11 -0.00640 0.00000 0.01786
Sn12 0.00377 -0.01828 -0.01530
Sn13 -0.00046 0.00256 0.01146
Sn14 -0.01048 0.00124 -0.01337
Sn15 -0.00731 0.00359 0.01348

O35 moved by 0.01254 -0.00822 0.00008
O1 0.00406 -0.01003 0.00802
O2 -0.00032 0.00072 -0.00255
O3 -0.00236 0.00151 -0.00082
O4 0.02988 -0.02782 -0.02012
O5 0.00023 0.00033 -0.00702
O6 0.00225 0.00023 0.00221
O7 -0.00229 -0.00067 0.00237
O8 -0.00122 -0.00091 -0.00106
O9 0.00064 -0.00247 0.00075
O10 -0.00536 -0.00989 -0.00598
O11 -0.00002 -0.00652 -0.00294
O12 -0.00102 0.00027 0.00066
O13 0.00193 -0.00036 -0.00256
O14 -0.00006 -0.00008 -0.00040
O15 0.00084 -0.00077 -0.00066
O16 0.00140 -0.00207 0.00319
O17 0.00038 -0.00022 0.00228
O18 0.00195 -0.00216 0.00096
O19 0.00020 -0.00013 -0.00022
O20 0.00064 -0.00118 0.00171
O21 0.00061 0.00169 -0.00062
O22 -0.00113 -0.00373 0.00518
O23 -0.00056 -0.00818 -0.00641
O24 0.00012 -0.00025 -0.00092
O25 0.00031 0.00885 0.00440
O26 -0.00025 -0.00069 -0.00166
O27 -0.00262 -0.00039 0.00023
O28 -0.00428 0.01848 -0.00723
O29 0.00044 -0.00064 0.00107
O30 0.00120 0.00188 0.00094
O31 -0.00241 0.00104 0.00256
O32 0.00041 0.00207 0.00122
O33 -0.00212 0.00427 0.01750
O34 -0.00623 0.01169 0.00625
O35 -0.16462 0.09482 -0.00490
O36 0.00022 0.00019 -0.00088
Cl1 0.01178 -0.00025 -0.00515
Cl2 0.01994 -0.00726 0.00206
Cl3 0.00344 0.00515 0.00219
V1 0.00336 -0.00109 -0.00252
V2 0.00213 -0.00027 -0.00072
V3 0.06490 -0.01948 0.00849
V4 -0.00096 0.00035 -0.00143
V5 0.02063 -0.03136 0.01021
V6 -0.00141 0.00178 -0.00189
V7 -0.00296 0.00078 0.00139
V8 0.02830 -0.02604 -0.00605
V9 -0.00080 -0.00175 -0.00140
Sn1 0.00024 -0.00413 0.00068
Sn2 0.00123 -0.00147 -0.00174
Sn3 0.00007 0.00836 -0.00610
Sn4 -0.00120 0.00371 -0.00832
Sn5 -0.00261 -0.00050 0.00585
Sn6 -0.00052 0.00450 0.00171
Sn7 0.00061 -0.00095 0.00314
Sn8 -0.00159 -0.00029 -0.00194
Sn9 -0.01405 0.01397 0.00588
Sn10 -0.00013 0.00366 0.00084
Sn11 0.01828 -0.00881 -0.00197
Sn12 0.00238 0.00139 -0.00162
Sn13 -0.00128 -0.00455 -0.00527
Sn14 0.00037 0.00076 0.00255
Sn15 -0.00100 -0.00510 0.00663

O35 moved by -0.01254 0.00822 -0.00008
O1 -0.00655 0.00736 -0.00785
O2 0.00072 -0.00026 -0.00191
O3 -0.00289 -0.00157 0.00083
O4 -0.02770 0.02769 0.02138
O5 0.00028 -0.00033 0.01020
O6 -0.00222 -0.00023 -0.00267
O7 -0.00045 0.00047 -0.00151
O8 -0.00037 0.00091 0.00016
O9 0.00324 0.00129 -0.00217
O10 0.00105 0.00814 0.01344
O11 0.00356 0.00708 -0.00416
O12 -0.00129 -0.00028 -0.00055
O13 0.00058 0.00035 -0.00256
O14 -0.00020 0.00008 -0.00357
O15 -0.00319 0.00076 -0.00025
O16 -0.00110 0.00202 0.00389
O17 0.00019 -0.00056 -0.00009
O18 -0.00224 0.00079 -0.00171
O19 0.00109 0.00013 -0.00257
O20 -0.00037 -0.00027 0.00011
O21 0.00330 -0.00050 -0.00079
O22 -0.00320 0.00535 0.00244
O23 0.00415 0.00773 -0.00055
O24 0.00016 -0.00088 -0.00209
O25 -0.00287 -0.00612 -0.00430
O26 0.00066 0.00023 -0.00278
O27 -0.00258 0.00045 -0.00029
O28 0.00551 -0.01887 0.00889
O29 0.00013 0.00144 0.00115
O30 -0.00148 -0.00051 -0.00169
O31 -0.00033 -0.00084 -0.00169
O32 -0.00015 -0.00062 0.00062
O33 0.00248 -0.00417 -0.01812
O34 0.00350 -0.01179 -0.01027
O35 0.16178 -0.09508 0.00194
O36 0.00006 0.00094 -0.00213
Cl1 0.00366 0.00026 -0.00138
Cl2 -0.02648 0.00478 0.00017
Cl3 -0.00934 -0.00245 0.00018
V1 0.00078 0.00113 0.00338
V2 -0.00390 0.00027 -0.00073
V3 -0.06465 0.01961 -0.00006
V4 0.00233 -0.00037 0.00197
V5 -0.01300 0.03395 -0.01667
V6 -0.00212 0.00093 0.00117
V7 -0.00123 -0.00078 0.00519
V8 -0.02142 0.02380 -0.00022
V9 -0.00274 -0.00097 0.00066
Sn1 0.00357 0.00084 0.00141
Sn2 -0.00269 -0.00086 0.00331
Sn3 0.00371 -0.00840 -0.00556
Sn4 -0.00040 -0.00367 0.00905
Sn5 0.00452 -0.00165 -0.00295
Sn6 -0.00097 -0.00221 -0.00018
Sn7 0.00352 0.00036 -0.00460
Sn8 0.00219 0.00032 -0.00014
Sn9 0.00752 -0.01217 0.00392
Sn10 0.00394 -0.00036 0.00124
Sn11 -0.01730 0.00882 0.00231
Sn12 0.00176 -0.00084 0.00017
Sn13 -0.00034 0.00450 0.00605
Sn14 0.00152 0.00136 0.00024
Sn15 -0.00574 0.00345 0.00332

O35 moved by -0.00532 0.00000 0.01402
O1 -0.00079 -0.00182 -0.00651
O2 -0.00002 -0.00071 -0.00217
O3 -0.00942 0.00178 0.00175
O4 -0.02507 0.01960 0.00769
O5 -0.00056 0.00000 0.01804
O6 0.00285 0.00000 0.00005
O7 -0.00129 -0.00197 0.00218
O8 0.00102 0.00000 0.00296
O9 0.00159 -0.00107 -0.00242
O10 -0.00057 0.00948 0.01145
O11 0.00230 0.00306 -0.01046
O12 -0.00625 0.00000 0.00644
O13 0.00003 0.00000 -0.00588
O14 0.00037 0.00000 -0.00387
O15 -0.00586 0.00000 0.00029
O16 -0.00159 0.00000 0.00482
O17 0.00044 -0.00161 -0.00019
O18 -0.00239 0.00004 -0.00027
O19 0.00097 0.00000 -0.00169
O20 0.00280 -0.00303 0.00424
O21 0.00159 0.00107 -0.00242
O22 -0.00057 -0.00948 0.01145
O23 0.00230 -0.00306 -0.01046
O24 -0.00054 -0.00004 -0.00036
O25 -0.00079 0.00182 -0.00651
O26 -0.00002 0.00071 -0.00217
O27 -0.00942 -0.00178 0.00175
O28 -0.02507 -0.01960 0.00769
O29 0.00044 0.00161 -0.00019
O30 -0.00239 -0.00004 -0.00027
O31 -0.00129 0.00197 0.00218
O32 0.00280 0.00303 0.00424
O33 0.01749 0.00000 0.02523
O34 0.00105 0.00000 0.04064
O35 0.06974 0.00000 -0.19425
O36 -0.00054 0.00004 -0.00036
Cl1 0.00719 0.00000 -0.00283
Cl2 -0.00304 0.00022 0.00002
Cl3 -0.00304 -0.00022 0.00002
V1 0.00962 0.00000 -0.02087
V2 -0.00536 0.00000 -0.00445
V3 -0.01610 0.00000 0.03316
V4 0.00149 0.00000 -0.00010
V5 -0.00402 -0.01092 0.02877
V6 -0.00406 0.00238 -0.00175
V7 -0.00048 0.00000 0.00563
V8 -0.00402 0.01092 0.02877
V9 -0.00406 -0.00238 -0.00175
Sn1 0.00600 0.00062 -0.00224
Sn2 -0.00272 0.00152 0.00612
Sn3 0.00272 0.00000 -0.00352
Sn4 -0.00481 0.00502 0.00263
Sn5 0.00687 -0.00141 -0.00168
Sn6 -0.00272 -0.00152 0.00612
Sn7 0.00436 -0.00222 -0.00715
Sn8 0.00273 0.00000 -0.00145
Sn9 -0.00083 -0.00298 0.01224
Sn10 0.00600 -0.00062 -0.00224
Sn11 -0.01068 0.00000 0.01792
Sn12 0.00436 0.00222 -0.00715
Sn13 -0.00481 -0.00502 0.00263
Sn14 0.00687 0.00141 -0.00168
Sn15 -0.00083 0.00298 0.01224

O35 moved by 0.00532 0.00000 -0.01402
O1 -0.00181 -0.00067 0.00640
O2 0.00043 0.00117 -0.00226
O3 0.00419 -0.00187 -0.00173
O4 0.02693 -0.01932 -0.00563
O5 0.00107 0.00000 -0.01475
O6 -0.00276 0.00000 -0.00051
O7 -0.00146 0.00177 -0.00130
O8 -0.00259 0.00000 -0.00386
O9 0.00238 -0.00009 0.00097
O10 -0.00370 -0.01136 -0.00383
O11 0.00131 -0.00245 0.00340
O12 0.00395 0.00000 -0.00637
O13 0.00249 0.00000 0.00070
O14 -0.00064 0.00000 -0.00010
O15 0.00351 0.00000 -0.00119
O16 0.00191 0.00000 0.00231
O17 0.00013 0.00080 0.00243
O18 0.00206 -0.00139 -0.00051
O19 0.00032 0.00000 -0.00115
O20 -0.00255 0.00160 -0.00243
O21 0.00238 0.00009 0.00097
O22 -0.00370 0.01136 -0.00383
O23 0.00131 0.00245 0.00340
O24 0.00081 -0.00110 -0.00265
O25 -0.00181 0.00067 0.00640
O26 0.00043 -0.00117 -0.00226
O27 0.00419 0.00187 -0.00173
O28 0.02693 0.01932 -0.00563
O29 0.00013 -0.00080 0.00243
O30 0.00206 0.00139 -0.00051
O31 -0.00146 -0.00177 -0.00130
O32 -0.00255 -0.00160 -0.00243
O33 -0.01645 0.00000 -0.02516
O34 -0.00405 0.00000 -0.04548
O35 -0.06372 0.00000 0.18936
O36 0.00081 0.00110 -0.00265
Cl1 0.00814 0.00000 -0.00365
Cl2 -0.00284 -0.00300 0.00237
Cl3 -0.00284 0.00300 0.00237
V1 -0.00555 0.00000 0.02179
V2 0.00361 0.00000 0.00300
V3 0.01019 0.00000 -0.02549
V4 -0.00008 0.00000 0.00064
V5 0.01050 0.01437 -0.03620
V6 0.00050 0.00035 0.00103
V7 -0.00372 0.00000 0.00104
V8 0.01050 -0.01437 -0.03620
V9 0.00050 -0.00035 0.00103
Sn1 -0.00216 -0.00390 0.00431
Sn2 0.00115 -0.00386 -0.00446
Sn3 0.00107 0.00000 -0.00827
Sn4 0.00312 -0.00493 -0.00168
Sn5 -0.00493 -0.00071 0.00444
Sn6 0.00115 0.00386 -0.00446
Sn7 -0.00023 0.00165 0.00567
Sn8 -0.00210 0.00000 -0.00067
Sn9 -0.00585 0.00454 -0.00236
Sn10 -0.00216 0.00390 0.00431
Sn11 0.00945 0.00000 -0.01414
Sn12 -0.00023 -0.00165 0.00567
Sn13 0.00312 0.00493 -0.00168
Sn14 -0.00493 0.00071 0.00444
Sn15 -0.00585 -0.00454 -0.00236

Cl1 moved by 0.01254 -0.00822 0.00008
O1 0.00285 0.00619 -0.00680
O2 0.00019 0.00077 -0.00112
O3 -0.00071 0.00135 -0.00011
O4 0.01147 0.00874 0.00412
O5 0.00027 0.00003 0.00131
O6 -0.00088 -0.00001 -0.00147
O7 -0.00125 0.00017 -0.00023
O8 -0.00184 0.00020 -0.00188
O9 0.00305 0.00076 -0.00028
O10 0.00216 0.00656 -0.00298
O11 0.01380 0.01010 0.00177
O12 -0.00071 -0.00004 -0.00074
O13 0.00217 0.00010 -0.00158
O14 -0.00014 0.00006 -0.00226
O15 0.00069 0.00034 -0.00137
O16 0.00439 0.00028 0.00389
O17 0.00026 0.00008 0.00133
O18 -0.00043 -0.00009 -0.00114
O19 0.00083 0.00003 -0.00180
O20 -0.00026 -0.00148 -0.00024
O21 0.00408 -0.00060 0.00017
O22 0.00648 -0.00928 -0.00761
O23 0.02127 -0.01263 0.00388
O24 0.00038 -0.00046 -0.00221
O25 0.00648 -0.00845 -0.00980
O26 0.00015 -0.00066 -0.00033
O27 0.00049 -0.00169 -0.00030
O28 0.01498 -0.01018 0.00422
O29 0.00018 0.00004 0.00237
O30 -0.00032 0.00010 -0.00110
O31 -0.00126 -0.00023 -0.00014
O32 -0.00023 0.00124 0.00000
O33 0.00252 0.00008 -0.00166
O34 -0.00161 -0.00037 -0.00160
O35 0.00573 -0.00027 -0.00052
O36 0.00035 0.00045 -0.00219
Cl1 -0.11086 0.03768 0.02518
Cl2 -0.00606 -0.01620 0.00106
Cl3 -0.00523 -0.01441 0.00186
V1 0.00159 0.00021 0.00096
V2 0.00006 -0.00003 0.00010
V3 -0.01397 0.00148 0.00640
V4 0.00123 -0.00013 0.00117
V5 -0.00015 0.00707 -0.00579
V6 -0.00133 0.00085 0.00037
V7 -0.00265 -0.00033 0.00337
V8 0.00115 -0.00530 -0.00596
V9 -0.00152 -0.00080 0.00010
Sn1 0.00168 -0.00192 0.00166
Sn2 0.00190 -0.00147 -0.00009
Sn3 0.05922 0.00116 -0.02538
Sn4 -0.00167 -0.00095 0.00431
Sn5 0.00088 -0.00290 -0.00071
Sn6 0.00222 0.00102 -0.00124
Sn7 0.00078 -0.00065 0.00421
Sn8 -0.00109 0.00012 -0.00111
Sn9 -0.00957 -0.00572 0.00320
Sn10 0.00164 0.00211 0.00154
Sn11 -0.00026 0.00019 -0.00001
Sn12 0.00039 0.00024 0.00571
Sn13 -0.00176 0.00105 0.00421
Sn14 0.00044 0.00214 -0.00027
Sn15 -0.01264 0.00430 0.00356

Cl1 moved by -0.01254 0.00822 -0.00008
O1 -0.00527 -0.00883 0.00687
O2 0.00018 -0.00029 -0.00326
O3 -0.00451 -0.00142 0.00013
O4 -0.00999 -0.00842 -0.00228
O5 0.00023 -0.00003 0.00195
O6 0.00094 0.00001 0.00103
O7 -0.00152 -0.00038 0.00113
O8 0.00029 -0.00019 0.00097
O9 0.00082 -0.00195 -0.00116
O10 -0.00657 -0.00838 0.01048
O11 -0.01026 -0.00945 -0.00879
O12 -0.00159 0.00004 0.00085
O13 0.00032 -0.00008 -0.00357
O14 -0.00012 -0.00006 -0.00171
O15 -0.00301 -0.00032 0.00045
O16 -0.00409 -0.00026 0.00319
O17 0.00032 -0.00088 0.00083
O18 0.00012 -0.00127 0.00039
O19 0.00046 -0.00003 -0.00105
O20 0.00052 0.00001 0.00205
O21 -0.00021 0.00182 -0.00158
O22 -0.01066 0.01094 0.01482
O23 -0.01725 0.01179 -0.01074
O24 -0.00010 -0.00068 -0.00080
O25 -0.00917 0.01124 0.01018
O26 0.00023 0.00018 -0.00408
O27 -0.00570 0.00173 0.00031
O28 -0.01382 0.00994 -0.00245
O29 0.00039 0.00076 -0.00020
O30 0.00002 0.00127 0.00036
O31 -0.00151 0.00043 0.00105
O32 0.00050 0.00022 0.00182
O33 -0.00204 -0.00011 0.00111
O34 -0.00117 0.00036 -0.00262
O35 -0.00233 0.00024 -0.00273
O36 -0.00007 0.00069 -0.00083
Cl1 0.12210 -0.03804 -0.03056
Cl2 0.00002 0.01326 0.00132
Cl3 -0.00054 0.01741 0.00053
V1 0.00250 -0.00019 -0.00003
V2 -0.00174 0.00004 -0.00159
V3 0.00732 -0.00148 0.00120
V4 0.00012 0.00013 -0.00063
V5 0.00729 -0.00561 0.00018
V6 -0.00219 0.00190 -0.00109
V7 -0.00151 0.00031 0.00324
V8 0.00593 0.00392 0.00037
V9 -0.00200 -0.00195 -0.00083
Sn1 0.00212 -0.00134 0.00039
Sn2 -0.00336 -0.00078 0.00173
Sn3 -0.05062 -0.00069 0.01205
Sn4 0.00000 0.00105 -0.00353
Sn5 0.00103 0.00077 0.00350
Sn6 -0.00361 0.00121 0.00290
Sn7 0.00333 0.00005 -0.00568
Sn8 0.00168 -0.00012 -0.00098
Sn9 0.00286 0.00745 0.00666
Sn10 0.00218 0.00115 0.00052
Sn11 0.00163 -0.00020 -0.00062
Sn12 0.00371 0.00034 -0.00711
Sn13 0.00010 -0.00113 -0.00348
Sn14 0.00146 0.00001 0.00307
Sn15 0.00586 -0.00608 0.00633

Cl1 moved by -0.00532 0.00000 0.01402
O1 -0.00916 -0.01068 0.00879
O2 -0.00001 0.00110 -0.00069
O3 -0.00321 -0.00075 0.00073
O4 -0.00583 -0.00459 -0.00178
O5 0.00042 0.00000 0.00199
O6 0.00050 0.00000 0.00069
O7 -0.00169 0.00000 0.00141
O8 -0.00010 0.00000 0.00088
O9 0.00257 -0.00099 -0.00049
O10 -0.01127 -0.01120 0.01257
O11 -0.00425 -0.00456 -0.00779
O12 -0.00140 0.00000 0.00125
O13 0.00110 0.00000 -0.00345
O14 0.00002 0.00000 -0.00200
O15 -0.00380 0.00000 0.00018
O16 -0.00325 0.00000 0.00299
O17 0.00004 0.00044 0.00314
O18 0.00049 -0.00120 0.00060
O19 0.00032 0.00000 -0.00046
O20 0.00107 -0.00010 0.00235
O21 0.00257 0.00099 -0.00049
O22 -0.01127 0.01120 0.01257
O23 -0.00425 0.00456 -0.00779
O24 -0.00040 -0.00043 -0.00041
O25 -0.00916 0.01068 0.00879
O26 -0.00001 -0.00110 -0.00069
O27 -0.00321 0.00075 0.00073
O28 -0.00583 0.00459 -0.00178
O29 0.00004 -0.00044 0.00314
O30 0.00049 0.00120 0.00060
O31 -0.00169 0.00000 0.00141
O32 0.00107 0.00010 0.00235
O33 -0.00216 0.00000 0.00056
O34 -0.00108 0.00000 -0.00263
O35 -0.00212 0.00000 -0.00249
O36 -0.00040 0.00043 -0.00041
Cl1 0.08758 0.00000 -0.04855
Cl2 -0.00145 -0.00092 -0.00166
Cl3 -0.00145 0.00092 -0.00166
V1 0.00152 0.00000 -0.00056
V2 -0.00097 0.00000 -0.00221
V3 0.00378 0.00000 0.00129
V4 0.00107 0.00000 -0.00103
V5 0.00633 -0.00388 0.00158
V6 -0.00253 0.00108 -0.00168
V7 -0.00264 0.00000 0.00231
V8 0.00633 0.00388 0.00158
V9 -0.00253 -0.00108 -0.00168
Sn1 0.00183 -0.00221 -0.00055
Sn2 -0.00160 -0.00344 0.00288
Sn3 -0.03711 0.00000 0.00959
Sn4 -0.00017 0.00004 -0.00340
Sn5 0.00225 -0.00215 0.00552
Sn6 -0.00160 0.00344 0.00288
Sn7 0.00363 -0.00084 -0.00680
Sn8 0.00175 0.00000 -0.00074
Sn9 0.00069 0.00544 0.00723
Sn10 0.00183 0.00221 -0.00055
Sn11 0.00188 0.00000 -0.00068
Sn12 0.00363 0.00084 -0.00680
Sn13 -0.00017 -0.00004 -0.00340
Sn14 0.00225 0.00215 0.00552
Sn15 0.00069 -0.00544 0.00723

Cl1 moved by 0.00532 0.00000 -0.01402
O1 0.00638 0.00780 -0.00853
O2 0.00039 -0.00063 -0.00372
O3 -0.00203 0.00068 -0.00073
O4 0.00746 0.00507 0.00367
O5 0.00008 0.00000 0.00126
O6 -0.00043 0.00000 -0.00116
O7 -0.00107 -0.00020 -0.00051
O8 -0.00146 0.00000 -0.00177
O9 0.00135 -0.00020 -0.00095
O10 0.00718 0.00963 -0.00524
O11 0.00764 0.00503 0.00073
O12 -0.00091 0.00000 -0.00115
O13 0.00140 0.00000 -0.00173
O14 -0.00029 0.00000 -0.00197
O15 0.00149 0.00000 -0.00110
O16 0.00354 0.00000 0.00411
O17 0.00052 -0.00123 -0.00095
O18 -0.00079 -0.00017 -0.00136
O19 0.00097 0.00000 -0.00240
O20 -0.00081 -0.00137 -0.00054
O21 0.00135 0.00020 -0.00095
O22 0.00718 -0.00963 -0.00524
O23 0.00764 -0.00503 0.00073
O24 0.00067 -0.00071 -0.00261
O25 0.00638 -0.00780 -0.00853
O26 0.00039 0.00063 -0.00372
O27 -0.00203 -0.00068 -0.00073
O28 0.00746 -0.00507 0.00367
O29 0.00052 0.00123 -0.00095
O30 -0.00079 0.00017 -0.00136
O31 -0.00107 0.00020 -0.00051
O32 -0.00081 0.00137 -0.00054
O33 0.00266 0.00000 -0.00115
O34 -0.00170 0.00000 -0.00154
O35 0.00554 0.00000 -0.00076
O36 0.00067 0.00071 -0.00261
Cl1 -0.07418 0.00000 0.04233
Cl2 -0.00446 -0.00165 0.00407
Cl3 -0.00446 0.00165 0.00407
V1 0.00259 0.00000 0.00146
V2 -0.00071 0.00000 0.00073
V3 -0.01028 0.00000 0.00622
V4 0.00030 0.00000 0.00158
V5 0.00071 0.00532 -0.00728
V6 -0.00100 0.00166 0.00096
V7 -0.00155 0.00000 0.00434
V8 0.00071 -0.00532 -0.00728
V9 -0.00100 -0.00166 0.00096
Sn1 0.00198 -0.00106 0.00262
Sn2 0.00015 0.00118 -0.00119
Sn3 0.04365 0.00000 -0.02169
Sn4 -0.00151 0.00003 0.00418
Sn5 -0.00040 -0.00004 -0.00287
Sn6 0.00015 -0.00118 -0.00119
Sn7 0.00049 0.00027 0.00538
Sn8 -0.00115 0.00000 -0.00137
Sn9 -0.00736 -0.00371 0.00271
Sn10 0.00198 0.00106 0.00262
Sn11 -0.00054 0.00000 0.00008
Sn12 0.00049 -0.00027 0.00538
Sn13 -0.00151 -0.00003 0.00418
Sn14 -0.00040 0.00004 -0.00287
Sn15 -0.00736 0.00371 0.00271

Cl2 moved by 0.01254 -0.00822 0.00008
O1 0.00747 -0.01175 -0.01273
O2 0.00031 -0.00034 -0.00038
O3 -0.00076 -0.00135 0.00055
O4 0.01861 -0.01057 0.00438
O5 0.00015 -0.00041 0.00297
O6 -0.00037 -0.00099 -0.00137
O7 -0.00122 -0.00026 -0.00022
O8 -0.00109 0.00054 -0.00123
O9 0.00369 0.00006 -0.00186
O10 -0.00159 -0.00090 0.00478
O11 0.00530 0.00035 -0.00346
O12 -0.00036 -0.00033 -0.00149
O13 0.00562 0.00773 -0.01017
O14 -0.00016 0.00059 -0.00160
O15 -0.00008 0.00130 -0.00021
O16 0.01317 0.01142 0.00684
O17 0.00033 -0.00037 0.00082
O18 -0.00115 -0.00030 -0.00177
O19 0.00167 0.00030 -0.00312
O20 -0.00109 -0.00038 -0.00049
O21 0.00387 0.00220 -0.00075
O22 0.00305 0.00816 -0.00332
O23 0.00974 0.00799 -0.00021
O24 0.00043 -0.00065 -0.00208
O25 -0.00113 0.00109 0.00156
O26 0.00050 -0.00006 -0.00281
O27 -0.00115 0.00009 -0.00126
O28 0.01009 -0.00088 0.00452
O29 0.00025 0.00091 0.00167
O30 -0.00071 0.00121 -0.00128
O31 -0.00105 0.00019 -0.00017
O32 -0.00048 -0.00028 0.00001
O33 0.00407 -0.00231 -0.00026
O34 0.00471 -0.00746 -0.01123
O35 0.02001 -0.01409 0.00427
O36 0.00033 0.00087 -0.00227
Cl1 0.00468 -0.01468 -0.00330
Cl2 -0.11144 0.03724 0.02664
Cl3 -0.00550 -0.01506 0.00128
V1 0.00000 0.00151 0.00697
V2 -0.00099 0.00050 -0.00031
V3 -0.00757 0.00711 0.00125
V4 0.00093 -0.00046 0.00090
V5 0.01299 0.00641 -0.00825
V6 -0.00108 0.00141 0.00076
V7 -0.00419 -0.00082 0.00900
V8 -0.00283 0.00326 -0.00260
V9 -0.00169 -0.00200 0.00048
Sn1 0.00184 -0.00072 0.00166
Sn2 -0.00233 -0.00110 0.00119
Sn3 -0.00379 -0.00675 -0.00775
Sn4 -0.00269 0.00031 0.00643
Sn5 0.00269 -0.00118 0.00119
Sn6 -0.00004 -0.00031 -0.00126
Sn7 0.00147 -0.00015 -0.00084
Sn8 0.00171 -0.00088 -0.00135
Sn9 0.01923 0.00184 -0.00494
Sn10 0.00264 0.00120 0.00227
Sn11 0.00094 0.00164 -0.00438
Sn12 0.00114 -0.00086 0.00331
Sn13 -0.00125 -0.00008 0.00057
Sn14 -0.00042 0.00095 0.00216
Sn15 -0.00542 -0.00967 0.00227

Cl2 moved by -0.01254 0.00822 -0.00008
O1 -0.01012 0.00931 0.01310
O2 0.00006 0.00081 -0.00402
O3 -0.00443 0.00125 -0.00054
O4 -0.01751 0.01136 -0.00258
O5 0.00035 0.00042 0.00028
O6 0.00044 0.00100 0.00093
O7 -0.00155 0.00006 0.00112
O8 -0.00046 -0.00054 0.00031
O9 0.00021 -0.00126 0.00043
O10 -0.00271 -0.00091 0.00268
O11 -0.00172 0.00017 -0.00358
O12 -0.00193 0.00032 0.00157
O13 -0.00302 -0.00774 0.00498
O14 -0.00011 -0.00059 -0.00234
O15 -0.00220 -0.00130 -0.00070
O16 -0.01287 -0.01156 0.00022
O17 0.00024 -0.00042 0.00135
O18 0.00085 -0.00107 0.00100
O19 -0.00037 -0.00030 0.00026
O20 0.00134 -0.00108 0.00229
O21 0.00002 -0.00101 -0.00069
O22 -0.00747 -0.00633 0.01080
O23 -0.00620 -0.00844 -0.00679
O24 -0.00015 -0.00049 -0.00094
O25 -0.00140 0.00153 -0.00146
O26 -0.00012 -0.00042 -0.00160
O27 -0.00406 -0.00001 0.00125
O28 -0.00826 0.00044 -0.00249
O29 0.00032 -0.00012 0.00049
O30 0.00040 0.00015 0.00052
O31 -0.00172 0.00002 0.00107
O32 0.00073 0.00173 0.00179
O33 -0.00358 0.00234 -0.00034
O34 -0.00739 0.00738 0.00684
O35 -0.01597 0.01377 -0.00731
O36 -0.00005 0.00027 -0.00075
Cl1 0.01083 0.01488 -0.00319
Cl2 0.10635 -0.03987 -0.02493
Cl3 -0.00052 0.01759 0.00111
V1 0.00409 -0.00150 -0.00598
V2 -0.00068 -0.00050 -0.00117
V3 0.00129 -0.00712 0.00610
V4 0.00042 0.00046 -0.00036
V5 -0.00396 -0.00484 0.00187
V6 -0.00243 0.00134 -0.00147
V7 0.00001 0.00083 -0.00234
V8 0.00996 -0.00468 -0.00300
V9 -0.00182 -0.00075 -0.00118
Sn1 0.00197 -0.00254 0.00041
Sn2 0.00087 -0.00120 0.00039
Sn3 0.00763 0.00676 -0.00401
Sn4 0.00104 -0.00022 -0.00566
Sn5 -0.00082 -0.00087 0.00153
Sn6 -0.00141 0.00264 0.00285
Sn7 0.00263 -0.00043 -0.00058
Sn8 -0.00112 0.00084 -0.00078
Sn9 -0.02907 -0.00038 0.01601
Sn10 0.00118 0.00206 -0.00019
Sn11 0.00045 -0.00170 0.00378
Sn12 0.00297 0.00144 -0.00473
Sn13 -0.00040 -0.00002 0.00021
Sn14 0.00231 0.00117 0.00065
Sn15 -0.00133 0.00785 0.00753

Cl2 moved by 0.01254 0.00822 0.00008
O1 0.00336 -0.00909 -0.00802
O2 0.00042 -0.00044 -0.00144
O3 -0.00160 -0.00137 0.00040
O4 0.01335 -0.00864 0.00349
O5 0.00021 -0.00040 0.00224
O6 -0.00035 -0.00076 -0.00116
O7 -0.00122 -0.00031 -0.00018
O8 -0.00101 0.00066 -0.00128
O9 0.00368 -0.00043 -0.00175
O10 -0.00163 -0.00072 0.00483
O11 0.00553 0.00021 -0.00356
O12 -0.00041 -0.00028 -0.00147
O13 0.00932 0.00940 -0.01424
O14 -0.00021 0.00042 -0.00058
O15 0.00084 0.00132 -0.00013
O16 0.01887 0.01318 0.00794
O17 0.00034 -0.00048 0.00092
O18 -0.00112 -0.00060 -0.00168
O19 0.00184 0.00028 -0.00327
O20 -0.00107 -0.00050 -0.00044
O21 0.00492 0.00252 -0.00081
O22 0.00709 0.01098 -0.00711
O23 0.01420 0.00915 -0.00006
O24 0.00042 -0.00068 -0.00207
O25 -0.00114 0.00162 0.00150
O26 0.00050 -0.00018 -0.00272
O27 -0.00104 -0.00023 -0.00112
O28 0.01062 -0.00168 0.00483
O29 0.00024 0.00086 0.00236
O30 -0.00067 0.00132 -0.00133
O31 -0.00108 0.00026 -0.00013
O32 -0.00058 -0.00017 0.00003
O33 0.00246 -0.00183 -0.00006
O34 0.00228 -0.00579 -0.00911
O35 0.01331 -0.01180 0.00367
O36 0.00030 0.00084 -0.00219
Cl1 0.00531 0.01597 -0.00259
Cl2 -0.11124 -0.03969 0.02756
Cl3 -0.00591 0.01844 0.00159
V1 0.00028 0.00136 0.00647
V2 -0.00090 0.00036 -0.00018
V3 -0.00610 0.00621 0.00100
V4 0.00071 -0.00047 0.00063
V5 0.01282 0.00466 -0.00897
V6 -0.00111 0.00174 0.00068
V7 -0.00479 -0.00056 0.01020
V8 -0.00054 0.00377 -0.00297
V9 -0.00173 -0.00216 0.00034
Sn1 0.00198 -0.00089 0.00181
Sn2 -0.00234 -0.00117 0.00109
Sn3 -0.00627 -0.00624 -0.00760
Sn4 -0.00230 0.00048 0.00526
Sn5 0.00232 -0.00042 0.00090
Sn6 -0.00058 0.00018 -0.00134
Sn7 0.00149 -0.00004 -0.00083
Sn8 0.00192 0.00005 -0.00119
Sn9 0.01953 -0.00082 -0.00513
Sn10 0.00257 0.00142 0.00218
Sn11 0.00181 0.00162 -0.00427
Sn12 0.00100 -0.00070 0.00384
Sn13 -0.00120 -0.00022 0.00061
Sn14 -0.00047 0.00085 0.00204
Sn15 -0.00717 -0.01037 0.00261

Cl2 moved by -0.01254 -0.00822 -0.00008
O1 -0.00579 0.00650 0.00806
O2 -0.00005 0.00091 -0.00294
O3 -0.00359 0.00130 -0.00038
O4 -0.01184 0.00928 -0.00162
O5 0.00030 0.00040 0.00099
O6 0.00040 0.00075 0.00070
O7 -0.00155 0.00011 0.00107
O8 -0.00056 -0.00065 0.00036
O9 0.00022 -0.00074 0.00032
O10 -0.00266 -0.00104 0.00265
O11 -0.00197 0.00034 -0.00347
O12 -0.00188 0.00028 0.00156
O13 -0.00695 -0.00957 0.00938
O14 -0.00006 -0.00041 -0.00339
O15 -0.00310 -0.00128 -0.00080
O16 -0.01905 -0.01350 -0.00101
O17 0.00023 -0.00032 0.00125
O18 0.00082 -0.00075 0.00092
O19 -0.00056 -0.00028 0.00044
O20 0.00132 -0.00097 0.00225
O21 -0.00105 -0.00136 -0.00061
O22 -0.01122 -0.00897 0.01429
O23 -0.01031 -0.00952 -0.00685
O24 -0.00013 -0.00046 -0.00095
O25 -0.00139 0.00097 -0.00142
O26 -0.00011 -0.00029 -0.00170
O27 -0.00416 0.00027 0.00111
O28 -0.00877 0.00114 -0.00278
O29 0.00033 -0.00007 -0.00018
O30 0.00037 0.00003 0.00057
O31 -0.00169 -0.00006 0.00102
O32 0.00084 0.00163 0.00178
O33 -0.00196 0.00182 -0.00055
O34 -0.00516 0.00581 0.00492
O35 -0.00980 0.01165 -0.00681
O36 -0.00002 0.00030 -0.00084
Cl1 0.00993 -0.01575 -0.00392
Cl2 0.10619 0.03688 -0.02559
Cl3 0.00018 -0.01590 0.00080
V1 0.00382 -0.00134 -0.00556
V2 -0.00079 -0.00035 -0.00128
V3 -0.00012 -0.00614 0.00634
V4 0.00064 0.00047 -0.00008
V5 -0.00387 -0.00330 0.00258
V6 -0.00240 0.00099 -0.00139
V7 0.00065 0.00055 -0.00364
V8 0.00760 -0.00525 -0.00264
V9 -0.00179 -0.00057 -0.00105
Sn1 0.00182 -0.00237 0.00026
Sn2 0.00088 -0.00112 0.00049
Sn3 0.01021 0.00617 -0.00420
Sn4 0.00064 -0.00042 -0.00443
Sn5 -0.00040 -0.00165 0.00186
Sn6 -0.00085 0.00215 0.00291
Sn7 0.00261 -0.00056 -0.00058
Sn8 -0.00139 -0.00011 -0.00096
Sn9 -0.02923 0.00281 0.01617
Sn10 0.00124 0.00185 -0.00010
Sn11 -0.00043 -0.00167 0.00367
Sn12 0.00311 0.00130 -0.00519
Sn13 -0.00044 0.00017 0.00019
Sn14 0.00236 0.00126 0.00077
Sn15 0.00035 0.00866 0.00721

Cl2 moved by -0.00532 0.00000 0.01402
O1 -0.01087 0.00919 0.01130
O2 -0.00027 -0.00061 -0.00009
O3 -0.00196 0.00022 -0.00006
O4 -0.00667 0.00513 -0.00202
O5 0.00002 -0.00068 0.00330
O6 0.00102 0.00092 0.00122
O7 -0.00188 -0.00017 0.00151
O8 -0.00010 -0.00059 0.00054
O9 -0.00074 -0.00102 -0.00003
O10 -0.00214 -0.00107 0.00277
O11 -0.00149 0.00015 -0.00357
O12 -0.00210 0.00003 0.00186
O13 -0.00769 -0.00986 0.00764
O14 -0.00044 0.00089 0.00039
O15 -0.00048 -0.00008 -0.00026
O16 -0.00697 -0.00618 0.00028
O17 0.00039 -0.00035 0.00100
O18 0.00060 -0.00074 0.00092
O19 -0.00081 -0.00008 0.00076
O20 0.00089 -0.00126 0.00209
O21 0.00107 0.00013 -0.00009
O22 -0.01079 -0.00761 0.01149
O23 -0.00249 -0.00479 -0.00625
O24 0.00014 -0.00046 -0.00066
O25 -0.00105 0.00136 -0.00132
O26 0.00008 -0.00034 -0.00207
O27 -0.00468 0.00017 0.00067
O28 -0.00702 0.00044 -0.00147
O29 0.00014 0.00115 0.00230
O30 0.00057 0.00004 0.00066
O31 -0.00155 0.00014 0.00146
O32 0.00098 0.00160 0.00198
O33 -0.00007 0.00107 -0.00005
O34 -0.00746 0.00677 0.00587
O35 -0.00349 0.00554 -0.00471
O36 -0.00023 0.00055 -0.00054
Cl1 0.00914 0.00035 -0.00614
Cl2 0.07333 -0.00085 -0.04232
Cl3 -0.00148 0.00103 -0.00220
V1 0.00396 -0.00031 -0.00577
V2 -0.00104 0.00034 -0.00189
V3 -0.00067 -0.00576 0.00778
V4 -0.00011 -0.00029 -0.00099
V5 -0.00089 -0.00260 0.00042
V6 -0.00141 0.00128 -0.00195
V7 0.00043 -0.00033 -0.00355
V8 0.00680 -0.00371 -0.00155
V9 -0.00189 -0.00171 -0.00186
Sn1 0.00144 -0.00135 -0.00047
Sn2 0.00113 -0.00135 0.00073
Sn3 0.00588 0.00507 -0.00373
Sn4 0.00080 0.00061 -0.00564
Sn5 0.00118 0.00026 0.00454
Sn6 0.00023 -0.00057 0.00435
Sn7 0.00155 -0.00035 -0.00105
Sn8 0.00049 -0.00183 0.00152
Sn9 -0.02668 0.00133 0.01551
Sn10 0.00201 0.00182 -0.00078
Sn11 0.00067 0.00162 0.00352
Sn12 0.00296 0.00052 -0.00465
Sn13 -0.00158 -0.00021 -0.00052
Sn14 0.00236 0.00114 0.00100
Sn15 -0.00104 0.00622 0.00888

Cl2 moved by 0.00532 0.00000 -0.01402
O1 0.00810 -0.01152 -0.01103
O2 0.00066 0.00109 -0.00430
O3 -0.00328 -0.00029 0.00008
O4 0.00832 -0.00464 0.00390
O5 0.00047 0.00068 -0.00004
O6 -0.00096 -0.00092 -0.00167
O7 -0.00088 -0.00003 -0.00061
O8 -0.00146 0.00059 -0.00145
O9 0.00463 -0.00016 -0.00141
O10 -0.00216 -0.00073 0.00473
O11 0.00507 0.00039 -0.00351
O12 -0.00019 -0.00003 -0.00176
O13 0.00997 0.00961 -0.01260
O14 0.00018 -0.00089 -0.00438
O15 -0.00186 0.00008 -0.00065
O16 0.00739 0.00620 0.00679
O17 0.00019 -0.00044 0.00117
O18 -0.00090 -0.00062 -0.00169
O19 0.00210 0.00008 -0.00360
O20 -0.00064 -0.00020 -0.00027
O21 0.00284 0.00104 -0.00134
O22 0.00673 0.00963 -0.00413
O23 0.00594 0.00423 -0.00081
O24 0.00014 -0.00068 -0.00236
O25 -0.00149 0.00124 0.00136
O26 0.00029 -0.00014 -0.00232
O27 -0.00054 -0.00010 -0.00066
O28 0.00875 -0.00091 0.00342
O29 0.00042 -0.00036 -0.00011
O30 -0.00087 0.00132 -0.00142
O31 -0.00122 0.00006 -0.00056
O32 -0.00072 -0.00014 -0.00016
O33 0.00061 -0.00106 -0.00057
O34 0.00483 -0.00692 -0.01018
O35 0.00684 -0.00544 0.00147
O36 0.00051 0.00059 -0.00247
Cl1 0.00622 -0.00055 -0.00037
Cl2 -0.07812 -0.00209 0.04434
Cl3 -0.00441 0.00192 0.00460
V1 0.00013 0.00031 0.00672
V2 -0.00064 -0.00033 0.00040
V3 -0.00550 0.00579 -0.00030
V4 0.00147 0.00029 0.00153
V5 0.00891 0.00405 -0.00631
V6 -0.00211 0.00146 0.00123
V7 -0.00459 0.00031 0.01014
V8 0.00021 0.00224 -0.00417
V9 -0.00163 -0.00103 0.00114
Sn1 0.00237 -0.00192 0.00253
Sn2 -0.00261 -0.00095 0.00089
Sn3 -0.00206 -0.00508 -0.00811
Sn4 -0.00246 -0.00052 0.00643
Sn5 0.00069 -0.00229 -0.00186
Sn6 -0.00165 0.00292 -0.00264
Sn7 0.00257 -0.00025 -0.00039
Sn8 0.00006 0.00176 -0.00371
Sn9 0.01786 0.00037 -0.00523
Sn10 0.00181 0.00144 0.00285
Sn11 0.00070 -0.00170 -0.00396
Sn12 0.00117 0.00008 0.00323
Sn13 -0.00009 0.00014 0.00133
Sn14 -0.00044 0.00097 0.00178
Sn15 -0.00568 -0.00795 0.00105

V1 moved by 0.01254 -0.00822 0.00008
O1 -0.00144 -0.00163 0.00015
O2 -0.01643 0.00575 0.00221
O3 0.03239 -0.03595 0.00398
O4 0.00048 -0.00078 -0.00649
O5 -0.00707 0.00106 0.00578
O6 0.00064 0.00167 0.00002
O7 -0.00211 0.01053 -0.00763
O8 -0.00205 0.00846 -0.00163
O9 0.00153 -0.00065 -0.00135
O10 0.00555 0.00368 -0.00397
O11 0.00180 -0.00128 -0.00223
O12 0.01967 -0.01335 -0.01412
O13 0.00147 -0.00004 -0.00168
O14 -0.00774 -0.00518 -0.00344
O15 -0.00374 0.00678 -0.00212
O16 -0.00027 0.00119 0.00408
O17 -0.00842 0.00043 -0.00253
O18 0.00409 -0.00331 0.00466
O19 0.00499 -0.00355 -0.00860
O20 0.04512 -0.03327 0.01228
O21 0.00154 -0.00008 -0.00079
O22 0.00031 0.00983 0.00929
O23 0.00188 0.00118 0.00025
O24 -0.00176 0.01256 0.00882
O25 -0.00103 0.00103 0.00175
O26 -0.00485 -0.00385 -0.00426
O27 0.04424 -0.01737 0.01089
O28 0.00460 -0.00030 0.00248
O29 0.00157 -0.00183 -0.00023
O30 0.00352 0.00193 0.00520
O31 -0.00099 0.00206 -0.00089
O32 0.04665 -0.02065 0.01517
O33 -0.00042 0.00043 -0.00039
O34 0.03571 -0.01189 -0.01863
O35 0.00297 -0.00110 0.00560
O36 0.01035 0.00210 -0.00682
Cl1 0.00725 0.00020 -0.00392
Cl2 -0.00582 -0.00109 0.00200
Cl3 -0.00392 0.00125 0.00235
V1 -0.25149 0.20433 0.00406
V2 0.00782 -0.00566 0.00052
V3 -0.00483 0.00285 0.00337
V4 0.00586 -0.00737 0.00074
V5 -0.00417 -0.01163 -0.01984
V6 0.03466 -0.00713 0.03596
V7 -0.00893 0.00096 0.00538
V8 -0.00996 0.01451 0.00291
V9 0.00088 0.00705 0.00154
Sn1 0.02075 -0.02041 -0.02616
Sn2 0.00041 -0.00102 0.00104
Sn3 0.00260 -0.00676 -0.00658
Sn4 -0.00478 0.00125 0.00408
Sn5 0.05385 -0.00839 0.01472
Sn6 0.00090 0.00109 -0.00001
Sn7 -0.03932 -0.05392 -0.01185
Sn8 0.01557 0.00261 -0.00410
Sn9 -0.00133 -0.00161 0.00479
Sn10 0.00881 0.02466 -0.00988
Sn11 0.00317 -0.00005 -0.00502
Sn12 -0.04076 -0.05457 -0.01011
Sn13 -0.00314 -0.00186 -0.00092
Sn14 0.00661 0.00751 0.00721
Sn15 -0.00342 -0.00143 0.00292

V1 moved by -0.01254 0.00822 -0.00008
O1 -0.00111 -0.00099 -0.00008
O2 0.01661 -0.00531 -0.00660
O3 -0.03275 0.02973 -0.00203
O4 0.00115 0.00126 0.00828
O5 0.00756 -0.00110 -0.00244
O6 -0.00057 -0.00165 -0.00045
O7 -0.00068 -0.01071 0.00858
O8 0.00044 -0.00847 0.00069
O9 0.00236 -0.00052 -0.00005
O10 -0.00973 -0.00549 0.01132
O11 0.00176 0.00176 -0.00472
O12 -0.02214 0.01383 0.01364
O13 0.00101 0.00005 -0.00342
O14 0.00750 0.00526 -0.00053
O15 0.00142 -0.00672 0.00117
O16 0.00060 -0.00118 0.00301
O17 0.00893 -0.00129 0.00474
O18 -0.00441 0.00197 -0.00541
O19 -0.00368 0.00360 0.00587
O20 -0.05023 0.03888 -0.01388
O21 0.00235 0.00127 -0.00063
O22 -0.00466 -0.00795 -0.00188
O23 0.00170 -0.00165 -0.00720
O24 0.00203 -0.01346 -0.01165
O25 -0.00151 0.00158 -0.00165
O26 0.00525 0.00332 -0.00027
O27 -0.04986 0.01746 -0.01097
O28 -0.00294 -0.00020 -0.00050
O29 -0.00102 0.00257 0.00237
O30 -0.00378 -0.00057 -0.00593
O31 -0.00170 -0.00187 0.00168
O32 -0.04607 0.02221 -0.01304
O33 0.00097 -0.00045 -0.00017
O34 -0.03851 0.01191 0.01425
O35 0.00054 0.00111 -0.00863
O36 -0.01006 -0.00086 0.00373
Cl1 0.00814 -0.00020 -0.00260
Cl2 -0.00019 -0.00166 0.00043
Cl3 -0.00205 0.00151 0.00008
V1 0.25604 -0.20587 -0.00059
V2 -0.00954 0.00568 -0.00198
V3 -0.00139 -0.00280 0.00398
V4 -0.00445 0.00722 -0.00024
V5 0.01112 0.01277 0.01385
V6 -0.03843 0.00998 -0.03690
V7 0.00477 -0.00097 0.00115
V8 0.01679 -0.01558 -0.00871
V9 -0.00429 -0.00992 -0.00219
Sn1 -0.01684 0.01698 0.02775
Sn2 -0.00186 -0.00128 0.00045
Sn3 0.00121 0.00672 -0.00516
Sn4 0.00316 -0.00117 -0.00338
Sn5 -0.05096 0.00603 -0.01150
Sn6 -0.00235 0.00120 0.00156
Sn7 0.04257 0.05262 0.01026
Sn8 -0.01497 -0.00267 0.00213
Sn9 -0.00532 0.00329 0.00504
Sn10 -0.00491 -0.02125 0.01189
Sn11 -0.00180 0.00005 0.00427
Sn12 0.04539 0.05571 0.00900
Sn13 0.00144 0.00179 0.00174
Sn14 -0.00480 -0.00524 -0.00435
Sn15 -0.00326 -0.00031 0.00687

V1 moved by -0.00532 0.00000 0.01402
O1 -0.00156 0.00030 -0.01013
O2 0.01032 -0.00615 0.00773
O3 -0.01326 0.00433 0.02524
O4 -0.01064 0.00513 -0.00459
O5 0.02110 0.00000 -0.01702
O6 -0.00188 0.00000 -0.00522
O7 -0.00074 0.00045 -0.00153
O8 0.00268 0.00000 0.00735
O9 -0.00316 0.00236 -0.00774
O10 -0.00224 0.01184 0.01544
O11 0.00254 0.00644 -0.01249
O12 -0.00010 0.00000 0.02152
O13 0.00265 0.00000 -0.01342
O14 -0.00208 0.00000 0.00376
O15 0.00112 0.00000 0.00710
O16 -0.00063 0.00000 0.00344
O17 0.00207 -0.00210 -0.00479
O18 -0.00685 0.00659 -0.01610
O19 -0.00252 0.00000 -0.01101
O20 -0.00214 -0.00708 0.02971
O21 -0.00316 -0.00236 -0.00774
O22 -0.00224 -0.01184 0.01544
O23 0.00254 -0.00644 -0.01249
O24 0.00005 -0.01239 0.00281
O25 -0.00156 -0.00030 -0.01013
O26 0.01032 0.00615 0.00773
O27 -0.01326 -0.00433 0.02524
O28 -0.01064 -0.00513 -0.00459
O29 0.00207 0.00210 -0.00479
O30 -0.00685 -0.00659 -0.01610
O31 -0.00074 -0.00045 -0.00153
O32 -0.00214 0.00708 0.02971
O33 -0.00092 0.00000 -0.00852
O34 -0.06702 0.00000 0.15998
O35 -0.00195 0.00000 -0.02731
O36 0.00005 0.01239 0.00281
Cl1 0.00843 0.00000 -0.00377
Cl2 0.00489 -0.00187 -0.00281
Cl3 0.00489 0.00187 -0.00281
V1 0.11612 0.00000 -0.35812
V2 -0.01000 0.00000 -0.00508
V3 0.00341 0.00000 0.01537
V4 -0.00386 0.00000 0.00433
V5 0.01444 0.05574 0.04616
V6 0.00579 -0.00050 0.00162
V7 0.00412 0.00000 0.02905
V8 0.01444 -0.05574 0.04616
V9 0.00579 0.00050 0.00162
Sn1 -0.03268 0.05060 0.03276
Sn2 0.00003 -0.00073 0.01216
Sn3 0.00257 0.00000 -0.00203
Sn4 0.00280 -0.00688 0.01370
Sn5 0.00154 0.00160 -0.01580
Sn6 0.00003 0.00073 0.01216
Sn7 0.00602 0.00558 -0.03227
Sn8 -0.00957 0.00000 -0.01309
Sn9 -0.00580 -0.00384 0.01672
Sn10 -0.03268 -0.05060 0.03276
Sn11 -0.00453 0.00000 0.02108
Sn12 0.00602 -0.00558 -0.03227
Sn13 0.00280 0.00688 0.01370
Sn14 0.00154 -0.00160 -0.01580
Sn15 -0.00580 0.00384 0.01672

V1 moved by 0.00532 0.00000 -0.01402
O1 -0.00098 -0.00291 0.01015
O2 -0.01004 0.00670 -0.01222
O3 0.00751 -0.00353 -0.02511
O4 0.01221 -0.00459 0.00638
O5 -0.02054 0.00000 0.02027
O6 0.00192 0.00000 0.00474
O7 -0.00192 -0.00059 0.00229
O8 -0.00431 0.00000 -0.00830
O9 0.00712 -0.00356 0.00634
O10 -0.00207 -0.01355 -0.00772
O11 0.00104 -0.00591 0.00554
O12 0.00192 0.00000 -0.02809
O13 -0.00015 0.00000 0.00831
O14 0.00168 0.00000 -0.00772
O15 -0.00342 0.00000 -0.00801
O16 0.00098 0.00000 0.00366
O17 -0.00159 0.00137 0.00699
O18 0.00659 -0.00803 0.01547
O19 0.00392 0.00000 0.00827
O20 0.00248 0.00526 -0.02710
O21 0.00712 0.00356 0.00634
O22 -0.00207 0.01355 -0.00772
O23 0.00104 0.00591 0.00554
O24 0.00027 0.01133 -0.00593
O25 -0.00098 0.00291 0.01015
O26 -0.01004 -0.00670 -0.01222
O27 0.00751 0.00353 -0.02511
O28 0.01221 0.00459 0.00638
O29 -0.00159 -0.00137 0.00699
O30 0.00659 0.00803 0.01547
O31 -0.00192 0.00059 0.00229
O32 0.00248 -0.00526 -0.02710
O33 0.00150 0.00000 0.00789
O34 0.05763 0.00000 -0.14293
O35 0.00531 0.00000 0.02389
O36 0.00027 -0.01133 -0.00593
Cl1 0.00693 0.00000 -0.00273
Cl2 -0.01077 -0.00092 0.00518
Cl3 -0.01077 0.00092 0.00518
V1 -0.10968 0.00000 0.34225
V2 0.00825 0.00000 0.00364
V3 -0.00954 0.00000 -0.00790
V4 0.00529 0.00000 -0.00377
V5 -0.00729 -0.05367 -0.05118
V6 -0.00916 0.00304 -0.00209
V7 -0.00840 0.00000 -0.02266
V8 -0.00729 0.05367 -0.05118
V9 -0.00916 -0.00304 -0.00209
Sn1 0.03724 -0.05481 -0.03135
Sn2 -0.00153 -0.00157 -0.01062
Sn3 0.00123 0.00000 -0.00969
Sn4 -0.00451 0.00703 -0.01283
Sn5 0.00015 -0.00374 0.01861
Sn6 -0.00153 0.00157 -0.01062
Sn7 -0.00208 -0.00554 0.03089
Sn8 0.01022 0.00000 0.01090
Sn9 -0.00096 0.00550 -0.00686
Sn10 0.03724 0.05481 -0.03135
Sn11 0.00581 0.00000 -0.02165
Sn12 -0.00208 0.00554 0.03089
Sn13 -0.00451 -0.00703 -0.01283
Sn14 0.00015 0.00374 0.01861
Sn15 -0.00096 -0.00550 -0.00686

V2 moved by 0.01254 -0.00822 0.00008
O1 -0.00173 -0.00150 0.00163
O2 0.01583 -0.02694 0.00604
O3 -0.00346 -0.00114 -0.00003
O4 0.00017 -0.00012 0.00148
O5 0.03189 -0.01624 0.01435
O6 -0.00519 -0.00827 0.00267
O7 0.03804 -0.03778 -0.02158
O8 0.03935 -0.01328 0.03726
O9 0.00460 0.00885 0.00751
O10 -0.00316 -0.00492 -0.00244
O11 0.00234 0.00003 -0.00393
O12 -0.01305 0.00024 0.00824
O13 0.00036 0.00164 -0.00207
O14 0.00139 0.00755 -0.00307
O15 -0.01191 -0.00036 -0.00445
O16 -0.00065 0.00029 0.00302
O17 0.00867 -0.00103 0.00300
O18 -0.00949 0.00755 -0.00055
O19 -0.00080 0.00720 -0.00017
O20 -0.00582 0.01059 -0.00738
O21 0.00173 0.00470 -0.00286
O22 -0.00304 0.00357 -0.00166
O23 0.00204 0.00027 -0.00525
O24 -0.00062 -0.00780 0.00059
O25 -0.00153 0.00017 0.00027
O26 0.03092 -0.03637 -0.00762
O27 -0.00809 0.00202 0.00108
O28 -0.00060 -0.00029 0.00230
O29 -0.00559 0.00946 -0.00054
O30 -0.00352 0.00085 -0.00340
O31 0.03294 0.00384 -0.01446
O32 0.00421 -0.00077 0.00582
O33 0.00409 -0.00808 0.00482
O34 -0.00202 0.00058 -0.00182
O35 0.00468 -0.00027 -0.00462
O36 -0.01524 0.00506 0.00085
Cl1 0.00860 -0.00004 -0.00303
Cl2 -0.00331 -0.00123 0.00068
Cl3 -0.00278 0.00137 0.00126
V1 0.01078 -0.00598 -0.00426
V2 -0.25739 0.17696 -0.02302
V3 -0.00356 0.00104 0.00175
V4 0.01014 0.00100 -0.00075
V5 0.00473 -0.00156 -0.00063
V6 -0.02857 -0.04557 0.01580
V7 0.00213 -0.01052 0.00197
V8 0.00375 0.00215 -0.00065
V9 -0.00753 -0.03465 -0.00315
Sn1 0.02306 0.03240 -0.00217
Sn2 -0.00619 -0.00102 -0.00258
Sn3 0.00220 -0.00068 -0.00064
Sn4 0.02471 -0.00365 -0.04097
Sn5 0.00129 -0.00009 -0.00355
Sn6 -0.00039 -0.00021 0.00351
Sn7 0.01509 0.02386 0.00390
Sn8 0.00414 -0.00091 0.00067
Sn9 -0.00217 0.00038 0.00290
Sn10 0.05855 -0.03379 0.01228
Sn11 -0.00649 0.00114 0.01352
Sn12 0.02854 -0.02147 0.02288
Sn13 -0.00819 0.01287 0.00636
Sn14 0.00444 0.00053 -0.02009
Sn15 -0.00333 -0.00165 0.00499

V2 moved by -0.01254 0.00822 -0.00008
O1 -0.00083 -0.00108 -0.00159
O2 -0.01554 0.02713 -0.01019
O3 -0.00173 0.00107 0.00003
O4 0.00126 0.00061 0.00035
O5 -0.03310 0.01699 -0.01329
O6 0.00520 0.00811 -0.00316
O7 -0.03937 0.03431 0.01990
O8 -0.03968 0.01447 -0.03519
O9 -0.00071 -0.00987 -0.00879
O10 -0.00108 0.00335 0.01012
O11 0.00126 0.00040 -0.00298
O12 0.01075 -0.00018 -0.00813
O13 0.00213 -0.00161 -0.00307
O14 -0.00167 -0.00749 -0.00096
O15 0.00967 0.00019 0.00363
O16 0.00099 -0.00029 0.00406
O17 -0.00795 0.00032 -0.00077
O18 0.00910 -0.00882 -0.00022
O19 0.00206 -0.00701 -0.00261
O20 0.00596 -0.01172 0.00896
O21 0.00220 -0.00348 0.00140
O22 -0.00116 -0.00205 0.00925
O23 0.00155 -0.00069 -0.00170
O24 0.00100 0.00664 -0.00369
O25 -0.00103 0.00239 -0.00028
O26 -0.03378 0.04042 0.00503
O27 0.00292 -0.00187 -0.00112
O28 0.00205 -0.00020 -0.00051
O29 0.00607 -0.00871 0.00273
O30 0.00334 0.00069 0.00255
O31 -0.03598 -0.00271 0.01551
O32 -0.00394 0.00232 -0.00389
O33 -0.00352 0.00795 -0.00539
O34 -0.00068 -0.00054 -0.00284
O35 -0.00135 0.00027 0.00108
O36 0.01528 -0.00386 -0.00392
Cl1 0.00675 0.00004 -0.00348
Cl2 -0.00259 -0.00154 0.00171
Cl3 -0.00313 0.00140 0.00112
V1 -0.00668 0.00572 0.00540
V2 0.25898 -0.18048 0.02021
V3 -0.00260 -0.00104 0.00569
V4 -0.00880 -0.00092 0.00139
V5 0.00238 0.00324 -0.00478
V6 0.02440 0.04739 -0.01593
V7 -0.00622 0.01027 0.00465
V8 0.00337 -0.00385 -0.00479
V9 0.00424 0.03174 0.00232
Sn1 -0.01928 -0.03575 0.00473
Sn2 0.00464 -0.00130 0.00401
Sn3 0.00161 0.00070 -0.01097
Sn4 -0.02564 0.00373 0.04086
Sn5 0.00062 -0.00206 0.00608
Sn6 -0.00106 0.00250 -0.00194
Sn7 -0.01093 -0.02446 -0.00570
Sn8 -0.00354 0.00090 -0.00278
Sn9 -0.00458 0.00123 0.00696
Sn10 -0.05553 0.03735 -0.01026
Sn11 0.00773 -0.00113 -0.01406
Sn12 -0.02415 0.02204 -0.02384
Sn13 0.00636 -0.01284 -0.00484
Sn14 -0.00262 0.00164 0.02305
Sn15 -0.00344 0.00003 0.00493

V2 moved by -0.00532 0.00000 0.01402
O1 -0.00022 -0.00219 -0.00331
O2 -0.01443 -0.01011 0.02724
O3 -0.00097 -0.00067 -0.00018
O4 0.00064 -0.00009 -0.00135
O5 0.00162 0.00000 0.02941
O6 0.00856 0.00000 -0.00125
O7 -0.04084 0.03010 0.04979
O8 0.02750 0.00000 0.05563
O9 -0.00236 -0.00335 -0.00549
O10 -0.00278 -0.00318 -0.00065
O11 0.00048 0.00008 -0.00449
O12 -0.00080 0.00000 0.00761
O13 0.00186 0.00000 -0.00544
O14 -0.00354 0.00000 0.00180
O15 -0.01199 0.00000 -0.00395
O16 -0.00098 0.00000 0.00236
O17 -0.00290 -0.00164 0.00182
O18 0.00075 -0.00173 -0.00157
O19 0.00071 0.00000 -0.00144
O20 0.00213 0.00132 0.00648
O21 -0.00236 0.00335 -0.00549
O22 -0.00278 0.00318 -0.00065
O23 0.00048 -0.00008 -0.00449
O24 0.00200 0.00039 0.00517
O25 -0.00022 0.00219 -0.00331
O26 -0.01443 0.01011 0.02724
O27 -0.00097 0.00067 -0.00018
O28 0.00064 0.00009 -0.00135
O29 -0.00290 0.00164 0.00182
O30 0.00075 0.00173 -0.00157
O31 -0.04084 -0.03010 0.04979
O32 0.00213 -0.00132 0.00648
O33 -0.00135 0.00000 -0.01387
O34 -0.00090 0.00000 -0.00208
O35 0.00035 0.00000 -0.00432
O36 0.00200 -0.00039 0.00517
Cl1 0.00824 0.00000 -0.00447
Cl2 -0.00237 -0.00133 0.00035
Cl3 -0.00237 0.00133 0.00035
V1 -0.00026 0.00000 -0.00128
V2 0.08417 0.00000 -0.25419
V3 -0.00434 0.00000 0.01034
V4 -0.00316 0.00000 -0.00627
V5 0.00376 -0.00138 -0.00086
V6 0.01325 0.01167 -0.02192
V7 -0.00192 0.00000 0.00769
V8 0.00376 0.00138 -0.00086
V9 0.01325 -0.01167 -0.02192
Sn1 -0.00656 0.00335 -0.02467
Sn2 0.00336 0.00008 0.00536
Sn3 0.00311 0.00000 -0.00170
Sn4 -0.01846 0.01263 0.02574
Sn5 -0.00663 -0.00880 0.02139
Sn6 0.00336 -0.00008 0.00536
Sn7 0.01515 0.01745 -0.00062
Sn8 0.00357 0.00000 -0.00097
Sn9 -0.00269 0.00127 0.00875
Sn10 -0.00656 -0.00335 -0.02467
Sn11 0.00896 0.00000 0.01241
Sn12 0.01515 -0.01745 -0.00062
Sn13 -0.01846 -0.01263 0.02574
Sn14 -0.00663 0.00880 0.02139
Sn15 -0.00269 -0.00127 0.00875

V2 moved by 0.00532 0.00000 -0.01402
O1 -0.00236 -0.00036 0.00328
O2 0.01392 0.00838 -0.03131
O3 -0.00415 0.00057 0.00025
O4 0.00087 0.00064 0.00315
O5 -0.00135 0.00000 -0.02632
O6 -0.00860 0.00000 0.00064
O7 0.04016 -0.03352 -0.05072
O8 -0.02750 0.00000 -0.05516
O9 0.00620 0.00225 0.00401
O10 -0.00150 0.00153 0.00830
O11 0.00312 0.00038 -0.00247
O12 -0.00159 0.00000 -0.00738
O13 0.00064 0.00000 0.00024
O14 0.00324 0.00000 -0.00582
O15 0.00976 0.00000 0.00314
O16 0.00131 0.00000 0.00473
O17 0.00346 0.00085 0.00036
O18 -0.00106 0.00031 0.00068
O19 0.00064 0.00000 -0.00136
O20 -0.00189 -0.00267 -0.00462
O21 0.00620 -0.00225 0.00401
O22 -0.00150 -0.00153 0.00830
O23 0.00312 -0.00038 -0.00247
O24 -0.00173 -0.00157 -0.00816
O25 -0.00236 0.00036 0.00328
O26 0.01392 -0.00838 -0.03131
O27 -0.00415 -0.00057 0.00025
O28 0.00087 -0.00064 0.00315
O29 0.00346 -0.00085 0.00036
O30 -0.00106 -0.00031 0.00068
O31 0.04016 0.03352 -0.05072
O32 -0.00189 0.00267 -0.00462
O33 0.00181 0.00000 0.01353
O34 -0.00186 0.00000 -0.00242
O35 0.00302 0.00000 0.00090
O36 -0.00173 0.00157 -0.00816
Cl1 0.00713 0.00000 -0.00206
Cl2 -0.00355 -0.00144 0.00205
Cl3 -0.00355 0.00144 0.00205
V1 0.00435 0.00000 0.00217
V2 -0.09023 0.00000 0.25316
V3 -0.00174 0.00000 -0.00295
V4 0.00450 0.00000 0.00693
V5 0.00330 0.00300 -0.00467
V6 -0.01693 -0.00876 0.02132
V7 -0.00214 0.00000 -0.00093
V8 0.00330 -0.00300 -0.00467
V9 -0.01693 0.00876 0.02132
Sn1 0.01062 -0.00623 0.02688
Sn2 -0.00483 -0.00237 -0.00374
Sn3 0.00075 0.00000 -0.00993
Sn4 0.01735 -0.01303 -0.02472
Sn5 0.00828 0.00637 -0.01840
Sn6 -0.00483 0.00237 -0.00374
Sn7 -0.01083 -0.01784 -0.00105
Sn8 -0.00296 0.00000 -0.00122
Sn9 -0.00405 0.00032 0.00116
Sn10 0.01062 0.00623 0.02688
Sn11 -0.00791 0.00000 -0.01302
Sn12 -0.01083 0.01784 -0.00105
Sn13 0.01735 0.01303 -0.02472
Sn14 0.00828 -0.00637 -0.01840
Sn15 -0.00405 -0.00032 0.00116

V3 moved by 0.01254 -0.00822 0.00008
O1 0.03756 -0.05812 0.02406
O2 0.00012 -0.00013 -0.00084
O3 -0.00187 -0.00187 0.00277
O4 0.03100 -0.02410 0.00465
O5 -0.00088 0.00012 0.00454
O6 0.00212 -0.00533 -0.00303
O7 -0.00104 -0.00245 0.00163
O8 -0.00046 0.00023 -0.00011
O9 0.00869 0.00485 -0.00468
O10 -0.00494 -0.00645 0.00829
O11 0.00262 -0.00104 -0.00442
O12 -0.00090 -0.00012 -0.00119
O13 0.00117 0.00705 -0.00276
O14 -0.00035 0.00029 -0.00265
O15 -0.00185 0.00082 -0.00046
O16 -0.00058 0.00584 0.00401
O17 0.00050 -0.00101 -0.00003
O18 -0.00248 0.00398 -0.00554
O19 0.00148 0.00102 -0.00308
O20 -0.00055 -0.00025 0.00034
O21 0.00035 0.00417 -0.00023
O22 -0.00669 0.00871 0.00306
O23 -0.00631 0.01121 -0.00389
O24 0.00035 -0.00078 -0.00184
O25 0.01374 -0.01201 0.00639
O26 -0.00002 -0.00009 -0.00383
O27 -0.00283 0.00040 -0.00307
O28 0.02107 -0.01022 0.00591
O29 -0.00002 0.00096 0.00044
O30 -0.00089 0.00249 0.00016
O31 -0.00145 0.00122 0.00186
O32 0.00031 -0.00041 0.00064
O33 0.01403 -0.01591 0.01513
O34 -0.00174 -0.00265 -0.00932
O35 0.06310 -0.01958 0.01068
O36 0.00031 0.00081 -0.00260
Cl1 -0.00260 0.00148 -0.00114
Cl2 -0.01105 0.00021 0.00370
Cl3 -0.00228 0.00075 0.00022
V1 0.00029 0.00283 0.00570
V2 -0.00135 0.00104 -0.00208
V3 -0.19017 0.19734 -0.07024
V4 0.00170 -0.00052 0.00170
V5 0.03627 -0.02211 0.02420
V6 -0.00146 0.00199 0.00079
V7 -0.00264 -0.00646 0.00615
V8 -0.00508 0.02692 0.01103
V9 -0.00159 -0.00280 0.00025
Sn1 0.00208 -0.00021 0.00054
Sn2 -0.00426 0.00274 0.00380
Sn3 0.02655 -0.00820 -0.01094
Sn4 -0.01730 0.00766 0.02842
Sn5 0.00273 -0.00253 -0.00532
Sn6 0.00659 -0.00202 0.00209
Sn7 0.00171 -0.00078 -0.00374
Sn8 0.00088 -0.00092 -0.00091
Sn9 -0.00893 -0.04725 -0.00973
Sn10 0.00463 0.00060 0.00367
Sn11 0.02456 -0.00011 -0.02156
Sn12 0.00275 -0.00111 0.00006
Sn13 -0.00671 -0.00404 -0.01288
Sn14 -0.00493 0.00346 0.00745
Sn15 -0.01305 -0.03959 -0.00220

V3 moved by -0.01254 0.00822 -0.00008
O1 -0.03851 0.05164 -0.02144
O2 0.00026 0.00060 -0.00355
O3 -0.00333 0.00181 -0.00279
O4 -0.02957 0.02378 -0.00312
O5 0.00137 -0.00012 -0.00130
O6 -0.00205 0.00524 0.00257
O7 -0.00172 0.00222 -0.00072
O8 -0.00111 -0.00023 -0.00079
O9 -0.00473 -0.00597 0.00321
O10 0.00062 0.00469 -0.00082
O11 0.00088 0.00153 -0.00257
O12 -0.00139 0.00012 0.00127
O13 0.00132 -0.00698 -0.00239
O14 0.00008 -0.00029 -0.00132
O15 -0.00047 -0.00082 -0.00045
O16 0.00089 -0.00587 0.00307
O17 0.00008 0.00021 0.00220
O18 0.00217 -0.00530 0.00474
O19 -0.00020 -0.00100 0.00025
O20 0.00080 -0.00120 0.00148
O21 0.00345 -0.00293 -0.00120
O22 0.00242 -0.00703 0.00442
O23 0.00983 -0.01176 -0.00312
O24 -0.00007 -0.00037 -0.00117
O25 -0.01642 0.01445 -0.00629
O26 0.00040 -0.00038 -0.00055
O27 -0.00237 -0.00034 0.00301
O28 -0.01994 0.01069 -0.00528
O29 0.00059 -0.00017 0.00172
O30 0.00060 -0.00107 -0.00085
O31 -0.00133 -0.00102 -0.00094
O32 -0.00006 0.00186 0.00118
O33 -0.01422 0.01579 -0.01526
O34 -0.00102 0.00267 0.00503
O35 -0.06631 0.01952 -0.01523
O36 -0.00003 0.00033 -0.00042
Cl1 0.01868 -0.00148 -0.00560
Cl2 0.00516 -0.00292 -0.00129
Cl3 -0.00356 0.00200 0.00214
V1 0.00381 -0.00282 -0.00473
V2 -0.00034 -0.00103 0.00057
V3 0.19008 -0.19289 0.07786
V4 -0.00034 0.00052 -0.00115
V5 -0.02950 0.02401 -0.03021
V6 -0.00205 0.00075 -0.00151
V7 -0.00150 0.00638 0.00046
V8 0.01232 -0.02855 -0.01654
V9 -0.00191 0.00005 -0.00097
Sn1 0.00170 -0.00304 0.00151
Sn2 0.00274 -0.00499 -0.00222
Sn3 -0.02254 0.00818 -0.00082
Sn4 0.01544 -0.00745 -0.02734
Sn5 -0.00087 0.00040 0.00812
Sn6 -0.00798 0.00430 -0.00045
Sn7 0.00242 0.00022 0.00229
Sn8 -0.00029 0.00092 -0.00119
Sn9 0.00189 0.04838 0.01937
Sn10 -0.00081 0.00264 -0.00157
Sn11 -0.02344 0.00004 0.02131
Sn12 0.00139 0.00166 -0.00150
Sn13 0.00515 0.00391 0.01335
Sn14 0.00679 -0.00133 -0.00469
Sn15 0.00665 0.03782 0.01224

V3 moved by -0.00532 0.00000 0.01402
O1 0.00271 -0.00665 0.04050
O2 0.00107 0.00012 -0.00557
O3 -0.00142 0.00011 -0.00347
O4 -0.00282 0.00841 0.03657
O5 0.00263 0.00000 0.00078
O6 -0.00836 0.00000 -0.00756
O7 0.00086 0.00391 -0.00679
O8 -0.00156 0.00000 -0.00375
O9 0.00657 0.00449 -0.00047
O10 -0.00138 0.00117 -0.00110
O11 0.00290 0.00161 0.00464
O12 0.00051 0.00000 -0.00404
O13 0.00211 0.00000 0.00104
O14 -0.00035 0.00000 -0.00365
O15 0.00075 0.00000 -0.00210
O16 0.00152 0.00000 0.00403
O17 -0.00004 -0.00045 0.00336
O18 -0.00132 0.00106 -0.00236
O19 0.00131 0.00000 -0.00311
O20 -0.00174 0.00006 -0.00224
O21 0.00657 -0.00449 -0.00047
O22 -0.00138 -0.00117 -0.00110
O23 0.00290 -0.00161 0.00464
O24 0.00032 -0.00140 -0.00410
O25 0.00271 0.00665 0.04050
O26 0.00107 -0.00012 -0.00557
O27 -0.00142 -0.00011 -0.00347
O28 -0.00282 -0.00841 0.03657
O29 -0.00004 0.00045 0.00336
O30 -0.00132 -0.00106 -0.00236
O31 0.00086 -0.00391 -0.00679
O32 -0.00174 -0.00006 -0.00224
O33 0.02093 0.00000 -0.02412
O34 -0.00260 0.00000 -0.00800
O35 -0.02111 0.00000 0.02413
O36 0.00032 0.00140 -0.00410
Cl1 0.01539 0.00000 -0.00563
Cl2 -0.00427 -0.00204 0.00384
Cl3 -0.00427 0.00204 0.00384
V1 0.00237 0.00000 0.00978
V2 -0.00291 0.00000 0.00560
V3 -0.00367 0.00000 -0.15465
V4 0.00495 0.00000 0.00472
V5 0.02351 0.00338 -0.00266
V6 -0.00300 -0.00081 0.00284
V7 -0.00186 0.00000 0.00479
V8 0.02351 -0.00338 -0.00266
V9 -0.00300 0.00081 0.00284
Sn1 0.00295 -0.00160 0.00436
Sn2 -0.00253 -0.00311 -0.00621
Sn3 -0.01412 0.00000 -0.00027
Sn4 0.00836 -0.02743 0.03078
Sn5 -0.00375 0.00240 0.01289
Sn6 -0.00253 0.00311 -0.00621
Sn7 0.00163 0.00087 0.00657
Sn8 -0.00148 0.00000 0.00190
Sn9 -0.00997 0.00326 -0.02830
Sn10 0.00295 0.00160 0.00436
Sn11 -0.03175 0.00000 -0.00598
Sn12 0.00163 -0.00087 0.00657
Sn13 0.00836 0.02743 0.03078
Sn14 -0.00375 -0.00240 0.01289
Sn15 -0.00997 -0.00326 -0.02830

V3 moved by 0.00532 0.00000 -0.01402
O1 -0.00521 0.00375 -0.04021
O2 -0.00068 0.00035 0.00119
O3 -0.00379 -0.00018 0.00347
O4 0.00397 -0.00982 -0.03652
O5 -0.00213 0.00000 0.00251
O6 0.00837 0.00000 0.00705
O7 -0.00362 -0.00411 0.00768
O8 -0.00001 0.00000 0.00283
O9 -0.00271 -0.00566 -0.00096
O10 -0.00291 -0.00293 0.00856
O11 0.00067 -0.00108 -0.01166
O12 -0.00281 0.00000 0.00414
O13 0.00038 0.00000 -0.00618
O14 0.00008 0.00000 -0.00034
O15 -0.00307 0.00000 0.00119
O16 -0.00119 0.00000 0.00307
O17 0.00061 -0.00035 -0.00118
O18 0.00102 -0.00244 0.00164
O19 -0.00003 0.00000 0.00027
O20 0.00199 -0.00151 0.00405
O21 -0.00271 0.00566 -0.00096
O22 -0.00291 0.00293 0.00856
O23 0.00067 0.00108 -0.01166
O24 -0.00004 0.00026 0.00107
O25 -0.00521 -0.00375 -0.04021
O26 -0.00068 -0.00035 0.00119
O27 -0.00379 0.00018 0.00347
O28 0.00397 0.00982 -0.03652
O29 0.00061 0.00035 -0.00118
O30 0.00102 0.00244 0.00164
O31 -0.00362 0.00411 0.00768
O32 0.00199 0.00151 0.00405
O33 -0.02113 0.00000 0.02540
O34 -0.00015 0.00000 0.00369
O35 0.02461 0.00000 -0.02714
O36 -0.00004 -0.00026 0.00107
Cl1 0.00051 0.00000 -0.00102
Cl2 -0.00169 -0.00070 -0.00143
Cl3 -0.00169 0.00070 -0.00143
V1 0.00171 0.00000 -0.00881
V2 0.00121 0.00000 -0.00708
V3 -0.00168 0.00000 0.16238
V4 -0.00355 0.00000 -0.00415
V5 -0.01641 -0.00197 -0.00279
V6 -0.00052 0.00354 -0.00355
V7 -0.00228 0.00000 0.00183
V8 -0.01641 0.00197 -0.00279
V9 -0.00052 -0.00354 -0.00355
Sn1 0.00086 -0.00164 -0.00230
Sn2 0.00106 0.00083 0.00779
Sn3 0.01794 0.00000 -0.01155
Sn4 -0.00991 0.02713 -0.02960
Sn5 0.00569 -0.00459 -0.01019
Sn6 0.00106 -0.00083 0.00779
Sn7 0.00248 -0.00145 -0.00797
Sn8 0.00207 0.00000 -0.00398
Sn9 0.00328 -0.00146 0.03823
Sn10 0.00086 0.00164 -0.00230
Sn11 0.03291 0.00000 0.00528
Sn12 0.00248 0.00145 -0.00797
Sn13 -0.00991 -0.02713 -0.02960
Sn14 0.00569 0.00459 -0.01019
Sn15 0.00328 0.00146 0.03823

V4 moved by 0.01254 -0.00822 0.00008
O1 -0.00218 -0.00522 -0.00597
O2 0.00692 0.00141 -0.00159
O3 -0.00032 0.00823 0.00799
O4 0.00073 0.00001 -0.00007
O5 0.00019 0.00381 0.00052
O6 0.03281 -0.01941 0.02709
O7 -0.00538 -0.00892 0.00497
O8 -0.00489 -0.00586 0.00206
O9 0.00176 -0.00227 -0.00082
O10 -0.00269 -0.00096 0.00535
O11 0.00118 -0.00043 -0.00301
O12 -0.00150 0.00742 0.00139
O13 0.00065 0.00005 -0.00228
O14 0.03483 -0.02076 0.00883
O15 0.00517 -0.00862 0.00592
O16 0.00175 -0.00038 0.00236
O17 0.02642 -0.02321 0.00126
O18 0.00386 -0.00253 0.00185
O19 -0.00765 -0.00071 0.00478
O20 -0.00271 0.00001 -0.00079
O21 -0.00266 0.00251 0.00050
O22 -0.00232 -0.00003 0.00478
O23 -0.00019 0.00014 -0.00128
O24 0.04598 -0.04551 -0.02333
O25 -0.00236 0.00406 -0.00496
O26 -0.00246 0.00706 -0.00557
O27 -0.00198 0.00194 0.00000
O28 0.00058 0.00032 -0.00078
O29 0.04259 -0.03881 -0.00828
O30 -0.00441 0.01119 -0.00749
O31 -0.01727 0.00822 0.00443
O32 -0.01044 0.00706 -0.00154
O33 -0.00968 0.00069 -0.00557
O34 -0.00227 0.00137 -0.00138
O35 -0.00001 0.00036 -0.00162
O36 0.03434 -0.00410 -0.01723
Cl1 0.00827 -0.00013 -0.00272
Cl2 -0.00251 -0.00155 0.00082
Cl3 -0.00312 0.00156 0.00025
V1 0.00720 -0.00717 -0.00157
V2 0.00833 0.00045 -0.00059
V3 -0.00205 -0.00052 0.00796
V4 -0.25711 0.20968 -0.01080
V5 0.00369 0.00012 -0.00335
V6 0.01325 0.02855 -0.00693
V7 0.00721 -0.00411 -0.00130
V8 0.00442 -0.00094 -0.00442
V9 0.04427 -0.02890 0.00998
Sn1 -0.02718 -0.04776 0.01628
Sn2 -0.00117 -0.00022 -0.00018
Sn3 0.00144 0.00112 -0.00795
Sn4 0.01391 0.02538 0.00681
Sn5 -0.00381 -0.00083 -0.00224
Sn6 0.00320 0.00113 -0.02174
Sn7 0.02461 -0.00384 -0.03651
Sn8 -0.00859 0.00171 0.01804
Sn9 -0.00325 0.00377 0.00708
Sn10 -0.01669 -0.03859 0.00854
Sn11 0.00489 -0.00085 0.00011
Sn12 -0.00070 0.00983 0.00169
Sn13 0.02694 -0.02278 0.02158
Sn14 0.00018 -0.00009 0.00356
Sn15 -0.00203 -0.00314 0.00709

V4 moved by -0.01254 0.00822 -0.00008
O1 -0.00035 0.00262 0.00588
O2 -0.00668 -0.00113 -0.00279
O3 -0.00486 -0.00860 -0.00822
O4 0.00076 0.00057 0.00182
O5 0.00043 -0.00361 0.00280
O6 -0.03441 0.01831 -0.03021
O7 0.00242 0.00899 -0.00406
O8 0.00322 0.00618 -0.00301
O9 0.00222 0.00105 -0.00063
O10 -0.00157 -0.00065 0.00225
O11 0.00249 0.00090 -0.00404
O12 -0.00080 -0.00779 -0.00127
O13 0.00183 -0.00009 -0.00284
O14 -0.03273 0.02025 -0.01085
O15 -0.00759 0.00903 -0.00678
O16 -0.00141 0.00037 0.00473
O17 -0.02498 0.02366 0.00019
O18 -0.00414 0.00096 -0.00283
O19 0.00890 0.00057 -0.00749
O20 0.00289 -0.00160 0.00276
O21 0.00655 -0.00138 -0.00187
O22 -0.00196 0.00169 0.00291
O23 0.00376 -0.00063 -0.00560
O24 -0.04722 0.04691 0.02261
O25 -0.00022 -0.00140 0.00493
O26 0.00318 -0.00746 0.00084
O27 -0.00314 -0.00213 0.00021
O28 0.00092 -0.00089 0.00256
O29 -0.03911 0.03603 0.00869
O30 0.00407 -0.01007 0.00694
O31 0.01510 -0.00776 -0.00373
O32 0.01068 -0.00591 0.00319
O33 0.01021 -0.00052 0.00496
O34 -0.00052 -0.00145 -0.00323
O35 0.00329 -0.00034 -0.00180
O36 -0.03482 0.00308 0.01467
Cl1 0.00715 0.00012 -0.00381
Cl2 -0.00341 -0.00122 0.00157
Cl3 -0.00281 0.00122 0.00212
V1 -0.00314 0.00769 0.00265
V2 -0.01056 -0.00107 -0.00082
V3 -0.00405 0.00052 -0.00046
V4 0.25580 -0.20644 0.01166
V5 0.00340 0.00151 -0.00221
V6 -0.01696 -0.02549 0.00585
V7 -0.01135 0.00440 0.00779
V8 0.00262 -0.00069 -0.00104
V9 -0.04697 0.02592 -0.01023
Sn1 0.03240 0.04548 -0.01502
Sn2 -0.00050 -0.00204 0.00245
Sn3 0.00238 -0.00112 -0.00366
Sn4 -0.01548 -0.02534 -0.00545
Sn5 0.00583 -0.00127 0.00509
Sn6 -0.00458 0.00120 0.02273
Sn7 -0.02125 0.00319 0.03643
Sn8 0.00915 -0.00186 -0.02008
Sn9 -0.00352 -0.00212 0.00285
Sn10 0.01931 0.04195 -0.00571
Sn11 -0.00361 0.00080 -0.00071
Sn12 0.00558 -0.00958 -0.00418
Sn13 -0.02871 0.02275 -0.02153
Sn14 0.00155 0.00225 -0.00072
Sn15 -0.00468 0.00150 0.00277

V4 moved by -0.00532 0.00000 0.01402
O1 -0.00175 -0.00330 -0.00376
O2 -0.00304 -0.00097 -0.00088
O3 -0.00607 -0.00351 -0.00474
O4 -0.00073 0.00016 -0.00043
O5 0.00033 0.00000 0.00341
O6 0.02034 0.00000 0.04475
O7 -0.00059 -0.00180 0.00723
O8 0.00666 0.00000 -0.00075
O9 0.00216 -0.00074 -0.00132
O10 -0.00058 -0.00232 0.00002
O11 0.00235 0.00046 -0.00582
O12 -0.00146 0.00000 0.00060
O13 0.00163 0.00000 -0.00345
O14 0.00160 0.00000 0.02030
O15 -0.00183 0.00000 -0.01596
O16 -0.00052 0.00000 0.00093
O17 -0.02260 -0.01081 0.03257
O18 -0.00032 -0.00255 0.00470
O19 0.00213 0.00000 0.00106
O20 0.00295 0.00030 0.00158
O21 0.00216 0.00074 -0.00132
O22 -0.00058 0.00232 0.00002
O23 0.00235 -0.00046 -0.00582
O24 -0.04418 0.03136 0.04594
O25 -0.00175 0.00330 -0.00376
O26 -0.00304 0.00097 -0.00088
O27 -0.00607 0.00351 -0.00474
O28 -0.00073 -0.00016 -0.00043
O29 -0.02260 0.01081 0.03257
O30 -0.00032 0.00255 0.00470
O31 -0.00059 0.00180 0.00723
O32 0.00295 -0.00030 0.00158
O33 -0.00796 0.00000 -0.00484
O34 -0.00047 0.00000 -0.00547
O35 0.00056 0.00000 -0.00276
O36 -0.04418 -0.03136 0.04594
Cl1 0.00848 0.00000 -0.00441
Cl2 -0.00247 -0.00154 0.00042
Cl3 -0.00247 0.00154 0.00042
V1 0.00034 0.00000 0.00558
V2 -0.00599 0.00000 -0.00790
V3 -0.00196 0.00000 0.00698
V4 0.09995 0.00000 -0.22990
V5 0.00435 0.00036 0.00025
V6 -0.00972 0.00834 -0.02008
V7 -0.00445 0.00000 0.00358
V8 0.00435 -0.00036 0.00025
V9 -0.00972 -0.00834 -0.02008
Sn1 0.02365 0.00342 -0.02596
Sn2 -0.00694 -0.00790 0.01923
Sn3 -0.00023 0.00000 0.00014
Sn4 0.01088 0.01584 0.00027
Sn5 0.00477 -0.00017 0.00566
Sn6 -0.00694 0.00790 0.01923
Sn7 -0.01619 0.01302 0.02071
Sn8 0.01357 0.00000 0.02133
Sn9 -0.00310 0.00276 0.00734
Sn10 0.02365 -0.00342 -0.02596
Sn11 0.00362 0.00000 0.00092
Sn12 -0.01619 -0.01302 0.02071
Sn13 0.01088 -0.01584 0.00027
Sn14 0.00477 0.00017 0.00566
Sn15 -0.00310 -0.00276 0.00734

V4 moved by 0.00532 0.00000 -0.01402
O1 -0.00079 0.00069 0.00377
O2 0.00342 0.00145 -0.00346
O3 0.00092 0.00343 0.00482
O4 0.00230 0.00033 0.00232
O5 0.00017 0.00000 -0.00013
O6 -0.02190 0.00000 -0.04612
O7 -0.00217 0.00164 -0.00632
O8 -0.00814 0.00000 -0.00010
O9 0.00174 -0.00045 -0.00014
O10 -0.00368 0.00048 0.00741
O11 0.00122 0.00006 -0.00125
O12 -0.00085 0.00000 -0.00046
O13 0.00086 0.00000 -0.00175
O14 -0.00127 0.00000 -0.02386
O15 -0.00037 0.00000 0.01462
O16 0.00083 0.00000 0.00612
O17 0.02450 0.01195 -0.03093
O18 0.00001 0.00118 -0.00547
O19 -0.00083 0.00000 -0.00395
O20 -0.00266 -0.00177 0.00032
O21 0.00174 0.00045 -0.00014
O22 -0.00368 -0.00048 0.00741
O23 0.00122 -0.00006 -0.00125
O24 0.04251 -0.02963 -0.04795
O25 -0.00079 -0.00069 0.00377
O26 0.00342 -0.00145 -0.00346
O27 0.00092 -0.00343 0.00482
O28 0.00230 -0.00033 0.00232
O29 0.02450 -0.01195 -0.03093
O30 0.00001 -0.00118 -0.00547
O31 -0.00217 -0.00164 -0.00632
O32 -0.00266 0.00177 0.00032
O33 0.00841 0.00000 0.00415
O34 -0.00233 0.00000 0.00127
O35 0.00297 0.00000 -0.00052
O36 0.04251 0.02963 -0.04795
Cl1 0.00692 0.00000 -0.00210
Cl2 -0.00344 -0.00122 0.00196
Cl3 -0.00344 0.00122 0.00196
V1 0.00370 0.00000 -0.00474
V2 0.00427 0.00000 0.00633
V3 -0.00425 0.00000 0.00047
V4 -0.09587 0.00000 0.23052
V5 0.00267 0.00108 -0.00586
V6 0.00595 -0.00579 0.01930
V7 0.00025 0.00000 0.00309
V8 0.00267 -0.00108 -0.00586
V9 0.00595 0.00579 0.01930
Sn1 -0.01982 -0.00676 0.02798
Sn2 0.00556 0.00580 -0.01778
Sn3 0.00399 0.00000 -0.01180
Sn4 -0.01261 -0.01575 0.00066
Sn5 -0.00287 -0.00194 -0.00290
Sn6 0.00556 -0.00580 -0.01778
Sn7 0.01997 -0.01318 -0.02211
Sn8 -0.01261 0.00000 -0.02339
Sn9 -0.00358 -0.00106 0.00258
Sn10 -0.01982 0.00676 0.02798
Sn11 -0.00230 0.00000 -0.00150
Sn12 0.01997 0.01318 -0.02211
Sn13 -0.01261 0.01575 0.00066
Sn14 -0.00287 0.00194 -0.00290
Sn15 -0.00358 0.00106 0.00258

V5 moved by 0.01254 -0.00822 0.00008
O1 -0.00680 0.00738 0.00083
O2 -0.00010 0.00088 -0.00313
O3 -0.00516 0.00257 -0.00016
O4 -0.00802 0.01237 0.00062
O5 -0.00049 0.00001 0.00016
O6 -0.00122 0.00118 -0.00146
O7 -0.00112 0.00029 -0.00064
O8 -0.00372 0.00443 -0.00563
O9 0.00134 0.00006 -0.00051
O10 -0.00175 0.00872 0.00467
O11 0.00154 0.00494 -0.00400
O12 -0.00217 0.00060 0.00325
O13 -0.00047 -0.00366 0.00387
O14 0.00032 -0.00067 -0.00355
O15 0.00544 0.00514 -0.00382
O16 0.00063 -0.00550 0.00287
O17 0.00013 0.00004 0.00069
O18 0.00029 -0.00041 0.00011
O19 0.00023 -0.00026 -0.00051
O20 0.00166 -0.00623 -0.00161
O21 0.00399 -0.00126 0.00243
O22 0.02100 -0.04362 0.02624
O23 0.02874 -0.02488 -0.00124
O24 0.00030 0.00039 -0.00250
O25 -0.00443 -0.00001 -0.01173
O26 -0.00064 -0.00021 0.00145
O27 -0.00099 -0.00823 0.01014
O28 0.10822 -0.02439 0.00863
O29 0.00033 0.00016 0.00315
O30 0.00054 -0.00039 -0.00062
O31 -0.00146 -0.00013 0.00011
O32 0.00124 0.00419 0.00354
O33 0.00083 0.00147 -0.00498
O34 0.01011 -0.02399 0.00007
O35 0.02497 -0.02319 0.00887
O36 0.00054 -0.00114 -0.00134
Cl1 0.00098 0.00187 -0.00055
Cl2 0.00112 -0.00071 0.00108
Cl3 -0.00540 -0.00066 0.00149
V1 0.00045 -0.00277 -0.02182
V2 0.00160 -0.00047 0.00170
V3 0.02581 -0.02969 0.03120
V4 0.00138 0.00015 0.00154
V5 -0.21339 0.19170 -0.07207
V6 -0.00110 0.00074 0.00062
V7 -0.00168 -0.00059 -0.00100
V8 -0.00200 -0.03409 -0.00836
V9 -0.00276 0.00002 -0.00182
Sn1 0.00264 -0.00347 0.00137
Sn2 0.00016 -0.00248 0.00053
Sn3 -0.00326 -0.04586 -0.01975
Sn4 0.00027 -0.00230 0.00082
Sn5 0.00832 -0.00484 0.00442
Sn6 0.00104 -0.00090 -0.00841
Sn7 0.00279 -0.00675 0.00133
Sn8 -0.00268 0.00422 0.00176
Sn9 0.02565 -0.00756 -0.00298
Sn10 0.00149 0.00351 -0.00097
Sn11 -0.01107 0.00489 0.01011
Sn12 -0.01103 0.00779 0.02588
Sn13 -0.00251 0.00259 0.00538
Sn14 0.01395 0.00054 -0.01249
Sn15 -0.00460 0.03847 0.02676

V5 moved by -0.01254 0.00822 -0.00008
O1 0.00423 -0.00985 -0.00083
O2 0.00049 -0.00041 -0.00125
O3 0.00010 -0.00275 0.00024
O4 0.00962 -0.01171 0.00129
O5 0.00103 -0.00002 0.00304
O6 0.00126 -0.00118 0.00097
O7 -0.00163 -0.00048 0.00150
O8 0.00215 -0.00444 0.00475
O9 0.00255 -0.00123 -0.00094
O10 -0.00256 -0.01058 0.00285
O11 0.00205 -0.00436 -0.00306
O12 0.00001 -0.00064 -0.00334
O13 0.00302 0.00368 -0.00905
O14 -0.00061 0.00068 -0.00041
O15 -0.00781 -0.00518 0.00297
O16 -0.00026 0.00549 0.00414
O17 0.00044 -0.00083 0.00147
O18 -0.00061 -0.00093 -0.00091
O19 0.00108 0.00027 -0.00236
O20 -0.00148 0.00490 0.00337
O21 -0.00007 0.00242 -0.00385
O22 -0.02523 0.04715 -0.02050
O23 -0.02508 0.02520 -0.00514
O24 -0.00001 -0.00156 -0.00053
O25 0.00188 0.00255 0.01165
O26 0.00105 -0.00027 -0.00583
O27 -0.00394 0.00840 -0.01026
O28 -0.09808 0.02422 -0.00593
O29 0.00023 0.00064 -0.00098
O30 -0.00086 0.00173 -0.00019
O31 -0.00129 0.00030 0.00076
O32 -0.00107 -0.00288 -0.00182
O33 -0.00027 -0.00145 0.00435
O34 -0.01302 0.02334 -0.00528
O35 -0.02169 0.02223 -0.01108
O36 -0.00026 0.00231 -0.00169
Cl1 0.01433 -0.00190 -0.00595
Cl2 -0.00928 -0.00216 0.00193
Cl3 -0.00054 0.00343 0.00093
V1 0.00336 0.00292 0.02343
V2 -0.00331 0.00048 -0.00318
V3 -0.03159 0.02916 -0.02315
V4 -0.00001 -0.00016 -0.00097
V5 0.21368 -0.19186 0.06535
V6 -0.00239 0.00199 -0.00128
V7 -0.00250 0.00058 0.00769
V8 0.00883 0.03253 0.00258
V9 -0.00072 -0.00275 0.00117
Sn1 0.00113 0.00027 0.00076
Sn2 -0.00162 0.00017 0.00109
Sn3 0.00741 0.04628 0.00839
Sn4 -0.00193 0.00236 0.00008
Sn5 -0.00650 0.00272 -0.00175
Sn6 -0.00239 0.00320 0.00985
Sn7 0.00129 0.00630 -0.00280
Sn8 0.00333 -0.00424 -0.00388
Sn9 -0.03244 0.00920 0.01287
Sn10 0.00228 -0.00030 0.00311
Sn11 0.01242 -0.00485 -0.01071
Sn12 0.01529 -0.00745 -0.02761
Sn13 0.00083 -0.00263 -0.00448
Sn14 -0.01202 0.00161 0.01501
Sn15 -0.00230 -0.03968 -0.01656

V5 moved by 0.01254 0.00822 0.00008
O1 -0.00523 0.00613 0.00338
O2 0.00091 0.00066 -0.00333
O3 0.00272 -0.00478 -0.00097
O4 0.00020 0.00511 0.00171
O5 0.00121 0.00034 0.00274
O6 0.00047 0.00119 -0.00102
O7 -0.00104 0.00043 -0.00008
O8 -0.00032 -0.00213 0.00233
O9 0.00098 -0.00110 -0.00090
O10 -0.00274 -0.00694 0.00353
O11 0.00120 -0.00576 -0.00347
O12 0.00349 0.00098 -0.00450
O13 -0.00241 -0.00480 -0.00127
O14 -0.00067 -0.00051 -0.00270
O15 -0.00506 -0.00355 0.00065
O16 -0.00771 -0.01343 0.00124
O17 0.00004 -0.00077 0.00008
O18 -0.00044 -0.00059 -0.00076
O19 0.00075 -0.00045 -0.00250
O20 -0.00057 0.00608 -0.00179
O21 0.00160 -0.00072 -0.00420
O22 0.00837 0.02178 0.00659
O23 0.02968 0.01416 -0.00146
O24 0.00039 -0.00193 -0.00215
O25 -0.00442 0.00248 -0.01088
O26 0.00033 -0.00004 0.00159
O27 0.00216 0.01021 0.00955
O28 0.09570 0.01870 0.00503
O29 -0.00016 0.00051 -0.00074
O30 -0.00111 -0.00060 -0.00166
O31 -0.00130 -0.00020 -0.00004
O32 -0.00265 -0.00310 -0.00185
O33 0.00325 0.00254 0.00134
O34 0.02560 0.02945 -0.00676
O35 0.02020 0.03455 -0.00810
O36 0.00025 0.00069 -0.00082
Cl1 0.00818 0.00015 -0.00320
Cl2 0.00744 -0.00221 -0.00040
Cl3 -0.01095 -0.00011 0.00283
V1 -0.01763 -0.00563 0.03508
V2 -0.00195 -0.00107 -0.00224
V3 -0.00769 -0.03421 0.02146
V4 0.00102 0.00097 0.00098
V5 -0.20902 -0.18323 -0.03947
V6 -0.00056 0.00157 0.00150
V7 -0.00068 0.00200 0.00429
V8 -0.00132 0.03159 -0.00744
V9 0.00023 -0.00038 0.00173
Sn1 0.00166 0.00021 0.00306
Sn2 0.00019 -0.00005 0.00170
Sn3 -0.00581 0.03850 -0.00739
Sn4 -0.00100 0.00008 -0.00096
Sn5 -0.00166 -0.00518 0.00283
Sn6 -0.00819 -0.00251 0.00986
Sn7 0.00263 0.00602 -0.00067
Sn8 0.00696 0.00351 0.00080
Sn9 0.02343 0.00704 -0.00104
Sn10 0.00056 -0.00111 0.00057
Sn11 0.00213 0.00372 -0.01288
Sn12 0.00092 -0.00084 -0.01905
Sn13 -0.00252 -0.00146 0.00581
Sn14 0.01283 0.00126 -0.01490
Sn15 0.03715 0.03675 0.03935

V5 moved by -0.01254 -0.00822 -0.00008
O1 0.00271 -0.00873 -0.00339
O2 -0.00050 -0.00023 -0.00111
O3 -0.00793 0.00471 0.00100
O4 0.00136 -0.00451 0.00013
O5 -0.00068 -0.00034 0.00053
O6 -0.00043 -0.00119 0.00053
O7 -0.00168 -0.00064 0.00091
O8 -0.00131 0.00220 -0.00332
O9 0.00291 -0.00007 -0.00054
O10 -0.00155 0.00529 0.00404
O11 0.00241 0.00631 -0.00355
O12 -0.00583 -0.00100 0.00461
O13 0.00492 0.00480 -0.00387
O14 0.00040 0.00051 -0.00125
O15 0.00286 0.00363 -0.00157
O16 0.00807 0.01333 0.00580
O17 0.00053 -0.00004 0.00210
O18 0.00014 -0.00076 -0.00001
O19 0.00056 0.00046 -0.00030
O20 0.00081 -0.00758 0.00359
O21 0.00230 0.00187 0.00280
O22 -0.01277 -0.01985 0.00059
O23 -0.02569 -0.01355 -0.00443
O24 -0.00010 0.00081 -0.00088
O25 0.00187 0.00010 0.01083
O26 0.00010 -0.00040 -0.00603
O27 -0.00710 -0.01010 -0.00968
O28 -0.08581 -0.01945 -0.00216
O29 0.00073 0.00028 0.00290
O30 0.00080 0.00195 0.00088
O31 -0.00143 0.00041 0.00087
O32 0.00287 0.00451 0.00365
O33 -0.00269 -0.00252 -0.00195
O34 -0.02854 -0.03121 0.00098
O35 -0.01661 -0.03516 0.00538
O36 0.00004 0.00046 -0.00222
Cl1 0.00715 -0.00016 -0.00326
Cl2 -0.01560 -0.00036 0.00346
Cl3 0.00509 0.00289 -0.00046
V1 0.02180 0.00575 -0.03416
V2 0.00015 0.00107 0.00083
V3 0.00141 0.03398 -0.01394
V4 0.00034 -0.00098 -0.00040
V5 0.20887 0.18573 0.03174
V6 -0.00296 0.00115 -0.00218
V7 -0.00350 -0.00201 0.00232
V8 0.00859 -0.03344 0.00188
V9 -0.00375 -0.00235 -0.00242
Sn1 0.00216 -0.00347 -0.00096
Sn2 -0.00164 -0.00225 -0.00012
Sn3 0.00934 -0.03863 -0.00454
Sn4 -0.00064 -0.00003 0.00184
Sn5 0.00361 0.00309 -0.00005
Sn6 0.00677 0.00482 -0.00828
Sn7 0.00148 -0.00664 -0.00078
Sn8 -0.00643 -0.00351 -0.00298
Sn9 -0.03024 -0.00540 0.01096
Sn10 0.00325 0.00437 0.00154
Sn11 -0.00076 -0.00376 0.01226
Sn12 0.00307 0.00141 0.01796
Sn13 0.00087 0.00141 -0.00491
Sn14 -0.01087 0.00083 0.01752
Sn15 -0.04329 -0.03782 -0.02868

V5 moved by -0.00532 0.00000 0.01402
O1 -0.00074 -0.00220 -0.00437
O2 0.00048 -0.00005 0.00063
O3 0.00488 -0.00536 0.00080
O4 0.00397 -0.00119 0.00817
O5 0.00128 0.00016 -0.00237
O6 -0.00142 -0.00022 -0.00260
O7 -0.00120 0.00088 -0.00213
O8 -0.00231 0.00192 -0.00308
O9 0.00331 0.00012 -0.00227
O10 -0.00162 0.00241 0.00709
O11 0.00296 -0.00156 -0.00347
O12 0.00260 -0.00274 -0.00800
O13 0.00176 0.00079 -0.00725
O14 -0.00090 0.00002 0.00065
O15 0.00458 0.00400 -0.00054
O16 0.00315 0.00285 0.01022
O17 -0.00013 -0.00027 -0.00014
O18 -0.00083 -0.00065 -0.00325
O19 0.00184 -0.00016 -0.00493
O20 -0.00577 0.00081 -0.00666
O21 0.00193 0.00000 -0.00401
O22 0.00865 -0.03027 0.06033
O23 -0.00281 0.01258 0.03369
O24 0.00103 -0.00091 -0.00332
O25 -0.00281 0.00016 0.00109
O26 0.00272 -0.00020 -0.00222
O27 0.01662 -0.00071 -0.02119
O28 -0.04048 0.00192 0.01703
O29 0.00063 -0.00014 -0.00212
O30 -0.00116 0.00072 -0.00292
O31 -0.00083 -0.00019 -0.00235
O32 -0.00399 -0.00515 -0.00453
O33 -0.00033 -0.00027 -0.00518
O34 0.00256 0.01488 0.02503
O35 -0.00143 -0.01756 0.03333
O36 0.00224 0.00349 -0.00657
Cl1 0.00553 -0.00058 -0.00072
Cl2 -0.01319 -0.00195 0.00283
Cl3 -0.00070 0.00246 0.00208
V1 -0.00009 0.02092 0.04410
V2 0.00110 0.00034 0.00179
V3 0.01475 0.00217 0.00284
V4 -0.00079 -0.00116 0.00243
V5 0.03741 0.02706 -0.19123
V6 0.00268 0.00108 0.00426
V7 -0.00284 0.00071 0.01071
V8 0.00015 -0.00118 -0.03026
V9 0.00130 -0.00197 0.00342
Sn1 -0.00094 -0.00008 0.00470
Sn2 -0.00251 -0.00141 0.00383
Sn3 -0.00121 -0.00304 -0.03605
Sn4 -0.00057 -0.00144 0.00701
Sn5 -0.00215 0.00063 -0.00488
Sn6 -0.00508 0.00545 0.01394
Sn7 0.00075 0.00158 -0.00022
Sn8 -0.00138 -0.00120 -0.00651
Sn9 -0.01837 -0.00012 0.01145
Sn10 -0.00123 0.00084 0.00852
Sn11 -0.00803 -0.00626 0.02349
Sn12 0.00380 -0.01929 0.02679
Sn13 0.00095 0.00098 0.00584
Sn14 -0.01915 0.00068 -0.00257
Sn15 0.01141 -0.00312 -0.00013

V5 moved by 0.00532 0.00000 -0.01402
O1 -0.00181 -0.00043 0.00444
O2 -0.00007 0.00050 -0.00506
O3 -0.01011 0.00535 -0.00079
O4 -0.00254 0.00174 -0.00633
O5 -0.00076 -0.00016 0.00567
O6 0.00149 0.00020 0.00218
O7 -0.00154 -0.00110 0.00301
O8 0.00071 -0.00193 0.00214
O9 0.00060 -0.00129 0.00086
O10 -0.00264 -0.00411 0.00033
O11 0.00060 0.00210 -0.00358
O12 -0.00492 0.00279 0.00820
O13 0.00073 -0.00081 0.00216
O14 0.00064 -0.00002 -0.00462
O15 -0.00683 -0.00401 -0.00041
O16 -0.00283 -0.00282 -0.00315
O17 0.00071 -0.00052 0.00237
O18 0.00055 -0.00071 0.00252
O19 -0.00056 0.00016 0.00217
O20 0.00612 -0.00224 0.00856
O21 0.00198 0.00117 0.00264
O22 -0.01393 0.03441 -0.05349
O23 0.00657 -0.01112 -0.03893
O24 -0.00074 -0.00024 0.00032
O25 0.00030 0.00246 -0.00090
O26 -0.00239 -0.00024 -0.00222
O27 -0.02234 0.00085 0.02212
O28 0.04278 -0.00238 -0.01466
O29 -0.00008 0.00093 0.00436
O30 0.00087 0.00065 0.00220
O31 -0.00192 0.00039 0.00325
O32 0.00425 0.00663 0.00635
O33 0.00088 0.00029 0.00461
O34 -0.00609 -0.01668 -0.03034
O35 0.00491 0.01567 -0.03474
O36 -0.00200 -0.00244 0.00367
Cl1 0.00987 0.00058 -0.00579
Cl2 0.00599 -0.00080 -0.00030
Cl3 -0.00508 0.00032 0.00028
V1 0.00392 -0.02144 -0.04347
V2 -0.00288 -0.00033 -0.00326
V3 -0.02079 -0.00179 0.00435
V4 0.00218 0.00120 -0.00193
V5 -0.02793 -0.02654 0.18245
V6 -0.00626 0.00165 -0.00504
V7 -0.00133 -0.00073 -0.00421
V8 0.00687 -0.00017 0.02476
V9 -0.00483 -0.00074 -0.00416
Sn1 0.00478 -0.00321 -0.00268
Sn2 0.00102 -0.00089 -0.00228
Sn3 0.00498 0.00287 0.02427
Sn4 -0.00106 0.00151 -0.00625
Sn5 0.00412 -0.00275 0.00773
Sn6 0.00364 -0.00306 -0.01239
Sn7 0.00335 -0.00219 -0.00117
Sn8 0.00196 0.00120 0.00446
Sn9 0.01181 0.00179 -0.00159
Sn10 0.00510 0.00242 -0.00659
Sn11 0.00928 0.00610 -0.02390
Sn12 0.00008 0.02045 -0.02847
Sn13 -0.00256 -0.00104 -0.00510
Sn14 0.02141 0.00144 0.00568
Sn15 -0.01823 0.00110 0.00973

V6 moved by 0.01254 -0.00822 0.00008
O1 -0.00147 -0.00280 0.00053
O2 0.03118 -0.02644 -0.00348
O3 -0.01026 0.00415 0.00066
O4 -0.00107 0.00067 0.00212
O5 -0.00327 0.00719 -0.00100
O6 -0.00196 -0.00022 -0.00206
O7 0.02268 -0.02660 -0.00957
O8 0.00331 -0.00410 0.00300
O9 0.00827 -0.00859 0.00439
O10 -0.00223 -0.00059 0.00328
O11 0.00448 0.00018 -0.00591
O12 -0.01292 0.00701 0.00339
O13 0.00050 0.00039 0.00326
O14 0.02413 -0.01381 -0.00581
O15 -0.00090 -0.00217 -0.00001
O16 0.00023 -0.00063 0.00448
O17 0.02362 -0.02091 0.00120
O18 -0.00647 -0.00707 0.00161
O19 0.02248 -0.03946 0.00509
O20 0.03615 -0.01777 0.02794
O21 0.00583 0.00743 0.00538
O22 -0.00250 -0.00252 -0.00133
O23 0.00265 -0.00043 -0.00451
O24 -0.00982 0.00039 0.00306
O25 -0.00183 0.00283 -0.00016
O26 -0.00026 0.00509 -0.00146
O27 -0.01328 0.00092 -0.00394
O28 -0.00064 -0.00008 0.00050
O29 0.00340 -0.00206 0.00094
O30 -0.00881 0.00762 -0.00254
O31 -0.00251 0.00347 0.00060
O32 -0.00135 0.00720 -0.00114
O33 0.00005 0.00167 -0.00194
O34 -0.00230 0.00351 -0.01017
O35 0.00217 0.00049 -0.00412
O36 -0.00422 -0.00491 0.00266
Cl1 0.00839 -0.00012 -0.00351
Cl2 -0.00242 -0.00157 0.00176
Cl3 -0.00336 0.00149 0.00072
V1 0.02725 -0.02613 0.01794
V2 -0.01262 -0.02500 0.00215
V3 -0.00354 -0.00050 0.00374
V4 0.01329 0.02327 -0.00621
V5 0.00454 0.00075 0.00179
V6 -0.23197 0.18998 -0.00735
V7 0.02334 -0.00659 -0.04709
V8 0.00474 -0.00285 0.00007
V9 -0.01626 -0.02734 0.00318
Sn1 0.05746 -0.03534 0.01138
Sn2 -0.00970 0.00032 0.01999
Sn3 0.00127 0.00228 -0.00364
Sn4 -0.00402 0.01249 0.00043
Sn5 0.00563 -0.00122 -0.02032
Sn6 -0.00543 0.00188 -0.00029
Sn7 0.00815 -0.00269 -0.00487
Sn8 -0.00111 0.00133 -0.00221
Sn9 -0.00396 0.00299 0.00241
Sn10 0.01626 -0.00089 -0.00010
Sn11 0.00035 -0.00119 0.00250
Sn12 0.01440 0.02417 0.00684
Sn13 0.00329 -0.00658 0.00128
Sn14 0.00544 0.00048 0.00171
Sn15 -0.00248 -0.00243 0.00278

V6 moved by -0.01254 0.00822 -0.00008
O1 -0.00107 0.00018 -0.00052
O2 -0.03394 0.03084 0.00126
O3 0.00506 -0.00430 -0.00068
O4 0.00260 -0.00015 -0.00028
O5 0.00379 -0.00716 0.00432
O6 0.00202 0.00014 0.00158
O7 -0.02597 0.02667 0.01099
O8 -0.00496 0.00432 -0.00386
O9 -0.00437 0.00740 -0.00580
O10 -0.00205 -0.00112 0.00425
O11 -0.00092 0.00034 -0.00110
O12 0.01049 -0.00695 -0.00333
O13 0.00201 -0.00040 -0.00843
O14 -0.02467 0.01416 0.00210
O15 -0.00146 0.00219 -0.00090
O16 0.00008 0.00063 0.00262
O17 -0.02541 0.02050 -0.00082
O18 0.00614 0.00570 -0.00228
O19 -0.01953 0.03587 -0.00982
O20 -0.03426 0.01643 -0.02349
O21 -0.00199 -0.00621 -0.00678
O22 -0.00178 0.00423 0.00889
O23 0.00092 -0.00009 -0.00250
O24 0.01034 -0.00167 -0.00616
O25 -0.00071 -0.00021 0.00016
O26 0.00082 -0.00567 -0.00316
O27 0.00811 -0.00089 0.00393
O28 0.00216 -0.00044 0.00135
O29 -0.00292 0.00296 0.00130
O30 0.00854 -0.00625 0.00184
O31 0.00001 -0.00275 0.00010
O32 0.00163 -0.00572 0.00291
O33 0.00049 -0.00162 0.00124
O34 -0.00047 -0.00350 0.00578
O35 0.00125 -0.00049 0.00081
O36 0.00441 0.00580 -0.00561
Cl1 0.00700 0.00012 -0.00300
Cl2 -0.00349 -0.00119 0.00063
Cl3 -0.00254 0.00127 0.00168
V1 -0.02309 0.02609 -0.01658
V2 0.01104 0.02444 -0.00358
V3 -0.00263 0.00051 0.00374
V4 -0.01186 -0.02333 0.00679
V5 0.00250 0.00079 -0.00736
V6 0.23183 -0.18892 0.00555
V7 -0.02717 0.00644 0.05285
V8 0.00229 0.00132 -0.00564
V9 0.01263 0.02438 -0.00397
Sn1 -0.05462 0.03270 -0.00969
Sn2 0.00824 -0.00259 -0.01847
Sn3 0.00254 -0.00228 -0.00806
Sn4 0.00213 -0.01228 0.00055
Sn5 -0.00376 -0.00085 0.02330
Sn6 0.00398 0.00040 0.00180
Sn7 -0.00409 0.00205 0.00350
Sn8 0.00181 -0.00137 -0.00013
Sn9 -0.00274 -0.00134 0.00748
Sn10 -0.01241 0.00427 0.00219
Sn11 0.00099 0.00119 -0.00311
Sn12 -0.01022 -0.02349 -0.00833
Sn13 -0.00498 0.00648 -0.00035
Sn14 -0.00356 0.00165 0.00118
Sn15 -0.00422 0.00078 0.00712

V6 moved by 0.01254 0.00822 0.00008
O1 -0.00181 -0.00110 0.00122
O2 0.02689 0.02188 -0.00320
O3 -0.00525 0.00581 -0.00104
O4 0.00026 0.00108 0.00077
O5 0.00573 -0.00083 0.00380
O6 -0.01295 -0.00617 -0.00393
O7 0.05233 0.05702 -0.03415
O8 -0.00479 -0.01205 -0.00667
O9 0.00716 0.00802 0.00392
O10 -0.00234 -0.00062 0.00257
O11 0.00406 0.00085 -0.00600
O12 -0.00460 0.00311 0.00215
O13 0.00176 0.00061 -0.00358
O14 0.02906 0.02898 -0.00621
O15 -0.00816 -0.00127 0.00079
O16 -0.00160 -0.00027 0.00517
O17 0.02528 0.01464 0.00828
O18 -0.00505 0.00368 0.00312
O19 0.02109 0.01071 -0.00464
O20 0.03069 0.01600 0.02811
O21 0.00361 0.00032 0.00157
O22 -0.00298 -0.00141 -0.00079
O23 0.00230 -0.00087 -0.00518
O24 -0.01019 0.00346 0.00399
O25 -0.00224 0.00044 0.00009
O26 -0.00122 -0.00282 -0.00084
O27 -0.01071 0.00022 -0.00311
O28 -0.00051 -0.00097 0.00074
O29 -0.00097 -0.00755 -0.00357
O30 -0.00412 0.00294 -0.00192
O31 -0.00608 -0.02128 0.00352
O32 0.00603 0.00150 0.00368
O33 0.00210 -0.00544 0.00756
O34 -0.00126 0.00286 -0.00982
O35 0.00261 0.00046 -0.00276
O36 -0.01379 -0.00697 0.00021
Cl1 0.00769 -0.00017 -0.00413
Cl2 -0.00217 -0.00124 0.00175
Cl3 -0.00245 0.00132 0.00147
V1 0.01603 -0.02582 0.01147
V2 -0.02173 0.05487 0.01085
V3 -0.00215 0.00030 0.00171
V4 0.04836 0.02343 0.01541
V5 0.00429 0.00162 0.00135
V6 -0.23852 -0.19701 -0.00360
V7 -0.00427 -0.00878 0.00229
V8 0.00321 -0.00328 0.00021
V9 -0.02291 0.03465 0.00872
Sn1 0.01867 -0.03449 -0.00615
Sn2 -0.00915 -0.00115 0.01834
Sn3 0.00326 0.00162 -0.00310
Sn4 0.02289 0.00461 -0.03732
Sn5 0.00126 -0.00182 0.00287
Sn6 -0.00289 0.00233 0.00316
Sn7 0.00955 0.00213 -0.00286
Sn8 0.00592 0.00072 -0.03115
Sn9 -0.00381 -0.00106 0.00311
Sn10 0.01611 0.00579 0.00123
Sn11 -0.00402 -0.00084 -0.00278
Sn12 0.02864 0.01970 0.02052
Sn13 0.00577 0.00462 -0.00249
Sn14 0.00486 0.00239 0.00122
Sn15 -0.00276 0.00061 0.00406

V6 moved by -0.01254 -0.00822 -0.00008
O1 -0.00073 -0.00150 -0.00122
O2 -0.02653 -0.02151 -0.00129
O3 0.00005 -0.00601 0.00103
O4 0.00127 -0.00052 0.00103
O5 -0.00503 0.00086 -0.00064
O6 0.01312 0.00614 0.00354
O7 -0.05231 -0.05071 0.03154
O8 0.00317 0.01201 0.00575
O9 -0.00330 -0.00904 -0.00539
O10 -0.00193 -0.00109 0.00504
O11 -0.00045 -0.00037 -0.00098
O12 0.00232 -0.00309 -0.00209
O13 0.00074 -0.00063 -0.00165
O14 -0.03229 -0.03339 0.00430
O15 0.00580 0.00128 -0.00172
O16 0.00195 0.00027 0.00186
O17 -0.02639 -0.01546 -0.00803
O18 0.00481 -0.00489 -0.00382
O19 -0.01980 -0.01079 0.00171
O20 -0.02870 -0.01798 -0.02408
O21 0.00022 0.00077 -0.00304
O22 -0.00129 0.00313 0.00840
O23 0.00131 0.00038 -0.00180
O24 0.01057 -0.00477 -0.00706
O25 -0.00031 0.00215 -0.00010
O26 0.00169 0.00249 -0.00371
O27 0.00561 -0.00007 0.00313
O28 0.00205 0.00041 0.00106
O29 0.00149 0.00848 0.00591
O30 0.00392 -0.00168 0.00118
O31 0.00339 0.02148 -0.00272
O32 -0.00588 -0.00018 -0.00190
O33 -0.00153 0.00545 -0.00815
O34 -0.00156 -0.00290 0.00543
O35 0.00072 -0.00046 -0.00058
O36 0.01397 0.00813 -0.00328
Cl1 0.00773 0.00017 -0.00239
Cl2 -0.00377 -0.00153 0.00064
Cl3 -0.00349 0.00145 0.00091
V1 -0.01205 0.02615 -0.01050
V2 0.01944 -0.05478 -0.01227
V3 -0.00397 -0.00030 0.00575
V4 -0.04786 -0.02372 -0.01516
V5 0.00275 -0.00006 -0.00695
V6 0.23577 0.19812 0.00395
V7 -0.00023 0.00884 0.00478
V8 0.00384 0.00173 -0.00581
V9 0.01965 -0.03761 -0.00939
Sn1 -0.01478 0.03162 0.00839
Sn2 0.00774 -0.00116 -0.01684
Sn3 0.00053 -0.00161 -0.00854
Sn4 -0.02426 -0.00455 0.03764
Sn5 0.00066 -0.00031 -0.00026
Sn6 0.00149 -0.00004 -0.00168
Sn7 -0.00543 -0.00256 0.00147
Sn8 -0.00535 -0.00074 0.02948
Sn9 -0.00292 0.00271 0.00681
Sn10 -0.01225 -0.00276 0.00092
Sn11 0.00529 0.00085 0.00218
Sn12 -0.02429 -0.01919 -0.02160
Sn13 -0.00739 -0.00455 0.00334
Sn14 -0.00300 -0.00028 0.00159
Sn15 -0.00397 -0.00225 0.00586

V6 moved by -0.00532 0.00000 0.01402
O1 0.00018 0.00033 -0.00377
O2 -0.02087 0.01148 0.03373
O3 -0.00471 0.00320 -0.00098
O4 0.00028 0.00015 -0.00134
O5 -0.00274 0.00297 0.00460
O6 0.00471 0.00176 0.00134
O7 -0.04503 -0.02254 0.05121
O8 0.00028 0.00011 0.00492
O9 -0.00056 -0.00010 -0.01538
O10 -0.00174 -0.00046 0.00281
O11 0.00050 0.00044 -0.00621
O12 -0.00109 -0.00009 0.00695
O13 0.00340 -0.00161 -0.00882
O14 -0.02046 -0.00846 0.02531
O15 0.00039 -0.00068 -0.00055
O16 0.00016 -0.00004 0.00079
O17 -0.00390 0.00138 0.02655
O18 0.00801 -0.00005 -0.00072
O19 -0.01140 0.02015 0.01755
O20 0.01647 0.00421 0.04846
O21 -0.00364 -0.00328 -0.00680
O22 -0.00218 -0.00099 0.00039
O23 0.00024 -0.00054 -0.00482
O24 0.00017 0.00134 0.00587
O25 -0.00077 0.00062 -0.00255
O26 0.00019 -0.00229 -0.00239
O27 -0.01069 0.00094 -0.00327
O28 -0.00057 -0.00010 -0.00059
O29 0.00004 -0.00005 0.00309
O30 0.00295 -0.00182 -0.00118
O31 0.00155 0.01302 0.00020
O32 -0.00025 0.00505 0.00399
O33 -0.00272 0.00274 -0.00583
O34 -0.00090 0.00198 -0.00778
O35 -0.00002 0.00022 -0.00282
O36 0.00229 0.00137 0.00515
Cl1 0.00824 -0.00016 -0.00408
Cl2 -0.00204 -0.00144 -0.00018
Cl3 -0.00213 0.00149 0.00006
V1 0.01515 -0.01858 0.00448
V2 0.01336 -0.02210 -0.02265
V3 -0.00219 -0.00040 0.00775
V4 -0.00988 0.00423 -0.02049
V5 0.00467 0.00136 0.00059
V6 0.09276 0.00474 -0.23875
V7 -0.02824 0.01349 0.04087
V8 0.00361 -0.00284 -0.00015
V9 0.01299 -0.00811 -0.02143
Sn1 -0.00518 -0.00500 -0.02424
Sn2 0.01092 -0.00025 0.01922
Sn3 0.00193 0.00162 -0.00330
Sn4 -0.02226 -0.01436 0.02699
Sn5 -0.00346 0.00528 0.01689
Sn6 0.00432 0.00170 0.00469
Sn7 0.00090 -0.00198 -0.00364
Sn8 -0.00883 -0.00785 0.02272
Sn9 -0.00503 0.00024 0.01257
Sn10 -0.00365 0.00027 -0.00953
Sn11 0.00446 -0.00079 0.00283
Sn12 0.01329 0.01558 0.00130
Sn13 -0.00203 0.00206 0.00632
Sn14 0.00348 0.00114 0.00431
Sn15 -0.00271 0.00028 0.00981

V6 moved by 0.00532 0.00000 -0.01402
O1 -0.00275 -0.00299 0.00377
O2 0.01993 -0.00912 -0.03730
O3 -0.00050 -0.00330 0.00103
O4 0.00128 0.00041 0.00315
O5 0.00335 -0.00290 -0.00137
O6 -0.00466 -0.00174 -0.00188
O7 0.04393 0.02582 -0.05168
O8 -0.00190 -0.00003 -0.00578
O9 0.00433 -0.00095 0.01422
O10 -0.00255 -0.00127 0.00482
O11 0.00312 0.00007 -0.00077
O12 -0.00127 0.00014 -0.00682
O13 -0.00092 0.00163 0.00361
O14 0.01883 0.00646 -0.02874
O15 -0.00272 0.00069 -0.00032
O16 0.00017 0.00005 0.00629
O17 0.00380 -0.00214 -0.02462
O18 -0.00836 -0.00124 -0.00002
O19 0.01404 -0.02254 -0.02147
O20 -0.01475 -0.00539 -0.04552
O21 0.00745 0.00443 0.00533
O22 -0.00212 0.00272 0.00725
O23 0.00337 0.00003 -0.00220
O24 0.00007 -0.00236 -0.00880
O25 -0.00177 0.00199 0.00250
O26 0.00032 0.00182 -0.00215
O27 0.00553 -0.00086 0.00329
O28 0.00211 -0.00048 0.00240
O29 0.00057 0.00078 -0.00093
O30 -0.00324 0.00320 0.00041
O31 -0.00415 -0.01258 0.00053
O32 0.00051 -0.00362 -0.00213
O33 0.00328 -0.00276 0.00517
O34 -0.00191 -0.00196 0.00336
O35 0.00340 -0.00022 -0.00047
O36 -0.00198 -0.00019 -0.00820
Cl1 0.00717 0.00016 -0.00242
Cl2 -0.00390 -0.00132 0.00255
Cl3 -0.00380 0.00128 0.00233
V1 -0.01098 0.01846 -0.00349
V2 -0.01539 0.02141 0.02118
V3 -0.00393 0.00043 -0.00026
V4 0.01145 -0.00417 0.02104
V5 0.00237 0.00020 -0.00619
V6 -0.09807 -0.00330 0.23829
V7 0.02442 -0.01389 -0.03440
V8 0.00341 0.00130 -0.00547
V9 -0.01652 0.00550 0.02073
Sn1 0.00915 0.00163 0.02628
Sn2 -0.01264 -0.00203 -0.01775
Sn3 0.00187 -0.00163 -0.00840
Sn4 0.02104 0.01487 -0.02631
Sn5 0.00525 -0.00722 -0.01400
Sn6 -0.00577 0.00058 -0.00306
Sn7 0.00326 0.00141 0.00206
Sn8 0.00930 0.00761 -0.02465
Sn9 -0.00165 0.00141 -0.00273
Sn10 0.00753 0.00297 0.01162
Sn11 -0.00316 0.00079 -0.00340
Sn12 -0.00907 -0.01496 -0.00279
Sn13 0.00042 -0.00211 -0.00530
Sn14 -0.00158 0.00099 -0.00150
Sn15 -0.00401 -0.00195 0.00010

V7 moved by 0.01254 -0.00822 0.00008
O1 0.00737 0.00283 -0.00596
O2 -0.00431 0.00268 -0.00134
O3 -0.00318 -0.00029 -0.00126
O4 0.00053 0.00094 0.00094
O5 -0.00791 -0.00488 -0.00118
O6 -0.00015 0.00776 -0.00074
O7 -0.00128 0.01330 0.00872
O8 -0.00021 0.00179 -0.00061
O9 0.03681 -0.03401 0.00808
O10 -0.00197 -0.00096 0.00307
O11 0.00003 -0.00153 -0.01250
O12 0.00310 -0.00675 -0.01125
O13 0.01884 -0.01332 0.01078
O14 -0.00578 -0.00068 0.00126
O15 -0.00248 0.00074 -0.00105
O16 0.00433 -0.00043 0.01200
O17 -0.01800 0.00739 0.00363
O18 0.04497 -0.01736 0.01331
O19 0.07838 -0.01333 -0.09334
O20 0.00360 -0.00005 0.00549
O21 0.04555 -0.02135 0.00737
O22 -0.00165 0.00091 0.00535
O23 0.00477 -0.00039 -0.00303
O24 -0.00205 0.00886 -0.01091
O25 0.00301 0.00887 0.00751
O26 -0.00191 -0.00399 -0.00271
O27 -0.00299 -0.00073 -0.00115
O28 0.00110 0.00046 0.00266
O29 -0.00329 -0.00260 0.00008
O30 0.05459 -0.04220 0.00578
O31 0.00931 0.00259 -0.00619
O32 0.00348 -0.00087 0.00392
O33 -0.00069 0.00599 -0.00179
O34 -0.00128 0.00018 -0.00182
O35 0.00085 0.00078 -0.00049
O36 0.00063 0.00116 -0.00310
Cl1 0.00713 -0.00032 -0.00395
Cl2 -0.00489 -0.00198 0.00285
Cl3 -0.00579 0.00171 0.00214
V1 -0.00486 0.00096 0.00360
V2 0.00334 -0.01008 0.00098
V3 -0.00364 -0.00643 0.00369
V4 0.00995 -0.00427 0.00169
V5 0.00394 0.00025 -0.00371
V6 0.01492 -0.01800 -0.02540
V7 -0.29792 0.21144 0.05090
V8 0.00486 -0.00283 -0.00252
V9 0.00484 0.02047 -0.01324
Sn1 0.04531 -0.00946 0.04257
Sn2 0.04802 -0.00855 0.01332
Sn3 -0.00148 0.00346 -0.00468
Sn4 -0.04164 -0.04808 -0.01135
Sn5 0.00223 -0.00094 0.00116
Sn6 0.00290 0.00773 0.00593
Sn7 -0.00193 0.00083 0.00348
Sn8 0.00283 0.00001 -0.00453
Sn9 -0.02006 0.01672 0.01786
Sn10 0.00944 0.01335 0.00596
Sn11 0.01067 0.00153 -0.00365
Sn12 -0.00059 -0.00143 -0.00170
Sn13 -0.04186 -0.05709 -0.01213
Sn14 0.00227 0.00091 0.00126
Sn15 -0.01008 -0.01143 -0.01000

V7 moved by -0.01254 0.00822 -0.00008
O1 -0.00997 -0.00547 0.00602
O2 0.00464 -0.00222 -0.00302
O3 -0.00202 0.00021 0.00129
O4 0.00107 -0.00042 0.00097
O5 0.00835 0.00482 0.00438
O6 0.00020 -0.00770 0.00026
O7 -0.00153 -0.01348 -0.00790
O8 -0.00137 -0.00178 -0.00031
O9 -0.03747 0.03940 -0.01257
O10 -0.00233 -0.00086 0.00445
O11 0.00355 0.00207 0.00548
O12 -0.00533 0.00664 0.01127
O13 -0.01619 0.01318 -0.01525
O14 0.00546 0.00072 -0.00520
O15 0.00018 -0.00073 0.00015
O16 -0.00398 0.00044 -0.00491
O17 0.01861 -0.00816 -0.00147
O18 -0.04560 0.01586 -0.01397
O19 -0.07754 0.01189 0.09451
O20 -0.00330 -0.00141 -0.00361
O21 -0.04130 0.02265 -0.00856
O22 -0.00265 0.00091 0.00215
O23 -0.00121 -0.00014 -0.00409
O24 0.00231 -0.00993 0.00784
O25 -0.00547 -0.00623 -0.00740
O26 0.00226 0.00346 -0.00166
O27 -0.00221 0.00080 0.00118
O28 0.00051 -0.00098 -0.00075
O29 0.00383 0.00340 0.00211
O30 -0.04899 0.03666 -0.00444
O31 -0.01195 -0.00243 0.00704
O32 -0.00316 0.00228 -0.00200
O33 0.00122 -0.00599 0.00118
O34 -0.00153 -0.00018 -0.00235
O35 0.00267 -0.00079 -0.00269
O36 -0.00036 0.00006 0.00018
Cl1 0.00825 0.00032 -0.00254
Cl2 -0.00103 -0.00077 -0.00046
Cl3 -0.00013 0.00104 0.00026
V1 0.00886 -0.00097 -0.00275
V2 -0.00503 0.01006 -0.00240
V3 -0.00256 0.00641 0.00370
V4 -0.00854 0.00414 -0.00113
V5 0.00305 0.00122 -0.00197
V6 -0.01841 0.02076 0.02471
V7 0.29255 -0.20937 -0.04852
V8 0.00214 0.00138 -0.00317
V9 -0.00811 -0.02303 0.01234
Sn1 -0.04084 0.00600 -0.03977
Sn2 -0.05004 0.00644 -0.01202
Sn3 0.00528 -0.00349 -0.00710
Sn4 0.04052 0.04859 0.01229
Sn5 -0.00032 -0.00118 0.00162
Sn6 -0.00423 -0.00555 -0.00424
Sn7 0.00598 -0.00139 -0.00490
Sn8 -0.00222 -0.00001 0.00240
Sn9 0.01348 -0.01504 -0.00810
Sn10 -0.00579 -0.00987 -0.00397
Sn11 -0.00929 -0.00146 0.00298
Sn12 0.00469 0.00200 0.00024
Sn13 0.03944 0.05626 0.01281
Sn14 -0.00036 0.00120 0.00151
Sn15 0.00324 0.00978 0.01992

V7 moved by -0.00532 0.00000 0.01402
O1 -0.00228 0.00945 0.00501
O2 0.00514 -0.00568 -0.01163
O3 -0.00633 0.00182 -0.00504
O4 -0.00002 0.00173 -0.00244
O5 0.00051 0.00000 0.00632
O6 0.00245 0.00000 0.00608
O7 -0.00464 -0.01083 0.00790
O8 -0.00249 0.00000 -0.00446
O9 -0.00067 -0.01358 0.03272
O10 -0.00209 0.00056 -0.00365
O11 -0.00707 0.00485 -0.00379
O12 -0.00777 0.00000 -0.00632
O13 -0.01466 0.00000 0.00142
O14 0.01307 0.00000 -0.01830
O15 -0.00225 0.00000 -0.00584
O16 -0.00853 0.00000 -0.01899
O17 0.00876 -0.00589 0.00744
O18 -0.00908 -0.00993 0.02551
O19 -0.12801 0.00000 0.23769
O20 -0.00566 -0.00479 -0.01252
O21 -0.00067 0.01358 0.03272
O22 -0.00209 -0.00056 -0.00365
O23 -0.00707 -0.00485 -0.00379
O24 0.00029 -0.00052 -0.00168
O25 -0.00228 -0.00945 0.00501
O26 0.00514 0.00568 -0.01163
O27 -0.00633 -0.00182 -0.00504
O28 -0.00002 -0.00173 -0.00244
O29 0.00876 0.00589 0.00744
O30 -0.00908 0.00993 0.02551
O31 -0.00464 0.01083 0.00790
O32 -0.00566 0.00479 -0.01252
O33 0.00098 0.00000 0.00597
O34 0.00052 0.00000 -0.01525
O35 -0.00006 0.00000 -0.00065
O36 0.00029 0.00052 -0.00168
Cl1 0.00803 0.00000 -0.00395
Cl2 0.00511 -0.00012 -0.00351
Cl3 0.00511 0.00012 -0.00351
V1 0.00719 0.00000 0.02599
V2 -0.00414 0.00000 0.00228
V3 0.00033 0.00000 0.00643
V4 -0.00840 0.00000 -0.00203
V5 0.00123 0.00498 0.00407
V6 -0.03574 0.05195 0.03452
V7 0.18983 0.00000 -0.41301
V8 0.00123 -0.00498 0.00407
V9 -0.03574 -0.05195 0.03452
Sn1 0.00631 -0.00505 -0.00199
Sn2 0.00452 0.00108 -0.01271
Sn3 0.01139 0.00000 0.00276
Sn4 0.00399 -0.00145 -0.02735
Sn5 0.00210 -0.00163 0.01183
Sn6 0.00452 -0.00108 -0.01271
Sn7 0.00595 -0.00515 0.01002
Sn8 -0.00309 0.00000 0.01631
Sn9 0.00601 -0.04426 0.03986
Sn10 0.00631 0.00505 -0.00199
Sn11 -0.00658 0.00000 -0.00754
Sn12 0.00595 0.00515 0.01002
Sn13 0.00399 0.00145 -0.02735
Sn14 0.00210 0.00163 0.01183
Sn15 0.00601 0.04426 0.03986

V7 moved by 0.00532 0.00000 -0.01402
O1 -0.00023 -0.01215 -0.00515
O2 -0.00466 0.00603 0.00715
O3 0.00107 -0.00185 0.00503
O4 0.00151 -0.00124 0.00435
O5 0.00012 0.00000 -0.00299
O6 -0.00241 0.00000 -0.00657
O7 0.00186 0.01065 -0.00691
O8 0.00088 0.00000 0.00359
O9 0.00435 0.01192 -0.03357
O10 -0.00217 -0.00228 0.01116
O11 0.01070 -0.00439 -0.00324
O12 0.00514 0.00000 0.00644
O13 0.01933 0.00000 -0.01214
O14 -0.01328 0.00000 0.01430
O15 -0.00009 0.00000 0.00498
O16 0.00885 0.00000 0.02618
O17 -0.00809 0.00503 -0.00517
O18 0.00837 0.00837 -0.02578
O19 0.11323 0.00000 -0.21469
O20 0.00586 0.00330 0.01422
O21 0.00435 -0.01192 -0.03357
O22 -0.00217 0.00228 0.01116
O23 0.01070 0.00439 -0.00324
O24 -0.00001 -0.00066 -0.00119
O25 -0.00023 0.01215 -0.00515
O26 -0.00466 -0.00603 0.00715
O27 0.00107 0.00185 0.00503
O28 0.00151 0.00124 0.00435
O29 -0.00809 -0.00503 -0.00517
O30 0.00837 -0.00837 -0.02578
O31 0.00186 -0.01065 -0.00691
O32 0.00586 -0.00330 0.01422
O33 -0.00048 0.00000 -0.00665
O34 -0.00330 0.00000 0.01093
O35 0.00352 0.00000 -0.00267
O36 -0.00001 0.00066 -0.00119
Cl1 0.00736 0.00000 -0.00257
Cl2 -0.01104 -0.00265 0.00594
Cl3 -0.01104 0.00265 0.00594
V1 -0.00300 0.00000 -0.02484
V2 0.00236 0.00000 -0.00381
V3 -0.00652 0.00000 0.00100
V4 0.00963 0.00000 0.00254
V5 0.00584 -0.00347 -0.00964
V6 0.03183 -0.04883 -0.03510
V7 -0.17798 0.00000 0.39827
V8 0.00584 0.00347 -0.00964
V9 0.03183 0.04883 -0.03510
Sn1 -0.00274 0.00173 0.00361
Sn2 -0.00577 -0.00335 0.01443
Sn3 -0.00771 0.00000 -0.01455
Sn4 -0.00553 0.00090 0.02837
Sn5 -0.00016 -0.00049 -0.00901
Sn6 -0.00577 0.00335 0.01443
Sn7 -0.00175 0.00449 -0.01154
Sn8 0.00370 0.00000 -0.01843
Sn9 -0.01287 0.04677 -0.03066
Sn10 -0.00274 -0.00173 0.00361
Sn11 0.00793 0.00000 0.00704
Sn12 -0.00175 -0.00449 -0.01154
Sn13 -0.00553 -0.00090 0.02837
Sn14 -0.00016 0.00049 -0.00901
Sn15 -0.01287 -0.04677 -0.03066

Sn1 moved by 0.01254 -0.00822 0.00008
O1 -0.00154 -0.00059 -0.00063
O2 0.04914 -0.01340 0.02502
O3 0.00541 -0.00752 0.00675
O4 0.00326 -0.00060 -0.00018
O5 0.02664 -0.00837 -0.00207
O6 0.00536 -0.00410 0.00327
O7 -0.01401 -0.00099 0.00516
O8 -0.00379 -0.00098 -0.00253
O9 -0.00704 0.00528 -0.00047
O10 -0.00265 -0.00271 0.00470
O11 -0.00114 0.00022 -0.00021
O12 0.05115 -0.07506 -0.02878
O13 0.00014 0.00284 -0.00731
O14 -0.00351 0.00958 -0.00755
O15 -0.00013 0.00108 -0.00019
O16 0.00008 0.00049 0.00207
O17 0.05705 -0.05489 -0.02497
O18 -0.00323 0.00813 -0.00587
O19 -0.01258 0.00745 0.00326
O20 -0.01327 0.00727 -0.00405
O21 -0.00782 0.00077 -0.00500
O22 -0.00310 0.00268 0.00349
O23 0.00029 0.00052 -0.00312
O24 0.01451 -0.02466 -0.00441
O25 -0.00227 -0.00234 -0.00564
O26 0.00682 -0.00171 -0.00174
O27 0.00082 0.00748 0.00846
O28 0.00167 -0.00018 0.00100
O29 -0.00260 0.00692 0.00175
O30 0.04593 -0.01135 0.05005
O31 -0.00566 -0.00521 0.00381
O32 -0.00626 -0.00502 0.00488
O33 0.00014 -0.00210 0.00060
O34 -0.00361 0.00053 0.00992
O35 0.00132 -0.00052 0.00051
O36 -0.00178 0.00740 -0.00102
Cl1 0.00772 0.00006 -0.00299
Cl2 -0.00349 -0.00118 0.00041
Cl3 -0.00248 0.00133 0.00157
V1 0.02877 -0.00681 -0.05132
V2 0.01527 0.02727 -0.00512
V3 -0.00241 0.00215 0.00491
V4 -0.02122 -0.03479 0.00828
V5 0.00380 -0.00185 -0.00616
V6 0.05707 -0.02944 0.01732
V7 0.02959 -0.02533 0.02112
V8 0.00238 0.00228 -0.00649
V9 0.01298 -0.00465 -0.00058
Sn1 -0.29731 0.25357 -0.02755
Sn2 0.00615 -0.00246 -0.02930
Sn3 0.00240 -0.00076 -0.00738
Sn4 0.00820 -0.00448 -0.00432
Sn5 -0.00929 0.00051 0.02234
Sn6 0.00406 0.00000 0.00048
Sn7 0.00079 0.01271 -0.00361
Sn8 -0.00061 -0.00182 0.00280
Sn9 -0.00194 -0.00059 0.00699
Sn10 -0.02758 -0.05252 0.01408
Sn11 0.00007 0.00115 -0.00041
Sn12 0.00827 -0.00574 -0.00115
Sn13 0.01227 0.02528 0.00958
Sn14 -0.00459 0.00143 -0.00186
Sn15 -0.00260 -0.00164 0.00943

Sn1 moved by -0.01254 0.00822 -0.00008
O1 -0.00101 -0.00204 0.00065
O2 -0.04574 0.01421 -0.02656
O3 -0.01062 0.00751 -0.00672
O4 -0.00170 0.00115 0.00201
O5 -0.02669 0.00772 0.00572
O6 -0.00532 0.00409 -0.00377
O7 0.01126 0.00051 -0.00442
O8 0.00215 0.00090 0.00165
O9 0.01095 -0.00643 -0.00093
O10 -0.00163 0.00098 0.00291
O11 0.00473 0.00029 -0.00675
O12 -0.05730 0.08228 0.03380
O13 0.00233 -0.00283 0.00217
O14 0.00323 -0.00946 0.00351
O15 -0.00219 -0.00113 -0.00067
O16 0.00025 -0.00049 0.00503
O17 -0.05222 0.04766 0.02351
O18 0.00292 -0.00958 0.00516
O19 0.01390 -0.00744 -0.00587
O20 0.01339 -0.00864 0.00578
O21 0.01168 0.00042 0.00358
O22 -0.00119 -0.00095 0.00410
O23 0.00332 -0.00103 -0.00389
O24 -0.01364 0.02487 0.00078
O25 -0.00028 0.00495 0.00562
O26 -0.00641 0.00137 -0.00267
O27 -0.00600 -0.00735 -0.00844
O28 -0.00011 -0.00037 0.00084
O29 0.00322 -0.00616 0.00042
O30 -0.04837 0.01249 -0.05429
O31 0.00290 0.00532 -0.00293
O32 0.00649 0.00644 -0.00318
O33 0.00044 0.00209 -0.00118
O34 0.00078 -0.00051 -0.01427
O35 0.00209 0.00051 -0.00382
O36 0.00210 -0.00620 -0.00205
Cl1 0.00769 -0.00005 -0.00352
Cl2 -0.00245 -0.00158 0.00199
Cl3 -0.00346 0.00144 0.00082
V1 -0.02463 0.00691 0.05238
V2 -0.01739 -0.02684 0.00378
V3 -0.00373 -0.00214 0.00253
V4 0.02235 0.03455 -0.00776
V5 0.00322 0.00338 0.00054
V6 -0.05946 0.03157 -0.01769
V7 -0.03384 0.02524 -0.01501
V8 0.00464 -0.00381 0.00087
V9 -0.01663 0.00190 -0.00010
Sn1 0.29884 -0.25829 0.02930
Sn2 -0.00760 0.00011 0.03067
Sn3 0.00140 0.00075 -0.00433
Sn4 -0.00979 0.00460 0.00514
Sn5 0.01114 -0.00263 -0.01953
Sn6 -0.00554 0.00229 0.00110
Sn7 0.00354 -0.01329 0.00200
Sn8 0.00119 0.00183 -0.00484
Sn9 -0.00476 0.00226 0.00287
Sn10 0.03191 0.05619 -0.01199
Sn11 0.00118 -0.00115 -0.00007
Sn12 -0.00413 0.00634 -0.00029
Sn13 -0.01379 -0.02538 -0.00874
Sn14 0.00648 0.00069 0.00464
Sn15 -0.00411 -0.00004 0.00045

Sn1 moved by 0.01254 0.00822 0.00008
O1 -0.00135 -0.00133 -0.00126
O2 0.05013 0.01153 0.02437
O3 0.00451 0.00844 0.00717
O4 0.00246 0.00033 -0.00056
O5 0.06176 0.06767 -0.03217
O6 -0.00472 -0.01250 -0.00682
O7 -0.01330 0.00668 0.00458
O8 -0.01444 -0.00584 -0.00548
O9 -0.00019 0.00588 -0.00210
O10 -0.00281 -0.00068 0.00564
O11 0.00120 0.00083 -0.00340
O12 0.01766 0.01452 -0.00729
O13 0.00105 0.00289 -0.00709
O14 0.00562 0.00117 0.00029
O15 0.00154 -0.00724 0.00756
O16 0.00023 0.00003 0.00326
O17 0.02578 0.01497 -0.00395
O18 0.00761 -0.00105 0.00280
O19 -0.00611 0.00570 0.00389
O20 -0.00329 0.00160 -0.00055
O21 -0.00572 0.00051 -0.00398
O22 -0.00292 -0.00010 0.00448
O23 0.00042 -0.00060 -0.00332
O24 0.08401 0.09965 -0.05489
O25 -0.00279 -0.00125 -0.00592
O26 -0.00126 -0.01081 -0.01059
O27 -0.00037 -0.00023 0.00235
O28 0.00068 -0.00071 -0.00034
O29 -0.00257 -0.00603 0.00125
O30 0.03986 0.01670 0.04253
O31 -0.01528 -0.00840 0.00181
O32 -0.00573 0.00630 0.00516
O33 -0.00473 -0.00147 0.00074
O34 -0.00162 0.00130 -0.00199
O35 -0.00172 -0.00004 0.00197
O36 -0.00559 -0.01414 0.00215
Cl1 0.00721 -0.00013 -0.00386
Cl2 -0.00241 -0.00136 0.00115
Cl3 -0.00205 0.00155 0.00151
V1 0.00118 -0.01099 -0.00009
V2 0.06131 0.02858 0.01793
V3 -0.00081 0.00175 0.00556
V4 -0.02518 0.05243 0.01275
V5 0.00380 0.00192 -0.00429
V6 0.01255 -0.02835 -0.00337
V7 0.01707 -0.02919 0.01256
V8 0.00294 -0.00243 -0.00530
V9 0.01193 0.00231 0.00058
Sn1 -0.32921 -0.30551 -0.01039
Sn2 -0.00136 -0.00271 0.00257
Sn3 0.00317 0.00053 -0.00762
Sn4 0.00770 0.00439 -0.00254
Sn5 -0.00872 -0.00192 0.02185
Sn6 0.00357 0.00298 -0.00020
Sn7 0.02564 0.00803 -0.03958
Sn8 -0.00445 -0.00084 -0.00545
Sn9 -0.00392 -0.00115 0.00732
Sn10 -0.02995 0.05890 0.01475
Sn11 0.00579 0.00003 -0.02277
Sn12 0.00962 0.00423 -0.00366
Sn13 0.03061 0.02095 0.02511
Sn14 -0.00143 0.00238 0.00568
Sn15 -0.00264 -0.00064 0.00953

Sn1 moved by -0.01254 -0.00822 -0.00008
O1 -0.00120 -0.00126 0.00125
O2 -0.04688 -0.01158 -0.02589
O3 -0.00975 -0.00865 -0.00719
O4 -0.00093 0.00024 0.00236
O5 -0.05644 -0.06048 0.03167
O6 0.00474 0.01245 0.00634
O7 0.01039 -0.00655 -0.00373
O8 0.01266 0.00594 0.00452
O9 0.00410 -0.00698 0.00067
O10 -0.00147 -0.00100 0.00197
O11 0.00243 -0.00034 -0.00360
O12 -0.01942 -0.01545 0.00690
O13 0.00143 -0.00288 0.00191
O14 -0.00596 -0.00122 -0.00421
O15 -0.00389 0.00727 -0.00844
O16 0.00010 -0.00003 0.00382
O17 -0.02556 -0.01502 0.00633
O18 -0.00789 -0.00028 -0.00361
O19 0.00739 -0.00573 -0.00656
O20 0.00352 -0.00298 0.00239
O21 0.00954 0.00062 0.00255
O22 -0.00136 0.00180 0.00316
O23 0.00319 0.00010 -0.00365
O24 -0.08817 -0.11104 0.05705
O25 0.00023 0.00384 0.00589
O26 0.00187 0.01024 0.00589
O27 -0.00480 0.00032 -0.00231
O28 0.00086 0.00014 0.00213
O29 0.00302 0.00701 0.00107
O30 -0.04181 -0.01470 -0.04608
O31 0.01289 0.00883 -0.00107
O32 0.00599 -0.00501 -0.00344
O33 0.00534 0.00148 -0.00131
O34 -0.00120 -0.00132 -0.00248
O35 0.00504 0.00004 -0.00529
O36 0.00564 0.01492 -0.00502
Cl1 0.00820 0.00013 -0.00266
Cl2 -0.00352 -0.00140 0.00125
Cl3 -0.00388 0.00122 0.00088
V1 0.00309 0.01112 0.00093
V2 -0.06239 -0.02834 -0.01898
V3 -0.00530 -0.00175 0.00190
V4 0.02677 -0.05211 -0.01207
V5 0.00324 -0.00033 -0.00129
V6 -0.01626 0.03076 0.00270
V7 -0.02112 0.02910 -0.00603
V8 0.00410 0.00085 -0.00028
V9 -0.01552 -0.00489 -0.00129
Sn1 0.33158 0.30480 0.01085
Sn2 -0.00019 0.00043 -0.00076
Sn3 0.00065 -0.00053 -0.00403
Sn4 -0.00923 -0.00441 0.00337
Sn5 0.01061 -0.00023 -0.01908
Sn6 -0.00501 -0.00067 0.00169
Sn7 -0.02165 -0.00878 0.03856
Sn8 0.00507 0.00082 0.00334
Sn9 -0.00282 0.00278 0.00257
Sn10 0.03319 -0.05520 -0.01254
Sn11 -0.00452 -0.00002 0.02209
Sn12 -0.00537 -0.00378 0.00207
Sn13 -0.03252 -0.02109 -0.02476
Sn14 0.00326 -0.00024 -0.00277
Sn15 -0.00409 -0.00100 0.00037

Sn1 moved by -0.00532 0.00000 0.01402
O1 -0.00081 -0.00101 -0.00174
O2 0.00671 -0.00203 0.02959
O3 -0.00275 -0.00101 -0.01990
O4 -0.00119 0.00015 -0.00282
O5 -0.03553 -0.03162 0.04370
O6 -0.00037 -0.00104 0.00438
O7 0.00143 0.00232 0.00688
O8 0.00349 0.00197 0.00200
O9 0.00069 0.00297 -0.00355
O10 -0.00006 0.00156 -0.00040
O11 0.00238 0.00031 -0.00692
O12 -0.04448 0.05051 0.04709
O13 0.00113 0.00147 -0.00644
O14 -0.00227 0.00031 0.00092
O15 -0.00568 0.00378 -0.00545
O16 -0.00105 0.00001 0.00186
O17 -0.03245 0.01980 0.03826
O18 -0.00124 0.00307 0.00490
O19 -0.00111 0.00089 0.00659
O20 0.00739 -0.00479 0.00362
O21 -0.00696 0.00157 -0.00496
O22 -0.00132 0.00012 0.00141
O23 0.00084 -0.00062 -0.00508
O24 -0.05910 -0.05611 0.05407
O25 -0.00208 -0.00091 -0.00532
O26 -0.00264 -0.00156 0.00108
O27 -0.00782 -0.00419 -0.00690
O28 -0.00147 -0.00050 -0.00113
O29 0.00244 -0.00028 0.00037
O30 0.02856 0.00098 0.06103
O31 0.00076 0.00251 0.00711
O32 0.01114 0.00086 0.00083
O33 0.00038 -0.00041 -0.00193
O34 0.00274 -0.00247 -0.01409
O35 0.00215 0.00024 -0.00634
O36 0.00339 0.00500 -0.00128
Cl1 0.00845 -0.00009 -0.00454
Cl2 -0.00217 -0.00131 0.00016
Cl3 -0.00191 0.00144 -0.00026
V1 -0.02493 0.01768 0.03557
V2 -0.01320 0.00089 -0.02778
V3 -0.00250 0.00184 0.00691
V4 0.02372 -0.01090 -0.02616
V5 0.00468 0.00261 0.00247
V6 -0.01525 -0.00113 -0.02791
V7 0.01298 -0.01955 0.00451
V8 0.00243 -0.00245 0.00561
V9 -0.00835 -0.00254 -0.01140
Sn1 0.11634 0.02405 -0.27726
Sn2 -0.00682 0.00721 0.02507
Sn3 0.00225 -0.00045 -0.00114
Sn4 -0.00302 -0.00112 -0.00103
Sn5 0.01704 -0.00142 0.02736
Sn6 0.00226 0.00105 0.00539
Sn7 -0.02159 -0.01992 0.02536
Sn8 0.00473 -0.00080 0.00334
Sn9 -0.00352 -0.00108 0.00856
Sn10 0.03017 0.00035 -0.03548
Sn11 -0.00455 -0.00564 0.01731
Sn12 -0.00023 0.00145 0.00475
Sn13 0.01313 0.01634 0.00310
Sn14 0.00659 0.00248 0.00637
Sn15 -0.00196 -0.00087 0.00970

Sn1 moved by 0.00532 0.00000 -0.01402
O1 -0.00176 -0.00160 0.00168
O2 -0.00540 0.00242 -0.03377
O3 -0.00227 0.00090 0.01951
O4 0.00270 0.00041 0.00458
O5 0.03780 0.03429 -0.04098
O6 0.00036 0.00113 -0.00495
O7 -0.00407 -0.00254 -0.00617
O8 -0.00515 -0.00200 -0.00281
O9 0.00316 -0.00406 0.00208
O10 -0.00418 -0.00321 0.00800
O11 0.00120 0.00022 -0.00005
O12 0.04011 -0.04662 -0.04555
O13 0.00137 -0.00145 0.00123
O14 0.00193 -0.00035 -0.00476
O15 0.00338 -0.00381 0.00463
O16 0.00138 0.00000 0.00522
O17 0.03459 -0.02359 -0.03675
O18 0.00091 -0.00440 -0.00568
O19 0.00242 -0.00085 -0.00931
O20 -0.00714 0.00342 -0.00176
O21 0.01081 -0.00041 0.00348
O22 -0.00297 0.00157 0.00622
O23 0.00279 0.00011 -0.00197
O24 0.05747 0.05155 -0.05635
O25 -0.00047 0.00349 0.00524
O26 0.00310 0.00118 -0.00549
O27 0.00267 0.00431 0.00694
O28 0.00300 -0.00007 0.00294
O29 -0.00168 0.00078 0.00167
O30 -0.03135 0.00060 -0.06346
O31 -0.00345 -0.00227 -0.00630
O32 -0.01077 0.00055 0.00104
O33 0.00016 0.00037 0.00128
O34 -0.00552 0.00243 0.00964
O35 0.00119 -0.00027 0.00297
O36 -0.00287 -0.00348 -0.00185
Cl1 0.00696 0.00009 -0.00200
Cl2 -0.00375 -0.00146 0.00221
Cl3 -0.00400 0.00132 0.00266
V1 0.02876 -0.01722 -0.03475
V2 0.01087 -0.00099 0.02639
V3 -0.00361 -0.00182 0.00061
V4 -0.02237 0.01100 0.02677
V5 0.00236 -0.00101 -0.00803
V6 0.01156 0.00386 0.02730
V7 -0.01708 0.01935 0.00216
V8 0.00458 0.00087 -0.01111
V9 0.00473 -0.00019 0.01052
Sn1 -0.11031 -0.02726 0.28040
Sn2 0.00550 -0.00977 -0.02372
Sn3 0.00156 0.00041 -0.01050
Sn4 0.00147 0.00118 0.00193
Sn5 -0.01480 -0.00073 -0.02445
Sn6 -0.00375 0.00124 -0.00366
Sn7 0.02541 0.01884 -0.02690
Sn8 -0.00413 0.00082 -0.00552
Sn9 -0.00318 0.00271 0.00138
Sn10 -0.02619 0.00249 0.03744
Sn11 0.00590 0.00582 -0.01796
Sn12 0.00428 -0.00087 -0.00621
Sn13 -0.01472 -0.01632 -0.00198
Sn14 -0.00470 -0.00035 -0.00361
Sn15 -0.00480 -0.00078 0.00024

Sn2 moved by 0.01254 -0.00822 0.00008
O1 -0.00623 -0.00841 0.00639
O2 0.00166 0.00093 -0.00424
O3 -0.00518 0.00009 -0.00034
O4 -0.00115 -0.00271 0.00395
O5 -0.00030 0.00273 0.00301
O6 -0.00208 -0.00430 -0.00104
O7 0.00213 -0.00578 -0.00861
O8 -0.00082 -0.00044 -0.00112
O9 0.09883 -0.00658 0.02042
O10 -0.00081 -0.00125 0.00919
O11 0.00999 -0.00431 0.00455
O12 -0.00196 0.00105 -0.00110
O13 -0.00566 0.00792 0.00196
O14 0.00174 -0.00092 -0.00379
O15 -0.00372 0.00000 -0.00062
O16 -0.00287 0.00283 0.00682
O17 0.01114 -0.00824 0.00780
O18 -0.01033 0.00027 -0.00596
O19 0.00184 0.00456 -0.01057
O20 0.00054 -0.00091 0.00023
O21 0.00512 0.00587 0.00090
O22 -0.00183 0.00131 0.00494
O23 0.00193 0.00336 -0.00316
O24 -0.00116 0.00070 -0.00116
O25 -0.00759 0.00093 -0.00219
O26 0.00075 0.00034 -0.00486
O27 -0.00509 -0.00007 -0.00097
O28 -0.00087 -0.00056 0.00137
O29 0.00084 0.00033 -0.00076
O30 -0.01044 0.00996 -0.00018
O31 -0.00214 -0.00012 0.00007
O32 -0.00026 0.00065 -0.00013
O33 0.00292 -0.00302 0.00090
O34 -0.00092 -0.00087 -0.00069
O35 0.00409 0.00023 -0.00401
O36 0.00041 0.00025 -0.00328
Cl1 0.01053 -0.00002 -0.00158
Cl2 -0.00459 -0.00136 0.00238
Cl3 -0.00338 0.00155 0.00091
V1 0.00337 0.00041 0.00149
V2 -0.00393 0.00362 0.00110
V3 -0.00350 0.00852 0.00301
V4 0.00213 0.00369 -0.00067
V5 0.00448 -0.00046 -0.00389
V6 -0.01095 0.00248 0.00633
V7 0.02899 -0.03514 0.01836
V8 -0.00121 0.00701 -0.00598
V9 -0.00461 -0.00355 0.00346
Sn1 0.00607 -0.00703 -0.00768
Sn2 -0.15690 0.05516 -0.02266
Sn3 -0.00173 -0.00904 -0.01749
Sn4 0.01775 0.02708 0.01192
Sn5 0.00308 -0.00123 0.00162
Sn6 -0.00282 -0.01661 0.00116
Sn7 0.00420 -0.00030 -0.00253
Sn8 0.00249 -0.00020 -0.00038
Sn9 0.01666 0.00120 -0.01276
Sn10 0.00663 0.00056 0.00553
Sn11 -0.00546 -0.02331 0.00013
Sn12 0.00297 0.00010 0.00064
Sn13 0.01081 -0.00040 -0.00301
Sn14 0.00255 0.00150 0.00297
Sn15 0.00386 -0.01008 0.00392

Sn2 moved by -0.01254 0.00822 -0.00008
O1 0.00362 0.00577 -0.00632
O2 -0.00125 -0.00045 -0.00018
O3 -0.00010 -0.00016 0.00035
O4 0.00272 0.00323 -0.00201
O5 0.00079 -0.00272 0.00026
O6 0.00209 0.00433 0.00054
O7 -0.00485 0.00556 0.00942
O8 -0.00075 0.00045 0.00020
O9 -0.08679 0.00588 -0.01969
O10 -0.00349 -0.00055 -0.00164
O11 -0.00630 0.00487 -0.01163
O12 -0.00035 -0.00107 0.00117
O13 0.00810 -0.00793 -0.00707
O14 -0.00199 0.00091 -0.00021
O15 0.00137 0.00000 -0.00030
O16 0.00320 -0.00283 0.00033
O17 -0.01066 0.00757 -0.00578
O18 0.01002 -0.00165 0.00520
O19 -0.00055 -0.00455 0.00766
O20 -0.00027 -0.00054 0.00158
O21 -0.00106 -0.00468 -0.00231
O22 -0.00247 0.00050 0.00258
O23 0.00172 -0.00388 -0.00391
O24 0.00140 -0.00183 -0.00186
O25 0.00517 0.00175 0.00231
O26 -0.00035 -0.00081 0.00040
O27 -0.00018 0.00013 0.00098
O28 0.00247 0.00006 0.00060
O29 -0.00024 0.00050 0.00297
O30 0.01023 -0.00867 -0.00071
O31 -0.00058 0.00035 0.00076
O32 0.00052 0.00080 0.00193
O33 -0.00232 0.00304 -0.00151
O34 -0.00189 0.00086 -0.00350
O35 -0.00053 -0.00021 0.00078
O36 -0.00014 0.00088 0.00024
Cl1 0.00486 0.00001 -0.00490
Cl2 -0.00135 -0.00141 0.00004
Cl3 -0.00255 0.00119 0.00155
V1 0.00074 -0.00041 -0.00054
V2 0.00216 -0.00364 -0.00253
V3 -0.00271 -0.00861 0.00430
V4 -0.00065 -0.00362 0.00120
V5 0.00252 0.00192 -0.00180
V6 0.00729 0.00028 -0.00701
V7 -0.03279 0.03514 -0.01156
V8 0.00826 -0.00846 0.00029
V9 0.00102 0.00082 -0.00412
Sn1 -0.00208 0.00371 0.00998
Sn2 0.14649 -0.05814 0.02223
Sn3 0.00547 0.00900 0.00563
Sn4 -0.01924 -0.02686 -0.01100
Sn5 -0.00111 -0.00090 0.00118
Sn6 0.00109 0.01827 0.00039
Sn7 -0.00006 -0.00029 0.00110
Sn8 -0.00186 0.00021 -0.00171
Sn9 -0.02314 0.00058 0.02236
Sn10 -0.00276 0.00271 -0.00342
Sn11 0.00689 0.02383 -0.00076
Sn12 0.00116 0.00049 -0.00206
Sn13 -0.01265 0.00020 0.00397
Sn14 -0.00059 0.00061 -0.00017
Sn15 -0.01066 0.00842 0.00576

Sn2 moved by 0.01254 0.00822 0.00008
O1 -0.00795 -0.00859 0.00455
O2 0.00228 0.00157 -0.00446
O3 -0.00550 0.00014 -0.00064
O4 -0.00176 -0.00206 0.00339
O5 0.00016 -0.00015 0.00004
O6 -0.00659 -0.00430 0.00128
O7 0.00016 -0.00597 -0.00925
O8 -0.00106 -0.00047 -0.00153
O9 0.09502 0.01018 0.01973
O10 -0.00057 -0.00041 0.00947
O11 0.01122 0.00677 0.00359
O12 -0.00142 0.00059 -0.00193
O13 -0.00347 0.00716 0.00284
O14 0.00166 -0.00017 -0.00387
O15 -0.00367 0.00018 -0.00066
O16 -0.00293 0.00336 0.00737
O17 0.01069 0.00619 0.00668
O18 -0.00902 -0.00125 -0.00510
O19 0.00409 0.00456 -0.01115
O20 0.00023 -0.00093 -0.00023
O21 0.00548 0.00364 0.00115
O22 -0.00144 0.00075 0.00422
O23 0.00425 0.00060 -0.00501
O24 -0.00115 0.00079 -0.00118
O25 -0.00702 0.00302 -0.00197
O26 0.00074 -0.00019 -0.00511
O27 -0.00523 -0.00029 -0.00110
O28 -0.00074 -0.00084 0.00133
O29 0.00101 -0.00255 0.00208
O30 -0.00612 0.01023 -0.00212
O31 -0.00231 -0.00072 0.00031
O32 -0.00012 0.00068 -0.00006
O33 0.00208 -0.00464 0.00076
O34 -0.00115 -0.00085 -0.00062
O35 0.00169 -0.00284 -0.00179
O36 -0.00026 -0.00016 -0.00257
Cl1 0.01037 0.00043 -0.00433
Cl2 -0.00456 -0.00142 0.00215
Cl3 -0.00177 0.00204 0.00355
V1 0.00348 0.00033 0.00202
V2 -0.00296 0.00480 0.00290
V3 0.00108 0.00785 0.00243
V4 0.00283 0.00278 -0.00835
V5 0.00434 0.00198 -0.00423
V6 -0.01001 0.00096 0.00773
V7 0.01961 -0.03432 0.01738
V8 0.00254 0.00538 -0.00953
V9 -0.00584 -0.00310 0.00230
Sn1 0.00410 -0.00734 0.00142
Sn2 -0.15435 -0.05360 -0.02230
Sn3 -0.00681 -0.00977 -0.01072
Sn4 0.02815 0.02809 0.01314
Sn5 0.00343 -0.00082 0.00251
Sn6 -0.00822 0.02688 -0.00092
Sn7 0.00422 -0.00036 -0.00225
Sn8 0.00239 0.00014 -0.00070
Sn9 0.01631 0.00156 -0.01249
Sn10 0.00619 0.00351 0.00545
Sn11 0.00043 0.01372 -0.00085
Sn12 0.00321 0.00016 0.00090
Sn13 0.01053 -0.00351 -0.00292
Sn14 0.00260 0.00073 0.00315
Sn15 -0.00255 -0.01014 0.00412

Sn2 moved by -0.01254 -0.00822 -0.00008
O1 0.00535 0.00601 -0.00446
O2 -0.00187 -0.00109 0.00004
O3 0.00024 -0.00021 0.00065
O4 0.00334 0.00258 -0.00142
O5 0.00036 0.00015 0.00323
O6 0.00672 0.00436 -0.00187
O7 -0.00289 0.00578 0.01001
O8 -0.00051 0.00046 0.00061
O9 -0.08343 -0.01225 -0.01911
O10 -0.00373 -0.00139 -0.00194
O11 -0.00752 -0.00623 -0.01072
O12 -0.00089 -0.00059 0.00202
O13 0.00590 -0.00713 -0.00799
O14 -0.00192 0.00015 -0.00013
O15 0.00131 -0.00018 -0.00026
O16 0.00325 -0.00335 -0.00025
O17 -0.01021 -0.00710 -0.00462
O18 0.00873 -0.00007 0.00435
O19 -0.00280 -0.00454 0.00828
O20 0.00003 -0.00051 0.00204
O21 -0.00154 -0.00251 -0.00259
O22 -0.00286 0.00105 0.00329
O23 -0.00064 -0.00115 -0.00207
O24 0.00139 -0.00196 -0.00184
O25 0.00458 -0.00050 0.00208
O26 -0.00034 -0.00029 0.00067
O27 -0.00003 0.00036 0.00111
O28 0.00233 0.00032 0.00065
O29 -0.00045 0.00332 0.00014
O30 0.00577 -0.00890 0.00132
O31 -0.00042 0.00090 0.00053
O32 0.00038 0.00077 0.00187
O33 -0.00137 0.00462 -0.00133
O34 -0.00163 0.00086 -0.00359
O35 0.00191 0.00282 -0.00146
O36 0.00052 0.00130 -0.00047
Cl1 0.00499 -0.00042 -0.00212
Cl2 -0.00136 -0.00132 0.00026
Cl3 -0.00415 0.00071 -0.00112
V1 0.00063 -0.00033 -0.00108
V2 0.00118 -0.00478 -0.00433
V3 -0.00735 -0.00788 0.00484
V4 -0.00129 -0.00272 0.00909
V5 0.00266 -0.00050 -0.00144
V6 0.00634 0.00168 -0.00844
V7 -0.02364 0.03425 -0.01070
V8 0.00446 -0.00684 0.00384
V9 0.00228 0.00039 -0.00299
Sn1 -0.00017 0.00399 0.00060
Sn2 0.14422 0.05234 0.02198
Sn3 0.01067 0.00975 -0.00108
Sn4 -0.02937 -0.02793 -0.01210
Sn5 -0.00147 -0.00131 0.00027
Sn6 0.00690 -0.02513 0.00253
Sn7 -0.00009 -0.00023 0.00081
Sn8 -0.00176 -0.00013 -0.00138
Sn9 -0.02281 0.00003 0.02211
Sn10 -0.00233 -0.00026 -0.00336
Sn11 0.00067 -0.01320 0.00019
Sn12 0.00091 0.00043 -0.00231
Sn13 -0.01238 0.00361 0.00386
Sn14 -0.00065 0.00140 -0.00036
Sn15 -0.00417 0.00854 0.00564

Sn2 moved by -0.00532 0.00000 0.01402
O1 0.00081 0.00064 0.00646
O2 -0.00280 -0.00508 -0.01448
O3 -0.00241 -0.00020 -0.00403
O4 0.00694 0.00725 -0.00265
O5 0.00006 -0.00575 0.00435
O6 0.00780 0.00305 0.00472
O7 -0.00703 -0.00309 0.00204
O8 -0.00171 -0.00019 -0.00469
O9 -0.01601 -0.00222 0.01162
O10 -0.00345 -0.00079 -0.01045
O11 0.00900 -0.00078 -0.01498
O12 0.00104 -0.00198 -0.00368
O13 0.00286 -0.00222 0.00596
O14 -0.00206 0.00564 -0.01341
O15 -0.00103 0.00072 -0.00469
O16 0.00789 -0.00781 -0.00127
O17 0.00300 0.00143 0.00880
O18 0.00258 -0.00092 0.00251
O19 -0.00443 0.00133 0.00381
O20 -0.00527 0.00061 -0.00623
O21 0.00382 0.00080 0.00328
O22 -0.00173 -0.00087 -0.00040
O23 0.00057 -0.00562 0.00077
O24 0.01245 -0.00511 -0.01356
O25 -0.00098 0.00158 0.00689
O26 0.00068 -0.00058 -0.00644
O27 -0.00366 -0.00027 -0.00250
O28 0.00032 -0.00058 -0.00027
O29 -0.00307 0.00625 0.00746
O30 0.00926 -0.00664 0.00482
O31 0.00012 -0.00036 0.00048
O32 -0.00079 0.00007 -0.00297
O33 0.00160 0.00072 0.00447
O34 -0.00087 0.00203 -0.01062
O35 0.00033 0.00349 0.00382
O36 -0.00086 0.00034 -0.00336
Cl1 0.00489 -0.00107 -0.00199
Cl2 -0.00190 -0.00146 0.00082
Cl3 -0.00548 0.00127 0.00335
V1 0.00112 -0.00105 0.01123
V2 -0.00019 0.00343 0.00258
V3 -0.00144 -0.00494 -0.00194
V4 -0.01336 -0.01949 0.01597
V5 0.00346 0.00176 0.00086
V6 0.02245 -0.00020 0.02296
V7 -0.00330 0.00842 -0.01271
V8 0.00460 -0.01915 0.01231
V9 0.00044 -0.00348 0.00245
Sn1 -0.01554 0.02794 0.02146
Sn2 0.03876 -0.00170 -0.07034
Sn3 0.00367 0.02412 0.01903
Sn4 -0.00255 -0.00650 -0.01325
Sn5 -0.00027 -0.00050 0.01159
Sn6 0.00061 0.00125 -0.01018
Sn7 -0.00327 0.00003 0.01605
Sn8 -0.00114 -0.00082 0.00872
Sn9 -0.03587 0.00020 0.00201
Sn10 -0.00071 0.00196 0.00341
Sn11 0.00148 -0.00174 -0.00914
Sn12 0.00329 0.00082 0.00647
Sn13 -0.01204 0.00021 -0.00878
Sn14 0.00165 0.00114 0.00707
Sn15 -0.00234 0.00467 -0.00159

Sn2 moved by 0.00532 0.00000 -0.01402
O1 -0.00335 -0.00324 -0.00654
O2 0.00318 0.00548 0.00992
O3 -0.00289 0.00009 0.00401
O4 -0.00545 -0.00678 0.00454
O5 0.00048 0.00569 -0.00106
O6 -0.00771 -0.00306 -0.00516
O7 0.00423 0.00291 -0.00116
O8 0.00011 0.00023 0.00379
O9 0.01940 0.00101 -0.01304
O10 -0.00083 -0.00097 0.01817
O11 -0.00459 0.00136 0.00654
O12 -0.00334 0.00193 0.00378
O13 -0.00038 0.00221 -0.01121
O14 0.00174 -0.00562 0.00935
O15 -0.00138 -0.00068 0.00378
O16 -0.00766 0.00789 0.00843
O17 -0.00281 -0.00212 -0.00272
O18 -0.00279 -0.00045 -0.00324
O19 0.00567 -0.00134 -0.00652
O20 0.00549 -0.00204 0.00802
O21 0.00008 0.00034 -0.00471
O22 -0.00256 0.00265 0.00800
O23 0.00304 0.00517 -0.00784
O24 -0.01200 0.00379 0.01038
O25 -0.00162 0.00103 -0.00690
O26 -0.00024 0.00013 0.00190
O27 -0.00163 0.00033 0.00250
O28 0.00123 0.00004 0.00216
O29 0.00357 -0.00530 -0.00518
O30 -0.00944 0.00787 -0.00552
O31 -0.00280 0.00060 0.00034
O32 0.00106 0.00133 0.00478
O33 -0.00101 -0.00068 -0.00507
O34 -0.00193 -0.00206 0.00634
O35 0.00314 -0.00355 -0.00713
O36 0.00104 0.00064 0.00039
Cl1 0.01058 0.00109 -0.00456
Cl2 -0.00404 -0.00130 0.00159
Cl3 -0.00042 0.00150 -0.00100
V1 0.00299 0.00108 -0.01027
V2 -0.00168 -0.00346 -0.00399
V3 -0.00470 0.00501 0.00944
V4 0.01467 0.01945 -0.01513
V5 0.00356 -0.00026 -0.00655
V6 -0.02580 0.00289 -0.02341
V7 -0.00105 -0.00811 0.01920
V8 0.00243 0.01788 -0.01819
V9 -0.00395 0.00076 -0.00311
Sn1 0.01919 -0.03078 -0.01900
Sn2 -0.04011 -0.00066 0.06927
Sn3 0.00013 -0.02453 -0.03124
Sn4 0.00074 0.00634 0.01405
Sn5 0.00225 -0.00162 -0.00876
Sn6 -0.00210 0.00129 0.01173
Sn7 0.00736 -0.00061 -0.01747
Sn8 0.00181 0.00081 -0.01079
Sn9 0.02970 0.00150 0.00791
Sn10 0.00445 0.00132 -0.00125
Sn11 -0.00022 0.00154 0.00858
Sn12 0.00090 -0.00027 -0.00799
Sn13 0.01030 -0.00026 0.00954
Sn14 0.00029 0.00100 -0.00425
Sn15 -0.00433 -0.00643 0.01153

Sn3 moved by 0.01254 -0.00822 0.00008
O1 -0.00302 -0.00487 0.00545
O2 0.00068 -0.00048 -0.00406
O3 0.00200 0.00490 -0.00309
O4 0.00350 -0.00492 -0.00164
O5 0.00006 0.00042 0.00131
O6 0.00041 0.00019 0.00060
O7 -0.00127 -0.00067 0.00063
O8 0.00108 -0.00596 -0.00281
O9 0.00472 -0.00315 0.00255
O10 0.02493 -0.06927 0.05341
O11 0.02014 -0.03101 -0.01688
O12 -0.00121 0.00103 -0.00063
O13 -0.00233 -0.00271 -0.01849
O14 -0.00080 0.00001 0.00140
O15 -0.00037 -0.00849 0.00984
O16 0.06338 -0.01712 -0.00360
O17 0.00018 -0.00067 0.00370
O18 0.00025 -0.00205 -0.00073
O19 0.00184 -0.00036 -0.00322
O20 -0.00007 0.00196 0.00275
O21 0.00239 0.00139 -0.00545
O22 0.00203 -0.04174 -0.02001
O23 0.02812 -0.03875 0.02207
O24 0.00033 -0.00209 -0.00077
O25 -0.00614 0.00800 0.00150
O26 0.00014 0.00051 -0.00332
O27 -0.00650 0.00395 0.00072
O28 -0.00943 0.01425 -0.00190
O29 -0.00017 0.00028 -0.00038
O30 -0.00089 0.00139 -0.00103
O31 -0.00131 0.00088 -0.00019
O32 -0.00179 0.00477 -0.00271
O33 -0.00099 0.00096 0.00028
O34 -0.00126 0.00834 -0.00180
O35 -0.00007 0.00838 -0.00155
O36 0.00007 0.00121 -0.00029
Cl1 0.06026 0.00068 -0.01768
Cl2 -0.00569 -0.00356 0.00076
Cl3 -0.01418 0.00301 0.00347
V1 0.00271 -0.00675 0.00135
V2 -0.00048 -0.00069 0.00046
V3 0.02146 -0.00821 -0.00128
V4 0.00021 0.00112 -0.00175
V5 -0.00066 -0.04334 -0.00560
V6 -0.00263 0.00323 -0.00159
V7 -0.00552 0.00348 0.01062
V8 -0.00528 -0.04137 -0.01091
V9 -0.00010 -0.00257 0.00128
Sn1 0.00284 -0.00169 0.00198
Sn2 -0.00068 -0.00466 -0.01176
Sn3 -0.21999 0.26463 -0.06081
Sn4 -0.00111 0.00034 -0.00300
Sn5 -0.00056 0.00458 0.00574
Sn6 -0.01317 0.00540 0.01203
Sn7 -0.01085 0.00628 0.02036
Sn8 0.01320 -0.00078 -0.01377
Sn9 -0.00334 0.04525 0.02979
Sn10 0.00270 0.00041 0.00142
Sn11 0.00143 -0.00146 -0.00017
Sn12 -0.00042 -0.00292 -0.01964
Sn13 0.00030 -0.00251 0.00047
Sn14 0.01022 -0.00377 0.00546
Sn15 0.05070 -0.04264 0.04113

Sn3 moved by -0.01254 0.00822 -0.00008
O1 0.00051 0.00228 -0.00540
O2 -0.00031 0.00096 -0.00034
O3 -0.00718 -0.00493 0.00309
O4 -0.00192 0.00544 0.00353
O5 0.00044 -0.00042 0.00194
O6 -0.00036 -0.00018 -0.00107
O7 -0.00149 0.00047 0.00025
O8 -0.00266 0.00597 0.00186
O9 -0.00082 0.00196 -0.00397
O10 -0.02887 0.07067 -0.04885
O11 -0.01625 0.03142 0.00989
O12 -0.00108 -0.00103 0.00071
O13 0.00482 0.00268 0.01329
O14 0.00053 -0.00001 -0.00537
O15 -0.00185 0.00843 -0.01066
O16 -0.05607 0.01735 0.01110
O17 0.00039 -0.00012 -0.00153
O18 -0.00056 0.00070 -0.00004
O19 -0.00055 0.00036 0.00037
O20 0.00032 -0.00346 -0.00098
O21 0.00152 -0.00019 0.00403
O22 -0.00695 0.04342 0.02722
O23 -0.02445 0.03607 -0.02698
O24 -0.00004 0.00094 -0.00226
O25 0.00362 -0.00537 -0.00148
O26 0.00024 -0.00099 -0.00106
O27 0.00135 -0.00391 -0.00069
O28 0.01101 -0.01462 0.00373
O29 0.00074 0.00051 0.00253
O30 0.00058 -0.00004 0.00026
O31 -0.00146 -0.00068 0.00108
O32 0.00203 -0.00328 0.00449
O33 0.00152 -0.00095 -0.00089
O34 -0.00153 -0.00834 -0.00239
O35 0.00357 -0.00837 -0.00166
O36 0.00022 -0.00007 -0.00273
Cl1 -0.04953 -0.00117 0.01272
Cl2 -0.00021 0.00084 0.00166
Cl3 0.00832 -0.00029 -0.00108
V1 0.00136 0.00673 -0.00042
V2 -0.00119 0.00069 -0.00192
V3 -0.02761 0.00817 0.00870
V4 0.00115 -0.00112 0.00231
V5 0.00739 0.04461 -0.00008
V6 -0.00087 -0.00049 0.00090
V7 0.00132 -0.00347 -0.00397
V8 0.01254 0.03999 0.00519
V9 -0.00340 -0.00017 -0.00197
Sn1 0.00097 -0.00156 0.00011
Sn2 -0.00071 0.00237 0.01330
Sn3 0.22038 -0.26487 0.04734
Sn4 -0.00056 -0.00027 0.00381
Sn5 0.00249 -0.00673 -0.00296
Sn6 0.01174 -0.00310 -0.01051
Sn7 0.01492 -0.00688 -0.02164
Sn8 -0.01253 0.00081 0.01161
Sn9 -0.00349 -0.04333 -0.01983
Sn10 0.00111 0.00284 0.00066
Sn11 -0.00009 0.00146 -0.00044
Sn12 0.00439 0.00355 0.01833
Sn13 -0.00198 0.00244 0.00036
Sn14 -0.00831 0.00589 -0.00276
Sn15 -0.05662 0.04039 -0.03044

Sn3 moved by -0.00532 0.00000 0.01402
O1 -0.00138 -0.00066 -0.00451
O2 0.00005 -0.00009 0.00080
O3 0.00495 0.00500 -0.00096
O4 0.00417 0.00190 0.00793
O5 -0.00038 0.00000 0.00027
O6 -0.00043 0.00000 -0.00352
O7 -0.00124 -0.00093 -0.00244
O8 -0.00775 0.00000 -0.01165
O9 0.00132 0.00026 -0.00542
O10 0.00709 -0.04421 0.07148
O11 0.00148 0.03194 0.04570
O12 0.00042 0.00000 -0.00311
O13 -0.00166 0.00000 0.00188
O14 0.00169 0.00000 -0.00249
O15 0.02024 0.00000 -0.01718
O16 -0.02454 0.00000 0.02944
O17 0.00096 -0.00072 -0.00326
O18 -0.00166 -0.00075 -0.00307
O19 0.00163 0.00000 -0.00478
O20 -0.00200 -0.00342 -0.00307
O21 0.00132 -0.00026 -0.00542
O22 0.00709 0.04421 0.07148
O23 0.00148 -0.03194 0.04570
O24 0.00239 0.00160 -0.00719
O25 -0.00138 0.00066 -0.00451
O26 0.00005 0.00009 0.00080
O27 0.00495 -0.00500 -0.00096
O28 0.00417 -0.00190 0.00793
O29 0.00096 0.00072 -0.00326
O30 -0.00166 0.00075 -0.00307
O31 -0.00124 0.00093 -0.00244
O32 -0.00200 0.00342 -0.00307
O33 0.00267 0.00000 -0.00210
O34 0.00024 0.00000 -0.00116
O35 0.00216 0.00000 0.00061
O36 0.00239 -0.00160 -0.00719
Cl1 -0.03786 0.00000 0.01097
Cl2 -0.00198 -0.00041 0.00224
Cl3 -0.00198 0.00041 0.00224
V1 0.00089 0.00000 0.00374
V2 0.00471 0.00000 0.00497
V3 -0.01918 0.00000 0.00930
V4 -0.00154 0.00000 0.00616
V5 -0.00221 0.01246 -0.03390
V6 0.00085 0.00114 0.00317
V7 0.00065 0.00000 0.00933
V8 -0.00221 -0.01246 -0.03390
V9 0.00085 -0.00114 0.00317
Sn1 -0.00035 -0.00210 0.00470
Sn2 -0.00741 0.00635 0.02275
Sn3 0.03816 0.00000 -0.27997
Sn4 -0.00097 0.00066 0.00757
Sn5 -0.00203 -0.00296 -0.00556
Sn6 -0.00741 -0.00635 0.02275
Sn7 0.00042 -0.02209 0.03451
Sn8 -0.02007 0.00000 -0.00286
Sn9 0.01827 -0.00722 -0.00656
Sn10 -0.00035 0.00210 0.00470
Sn11 -0.00149 0.00000 0.00238
Sn12 0.00042 0.02209 0.03451
Sn13 -0.00097 -0.00066 0.00757
Sn14 -0.00203 0.00296 -0.00556
Sn15 0.01827 0.00722 -0.00656

Sn3 moved by 0.00532 0.00000 -0.01402
O1 -0.00115 -0.00195 0.00459
O2 0.00035 0.00055 -0.00523
O3 -0.01011 -0.00512 0.00093
O4 -0.00260 -0.00139 -0.00608
O5 0.00090 0.00000 0.00304
O6 0.00052 0.00000 0.00309
O7 -0.00152 0.00074 0.00335
O8 0.00629 0.00000 0.01085
O9 0.00257 -0.00146 0.00403
O10 -0.01230 0.04563 -0.06537
O11 0.00289 -0.02886 -0.05116
O12 -0.00270 0.00000 0.00318
O13 0.00414 0.00000 -0.00692
O14 -0.00201 0.00000 -0.00146
O15 -0.02294 0.00000 0.01675
O16 0.02535 0.00000 -0.02202
O17 -0.00040 -0.00009 0.00544
O18 0.00136 -0.00059 0.00234
O19 -0.00037 0.00000 0.00199
O20 0.00223 0.00197 0.00483
O21 0.00257 0.00146 0.00403
O22 -0.01230 -0.04563 -0.06537
O23 0.00289 0.02886 -0.05116
O24 -0.00212 -0.00281 0.00426
O25 -0.00115 0.00195 0.00459
O26 0.00035 -0.00055 -0.00523
O27 -0.01011 0.00512 0.00093
O28 -0.00260 0.00139 -0.00608
O29 -0.00040 0.00009 0.00544
O30 0.00136 0.00059 0.00234
O31 -0.00152 -0.00074 0.00335
O32 0.00223 -0.00197 0.00483
O33 -0.00211 0.00000 0.00153
O34 -0.00298 0.00000 -0.00329
O35 0.00127 0.00000 -0.00379
O36 -0.00212 0.00281 0.00426
Cl1 0.05077 0.00000 -0.01731
Cl2 -0.00390 -0.00233 0.00015
Cl3 -0.00390 0.00233 0.00015
V1 0.00313 0.00000 -0.00264
V2 -0.00651 0.00000 -0.00651
V3 0.01306 0.00000 -0.00192
V4 0.00293 0.00000 -0.00569
V5 0.00918 -0.01059 0.02833
V6 -0.00434 0.00160 -0.00388
V7 -0.00481 0.00000 -0.00279
V8 0.00918 0.01059 0.02833
V9 -0.00434 -0.00160 -0.00388
Sn1 0.00418 -0.00110 -0.00265
Sn2 0.00595 -0.00845 -0.02107
Sn3 -0.03151 0.00000 0.26751
Sn4 -0.00069 -0.00060 -0.00683
Sn5 0.00396 0.00085 0.00840
Sn6 0.00595 0.00845 -0.02107
Sn7 0.00346 0.02215 -0.03628
Sn8 0.02103 0.00000 0.00090
Sn9 -0.02511 0.00877 0.01621
Sn10 0.00418 0.00110 -0.00265
Sn11 0.00284 0.00000 -0.00309
Sn12 0.00346 -0.02215 -0.03628
Sn13 -0.00069 0.00060 -0.00683
Sn14 0.00396 -0.00085 0.00840
Sn15 -0.02511 -0.00877 0.01621

Sn4 moved by 0.01254 -0.00822 0.00008
O1 0.02584 -0.01525 -0.02733
O2 -0.00459 -0.00155 0.00053
O3 -0.00362 0.00053 -0.00089
O4 0.00323 -0.00170 0.00512
O5 -0.01335 0.00824 0.00191
O6 0.02823 -0.00807 0.00627
O7 0.04685 -0.01479 -0.05999
O8 0.00157 0.00206 0.00306
O9 0.02522 -0.01089 0.00345
O10 -0.00191 -0.00103 0.00435
O11 0.00371 -0.00015 -0.00339
O12 -0.00138 0.00700 -0.00861
O13 0.00309 0.00607 0.00295
O14 -0.00263 -0.00365 -0.00250
O15 -0.00155 -0.00169 -0.00172
O16 0.00060 -0.00005 0.00525
O17 -0.00392 -0.00382 -0.00007
O18 0.08615 -0.08831 0.02450
O19 0.01089 0.00197 -0.00890
O20 0.00426 -0.00342 0.00405
O21 0.00391 0.01334 0.00125
O22 -0.00192 0.00101 0.00431
O23 0.00109 0.00057 -0.00177
O24 0.00029 -0.00109 -0.00269
O25 0.00448 0.00692 -0.00392
O26 -0.00182 0.00125 -0.00437
O27 -0.00306 0.00087 -0.00179
O28 0.00021 -0.00029 0.00039
O29 -0.00843 -0.00311 -0.00024
O30 0.00017 0.00527 -0.00071
O31 0.00001 0.01482 0.00443
O32 0.00035 0.00205 0.00052
O33 0.03738 -0.04067 0.01270
O34 -0.00099 0.00007 -0.00404
O35 -0.00149 -0.00047 -0.00934
O36 0.00161 -0.00638 -0.01350
Cl1 0.00754 -0.00003 -0.00276
Cl2 -0.00482 -0.00119 0.00157
Cl3 -0.00344 0.00144 0.00025
V1 -0.00215 0.00090 0.00638
V2 0.01332 -0.01995 -0.01849
V3 -0.01798 0.00948 0.02239
V4 0.00616 0.01145 0.00359
V5 0.00472 -0.00137 -0.00119
V6 0.00286 0.02538 -0.00922
V7 -0.04579 -0.05230 -0.00850
V8 0.00228 0.00122 -0.00106
V9 0.00299 -0.00871 0.00159
Sn1 0.01065 -0.00652 0.00305
Sn2 0.00496 0.00611 0.00513
Sn3 0.00142 0.00003 -0.00644
Sn4 -0.26569 0.24591 0.04488
Sn5 0.00257 -0.00131 -0.00109
Sn6 0.00967 0.00301 -0.00523
Sn7 0.00026 -0.00148 -0.00184
Sn8 0.00161 0.00009 -0.00107
Sn9 -0.00996 -0.00473 -0.01025
Sn10 0.03944 -0.01061 0.03750
Sn11 0.03816 -0.00666 0.00971
Sn12 -0.00531 0.00083 0.00249
Sn13 -0.03143 -0.05064 -0.00809
Sn14 0.00187 0.00112 0.00328
Sn15 -0.00237 -0.00714 0.00419

Sn4 moved by -0.01254 0.00822 -0.00008
O1 -0.02884 0.01294 0.02728
O2 0.00493 0.00177 -0.00494
O3 -0.00157 -0.00060 0.00091
O4 -0.00173 0.00222 -0.00333
O5 0.01408 -0.00818 0.00135
O6 -0.02894 0.00732 -0.00701
O7 -0.05055 0.01443 0.06375
O8 -0.00325 -0.00191 -0.00394
O9 -0.02067 0.01041 -0.00452
O10 -0.00237 -0.00071 0.00318
O11 -0.00016 0.00065 -0.00366
O12 -0.00093 -0.00692 0.00872
O13 -0.00054 -0.00605 -0.00807
O14 0.00234 0.00359 -0.00143
O15 -0.00077 0.00165 0.00082
O16 -0.00026 0.00004 0.00184
O17 0.00450 0.00306 0.00227
O18 -0.08014 0.07715 -0.02225
O19 -0.00962 -0.00198 0.00621
O20 -0.00400 0.00205 -0.00223
O21 -0.00011 -0.01218 -0.00271
O22 -0.00235 0.00071 0.00324
O23 0.00247 -0.00110 -0.00520
O24 0.00000 -0.00004 -0.00028
O25 -0.00709 -0.00431 0.00395
O26 0.00240 -0.00180 -0.00030
O27 -0.00211 -0.00077 0.00179
O28 0.00134 -0.00021 0.00144
O29 0.00886 0.00383 0.00240
O30 -0.00043 -0.00389 -0.00007
O31 -0.00247 -0.01423 -0.00391
O32 -0.00009 -0.00061 0.00132
O33 -0.04078 0.04650 -0.01658
O34 -0.00179 -0.00005 -0.00035
O35 0.00489 0.00045 0.00605
O36 -0.00132 0.00741 0.01041
Cl1 0.00787 0.00003 -0.00377
Cl2 -0.00106 -0.00158 0.00082
Cl3 -0.00247 0.00133 0.00216
V1 0.00621 -0.00095 -0.00540
V2 -0.01549 0.01918 0.01734
V3 0.01199 -0.00960 -0.01498
V4 -0.00496 -0.01130 -0.00312
V5 0.00231 0.00290 -0.00440
V6 -0.00644 -0.02272 0.00853
V7 0.04140 0.05208 0.01507
V8 0.00480 -0.00277 -0.00453
V9 -0.00639 0.00597 -0.00233
Sn1 -0.00681 0.00322 -0.00088
Sn2 -0.00635 -0.00851 -0.00356
Sn3 0.00237 0.00001 -0.00525
Sn4 0.26296 -0.24142 -0.04693
Sn5 -0.00069 -0.00083 0.00383
Sn6 -0.01104 -0.00066 0.00674
Sn7 0.00389 0.00094 0.00030
Sn8 -0.00100 -0.00009 -0.00106
Sn9 0.00314 0.00654 0.02022
Sn10 -0.03530 0.01353 -0.03499
Sn11 -0.03715 0.00685 -0.01054
Sn12 0.00940 -0.00029 -0.00391
Sn13 0.03026 0.05103 0.00916
Sn14 -0.00001 0.00101 -0.00039
Sn15 -0.00434 0.00547 0.00570

Sn4 moved by 0.01254 0.00822 0.00008
O1 0.02606 0.01229 -0.03133
O2 -0.00543 -0.00218 0.00173
O3 -0.00355 -0.00100 -0.00025
O4 0.00392 -0.00012 0.00734
O5 -0.00321 0.00366 0.00121
O6 0.07836 0.08609 0.01912
O7 0.04578 0.01662 -0.05880
O8 0.00214 0.00382 0.00214
O9 0.05845 0.05926 0.02331
O10 -0.00216 -0.00073 0.00331
O11 0.00051 0.00075 -0.00987
O12 -0.00111 0.00136 -0.00034
O13 0.00678 -0.00356 -0.00939
O14 -0.00861 -0.00351 -0.00585
O15 -0.00164 -0.00109 -0.00213
O16 0.00011 -0.00064 0.00246
O17 -0.01292 -0.00749 0.00282
O18 0.02140 0.01335 0.00377
O19 0.00067 -0.00806 0.00493
O20 0.00356 -0.00199 0.00522
O21 -0.00010 -0.00369 -0.00217
O22 -0.00195 0.00070 0.00471
O23 0.00083 -0.00123 -0.00232
O24 -0.00057 -0.00747 -0.00773
O25 0.00163 -0.00515 0.00663
O26 -0.00068 0.00058 -0.00448
O27 -0.00281 0.00155 -0.00109
O28 0.00128 -0.00104 0.00344
O29 -0.00788 0.00404 0.00079
O30 0.00410 -0.01345 0.00032
O31 0.01062 0.00490 -0.00804
O32 0.00002 0.00027 0.00071
O33 0.02529 0.01038 0.00414
O34 -0.00124 0.00018 -0.00110
O35 0.00384 0.00037 -0.00151
O36 0.00220 0.00726 -0.01237
Cl1 0.00617 -0.00011 -0.00326
Cl2 -0.00436 -0.00100 0.00240
Cl3 -0.00330 0.00127 0.00050
V1 -0.00009 0.00150 -0.00102
V2 0.00247 -0.02900 -0.00777
V3 -0.01035 0.00588 -0.00658
V4 0.03769 0.00890 0.03418
V5 0.00324 0.00100 -0.00348
V6 0.01400 0.01760 -0.02190
V7 -0.04000 0.05258 -0.00779
V8 0.00151 -0.00280 -0.00254
V9 0.00428 0.00235 -0.00041
Sn1 0.01057 0.00248 0.00170
Sn2 0.04070 0.00707 0.01115
Sn3 0.00324 0.00218 -0.00502
Sn4 -0.27877 -0.26593 0.04442
Sn5 0.00280 -0.00122 -0.00214
Sn6 0.01221 -0.00031 -0.00453
Sn7 -0.00091 -0.00048 0.00215
Sn8 0.00125 0.00008 0.00054
Sn9 -0.01660 -0.00855 0.01794
Sn10 0.00901 -0.01484 0.00662
Sn11 0.00348 -0.00558 0.00403
Sn12 -0.00533 -0.00088 0.00241
Sn13 -0.03553 0.05658 -0.00820
Sn14 0.00200 0.00100 0.00242
Sn15 -0.00307 0.00525 0.00484

Sn4 moved by -0.01254 -0.00822 -0.00008
O1 -0.02908 -0.01515 0.03127
O2 0.00571 0.00234 -0.00607
O3 -0.00165 0.00092 0.00028
O4 -0.00240 0.00066 -0.00557
O5 0.00383 -0.00361 0.00205
O6 -0.07151 -0.07654 -0.01648
O7 -0.04950 -0.01566 0.06243
O8 -0.00376 -0.00365 -0.00300
O9 -0.06004 -0.06844 -0.02818
O10 -0.00214 -0.00101 0.00429
O11 0.00307 -0.00023 0.00291
O12 -0.00121 -0.00132 0.00050
O13 -0.00436 0.00357 0.00427
O14 0.00834 0.00350 0.00186
O15 -0.00068 0.00105 0.00123
O16 0.00021 0.00063 0.00462
O17 0.01361 0.00667 -0.00067
O18 -0.02249 -0.01388 -0.00482
O19 0.00059 0.00816 -0.00773
O20 -0.00332 0.00061 -0.00343
O21 0.00392 0.00490 0.00069
O22 -0.00234 0.00104 0.00288
O23 0.00274 0.00072 -0.00466
O24 0.00085 0.00633 0.00472
O25 -0.00411 0.00773 -0.00659
O26 0.00126 -0.00115 -0.00014
O27 -0.00237 -0.00144 0.00110
O28 0.00029 0.00052 -0.00163
O29 0.00836 -0.00325 0.00136
O30 -0.00440 0.01488 -0.00112
O31 -0.01302 -0.00412 0.00864
O32 0.00024 0.00118 0.00114
O33 -0.02421 -0.01090 -0.00442
O34 -0.00156 -0.00016 -0.00330
O35 -0.00046 -0.00038 -0.00183
O36 -0.00190 -0.00600 0.00930
Cl1 0.00924 0.00012 -0.00325
Cl2 -0.00155 -0.00176 -0.00003
Cl3 -0.00264 0.00149 0.00190
V1 0.00417 -0.00157 0.00198
V2 -0.00446 0.02805 0.00628
V3 0.00413 -0.00605 0.01416
V4 -0.03612 -0.00864 -0.03339
V5 0.00378 0.00050 -0.00212
V6 -0.01771 -0.01495 0.02163
V7 0.03628 -0.05300 0.01439
V8 0.00555 0.00129 -0.00308
V9 -0.00766 -0.00522 -0.00039
Sn1 -0.00672 -0.00565 0.00054
Sn2 -0.04260 -0.00962 -0.00982
Sn3 0.00057 -0.00218 -0.00670
Sn4 0.27762 0.26371 -0.04614
Sn5 -0.00091 -0.00092 0.00485
Sn6 -0.01357 0.00254 0.00607
Sn7 0.00505 -0.00006 -0.00372
Sn8 -0.00064 -0.00007 -0.00263
Sn9 0.01003 0.01036 -0.00804
Sn10 -0.00537 0.01793 -0.00465
Sn11 -0.00210 0.00569 -0.00461
Sn12 0.00943 0.00144 -0.00382
Sn13 0.03345 -0.05618 0.00924
Sn14 -0.00013 0.00112 0.00046
Sn15 -0.00365 -0.00691 0.00504

Sn4 moved by -0.00532 0.00000 0.01402
O1 -0.05640 0.00072 0.12300
O2 0.01125 0.00438 -0.01730
O3 -0.00405 0.00030 -0.00515
O4 -0.00683 0.00136 -0.01598
O5 0.00764 -0.00518 0.00602
O6 -0.00492 -0.00276 0.01926
O7 -0.08959 -0.00294 0.15001
O8 -0.00468 -0.00726 -0.01122
O9 0.00098 0.00454 0.02210
O10 -0.00166 -0.00123 -0.00296
O11 -0.00476 -0.00329 -0.00311
O12 0.00080 -0.00075 -0.00172
O13 -0.00104 -0.00973 0.00389
O14 0.00416 0.00538 -0.00943
O15 -0.00449 -0.00042 -0.00531
O16 -0.00047 -0.00123 0.00096
O17 0.00755 0.00576 0.00777
O18 -0.00443 0.00283 0.01804
O19 -0.00409 0.00452 0.00883
O20 -0.00622 0.00584 -0.01091
O21 0.00360 0.00208 0.00598
O22 -0.00148 0.00085 -0.00211
O23 0.00088 -0.00048 -0.00213
O24 0.00252 -0.00497 -0.00358
O25 -0.00101 0.00797 0.00507
O26 0.00026 -0.00008 -0.00735
O27 -0.00567 0.00092 -0.00458
O28 0.00009 0.00381 -0.00468
O29 -0.00170 0.00251 0.00654
O30 0.00175 -0.00035 0.00507
O31 -0.00779 -0.01948 0.00936
O32 -0.00135 -0.00118 -0.00312
O33 -0.00106 -0.00895 0.02761
O34 -0.00004 0.00060 -0.01255
O35 -0.00617 0.00260 -0.00103
O36 -0.01205 -0.00242 -0.00867
Cl1 0.01242 -0.00004 -0.00550
Cl2 0.00385 -0.00253 -0.00286
Cl3 -0.00257 0.00138 0.00070
V1 0.00463 -0.00476 0.01336
V2 -0.02483 0.04969 0.02243
V3 0.00967 -0.03817 0.03508
V4 0.00713 0.00891 -0.00205
V5 0.00272 -0.00031 0.00344
V6 -0.02743 -0.03934 0.02496
V7 0.00192 -0.00037 -0.02490
V8 0.00992 -0.00117 0.00446
V9 -0.00530 0.00262 0.00468
Sn1 -0.00610 0.00008 -0.00265
Sn2 0.00286 -0.00346 -0.01085
Sn3 -0.00019 0.00248 0.00062
Sn4 0.17180 0.00369 -0.41696
Sn5 -0.00092 -0.00086 0.01670
Sn6 -0.00944 0.00099 -0.00745
Sn7 0.00368 0.00425 0.01137
Sn8 0.00144 -0.00014 0.00819
Sn9 0.00539 0.03851 0.04323
Sn10 0.01150 -0.00583 0.00184
Sn11 0.00718 0.00198 -0.00969
Sn12 0.00698 -0.00053 0.01870
Sn13 0.00364 -0.00136 -0.02852
Sn14 0.00213 0.00116 0.00867
Sn15 -0.00157 -0.00111 0.00644

Sn4 moved by 0.00532 0.00000 -0.01402
O1 0.05864 -0.00330 -0.13761
O2 -0.01073 -0.00388 0.01275
O3 -0.00116 -0.00040 0.00517
O4 0.00841 -0.00080 0.01783
O5 -0.00690 0.00508 -0.00281
O6 0.00439 0.00202 -0.01996
O7 0.07661 0.00280 -0.13471
O8 0.00308 0.00716 0.01031
O9 0.00334 -0.00502 -0.02324
O10 -0.00263 -0.00051 0.01061
O11 0.00840 0.00385 -0.00391
O12 -0.00313 0.00070 0.00193
O13 0.00355 0.00981 -0.00907
O14 -0.00442 -0.00540 0.00548
O15 0.00213 0.00043 0.00440
O16 0.00079 0.00124 0.00615
O17 -0.00688 -0.00642 -0.00557
O18 0.00347 -0.00343 -0.01906
O19 0.00534 -0.00445 -0.01148
O20 0.00649 -0.00718 0.01270
O21 0.00025 -0.00096 -0.00743
O22 -0.00282 0.00089 0.00975
O23 0.00274 -0.00005 -0.00488
O24 -0.00221 0.00377 0.00059
O25 -0.00152 -0.00539 -0.00516
O26 0.00010 -0.00017 0.00292
O27 0.00045 -0.00082 0.00460
O28 0.00148 -0.00438 0.00652
O29 0.00231 -0.00165 -0.00431
O30 -0.00205 0.00169 -0.00582
O31 0.00494 0.01939 -0.00841
O32 0.00161 0.00255 0.00495
O33 0.00167 0.00869 -0.02798
O34 -0.00280 -0.00061 0.00815
O35 0.00958 -0.00264 -0.00236
O36 0.01202 0.00349 0.00562
Cl1 0.00297 0.00004 -0.00101
Cl2 -0.00980 -0.00023 0.00526
Cl3 -0.00338 0.00139 0.00169
V1 -0.00051 0.00475 -0.01242
V2 0.02249 -0.04934 -0.02358
V3 -0.01587 0.03855 -0.02808
V4 -0.00583 -0.00883 0.00235
V5 0.00431 0.00183 -0.00908
V6 0.02355 0.04184 -0.02534
V7 -0.00597 0.00085 0.03146
V8 -0.00293 -0.00035 -0.01011
V9 0.00165 -0.00526 -0.00532
Sn1 0.00987 -0.00328 0.00468
Sn2 -0.00422 0.00119 0.01249
Sn3 0.00400 -0.00250 -0.01233
Sn4 -0.16647 -0.00421 0.41861
Sn5 0.00282 -0.00126 -0.01386
Sn6 0.00800 0.00131 0.00908
Sn7 0.00047 -0.00477 -0.01282
Sn8 -0.00080 0.00013 -0.01030
Sn9 -0.01217 -0.03730 -0.03404
Sn10 -0.00767 0.00904 0.00009
Sn11 -0.00577 -0.00202 0.00919
Sn12 -0.00280 0.00109 -0.02010
Sn13 -0.00512 0.00084 0.02936
Sn14 -0.00020 0.00098 -0.00592
Sn15 -0.00514 -0.00059 0.00343

Sn5 moved by 0.01254 -0.00822 0.00008
O1 0.00033 -0.00157 0.00390
O2 0.01526 -0.00744 -0.00404
O3 0.09672 -0.00558 0.02256
O4 0.00381 -0.00337 0.01292
O5 0.00207 -0.00206 0.00138
O6 0.00004 -0.00052 -0.00093
O7 -0.00263 0.00071 0.00108
O8 -0.00275 -0.00448 -0.00098
O9 -0.00024 -0.00047 -0.00092
O10 -0.00718 -0.00874 0.00966
O11 -0.00085 -0.00184 0.00023
O12 0.00064 0.00476 -0.00910
O13 0.00174 0.00027 -0.00265
O14 0.00005 0.00248 -0.00090
O15 0.00154 -0.00341 0.00050
O16 0.00148 -0.00066 0.00290
O17 0.00158 0.00105 -0.00014
O18 -0.00058 -0.00045 -0.00172
O19 0.00047 0.00056 -0.00236
O20 -0.00962 0.00902 0.00008
O21 -0.00037 0.00055 -0.00167
O22 -0.00758 0.00047 0.00154
O23 0.00028 0.00002 -0.00292
O24 0.00402 -0.00575 -0.01044
O25 -0.00067 0.00226 0.00139
O26 0.00059 -0.00012 -0.00309
O27 0.00044 0.00440 0.00140
O28 0.00013 0.00236 0.00248
O29 -0.00021 0.00063 -0.00166
O30 -0.00064 0.00086 -0.00199
O31 -0.00131 -0.00025 -0.00079
O32 -0.01031 0.00226 -0.00479
O33 -0.00197 0.00007 -0.00014
O34 -0.00893 0.00708 0.00526
O35 -0.00058 0.00240 0.00292
O36 -0.00057 0.00080 -0.00194
Cl1 0.00832 -0.00072 -0.00120
Cl2 -0.00154 -0.00206 0.00120
Cl3 -0.00444 0.00147 0.00193
V1 0.03537 -0.03608 0.01201
V2 0.00041 0.00275 -0.00229
V3 -0.00381 -0.00530 -0.00274
V4 -0.00252 0.00263 0.00195
V5 0.00856 -0.00678 -0.00469
V6 0.00096 -0.00150 -0.00687
V7 -0.00091 0.00002 0.00517
V8 0.01573 -0.00024 -0.01646
V9 0.00262 -0.00187 0.00364
Sn1 -0.00812 -0.00004 0.01180
Sn2 0.00149 -0.00107 0.00026
Sn3 0.00236 0.00867 -0.00725
Sn4 0.00101 0.00015 -0.00056
Sn5 -0.15145 0.05156 -0.02847
Sn6 0.00088 0.00150 0.00211
Sn7 0.02170 0.02635 0.01028
Sn8 -0.00489 -0.02267 -0.00519
Sn9 -0.00981 0.00788 0.00189
Sn10 -0.00144 -0.00132 0.00560
Sn11 0.00374 -0.00057 -0.00155
Sn12 0.01442 0.00005 -0.00412
Sn13 0.00019 -0.00007 0.00191
Sn14 -0.00069 -0.01669 0.00105
Sn15 -0.00232 -0.00233 0.00355

Sn5 moved by -0.01254 0.00822 -0.00008
O1 -0.00288 -0.00105 -0.00391
O2 -0.01492 0.00788 -0.00019
O3 -0.11064 0.00485 -0.02488
O4 -0.00233 0.00393 -0.01113
O5 -0.00158 0.00209 0.00188
O6 0.00001 0.00052 0.00048
O7 -0.00008 -0.00097 -0.00020
O8 0.00123 0.00445 0.00011
O9 0.00419 -0.00071 -0.00051
O10 0.00296 0.00698 -0.00220
O11 0.00446 0.00239 -0.00733
O12 -0.00298 -0.00479 0.00934
O13 0.00075 -0.00026 -0.00254
O14 -0.00030 -0.00251 -0.00310
O15 -0.00389 0.00342 -0.00140
O16 -0.00116 0.00066 0.00420
O17 -0.00102 -0.00189 0.00233
O18 0.00028 -0.00091 0.00097
O19 0.00084 -0.00057 -0.00046
O20 0.00979 -0.01039 0.00186
O21 0.00432 0.00062 0.00024
O22 0.00321 0.00126 0.00586
O23 0.00331 -0.00056 -0.00422
O24 -0.00380 0.00465 0.00751
O25 -0.00189 0.00035 -0.00138
O26 -0.00024 -0.00036 -0.00132
O27 -0.00582 -0.00435 -0.00142
O28 0.00138 -0.00288 -0.00059
O29 0.00078 0.00016 0.00388
O30 0.00033 0.00050 0.00125
O31 -0.00145 0.00044 0.00170
O32 0.01058 -0.00077 0.00661
O33 0.00254 -0.00007 -0.00047
O34 0.00619 -0.00706 -0.00947
O35 0.00413 -0.00239 -0.00623
O36 0.00082 0.00032 -0.00104
Cl1 0.00706 0.00072 -0.00535
Cl2 -0.00436 -0.00068 0.00116
Cl3 -0.00145 0.00130 0.00046
V1 -0.03164 0.03607 -0.01128
V2 -0.00225 -0.00279 0.00085
V3 -0.00236 0.00533 0.01023
V4 0.00394 -0.00263 -0.00144
V5 -0.00146 0.00821 -0.00082
V6 -0.00464 0.00432 0.00597
V7 -0.00330 -0.00002 0.00144
V8 -0.00886 -0.00129 0.01101
V9 -0.00619 -0.00086 -0.00438
Sn1 0.01214 -0.00329 -0.00975
Sn2 -0.00301 -0.00122 0.00133
Sn3 0.00142 -0.00860 -0.00439
Sn4 -0.00270 -0.00008 0.00139
Sn5 0.16284 -0.05295 0.03364
Sn6 -0.00239 0.00080 -0.00052
Sn7 -0.01777 -0.02709 -0.01182
Sn8 0.00539 0.02216 0.00304
Sn9 0.00307 -0.00623 0.00805
Sn10 0.00535 0.00460 -0.00361
Sn11 -0.00247 0.00055 0.00099
Sn12 -0.01014 0.00067 0.00256
Sn13 -0.00185 0.00000 -0.00111
Sn14 0.00287 0.01942 0.00178
Sn15 -0.00436 0.00064 0.00636

Sn5 moved by 0.01254 0.00822 0.00008
O1 0.00003 -0.00094 0.00351
O2 0.01481 0.00726 -0.00352
O3 0.09493 0.01180 0.02219
O4 0.00341 0.00396 0.01264
O5 0.00196 -0.00108 0.00128
O6 -0.00014 -0.00054 -0.00117
O7 -0.00225 0.00136 0.00092
O8 -0.00737 -0.00459 0.00178
O9 -0.00029 -0.00047 -0.00093
O10 -0.00916 -0.00900 0.00777
O11 -0.00109 -0.00174 -0.00039
O12 0.00265 0.00473 -0.00868
O13 0.00148 -0.00011 -0.00174
O14 -0.00044 -0.00059 -0.00264
O15 0.00094 -0.00464 0.00008
O16 -0.00044 -0.00275 0.00473
O17 0.00164 0.00187 0.00003
O18 -0.00050 -0.00047 -0.00153
O19 0.00039 0.00051 -0.00231
O20 -0.00507 0.00934 -0.00241
O21 -0.00023 0.00045 -0.00155
O22 -0.00761 0.00294 0.00147
O23 -0.00003 -0.00014 -0.00291
O24 0.00231 -0.00578 -0.01057
O25 -0.00054 0.00208 0.00069
O26 0.00122 -0.00255 -0.00177
O27 0.00073 0.00227 0.00179
O28 0.00236 0.00020 0.00057
O29 -0.00030 0.00016 -0.00125
O30 -0.00067 0.00084 -0.00186
O31 -0.00165 -0.00076 -0.00016
O32 -0.00911 0.00041 -0.00394
O33 -0.00150 0.00023 -0.00016
O34 -0.00710 0.00671 0.00617
O35 0.00000 0.00211 0.00274
O36 -0.00061 0.00018 -0.00174
Cl1 0.00643 0.00005 -0.00316
Cl2 -0.00125 -0.00129 0.00281
Cl3 -0.00423 0.00136 0.00191
V1 0.02658 -0.03520 0.01180
V2 0.00136 0.00227 -0.01089
V3 -0.00639 -0.00623 0.00037
V4 -0.00162 0.00353 0.00333
V5 0.00334 -0.00716 -0.00469
V6 0.00031 -0.00207 0.00032
V7 -0.00072 0.00005 0.00459
V8 0.01595 0.00057 -0.01592
V9 0.00213 0.00004 0.00336
Sn1 -0.00765 -0.00238 0.01160
Sn2 0.00155 -0.00066 0.00093
Sn3 0.00928 0.00783 -0.00684
Sn4 0.00077 0.00024 -0.00043
Sn5 -0.15236 -0.05511 -0.02681
Sn6 0.00081 0.00071 0.00201
Sn7 0.03151 0.02776 0.01157
Sn8 -0.00010 0.01302 -0.00112
Sn9 -0.00543 0.00667 -0.00294
Sn10 -0.00253 -0.00042 0.00355
Sn11 0.00314 -0.00002 -0.00215
Sn12 0.01410 -0.00352 -0.00413
Sn13 0.00020 -0.00019 0.00182
Sn14 -0.00569 0.02672 -0.00143
Sn15 -0.00225 0.00019 0.00343

Sn5 moved by -0.01254 -0.00822 -0.00008
O1 -0.00259 -0.00166 -0.00351
O2 -0.01444 -0.00674 -0.00071
O3 -0.10856 -0.01091 -0.02445
O4 -0.00193 -0.00349 -0.01084
O5 -0.00144 0.00111 0.00198
O6 0.00019 0.00057 0.00072
O7 -0.00042 -0.00160 -0.00007
O8 0.00569 0.00450 -0.00254
O9 0.00423 -0.00071 -0.00050
O10 0.00493 0.00721 -0.00035
O11 0.00467 0.00226 -0.00671
O12 -0.00500 -0.00476 0.00887
O13 0.00100 0.00011 -0.00344
O14 0.00015 0.00061 -0.00136
O15 -0.00345 0.00469 -0.00103
O16 0.00072 0.00277 0.00235
O17 -0.00112 -0.00273 0.00219
O18 0.00019 -0.00088 0.00078
O19 0.00091 -0.00053 -0.00052
O20 0.00537 -0.01075 0.00427
O21 0.00417 0.00072 0.00012
O22 0.00325 -0.00107 0.00594
O23 0.00361 -0.00038 -0.00421
O24 -0.00212 0.00471 0.00772
O25 -0.00201 0.00052 -0.00068
O26 -0.00083 0.00215 -0.00268
O27 -0.00599 -0.00216 -0.00177
O28 -0.00082 -0.00070 0.00135
O29 0.00089 0.00059 0.00345
O30 0.00037 0.00051 0.00111
O31 -0.00110 0.00091 0.00106
O32 0.00937 0.00100 0.00575
O33 0.00208 -0.00022 -0.00044
O34 0.00435 -0.00673 -0.01039
O35 0.00353 -0.00213 -0.00604
O36 0.00091 0.00104 -0.00126
Cl1 0.00895 -0.00006 -0.00340
Cl2 -0.00467 -0.00146 -0.00045
Cl3 -0.00167 0.00138 0.00048
V1 -0.02262 0.03527 -0.01098
V2 -0.00335 -0.00227 0.00922
V3 0.00018 0.00626 0.00709
V4 0.00305 -0.00361 -0.00283
V5 0.00369 0.00855 -0.00086
V6 -0.00393 0.00490 -0.00101
V7 -0.00347 -0.00004 0.00204
V8 -0.00907 -0.00197 0.01049
V9 -0.00571 -0.00275 -0.00410
Sn1 0.01165 -0.00080 -0.00953
Sn2 -0.00305 -0.00162 0.00065
Sn3 -0.00539 -0.00781 -0.00472
Sn4 -0.00245 -0.00018 0.00127
Sn5 0.16366 0.05201 0.03194
Sn6 -0.00232 0.00158 -0.00040
Sn7 -0.02785 -0.02843 -0.01325
Sn8 0.00093 -0.01352 -0.00095
Sn9 -0.00122 -0.00502 0.01290
Sn10 0.00643 0.00364 -0.00152
Sn11 -0.00187 0.00002 0.00157
Sn12 -0.00982 0.00393 0.00259
Sn13 -0.00185 0.00012 -0.00102
Sn14 0.00745 -0.02405 0.00420
Sn15 -0.00443 -0.00188 0.00648

Sn5 moved by -0.00532 0.00000 0.01402
O1 -0.00243 -0.00146 -0.01010
O2 -0.00618 0.00245 0.03897
O3 -0.02232 -0.00044 0.00954
O4 0.01683 -0.00040 -0.01939
O5 -0.00140 0.00668 -0.00954
O6 -0.00076 0.00007 -0.00417
O7 0.00801 -0.00528 -0.00952
O8 0.00632 0.00277 0.00478
O9 0.00069 -0.00034 -0.00548
O10 -0.00088 0.00111 0.01068
O11 0.00638 0.00431 -0.00776
O12 -0.00914 0.00313 0.00435
O13 0.00215 0.00070 -0.00745
O14 -0.00110 -0.00408 0.00314
O15 0.00083 0.00046 0.00314
O16 0.00003 0.00362 0.00516
O17 -0.00095 -0.00702 -0.01087
O18 -0.00074 -0.00047 -0.00377
O19 0.00406 -0.00301 -0.00694
O20 0.00757 -0.00670 0.00654
O21 0.00003 -0.00050 -0.00375
O22 -0.00322 0.00112 0.00997
O23 0.00173 0.00025 -0.00525
O24 -0.00593 -0.00374 0.00001
O25 -0.00184 -0.00103 -0.00413
O26 -0.00184 0.00570 0.00494
O27 -0.00178 -0.00006 0.00310
O28 0.00084 -0.00320 0.00306
O29 0.00141 0.00075 -0.00298
O30 -0.00215 0.00056 -0.00392
O31 -0.00162 0.00024 -0.00202
O32 0.00257 0.00106 0.00370
O33 0.00000 0.00020 -0.00528
O34 -0.00166 -0.00213 0.00810
O35 0.00574 -0.00377 -0.00550
O36 0.00156 0.00062 -0.00151
Cl1 0.00568 0.00052 -0.00030
Cl2 -0.00403 -0.00152 0.00393
Cl3 -0.00159 0.00147 0.00079
V1 0.00048 0.00873 -0.01757
V2 -0.01657 -0.01566 0.01592
V3 -0.00266 0.01352 0.01735
V4 0.00099 0.00363 0.00320
V5 0.00508 0.00265 -0.00735
V6 -0.01418 0.02256 0.01186
V7 -0.00291 0.00011 0.01297
V8 -0.01871 0.00097 -0.00763
V9 -0.00350 -0.00118 0.00093
Sn1 0.02894 -0.00219 0.03102
Sn2 -0.00105 -0.00049 0.01134
Sn3 0.00503 -0.00373 -0.01053
Sn4 -0.00499 -0.00092 0.01485
Sn5 0.03381 0.00075 -0.08679
Sn6 0.00037 0.00101 0.00662
Sn7 -0.00007 -0.00744 -0.01446
Sn8 -0.00009 0.00095 -0.00954
Sn9 -0.00365 -0.01485 0.02249
Sn10 0.00411 -0.00369 0.00471
Sn11 -0.00046 -0.00063 0.00870
Sn12 -0.00830 0.00157 -0.00950
Sn13 0.00029 0.00074 0.00774
Sn14 0.00103 0.00149 -0.00924
Sn15 -0.00383 -0.00053 0.00863

Sn5 moved by 0.00532 0.00000 -0.01402
O1 -0.00016 -0.00116 0.00994
O2 0.00771 -0.00201 -0.05057
O3 0.01765 0.00038 -0.00965
O4 -0.01505 0.00097 0.02102
O5 0.00198 -0.00673 0.01286
O6 0.00079 -0.00004 0.00368
O7 -0.01065 0.00485 0.01031
O8 -0.00798 -0.00288 -0.00574
O9 0.00327 -0.00083 0.00403
O10 -0.00342 -0.00289 -0.00300
O11 -0.00266 -0.00369 0.00064
O12 0.00691 -0.00318 -0.00428
O13 0.00034 -0.00069 0.00225
O14 0.00083 0.00412 -0.00716
O15 -0.00321 -0.00048 -0.00405
O16 0.00031 -0.00354 0.00196
O17 0.00150 0.00622 0.01316
O18 0.00043 -0.00089 0.00300
O19 -0.00277 0.00303 0.00418
O20 -0.00739 0.00537 -0.00477
O21 0.00394 0.00165 0.00234
O22 -0.00104 0.00062 -0.00237
O23 0.00189 -0.00075 -0.00182
O24 0.00624 0.00266 -0.00305
O25 -0.00072 0.00360 0.00409
O26 0.00222 -0.00607 -0.00939
O27 -0.00345 0.00016 -0.00309
O28 0.00071 0.00260 -0.00117
O29 -0.00081 0.00002 0.00521
O30 0.00185 0.00078 0.00317
O31 -0.00121 -0.00029 0.00295
O32 -0.00242 0.00036 -0.00195
O33 0.00063 -0.00019 0.00467
O34 -0.00116 0.00212 -0.01230
O35 -0.00220 0.00370 0.00213
O36 -0.00126 0.00057 -0.00152
Cl1 0.00968 -0.00051 -0.00615
Cl2 -0.00194 -0.00125 -0.00149
Cl3 -0.00433 0.00129 0.00160
V1 0.00380 -0.00902 0.01859
V2 0.01475 0.01616 -0.01763
V3 -0.00349 -0.01324 -0.00964
V4 0.00039 -0.00371 -0.00268
V5 0.00196 -0.00108 0.00169
V6 0.01082 -0.01998 -0.01289
V7 -0.00128 -0.00009 -0.00637
V8 0.02527 -0.00244 0.00186
V9 -0.00009 -0.00148 -0.00159
Sn1 -0.02541 -0.00105 -0.02934
Sn2 -0.00049 -0.00180 -0.00975
Sn3 -0.00121 0.00366 -0.00126
Sn4 0.00331 0.00096 -0.01389
Sn5 -0.03364 -0.00269 0.09742
Sn6 -0.00190 0.00129 -0.00504
Sn7 0.00439 0.00711 0.01309
Sn8 0.00072 -0.00076 0.00746
Sn9 -0.00304 0.01616 -0.01223
Sn10 -0.00024 0.00697 -0.00263
Sn11 0.00167 0.00062 -0.00925
Sn12 0.01253 -0.00104 0.00807
Sn13 -0.00188 -0.00081 -0.00693
Sn14 0.00089 0.00040 0.01201
Sn15 -0.00289 -0.00114 0.00130

Sn7 moved by 0.01254 -0.00822 0.00008
O1 -0.00090 -0.00137 0.00125
O2 -0.00405 -0.00336 -0.00361
O3 0.02159 -0.00980 0.00374
O4 0.00332 -0.00052 0.00115
O5 0.00023 -0.00210 -0.00016
O6 0.00296 0.00205 0.00394
O7 -0.00068 -0.00164 -0.00068
O8 0.02809 -0.00767 0.00585
O9 0.00074 -0.00012 -0.00059
O10 0.02059 -0.01555 -0.02191
O11 0.00328 0.00047 0.00275
O12 0.00612 -0.00033 -0.00599
O13 0.00132 0.00006 -0.00401
O14 -0.01411 0.00620 0.00030
O15 0.05539 -0.06887 0.02193
O16 0.00025 -0.00072 -0.00211
O17 -0.00619 -0.00191 0.00505
O18 0.00061 0.00121 0.00047
O19 0.00217 0.00367 -0.00748
O20 -0.00118 0.00381 -0.00004
O21 0.00121 0.00111 -0.00210
O22 0.00352 0.00516 -0.00258
O23 0.00188 0.00062 -0.00366
O24 0.04016 -0.01194 -0.05667
O25 -0.00102 0.00133 0.00123
O26 -0.00686 -0.00233 -0.00260
O27 0.00003 0.01409 -0.00040
O28 0.00053 0.00058 0.00241
O29 -0.00613 0.00109 -0.00302
O30 0.00411 -0.00346 0.00396
O31 0.00062 -0.00624 -0.00933
O32 0.07481 -0.06959 0.02336
O33 0.00021 -0.00106 -0.00082
O34 0.00047 0.00596 0.00793
O35 0.00170 0.00156 0.00152
O36 0.00144 0.01378 0.00449
Cl1 0.00635 -0.00049 -0.00206
Cl2 -0.00366 -0.00143 0.00049
Cl3 -0.00464 0.00141 0.00147
V1 -0.04039 -0.05568 -0.01549
V2 0.00388 0.01132 0.00239
V3 -0.00319 -0.00015 0.00265
V4 0.01493 -0.01638 -0.01817
V5 0.00425 -0.00580 -0.00479
V6 0.00502 0.00009 0.00213
V7 -0.00632 0.00067 0.00802
V8 -0.00133 -0.00546 -0.01453
V9 0.03160 -0.00994 0.03119
Sn1 0.00594 0.01958 -0.00692
Sn2 0.00146 -0.00110 -0.00322
Sn3 -0.00906 0.00953 0.00179
Sn4 -0.00273 -0.00134 -0.00142
Sn5 0.00768 0.00589 0.00616
Sn6 0.00019 0.00093 0.00256
Sn7 -0.26708 0.25488 0.03337
Sn8 0.04665 -0.00802 0.00775
Sn9 -0.00493 0.00316 0.00578
Sn10 0.00802 -0.00439 0.00209
Sn11 0.00222 0.00008 -0.00112
Sn12 -0.03241 -0.05248 -0.00750
Sn13 -0.00833 0.00085 0.00157
Sn14 0.01172 0.00298 -0.00307
Sn15 -0.00205 -0.00290 0.00531

Sn7 moved by -0.01254 0.00822 -0.00008
O1 -0.00164 -0.00124 -0.00121
O2 0.00448 0.00380 -0.00086
O3 -0.02756 0.00902 -0.00406
O4 -0.00171 0.00105 0.00076
O5 0.00029 0.00210 0.00341
O6 -0.00291 -0.00203 -0.00442
O7 -0.00203 0.00137 0.00150
O8 -0.02885 0.00835 -0.00652
O9 0.00315 -0.00106 -0.00084
O10 -0.02445 0.01360 0.02932
O11 0.00032 0.00006 -0.00971
O12 -0.00844 0.00038 0.00604
O13 0.00117 -0.00006 -0.00114
O14 0.01375 -0.00622 -0.00426
O15 -0.05176 0.06060 -0.01972
O16 0.00009 0.00072 0.00917
O17 0.00677 0.00101 -0.00288
O18 -0.00091 -0.00256 -0.00122
O19 -0.00088 -0.00369 0.00469
O20 0.00142 -0.00522 0.00184
O21 0.00268 0.00006 0.00067
O22 -0.00775 -0.00341 0.01010
O23 0.00171 -0.00115 -0.00336
O24 -0.03940 0.01127 0.05150
O25 -0.00153 0.00129 -0.00120
O26 0.00732 0.00194 -0.00177
O27 -0.00518 -0.01398 0.00041
O28 0.00104 -0.00110 -0.00056
O29 0.00676 -0.00038 0.00518
O30 -0.00444 0.00484 -0.00476
O31 -0.00343 0.00651 0.01028
O32 -0.08061 0.08050 -0.02489
O33 0.00033 0.00107 0.00022
O34 -0.00332 -0.00597 -0.01222
O35 0.00175 -0.00154 -0.00474
O36 -0.00107 -0.01246 -0.00748
Cl1 0.00901 0.00048 -0.00443
Cl2 -0.00226 -0.00133 0.00189
Cl3 -0.00131 0.00135 0.00093
V1 0.04478 0.05594 0.01648
V2 -0.00552 -0.01136 -0.00375
V3 -0.00296 0.00011 0.00476
V4 -0.01355 0.01638 0.01847
V5 0.00276 0.00731 -0.00084
V6 -0.00850 0.00271 -0.00284
V7 0.00217 -0.00068 -0.00142
V8 0.00842 0.00379 0.00880
V9 -0.03532 0.00743 -0.03218
Sn1 -0.00224 -0.02288 0.00911
Sn2 -0.00290 -0.00120 0.00478
Sn3 0.01275 -0.00939 -0.01360
Sn4 0.00108 0.00140 0.00225
Sn5 -0.00587 -0.00791 -0.00336
Sn6 -0.00165 0.00137 -0.00097
Sn7 0.27024 -0.25680 -0.03200
Sn8 -0.04564 0.00780 -0.00966
Sn9 -0.00181 -0.00144 0.00409
Sn10 -0.00419 0.00755 -0.00008
Sn11 -0.00090 -0.00008 0.00050
Sn12 0.03603 0.05260 0.00607
Sn13 0.00674 -0.00092 -0.00072
Sn14 -0.00988 -0.00093 0.00593
Sn15 -0.00464 0.00122 0.00457

Sn7 moved by 0.01254 0.00822 0.00008
O1 -0.00122 -0.00136 -0.00039
O2 -0.01304 -0.00624 0.00051
O3 0.07097 0.08064 0.03011
O4 -0.00001 0.00019 -0.00564
O5 -0.00731 -0.00176 -0.00180
O6 0.00317 0.00370 0.00242
O7 -0.00163 -0.00773 -0.00544
O8 0.07025 0.07445 0.01423
O9 0.00113 -0.00135 -0.00088
O10 0.02137 0.01562 -0.01676
O11 0.00296 0.00105 0.00189
O12 -0.00313 -0.00989 0.00698
O13 0.00161 0.00006 -0.00191
O14 -0.00391 0.00243 -0.00296
O15 0.02852 0.00850 0.00459
O16 0.00226 0.00023 0.00388
O17 -0.00559 -0.00377 0.00432
O18 0.00022 -0.00126 0.00018
O19 0.00168 0.00087 -0.00279
O20 0.00307 -0.01533 0.00254
O21 0.00167 0.00180 -0.00176
O22 0.00086 -0.00664 0.01175
O23 0.00201 -0.00079 -0.00187
O24 0.03454 0.01538 -0.04995
O25 -0.00109 0.00096 0.00065
O26 -0.00829 0.00258 -0.00253
O27 -0.00471 -0.00241 -0.00178
O28 -0.00002 -0.00102 0.00140
O29 0.00098 0.00117 -0.00195
O30 0.00305 -0.00130 0.00360
O31 -0.00006 0.00724 -0.00885
O32 0.02268 0.01468 0.00530
O33 0.00004 -0.00072 -0.00175
O34 0.00578 -0.00501 -0.01182
O35 0.00053 0.00112 -0.00121
O36 0.01031 0.00433 -0.00782
Cl1 0.00616 -0.00009 -0.00279
Cl2 -0.00340 -0.00131 0.00053
Cl3 -0.00323 0.00156 0.00175
V1 -0.03957 0.05264 -0.00853
V2 0.03345 0.00895 0.03427
V3 -0.00262 0.00176 0.00425
V4 0.00614 -0.02271 -0.00595
V5 0.00412 0.00706 -0.00260
V6 0.00505 0.00471 0.00016
V7 -0.00444 0.00125 0.00308
V8 -0.00583 -0.01422 0.00712
V9 0.00356 -0.01435 0.00275
Sn1 0.02009 0.01499 -0.02448
Sn2 0.00143 -0.00117 -0.00294
Sn3 -0.00236 0.00619 -0.02163
Sn4 -0.00369 -0.00034 0.00351
Sn5 0.04384 0.00733 0.01139
Sn6 0.00038 0.00099 0.00207
Sn7 -0.27977 -0.27522 0.02874
Sn8 0.00583 -0.00609 0.00276
Sn9 -0.00500 -0.00133 0.00582
Sn10 0.00945 0.00571 0.00119
Sn11 0.00157 0.00005 0.00033
Sn12 -0.03356 0.05495 -0.00847
Sn13 -0.00794 -0.00087 0.00271
Sn14 0.01437 -0.00037 -0.00360
Sn15 -0.00368 -0.00046 0.00405

Sn7 moved by -0.01254 -0.00822 -0.00008
O1 -0.00133 -0.00126 0.00040
O2 0.01347 0.00669 -0.00505
O3 -0.06974 -0.07148 -0.02655
O4 0.00159 0.00035 0.00746
O5 0.00788 0.00171 0.00512
O6 -0.00315 -0.00359 -0.00295
O7 -0.00094 0.00740 0.00619
O8 -0.07868 -0.08405 -0.01813
O9 0.00275 0.00018 -0.00055
O10 -0.02523 -0.01716 0.02420
O11 0.00064 -0.00050 -0.00883
O12 0.00085 0.00984 -0.00680
O13 0.00087 -0.00005 -0.00323
O14 0.00363 -0.00241 -0.00102
O15 -0.03157 -0.00798 -0.00579
O16 -0.00190 -0.00024 0.00326
O17 0.00605 0.00275 -0.00205
O18 -0.00053 -0.00010 -0.00093
O19 -0.00037 -0.00084 -0.00001
O20 -0.00283 0.01391 -0.00072
O21 0.00222 -0.00064 0.00033
O22 -0.00521 0.00839 -0.00424
O23 0.00158 0.00027 -0.00516
O24 -0.03412 -0.01667 0.04531
O25 -0.00147 0.00165 -0.00065
O26 0.00877 -0.00297 -0.00188
O27 -0.00042 0.00252 0.00179
O28 0.00158 0.00047 0.00044
O29 -0.00026 -0.00068 0.00399
O30 -0.00336 0.00270 -0.00442
O31 -0.00273 -0.00726 0.00975
O32 -0.02169 -0.01401 -0.00318
O33 0.00050 0.00071 0.00115
O34 -0.00854 0.00504 0.00751
O35 0.00290 -0.00108 -0.00202
O36 -0.00980 -0.00283 0.00461
Cl1 0.00921 0.00008 -0.00371
Cl2 -0.00252 -0.00144 0.00185
Cl3 -0.00271 0.00120 0.00066
V1 0.04325 -0.05245 0.00949
V2 -0.03569 -0.00897 -0.03594
V3 -0.00352 -0.00176 0.00319
V4 -0.00485 0.02248 0.00660
V5 0.00291 -0.00557 -0.00300
V6 -0.00852 -0.00205 -0.00085
V7 0.00028 -0.00128 0.00353
V8 0.01271 0.01254 -0.01281
V9 -0.00701 0.01176 -0.00339
Sn1 -0.01634 -0.01827 0.02624
Sn2 -0.00286 -0.00113 0.00443
Sn3 0.00626 -0.00604 0.00985
Sn4 0.00209 0.00040 -0.00265
Sn5 -0.04150 -0.00921 -0.00833
Sn6 -0.00187 0.00131 -0.00039
Sn7 0.28322 0.27572 -0.02871
Sn8 -0.00530 0.00601 -0.00487
Sn9 -0.00173 0.00297 0.00405
Sn10 -0.00548 -0.00248 0.00077
Sn11 -0.00025 -0.00004 -0.00097
Sn12 0.03799 -0.05479 0.00714
Sn13 0.00640 0.00080 -0.00177
Sn14 -0.01255 0.00255 0.00645
Sn15 -0.00301 -0.00118 0.00581

Sn7 moved by -0.00532 0.00000 0.01402
O1 -0.00160 -0.00161 -0.00687
O2 0.00820 0.00613 0.00531
O3 -0.00673 0.00413 0.01913
O4 -0.00728 -0.00286 0.00045
O5 0.00072 0.00079 -0.00117
O6 -0.00409 -0.00721 -0.01123
O7 0.00013 -0.00445 -0.00143
O8 -0.00552 -0.00250 0.02058
O9 0.00011 0.00052 -0.00687
O10 -0.05145 -0.00585 0.12567
O11 -0.00126 -0.00078 -0.02196
O12 -0.00444 0.00732 0.00793
O13 0.00154 0.00035 -0.01033
O14 0.00521 -0.00251 0.00505
O15 -0.00666 -0.00294 0.01975
O16 -0.00692 0.00437 0.00091
O17 0.01538 0.00391 -0.01472
O18 -0.00096 -0.00173 -0.00403
O19 0.00199 0.00045 -0.00387
O20 0.00246 -0.00254 0.00753
O21 -0.00128 0.00078 -0.00534
O22 -0.00375 0.01146 0.00798
O23 0.00188 0.00120 -0.00733
O24 -0.06131 -0.00538 0.12104
O25 -0.00114 0.00099 -0.00622
O26 -0.00076 0.00114 0.00348
O27 -0.00060 -0.00049 0.00672
O28 0.00064 0.00005 0.00117
O29 0.00032 0.00114 -0.00319
O30 -0.00603 0.00788 -0.01230
O31 -0.01285 -0.00281 -0.00529
O32 -0.00074 0.00008 0.02243
O33 -0.00243 -0.00030 -0.00607
O34 -0.00483 -0.00659 0.01166
O35 0.00365 -0.00464 -0.00819
O36 -0.00645 -0.01480 0.00680
Cl1 0.01470 0.00138 -0.00729
Cl2 -0.00287 -0.00138 0.00110
Cl3 0.00224 0.00092 -0.00112
V1 0.00854 0.00183 -0.03019
V2 0.00639 0.01135 -0.00246
V3 -0.00443 0.00289 0.01065
V4 -0.02226 0.04175 0.01971
V5 0.00441 -0.00090 -0.00151
V6 -0.00817 0.00264 -0.00517
V7 0.00103 -0.00475 0.01383
V8 0.01093 0.04185 0.02714
V9 0.00603 -0.00825 0.00050
Sn1 -0.02616 -0.04047 0.02520
Sn2 -0.00365 -0.00091 0.01852
Sn3 0.00602 -0.03770 0.03201
Sn4 0.00120 0.00381 0.01266
Sn5 0.00359 -0.00314 -0.01048
Sn6 0.00043 0.00103 0.00799
Sn7 0.15322 0.00082 -0.38071
Sn8 0.00170 0.00221 -0.01294
Sn9 0.00413 0.00026 0.01406
Sn10 -0.00278 0.00404 0.00552
Sn11 0.00090 -0.00007 0.00731
Sn12 0.00897 0.00088 -0.02793
Sn13 0.00573 0.00003 0.02045
Sn14 -0.00793 0.00098 -0.00681
Sn15 -0.00502 -0.00381 0.01283

Sn7 moved by 0.00532 0.00000 -0.01402
O1 -0.00095 -0.00100 0.00685
O2 -0.00783 -0.00587 -0.00984
O3 0.00099 -0.00503 -0.01947
O4 0.00884 0.00338 0.00142
O5 -0.00016 -0.00081 0.00445
O6 0.00409 0.00734 0.01074
O7 -0.00282 0.00434 0.00221
O8 0.00445 0.00325 -0.02128
O9 0.00380 -0.00167 0.00545
O10 0.04309 0.00408 -0.10421
O11 0.00488 0.00135 0.01495
O12 0.00214 -0.00736 -0.00786
O13 0.00095 -0.00035 0.00517
O14 -0.00560 0.00254 -0.00901
O15 0.00385 0.00363 -0.02091
O16 0.00721 -0.00433 0.00617
O17 -0.01492 -0.00496 0.01698
O18 0.00063 0.00040 0.00328
O19 -0.00065 -0.00042 0.00107
O20 -0.00224 0.00118 -0.00575
O21 0.00520 0.00039 0.00390
O22 -0.00056 -0.00970 -0.00031
O23 0.00175 -0.00168 0.00031
O24 0.07017 0.00400 -0.13751
O25 -0.00140 0.00163 0.00621
O26 0.00119 -0.00159 -0.00803
O27 -0.00454 0.00062 -0.00671
O28 0.00091 -0.00060 0.00064
O29 0.00039 -0.00065 0.00526
O30 0.00574 -0.00654 0.01156
O31 0.01046 0.00313 0.00608
O32 0.00161 0.00064 -0.02028
O33 0.00302 0.00028 0.00548
O34 0.00196 0.00650 -0.01587
O35 -0.00023 0.00469 0.00490
O36 0.00699 0.01635 -0.01004
Cl1 0.00071 -0.00137 0.00077
Cl2 -0.00307 -0.00139 0.00129
Cl3 -0.00814 0.00183 0.00351
V1 -0.00449 -0.00242 0.03103
V2 -0.00841 -0.01153 0.00131
V3 -0.00172 -0.00289 -0.00318
V4 0.02388 -0.04205 -0.01933
V5 0.00262 0.00246 -0.00403
V6 0.00468 0.00001 0.00458
V7 -0.00524 0.00474 -0.00722
V8 -0.00395 -0.04308 -0.03242
V9 -0.00954 0.00556 -0.00108
Sn1 0.03040 0.03761 -0.02344
Sn2 0.00218 -0.00141 -0.01700
Sn3 -0.00222 0.03729 -0.04309
Sn4 -0.00278 -0.00376 -0.01185
Sn5 -0.00183 0.00097 0.01325
Sn6 -0.00194 0.00127 -0.00631
Sn7 -0.15445 -0.00078 0.37843
Sn8 -0.00121 -0.00216 0.01080
Sn9 -0.01078 0.00142 -0.00416
Sn10 0.00679 -0.00085 -0.00354
Sn11 0.00037 0.00009 -0.00792
Sn12 -0.00495 0.00013 0.02653
Sn13 -0.00739 -0.00010 -0.01960
Sn14 0.00980 0.00114 0.00958
Sn15 -0.00172 0.00212 -0.00291

Sn8 moved by 0.01254 -0.00822 0.00008
O1 -0.00102 -0.00104 0.00083
O2 -0.00014 0.00072 -0.00264
O3 -0.00143 0.00546 0.00029
O4 0.00008 0.00266 0.00186
O5 -0.00032 0.00051 -0.00002
O6 0.00035 -0.00017 -0.00095
O7 -0.00188 -0.00154 -0.00013
O8 -0.01354 0.00123 -0.00675
O9 0.00005 -0.00055 -0.00091
O10 -0.00857 0.00723 0.00952
O11 -0.00069 0.00219 -0.00055
O12 -0.00236 0.00005 0.00046
O13 0.00255 -0.00027 0.00197
O14 0.01455 -0.00854 -0.00076
O15 0.09074 -0.00858 0.01688
O16 0.00351 -0.00353 0.01355
O17 0.00251 -0.00122 -0.00016
O18 -0.00067 -0.00144 -0.00158
O19 -0.00031 -0.00018 -0.00020
O20 -0.00239 -0.00616 0.00078
O21 0.00023 0.00045 -0.00081
O22 -0.00699 -0.00662 0.01138
O23 -0.00075 -0.00256 0.00012
O24 0.00095 0.00426 -0.01106
O25 -0.00066 0.00151 0.00029
O26 0.00070 0.00192 -0.00185
O27 -0.00085 -0.00482 0.00084
O28 0.00258 -0.00090 0.00008
O29 0.00177 0.00148 0.00023
O30 -0.00080 0.00137 -0.00165
O31 -0.00235 0.00176 0.00038
O32 -0.00764 0.00601 0.00315
O33 -0.00127 0.00014 -0.00077
O34 -0.00694 -0.00085 -0.00327
O35 -0.00013 -0.00031 -0.00021
O36 0.00224 -0.00594 -0.01013
Cl1 0.00631 0.00013 -0.00249
Cl2 -0.00119 -0.00166 0.00311
Cl3 -0.00167 0.00073 0.00082
V1 0.01743 0.00273 -0.00273
V2 0.00295 -0.00089 0.00361
V3 -0.00250 -0.00092 0.00237
V4 -0.00801 0.00167 0.00878
V5 0.00284 0.00850 -0.00387
V6 -0.00051 0.00687 -0.00326
V7 0.00040 0.00001 0.00133
V8 0.00794 -0.00776 -0.00333
V9 0.00087 -0.00628 -0.01193
Sn1 -0.00006 -0.00512 0.00472
Sn2 0.00140 -0.00140 0.00083
Sn3 0.01471 -0.00083 -0.01931
Sn4 0.00022 -0.00022 0.00192
Sn5 0.00123 -0.01507 0.00058
Sn6 0.00135 0.00106 -0.00013
Sn7 0.03224 -0.03215 0.01066
Sn8 -0.14168 0.05137 -0.02281
Sn9 -0.00513 -0.00501 -0.00243
Sn10 -0.00176 0.00413 0.00309
Sn11 0.00208 0.00052 -0.00020
Sn12 0.02321 0.03028 0.00985
Sn13 0.00033 0.00023 0.00181
Sn14 -0.00491 -0.02055 -0.00072
Sn15 -0.00921 0.00588 0.00149

Sn8 moved by -0.01254 0.00822 -0.00008
O1 -0.00154 -0.00157 -0.00081
O2 0.00050 -0.00028 -0.00177
O3 -0.00397 -0.00556 -0.00033
O4 0.00144 -0.00217 0.00002
O5 0.00082 -0.00052 0.00331
O6 -0.00031 0.00019 0.00049
O7 -0.00086 0.00137 0.00102
O8 0.01196 -0.00119 0.00583
O9 0.00389 -0.00063 -0.00052
O10 0.00432 -0.00900 -0.00208
O11 0.00428 -0.00165 -0.00657
O12 0.00001 -0.00008 -0.00030
O13 -0.00006 0.00026 -0.00717
O14 -0.01482 0.00848 -0.00311
O15 -0.10117 0.00789 -0.01945
O16 -0.00325 0.00357 -0.00655
O17 -0.00197 0.00044 0.00236
O18 0.00037 0.00008 0.00083
O19 0.00164 0.00017 -0.00264
O20 0.00272 0.00467 0.00108
O21 0.00372 0.00073 -0.00062
O22 0.00275 0.00843 -0.00391
O23 0.00435 0.00203 -0.00722
O24 -0.00071 -0.00539 0.00820
O25 -0.00189 0.00111 -0.00028
O26 -0.00032 -0.00243 -0.00259
O27 -0.00445 0.00486 -0.00083
O28 -0.00103 0.00039 0.00182
O29 -0.00119 -0.00073 0.00195
O30 0.00050 -0.00002 0.00091
O31 -0.00039 -0.00155 0.00054
O32 0.00778 -0.00448 -0.00118
O33 0.00183 -0.00014 0.00016
O34 0.00407 0.00079 -0.00099
O35 0.00366 0.00030 -0.00309
O36 -0.00199 0.00712 0.00718
Cl1 0.00909 -0.00011 -0.00403
Cl2 -0.00473 -0.00109 -0.00076
Cl3 -0.00423 0.00203 0.00154
V1 -0.01311 -0.00254 0.00353
V2 -0.00469 0.00087 -0.00511
V3 -0.00368 0.00092 0.00507
V4 0.00959 -0.00176 -0.00821
V5 0.00419 -0.00698 -0.00168
V6 -0.00317 -0.00426 0.00259
V7 -0.00461 -0.00001 0.00530
V8 -0.00085 0.00628 -0.00217
V9 -0.00461 0.00362 0.01099
Sn1 0.00396 0.00188 -0.00273
Sn2 -0.00291 -0.00090 0.00076
Sn3 -0.01104 0.00077 0.00772
Sn4 -0.00189 0.00029 -0.00112
Sn5 0.00089 0.01351 0.00228
Sn6 -0.00287 0.00124 0.00172
Sn7 -0.02856 0.03165 -0.01227
Sn8 0.15133 -0.05076 0.02238
Sn9 -0.00153 0.00674 0.01238
Sn10 0.00564 -0.00084 -0.00108
Sn11 -0.00079 -0.00052 -0.00038
Sn12 -0.01926 -0.02983 -0.01135
Sn13 -0.00200 -0.00031 -0.00102
Sn14 0.00673 0.02225 0.00353
Sn15 0.00248 -0.00761 0.00843

Sn8 moved by -0.00532 0.00000 0.01402
O1 -0.00089 -0.00221 -0.00384
O2 -0.00064 0.00344 0.00416
O3 -0.00042 -0.00106 0.00358
O4 0.00090 -0.00313 0.00209
O5 0.00023 0.00000 -0.00120
O6 -0.00464 0.00000 -0.00743
O7 0.00096 0.00509 -0.00425
O8 0.00346 0.00000 0.00365
O9 0.00034 0.00027 -0.00508
O10 -0.00057 -0.00331 0.00843
O11 0.00685 -0.00451 -0.00828
O12 -0.00116 0.00000 0.00100
O13 0.00086 0.00000 -0.01629
O14 -0.00219 0.00000 0.03267
O15 -0.02361 0.00000 0.00889
O16 0.01067 0.00000 -0.01453
O17 -0.00101 0.00516 -0.01057
O18 -0.00048 -0.00129 -0.00332
O19 0.00953 0.00000 -0.01288
O20 0.00901 0.00267 0.00610
O21 0.00034 -0.00027 -0.00508
O22 -0.00057 0.00331 0.00843
O23 0.00685 0.00451 -0.00828
O24 -0.00437 0.00165 0.00081
O25 -0.00089 0.00221 -0.00384
O26 -0.00064 -0.00344 0.00416
O27 -0.00042 0.00106 0.00358
O28 0.00090 0.00313 0.00209
O29 -0.00101 -0.00516 -0.01057
O30 -0.00048 0.00129 -0.00332
O31 0.00096 -0.00509 -0.00425
O32 0.00901 -0.00267 0.00610
O33 -0.00197 0.00000 -0.00437
O34 -0.00299 0.00000 0.00799
O35 0.00158 0.00000 -0.00302
O36 -0.00437 -0.00165 0.00081
Cl1 0.00821 0.00000 -0.00329
Cl2 -0.00386 -0.00131 0.00343
Cl3 -0.00386 0.00131 0.00343
V1 -0.00778 0.00000 -0.01149
V2 -0.00055 0.00000 -0.00171
V3 -0.00321 0.00000 0.00730
V4 0.02550 0.00000 0.02698
V5 0.00539 -0.00322 -0.00697
V6 -0.02023 -0.02574 0.01954
V7 -0.00715 0.00000 0.02007
V8 0.00539 0.00322 -0.00697
V9 -0.02023 0.02574 0.01954
Sn1 0.00277 -0.00737 0.00410
Sn2 -0.00119 -0.00139 0.01095
Sn3 -0.01796 0.00000 -0.00746
Sn4 -0.00048 0.00150 0.00935
Sn5 -0.00012 0.00079 -0.00736
Sn6 -0.00119 0.00139 0.01095
Sn7 -0.00173 0.00854 -0.01457
Sn8 0.03717 0.00000 -0.09030
Sn9 -0.00346 0.01617 0.02194
Sn10 0.00277 0.00737 0.00410
Sn11 0.00248 0.00000 0.00496
Sn12 -0.00173 -0.00854 -0.01457
Sn13 -0.00048 -0.00150 0.00935
Sn14 -0.00012 -0.00079 -0.00736
Sn15 -0.00346 -0.01617 0.02194

Sn8 moved by 0.00532 0.00000 -0.01402
O1 -0.00166 -0.00041 0.00385
O2 0.00102 -0.00301 -0.00861
O3 -0.00484 0.00103 -0.00359
O4 0.00065 0.00356 -0.00016
O5 0.00026 0.00000 0.00449
O6 0.00471 0.00000 0.00700
O7 -0.00374 -0.00532 0.00517
O8 -0.00517 0.00000 -0.00464
O9 0.00364 -0.00146 0.00366
O10 -0.00372 0.00154 -0.00086
O11 -0.00316 0.00495 0.00113
O12 -0.00115 0.00000 -0.00091
O13 0.00160 0.00000 0.01095
O14 0.00277 0.00000 -0.04345
O15 0.02152 0.00000 -0.01005
O16 -0.01020 0.00000 0.02142
O17 0.00159 -0.00596 0.01285
O18 0.00016 -0.00008 0.00255
O19 -0.00828 0.00000 0.01011
O20 -0.00883 -0.00419 -0.00434
O21 0.00364 0.00146 0.00366
O22 -0.00372 -0.00154 -0.00086
O23 -0.00316 -0.00495 0.00113
O24 0.00470 -0.00278 -0.00388
O25 -0.00166 0.00041 0.00385
O26 0.00102 0.00301 -0.00861
O27 -0.00484 -0.00103 -0.00359
O28 0.00065 -0.00356 -0.00016
O29 0.00159 0.00596 0.01285
O30 0.00016 0.00008 0.00255
O31 -0.00374 0.00532 0.00517
O32 -0.00883 0.00419 -0.00434
O33 0.00256 0.00000 0.00377
O34 0.00024 0.00000 -0.01219
O35 0.00197 0.00000 -0.00027
O36 0.00470 0.00278 -0.00388
Cl1 0.00718 0.00000 -0.00322
Cl2 -0.00209 -0.00144 -0.00097
Cl3 -0.00209 0.00144 -0.00097
V1 0.01198 0.00000 0.01251
V2 -0.00111 0.00000 0.00025
V3 -0.00298 0.00000 0.00016
V4 -0.02427 0.00000 -0.02670
V5 0.00164 0.00465 0.00130
V6 0.01688 0.02874 -0.02063
V7 0.00296 0.00000 -0.01344
V8 0.00164 -0.00465 0.00130
V9 0.01688 -0.02874 -0.02063
Sn1 0.00105 0.00413 -0.00207
Sn2 -0.00036 -0.00091 -0.00936
Sn3 0.02133 0.00000 -0.00439
Sn4 -0.00120 -0.00143 -0.00856
Sn5 0.00207 -0.00308 0.01015
Sn6 -0.00036 0.00091 -0.00936
Sn7 0.00603 -0.00940 0.01322
Sn8 -0.03793 0.00000 0.09586
Sn9 -0.00321 -0.01412 -0.01172
Sn10 0.00105 -0.00413 -0.00207
Sn11 -0.00122 0.00000 -0.00552
Sn12 0.00603 0.00940 0.01322
Sn13 -0.00120 0.00143 -0.00856
Sn14 0.00207 0.00308 0.01015
Sn15 -0.00321 0.01412 -0.01172

Sn9 moved by 0.01254 -0.00822 0.00008
O1 0.00041 -0.03333 -0.01404
O2 0.00007 -0.00010 -0.00337
O3 -0.00174 0.00146 -0.00420
O4 0.02135 -0.04854 0.03802
O5 0.00004 0.00070 0.00044
O6 0.00029 0.00188 0.00147
O7 -0.00169 0.00035 0.00215
O8 -0.00036 -0.00134 -0.00108
O9 0.00538 -0.01128 0.01374
O10 -0.00451 -0.00490 -0.00946
O11 0.06891 -0.01682 -0.00316
O12 -0.00107 0.00062 -0.00124
O13 0.03566 -0.07271 0.04151
O14 0.00009 -0.00029 -0.00005
O15 0.00082 -0.00215 0.00147
O16 0.02131 -0.03050 -0.00597
O17 -0.00016 -0.00058 0.00491
O18 0.00132 -0.00555 -0.00222
O19 0.00552 -0.00164 -0.00568
O20 -0.00010 -0.00023 0.00106
O21 0.00695 0.00473 -0.00446
O22 -0.00403 -0.00239 0.00931
O23 0.00538 -0.00505 -0.00486
O24 -0.00005 -0.00057 -0.00178
O25 -0.00021 0.01189 0.00000
O26 0.00026 0.00025 -0.00287
O27 -0.00356 0.00102 0.00013
O28 -0.00343 0.00675 -0.00153
O29 0.00091 -0.00028 -0.00046
O30 -0.00144 0.00253 -0.00303
O31 -0.00141 0.00169 -0.00010
O32 -0.00095 0.00197 -0.00050
O33 -0.00328 0.00378 0.00141
O34 -0.00566 0.00669 -0.00275
O35 -0.00814 0.01439 -0.00085
O36 0.00046 0.00038 -0.00184
Cl1 0.00381 -0.00303 -0.00381
Cl2 0.02305 0.00039 -0.01024
Cl3 -0.01187 0.00308 0.00406
V1 0.00362 -0.00309 0.00167
V2 -0.00038 -0.00147 -0.00019
V3 -0.00760 -0.04648 -0.00556
V4 -0.00030 0.00123 -0.00099
V5 0.03214 -0.00823 -0.00488
V6 -0.00238 0.00352 -0.00173
V7 -0.02263 0.01022 0.03073
V8 0.04779 -0.03123 0.02575
V9 -0.00111 -0.00269 0.00115
Sn1 0.00345 -0.00285 0.00260
Sn2 0.01861 -0.00166 -0.02073
Sn3 0.00075 0.04221 0.01765
Sn4 -0.00564 -0.00311 -0.01565
Sn5 -0.00763 0.00283 0.00709
Sn6 -0.00282 0.00613 0.00411
Sn7 0.00038 0.00186 0.00571
Sn8 0.00061 -0.00263 -0.00980
Sn9 -0.21111 0.27567 -0.06849
Sn10 0.00245 0.00117 0.00252
Sn11 0.01326 -0.00596 0.00263
Sn12 0.00201 0.00034 -0.00392
Sn13 -0.00026 -0.00568 0.00207
Sn14 0.00184 -0.00026 0.00152
Sn15 -0.01339 -0.05310 -0.00332

Sn9 moved by -0.01254 0.00822 -0.00008
O1 -0.00271 0.03002 0.01366
O2 0.00031 0.00057 -0.00103
O3 -0.00349 -0.00154 0.00421
O4 -0.02000 0.05198 -0.03881
O5 0.00048 -0.00070 0.00279
O6 -0.00023 -0.00184 -0.00189
O7 -0.00108 -0.00054 -0.00125
O8 -0.00120 0.00135 0.00018
O9 -0.00167 0.01017 -0.01524
O10 0.00022 0.00317 0.01703
O11 -0.07293 0.01692 -0.00438
O12 -0.00123 -0.00062 0.00136
O13 -0.03293 0.06882 -0.04316
O14 -0.00036 0.00029 -0.00391
O15 -0.00314 0.00216 -0.00240
O16 -0.02129 0.03050 0.01302
O17 0.00072 -0.00021 -0.00276
O18 -0.00159 0.00418 0.00149
O19 -0.00428 0.00163 0.00291
O20 0.00037 -0.00123 0.00077
O21 -0.00309 -0.00359 0.00302
O22 -0.00031 0.00416 -0.00182
O23 -0.00189 0.00447 -0.00216
O24 0.00033 -0.00056 -0.00122
O25 -0.00233 -0.00929 0.00004
O26 0.00012 -0.00072 -0.00153
O27 -0.00166 -0.00095 -0.00011
O28 0.00502 -0.00727 0.00345
O29 -0.00034 0.00107 0.00264
O30 0.00116 -0.00120 0.00231
O31 -0.00135 -0.00150 0.00100
O32 0.00122 -0.00052 0.00233
O33 0.00372 -0.00376 -0.00205
O34 0.00286 -0.00671 -0.00141
O35 0.01163 -0.01452 -0.00236
O36 -0.00018 0.00076 -0.00116
Cl1 0.01157 0.00299 -0.00271
Cl2 -0.02593 -0.00288 0.01146
Cl3 0.00599 -0.00029 -0.00166
V1 0.00050 0.00309 -0.00079
V2 -0.00133 0.00147 -0.00128
V3 0.00170 0.04673 0.01300
V4 0.00165 -0.00124 0.00153
V5 -0.02506 0.00972 -0.00083
V6 -0.00113 -0.00079 0.00100
V7 0.01855 -0.01019 -0.02433
V8 -0.04132 0.03019 -0.03201
V9 -0.00241 -0.00004 -0.00189
Sn1 0.00034 -0.00042 -0.00054
Sn2 -0.02020 -0.00069 0.02245
Sn3 0.00317 -0.04242 -0.02947
Sn4 0.00412 0.00310 0.01632
Sn5 0.00952 -0.00494 -0.00426
Sn6 0.00136 -0.00380 -0.00251
Sn7 0.00375 -0.00246 -0.00718
Sn8 -0.00007 0.00262 0.00772
Sn9 0.20980 -0.27209 0.08033
Sn10 0.00134 0.00210 -0.00047
Sn11 -0.01192 0.00595 -0.00312
Sn12 0.00211 0.00026 0.00249
Sn13 -0.00138 0.00564 -0.00126
Sn14 0.00007 0.00237 0.00126
Sn15 0.00632 0.05107 0.01321

Sn9 moved by 0.01254 0.00822 0.00008
O1 0.04254 0.09002 0.06766
O2 -0.00016 0.00059 -0.00002
O3 -0.00113 0.00181 0.00190
O4 0.01942 0.03527 -0.01146
O5 0.00031 0.00079 0.00024
O6 -0.00326 -0.00476 -0.00512
O7 -0.00090 0.00224 0.00098
O8 -0.00174 -0.00104 -0.00147
O9 0.00639 0.00859 0.01303
O10 -0.00589 0.00142 -0.00696
O11 0.06534 0.01528 -0.00201
O12 -0.00122 0.00048 0.00042
O13 0.00650 0.03287 -0.01126
O14 -0.00084 0.00007 -0.00325
O15 -0.00045 -0.00099 -0.00432
O16 0.02120 0.02697 0.02643
O17 -0.00059 -0.00046 0.00491
O18 0.00151 0.00529 -0.00359
O19 -0.00096 -0.00072 0.00287
O20 0.00078 -0.00128 0.00175
O21 -0.00090 -0.00244 -0.00037
O22 -0.00769 -0.00591 0.00520
O23 -0.00747 -0.01545 -0.00314
O24 -0.00006 -0.00042 -0.00175
O25 -0.00234 -0.00615 -0.00086
O26 -0.00010 -0.00071 -0.00255
O27 -0.00369 -0.00063 0.00024
O28 -0.00330 -0.00929 0.00248
O29 -0.00012 -0.00040 0.00001
O30 0.00056 -0.00196 0.00146
O31 -0.00099 -0.00107 -0.00066
O32 0.00087 0.00226 0.00058
O33 0.00678 -0.00602 -0.00353
O34 -0.00456 0.00374 0.00282
O35 0.00320 0.00567 -0.00095
O36 0.00037 0.00021 -0.00257
Cl1 -0.00395 -0.00163 -0.00135
Cl2 0.02254 -0.00283 -0.00984
Cl3 0.00013 0.00233 0.00030
V1 0.00242 -0.00009 -0.00425
V2 -0.00011 -0.00021 0.00049
V3 -0.01382 0.03996 -0.00504
V4 0.00312 0.00061 0.00255
V5 0.03076 0.00636 -0.00651
V6 -0.00220 -0.00052 -0.00234
V7 -0.00490 0.00495 -0.01591
V8 -0.00180 -0.03319 0.00963
V9 -0.00099 0.00035 -0.00010
Sn1 0.00125 -0.00337 -0.00045
Sn2 0.01931 -0.00114 -0.02121
Sn3 0.05649 0.03926 0.02923
Sn4 -0.01585 -0.00690 0.02499
Sn5 0.00090 0.00162 -0.00786
Sn6 0.00938 0.00602 0.00229
Sn7 0.00049 -0.00257 0.00509
Sn8 -0.00776 -0.00351 0.00479
Sn9 -0.21523 -0.28071 -0.07931
Sn10 0.00287 0.00213 0.00274
Sn11 -0.00062 -0.00655 0.00471
Sn12 0.00311 0.00274 -0.00003
Sn13 -0.00010 0.00668 0.00244
Sn14 0.00214 0.00227 0.00127
Sn15 -0.01495 0.05405 -0.00344

Sn9 moved by -0.01254 -0.00822 -0.00008
O1 -0.04453 -0.08774 -0.06314
O2 0.00054 -0.00012 -0.00437
O3 -0.00409 -0.00188 -0.00191
O4 -0.01827 -0.03491 0.01333
O5 0.00020 -0.00079 0.00301
O6 0.00333 0.00480 0.00470
O7 -0.00187 -0.00244 -0.00009
O8 0.00017 0.00104 0.00057
O9 -0.00265 -0.00986 -0.01455
O10 0.00161 -0.00327 0.01448
O11 -0.06958 -0.01444 -0.00558
O12 -0.00108 -0.00048 -0.00031
O13 -0.00369 -0.03254 0.00606
O14 0.00057 -0.00006 -0.00072
O15 -0.00187 0.00099 0.00340
O16 -0.02106 -0.02891 -0.02123
O17 0.00116 -0.00033 -0.00276
O18 -0.00180 -0.00664 0.00283
O19 0.00221 0.00071 -0.00565
O20 -0.00052 -0.00017 0.00007
O21 0.00473 0.00360 -0.00108
O22 0.00336 0.00770 0.00232
O23 0.01100 0.01503 -0.00386
O24 0.00034 -0.00072 -0.00126
O25 -0.00020 0.00872 0.00089
O26 0.00048 0.00024 -0.00186
O27 -0.00154 0.00070 -0.00023
O28 0.00487 0.00878 -0.00057
O29 0.00070 0.00119 0.00214
O30 -0.00085 0.00329 -0.00219
O31 -0.00178 0.00128 0.00156
O32 -0.00061 -0.00080 0.00124
O33 -0.00628 0.00604 0.00291
O34 0.00176 -0.00372 -0.00704
O35 0.00025 -0.00564 -0.00226
O36 -0.00008 0.00093 -0.00044
Cl1 0.01928 0.00160 -0.00513
Cl2 -0.02553 -0.00026 0.01108
Cl3 -0.00603 0.00046 0.00208
V1 0.00168 0.00008 0.00517
V2 -0.00159 0.00021 -0.00197
V3 0.00742 -0.03986 0.01252
V4 -0.00178 -0.00061 -0.00201
V5 -0.02367 -0.00490 0.00083
V6 -0.00131 0.00325 0.00162
V7 0.00089 -0.00491 0.02234
V8 0.00900 0.03183 -0.01523
V9 -0.00252 -0.00308 -0.00061
Sn1 0.00254 0.00011 0.00251
Sn2 -0.02092 -0.00110 0.02295
Sn3 -0.05342 -0.03980 -0.04182
Sn4 0.01421 0.00695 -0.02428
Sn5 0.00095 -0.00373 0.01066
Sn6 -0.01085 -0.00372 -0.00060
Sn7 0.00364 0.00199 -0.00654
Sn8 0.00832 0.00350 -0.00685
Sn9 0.21397 0.27990 0.08906
Sn10 0.00093 0.00113 -0.00067
Sn11 0.00195 0.00650 -0.00530
Sn12 0.00102 -0.00215 -0.00142
Sn13 -0.00154 -0.00676 -0.00164
Sn14 -0.00023 -0.00015 0.00151
Sn15 0.00866 -0.05604 0.01334

Sn9 moved by -0.00532 0.00000 0.01402
O1 0.01980 0.04801 0.06525
O2 0.00135 0.00035 -0.00679
O3 -0.00178 0.00015 -0.00382
O4 -0.00132 -0.03479 0.05412
O5 -0.00058 0.00015 0.00304
O6 -0.00180 -0.00278 -0.00322
O7 0.00098 -0.00366 -0.00603
O8 -0.00219 0.00015 -0.00346
O9 0.02136 0.00379 -0.02497
O10 -0.00532 -0.00008 0.00509
O11 -0.02577 0.00243 0.02036
O12 0.00010 0.00068 -0.00513
O13 0.01539 -0.04375 0.05934
O14 0.00080 0.00001 -0.00687
O15 -0.00065 0.00016 -0.00431
O16 -0.00191 0.02416 0.05320
O17 0.00265 -0.00035 0.00059
O18 -0.00657 -0.00002 -0.00878
O19 0.00467 0.00365 -0.01141
O20 -0.00139 0.00000 -0.00325
O21 0.00897 0.00592 0.00011
O22 -0.00204 0.00131 -0.00238
O23 0.00125 0.00099 0.00670
O24 0.00093 -0.00070 -0.00488
O25 -0.00016 0.00555 0.00436
O26 0.00091 0.00015 -0.00341
O27 -0.00018 -0.00002 -0.00156
O28 0.00447 -0.00448 0.00432
O29 -0.00008 0.00049 0.00391
O30 -0.00367 0.00518 -0.00387
O31 -0.00069 -0.00014 -0.00142
O32 -0.00173 -0.00020 -0.00235
O33 0.00671 -0.00563 0.00114
O34 0.00054 -0.00032 -0.01144
O35 0.00493 -0.00368 0.00597
O36 0.00022 -0.00042 -0.00466
Cl1 0.00921 0.00126 -0.00194
Cl2 -0.02412 -0.00161 0.01144
Cl3 -0.00450 0.00055 0.00365
V1 0.00038 -0.00091 0.01262
V2 -0.00225 0.00206 0.00226
V3 -0.01175 0.00750 -0.03035
V4 0.00273 -0.00036 0.00334
V5 -0.01616 0.00310 0.00195
V6 -0.00405 0.00188 0.00713
V7 0.00174 -0.02744 0.03644
V8 0.02643 0.00207 -0.00460
V9 -0.00380 -0.00256 0.00348
Sn1 0.00415 -0.00073 0.00556
Sn2 -0.02881 -0.00082 -0.00040
Sn3 0.02453 -0.00792 -0.01683
Sn4 0.00205 0.02665 0.03690
Sn5 -0.00348 -0.00652 0.01715
Sn6 -0.00335 -0.00108 -0.00717
Sn7 0.00364 -0.00023 0.00617
Sn8 -0.00426 0.00460 0.01409
Sn9 -0.00145 -0.00629 -0.24046
Sn10 0.00665 0.00155 0.00703
Sn11 -0.00269 0.00297 -0.00909
Sn12 0.00150 0.00084 0.00763
Sn13 -0.00159 -0.00082 0.00090
Sn14 -0.00115 0.00118 0.00447
Sn15 -0.00778 -0.00118 -0.03477

Sn9 moved by 0.00532 0.00000 -0.01402
O1 -0.02112 -0.04813 -0.06434
O2 -0.00095 0.00010 0.00239
O3 -0.00342 -0.00023 0.00380
O4 0.00199 0.03775 -0.05345
O5 0.00108 -0.00016 0.00023
O6 0.00187 0.00279 0.00283
O7 -0.00373 0.00339 0.00682
O8 0.00061 -0.00016 0.00252
O9 -0.01717 -0.00491 0.02307
O10 0.00104 -0.00173 0.00229
O11 0.02879 -0.00189 -0.02774
O12 -0.00239 -0.00068 0.00520
O13 -0.01190 0.04132 -0.06343
O14 -0.00105 0.00002 0.00289
O15 -0.00166 -0.00014 0.00336
O16 0.00152 -0.02655 -0.04759
O17 -0.00202 -0.00045 0.00158
O18 0.00617 -0.00133 0.00795
O19 -0.00340 -0.00358 0.00854
O20 0.00161 -0.00144 0.00503
O21 -0.00510 -0.00470 -0.00149
O22 -0.00228 0.00046 0.00981
O23 0.00226 -0.00156 -0.01370
O24 -0.00064 -0.00044 0.00185
O25 -0.00236 -0.00295 -0.00423
O26 -0.00052 -0.00062 -0.00103
O27 -0.00504 0.00009 0.00155
O28 -0.00289 0.00399 -0.00246
O29 0.00064 0.00031 -0.00172
O30 0.00335 -0.00379 0.00315
O31 -0.00208 0.00035 0.00232
O32 0.00197 0.00165 0.00413
O33 -0.00623 0.00559 -0.00168
O34 -0.00333 0.00033 0.00711
O35 -0.00150 0.00372 -0.00914
O36 0.00006 0.00156 0.00162
Cl1 0.00615 -0.00129 -0.00456
Cl2 0.02021 -0.00117 -0.00937
Cl3 -0.00141 0.00222 -0.00125
V1 0.00371 0.00091 -0.01156
V2 0.00052 -0.00201 -0.00370
V3 0.00566 -0.00788 0.03775
V4 -0.00139 0.00036 -0.00280
V5 0.02321 -0.00161 -0.00760
V6 0.00051 0.00084 -0.00775
V7 -0.00552 0.02676 -0.02967
V8 -0.01927 -0.00364 -0.00083
V9 0.00027 -0.00020 -0.00417
Sn1 -0.00036 -0.00251 -0.00347
Sn2 0.02688 -0.00148 0.00177
Sn3 -0.02056 0.00807 0.00530
Sn4 -0.00337 -0.02588 -0.03568
Sn5 0.00539 0.00453 -0.01441
Sn6 0.00185 0.00336 0.00868
Sn7 0.00045 -0.00036 -0.00753
Sn8 0.00484 -0.00472 -0.01621
Sn9 -0.00790 0.00769 0.25166
Sn10 -0.00278 0.00171 -0.00489
Sn11 0.00399 -0.00296 0.00841
Sn12 0.00262 -0.00025 -0.00898
Sn13 -0.00004 0.00074 -0.00018
Sn14 0.00305 0.00094 -0.00162
Sn15 0.00111 -0.00014 0.04464

Sn11 moved by 0.01254 -0.00822 0.00008
O1 -0.00881 0.00715 0.00308
O2 0.00157 -0.00044 -0.00398
O3 -0.00570 0.00029 -0.00028
O4 -0.00221 0.00386 0.00586
O5 0.00609 -0.00459 0.01033
O6 -0.01167 0.00085 -0.00707
O7 0.00026 0.00419 -0.00802
O8 -0.00055 -0.00003 -0.00099
O9 0.00378 0.00437 -0.00029
O10 -0.00143 0.00088 0.00590
O11 0.00190 0.00364 -0.00373
O12 -0.00252 -0.00022 0.00126
O13 -0.00496 -0.00132 -0.00389
O14 -0.00005 0.00027 -0.00563
O15 -0.00368 0.00013 -0.00119
O16 -0.00170 0.00008 0.00330
O17 0.00010 0.00011 -0.00074
O18 -0.00572 0.00280 0.00100
O19 -0.00034 0.00001 -0.00134
O20 -0.00007 -0.00058 0.00000
O21 0.00457 -0.00322 -0.00016
O22 -0.00112 -0.00046 0.00520
O23 0.00353 -0.00111 -0.00517
O24 0.00012 -0.00146 -0.00289
O25 -0.00643 -0.00692 0.00476
O26 0.00098 0.00018 -0.00378
O27 -0.00547 -0.00042 -0.00005
O28 -0.00112 -0.00395 0.00641
O29 0.00045 0.00307 0.00315
O30 -0.00177 -0.00346 -0.00111
O31 0.00135 -0.00507 -0.00720
O32 0.00021 0.00055 0.00036
O33 0.07154 -0.00816 0.01477
O34 -0.00113 -0.00004 0.00424
O35 0.01973 -0.00877 -0.00400
O36 -0.00047 0.00141 -0.00222
Cl1 0.00674 0.00019 -0.00253
Cl2 -0.00337 -0.00071 0.00012
Cl3 -0.00123 0.00072 0.00285
V1 0.00454 -0.00005 -0.00311
V2 -0.00798 0.00109 0.00423
V3 0.02101 -0.00001 -0.01630
V4 0.00492 -0.00084 0.00454
V5 -0.00439 0.01120 -0.00980
V6 -0.00365 -0.00215 0.00287
V7 0.00781 0.00143 0.00064
V8 0.00124 -0.01008 -0.01492
V9 -0.00495 0.00177 0.00141
Sn1 0.00379 0.00320 0.00054
Sn2 -0.00068 -0.01531 0.00252
Sn3 0.00265 -0.00146 -0.00754
Sn4 0.02359 -0.02718 0.01427
Sn5 0.00395 -0.00178 0.00200
Sn6 -0.00713 -0.02177 -0.00189
Sn7 0.00325 -0.00077 0.00008
Sn8 0.00173 0.00051 0.00119
Sn9 0.00636 -0.00943 0.00378
Sn10 0.00464 -0.00207 -0.00581
Sn11 -0.13263 0.05176 -0.00384
Sn12 0.00333 0.00081 0.00005
Sn13 0.01536 0.02609 0.01349
Sn14 0.00358 0.00125 0.00114
Sn15 -0.00175 0.00996 0.00417

Sn11 moved by -0.01254 0.00822 -0.00008
O1 0.00622 -0.00979 -0.00300
O2 -0.00117 0.00089 -0.00045
O3 0.00045 -0.00036 0.00028
O4 0.00380 -0.00337 -0.00390
O5 -0.00572 0.00469 -0.00709
O6 0.01172 -0.00087 0.00662
O7 -0.00300 -0.00436 0.00880
O8 -0.00101 0.00003 0.00006
O9 0.00028 -0.00553 -0.00112
O10 -0.00285 -0.00269 0.00160
O11 0.00175 -0.00309 -0.00333
O12 0.00018 0.00023 -0.00116
O13 0.00757 0.00140 -0.00119
O14 -0.00021 -0.00027 0.00161
O15 0.00133 -0.00013 0.00027
O16 0.00205 -0.00006 0.00386
O17 0.00048 -0.00088 0.00295
O18 0.00548 -0.00419 -0.00187
O19 0.00168 0.00001 -0.00156
O20 0.00032 -0.00087 0.00179
O21 -0.00060 0.00444 -0.00127
O22 -0.00318 0.00226 0.00229
O23 0.00006 0.00060 -0.00189
O24 0.00015 0.00032 -0.00014
O25 0.00382 0.00951 -0.00470
O26 -0.00057 -0.00064 -0.00066
O27 0.00021 0.00049 0.00005
O28 0.00268 0.00344 -0.00446
O29 0.00011 -0.00226 -0.00093
O30 0.00143 0.00484 0.00031
O31 -0.00408 0.00525 0.00803
O32 0.00005 0.00090 0.00145
O33 -0.06489 0.00858 -0.01373
O34 -0.00166 0.00005 -0.00846
O35 -0.01589 0.00886 0.00021
O36 0.00074 -0.00028 -0.00083
Cl1 0.00864 -0.00021 -0.00397
Cl2 -0.00253 -0.00207 0.00238
Cl3 -0.00471 0.00202 -0.00043
V1 -0.00043 0.00005 0.00405
V2 0.00617 -0.00106 -0.00568
V3 -0.02694 0.00014 0.02340
V4 -0.00352 0.00084 -0.00397
V5 0.01149 -0.00979 0.00420
V6 0.00006 0.00486 -0.00352
V7 -0.01214 -0.00155 0.00611
V8 0.00574 0.00864 0.00925
V9 0.00138 -0.00451 -0.00209
Sn1 0.00011 -0.00641 0.00153
Sn2 -0.00098 0.01249 -0.00093
Sn3 0.00112 0.00146 -0.00426
Sn4 -0.02492 0.02717 -0.01324
Sn5 -0.00201 -0.00032 0.00079
Sn6 0.00576 0.02448 0.00351
Sn7 0.00087 0.00018 -0.00149
Sn8 -0.00110 -0.00053 -0.00327
Sn9 -0.01319 0.01115 0.00592
Sn10 -0.00069 0.00530 0.00804
Sn11 0.12675 -0.05237 0.00206
Sn12 0.00079 -0.00022 -0.00145
Sn13 -0.01689 -0.02604 -0.01259
Sn14 -0.00163 0.00087 0.00167
Sn15 -0.00494 -0.01175 0.00558

Sn11 moved by -0.00532 0.00000 0.01402
O1 0.00076 -0.00387 0.00775
O2 -0.00164 0.00489 -0.01060
O3 0.00005 -0.00039 -0.00300
O4 0.00746 -0.00528 -0.00566
O5 0.00662 0.00000 -0.02031
O6 0.00328 0.00000 0.00353
O7 -0.00470 0.00231 0.00153
O8 -0.00450 0.00000 -0.00617
O9 0.00313 -0.00191 0.00305
O10 -0.00286 -0.00488 -0.00218
O11 0.00025 -0.00364 0.00148
O12 0.00972 0.00000 -0.01241
O13 0.00163 0.00000 0.00500
O14 0.00015 0.00000 -0.00339
O15 -0.00029 0.00000 -0.00257
O16 -0.00012 0.00000 0.00193
O17 -0.00040 0.00308 0.00536
O18 0.00694 -0.00474 0.00292
O19 0.00060 0.00000 0.00008
O20 -0.00152 0.00074 -0.00260
O21 0.00313 0.00191 0.00305
O22 -0.00286 0.00488 -0.00218
O23 0.00025 0.00364 0.00148
O24 0.00065 0.00037 -0.00313
O25 0.00076 0.00387 0.00775
O26 -0.00164 -0.00489 -0.01060
O27 0.00005 0.00039 -0.00300
O28 0.00746 0.00528 -0.00566
O29 -0.00040 -0.00308 0.00536
O30 0.00694 0.00474 0.00292
O31 -0.00470 -0.00231 0.00153
O32 -0.00152 -0.00074 -0.00260
O33 -0.01707 0.00000 0.01633
O34 0.00057 0.00000 -0.02219
O35 -0.00693 0.00000 0.01202
O36 0.00065 -0.00037 -0.00313
Cl1 0.00843 0.00000 -0.00381
Cl2 -0.00773 -0.00156 0.00308
Cl3 -0.00773 0.00156 0.00308
V1 -0.00435 0.00000 0.02142
V2 0.01763 0.00000 0.01585
V3 -0.03700 0.00000 -0.00259
V4 -0.00067 0.00000 -0.00014
V5 0.00435 -0.02302 0.02430
V6 -0.00054 -0.00176 0.00180
V7 -0.01005 0.00000 -0.00427
V8 0.00435 0.02302 0.02430
V9 -0.00054 0.00176 0.00180
Sn1 -0.01192 -0.02269 0.01563
Sn2 0.00060 -0.00383 -0.00792
Sn3 0.00169 0.00000 -0.00241
Sn4 -0.00135 0.00650 -0.01174
Sn5 -0.00200 -0.00136 0.00967
Sn6 0.00060 0.00383 -0.00792
Sn7 0.00141 0.00116 0.00655
Sn8 -0.00022 0.00000 0.00331
Sn9 -0.00128 0.00713 -0.00175
Sn10 -0.01192 0.02269 0.01563
Sn11 0.05157 0.00000 -0.06828
Sn12 0.00141 -0.00116 0.00655
Sn13 -0.00135 -0.00650 -0.01174
Sn14 -0.00200 0.00136 0.00967
Sn15 -0.00128 -0.00713 -0.00175

Sn11 moved by 0.00532 0.00000 -0.01402
O1 -0.00330 0.00123 -0.00778
O2 0.00200 -0.00436 0.00601
O3 -0.00534 0.00034 0.00296
O4 -0.00598 0.00580 0.00760
O5 -0.00611 0.00000 0.02389
O6 -0.00313 0.00000 -0.00392
O7 0.00190 -0.00249 -0.00062
O8 0.00289 0.00000 0.00519
O9 0.00082 0.00069 -0.00445
O10 -0.00141 0.00315 0.00971
O11 0.00334 0.00420 -0.00853
O12 -0.01189 0.00000 0.01234
O13 0.00084 0.00000 -0.01014
O14 -0.00040 0.00000 -0.00068
O15 -0.00212 0.00000 0.00163
O16 0.00045 0.00000 0.00519
O17 0.00097 -0.00380 -0.00312
O18 -0.00713 0.00331 -0.00363
O19 0.00071 0.00000 -0.00291
O20 0.00178 -0.00218 0.00438
O21 0.00082 -0.00069 -0.00445
O22 -0.00141 -0.00315 0.00971
O23 0.00334 -0.00420 -0.00853
O24 -0.00037 -0.00148 0.00008
O25 -0.00330 -0.00123 -0.00778
O26 0.00200 0.00436 0.00601
O27 -0.00534 -0.00034 0.00296
O28 -0.00598 -0.00580 0.00760
O29 0.00097 0.00380 -0.00312
O30 -0.00713 -0.00331 -0.00363
O31 0.00190 0.00249 -0.00062
O32 0.00178 0.00218 0.00438
O33 0.01727 0.00000 -0.01693
O34 -0.00334 0.00000 0.01798
O35 0.01322 0.00000 -0.02001
O36 -0.00037 0.00148 0.00008
Cl1 0.00695 0.00000 -0.00269
Cl2 0.00188 -0.00118 -0.00076
Cl3 0.00188 0.00118 -0.00076
V1 0.00843 0.00000 -0.02039
V2 -0.01907 0.00000 -0.01702
V3 0.03123 0.00000 0.01004
V4 0.00202 0.00000 0.00071
V5 0.00276 0.02472 -0.03025
V6 -0.00300 0.00445 -0.00246
V7 0.00574 0.00000 0.01081
V8 0.00276 -0.02472 -0.03025
V9 -0.00300 -0.00445 -0.00246
Sn1 0.01550 0.01899 -0.01319
Sn2 -0.00210 0.00173 0.00944
Sn3 0.00209 0.00000 -0.00936
Sn4 -0.00045 -0.00619 0.01242
Sn5 0.00397 -0.00076 -0.00680
Sn6 -0.00210 -0.00173 0.00944
Sn7 0.00275 -0.00174 -0.00795
Sn8 0.00087 0.00000 -0.00536
Sn9 -0.00540 -0.00550 0.01167
Sn10 0.01550 -0.01899 -0.01319
Sn11 -0.05297 0.00000 0.07220
Sn12 0.00275 0.00174 -0.00795
Sn13 -0.00045 0.00619 0.01242
Sn14 0.00397 0.00076 -0.00680
Sn15 -0.00540 0.00550 0.01167
```

### The stretched cell

Its vectors, as rows in Å, are:

```
 7.2179  -4.7067   0.0291
 7.2179   4.7067   0.0291
-4.7360   0.0000  12.3648
```

It returned this stress in GPa, positive in tension:

```
 1.2606   0.0000  -0.0006
 0.0000   1.2759   0.0000
-0.0006   0.0000   1.2620
```

So its pressure is -1.2631 GPa from the relaxed cell's -0.0031, at a volume +1.20% from it. The largest force left on an atom is 6.4 meV/Å. Its displaced cells returned these forces in eV/Å, with the shifts in Å:

```
at rest
O1 -0.00110 -0.00079 -0.00057
O2 0.00018 0.00026 -0.00212
O3 -0.00238 0.00012 -0.00041
O4 0.00061 -0.00002 0.00129
O5 0.00004 0.00000 0.00110
O6 0.00018 0.00000 -0.00011
O7 -0.00121 0.00013 0.00039
O8 -0.00074 0.00000 -0.00048
O9 0.00224 -0.00068 -0.00062
O10 -0.00207 -0.00041 0.00281
O11 0.00136 -0.00026 -0.00317
O12 -0.00105 0.00000 -0.00042
O13 0.00163 0.00000 -0.00287
O14 -0.00038 0.00000 -0.00166
O15 -0.00125 0.00000 -0.00013
O16 0.00074 0.00000 0.00308
O17 0.00017 -0.00030 0.00136
O18 -0.00018 -0.00074 -0.00041
O19 0.00022 0.00000 -0.00119
O20 -0.00011 -0.00056 0.00081
O21 0.00224 0.00068 -0.00062
O22 -0.00207 0.00041 0.00281
O23 0.00136 0.00026 -0.00317
O24 0.00005 -0.00032 -0.00143
O25 -0.00110 0.00079 -0.00057
O26 0.00018 -0.00026 -0.00212
O27 -0.00238 -0.00012 -0.00041
O28 0.00061 0.00002 0.00129
O29 0.00017 0.00030 0.00136
O30 -0.00018 0.00074 -0.00041
O31 -0.00121 -0.00013 0.00039
O32 -0.00011 0.00056 0.00081
O33 0.00029 0.00000 -0.00071
O34 -0.00120 0.00000 -0.00267
O35 0.00128 0.00000 -0.00269
O36 0.00005 0.00032 -0.00143
Cl1 0.00598 0.00000 -0.00240
Cl2 -0.00221 -0.00129 0.00075
Cl3 -0.00221 0.00129 0.00075
V1 0.00221 0.00000 0.00084
V2 -0.00048 0.00000 -0.00068
V3 -0.00267 0.00000 0.00368
V4 0.00091 0.00000 0.00038
V5 0.00355 0.00168 -0.00190
V6 -0.00161 0.00089 -0.00025
V7 -0.00187 0.00000 0.00343
V8 0.00355 -0.00168 -0.00190
V9 -0.00161 -0.00089 -0.00025
Sn1 0.00198 -0.00181 0.00088
Sn2 -0.00091 -0.00109 0.00078
Sn3 0.00160 0.00000 -0.00553
Sn4 -0.00093 0.00022 0.00049
Sn5 0.00078 -0.00086 0.00186
Sn6 -0.00091 0.00109 0.00078
Sn7 0.00198 -0.00058 -0.00063
Sn8 0.00042 0.00000 -0.00092
Sn9 -0.00331 0.00059 0.00524
Sn10 0.00198 0.00181 0.00088
Sn11 0.00038 0.00000 -0.00030
Sn12 0.00198 0.00058 -0.00063
Sn13 -0.00093 -0.00022 0.00049
Sn14 0.00078 0.00086 0.00186
Sn15 -0.00331 -0.00059 0.00524

O1 moved by 0.01256 -0.00819 0.00005
O1 -0.09236 0.12635 0.03425
O2 0.00031 0.00038 -0.00225
O3 -0.00267 -0.00006 0.00027
O4 -0.00183 0.00898 0.01151
O5 0.00152 -0.00056 0.00064
O6 -0.00393 0.00139 -0.00305
O7 -0.00109 0.00159 -0.00063
O8 -0.00092 0.00018 -0.00065
O9 0.00012 0.00782 -0.00410
O10 -0.00175 0.00040 0.00344
O11 0.00127 0.00228 -0.00250
O12 -0.00104 -0.00082 0.00095
O13 -0.00125 -0.01564 -0.00244
O14 -0.00052 0.00000 -0.00222
O15 -0.00172 0.00015 -0.00026
O16 -0.00018 -0.00014 0.00186
O17 0.00002 -0.00027 0.00120
O18 -0.00019 -0.00703 0.01123
O19 -0.00137 -0.00032 0.00001
O20 -0.00008 -0.00049 0.00083
O21 0.00479 -0.00264 0.00051
O22 -0.00127 0.00058 0.00270
O23 0.00241 -0.00087 -0.00459
O24 -0.00004 -0.00050 -0.00160
O25 -0.00340 -0.00896 -0.00324
O26 0.00045 -0.00047 -0.00196
O27 -0.00247 -0.00012 0.00036
O28 0.00214 -0.00909 0.01059
O29 0.00005 0.00063 0.00185
O30 0.00003 -0.00086 -0.00022
O31 -0.00065 -0.00188 -0.00189
O32 -0.00007 0.00038 0.00087
O33 0.02742 -0.02708 -0.01851
O34 -0.00043 -0.00028 -0.00167
O35 0.00970 -0.00336 0.00116
O36 -0.00008 0.00115 -0.00089
Cl1 0.00641 0.00128 -0.00356
Cl2 0.00988 -0.00548 -0.00838
Cl3 -0.00205 0.00101 0.00102
V1 0.00230 0.00002 -0.00043
V2 -0.00114 -0.00049 0.00047
V3 0.03520 -0.04615 0.02133
V4 0.00202 -0.00072 0.00141
V5 -0.00635 0.00348 -0.00461
V6 -0.00153 -0.00019 0.00002
V7 0.00571 0.00259 -0.00099
V8 0.00033 -0.00292 -0.00501
V9 -0.00214 0.00060 -0.00048
Sn1 0.00158 -0.00127 0.00092
Sn2 -0.00201 -0.00226 0.00109
Sn3 0.00158 -0.00079 -0.00586
Sn4 0.02623 -0.01412 -0.03805
Sn5 0.00202 -0.00136 0.00157
Sn6 -0.00626 -0.00025 -0.00075
Sn7 0.00222 -0.00080 -0.00073
Sn8 0.00077 0.00047 0.00000
Sn9 0.00203 -0.02650 -0.00196
Sn10 -0.00132 0.00166 -0.00243
Sn11 -0.01116 0.00179 -0.00140
Sn12 0.00210 0.00078 -0.00076
Sn13 0.00310 0.00779 0.00608
Sn14 0.00184 0.00086 0.00065
Sn15 -0.00229 0.01013 0.00929

O1 moved by -0.01256 0.00819 -0.00005
O1 0.09182 -0.13268 -0.03342
O2 0.00006 0.00013 -0.00198
O3 -0.00210 0.00029 -0.00108
O4 0.00318 -0.00914 -0.00885
O5 -0.00146 0.00055 0.00157
O6 0.00429 -0.00151 0.00276
O7 -0.00129 -0.00135 0.00138
O8 -0.00055 -0.00018 -0.00032
O9 0.00463 -0.00902 0.00277
O10 -0.00239 -0.00122 0.00218
O11 0.00148 -0.00280 -0.00382
O12 -0.00106 0.00082 -0.00180
O13 0.00447 0.01554 -0.00325
O14 -0.00024 0.00001 -0.00113
O15 -0.00079 -0.00015 -0.00001
O16 0.00164 0.00018 0.00433
O17 0.00033 -0.00034 0.00152
O18 -0.00026 0.00560 -0.01202
O19 0.00181 0.00034 -0.00241
O20 -0.00014 -0.00064 0.00077
O21 -0.00026 0.00405 -0.00172
O22 -0.00287 0.00025 0.00289
O23 0.00027 0.00143 -0.00174
O24 0.00014 -0.00015 -0.00129
O25 0.00125 0.01059 0.00217
O26 -0.00009 -0.00005 -0.00228
O27 -0.00230 -0.00011 -0.00119
O28 -0.00089 0.00932 -0.00816
O29 0.00027 -0.00003 0.00087
O30 -0.00041 0.00234 -0.00060
O31 -0.00176 0.00162 0.00271
O32 -0.00015 0.00074 0.00074
O33 -0.02755 0.02785 0.01770
O34 -0.00196 0.00025 -0.00371
O35 -0.00723 0.00341 -0.00663
O36 0.00017 -0.00051 -0.00200
Cl1 0.00553 -0.00128 -0.00122
Cl2 -0.01413 0.00280 0.00970
Cl3 -0.00235 0.00158 0.00048
V1 0.00211 -0.00001 0.00214
V2 0.00017 0.00052 -0.00183
V3 -0.04190 0.05000 -0.01664
V4 -0.00016 0.00070 -0.00062
V5 0.01347 -0.00014 0.00086
V6 -0.00169 0.00197 -0.00049
V7 -0.00942 -0.00272 0.00785
V8 0.00671 -0.00040 0.00123
V9 -0.00107 -0.00239 -0.00002
Sn1 0.00239 -0.00234 0.00085
Sn2 0.00009 0.00009 0.00043
Sn3 0.00163 0.00073 -0.00522
Sn4 -0.02772 0.01433 0.03949
Sn5 -0.00043 -0.00037 0.00215
Sn6 0.00439 0.00239 0.00226
Sn7 0.00173 -0.00036 -0.00052
Sn8 0.00007 -0.00047 -0.00182
Sn9 -0.00893 0.02802 0.01241
Sn10 0.00532 0.00196 0.00424
Sn11 0.01197 -0.00174 0.00079
Sn12 0.00185 0.00037 -0.00048
Sn13 -0.00505 -0.00819 -0.00519
Sn14 -0.00028 0.00087 0.00310
Sn15 -0.00435 -0.01140 0.00115

O1 moved by 0.01256 0.00819 0.00005
O1 -0.09496 -0.13073 -0.01576
O2 0.00042 0.00019 -0.00246
O3 -0.00254 0.00016 0.00018
O4 0.00003 -0.01046 0.01231
O5 -0.00016 -0.00014 0.00107
O6 0.00112 0.00668 0.01115
O7 -0.00109 -0.00139 -0.00060
O8 -0.00084 0.00004 -0.00059
O9 0.02170 0.01905 -0.01754
O10 -0.00088 0.00122 0.00415
O11 0.00806 0.00446 0.00236
O12 -0.00115 -0.00007 -0.00078
O13 0.00111 0.01119 -0.00272
O14 0.00054 0.00008 -0.00172
O15 -0.00151 0.00023 0.00001
O16 0.00079 0.00150 0.00518
O17 0.00174 0.00020 0.00037
O18 -0.00360 -0.00306 -0.00208
O19 0.00103 0.00172 -0.00451
O20 -0.00036 -0.00074 0.00038
O21 0.00655 0.00287 0.00051
O22 -0.00152 -0.00021 0.00236
O23 0.00248 0.00131 -0.00341
O24 0.00035 0.00041 -0.00095
O25 -0.00227 0.00873 0.00039
O26 0.00037 -0.00024 -0.00254
O27 -0.00266 -0.00039 -0.00082
O28 -0.00138 0.00122 -0.00206
O29 0.00020 0.00003 0.00169
O30 -0.00109 0.00355 -0.00103
O31 -0.00188 0.00013 0.00047
O32 -0.00014 0.00056 0.00059
O33 -0.00276 -0.01115 -0.00469
O34 -0.00075 -0.00065 -0.00295
O35 -0.00057 -0.00221 -0.00341
O36 -0.00027 -0.00058 -0.00110
Cl1 0.01636 0.00305 -0.00883
Cl2 -0.00149 -0.00303 -0.00131
Cl3 -0.00211 0.00155 0.00092
V1 0.00223 0.00056 0.00139
V2 -0.00051 0.00075 -0.00037
V3 0.01121 0.01575 0.01009
V4 -0.00230 0.00042 -0.00247
V5 0.00407 0.00223 -0.00175
V6 -0.00237 0.00150 0.00160
V7 0.00331 -0.00866 0.01067
V8 0.00046 -0.00048 -0.00379
V9 -0.00257 -0.00179 0.00013
Sn1 0.00200 -0.00205 0.00143
Sn2 -0.01104 -0.00237 -0.00004
Sn3 -0.00469 -0.00403 -0.00780
Sn4 0.02602 0.01472 -0.03583
Sn5 0.00205 -0.00079 0.00143
Sn6 -0.00712 0.00165 -0.00136
Sn7 0.00219 -0.00080 -0.00120
Sn8 0.00082 0.00004 -0.00095
Sn9 0.03471 0.08474 0.06100
Sn10 0.00264 0.00275 0.00154
Sn11 -0.00049 0.00163 -0.00020
Sn12 0.00229 0.00046 -0.00030
Sn13 0.00369 -0.00413 -0.00139
Sn14 0.00084 0.00071 0.00260
Sn15 -0.00432 -0.00788 0.00339

O1 moved by -0.01256 -0.00819 -0.00005
O1 0.09255 0.13404 0.01802
O2 -0.00006 0.00033 -0.00176
O3 -0.00222 0.00009 -0.00099
O4 0.00133 0.01049 -0.00970
O5 0.00023 0.00015 0.00112
O6 -0.00081 -0.00665 -0.01126
O7 -0.00131 0.00166 0.00137
O8 -0.00063 -0.00004 -0.00037
O9 -0.01765 -0.02089 0.01683
O10 -0.00325 -0.00202 0.00143
O11 -0.00555 -0.00509 -0.00885
O12 -0.00094 0.00008 -0.00006
O13 0.00220 -0.01137 -0.00297
O14 -0.00129 -0.00008 -0.00160
O15 -0.00099 -0.00024 -0.00028
O16 0.00069 -0.00148 0.00101
O17 -0.00141 -0.00079 0.00236
O18 0.00324 0.00167 0.00118
O19 -0.00060 -0.00174 0.00217
O20 0.00016 -0.00039 0.00124
O21 -0.00202 -0.00153 -0.00174
O22 -0.00261 0.00102 0.00324
O23 0.00022 -0.00080 -0.00294
O24 -0.00025 -0.00106 -0.00191
O25 0.00002 -0.00717 -0.00157
O26 -0.00001 -0.00028 -0.00168
O27 -0.00211 0.00015 0.00000
O28 0.00265 -0.00124 0.00471
O29 0.00012 0.00056 0.00102
O30 0.00073 -0.00210 0.00021
O31 -0.00054 -0.00041 0.00030
O32 -0.00007 0.00057 0.00103
O33 0.00356 0.01099 0.00320
O34 -0.00166 0.00065 -0.00238
O35 0.00319 0.00219 -0.00198
O36 0.00036 0.00121 -0.00178
Cl1 -0.00432 -0.00299 0.00389
Cl2 -0.00290 0.00043 0.00282
Cl3 -0.00231 0.00104 0.00059
V1 0.00218 -0.00056 0.00027
V2 -0.00044 -0.00075 -0.00097
V3 -0.01635 -0.01596 -0.00256
V4 0.00414 -0.00041 0.00323
V5 0.00301 0.00114 -0.00205
V6 -0.00085 0.00025 -0.00213
V7 -0.00716 0.00870 -0.00387
V8 0.00659 -0.00294 0.00002
V9 -0.00064 0.00003 -0.00064
Sn1 0.00196 -0.00159 0.00033
Sn2 0.00928 0.00016 0.00157
Sn3 0.00786 0.00409 -0.00323
Sn4 -0.02740 -0.01398 0.03699
Sn5 -0.00046 -0.00092 0.00227
Sn6 0.00523 0.00057 0.00290
Sn7 0.00175 -0.00037 -0.00005
Sn8 0.00002 -0.00004 -0.00089
Sn9 -0.04160 -0.08788 -0.05463
Sn10 0.00135 0.00089 0.00025
Sn11 0.00117 -0.00165 -0.00041
Sn12 0.00166 0.00070 -0.00096
Sn13 -0.00551 0.00376 0.00238
Sn14 0.00074 0.00101 0.00112
Sn15 -0.00230 0.00676 0.00711

O1 moved by -0.00537 0.00000 0.01401
O1 0.05268 -0.04262 -0.31356
O2 -0.00041 0.00024 0.00088
O3 -0.00301 0.00004 0.00368
O4 0.02698 -0.00472 0.04035
O5 0.00080 -0.00083 0.00053
O6 0.00614 0.01313 0.01160
O7 -0.00406 0.00052 0.00422
O8 -0.00004 0.00034 0.00202
O9 -0.02239 -0.02458 0.00504
O10 -0.00242 0.00010 0.00768
O11 0.00416 0.00173 -0.00760
O12 -0.00237 -0.00133 0.00421
O13 0.00291 0.00263 -0.01113
O14 0.00022 -0.00022 0.00091
O15 -0.00208 0.00036 0.00159
O16 0.00032 0.00128 0.00376
O17 0.00020 0.00030 0.00024
O18 0.00564 -0.01366 0.01231
O19 -0.00069 -0.00180 0.00111
O20 0.00119 -0.00147 0.00358
O21 0.00035 -0.00028 -0.00380
O22 -0.00308 0.00069 0.00601
O23 0.00098 0.00031 -0.00618
O24 -0.00040 0.00121 0.00165
O25 -0.00131 -0.00201 -0.01060
O26 -0.00015 -0.00050 -0.00032
O27 -0.00341 -0.00049 0.00132
O28 0.00006 -0.00562 0.00453
O29 0.00192 0.00017 -0.00081
O30 0.00064 0.00002 -0.00119
O31 -0.00253 0.00173 0.00284
O32 0.00146 0.00112 0.00344
O33 -0.02844 0.03133 0.00053
O34 -0.00205 -0.00052 0.00475
O35 0.00663 -0.00193 -0.00747
O36 -0.00016 0.00034 0.00173
Cl1 -0.00416 -0.00270 0.00328
Cl2 -0.01595 0.00373 0.00927
Cl3 -0.00058 0.00138 -0.00008
V1 0.00333 0.00115 -0.00872
V2 0.00071 -0.00112 -0.00380
V3 0.00050 -0.00407 0.04342
V4 -0.00468 0.00090 -0.00512
V5 0.00759 0.00328 -0.00477
V6 -0.00046 0.00160 -0.00411
V7 -0.00390 0.01286 0.00836
V8 -0.00820 -0.00260 -0.00460
V9 -0.00133 -0.00124 -0.00279
Sn1 0.00102 -0.00237 -0.00128
Sn2 0.00756 -0.00208 0.00962
Sn3 0.00641 -0.00236 -0.00789
Sn4 -0.04410 -0.00304 0.13409
Sn5 0.00393 -0.00108 -0.00553
Sn6 -0.00061 0.00109 0.00738
Sn7 0.00250 -0.00176 -0.00724
Sn8 0.00090 -0.00054 -0.00458
Sn9 0.01225 0.04964 0.06772
Sn10 -0.00389 0.00186 -0.00611
Sn11 0.00729 0.00062 0.00933
Sn12 0.00300 0.00100 -0.00651
Sn13 -0.00128 -0.01006 0.00546
Sn14 0.00164 0.00146 -0.00147
Sn15 -0.00378 -0.00056 0.00884

O1 moved by 0.00537 0.00000 -0.01401
O1 -0.04823 0.04303 0.30013
O2 0.00076 0.00028 -0.00506
O3 -0.00175 0.00020 -0.00449
O4 -0.02629 0.00472 -0.03842
O5 -0.00072 0.00082 0.00167
O6 -0.00561 -0.01275 -0.01155
O7 0.00170 -0.00027 -0.00351
O8 -0.00141 -0.00033 -0.00296
O9 0.02643 0.02270 -0.00632
O10 -0.00171 -0.00093 -0.00205
O11 -0.00134 -0.00219 0.00130
O12 0.00026 0.00131 -0.00500
O13 0.00038 -0.00245 0.00532
O14 -0.00096 0.00022 -0.00420
O15 -0.00041 -0.00036 -0.00184
O16 0.00116 -0.00124 0.00245
O17 0.00015 -0.00089 0.00247
O18 -0.00586 0.01183 -0.01290
O19 0.00111 0.00179 -0.00351
O20 -0.00139 0.00033 -0.00194
O21 0.00413 0.00164 0.00251
O22 -0.00105 0.00014 -0.00039
O23 0.00175 0.00022 -0.00019
O24 0.00049 -0.00183 -0.00449
O25 -0.00092 0.00352 0.00943
O26 0.00050 -0.00002 -0.00386
O27 -0.00135 0.00025 -0.00212
O28 0.00124 0.00558 -0.00186
O29 -0.00156 0.00042 0.00351
O30 -0.00101 0.00146 0.00034
O31 0.00010 -0.00198 -0.00204
O32 -0.00166 0.00002 -0.00180
O33 0.02844 -0.03079 -0.00199
O34 -0.00037 0.00053 -0.01004
O35 -0.00396 0.00189 0.00208
O36 0.00025 0.00030 -0.00456
Cl1 0.01625 0.00279 -0.00818
Cl2 0.01176 -0.00644 -0.00789
Cl3 -0.00387 0.00121 0.00160
V1 0.00110 -0.00115 0.01033
V2 -0.00163 0.00111 0.00242
V3 -0.00618 0.00470 -0.03624
V4 0.00644 -0.00090 0.00581
V5 -0.00055 0.00006 0.00094
V6 -0.00274 0.00019 0.00358
V7 0.00014 -0.01276 -0.00135
V8 0.01529 -0.00072 0.00074
V9 -0.00189 -0.00054 0.00226
Sn1 0.00293 -0.00127 0.00302
Sn2 -0.00936 -0.00012 -0.00799
Sn3 -0.00325 0.00234 -0.00324
Sn4 0.03785 0.00349 -0.11925
Sn5 -0.00236 -0.00064 0.00922
Sn6 -0.00122 0.00110 -0.00577
Sn7 0.00145 0.00060 0.00594
Sn8 -0.00006 0.00054 0.00270
Sn9 -0.02020 -0.05123 -0.05823
Sn10 0.00780 0.00177 0.00780
Sn11 -0.00650 -0.00060 -0.00986
Sn12 0.00095 0.00017 0.00519
Sn13 -0.00055 0.00953 -0.00441
Sn14 -0.00006 0.00026 0.00516
Sn15 -0.00286 -0.00065 0.00159

O2 moved by 0.01256 -0.00819 0.00005
O1 -0.00093 -0.00061 -0.00104
O2 -0.14651 0.08079 -0.00064
O3 0.00700 -0.00027 -0.01058
O4 -0.00012 0.00024 0.00118
O5 -0.00373 -0.01230 0.01798
O6 0.00147 0.00193 0.00013
O7 0.01411 0.00983 -0.01838
O8 0.00486 0.00758 0.00123
O9 0.00114 -0.00119 -0.00243
O10 -0.00139 0.00101 0.00246
O11 0.00119 -0.00024 -0.00375
O12 0.01590 -0.01299 -0.00168
O13 0.00214 -0.00028 -0.00429
O14 -0.00438 -0.00801 0.00066
O15 -0.00116 0.00036 -0.00035
O16 0.00046 -0.00019 0.00306
O17 -0.00883 0.00185 -0.00108
O18 0.00344 -0.00188 0.00130
O19 0.00754 -0.00939 -0.01053
O20 0.01488 -0.00954 0.00645
O21 0.00152 -0.00071 -0.00160
O22 -0.00224 0.00043 0.00386
O23 0.00114 0.00001 -0.00324
O24 0.00524 0.00965 -0.00086
O25 -0.00093 0.00074 -0.00096
O26 -0.00272 -0.00541 -0.00264
O27 -0.00106 -0.00174 -0.00105
O28 0.00067 -0.00022 0.00073
O29 0.00009 -0.00160 0.00095
O30 0.00327 -0.00020 0.00261
O31 -0.00259 0.00251 0.00064
O32 0.00196 0.00073 0.00130
O33 -0.00064 0.00127 -0.00198
O34 0.00030 -0.00149 -0.00465
O35 0.00047 0.00005 -0.00255
O36 0.00232 0.00025 -0.00213
Cl1 0.00562 0.00000 -0.00318
Cl2 -0.00168 -0.00115 0.00099
Cl3 -0.00185 0.00136 0.00075
V1 -0.01098 0.00942 0.00798
V2 0.02029 -0.02024 0.00010
V3 -0.00263 -0.00016 0.00455
V4 0.00482 -0.00287 -0.00028
V5 0.00343 0.00254 -0.00165
V6 0.02934 -0.02758 -0.01138
V7 -0.00715 0.00117 0.00908
V8 0.00326 -0.00243 -0.00012
V9 -0.00165 0.00373 -0.00135
Sn1 0.04488 -0.01421 0.01977
Sn2 0.00025 -0.00091 0.00162
Sn3 0.00230 -0.00040 -0.00534
Sn4 -0.00509 0.00003 0.00652
Sn5 0.01669 -0.00873 -0.00065
Sn6 -0.00011 0.00137 0.00123
Sn7 -0.00352 -0.00590 0.00102
Sn8 0.00110 0.00195 -0.00333
Sn9 -0.00355 0.00006 0.00607
Sn10 0.00043 0.01249 -0.00269
Sn11 0.00193 -0.00055 -0.00373
Sn12 -0.00567 -0.00077 -0.00361
Sn13 -0.00172 -0.00086 0.00021
Sn14 0.00077 0.00153 0.00328
Sn15 -0.00340 0.00012 0.00600

O2 moved by -0.01256 0.00819 -0.00005
O1 -0.00127 -0.00095 -0.00007
O2 0.14716 -0.07600 0.00181
O3 -0.01199 0.00041 0.00995
O4 0.00147 -0.00033 0.00137
O5 0.00384 0.01235 -0.01604
O6 -0.00111 -0.00195 -0.00033
O7 -0.01644 -0.00909 0.01898
O8 -0.00623 -0.00745 -0.00223
O9 0.00330 -0.00019 0.00116
O10 -0.00277 -0.00189 0.00316
O11 0.00150 -0.00026 -0.00262
O12 -0.01847 0.01331 0.00079
O13 0.00113 0.00028 -0.00147
O14 0.00350 0.00788 -0.00388
O15 -0.00134 -0.00035 0.00008
O16 0.00100 0.00019 0.00311
O17 0.00914 -0.00220 0.00393
O18 -0.00379 0.00043 -0.00213
O19 -0.00713 0.00927 0.00804
O20 -0.01484 0.00826 -0.00476
O21 0.00292 0.00207 0.00033
O22 -0.00192 0.00045 0.00176
O23 0.00154 0.00050 -0.00312
O24 -0.00509 -0.01053 -0.00208
O25 -0.00128 0.00082 -0.00014
O26 0.00308 0.00484 -0.00152
O27 -0.00368 0.00148 0.00027
O28 0.00061 0.00031 0.00189
O29 0.00020 0.00227 0.00177
O30 -0.00362 0.00162 -0.00338
O31 -0.00001 -0.00283 0.00033
O32 -0.00219 0.00040 0.00029
O33 0.00116 -0.00124 0.00050
O34 -0.00268 0.00148 -0.00051
O35 0.00218 -0.00006 -0.00282
O36 -0.00228 0.00029 -0.00071
Cl1 0.00630 -0.00001 -0.00163
Cl2 -0.00274 -0.00143 0.00050
Cl3 -0.00255 0.00123 0.00076
V1 0.01543 -0.00936 -0.00647
V2 -0.02074 0.01971 -0.00142
V3 -0.00275 0.00018 0.00280
V4 -0.00297 0.00296 0.00107
V5 0.00366 0.00077 -0.00222
V6 -0.02983 0.02567 0.00882
V7 0.00338 -0.00117 -0.00218
V8 0.00379 -0.00088 -0.00377
V9 -0.00149 -0.00543 0.00088
Sn1 -0.04372 0.01019 -0.02103
Sn2 -0.00204 -0.00126 -0.00006
Sn3 0.00092 0.00040 -0.00580
Sn4 0.00314 0.00043 -0.00559
Sn5 -0.01501 0.00689 0.00423
Sn6 -0.00167 0.00082 0.00032
Sn7 0.00742 0.00473 -0.00221
Sn8 -0.00026 -0.00197 0.00142
Sn9 -0.00307 0.00111 0.00442
Sn10 0.00337 -0.00886 0.00450
Sn11 -0.00113 0.00055 0.00318
Sn12 0.00954 0.00188 0.00229
Sn13 -0.00020 0.00041 0.00062
Sn14 0.00081 0.00017 0.00038
Sn15 -0.00321 -0.00131 0.00447

O2 moved by 0.01256 0.00819 0.00005
O1 -0.00091 -0.00078 -0.00099
O2 -0.14240 -0.07406 -0.00337
O3 0.00681 -0.00245 -0.01065
O4 0.00008 -0.00034 0.00112
O5 -0.00997 -0.00500 -0.00479
O6 0.00343 0.00309 0.00139
O7 0.01903 -0.02121 -0.02224
O8 0.01695 0.00578 0.00696
O9 0.00058 -0.00332 -0.00253
O10 -0.00107 0.00129 0.00338
O11 0.00064 -0.00034 -0.00272
O12 0.00421 -0.01082 -0.00059
O13 0.00177 -0.00022 -0.00327
O14 -0.00421 0.00494 -0.00094
O15 0.00148 0.00204 -0.00016
O16 0.00093 0.00034 0.00275
O17 -0.00640 0.00846 0.01873
O18 0.00131 -0.00254 -0.00038
O19 -0.00098 -0.00193 -0.00225
O20 0.00555 -0.00868 0.00262
O21 0.00177 0.00066 -0.00140
O22 -0.00223 0.00000 0.00414
O23 0.00126 0.00035 -0.00312
O24 0.01587 0.01435 0.00005
O25 -0.00082 0.00095 -0.00055
O26 -0.00708 0.01142 0.00367
O27 -0.00290 -0.00073 -0.00073
O28 0.00040 0.00026 0.00140
O29 0.00081 0.00179 0.00022
O30 0.00264 -0.00028 0.00255
O31 0.00109 0.00279 -0.00405
O32 0.00206 0.00088 0.00092
O33 -0.00039 0.00151 -0.00261
O34 -0.00001 -0.00155 -0.00425
O35 0.00119 0.00002 -0.00349
O36 0.00299 0.00278 -0.00279
Cl1 0.00621 -0.00011 -0.00203
Cl2 -0.00241 -0.00124 -0.00022
Cl3 -0.00199 0.00124 0.00081
V1 -0.00531 0.00742 0.00301
V2 0.02573 0.04081 -0.00673
V3 -0.00300 0.00003 0.00428
V4 0.00090 -0.01096 -0.00302
V5 0.00408 0.00231 -0.00168
V6 0.02506 0.02159 -0.00157
V7 -0.00317 0.00241 0.00397
V8 0.00315 -0.00224 -0.00022
V9 -0.00308 -0.00437 -0.00001
Sn1 0.04349 0.01202 0.01686
Sn2 0.00172 -0.00029 -0.00388
Sn3 0.00141 -0.00043 -0.00605
Sn4 -0.00734 -0.00059 0.00990
Sn5 0.01616 0.00634 0.00162
Sn6 -0.00051 0.00085 0.00154
Sn7 -0.00972 -0.00869 0.00518
Sn8 -0.00004 -0.00064 -0.00010
Sn9 -0.00352 0.00074 0.00622
Sn10 0.00809 0.00358 0.00138
Sn11 0.00117 -0.00030 0.00097
Sn12 -0.00601 0.00407 -0.00514
Sn13 -0.00335 -0.00134 0.00003
Sn14 0.00224 -0.00084 -0.00269
Sn15 -0.00341 -0.00078 0.00559

O2 moved by -0.01256 -0.00819 -0.00005
O1 -0.00131 -0.00075 -0.00006
O2 0.14333 0.07061 0.00425
O3 -0.01180 0.00281 0.01003
O4 0.00132 0.00015 0.00147
O5 0.00994 0.00480 0.00680
O6 -0.00306 -0.00311 -0.00161
O7 -0.02133 0.02102 0.02277
O8 -0.01775 -0.00551 -0.00771
O9 0.00387 0.00191 0.00124
O10 -0.00306 -0.00214 0.00223
O11 0.00203 -0.00018 -0.00366
O12 -0.00632 0.01085 -0.00026
O13 0.00150 0.00022 -0.00249
O14 0.00357 -0.00500 -0.00241
O15 -0.00385 -0.00202 -0.00004
O16 0.00054 -0.00032 0.00343
O17 0.00687 -0.00898 -0.01611
O18 -0.00166 0.00104 -0.00044
O19 0.00130 0.00201 -0.00011
O20 -0.00578 0.00739 -0.00104
O21 0.00268 0.00072 0.00013
O22 -0.00192 0.00085 0.00144
O23 0.00140 0.00018 -0.00325
O24 -0.01611 -0.01536 -0.00309
O25 -0.00140 0.00058 -0.00048
O26 0.00725 -0.01183 -0.00766
O27 -0.00191 0.00050 -0.00007
O28 0.00090 -0.00009 0.00128
O29 -0.00048 -0.00115 0.00246
O30 -0.00297 0.00175 -0.00333
O31 -0.00362 -0.00287 0.00484
O32 -0.00226 0.00036 0.00067
O33 0.00083 -0.00149 0.00114
O34 -0.00233 0.00156 -0.00093
O35 0.00154 -0.00003 -0.00203
O36 -0.00290 -0.00222 -0.00008
Cl1 0.00571 0.00010 -0.00279
Cl2 -0.00201 -0.00133 0.00170
Cl3 -0.00241 0.00135 0.00070
V1 0.00974 -0.00746 -0.00134
V2 -0.02433 -0.03753 0.00375
V3 -0.00244 0.00000 0.00306
V4 0.00079 0.01106 0.00385
V5 0.00304 0.00100 -0.00216
V6 -0.02825 -0.01942 0.00110
V7 -0.00055 -0.00239 0.00286
V8 0.00391 -0.00108 -0.00364
V9 -0.00010 0.00250 -0.00049
Sn1 -0.04239 -0.01519 -0.01808
Sn2 -0.00351 -0.00188 0.00545
Sn3 0.00181 0.00043 -0.00510
Sn4 0.00539 0.00106 -0.00890
Sn5 -0.01454 -0.00787 0.00196
Sn6 -0.00129 0.00134 0.00003
Sn7 0.01364 0.00734 -0.00654
Sn8 0.00084 0.00062 -0.00179
Sn9 -0.00310 0.00044 0.00428
Sn10 -0.00413 0.00011 0.00045
Sn11 -0.00037 0.00029 -0.00150
Sn12 0.00989 -0.00272 0.00380
Sn13 0.00145 0.00086 0.00092
Sn14 -0.00062 0.00253 0.00627
Sn15 -0.00320 -0.00043 0.00487

O2 moved by -0.00537 0.00000 0.01401
O1 -0.00147 -0.00099 0.00257
O2 0.05991 -0.00326 -0.20515
O3 -0.01808 0.00147 0.00321
O4 -0.00540 0.00048 0.00856
O5 0.00782 -0.02029 0.02343
O6 -0.00077 -0.00230 0.00255
O7 -0.03227 0.00927 0.02689
O8 -0.00445 0.00469 -0.00770
O9 0.00726 0.00068 0.00522
O10 -0.00297 -0.00230 0.00086
O11 0.00157 -0.00094 -0.00264
O12 -0.00057 0.00314 -0.00743
O13 0.00066 0.00020 0.00043
O14 0.00301 0.00386 -0.00656
O15 -0.00263 -0.00129 -0.00221
O16 0.00117 -0.00092 0.00280
O17 0.00637 0.01933 0.02643
O18 -0.00052 0.00031 0.00215
O19 -0.00680 0.00784 0.00504
O20 -0.00429 0.00031 -0.00689
O21 0.00748 0.00222 0.00303
O22 -0.00148 0.00037 -0.00054
O23 0.00258 0.00027 -0.00393
O24 0.00124 -0.00365 -0.00805
O25 -0.00137 0.00124 0.00131
O26 0.00522 -0.00712 -0.00918
O27 -0.00296 0.00046 -0.00225
O28 0.00113 0.00069 0.00066
O29 -0.00170 -0.00022 0.00775
O30 0.00088 0.00138 0.00241
O31 -0.00180 -0.00309 0.00186
O32 -0.00270 0.00056 -0.00177
O33 0.00389 -0.00178 0.00458
O34 -0.00211 0.00183 -0.00528
O35 0.00188 0.00063 -0.00264
O36 -0.00226 -0.00092 -0.00199
Cl1 0.00762 0.00066 -0.00039
Cl2 -0.00101 -0.00219 0.00336
Cl3 -0.00294 0.00121 0.00058
V1 0.00806 -0.00921 0.00915
V2 -0.00730 -0.01272 0.02825
V3 -0.00285 -0.00232 0.00001
V4 -0.00143 -0.00039 0.00196
V5 0.00236 0.00115 0.00028
V6 -0.01376 0.00141 0.03488
V7 -0.00039 -0.00194 -0.00720
V8 0.00750 -0.00142 -0.00114
V9 -0.00015 -0.00147 0.00037
Sn1 0.00507 -0.00278 0.02983
Sn2 -0.00404 -0.00150 -0.01136
Sn3 -0.00017 0.00075 -0.00318
Sn4 0.00493 0.00137 -0.01628
Sn5 -0.01016 -0.00016 0.05662
Sn6 -0.00430 0.00132 -0.00486
Sn7 0.00645 0.00599 0.00573
Sn8 0.00033 0.00011 0.00580
Sn9 -0.00259 0.00334 0.00065
Sn10 -0.00346 0.00672 0.00340
Sn11 -0.00211 0.00039 -0.00786
Sn12 0.00500 0.00006 0.00648
Sn13 -0.00257 0.00025 -0.00565
Sn14 0.00023 0.00018 0.00951
Sn15 -0.00383 -0.00099 0.00359

O2 moved by 0.00537 0.00000 -0.01401
O1 -0.00075 -0.00055 -0.00360
O2 -0.05985 0.00378 0.19669
O3 0.01283 -0.00121 -0.00385
O4 0.00673 -0.00065 -0.00591
O5 -0.00800 0.02065 -0.02145
O6 0.00115 0.00227 -0.00269
O7 0.03029 -0.00864 -0.02629
O8 0.00306 -0.00464 0.00669
O9 -0.00271 -0.00204 -0.00640
O10 -0.00119 0.00140 0.00466
O11 0.00112 0.00042 -0.00378
O12 -0.00136 -0.00329 0.00651
O13 0.00260 -0.00019 -0.00616
O14 -0.00377 -0.00378 0.00324
O15 0.00010 0.00132 0.00189
O16 0.00029 0.00092 0.00336
O17 -0.00612 -0.02008 -0.02375
O18 0.00017 -0.00179 -0.00291
O19 0.00713 -0.00781 -0.00729
O20 0.00397 -0.00136 0.00843
O21 -0.00293 -0.00083 -0.00425
O22 -0.00269 0.00051 0.00602
O23 0.00011 0.00025 -0.00251
O24 -0.00086 0.00303 0.00507
O25 -0.00085 0.00030 -0.00233
O26 -0.00483 0.00629 0.00496
O27 -0.00189 -0.00073 0.00139
O28 0.00018 -0.00053 0.00199
O29 0.00195 0.00090 -0.00487
O30 -0.00116 0.00007 -0.00311
O31 -0.00068 0.00321 -0.00105
O32 0.00252 0.00064 0.00335
O33 -0.00336 0.00177 -0.00598
O34 -0.00024 -0.00180 0.00000
O35 0.00088 -0.00064 -0.00290
O36 0.00227 0.00141 -0.00080
Cl1 0.00432 -0.00067 -0.00442
Cl2 -0.00339 -0.00038 -0.00187
Cl3 -0.00147 0.00138 0.00092
V1 -0.00362 0.00906 -0.00724
V2 0.00775 0.01348 -0.03027
V3 -0.00259 0.00233 0.00730
V4 0.00329 0.00042 -0.00134
V5 0.00475 0.00214 -0.00405
V6 0.01172 -0.00136 -0.03632
V7 -0.00339 0.00193 0.01389
V8 -0.00041 -0.00188 -0.00266
V9 -0.00297 -0.00040 -0.00102
Sn1 -0.00219 -0.00080 -0.02878
Sn2 0.00215 -0.00068 0.01284
Sn3 0.00339 -0.00075 -0.00787
Sn4 -0.00678 -0.00088 0.01702
Sn5 0.01055 -0.00140 -0.04596
Sn6 0.00244 0.00087 0.00634
Sn7 -0.00255 -0.00714 -0.00676
Sn8 0.00052 -0.00025 -0.00749
Sn9 -0.00403 -0.00213 0.00982
Sn10 0.00734 -0.00293 -0.00182
Sn11 0.00283 -0.00039 0.00730
Sn12 -0.00094 0.00114 -0.00765
Sn13 0.00057 -0.00071 0.00648
Sn14 0.00138 0.00162 -0.00560
Sn15 -0.00279 -0.00022 0.00687

O3 moved by 0.01256 -0.00819 0.00005
O1 -0.00128 -0.00079 -0.00116
O2 0.01063 0.00129 -0.01281
O3 -0.24274 0.09026 -0.04184
O4 -0.00294 0.00199 0.00308
O5 -0.00273 0.00139 0.00370
O6 -0.00011 -0.00061 0.00038
O7 0.00020 -0.00185 0.00165
O8 0.00092 0.00031 -0.00072
O9 0.00574 -0.00129 0.00069
O10 -0.00154 0.01088 -0.00391
O11 0.00199 0.00034 -0.00681
O12 -0.01232 -0.00817 0.02116
O13 0.00138 -0.00013 -0.00292
O14 0.00278 -0.00186 -0.00217
O15 -0.00247 -0.00805 -0.00034
O16 0.00058 -0.00023 0.00264
O17 0.00169 -0.00047 0.00434
O18 0.00075 -0.00189 0.00227
O19 -0.00049 -0.00065 0.00243
O20 0.01558 -0.02603 0.01244
O21 0.00563 0.00110 0.00094
O22 0.00121 -0.00362 0.00287
O23 0.00250 -0.00081 -0.00595
O24 -0.00510 -0.00403 -0.00947
O25 -0.00137 0.00105 -0.00180
O26 -0.00015 0.00059 -0.00236
O27 -0.01168 -0.00977 -0.00317
O28 -0.00166 -0.00059 -0.00151
O29 0.00152 0.00033 0.00644
O30 -0.00031 0.00193 0.00100
O31 -0.00231 0.00199 0.00319
O32 0.03542 0.00273 0.02249
O33 0.00253 0.00027 0.00002
O34 0.02239 -0.02390 -0.03892
O35 0.00117 0.00031 -0.00994
O36 -0.00227 -0.00392 0.00073
Cl1 0.00750 0.00072 -0.00205
Cl2 -0.00029 -0.00182 0.00186
Cl3 -0.00094 0.00134 -0.00049
V1 0.04255 -0.00769 0.00321
V2 -0.00273 -0.00329 0.00027
V3 -0.00186 -0.00126 0.00518
V4 0.00040 0.00378 -0.00105
V5 0.00544 0.01106 0.00836
V6 -0.01019 0.00380 -0.00705
V7 -0.00265 -0.00039 -0.00122
V8 0.00656 -0.01226 0.01508
V9 -0.01075 -0.00243 -0.01042
Sn1 0.00941 -0.01057 0.00374
Sn2 -0.00388 -0.00134 0.00000
Sn3 0.00142 -0.00214 -0.00155
Sn4 -0.00193 0.00105 -0.00141
Sn5 0.10731 -0.01044 0.02334
Sn6 -0.00369 0.00131 -0.00133
Sn7 0.02760 -0.00934 0.00260
Sn8 -0.00098 0.00066 0.00102
Sn9 -0.00312 0.00073 0.00600
Sn10 0.00724 0.00667 -0.00446
Sn11 -0.00299 0.00010 0.00140
Sn12 0.00590 0.01222 0.00230
Sn13 -0.00067 -0.00073 -0.00165
Sn14 0.00629 0.00188 0.00464
Sn15 -0.00411 0.00029 0.00703

O3 moved by -0.01256 0.00819 -0.00005
O1 -0.00094 -0.00078 -0.00002
O2 -0.01007 -0.00071 0.00848
O3 0.23477 -0.09785 0.04060
O4 0.00409 -0.00208 -0.00070
O5 0.00281 -0.00140 -0.00149
O6 0.00048 0.00064 -0.00056
O7 -0.00261 0.00214 -0.00087
O8 -0.00232 -0.00022 -0.00020
O9 -0.00122 -0.00007 -0.00193
O10 -0.00224 -0.01146 0.00911
O11 0.00073 -0.00090 0.00040
O12 0.01044 0.00796 -0.02199
O13 0.00189 0.00013 -0.00285
O14 -0.00360 0.00187 -0.00114
O15 -0.00018 0.00820 0.00004
O16 0.00087 0.00026 0.00349
O17 -0.00143 -0.00015 -0.00156
O18 -0.00111 0.00043 -0.00308
O19 0.00092 0.00065 -0.00482
O20 -0.01614 0.02544 -0.01103
O21 -0.00111 0.00026 -0.00217
O22 -0.00537 0.00458 0.00270
O23 0.00022 0.00137 -0.00042
O24 0.00497 0.00370 0.00705
O25 -0.00084 0.00050 0.00067
O26 0.00050 -0.00113 -0.00186
O27 0.00706 0.00958 0.00237
O28 0.00295 0.00065 0.00414
O29 -0.00121 0.00027 -0.00370
O30 -0.00003 -0.00050 -0.00178
O31 -0.00007 -0.00226 -0.00240
O32 -0.03623 -0.00192 -0.02127
O33 -0.00193 -0.00028 -0.00143
O34 -0.02540 0.02453 0.03490
O35 0.00146 -0.00036 0.00454
O36 0.00240 0.00464 -0.00361
Cl1 0.00447 -0.00072 -0.00279
Cl2 -0.00419 -0.00073 -0.00037
Cl3 -0.00347 0.00126 0.00199
V1 -0.04278 0.01344 -0.00360
V2 0.00175 0.00327 -0.00168
V3 -0.00353 0.00134 0.00221
V4 0.00155 -0.00397 0.00174
V5 0.00158 -0.00790 -0.01230
V6 0.00706 -0.00201 0.00663
V7 -0.00114 0.00039 0.00809
V8 0.00032 0.00927 -0.01860
V9 0.00754 0.00065 0.00991
Sn1 -0.00528 0.00708 -0.00231
Sn2 0.00202 -0.00084 0.00153
Sn3 0.00182 0.00194 -0.00936
Sn4 0.00003 -0.00062 0.00237
Sn5 -0.09685 0.00954 -0.01737
Sn6 0.00184 0.00087 0.00289
Sn7 -0.02377 0.00810 -0.00395
Sn8 0.00203 -0.00081 -0.00285
Sn9 -0.00348 0.00039 0.00454
Sn10 -0.00322 -0.00303 0.00617
Sn11 0.00373 -0.00010 -0.00199
Sn12 -0.00208 -0.01126 -0.00357
Sn13 -0.00125 0.00030 0.00257
Sn14 -0.00472 -0.00006 -0.00092
Sn15 -0.00252 -0.00150 0.00345

O3 moved by 0.01256 0.00819 0.00005
O1 -0.00137 -0.00058 -0.00127
O2 0.00873 -0.00108 -0.01202
O3 -0.26168 -0.11946 -0.05755
O4 -0.00338 -0.00195 0.00249
O5 0.00003 0.00076 0.00225
O6 0.00093 0.00143 0.00216
O7 0.00015 0.00002 0.00059
O8 0.00493 0.00433 0.00048
O9 0.00473 -0.00127 0.00006
O10 0.01398 0.01999 -0.02455
O11 0.00081 -0.00089 -0.00893
O12 -0.00819 0.00498 -0.00850
O13 0.00124 -0.00021 -0.00369
O14 0.00055 -0.00177 -0.00159
O15 -0.00665 0.01195 -0.00095
O16 -0.00060 0.00075 0.00132
O17 -0.00272 -0.00206 0.00509
O18 -0.00035 -0.00030 -0.00003
O19 -0.00077 -0.00152 0.00141
O20 0.00069 -0.00848 0.00048
O21 0.00516 0.00083 0.00069
O22 0.00120 0.00249 0.00256
O23 0.00250 0.00036 -0.00536
O24 -0.01033 0.00765 0.01731
O25 -0.00120 0.00079 -0.00130
O26 0.00130 0.00159 -0.00252
O27 -0.00676 0.00181 -0.00227
O28 0.00019 0.00012 0.00060
O29 0.00194 0.00067 0.00600
O30 0.00013 -0.00039 0.00127
O31 -0.00092 0.00209 0.00311
O32 0.03998 -0.01381 0.02569
O33 0.00276 0.00023 0.00019
O34 0.00062 -0.01291 -0.01332
O35 0.00226 -0.00078 -0.00741
O36 0.00028 0.00317 -0.00022
Cl1 0.00937 0.00104 -0.00217
Cl2 -0.00180 -0.00189 0.00161
Cl3 -0.00083 0.00107 -0.00056
V1 0.03627 0.03717 0.00657
V2 -0.00469 -0.00408 -0.00113
V3 -0.00316 0.00010 0.00472
V4 0.00452 -0.00637 -0.00346
V5 0.00417 0.00399 0.00204
V6 -0.00367 0.00548 -0.00099
V7 -0.00224 0.00066 0.00100
V8 0.00572 0.00500 0.01525
V9 -0.01144 -0.00326 -0.01163
Sn1 0.01017 0.00547 0.00290
Sn2 -0.00362 -0.00130 -0.00008
Sn3 0.00204 -0.01065 0.00415
Sn4 -0.00215 -0.00049 -0.00100
Sn5 0.11068 0.00546 0.02427
Sn6 -0.00338 0.00111 -0.00093
Sn7 0.06500 0.06811 0.02097
Sn8 0.00543 -0.00007 0.00228
Sn9 -0.00102 0.00110 0.00694
Sn10 0.00253 -0.00096 -0.00119
Sn11 -0.00247 0.00023 0.00110
Sn12 -0.00142 -0.00374 0.00011
Sn13 -0.00210 -0.00008 -0.00318
Sn14 0.00219 -0.00033 0.00320
Sn15 -0.00431 -0.00130 0.00696

O3 moved by -0.01256 -0.00819 -0.00005
O1 -0.00084 -0.00099 0.00012
O2 -0.00809 0.00151 0.00761
O3 0.25576 0.13012 0.05840
O4 0.00456 0.00186 0.00001
O5 0.00000 -0.00076 0.00000
O6 -0.00057 -0.00141 -0.00235
O7 -0.00256 0.00022 0.00023
O8 -0.00632 -0.00426 -0.00141
O9 -0.00020 -0.00008 -0.00128
O10 -0.01843 -0.02113 0.03074
O11 0.00193 0.00038 0.00258
O12 0.00589 -0.00522 0.00791
O13 0.00203 0.00021 -0.00206
O14 -0.00132 0.00180 -0.00175
O15 0.00421 -0.01200 0.00070
O16 0.00208 -0.00075 0.00484
O17 0.00305 0.00145 -0.00231
O18 0.00000 -0.00118 -0.00074
O19 0.00121 0.00153 -0.00378
O20 -0.00068 0.00710 0.00127
O21 -0.00063 0.00053 -0.00192
O22 -0.00534 -0.00172 0.00301
O23 0.00022 0.00017 -0.00103
O24 0.01052 -0.00814 -0.02017
O25 -0.00102 0.00077 0.00016
O26 -0.00098 -0.00213 -0.00171
O27 0.00181 -0.00195 0.00137
O28 0.00102 -0.00006 0.00198
O29 -0.00163 -0.00008 -0.00325
O30 -0.00048 0.00186 -0.00206
O31 -0.00149 -0.00238 -0.00231
O32 -0.04115 0.01541 -0.02465
O33 -0.00217 -0.00024 -0.00161
O34 -0.00271 0.01275 0.00771
O35 0.00033 0.00079 0.00190
O36 -0.00020 -0.00254 -0.00263
Cl1 0.00254 -0.00106 -0.00264
Cl2 -0.00260 -0.00070 -0.00012
Cl3 -0.00358 0.00152 0.00206
V1 -0.03198 -0.03711 -0.00497
V2 0.00371 0.00409 -0.00025
V3 -0.00218 -0.00008 0.00266
V4 -0.00260 0.00632 0.00416
V5 0.00297 -0.00056 -0.00572
V6 0.00036 -0.00370 0.00039
V7 -0.00156 -0.00066 0.00583
V8 0.00128 -0.00854 -0.01886
V9 0.00823 0.00152 0.01113
Sn1 -0.00606 -0.00912 -0.00134
Sn2 0.00177 -0.00088 0.00161
Sn3 0.00115 0.01070 -0.01519
Sn4 0.00027 0.00092 0.00193
Sn5 -0.10100 -0.00820 -0.01842
Sn6 0.00152 0.00108 0.00248
Sn7 -0.06739 -0.07843 -0.02574
Sn8 -0.00457 0.00000 -0.00410
Sn9 -0.00564 0.00005 0.00357
Sn10 0.00155 0.00467 0.00287
Sn11 0.00319 -0.00023 -0.00167
Sn12 0.00543 0.00498 -0.00132
Sn13 0.00021 -0.00036 0.00412
Sn14 -0.00049 0.00217 0.00055
Sn15 -0.00232 0.00014 0.00353

O3 moved by -0.00537 0.00000 0.01401
O1 -0.00032 -0.00091 0.00409
O2 -0.01513 0.00025 0.00131
O3 0.04884 -0.00793 -0.07764
O4 0.00846 0.00073 0.01905
O5 -0.00149 -0.00029 0.00309
O6 0.00124 0.00122 0.00241
O7 -0.00236 0.00055 0.00173
O8 -0.00131 0.00007 -0.00279
O9 0.00263 -0.00106 0.00098
O10 -0.01651 -0.01905 0.01221
O11 0.00061 -0.00079 -0.00007
O12 0.00091 -0.02265 0.02100
O13 0.00152 -0.00005 -0.00062
O14 -0.00100 0.00054 -0.00324
O15 -0.00073 -0.00065 -0.00281
O16 0.00161 -0.00120 0.00343
O17 -0.00181 -0.00065 0.00397
O18 0.00118 -0.00162 0.00279
O19 0.00017 0.00044 -0.00023
O20 -0.00196 0.00234 -0.00165
O21 0.00278 0.00109 0.00055
O22 -0.00194 -0.00012 0.00136
O23 0.00108 0.00034 -0.00173
O24 -0.00022 0.01655 0.01549
O25 -0.00083 0.00175 0.00166
O26 -0.00053 -0.00112 -0.00400
O27 -0.00203 0.00072 -0.00304
O28 0.00115 0.00090 0.00127
O29 -0.00033 0.00016 0.00215
O30 0.00132 0.00046 0.00215
O31 -0.00070 -0.00043 0.00081
O32 0.00259 -0.00043 -0.00553
O33 0.00028 0.00006 0.00115
O34 -0.01949 0.01951 0.00512
O35 0.00073 0.00095 0.00116
O36 0.00125 0.00077 -0.00328
Cl1 0.00454 -0.00055 -0.00191
Cl2 -0.00232 -0.00116 0.00043
Cl3 -0.00388 0.00126 0.00146
V1 -0.00692 0.00132 0.02647
V2 0.00149 0.00239 -0.00067
V3 -0.00293 -0.00425 -0.00019
V4 0.00472 -0.00616 -0.00152
V5 0.00245 -0.00141 -0.00463
V6 0.00044 -0.00197 0.00039
V7 -0.00304 0.00002 -0.00033
V8 0.01243 -0.00078 -0.02387
V9 -0.00132 -0.00073 -0.00017
Sn1 0.00659 -0.00107 -0.01634
Sn2 -0.00023 -0.00123 -0.00291
Sn3 0.00033 0.00582 -0.00988
Sn4 -0.00121 0.00071 -0.00384
Sn5 -0.01898 -0.00050 0.01180
Sn6 -0.00091 0.00116 -0.00124
Sn7 -0.00062 0.00546 0.01903
Sn8 0.00032 0.00031 0.00155
Sn9 -0.00514 0.00502 0.00083
Sn10 0.00666 0.00652 -0.00196
Sn11 0.00145 0.00009 -0.00363
Sn12 0.00057 0.00008 0.00457
Sn13 -0.00233 -0.00070 -0.00326
Sn14 0.00098 0.00057 0.00446
Sn15 -0.00282 -0.00069 0.00307

O3 moved by 0.00537 0.00000 -0.01401
O1 -0.00188 -0.00065 -0.00515
O2 0.01589 0.00026 -0.00570
O3 -0.05362 0.00760 0.07674
O4 -0.00696 -0.00078 -0.01592
O5 0.00156 0.00029 -0.00090
O6 -0.00089 -0.00123 -0.00264
O7 -0.00005 -0.00031 -0.00093
O8 -0.00013 -0.00006 0.00186
O9 0.00183 -0.00030 -0.00223
O10 0.01200 0.01779 -0.00651
O11 0.00207 0.00027 -0.00627
O12 -0.00312 0.02314 -0.02218
O13 0.00175 0.00005 -0.00512
O14 0.00027 -0.00055 -0.00007
O15 -0.00176 0.00066 0.00255
O16 -0.00014 0.00118 0.00273
O17 0.00216 0.00007 -0.00126
O18 -0.00156 0.00015 -0.00363
O19 0.00025 -0.00045 -0.00215
O20 0.00180 -0.00360 0.00334
O21 0.00169 0.00027 -0.00179
O22 -0.00221 0.00093 0.00422
O23 0.00162 0.00019 -0.00461
O24 0.00025 -0.01759 -0.01871
O25 -0.00137 -0.00017 -0.00276
O26 0.00089 0.00061 -0.00020
O27 -0.00277 -0.00097 0.00221
O28 0.00009 -0.00081 0.00131
O29 0.00068 0.00044 0.00056
O30 -0.00170 0.00101 -0.00298
O31 -0.00173 0.00018 0.00000
O32 -0.00266 0.00152 0.00724
O33 0.00025 -0.00005 -0.00257
O34 0.01672 -0.01911 -0.01036
O35 0.00186 -0.00093 -0.00653
O36 -0.00118 -0.00015 0.00044
Cl1 0.00739 0.00054 -0.00289
Cl2 -0.00208 -0.00142 0.00106
Cl3 -0.00056 0.00133 0.00006
V1 0.01159 -0.00137 -0.02481
V2 -0.00244 -0.00242 -0.00069
V3 -0.00242 0.00417 0.00749
V4 -0.00294 0.00621 0.00229
V5 0.00465 0.00476 0.00085
V6 -0.00369 0.00377 -0.00095
V7 -0.00069 -0.00001 0.00719
V8 -0.00511 -0.00255 0.01961
V9 -0.00193 -0.00106 -0.00040
Sn1 -0.00263 -0.00260 0.01826
Sn2 -0.00158 -0.00096 0.00448
Sn3 0.00287 -0.00578 -0.00122
Sn4 -0.00064 -0.00027 0.00479
Sn5 0.01985 -0.00121 -0.00795
Sn6 -0.00090 0.00103 0.00279
Sn7 0.00503 -0.00604 -0.01993
Sn8 0.00050 -0.00031 -0.00339
Sn9 -0.00150 -0.00376 0.00960
Sn10 -0.00273 -0.00288 0.00371
Sn11 -0.00067 -0.00009 0.00303
Sn12 0.00341 0.00111 -0.00584
Sn13 0.00048 0.00025 0.00421
Sn14 0.00060 0.00115 -0.00074
Sn15 -0.00380 -0.00050 0.00739

O4 moved by 0.01256 -0.00819 0.00005
O1 -0.00238 0.01052 0.02568
O2 -0.00048 0.00060 -0.00813
O3 -0.00617 0.00173 0.00476
O4 -0.18349 0.10744 -0.04711
O5 -0.00025 0.00037 0.00037
O6 0.00045 0.00211 0.00156
O7 -0.00113 0.00011 0.00077
O8 0.00007 0.00108 0.00048
O9 0.00122 -0.00200 -0.00039
O10 -0.00285 0.00856 0.01055
O11 -0.00534 0.01132 -0.00983
O12 -0.00282 -0.00032 0.00241
O13 0.00193 -0.00153 -0.00190
O14 -0.00002 -0.00044 -0.00170
O15 -0.00265 0.00103 -0.00030
O16 -0.00282 -0.01335 0.00350
O17 0.00007 -0.00050 0.00177
O18 0.00052 -0.00214 0.00120
O19 -0.00008 -0.00031 -0.00022
O20 0.00198 -0.00278 0.00237
O21 0.00350 -0.00005 -0.00034
O22 -0.00095 -0.00038 0.00187
O23 0.00199 -0.00167 -0.00306
O24 -0.00072 0.00034 -0.00014
O25 -0.00395 -0.00174 -0.00546
O26 0.00009 -0.00023 -0.00140
O27 -0.00391 -0.00193 -0.00003
O28 0.00082 -0.00775 0.00116
O29 0.00038 0.00012 0.00259
O30 0.00013 0.00040 -0.00026
O31 -0.00141 -0.00008 0.00097
O32 0.00142 0.00145 0.00275
O33 -0.00185 0.00210 -0.00311
O34 0.00141 -0.00812 0.01014
O35 0.02798 -0.02974 -0.02686
O36 -0.00031 -0.00005 -0.00048
Cl1 0.01211 0.00165 -0.00332
Cl2 0.01912 -0.00632 -0.00058
Cl3 0.00630 0.00125 -0.00241
V1 0.00455 0.00205 -0.01091
V2 -0.00117 -0.00079 -0.00091
V3 0.02735 -0.02515 0.00697
V4 0.00098 0.00009 -0.00084
V5 -0.00647 0.01133 -0.00214
V6 -0.00306 0.00160 -0.00125
V7 -0.00174 0.00120 0.00180
V8 0.09670 -0.01528 -0.00004
V9 -0.00299 -0.00058 -0.00184
Sn1 0.00402 -0.00283 0.00020
Sn2 -0.00117 -0.00181 0.00175
Sn3 0.00427 -0.00515 -0.00202
Sn4 0.00291 -0.00003 -0.00607
Sn5 0.00280 -0.00417 0.01597
Sn6 -0.00259 0.00113 -0.00053
Sn7 0.00345 -0.00292 -0.00559
Sn8 0.00001 0.00247 0.00099
Sn9 0.02183 -0.04409 0.03409
Sn10 0.00212 0.00277 -0.00105
Sn11 -0.00431 0.00073 0.00705
Sn12 0.00166 0.00169 -0.00071
Sn13 -0.00117 -0.00070 0.00210
Sn14 0.00212 0.00030 0.00104
Sn15 -0.00805 0.00739 0.00406

O4 moved by -0.01256 0.00819 -0.00005
O1 -0.00001 -0.01186 -0.02698
O2 0.00084 -0.00009 0.00392
O3 0.00146 -0.00149 -0.00544
O4 0.19249 -0.10475 0.04725
O5 0.00032 -0.00037 0.00185
O6 -0.00010 -0.00213 -0.00181
O7 -0.00129 0.00015 0.00001
O8 -0.00155 -0.00109 -0.00146
O9 0.00328 0.00067 -0.00086
O10 -0.00130 -0.00972 -0.00513
O11 0.00840 -0.01153 0.00334
O12 0.00072 0.00031 -0.00326
O13 0.00131 0.00159 -0.00385
O14 -0.00072 0.00043 -0.00165
O15 0.00017 -0.00105 0.00001
O16 0.00421 0.01315 0.00262
O17 0.00026 -0.00010 0.00093
O18 -0.00090 0.00069 -0.00205
O19 0.00051 0.00031 -0.00217
O20 -0.00220 0.00165 -0.00077
O21 0.00099 0.00141 -0.00090
O22 -0.00321 0.00121 0.00374
O23 0.00072 0.00222 -0.00329
O24 0.00082 -0.00097 -0.00273
O25 0.00170 0.00319 0.00432
O26 0.00028 -0.00029 -0.00282
O27 -0.00085 0.00170 -0.00078
O28 0.00054 0.00772 0.00153
O29 -0.00005 0.00048 0.00014
O30 -0.00050 0.00106 -0.00057
O31 -0.00100 -0.00019 -0.00019
O32 -0.00163 -0.00032 -0.00115
O33 0.00246 -0.00215 0.00168
O34 -0.00388 0.00813 -0.01551
O35 -0.02586 0.03048 0.02225
O36 0.00040 0.00069 -0.00239
Cl1 -0.00018 -0.00162 -0.00145
Cl2 -0.02303 0.00357 0.00210
Cl3 -0.01087 0.00132 0.00398
V1 -0.00020 -0.00200 0.01264
V2 0.00022 0.00079 -0.00044
V3 -0.03270 0.02606 0.00093
V4 0.00086 -0.00010 0.00162
V5 0.01339 -0.00806 -0.00165
V6 -0.00015 0.00017 0.00076
V7 -0.00201 -0.00122 0.00506
V8 -0.09764 0.01144 -0.00509
V9 -0.00022 -0.00120 0.00135
Sn1 -0.00007 -0.00079 0.00155
Sn2 -0.00070 -0.00037 -0.00011
Sn3 -0.00102 0.00514 -0.00925
Sn4 -0.00483 0.00046 0.00718
Sn5 -0.00112 0.00234 -0.01231
Sn6 0.00077 0.00103 0.00208
Sn7 0.00045 0.00170 0.00443
Sn8 0.00082 -0.00246 -0.00282
Sn9 -0.02812 0.04172 -0.02078
Sn10 0.00185 0.00086 0.00282
Sn11 0.00504 -0.00068 -0.00774
Sn12 0.00229 -0.00051 -0.00053
Sn13 -0.00071 0.00029 -0.00110
Sn14 -0.00053 0.00145 0.00267
Sn15 0.00150 -0.00850 0.00635

O4 moved by 0.01256 0.00819 0.00005
O1 -0.00330 -0.00923 0.01973
O2 -0.00048 0.00012 -0.00744
O3 -0.00607 -0.00220 0.00564
O4 -0.17531 -0.09403 -0.00656
O5 -0.00030 0.00022 0.00122
O6 0.00139 0.00101 0.00177
O7 -0.00131 -0.00046 0.00116
O8 0.00070 0.00136 0.00095
O9 0.00055 -0.00237 -0.00172
O10 0.00372 0.00844 0.01371
O11 0.02972 0.02782 -0.02427
O12 -0.00269 -0.00057 0.00223
O13 0.00103 -0.00040 -0.00528
O14 -0.00020 -0.00005 -0.00079
O15 -0.00276 0.00164 0.00086
O16 -0.00145 0.00807 0.00218
O17 0.00011 -0.00060 0.00012
O18 0.00032 -0.00222 0.00119
O19 0.00005 -0.00009 -0.00057
O20 0.00121 -0.00212 0.00194
O21 0.00237 0.00142 -0.00018
O22 -0.00087 0.00140 0.00164
O23 0.00194 0.00309 -0.00367
O24 -0.00052 -0.00002 -0.00007
O25 0.00124 0.00871 0.00306
O26 0.00011 0.00018 -0.00209
O27 -0.00356 -0.00123 -0.00091
O28 -0.00222 0.01239 -0.00175
O29 0.00035 0.00051 0.00231
O30 0.00032 0.00133 0.00050
O31 -0.00153 0.00031 0.00160
O32 0.00121 0.00052 0.00282
O33 -0.00266 0.00225 0.00155
O34 -0.00300 -0.00701 0.00524
O35 -0.00187 -0.02068 -0.01599
O36 -0.00029 0.00029 -0.00039
Cl1 0.02328 0.00299 -0.00448
Cl2 0.00649 -0.00440 0.00017
Cl3 0.00779 0.00057 -0.00274
V1 0.00383 0.00314 -0.00548
V2 -0.00138 -0.00037 -0.00149
V3 0.01838 0.00816 0.01373
V4 0.00039 -0.00027 -0.00118
V5 0.00468 0.00421 0.00043
V6 -0.00223 0.00196 -0.00107
V7 -0.00177 -0.00023 0.00347
V8 0.09974 0.02929 -0.00104
V9 -0.00264 -0.00140 -0.00195
Sn1 0.00345 -0.00190 -0.00017
Sn2 -0.00453 -0.00112 0.00876
Sn3 -0.00806 -0.01459 -0.00521
Sn4 0.00131 0.00159 -0.00533
Sn5 0.00299 0.00206 0.01502
Sn6 -0.00195 0.00080 0.00010
Sn7 0.00297 -0.00226 -0.00953
Sn8 0.00190 0.00091 -0.00191
Sn9 0.01222 0.04189 -0.01071
Sn10 0.00230 0.00224 -0.00075
Sn11 0.00061 0.00084 0.00239
Sn12 0.00158 0.00010 -0.00111
Sn13 -0.00061 -0.00151 -0.00266
Sn14 0.00021 -0.00164 0.00338
Sn15 -0.00693 -0.00885 0.00966

O4 moved by -0.01256 -0.00819 -0.00005
O1 0.00086 0.00748 -0.02121
O2 0.00085 0.00040 0.00326
O3 0.00139 0.00245 -0.00637
O4 0.18502 0.09353 0.00862
O5 0.00036 -0.00023 0.00097
O6 -0.00105 -0.00104 -0.00203
O7 -0.00111 0.00071 -0.00037
O8 -0.00217 -0.00138 -0.00194
O9 0.00397 0.00103 0.00048
O10 -0.00804 -0.00960 -0.00838
O11 -0.02759 -0.02887 0.01855
O12 0.00060 0.00057 -0.00308
O13 0.00222 0.00045 -0.00047
O14 -0.00054 0.00006 -0.00253
O15 0.00030 -0.00167 -0.00114
O16 0.00297 -0.00795 0.00400
O17 0.00023 0.00001 0.00262
O18 -0.00070 0.00078 -0.00204
O19 0.00039 0.00009 -0.00184
O20 -0.00143 0.00098 -0.00032
O21 0.00212 -0.00006 -0.00106
O22 -0.00329 -0.00059 0.00397
O23 0.00079 -0.00260 -0.00268
O24 0.00062 -0.00061 -0.00280
O25 -0.00345 -0.00723 -0.00422
O26 0.00024 -0.00069 -0.00213
O27 -0.00121 0.00100 0.00010
O28 0.00346 -0.01225 0.00435
O29 -0.00001 0.00009 0.00041
O30 -0.00069 0.00014 -0.00133
O31 -0.00089 -0.00057 -0.00082
O32 -0.00141 0.00062 -0.00122
O33 0.00319 -0.00226 -0.00292
O34 0.00063 0.00704 -0.01056
O35 0.00475 0.02071 0.01070
O36 0.00039 0.00034 -0.00248
Cl1 -0.01103 -0.00290 -0.00030
Cl2 -0.01103 0.00180 0.00138
Cl3 -0.01251 0.00202 0.00433
V1 0.00055 -0.00312 0.00715
V2 0.00045 0.00038 0.00015
V3 -0.02371 -0.00688 -0.00537
V4 0.00145 0.00026 0.00195
V5 0.00249 -0.00089 -0.00430
V6 -0.00098 -0.00019 0.00056
V7 -0.00199 0.00021 0.00342
V8 -0.10097 -0.03225 -0.00399
V9 -0.00057 -0.00038 0.00145
Sn1 0.00050 -0.00173 0.00192
Sn2 0.00269 -0.00108 -0.00728
Sn3 0.01111 0.01473 -0.00594
Sn4 -0.00327 -0.00116 0.00646
Sn5 -0.00133 -0.00370 -0.01141
Sn6 0.00014 0.00140 0.00146
Sn7 0.00091 0.00105 0.00842
Sn8 -0.00108 -0.00094 0.00005
Sn9 -0.01830 -0.04121 0.02166
Sn10 0.00167 0.00139 0.00253
Sn11 0.00013 -0.00085 -0.00297
Sn12 0.00237 0.00109 -0.00014
Sn13 -0.00127 0.00108 0.00363
Sn14 0.00139 0.00335 0.00037
Sn15 0.00042 0.00760 0.00075

O4 moved by -0.00537 0.00000 0.01401
O1 0.01149 -0.00065 0.03366
O2 0.00030 0.00014 0.00744
O3 0.00082 -0.00027 0.01519
O4 0.04856 0.03138 -0.14253
O5 -0.00011 -0.00085 0.00246
O6 0.00186 0.00170 0.00321
O7 -0.00247 0.00012 0.00225
O8 -0.00165 -0.00048 -0.00039
O9 -0.00103 -0.00270 0.00056
O10 0.00144 -0.00381 -0.00533
O11 -0.02194 -0.02055 -0.00081
O12 -0.00148 -0.00157 0.00209
O13 0.00164 -0.00070 -0.00221
O14 -0.00017 0.00039 -0.00223
O15 -0.00127 0.00014 -0.00063
O16 0.00137 0.00358 0.00048
O17 0.00029 0.00039 0.00199
O18 0.00078 -0.00269 0.00211
O19 -0.00060 0.00003 0.00025
O20 -0.00019 -0.00135 0.00178
O21 -0.00003 0.00146 -0.00030
O22 -0.00285 0.00043 0.00117
O23 0.00059 -0.00004 -0.00248
O24 0.00005 0.00121 0.00030
O25 0.00234 0.01059 0.00418
O26 -0.00006 -0.00088 -0.00302
O27 -0.00377 -0.00132 -0.00113
O28 -0.00056 0.00150 -0.00449
O29 0.00037 0.00024 0.00046
O30 0.00055 0.00127 0.00107
O31 -0.00166 0.00047 0.00161
O32 0.00165 0.00110 0.00161
O33 -0.00415 0.00192 0.00240
O34 0.00072 -0.00466 -0.00145
O35 -0.01925 0.02111 0.00513
O36 -0.00001 0.00013 -0.00090
Cl1 0.00396 -0.00096 -0.00309
Cl2 -0.00590 -0.00022 -0.00048
Cl3 -0.00174 0.00122 0.00113
V1 -0.00118 0.00580 -0.00301
V2 0.00087 0.00095 -0.00215
V3 -0.00803 0.00602 0.04039
V4 -0.00046 -0.00051 -0.00095
V5 0.00580 0.00015 0.00458
V6 -0.00069 -0.00041 -0.00184
V7 -0.00096 0.00121 0.00113
V8 -0.03379 -0.00159 0.01578
V9 -0.00152 -0.00110 -0.00122
Sn1 -0.00001 -0.00190 -0.00271
Sn2 0.00268 -0.00136 -0.00296
Sn3 0.00008 0.00341 -0.00077
Sn4 0.00383 0.00188 -0.01115
Sn5 0.01236 -0.00108 -0.01782
Sn6 0.00015 0.00117 0.00043
Sn7 -0.00157 -0.00511 0.00000
Sn8 0.00039 -0.00207 -0.00039
Sn9 0.00341 -0.04267 0.06139
Sn10 0.00126 0.00258 -0.00064
Sn11 0.00695 0.00011 -0.00648
Sn12 0.00307 0.00132 -0.00006
Sn13 0.00027 -0.00243 -0.00424
Sn14 0.00139 0.00303 0.00354
Sn15 -0.00219 -0.00421 0.00814

O4 moved by 0.00537 0.00000 -0.01401
O1 -0.01323 -0.00085 -0.03417
O2 0.00005 0.00039 -0.01177
O3 -0.00575 0.00055 -0.01637
O4 -0.04870 -0.03110 0.14277
O5 0.00016 0.00086 -0.00027
O6 -0.00151 -0.00169 -0.00342
O7 0.00003 0.00012 -0.00143
O8 0.00023 0.00049 -0.00056
O9 0.00553 0.00134 -0.00183
O10 -0.00559 0.00296 0.01097
O11 0.02440 0.01965 -0.00568
O12 -0.00064 0.00158 -0.00290
O13 0.00162 0.00075 -0.00363
O14 -0.00056 -0.00040 -0.00108
O15 -0.00123 -0.00014 0.00038
O16 0.00012 -0.00348 0.00570
O17 0.00005 -0.00098 0.00072
O18 -0.00115 0.00121 -0.00293
O19 0.00102 -0.00003 -0.00266
O20 0.00001 0.00018 -0.00015
O21 0.00453 -0.00011 -0.00095
O22 -0.00130 0.00046 0.00446
O23 0.00215 0.00057 -0.00394
O24 0.00005 -0.00185 -0.00316
O25 -0.00449 -0.00891 -0.00529
O26 0.00041 0.00036 -0.00115
O27 -0.00102 0.00108 0.00034
O28 0.00186 -0.00143 0.00710
O29 -0.00002 0.00035 0.00228
O30 -0.00092 0.00019 -0.00190
O31 -0.00079 -0.00072 -0.00078
O32 -0.00185 0.00006 0.00002
O33 0.00468 -0.00191 -0.00382
O34 -0.00317 0.00459 -0.00367
O35 0.02174 -0.02084 -0.01075
O36 0.00011 0.00050 -0.00195
Cl1 0.00793 0.00095 -0.00171
Cl2 0.00141 -0.00236 0.00201
Cl3 -0.00252 0.00135 0.00034
V1 0.00568 -0.00586 0.00454
V2 -0.00177 -0.00096 0.00079
V3 0.00313 -0.00416 -0.03133
V4 0.00229 0.00051 0.00168
V5 0.00130 0.00317 -0.00843
V6 -0.00254 0.00221 0.00132
V7 -0.00282 -0.00121 0.00579
V8 0.04089 -0.00153 -0.02018
V9 -0.00171 -0.00069 0.00068
Sn1 0.00399 -0.00174 0.00447
Sn2 -0.00455 -0.00082 0.00458
Sn3 0.00307 -0.00350 -0.01035
Sn4 -0.00568 -0.00143 0.01212
Sn5 -0.01092 -0.00064 0.02184
Sn6 -0.00201 0.00101 0.00116
Sn7 0.00555 0.00395 -0.00131
Sn8 0.00047 0.00209 -0.00151
Sn9 -0.00896 0.04142 -0.04982
Sn10 0.00271 0.00106 0.00237
Sn11 -0.00621 -0.00011 0.00595
Sn12 0.00086 -0.00014 -0.00123
Sn13 -0.00214 0.00199 0.00519
Sn14 0.00021 -0.00134 0.00013
Sn15 -0.00446 0.00294 0.00243

O5 moved by 0.01256 -0.00819 0.00005
O1 -0.00023 -0.00228 0.00089
O2 -0.00131 -0.00828 0.01664
O3 -0.00444 0.00255 -0.00239
O4 0.00009 0.00004 0.00147
O5 -0.17214 0.11274 0.01109
O6 0.00191 -0.00038 -0.00030
O7 0.01608 -0.01696 0.00011
O8 0.01037 0.00256 0.01194
O9 0.00646 -0.00252 -0.00017
O10 -0.00171 0.00085 0.00387
O11 0.00199 -0.00053 -0.00359
O12 0.02483 0.00599 -0.03302
O13 0.00169 0.00026 -0.00152
O14 -0.00090 -0.00210 -0.00163
O15 0.00109 -0.00050 0.00043
O16 0.00088 -0.00027 0.00349
O17 -0.00233 -0.01242 0.00088
O18 0.02114 -0.01225 0.00812
O19 0.00275 -0.00090 -0.00278
O20 0.00351 -0.00409 0.00260
O21 0.00357 0.00241 -0.00004
O22 -0.00165 -0.00076 0.00392
O23 0.00129 -0.00006 -0.00265
O24 -0.00025 0.00198 -0.00151
O25 -0.00068 0.00188 -0.00023
O26 -0.01221 0.00067 -0.01171
O27 -0.00303 -0.00193 -0.00219
O28 0.00048 0.00011 0.00061
O29 -0.00266 -0.01113 0.00205
O30 0.00596 0.00890 0.00210
O31 0.00313 0.00926 -0.00065
O32 0.00110 0.00331 0.00027
O33 0.00282 0.00057 -0.00687
O34 -0.00047 0.00009 -0.00777
O35 0.00138 0.00031 -0.00354
O36 0.00271 -0.00273 -0.00323
Cl1 0.00600 0.00003 -0.00225
Cl2 -0.00205 -0.00126 0.00099
Cl3 -0.00253 0.00125 0.00010
V1 -0.00535 0.00107 0.01687
V2 0.03180 -0.01746 0.01219
V3 -0.00373 0.00011 0.00522
V4 0.00083 0.00390 0.00040
V5 0.00353 0.00285 -0.00108
V6 -0.00287 0.01159 -0.00498
V7 -0.00997 -0.00462 0.00063
V8 0.00376 -0.00316 -0.00082
V9 0.00149 -0.00388 -0.00026
Sn1 0.02737 -0.01362 -0.00319
Sn2 -0.00210 0.00066 0.00356
Sn3 0.00141 0.00040 -0.00614
Sn4 -0.01319 0.00997 0.00516
Sn5 0.00385 -0.00151 -0.00259
Sn6 -0.00036 0.00207 -0.00256
Sn7 -0.00068 -0.00666 -0.00169
Sn8 -0.00014 0.00051 -0.00113
Sn9 -0.00384 0.00076 0.00422
Sn10 0.06038 -0.05362 -0.02458
Sn11 0.00545 -0.00412 0.00745
Sn12 -0.00310 0.00627 -0.00170
Sn13 -0.00578 -0.00556 0.00234
Sn14 0.00154 0.00050 0.00445
Sn15 -0.00295 -0.00084 0.00473

O5 moved by -0.01256 0.00819 -0.00005
O1 -0.00198 0.00073 -0.00202
O2 0.00135 0.00882 -0.02067
O3 -0.00035 -0.00234 0.00157
O4 0.00118 -0.00012 0.00114
O5 0.17413 -0.12004 -0.01509
O6 -0.00154 0.00038 0.00012
O7 -0.01839 0.01713 0.00104
O8 -0.01159 -0.00244 -0.01273
O9 -0.00206 0.00111 -0.00111
O10 -0.00244 -0.00170 0.00173
O11 0.00071 0.00003 -0.00279
O12 -0.02725 -0.00635 0.03265
O13 0.00158 -0.00028 -0.00423
O14 0.00016 0.00211 -0.00167
O15 -0.00355 0.00051 -0.00069
O16 0.00058 0.00027 0.00267
O17 0.00263 0.01189 0.00183
O18 -0.02209 0.01104 -0.00921
O19 -0.00235 0.00090 0.00042
O20 -0.00373 0.00291 -0.00100
O21 0.00093 -0.00103 -0.00122
O22 -0.00250 0.00161 0.00168
O23 0.00141 0.00057 -0.00373
O24 0.00044 -0.00272 -0.00143
O25 -0.00152 -0.00031 -0.00086
O26 0.01259 -0.00145 0.00747
O27 -0.00174 0.00169 0.00138
O28 0.00079 -0.00002 0.00199
O29 0.00306 0.01200 0.00064
O30 -0.00615 -0.00747 -0.00283
O31 -0.00556 -0.00929 0.00148
O32 -0.00131 -0.00214 0.00135
O33 -0.00220 -0.00055 0.00534
O34 -0.00190 -0.00010 0.00256
O35 0.00118 -0.00031 -0.00176
O36 -0.00264 0.00317 0.00038
Cl1 0.00595 -0.00003 -0.00255
Cl2 -0.00236 -0.00133 0.00053
Cl3 -0.00188 0.00134 0.00141
V1 0.00976 -0.00108 -0.01523
V2 -0.03004 0.01730 -0.01155
V3 -0.00162 -0.00012 0.00214
V4 0.00098 -0.00382 0.00033
V5 0.00356 0.00049 -0.00278
V6 -0.00025 -0.00978 0.00441
V7 0.00625 0.00481 0.00623
V8 0.00333 -0.00018 -0.00304
V9 -0.00461 0.00206 -0.00033
Sn1 -0.02301 0.01040 0.00474
Sn2 0.00031 -0.00287 -0.00199
Sn3 0.00179 -0.00040 -0.00497
Sn4 0.01131 -0.00959 -0.00423
Sn5 -0.00225 -0.00019 0.00632
Sn6 -0.00145 0.00011 0.00413
Sn7 0.00455 0.00543 0.00048
Sn8 0.00096 -0.00052 -0.00071
Sn9 -0.00277 0.00045 0.00627
Sn10 -0.06102 0.06435 0.03008
Sn11 -0.00455 0.00415 -0.00811
Sn12 0.00704 -0.00505 0.00040
Sn13 0.00377 0.00504 -0.00144
Sn14 0.00004 0.00119 -0.00071
Sn15 -0.00367 -0.00035 0.00574

O5 moved by -0.00537 0.00000 0.01401
O1 -0.00165 0.00012 -0.00163
O2 0.00936 -0.01733 0.02082
O3 0.00027 -0.00206 0.00317
O4 0.00039 0.00073 0.00263
O5 0.09082 0.00000 -0.14657
O6 -0.00106 0.00000 -0.00138
O7 -0.00336 0.00275 -0.00523
O8 0.00166 0.00000 0.00343
O9 0.00189 0.00035 -0.00157
O10 -0.00237 -0.00050 0.00417
O11 0.00178 0.00022 -0.00368
O12 -0.03794 0.00000 0.03291
O13 0.00256 0.00000 -0.00448
O14 -0.00103 0.00000 0.00116
O15 0.00167 0.00000 0.00143
O16 0.00138 0.00000 0.00305
O17 0.00138 0.00131 -0.00148
O18 -0.00006 -0.00076 -0.00411
O19 0.00033 0.00000 -0.00321
O20 -0.00152 0.00071 0.00193
O21 0.00189 -0.00035 -0.00157
O22 -0.00237 0.00050 0.00417
O23 0.00178 -0.00022 -0.00368
O24 -0.00031 -0.00289 -0.00121
O25 -0.00165 -0.00012 -0.00163
O26 0.00936 0.01733 0.02082
O27 0.00027 0.00206 0.00317
O28 0.00039 -0.00073 0.00263
O29 0.00138 -0.00131 -0.00148
O30 -0.00006 0.00076 -0.00411
O31 -0.00336 -0.00275 -0.00523
O32 -0.00152 -0.00071 0.00193
O33 -0.00237 0.00000 0.00263
O34 -0.00272 0.00000 0.00647
O35 -0.00774 0.00000 0.00964
O36 -0.00031 0.00289 -0.00121
Cl1 0.00565 0.00000 -0.00225
Cl2 -0.00119 -0.00186 0.00266
Cl3 -0.00119 0.00186 0.00266
V1 0.00986 0.00000 -0.02193
V2 0.00047 0.00000 0.02648
V3 0.00075 0.00000 0.00334
V4 -0.00031 0.00000 0.00168
V5 0.00333 0.00317 -0.00601
V6 -0.00216 0.00181 0.00381
V7 -0.00187 0.00000 0.00758
V8 0.00333 -0.00317 -0.00601
V9 -0.00216 -0.00181 0.00381
Sn1 -0.03744 -0.03736 0.04241
Sn2 -0.00096 -0.00371 0.00292
Sn3 0.00136 0.00000 -0.00666
Sn4 0.00233 -0.00326 0.00286
Sn5 -0.00013 -0.00091 -0.00838
Sn6 -0.00096 0.00371 0.00292
Sn7 0.00082 0.00068 -0.00362
Sn8 -0.00104 0.00000 -0.00401
Sn9 -0.00459 0.00035 0.00620
Sn10 -0.03744 0.03736 0.04241
Sn11 0.00796 0.00000 -0.02263
Sn12 0.00082 -0.00068 -0.00362
Sn13 0.00233 0.00326 0.00286
Sn14 -0.00013 0.00091 -0.00838
Sn15 -0.00459 -0.00035 0.00620

O5 moved by 0.00537 0.00000 -0.01401
O1 -0.00055 -0.00172 0.00053
O2 -0.00882 0.01761 -0.02497
O3 -0.00503 0.00228 -0.00401
O4 0.00085 -0.00078 -0.00005
O5 -0.08732 0.00000 0.14707
O6 0.00143 0.00000 0.00119
O7 0.00090 -0.00245 0.00611
O8 -0.00322 0.00000 -0.00454
O9 0.00266 -0.00173 0.00038
O10 -0.00177 -0.00033 0.00141
O11 0.00095 -0.00076 -0.00268
O12 0.03492 0.00000 -0.03319
O13 0.00071 0.00000 -0.00121
O14 0.00028 0.00000 -0.00454
O15 -0.00423 0.00000 -0.00173
O16 0.00009 0.00000 0.00312
O17 -0.00107 -0.00182 0.00427
O18 -0.00019 -0.00077 0.00336
O19 0.00011 0.00000 0.00084
O20 0.00127 -0.00180 -0.00035
O21 0.00266 0.00173 0.00038
O22 -0.00177 0.00033 0.00141
O23 0.00095 0.00076 -0.00268
O24 0.00044 0.00229 -0.00170
O25 -0.00055 0.00172 0.00053
O26 -0.00882 -0.01761 -0.02497
O27 -0.00503 -0.00228 -0.00401
O28 0.00085 0.00078 -0.00005
O29 -0.00107 0.00182 0.00427
O30 -0.00019 0.00077 0.00336
O31 0.00090 0.00245 0.00611
O32 0.00127 0.00180 -0.00035
O33 0.00307 0.00000 -0.00419
O34 0.00031 0.00000 -0.01177
O35 0.01043 0.00000 -0.01515
O36 0.00044 -0.00229 -0.00170
Cl1 0.00631 0.00000 -0.00255
Cl2 -0.00325 -0.00072 -0.00117
Cl3 -0.00325 0.00072 -0.00117
V1 -0.00542 0.00000 0.02355
V2 -0.00085 0.00000 -0.02777
V3 -0.00611 0.00000 0.00402
V4 0.00213 0.00000 -0.00091
V5 0.00376 0.00016 0.00224
V6 -0.00102 -0.00010 -0.00426
V7 -0.00197 0.00000 -0.00079
V8 0.00376 -0.00016 0.00224
V9 -0.00102 0.00010 -0.00426
Sn1 0.03962 0.03085 -0.04014
Sn2 -0.00089 0.00152 -0.00150
Sn3 0.00185 0.00000 -0.00438
Sn4 -0.00426 0.00379 -0.00202
Sn5 0.00170 -0.00081 0.01219
Sn6 -0.00089 -0.00152 -0.00150
Sn7 0.00315 -0.00179 0.00243
Sn8 0.00191 0.00000 0.00222
Sn9 -0.00203 0.00085 0.00424
Sn10 0.03962 -0.03085 -0.04014
Sn11 -0.00722 0.00000 0.02211
Sn12 0.00315 0.00179 0.00243
Sn13 -0.00426 -0.00379 -0.00202
Sn14 0.00170 0.00081 0.01219
Sn15 -0.00203 -0.00085 0.00424

O6 moved by 0.01256 -0.00819 0.00005
O1 -0.00527 0.00062 -0.00429
O2 0.00083 0.00123 -0.00142
O3 -0.00241 -0.00011 -0.00018
O4 0.00037 0.00122 0.00176
O5 0.00175 -0.00040 0.00063
O6 -0.18417 0.12367 -0.09135
O7 0.00134 0.01026 -0.00301
O8 -0.00240 0.00161 -0.00192
O9 0.00398 0.00037 -0.00036
O10 -0.00231 -0.00015 0.00332
O11 0.00214 0.00018 -0.00434
O12 -0.00103 -0.00197 -0.00055
O13 0.00218 -0.00203 -0.00314
O14 0.01256 0.00202 0.00676
O15 -0.00173 0.00145 0.00116
O16 0.00089 -0.00016 0.00385
O17 0.00718 0.01011 -0.00159
O18 -0.00406 -0.01264 -0.00200
O19 0.00130 -0.00124 -0.00227
O20 -0.00003 -0.00109 0.00141
O21 0.00727 -0.00505 0.00052
O22 -0.00224 0.00024 0.00376
O23 0.00341 -0.00070 -0.00446
O24 -0.00556 0.00030 -0.00488
O25 -0.00004 -0.00576 0.01260
O26 0.00405 -0.00232 -0.00273
O27 -0.00190 -0.00196 0.00146
O28 0.00239 -0.00013 0.00450
O29 0.01527 -0.00801 0.00591
O30 -0.00203 -0.00911 -0.00250
O31 0.01792 -0.01236 -0.01411
O32 -0.00009 -0.00027 0.00026
O33 0.03536 0.00549 0.02089
O34 -0.00150 -0.00024 -0.00084
O35 0.00348 0.00025 0.00046
O36 -0.00472 -0.01012 0.01267
Cl1 0.00519 -0.00002 -0.00234
Cl2 -0.00203 -0.00140 0.00116
Cl3 -0.00314 0.00117 0.00178
V1 0.00289 0.00161 -0.00070
V2 -0.00566 -0.00756 0.00492
V3 -0.00059 -0.00521 -0.00286
V4 0.03287 -0.01931 0.02878
V5 0.00234 0.00293 -0.00348
V6 -0.00688 -0.00440 0.00085
V7 -0.00196 0.00768 0.00558
V8 0.00389 -0.00293 -0.00316
V9 -0.01111 0.01042 0.00140
Sn1 0.00741 -0.00548 0.00338
Sn2 -0.00273 -0.00430 0.00527
Sn3 0.00192 0.00021 -0.00585
Sn4 0.02715 -0.00943 0.00827
Sn5 0.00099 -0.00096 0.00123
Sn6 -0.00795 0.00430 0.00661
Sn7 0.00333 -0.00116 0.00006
Sn8 0.00073 -0.00020 -0.00494
Sn9 -0.00387 0.00114 0.00508
Sn10 -0.00305 0.01361 -0.00205
Sn11 -0.01113 0.00080 -0.00191
Sn12 0.00698 -0.00034 -0.00669
Sn13 0.06763 -0.07079 0.02146
Sn14 0.00025 0.00101 0.00103
Sn15 -0.00564 0.00537 0.00117

O6 moved by -0.01256 0.00819 -0.00005
O1 0.00311 -0.00203 0.00344
O2 -0.00047 -0.00070 -0.00279
O3 -0.00235 0.00032 -0.00064
O4 0.00092 -0.00134 0.00090
O5 -0.00169 0.00039 0.00155
O6 0.18923 -0.13356 0.09183
O7 -0.00357 -0.00997 0.00368
O8 0.00096 -0.00162 0.00096
O9 0.00052 -0.00167 -0.00088
O10 -0.00182 -0.00068 0.00228
O11 0.00058 -0.00071 -0.00202
O12 -0.00107 0.00195 -0.00029
O13 0.00109 0.00206 -0.00263
O14 -0.01318 -0.00196 -0.01002
O15 -0.00077 -0.00143 -0.00143
O16 0.00058 0.00016 0.00231
O17 -0.00680 -0.01057 0.00424
O18 0.00362 0.01117 0.00114
O19 -0.00087 0.00127 -0.00014
O20 -0.00019 -0.00005 0.00020
O21 -0.00274 0.00635 -0.00175
O22 -0.00190 0.00060 0.00183
O23 -0.00070 0.00124 -0.00192
O24 0.00570 -0.00112 0.00190
O25 -0.00212 0.00732 -0.01394
O26 -0.00372 0.00177 -0.00142
O27 -0.00287 0.00172 -0.00227
O28 -0.00114 0.00023 -0.00189
O29 -0.01461 0.00846 -0.00297
O30 0.00174 0.01075 0.00172
O31 -0.02080 0.01228 0.01530
O32 -0.00008 0.00142 0.00139
O33 -0.03547 -0.00581 -0.02282
O34 -0.00089 0.00023 -0.00448
O35 -0.00085 -0.00025 -0.00595
O36 0.00462 0.01067 -0.01548
Cl1 0.00675 0.00002 -0.00246
Cl2 -0.00241 -0.00118 0.00036
Cl3 -0.00127 0.00142 -0.00027
V1 0.00152 -0.00161 0.00236
V2 0.00477 0.00775 -0.00630
V3 -0.00483 0.00530 0.01017
V4 -0.02951 0.01966 -0.02563
V5 0.00477 0.00041 -0.00030
V6 0.00362 0.00606 -0.00135
V7 -0.00181 -0.00775 0.00133
V8 0.00320 -0.00041 -0.00062
V9 0.00787 -0.01228 -0.00198
Sn1 -0.00342 0.00189 -0.00170
Sn2 0.00090 0.00213 -0.00369
Sn3 0.00129 -0.00022 -0.00522
Sn4 -0.02863 0.01027 -0.00721
Sn5 0.00059 -0.00076 0.00249
Sn6 0.00609 -0.00211 -0.00498
Sn7 0.00056 0.00000 -0.00128
Sn8 0.00011 0.00019 0.00307
Sn9 -0.00278 -0.00005 0.00534
Sn10 0.00706 -0.00989 0.00382
Sn11 0.01192 -0.00082 0.00134
Sn12 -0.00300 0.00150 0.00541
Sn13 -0.07572 0.07948 -0.02359
Sn14 0.00132 0.00071 0.00266
Sn15 -0.00098 -0.00657 0.00931

O6 moved by -0.00537 0.00000 0.01401
O1 0.00410 0.00954 0.01071
O2 0.00018 0.00070 0.00087
O3 -0.00098 0.00130 0.00226
O4 0.00230 -0.00017 0.00461
O5 -0.00092 0.00000 -0.00008
O6 -0.02295 0.00000 -0.11231
O7 -0.00888 -0.00707 0.00158
O8 -0.00140 0.00000 0.00184
O9 0.00151 -0.00051 -0.00307
O10 -0.00239 -0.00024 0.00501
O11 0.00193 -0.00021 -0.00253
O12 -0.00159 0.00000 -0.00005
O13 0.00192 0.00000 -0.00462
O14 0.00595 0.00000 0.00674
O15 0.00022 0.00000 0.00270
O16 0.00082 0.00000 0.00400
O17 0.00064 0.00070 -0.00353
O18 -0.00105 -0.00016 -0.00392
O19 0.00192 0.00000 -0.00412
O20 0.00040 -0.00165 0.00254
O21 0.00151 0.00051 -0.00307
O22 -0.00239 0.00024 0.00501
O23 0.00193 0.00021 -0.00253
O24 0.00331 0.01270 0.01115
O25 0.00410 -0.00954 0.01071
O26 0.00018 -0.00070 0.00087
O27 -0.00098 -0.00130 0.00226
O28 0.00230 0.00017 0.00461
O29 0.00064 -0.00070 -0.00353
O30 -0.00105 0.00016 -0.00392
O31 -0.00888 0.00707 0.00158
O32 0.00040 0.00165 0.00254
O33 0.01407 0.00000 -0.00128
O34 -0.00175 0.00000 0.00063
O35 0.00308 0.00000 -0.00284
O36 0.00331 -0.01270 0.01115
Cl1 0.00498 0.00000 -0.00200
Cl2 -0.00316 -0.00113 0.00141
Cl3 -0.00316 0.00113 0.00141
V1 0.00226 0.00000 -0.00322
V2 0.00493 0.00000 -0.00277
V3 -0.00663 0.00000 -0.00193
V4 0.01544 0.00000 0.04019
V5 0.00259 0.00159 -0.00398
V6 -0.00139 0.00301 -0.00047
V7 -0.00252 0.00000 0.00839
V8 0.00259 -0.00159 -0.00398
V9 -0.00139 -0.00301 -0.00047
Sn1 0.00023 -0.00687 0.00494
Sn2 0.00118 0.00205 0.00342
Sn3 0.00234 0.00000 -0.00814
Sn4 -0.00903 -0.00455 0.01936
Sn5 -0.00009 -0.00100 -0.00190
Sn6 0.00118 -0.00205 0.00342
Sn7 0.00445 -0.00193 -0.00878
Sn8 -0.00052 0.00000 -0.00634
Sn9 -0.00446 -0.00386 0.00241
Sn10 0.00023 0.00687 0.00494
Sn11 -0.00245 0.00000 0.00106
Sn12 0.00445 0.00193 -0.00878
Sn13 -0.00903 0.00455 0.01936
Sn14 -0.00009 0.00100 -0.00190
Sn15 -0.00446 0.00386 0.00241

O6 moved by 0.00537 0.00000 -0.01401
O1 -0.00640 -0.01126 -0.01199
O2 0.00019 -0.00018 -0.00509
O3 -0.00379 -0.00106 -0.00307
O4 -0.00105 0.00011 -0.00202
O5 0.00099 0.00000 0.00227
O6 0.02087 0.00000 0.11082
O7 0.00635 0.00724 -0.00078
O8 -0.00006 0.00000 -0.00280
O9 0.00301 -0.00083 0.00185
O10 -0.00175 -0.00058 0.00059
O11 0.00078 -0.00032 -0.00383
O12 -0.00051 0.00000 -0.00080
O13 0.00135 0.00000 -0.00112
O14 -0.00668 0.00000 -0.01002
O15 -0.00271 0.00000 -0.00295
O16 0.00065 0.00000 0.00217
O17 -0.00033 -0.00130 0.00622
O18 0.00068 -0.00131 0.00308
O19 -0.00149 0.00000 0.00175
O20 -0.00062 0.00052 -0.00093
O21 0.00301 0.00083 0.00185
O22 -0.00175 0.00058 0.00059
O23 0.00078 0.00032 -0.00383
O24 -0.00311 -0.01311 -0.01383
O25 -0.00640 0.01126 -0.01199
O26 0.00019 0.00018 -0.00509
O27 -0.00379 0.00106 -0.00307
O28 -0.00105 -0.00011 -0.00202
O29 -0.00033 0.00130 0.00622
O30 0.00068 0.00131 0.00308
O31 0.00635 -0.00724 -0.00078
O32 -0.00062 -0.00052 -0.00093
O33 -0.01337 0.00000 0.00001
O34 -0.00065 0.00000 -0.00596
O35 -0.00047 0.00000 -0.00254
O36 -0.00311 0.01311 -0.01383
Cl1 0.00697 0.00000 -0.00280
Cl2 -0.00125 -0.00146 0.00010
Cl3 -0.00125 0.00146 0.00010
V1 0.00216 0.00000 0.00489
V2 -0.00583 0.00000 0.00142
V3 0.00132 0.00000 0.00925
V4 -0.01217 0.00000 -0.03874
V5 0.00452 0.00177 0.00018
V6 -0.00182 -0.00124 -0.00003
V7 -0.00126 0.00000 -0.00155
V8 0.00452 -0.00177 0.00018
V9 -0.00182 0.00124 -0.00003
Sn1 0.00373 0.00322 -0.00314
Sn2 -0.00303 -0.00425 -0.00188
Sn3 0.00086 0.00000 -0.00292
Sn4 0.00766 0.00550 -0.01822
Sn5 0.00166 -0.00072 0.00562
Sn6 -0.00303 0.00425 -0.00188
Sn7 -0.00048 0.00075 0.00750
Sn8 0.00134 0.00000 0.00448
Sn9 -0.00217 0.00503 0.00805
Sn10 0.00373 -0.00322 -0.00314
Sn11 0.00312 0.00000 -0.00166
Sn12 -0.00048 -0.00075 0.00750
Sn13 0.00766 -0.00550 -0.01822
Sn14 0.00166 0.00072 0.00562
Sn15 -0.00217 -0.00503 0.00805

O7 moved by 0.01256 -0.00819 0.00005
O1 -0.00099 0.00075 -0.00324
O2 0.02165 0.01925 -0.02685
O3 -0.00031 -0.00085 -0.00089
O4 0.00086 0.00004 0.00029
O5 0.01923 -0.01378 0.00468
O6 0.00374 0.01205 -0.00136
O7 -0.14514 0.09826 0.11473
O8 -0.00923 -0.00649 -0.00843
O9 -0.00643 -0.01140 -0.01433
O10 -0.00210 -0.00046 0.00137
O11 0.00027 -0.00006 -0.00446
O12 0.00271 -0.00465 -0.00152
O13 0.00215 -0.00201 -0.00500
O14 -0.00270 -0.00097 0.00184
O15 -0.00330 0.00232 -0.00003
O16 0.00047 0.00006 0.00254
O17 0.00196 0.00697 0.00384
O18 0.01480 -0.01625 -0.00573
O19 -0.00196 -0.00730 0.00007
O20 0.00108 -0.00774 0.01272
O21 0.00148 -0.00494 0.00092
O22 -0.00243 0.00135 0.00248
O23 0.00106 0.00003 -0.00312
O24 -0.00282 0.00411 0.00062
O25 -0.00166 0.00069 -0.00078
O26 0.00228 -0.00299 -0.00345
O27 -0.00147 -0.00123 0.00025
O28 0.00054 -0.00001 0.00128
O29 0.00564 -0.00215 0.00001
O30 0.00086 -0.00235 0.00154
O31 -0.01922 -0.03710 0.01546
O32 -0.00125 -0.00282 -0.00165
O33 -0.00417 0.00229 0.00518
O34 -0.00096 -0.00106 -0.00208
O35 0.00086 0.00010 -0.00179
O36 0.01633 0.00568 0.00448
Cl1 0.00589 -0.00004 -0.00273
Cl2 -0.00190 -0.00127 0.00046
Cl3 -0.00180 0.00128 0.00078
V1 -0.00076 0.00688 0.00002
V2 0.04582 -0.01796 -0.03265
V3 -0.00147 -0.00094 0.00377
V4 -0.00363 -0.00890 0.00030
V5 0.00353 0.00163 -0.00231
V6 0.02787 -0.01848 -0.01398
V7 0.00000 0.01580 0.00739
V8 0.00342 -0.00172 -0.00168
V9 -0.00980 0.01309 0.00590
Sn1 -0.01169 -0.00479 -0.00298
Sn2 0.00551 -0.00255 -0.00016
Sn3 0.00210 0.00008 -0.00478
Sn4 0.04617 -0.01595 -0.05059
Sn5 -0.00115 -0.00080 0.01191
Sn6 -0.00204 0.00153 0.00123
Sn7 0.00499 0.00151 0.00406
Sn8 0.00068 -0.00024 -0.00171
Sn9 -0.00407 0.00029 0.00891
Sn10 -0.01168 0.01071 -0.00131
Sn11 -0.00038 0.00041 -0.00470
Sn12 0.00371 -0.00543 -0.01143
Sn13 0.01152 -0.00320 -0.01095
Sn14 0.00033 0.00129 0.00181
Sn15 -0.00299 0.00045 0.00585

O7 moved by -0.01256 0.00819 -0.00005
O1 -0.00124 -0.00229 0.00231
O2 -0.02180 -0.01935 0.02339
O3 -0.00458 0.00111 0.00007
O4 0.00046 -0.00024 0.00241
O5 -0.01946 0.01432 -0.00327
O6 -0.00337 -0.01218 0.00120
O7 0.14268 -0.10176 -0.11315
O8 0.00817 0.00679 0.00748
O9 0.01079 0.01023 0.01323
O10 -0.00206 -0.00046 0.00413
O11 0.00240 -0.00045 -0.00193
O12 -0.00492 0.00474 0.00076
O13 0.00108 0.00205 -0.00072
O14 0.00208 0.00120 -0.00524
O15 0.00086 -0.00237 -0.00021
O16 0.00100 -0.00006 0.00363
O17 -0.00129 -0.00747 -0.00112
O18 -0.01492 0.01453 0.00476
O19 0.00222 0.00742 -0.00238
O20 -0.00150 0.00673 -0.01132
O21 0.00299 0.00645 -0.00225
O22 -0.00172 -0.00045 0.00297
O23 0.00161 0.00048 -0.00331
O24 0.00307 -0.00487 -0.00358
O25 -0.00057 0.00083 -0.00022
O26 -0.00200 0.00221 -0.00089
O27 -0.00341 0.00100 -0.00107
O28 0.00080 0.00020 0.00140
O29 -0.00543 0.00284 0.00275
O30 -0.00118 0.00390 -0.00236
O31 0.01714 0.03816 -0.01496
O32 0.00110 0.00412 0.00335
O33 0.00467 -0.00245 -0.00662
O34 -0.00137 0.00110 -0.00308
O35 0.00197 -0.00010 -0.00375
O36 -0.01614 -0.00509 -0.00720
Cl1 0.00604 0.00004 -0.00206
Cl2 -0.00250 -0.00131 0.00104
Cl3 -0.00260 0.00130 0.00072
V1 0.00531 -0.00710 0.00163
V2 -0.04823 0.01977 0.03447
V3 -0.00400 0.00094 0.00349
V4 0.00536 0.00896 0.00046
V5 0.00356 0.00163 -0.00151
V6 -0.03141 0.02002 0.01375
V7 -0.00357 -0.01598 -0.00057
V8 0.00368 -0.00154 -0.00215
V9 0.00691 -0.01533 -0.00674
Sn1 0.01572 0.00139 0.00488
Sn2 -0.00747 0.00034 0.00158
Sn3 0.00110 -0.00009 -0.00634
Sn4 -0.04672 0.01726 0.04786
Sn5 0.00283 -0.00083 -0.00843
Sn6 0.00025 0.00063 0.00033
Sn7 -0.00101 -0.00280 -0.00541
Sn8 0.00012 0.00023 -0.00005
Sn9 -0.00250 0.00094 0.00149
Sn10 0.01555 -0.00721 0.00295
Sn11 0.00108 -0.00037 0.00432
Sn12 0.00043 0.00682 0.01040
Sn13 -0.01373 0.00282 0.01216
Sn14 0.00128 0.00033 0.00192
Sn15 -0.00362 -0.00168 0.00461

O7 moved by 0.01256 0.00819 0.00005
O1 -0.00102 -0.00228 -0.00284
O2 0.01410 -0.01107 -0.01947
O3 -0.00168 0.00102 -0.00092
O4 0.00043 -0.00045 0.00010
O5 0.00225 -0.00604 0.00152
O6 0.01854 0.01418 -0.00424
O7 -0.15637 -0.11562 0.11578
O8 -0.00124 0.00554 0.00883
O9 -0.00328 -0.00017 0.00744
O10 -0.00175 0.00025 0.00374
O11 0.00077 -0.00033 -0.00195
O12 -0.00127 -0.00111 0.00073
O13 0.00075 0.00045 -0.00165
O14 0.01027 0.01523 -0.00686
O15 0.00083 0.00059 0.00071
O16 0.00093 0.00016 0.00299
O17 0.02130 0.01099 0.00892
O18 0.00235 -0.01066 -0.00213
O19 -0.00653 0.00766 0.00699
O20 -0.01163 0.00133 -0.00914
O21 0.00205 0.00327 -0.00066
O22 -0.00211 -0.00036 0.00276
O23 0.00114 0.00055 -0.00323
O24 0.00294 0.00298 -0.00139
O25 -0.00068 0.00273 -0.00265
O26 -0.00118 -0.00291 -0.00114
O27 -0.00420 -0.00115 -0.00046
O28 0.00020 0.00031 0.00040
O29 0.00207 0.00060 0.00069
O30 0.00034 0.00335 0.00011
O31 -0.00362 0.01246 0.00233
O32 0.00042 0.00259 0.00158
O33 -0.00570 0.00587 -0.01267
O34 -0.00117 0.00067 -0.00486
O35 -0.00016 -0.00026 -0.00415
O36 0.01484 -0.00006 0.00540
Cl1 0.00626 0.00002 -0.00249
Cl2 -0.00216 -0.00132 0.00030
Cl3 -0.00197 0.00135 0.00069
V1 0.00464 -0.00525 0.00270
V2 0.02413 0.01419 -0.00955
V3 -0.00363 0.00030 0.00760
V4 -0.01433 -0.00842 -0.00570
V5 0.00414 0.00180 -0.00099
V6 0.04217 0.05456 -0.03196
V7 0.00722 0.00007 -0.00230
V8 0.00372 -0.00183 -0.00125
V9 0.00118 -0.00993 -0.00375
Sn1 -0.00824 0.00227 0.00067
Sn2 -0.00204 -0.00268 -0.00640
Sn3 0.00128 -0.00012 -0.00605
Sn4 0.04655 0.01505 -0.05221
Sn5 0.00033 -0.00032 0.00717
Sn6 -0.00134 0.00090 0.00209
Sn7 -0.00088 -0.00440 -0.00273
Sn8 -0.00137 -0.00043 0.00331
Sn9 -0.00234 0.00214 0.00568
Sn10 -0.00261 0.00746 -0.00038
Sn11 0.00565 0.00122 0.00013
Sn12 0.00318 0.00778 -0.00871
Sn13 -0.00037 -0.01332 0.00599
Sn14 0.00108 0.00091 0.00153
Sn15 -0.00325 -0.00231 0.00601

O7 moved by -0.01256 -0.00819 -0.00005
O1 -0.00121 0.00071 0.00179
O2 -0.01378 0.01186 0.01542
O3 -0.00308 -0.00079 0.00011
O4 0.00086 0.00035 0.00251
O5 -0.00207 0.00598 0.00069
O6 -0.01787 -0.01387 0.00383
O7 0.15579 0.12261 -0.11585
O8 -0.00030 -0.00572 -0.00979
O9 0.00779 -0.00115 -0.00866
O10 -0.00240 -0.00110 0.00185
O11 0.00194 -0.00019 -0.00441
O12 -0.00082 0.00106 -0.00161
O13 0.00251 -0.00045 -0.00408
O14 -0.01132 -0.01570 0.00370
O15 -0.00337 -0.00056 -0.00097
O16 0.00054 -0.00016 0.00319
O17 -0.02167 -0.01185 -0.00633
O18 -0.00272 0.00911 0.00130
O19 0.00689 -0.00757 -0.00931
O20 0.01159 -0.00232 0.01082
O21 0.00245 -0.00193 -0.00054
O22 -0.00205 0.00122 0.00284
O23 0.00157 -0.00002 -0.00313
O24 -0.00290 -0.00355 -0.00144
O25 -0.00155 -0.00116 0.00155
O26 0.00150 0.00242 -0.00294
O27 -0.00055 0.00088 -0.00034
O28 0.00107 -0.00022 0.00222
O29 -0.00168 -0.00006 0.00199
O30 -0.00076 -0.00185 -0.00093
O31 0.00084 -0.01320 -0.00127
O32 -0.00062 -0.00149 0.00001
O33 0.00612 -0.00584 0.01124
O34 -0.00123 -0.00067 -0.00043
O35 0.00280 0.00026 -0.00128
O36 -0.01452 0.00062 -0.00815
Cl1 0.00568 -0.00002 -0.00231
Cl2 -0.00227 -0.00127 0.00121
Cl3 -0.00245 0.00124 0.00083
V1 -0.00024 0.00530 -0.00099
V2 -0.02479 -0.01391 0.00778
V3 -0.00173 -0.00030 -0.00029
V4 0.01622 0.00844 0.00642
V5 0.00297 0.00154 -0.00283
V6 -0.04753 -0.05843 0.03497
V7 -0.01088 -0.00010 0.00911
V8 0.00338 -0.00150 -0.00257
V9 -0.00461 0.00838 0.00342
Sn1 0.01215 -0.00608 0.00094
Sn2 0.00011 0.00050 0.00803
Sn3 0.00193 0.00011 -0.00504
Sn4 -0.04755 -0.01527 0.05035
Sn5 0.00121 -0.00139 -0.00335
Sn6 -0.00052 0.00130 -0.00053
Sn7 0.00488 0.00324 0.00152
Sn8 0.00223 0.00041 -0.00530
Sn9 -0.00428 -0.00095 0.00476
Sn10 0.00658 -0.00369 0.00222
Sn11 -0.00492 -0.00123 -0.00077
Sn12 0.00084 -0.00666 0.00742
Sn13 -0.00132 0.01276 -0.00514
Sn14 0.00050 0.00081 0.00214
Sn15 -0.00337 0.00111 0.00443

O7 moved by -0.00537 0.00000 0.01401
O1 -0.00229 -0.00077 0.00409
O2 -0.03088 -0.00481 0.02507
O3 -0.00225 -0.00079 0.00142
O4 0.00130 0.00030 0.00390
O5 -0.00528 0.00378 -0.00597
O6 -0.01435 -0.01522 -0.00160
O7 0.18893 0.00655 -0.28317
O8 0.00655 0.01271 0.01139
O9 0.01056 0.02635 0.01965
O10 -0.00211 -0.00002 0.00585
O11 0.00324 -0.00037 -0.00121
O12 -0.00154 0.00286 -0.00299
O13 0.00054 0.00246 -0.00113
O14 -0.00720 -0.01343 0.00210
O15 0.00178 -0.00104 0.00116
O16 0.00122 0.00001 0.00438
O17 -0.00304 -0.00143 -0.00823
O18 -0.01178 0.01349 -0.00056
O19 0.00727 -0.00041 -0.01172
O20 0.01089 -0.01146 0.01580
O21 0.00372 0.00257 -0.00208
O22 -0.00179 0.00031 0.00570
O23 0.00228 0.00028 -0.00285
O24 0.00101 -0.00365 -0.00437
O25 -0.00232 -0.00167 0.00196
O26 -0.00235 0.00476 -0.00151
O27 0.00085 0.00039 0.00104
O28 0.00178 -0.00047 0.00311
O29 -0.00339 0.00096 0.00070
O30 -0.00145 0.00196 -0.00294
O31 0.01256 0.01667 -0.01408
O32 0.00010 0.00178 0.00165
O33 0.00626 -0.01772 0.01791
O34 -0.00160 -0.00066 0.00208
O35 0.00401 0.00015 -0.00026
O36 -0.00124 -0.00123 -0.00615
Cl1 0.00526 0.00008 -0.00165
Cl2 -0.00299 -0.00126 0.00166
Cl3 -0.00299 0.00125 0.00149
V1 -0.00281 0.00524 -0.00317
V2 -0.03545 0.00623 0.05082
V3 -0.00142 0.00032 -0.00378
V4 0.00989 0.00331 0.00988
V5 0.00256 0.00212 -0.00480
V6 -0.04098 -0.02549 0.05204
V7 -0.00322 -0.01602 0.01140
V8 0.00310 -0.00151 -0.00493
V9 0.00125 -0.00431 -0.00025
Sn1 0.01202 -0.00251 0.00981
Sn2 -0.01266 -0.00104 0.00003
Sn3 0.00133 -0.00068 -0.00847
Sn4 -0.07971 0.00145 0.12171
Sn5 0.00202 -0.00109 -0.01090
Sn6 -0.00094 0.00083 0.00036
Sn7 -0.00190 -0.00420 -0.00429
Sn8 0.00038 0.00049 -0.00635
Sn9 -0.00221 -0.00065 -0.00132
Sn10 0.00865 0.00010 0.00904
Sn11 -0.00940 0.00034 -0.00172
Sn12 -0.00905 -0.00008 -0.00590
Sn13 -0.00618 0.01362 0.00935
Sn14 -0.00021 0.00022 -0.00089
Sn15 -0.00433 0.00000 0.00274

O7 moved by 0.00537 0.00000 -0.01401
O1 0.00005 -0.00077 -0.00499
O2 0.03044 0.00512 -0.02866
O3 -0.00259 0.00103 -0.00225
O4 0.00002 -0.00049 -0.00124
O5 0.00552 -0.00387 0.00789
O6 0.01507 0.01552 0.00148
O7 -0.19830 -0.00455 0.29535
O8 -0.00774 -0.01236 -0.01215
O9 -0.00633 -0.02836 -0.02124
O10 -0.00203 -0.00086 -0.00033
O11 -0.00058 -0.00014 -0.00519
O12 -0.00055 -0.00281 0.00213
O13 0.00272 -0.00246 -0.00461
O14 0.00652 0.01324 -0.00553
O15 -0.00426 0.00102 -0.00144
O16 0.00024 -0.00001 0.00178
O17 0.00364 0.00113 0.01099
O18 0.01170 -0.01533 -0.00017
O19 -0.00703 0.00062 0.00957
O20 -0.01112 0.01026 -0.01421
O21 0.00076 -0.00114 0.00084
O22 -0.00236 0.00057 -0.00021
O23 0.00038 0.00024 -0.00355
O24 -0.00079 0.00289 0.00142
O25 0.00011 0.00321 -0.00298
O26 0.00276 -0.00540 -0.00274
O27 -0.00567 -0.00064 -0.00187
O28 -0.00046 0.00067 -0.00046
O29 0.00366 -0.00032 0.00210
O30 0.00111 -0.00047 0.00216
O31 -0.01490 -0.01653 0.01488
O32 -0.00028 -0.00055 -0.00004
O33 -0.00602 0.01817 -0.01977
O34 -0.00074 0.00069 -0.00732
O35 -0.00127 -0.00016 -0.00530
O36 0.00108 0.00172 0.00331
Cl1 0.00668 -0.00008 -0.00315
Cl2 -0.00141 -0.00132 -0.00016
Cl3 -0.00141 0.00134 0.00001
V1 0.00726 -0.00537 0.00491
V2 0.03342 -0.00497 -0.05105
V3 -0.00406 -0.00033 0.01113
V4 -0.00815 -0.00317 -0.00920
V5 0.00455 0.00117 0.00100
V6 0.03595 0.02414 -0.05107
V7 -0.00042 0.01606 -0.00481
V8 0.00401 -0.00178 0.00113
V9 -0.00435 0.00239 -0.00035
Sn1 -0.00817 -0.00111 -0.00805
Sn2 0.01087 -0.00116 0.00144
Sn3 0.00187 0.00068 -0.00262
Sn4 0.08776 -0.00107 -0.13457
Sn5 -0.00042 -0.00058 0.01459
Sn6 -0.00087 0.00135 0.00115
Sn7 0.00583 0.00295 0.00310
Sn8 0.00046 -0.00051 0.00455
Sn9 -0.00438 0.00189 0.01180
Sn10 -0.00481 0.00355 -0.00740
Sn11 0.01027 -0.00032 0.00118
Sn12 0.01306 0.00136 0.00485
Sn13 0.00420 -0.01419 -0.00845
Sn14 0.00181 0.00146 0.00468
Sn15 -0.00227 -0.00123 0.00773

O8 moved by 0.01256 -0.00819 0.00005
O1 -0.00133 -0.00064 -0.00016
O2 0.00735 0.01028 -0.00541
O3 -0.00029 0.00118 -0.00017
O4 0.00100 0.00025 0.00090
O5 0.01097 0.00246 0.00748
O6 -0.00151 0.00169 -0.00132
O7 -0.00557 0.00043 -0.00202
O8 -0.19814 0.12680 -0.09617
O9 0.00238 -0.00107 -0.00045
O10 -0.00581 0.00150 -0.00019
O11 0.00102 0.00010 -0.00312
O12 0.00164 -0.00174 -0.00258
O13 0.00159 -0.00024 -0.00146
O14 0.00188 -0.00117 -0.00351
O15 0.04573 0.00706 0.01806
O16 0.00160 0.00051 0.00526
O17 -0.00026 0.00111 0.00161
O18 -0.00058 -0.00225 -0.00152
O19 -0.00016 -0.00147 -0.00075
O20 -0.00135 -0.01217 -0.00113
O21 0.00302 -0.00093 0.00128
O22 -0.00174 -0.00514 0.01676
O23 0.00187 -0.00002 -0.00043
O24 0.00117 0.00761 -0.00418
O25 -0.00118 0.00078 0.00029
O26 0.01565 -0.00830 0.00322
O27 0.00264 -0.00519 0.00103
O28 0.00260 -0.00055 0.00097
O29 0.00500 -0.00202 0.00060
O30 -0.00029 0.00071 -0.00010
O31 -0.00611 -0.01257 0.01238
O32 -0.00336 -0.01181 -0.00070
O33 0.00012 0.00104 0.00059
O34 -0.00052 -0.00169 -0.00355
O35 0.00097 -0.00094 -0.00125
O36 0.01720 -0.00988 -0.01449
Cl1 0.00496 0.00020 -0.00218
Cl2 -0.00282 -0.00127 0.00143
Cl3 -0.00208 0.00118 0.00105
V1 0.00102 0.00844 0.00345
V2 0.03515 -0.01479 0.03235
V3 -0.00245 0.00027 0.00297
V4 -0.00306 -0.00589 0.00544
V5 0.00177 0.00742 -0.00508
V6 0.00359 -0.00155 0.00273
V7 -0.00129 0.00179 0.00215
V8 0.00314 -0.00093 -0.00227
V9 -0.00693 0.00910 -0.00122
Sn1 -0.00388 -0.00730 0.00143
Sn2 -0.00079 -0.00127 0.00012
Sn3 0.00345 -0.00584 -0.01071
Sn4 -0.00004 -0.00021 0.00127
Sn5 -0.00075 -0.00412 0.00607
Sn6 -0.00143 0.00131 -0.00034
Sn7 0.03039 -0.01009 0.00729
Sn8 -0.01225 0.00118 -0.00164
Sn9 -0.00281 -0.00051 0.00409
Sn10 -0.00827 0.01231 0.00211
Sn11 0.00060 -0.00004 -0.00331
Sn12 0.07448 -0.07598 0.02200
Sn13 0.00372 -0.00148 -0.00555
Sn14 -0.00628 0.00419 0.00694
Sn15 -0.00434 0.00017 0.00366

O8 moved by -0.01256 0.00819 -0.00005
O1 -0.00088 -0.00092 -0.00092
O2 -0.00697 -0.00964 0.00125
O3 -0.00453 -0.00097 -0.00066
O4 0.00026 -0.00037 0.00173
O5 -0.01104 -0.00252 -0.00534
O6 0.00185 -0.00160 0.00114
O7 0.00323 -0.00037 0.00286
O8 0.19162 -0.11730 0.09461
O9 0.00209 -0.00033 -0.00081
O10 0.00162 -0.00247 0.00550
O11 0.00165 -0.00062 -0.00330
O12 -0.00376 0.00167 0.00174
O13 0.00167 0.00023 -0.00428
O14 -0.00261 0.00118 0.00020
O15 -0.04735 -0.00667 -0.01787
O16 -0.00015 -0.00050 0.00092
O17 0.00047 -0.00180 0.00119
O18 0.00019 0.00077 0.00069
O19 0.00056 0.00146 -0.00163
O20 0.00106 0.01079 0.00270
O21 0.00148 0.00229 -0.00251
O22 -0.00246 0.00602 -0.01097
O23 0.00083 0.00053 -0.00595
O24 -0.00138 -0.00812 0.00151
O25 -0.00103 0.00078 -0.00137
O26 -0.01587 0.00806 -0.00747
O27 -0.00753 0.00501 -0.00188
O28 -0.00133 0.00065 0.00169
O29 -0.00451 0.00256 0.00200
O30 -0.00008 0.00073 -0.00069
O31 0.00354 0.01198 -0.01134
O32 0.00322 0.01295 0.00232
O33 0.00041 -0.00103 -0.00203
O34 -0.00185 0.00168 -0.00167
O35 0.00171 0.00091 -0.00417
O36 -0.01662 0.01055 0.01121
Cl1 0.00699 -0.00020 -0.00262
Cl2 -0.00159 -0.00131 0.00008
Cl3 -0.00231 0.00141 0.00046
V1 0.00343 -0.00836 -0.00179
V2 -0.03697 0.01482 -0.03613
V3 -0.00294 -0.00026 0.00435
V4 0.00491 0.00555 -0.00469
V5 0.00531 -0.00409 0.00125
V6 -0.00667 0.00336 -0.00326
V7 -0.00246 -0.00175 0.00469
V8 0.00397 -0.00229 -0.00150
V9 0.00358 -0.01086 0.00073
Sn1 0.00779 0.00374 0.00027
Sn2 -0.00102 -0.00092 0.00140
Sn3 -0.00023 0.00574 -0.00033
Sn4 -0.00191 0.00063 -0.00035
Sn5 0.00235 0.00242 -0.00232
Sn6 -0.00042 0.00087 0.00194
Sn7 -0.02680 0.00855 -0.00860
Sn8 0.01305 -0.00116 -0.00020
Sn9 -0.00378 0.00170 0.00638
Sn10 0.01233 -0.00859 -0.00033
Sn11 0.00017 0.00004 0.00275
Sn12 -0.06442 0.06822 -0.02031
Sn13 -0.00560 0.00101 0.00633
Sn14 0.00797 -0.00250 -0.00336
Sn15 -0.00228 -0.00137 0.00680

O8 moved by -0.00537 0.00000 0.01401
O1 -0.00120 -0.00077 0.00161
O2 0.00037 0.00120 -0.00777
O3 -0.00357 -0.00018 -0.00296
O4 0.00147 0.00019 0.00205
O5 0.00902 0.00000 0.00757
O6 -0.00071 0.00000 0.00213
O7 0.00140 0.01212 0.01040
O8 -0.02195 0.00000 -0.11188
O9 0.00392 0.00015 0.00214
O10 0.00364 0.01087 0.01582
O11 0.00196 -0.00018 -0.00027
O12 0.00110 0.00000 -0.00375
O13 0.00136 0.00000 -0.00047
O14 -0.00020 0.00000 -0.00399
O15 0.00884 0.00000 -0.00461
O16 0.00227 0.00000 0.00368
O17 -0.00059 0.00050 0.00429
O18 0.00036 0.00004 0.00125
O19 -0.00042 0.00000 -0.00031
O20 -0.00132 -0.00107 -0.00314
O21 0.00392 -0.00015 0.00214
O22 0.00364 -0.01087 0.01582
O23 0.00196 0.00018 -0.00027
O24 -0.00698 -0.00695 -0.00041
O25 -0.00120 0.00077 0.00161
O26 0.00037 -0.00120 -0.00777
O27 -0.00357 0.00018 -0.00296
O28 0.00147 -0.00019 0.00205
O29 -0.00059 -0.00050 0.00429
O30 0.00036 -0.00004 0.00125
O31 0.00140 -0.01212 0.01040
O32 -0.00132 0.00107 -0.00314
O33 0.00159 0.00000 0.00256
O34 -0.00067 0.00000 -0.00600
O35 0.00079 0.00000 -0.00024
O36 -0.00698 0.00695 -0.00041
Cl1 0.00486 0.00000 -0.00175
Cl2 -0.00294 -0.00136 0.00118
Cl3 -0.00294 0.00136 0.00118
V1 0.00138 0.00000 0.00675
V2 0.01703 0.00000 0.04627
V3 -0.00244 0.00000 0.00085
V4 0.00543 0.00000 -0.00100
V5 0.00278 0.00733 -0.00430
V6 -0.00314 -0.00453 0.00399
V7 -0.00227 0.00000 0.00001
V8 0.00278 -0.00733 -0.00430
V9 -0.00314 0.00453 0.00399
Sn1 0.00164 -0.00087 0.00146
Sn2 -0.00176 -0.00136 -0.00333
Sn3 -0.00149 0.00000 -0.01520
Sn4 0.00122 -0.00077 -0.00770
Sn5 0.00345 0.00265 0.00529
Sn6 -0.00176 0.00136 -0.00333
Sn7 -0.00761 -0.00657 0.01927
Sn8 -0.00112 0.00000 0.00089
Sn9 -0.00413 0.00066 0.00255
Sn10 0.00164 0.00087 0.00146
Sn11 -0.00030 0.00000 -0.00439
Sn12 -0.00761 0.00657 0.01927
Sn13 0.00122 0.00077 -0.00770
Sn14 0.00345 -0.00265 0.00529
Sn15 -0.00413 -0.00066 0.00255

O8 moved by 0.00537 0.00000 -0.01401
O1 -0.00101 -0.00080 -0.00272
O2 0.00000 -0.00065 0.00361
O3 -0.00127 0.00038 0.00212
O4 -0.00021 -0.00027 0.00055
O5 -0.00905 0.00000 -0.00546
O6 0.00108 0.00000 -0.00233
O7 -0.00395 -0.01206 -0.00969
O8 0.02335 0.00000 0.11239
O9 0.00056 -0.00153 -0.00339
O10 -0.00769 -0.01154 -0.01004
O11 0.00075 -0.00035 -0.00609
O12 -0.00321 0.00000 0.00291
O13 0.00190 0.00000 -0.00528
O14 -0.00055 0.00000 0.00068
O15 -0.01164 0.00000 0.00420
O16 -0.00081 0.00000 0.00246
O17 0.00092 -0.00110 -0.00156
O18 -0.00073 -0.00150 -0.00206
O19 0.00082 0.00000 -0.00205
O20 0.00110 -0.00006 0.00476
O21 0.00056 0.00153 -0.00339
O22 -0.00769 0.01154 -0.01004
O23 0.00075 0.00035 -0.00609
O24 0.00717 0.00639 -0.00245
O25 -0.00101 0.00080 -0.00272
O26 0.00000 0.00065 0.00361
O27 -0.00127 -0.00038 0.00212
O28 -0.00021 0.00027 0.00055
O29 0.00092 0.00110 -0.00156
O30 -0.00073 0.00150 -0.00206
O31 -0.00395 0.01206 -0.00969
O32 0.00110 0.00006 0.00476
O33 -0.00104 0.00000 -0.00400
O34 -0.00170 0.00000 0.00066
O35 0.00182 0.00000 -0.00516
O36 0.00717 -0.00639 -0.00245
Cl1 0.00710 0.00000 -0.00306
Cl2 -0.00148 -0.00123 0.00033
Cl3 -0.00148 0.00123 0.00033
V1 0.00308 0.00000 -0.00503
V2 -0.01965 0.00000 -0.04873
V3 -0.00292 0.00000 0.00649
V4 -0.00362 0.00000 0.00172
V5 0.00433 -0.00398 0.00048
V6 -0.00006 0.00635 -0.00457
V7 -0.00148 0.00000 0.00683
V8 0.00433 0.00398 0.00048
V9 -0.00006 -0.00635 -0.00457
Sn1 0.00233 -0.00275 0.00025
Sn2 -0.00005 -0.00082 0.00488
Sn3 0.00464 0.00000 0.00408
Sn4 -0.00312 0.00122 0.00865
Sn5 -0.00183 -0.00435 -0.00154
Sn6 -0.00005 0.00082 0.00488
Sn7 0.01108 0.00494 -0.02064
Sn8 0.00207 0.00000 -0.00271
Sn9 -0.00249 0.00054 0.00792
Sn10 0.00233 0.00275 0.00025
Sn11 0.00107 0.00000 0.00382
Sn12 0.01108 -0.00494 -0.02064
Sn13 -0.00312 -0.00122 0.00865
Sn14 -0.00183 0.00435 -0.00154
Sn15 -0.00249 -0.00054 0.00792

O9 moved by 0.01256 -0.00819 0.00005
O1 -0.00184 0.01009 -0.00863
O2 -0.00017 0.00089 0.00144
O3 0.00097 -0.00067 0.00147
O4 0.00027 -0.00040 -0.00055
O5 0.00400 -0.00231 0.00165
O6 0.00132 0.00013 -0.00046
O7 -0.00481 -0.00319 -0.00954
O8 -0.00068 -0.00052 0.00055
O9 -0.22161 0.10237 -0.06222
O10 -0.00229 -0.00077 0.00363
O11 0.00151 0.00288 0.00420
O12 -0.00048 -0.00104 0.00506
O13 0.02163 -0.02525 -0.03308
O14 -0.00285 0.00111 0.00343
O15 0.00124 0.00038 0.00112
O16 -0.00144 0.00085 -0.00153
O17 0.00926 -0.00060 -0.00534
O18 0.03213 0.00308 0.02046
O19 -0.01368 -0.00776 0.02406
O20 0.00002 0.00031 0.00275
O21 -0.00698 -0.00968 -0.00491
O22 -0.00250 0.00078 0.00198
O23 -0.00050 0.00007 -0.00480
O24 0.00171 -0.00199 0.00002
O25 0.00194 -0.00339 -0.00166
O26 -0.00088 -0.00116 0.00305
O27 0.00092 0.00039 0.00160
O28 0.00133 0.00016 0.00001
O29 0.00012 0.00199 0.00123
O30 0.01779 -0.02277 0.00416
O31 -0.00268 -0.00469 0.00222
O32 0.00114 -0.00027 0.00418
O33 -0.00117 -0.00706 -0.00073
O34 -0.00138 -0.00024 -0.00170
O35 0.00090 -0.00045 -0.00292
O36 -0.00079 0.00237 0.00200
Cl1 0.00657 0.00083 -0.00136
Cl2 -0.00076 -0.00104 -0.00084
Cl3 0.00141 0.00034 0.00097
V1 0.00156 -0.00038 -0.00560
V2 -0.00100 0.00445 -0.00319
V3 -0.00072 -0.00161 0.00559
V4 -0.00046 -0.00321 0.00011
V5 0.00284 0.00198 -0.00133
V6 0.00419 -0.00854 -0.00069
V7 0.04288 -0.02399 0.02544
V8 0.00344 -0.00013 -0.00226
V9 0.00366 0.00456 -0.00583
Sn1 -0.00782 0.00305 -0.00606
Sn2 0.08752 -0.01303 0.01983
Sn3 0.00444 -0.00266 -0.00556
Sn4 0.02284 -0.00981 0.00561
Sn5 -0.00155 -0.00085 -0.00054
Sn6 0.00527 0.00200 0.00492
Sn7 0.00102 0.00036 -0.00330
Sn8 -0.00150 0.00007 -0.00379
Sn9 0.00101 -0.00829 0.02068
Sn10 -0.00691 0.00031 -0.00999
Sn11 0.00001 0.00119 0.00106
Sn12 0.00200 -0.00011 -0.00337
Sn13 0.00203 0.01135 0.00389
Sn14 -0.00154 0.00077 -0.00160
Sn15 -0.00191 0.00872 0.01506

O9 moved by -0.01256 0.00819 -0.00005
O1 -0.00073 -0.01190 0.00787
O2 0.00058 -0.00033 -0.00569
O3 -0.00575 0.00091 -0.00228
O4 0.00101 0.00032 0.00323
O5 -0.00387 0.00228 0.00055
O6 -0.00103 -0.00022 0.00019
O7 0.00261 0.00316 0.00995
O8 -0.00079 0.00048 -0.00153
O9 0.22968 -0.09641 0.06045
O10 -0.00186 -0.00006 0.00203
O11 0.00133 -0.00343 -0.01046
O12 -0.00161 0.00103 -0.00585
O13 -0.01798 0.02477 0.02659
O14 0.00209 -0.00108 -0.00675
O15 -0.00377 -0.00037 -0.00139
O16 0.00288 -0.00082 0.00767
O17 -0.00909 -0.00003 0.00816
O18 -0.03198 -0.00424 -0.02089
O19 0.01360 0.00786 -0.02596
O20 -0.00024 -0.00142 -0.00114
O21 0.01128 0.01098 0.00359
O22 -0.00165 0.00006 0.00365
O23 0.00320 0.00048 -0.00157
O24 -0.00162 0.00132 -0.00288
O25 -0.00413 0.00486 0.00053
O26 0.00123 0.00062 -0.00726
O27 -0.00571 -0.00063 -0.00241
O28 -0.00008 -0.00011 0.00262
O29 0.00022 -0.00136 0.00150
O30 -0.01781 0.02383 -0.00492
O31 0.00022 0.00430 -0.00140
O32 -0.00134 0.00138 -0.00254
O33 0.00183 0.00698 -0.00067
O34 -0.00103 0.00023 -0.00358
O35 0.00175 0.00044 -0.00248
O36 0.00085 -0.00173 -0.00485
Cl1 0.00536 -0.00083 -0.00341
Cl2 -0.00369 -0.00154 0.00237
Cl3 -0.00578 0.00223 0.00053
V1 0.00287 0.00037 0.00720
V2 -0.00001 -0.00421 0.00186
V3 -0.00471 0.00178 0.00164
V4 0.00233 0.00323 0.00069
V5 0.00427 0.00137 -0.00250
V6 -0.00743 0.01010 0.00030
V7 -0.04262 0.01836 -0.01577
V8 0.00363 -0.00318 -0.00160
V9 -0.00684 -0.00620 0.00529
Sn1 0.01168 -0.00668 0.00773
Sn2 -0.09763 0.01021 -0.02052
Sn3 -0.00120 0.00259 -0.00557
Sn4 -0.02466 0.01032 -0.00452
Sn5 0.00314 -0.00088 0.00427
Sn6 -0.00706 0.00009 -0.00332
Sn7 0.00295 -0.00151 0.00202
Sn8 0.00236 -0.00007 0.00194
Sn9 -0.00734 0.00924 -0.01076
Sn10 0.01087 0.00332 0.01175
Sn11 0.00058 -0.00106 -0.00167
Sn12 0.00199 0.00127 0.00210
Sn13 -0.00382 -0.01159 -0.00289
Sn14 0.00312 0.00096 0.00531
Sn15 -0.00468 -0.00986 -0.00456

O9 moved by 0.01256 0.00819 0.00005
O1 0.01716 0.02200 -0.02969
O2 -0.00218 -0.00120 0.00223
O3 0.00019 -0.00065 0.00071
O4 -0.00174 -0.00075 -0.00373
O5 0.00168 -0.00224 0.00200
O6 0.00570 0.00483 0.00142
O7 -0.01173 0.00801 0.01999
O8 0.00013 0.00145 0.00185
O9 -0.23475 -0.12329 -0.06272
O10 -0.00217 -0.00047 0.00259
O11 0.00040 -0.00365 0.00290
O12 -0.00202 -0.00193 0.00358
O13 0.00254 -0.01282 -0.01125
O14 -0.00113 -0.00020 0.00161
O15 0.00153 0.00034 0.00097
O16 0.00010 -0.00005 0.00079
O17 0.00645 -0.00170 -0.00466
O18 0.03628 -0.01326 0.02369
O19 -0.00921 0.00197 -0.00774
O20 0.00008 -0.00139 0.00251
O21 -0.00193 0.00347 -0.00199
O22 -0.00220 0.00063 0.00199
O23 0.00073 0.00066 -0.00341
O24 0.00138 -0.00020 -0.00135
O25 0.00269 0.00222 -0.00024
O26 0.00002 0.00028 0.00165
O27 0.00056 0.00011 0.00097
O28 0.00131 0.00164 -0.00094
O29 0.00200 0.00274 0.00144
O30 -0.00092 -0.00349 -0.00191
O31 -0.00075 0.00348 0.00087
O32 0.00010 0.00071 0.00194
O33 -0.00439 0.01031 -0.00224
O34 -0.00128 -0.00031 -0.00317
O35 -0.00101 0.00036 -0.00419
O36 0.00048 0.00227 0.00176
Cl1 0.00808 0.00064 -0.00119
Cl2 -0.00022 -0.00156 -0.00115
Cl3 -0.00092 0.00065 0.00068
V1 0.00198 0.00040 -0.00209
V2 0.00258 -0.00862 -0.00515
V3 0.00056 -0.01062 0.01183
V4 -0.00271 -0.00350 -0.00095
V5 0.00294 0.00085 -0.00047
V6 0.00452 0.00839 -0.00012
V7 0.03305 0.03496 0.00691
V8 0.00554 0.00040 -0.00079
V9 -0.00092 -0.00260 -0.00281
Sn1 0.00028 0.00369 0.00108
Sn2 0.09098 0.00543 0.01929
Sn3 0.00228 -0.00095 -0.00538
Sn4 0.05792 0.06594 0.02437
Sn5 -0.00133 -0.00085 -0.00027
Sn6 -0.00009 -0.00030 0.00258
Sn7 0.00080 -0.00089 -0.00203
Sn8 -0.00141 0.00016 -0.00272
Sn9 0.00012 0.01110 0.02534
Sn10 -0.00694 0.00001 -0.01112
Sn11 0.00551 -0.00001 0.00177
Sn12 0.00086 0.00056 -0.00403
Sn13 -0.00346 -0.00548 -0.00013
Sn14 -0.00143 0.00068 -0.00038
Sn15 -0.00272 0.00162 0.00873

O9 moved by -0.01256 -0.00819 -0.00005
O1 -0.01893 -0.02308 0.02791
O2 0.00257 0.00172 -0.00647
O3 -0.00497 0.00089 -0.00154
O4 0.00297 0.00066 0.00632
O5 -0.00158 0.00219 0.00022
O6 -0.00541 -0.00489 -0.00166
O7 0.00919 -0.00794 -0.01919
O8 -0.00159 -0.00147 -0.00282
O9 0.24048 0.11223 0.06024
O10 -0.00197 -0.00036 0.00303
O11 0.00241 0.00316 -0.00922
O12 -0.00010 0.00189 -0.00441
O13 0.00045 0.01298 0.00571
O14 0.00043 0.00020 -0.00497
O15 -0.00405 -0.00033 -0.00124
O16 0.00138 0.00005 0.00541
O17 -0.00633 0.00118 0.00754
O18 -0.03578 0.01139 -0.02395
O19 0.00980 -0.00189 0.00512
O20 -0.00030 0.00026 -0.00092
O21 0.00656 -0.00218 0.00086
O22 -0.00194 0.00019 0.00361
O23 0.00201 -0.00011 -0.00295
O24 -0.00131 -0.00043 -0.00153
O25 -0.00488 -0.00063 -0.00083
O26 0.00035 -0.00078 -0.00588
O27 -0.00534 -0.00035 -0.00180
O28 -0.00005 -0.00155 0.00355
O29 -0.00162 -0.00213 0.00132
O30 0.00037 0.00524 0.00101
O31 -0.00167 -0.00374 -0.00008
O32 -0.00032 0.00042 -0.00035
O33 0.00489 -0.01026 0.00080
O34 -0.00114 0.00031 -0.00217
O35 0.00362 -0.00037 -0.00126
O36 -0.00040 -0.00162 -0.00462
Cl1 0.00388 -0.00063 -0.00359
Cl2 -0.00420 -0.00104 0.00266
Cl3 -0.00352 0.00194 0.00084
V1 0.00246 -0.00040 0.00379
V2 -0.00358 0.00868 0.00381
V3 -0.00590 0.01055 -0.00449
V4 0.00456 0.00350 0.00172
V5 0.00418 0.00250 -0.00330
V6 -0.00785 -0.00656 -0.00028
V7 -0.03688 -0.03472 -0.00016
V8 0.00160 -0.00373 -0.00299
V9 -0.00239 0.00078 0.00234
Sn1 0.00377 -0.00732 0.00076
Sn2 -0.10021 -0.00662 -0.01981
Sn3 0.00092 0.00092 -0.00571
Sn4 -0.05437 -0.05742 -0.01998
Sn5 0.00291 -0.00087 0.00402
Sn6 -0.00187 0.00235 -0.00107
Sn7 0.00317 -0.00027 0.00078
Sn8 0.00227 -0.00016 0.00089
Sn9 -0.00658 -0.00974 -0.01508
Sn10 0.01093 0.00360 0.01286
Sn11 -0.00478 0.00008 -0.00236
Sn12 0.00312 0.00061 0.00279
Sn13 0.00154 0.00496 0.00103
Sn14 0.00301 0.00104 0.00412
Sn15 -0.00395 -0.00289 0.00165

O9 moved by -0.00537 0.00000 0.01401
O1 -0.01616 -0.01949 0.00857
O2 -0.00128 0.00040 0.00121
O3 -0.00254 -0.00010 0.00097
O4 0.00072 -0.00095 0.00378
O5 -0.00057 0.00107 0.00004
O6 -0.00048 -0.00033 -0.00253
O7 -0.00134 0.01787 0.01762
O8 0.00023 0.00125 0.00201
O9 0.03288 0.00335 -0.09562
O10 -0.00186 -0.00064 0.00827
O11 0.01301 0.00072 0.01970
O12 -0.00132 0.00046 0.00084
O13 -0.01525 0.02237 0.00681
O14 -0.00146 -0.00103 0.00093
O15 -0.00119 -0.00003 0.00132
O16 0.00042 0.00142 0.00572
O17 -0.01235 -0.00001 0.00494
O18 0.00415 -0.00036 -0.00522
O19 0.00587 -0.01977 0.01856
O20 0.00158 -0.00112 0.00364
O21 0.00196 -0.00013 -0.00417
O22 -0.00213 0.00078 0.00476
O23 0.00238 0.00168 -0.00417
O24 -0.00166 -0.00024 0.00075
O25 -0.00129 0.00135 -0.00305
O26 -0.00057 -0.00032 -0.00072
O27 -0.00212 -0.00006 0.00065
O28 0.00073 -0.00047 0.00253
O29 0.00011 -0.00033 -0.00017
O30 0.00075 -0.00240 -0.00138
O31 -0.00021 0.00136 -0.00120
O32 0.00070 0.00046 0.00304
O33 0.00120 -0.00142 -0.00383
O34 -0.00162 -0.00061 0.00108
O35 0.00274 -0.00108 -0.00371
O36 0.00063 0.00024 -0.00083
Cl1 0.00606 0.00008 -0.00240
Cl2 -0.00408 -0.00120 0.00169
Cl3 -0.00340 0.00170 0.00130
V1 0.00197 0.00047 -0.00405
V2 0.00241 -0.00741 -0.00270
V3 -0.00566 0.00629 0.00106
V4 0.00252 0.00247 0.00034
V5 0.00384 0.00147 -0.00375
V6 0.00154 0.00089 -0.01300
V7 -0.00898 -0.00423 0.03399
V8 0.00297 0.00281 -0.00521
V9 0.00182 0.00160 -0.00276
Sn1 0.00372 -0.00528 -0.00074
Sn2 -0.01774 -0.00049 0.01291
Sn3 0.00014 -0.00563 -0.01025
Sn4 -0.00262 0.00603 0.02250
Sn5 0.00143 -0.00085 -0.00179
Sn6 -0.00056 0.00101 0.00404
Sn7 0.00237 -0.00096 -0.00569
Sn8 0.00099 0.00002 -0.00418
Sn9 0.00983 -0.00034 -0.01936
Sn10 0.00160 0.00163 -0.00002
Sn11 -0.00017 -0.00016 0.00265
Sn12 0.00089 0.00045 -0.00434
Sn13 -0.00071 0.00133 0.00653
Sn14 0.00077 0.00081 -0.00030
Sn15 -0.00561 -0.00641 0.00240

O9 moved by 0.00537 0.00000 -0.01401
O1 0.01434 0.01838 -0.00980
O2 0.00164 0.00012 -0.00541
O3 -0.00220 0.00034 -0.00179
O4 0.00054 0.00089 -0.00119
O5 0.00063 -0.00105 0.00215
O6 0.00082 0.00032 0.00231
O7 -0.00099 -0.01724 -0.01652
O8 -0.00169 -0.00125 -0.00296
O9 -0.02882 -0.00424 0.09512
O10 -0.00228 -0.00018 -0.00273
O11 -0.01065 -0.00127 -0.02671
O12 -0.00078 -0.00046 -0.00170
O13 0.01889 -0.02283 -0.01260
O14 0.00072 0.00103 -0.00424
O15 -0.00129 0.00002 -0.00159
O16 0.00107 -0.00144 0.00042
O17 0.01232 -0.00056 -0.00204
O18 -0.00464 -0.00107 0.00431
O19 -0.00533 0.01928 -0.02051
O20 -0.00179 0.00000 -0.00202
O21 0.00254 0.00150 0.00295
O22 -0.00201 0.00003 0.00084
O23 0.00033 -0.00116 -0.00216
O24 0.00173 -0.00040 -0.00360
O25 -0.00090 0.00021 0.00196
O26 0.00092 -0.00019 -0.00349
O27 -0.00263 -0.00018 -0.00147
O28 0.00052 0.00054 0.00005
O29 0.00022 0.00092 0.00288
O30 -0.00119 0.00399 0.00053
O31 -0.00220 -0.00160 0.00198
O32 -0.00091 0.00068 -0.00142
O33 -0.00066 0.00142 0.00242
O34 -0.00079 0.00062 -0.00645
O35 -0.00016 0.00110 -0.00169
O36 -0.00053 0.00038 -0.00204
Cl1 0.00587 -0.00009 -0.00239
Cl2 -0.00032 -0.00139 -0.00019
Cl3 -0.00102 0.00089 0.00021
V1 0.00244 -0.00048 0.00575
V2 -0.00333 0.00738 0.00133
V3 0.00034 -0.00635 0.00630
V4 -0.00069 -0.00244 0.00042
V5 0.00326 0.00189 -0.00003
V6 -0.00475 0.00086 0.01236
V7 0.00523 0.00422 -0.02754
V8 0.00412 -0.00623 0.00146
V9 -0.00500 -0.00337 0.00224
Sn1 0.00029 0.00161 0.00253
Sn2 0.01659 -0.00171 -0.01146
Sn3 0.00306 0.00570 -0.00077
Sn4 0.00048 -0.00604 -0.02196
Sn5 0.00012 -0.00087 0.00551
Sn6 -0.00127 0.00117 -0.00251
Sn7 0.00157 -0.00021 0.00444
Sn8 -0.00017 -0.00002 0.00233
Sn9 -0.01664 0.00156 0.03003
Sn10 0.00240 0.00201 0.00183
Sn11 0.00093 0.00016 -0.00326
Sn12 0.00305 0.00072 0.00308
Sn13 -0.00118 -0.00179 -0.00556
Sn14 0.00079 0.00091 0.00402
Sn15 -0.00101 0.00525 0.00807

O10 moved by 0.01256 -0.00819 0.00005
O1 -0.00114 -0.00053 -0.00118
O2 -0.00001 0.00036 -0.00190
O3 -0.00460 0.00746 -0.00315
O4 -0.00271 0.00513 0.00517
O5 -0.00036 0.00008 0.00074
O6 -0.00017 0.00010 -0.00062
O7 -0.00128 0.00007 0.00010
O8 -0.00486 0.00141 -0.00345
O9 0.00221 -0.00074 -0.00029
O10 -0.07173 0.12802 0.00428
O11 -0.00222 0.00824 0.00399
O12 -0.00218 -0.00012 0.00042
O13 0.00281 -0.00076 -0.00101
O14 0.00130 -0.00029 -0.00269
O15 0.01849 -0.01682 -0.01502
O16 0.01029 -0.00652 0.01278
O17 0.00040 -0.00021 0.00114
O18 -0.00026 -0.00094 -0.00064
O19 0.00013 -0.00037 -0.00054
O20 0.00056 -0.00243 0.00088
O21 0.00215 0.00052 -0.00048
O22 -0.00274 -0.01096 0.00342
O23 0.00087 -0.00119 -0.00127
O24 0.00026 0.00097 -0.00268
O25 -0.00058 0.00137 -0.00109
O26 -0.00010 -0.00005 -0.00174
O27 0.00022 -0.00323 0.00040
O28 0.00184 -0.00093 0.00105
O29 0.00093 0.00021 0.00130
O30 -0.00029 0.00085 -0.00056
O31 -0.00136 0.00046 0.00053
O32 -0.00003 -0.00373 0.00918
O33 -0.00010 0.00015 -0.00123
O34 -0.00334 -0.00917 0.00249
O35 0.00185 -0.00376 -0.00734
O36 0.00033 -0.00138 -0.00364
Cl1 0.00663 0.00186 -0.00420
Cl2 -0.00170 -0.00136 0.00100
Cl3 0.00957 -0.00215 -0.00604
V1 0.00858 0.00289 -0.00441
V2 0.00072 -0.00056 0.00048
V3 -0.00191 -0.00001 0.00353
V4 0.00036 -0.00021 0.00225
V5 0.00240 0.00869 -0.00385
V6 -0.00196 0.00080 -0.00031
V7 -0.00143 0.00017 0.00264
V8 0.01375 -0.02510 -0.00766
V9 -0.00406 -0.00104 -0.00233
Sn1 0.00197 -0.00291 0.00121
Sn2 0.00029 -0.00130 0.00020
Sn3 0.02325 -0.06685 0.03387
Sn4 -0.00081 -0.00010 0.00116
Sn5 0.00001 -0.00217 0.00156
Sn6 -0.00035 0.00107 0.00032
Sn7 0.02327 -0.01583 -0.02647
Sn8 -0.01001 0.00132 -0.00201
Sn9 -0.00549 -0.00405 0.00090
Sn10 0.00142 0.00304 0.00090
Sn11 0.00011 0.00040 0.00134
Sn12 0.00518 0.00818 0.00532
Sn13 -0.00072 -0.00002 0.00105
Sn14 -0.00370 -0.00016 -0.00062
Sn15 -0.00995 0.00415 0.00285

O10 moved by -0.01256 0.00819 -0.00005
O1 -0.00107 -0.00105 0.00005
O2 0.00036 0.00016 -0.00231
O3 -0.00035 -0.00732 0.00243
O4 0.00397 -0.00521 -0.00253
O5 0.00043 -0.00009 0.00147
O6 0.00052 -0.00010 0.00041
O7 -0.00115 0.00019 0.00070
O8 0.00339 -0.00134 0.00256
O9 0.00226 -0.00062 -0.00096
O10 0.06803 -0.12617 -0.00112
O11 0.00485 -0.00867 -0.01047
O12 0.00007 0.00010 -0.00121
O13 0.00044 0.00079 -0.00469
O14 -0.00203 0.00030 -0.00065
O15 -0.02060 0.01644 0.01431
O16 -0.00859 0.00638 -0.00642
O17 -0.00006 -0.00038 0.00158
O18 -0.00011 -0.00053 -0.00018
O19 0.00029 0.00038 -0.00183
O20 -0.00076 0.00128 0.00075
O21 0.00233 0.00084 -0.00076
O22 -0.00145 0.01161 0.00214
O23 0.00182 0.00175 -0.00509
O24 -0.00018 -0.00159 -0.00016
O25 -0.00163 0.00019 -0.00002
O26 0.00047 -0.00047 -0.00248
O27 -0.00504 0.00295 -0.00123
O28 -0.00059 0.00098 0.00154
O29 -0.00059 0.00039 0.00143
O30 -0.00008 0.00062 -0.00026
O31 -0.00106 -0.00073 0.00027
O32 -0.00014 0.00489 -0.00762
O33 0.00066 -0.00016 -0.00018
O34 0.00094 0.00912 -0.00771
O35 0.00076 0.00375 0.00199
O36 -0.00024 0.00201 0.00075
Cl1 0.00530 -0.00187 -0.00059
Cl2 -0.00271 -0.00122 0.00051
Cl3 -0.01413 0.00482 0.00773
V1 -0.00418 -0.00280 0.00601
V2 -0.00170 0.00058 -0.00187
V3 -0.00345 0.00003 0.00380
V4 0.00147 0.00020 -0.00149
V5 0.00470 -0.00531 0.00007
V6 -0.00127 0.00097 -0.00021
V7 -0.00230 -0.00018 0.00420
V8 -0.00642 0.02196 0.00379
V9 0.00082 -0.00073 0.00180
Sn1 0.00200 -0.00073 0.00051
Sn2 -0.00214 -0.00088 0.00139
Sn3 -0.02062 0.06428 -0.04246
Sn4 -0.00105 0.00054 -0.00020
Sn5 0.00163 0.00043 0.00220
Sn6 -0.00146 0.00111 0.00123
Sn7 -0.01973 0.01487 0.02521
Sn8 0.01077 -0.00135 0.00018
Sn9 -0.00105 0.00517 0.00950
Sn10 0.00255 0.00061 0.00084
Sn11 0.00064 -0.00040 -0.00195
Sn12 -0.00115 -0.00699 -0.00652
Sn13 -0.00114 -0.00041 -0.00011
Sn14 0.00532 0.00191 0.00438
Sn15 0.00338 -0.00529 0.00757

O10 moved by 0.01256 0.00819 0.00005
O1 0.00044 0.00029 0.00007
O2 0.00204 0.00064 -0.00326
O3 0.01639 0.01707 -0.01701
O4 0.00930 0.00506 0.00574
O5 0.00121 0.00000 0.00123
O6 0.00012 0.00002 -0.00031
O7 -0.00086 0.00077 0.00078
O8 0.00009 0.00499 0.01146
O9 0.00194 -0.00045 -0.00067
O10 -0.07035 -0.12559 0.03447
O11 -0.00425 -0.01022 0.00118
O12 0.00034 0.00194 -0.00398
O13 0.00202 -0.00042 -0.00313
O14 -0.00059 -0.00002 -0.00162
O15 -0.00427 -0.00669 -0.00231
O16 0.00022 -0.00414 0.00404
O17 0.00033 -0.00032 0.00099
O18 -0.00043 -0.00055 -0.00088
O19 0.00027 0.00001 -0.00173
O20 -0.00082 0.00323 0.00036
O21 0.00177 0.00040 -0.00106
O22 -0.00500 0.01512 0.00273
O23 0.00040 0.00073 -0.00448
O24 0.00030 -0.00180 -0.00254
O25 -0.00028 0.00060 -0.00128
O26 0.00015 -0.00049 -0.00152
O27 0.00151 0.00301 0.00152
O28 0.00170 0.00089 0.00102
O29 -0.00001 0.00027 0.00073
O30 -0.00055 0.00053 -0.00091
O31 -0.00144 -0.00121 0.00066
O32 -0.00378 -0.00092 -0.00209
O33 0.00053 0.00009 -0.00019
O34 -0.00031 0.00974 -0.00971
O35 -0.00125 0.00913 0.00366
O36 -0.00055 0.00058 -0.00132
Cl1 0.01731 0.00427 -0.01167
Cl2 -0.00156 -0.00122 0.00083
Cl3 -0.00089 -0.00002 -0.00127
V1 0.00569 -0.00999 0.00932
V2 -0.00377 0.00061 -0.00390
V3 -0.01007 -0.00301 0.00230
V4 0.00081 0.00074 0.00078
V5 0.00451 -0.00678 0.00109
V6 -0.00164 0.00078 0.00028
V7 -0.00157 0.00026 0.00432
V8 0.02541 0.03898 0.03279
V9 -0.00048 -0.00001 0.00107
Sn1 0.00092 -0.00099 0.00344
Sn2 0.00040 -0.00056 0.00032
Sn3 0.01103 0.03748 -0.01900
Sn4 -0.00079 0.00021 0.00050
Sn5 -0.00997 -0.00230 0.00032
Sn6 -0.00058 0.00056 0.00228
Sn7 0.02444 0.01565 -0.03214
Sn8 -0.00008 0.00088 -0.00108
Sn9 -0.00677 0.00323 0.00134
Sn10 0.00087 0.00038 0.00144
Sn11 0.00221 0.00006 -0.00253
Sn12 0.00731 -0.00335 -0.00617
Sn13 -0.00076 -0.00038 0.00102
Sn14 -0.00470 0.00192 -0.00131
Sn15 -0.00363 0.00034 0.00501

O10 moved by -0.01256 -0.00819 -0.00005
O1 -0.00265 -0.00188 -0.00115
O2 -0.00167 -0.00012 -0.00098
O3 -0.02085 -0.01649 0.01578
O4 -0.00779 -0.00502 -0.00305
O5 -0.00114 0.00000 0.00098
O6 0.00024 -0.00002 0.00010
O7 -0.00156 -0.00051 0.00003
O8 -0.00150 -0.00497 -0.01250
O9 0.00254 -0.00092 -0.00058
O10 0.06593 0.12295 -0.03119
O11 0.00691 0.00970 -0.00767
O12 -0.00245 -0.00193 0.00314
O13 0.00125 0.00042 -0.00263
O14 -0.00016 0.00002 -0.00170
O15 0.00159 0.00681 0.00212
O16 0.00122 0.00415 0.00209
O17 0.00001 -0.00027 0.00174
O18 0.00006 -0.00092 0.00006
O19 0.00016 -0.00001 -0.00065
O20 0.00060 -0.00436 0.00126
O21 0.00272 0.00097 -0.00017
O22 0.00089 -0.01444 0.00283
O23 0.00232 -0.00017 -0.00191
O24 -0.00023 0.00114 -0.00028
O25 -0.00193 0.00100 0.00018
O26 0.00022 -0.00002 -0.00270
O27 -0.00633 -0.00324 -0.00235
O28 -0.00043 -0.00080 0.00157
O29 0.00035 0.00033 0.00202
O30 0.00018 0.00094 0.00009
O31 -0.00098 0.00096 0.00015
O32 0.00356 0.00197 0.00378
O33 0.00003 -0.00010 -0.00120
O34 -0.00209 -0.00972 0.00438
O35 0.00390 -0.00904 -0.00891
O36 0.00064 0.00008 -0.00152
Cl1 -0.00558 -0.00437 0.00707
Cl2 -0.00287 -0.00138 0.00069
Cl3 -0.00350 0.00260 0.00274
V1 -0.00119 0.01002 -0.00763
V2 0.00280 -0.00061 0.00251
V3 0.00476 0.00296 0.00498
V4 0.00102 -0.00075 -0.00006
V5 0.00260 0.01009 -0.00489
V6 -0.00158 0.00102 -0.00080
V7 -0.00218 -0.00026 0.00254
V8 -0.01872 -0.04016 -0.03453
V9 -0.00277 -0.00178 -0.00163
Sn1 0.00305 -0.00262 -0.00169
Sn2 -0.00225 -0.00163 0.00126
Sn3 -0.00718 -0.03800 0.00864
Sn4 -0.00106 0.00024 0.00043
Sn5 0.01151 0.00061 0.00347
Sn6 -0.00125 0.00163 -0.00074
Sn7 -0.02083 -0.01704 0.03057
Sn8 0.00099 -0.00086 -0.00075
Sn9 0.00021 -0.00194 0.00910
Sn10 0.00310 0.00324 0.00030
Sn11 -0.00143 -0.00005 0.00190
Sn12 -0.00340 0.00444 0.00494
Sn13 -0.00110 -0.00006 -0.00010
Sn14 0.00632 -0.00024 0.00507
Sn15 -0.00301 -0.00159 0.00548

O10 moved by -0.00537 0.00000 0.01401
O1 -0.00034 -0.00045 0.00474
O2 -0.00006 0.00098 -0.00374
O3 -0.02479 -0.02285 0.00576
O4 0.01014 0.00049 -0.00455
O5 0.00105 0.00002 0.00299
O6 0.00108 0.00035 0.00258
O7 -0.00154 0.00196 0.00339
O8 0.00601 0.01276 0.01277
O9 0.00262 -0.00160 0.00494
O10 0.04562 0.02538 -0.29603
O11 0.01466 0.00427 0.03808
O12 -0.00122 -0.00176 0.00133
O13 0.00172 -0.00062 0.00175
O14 -0.00069 -0.00072 -0.00264
O15 -0.02640 0.02177 0.00671
O16 0.00389 -0.00239 0.00064
O17 -0.00067 -0.00045 0.00450
O18 0.00119 -0.00069 0.00207
O19 -0.00137 -0.00089 0.00270
O20 0.00011 -0.00011 0.00025
O21 0.00144 0.00076 0.00105
O22 -0.00097 0.00042 -0.00566
O23 0.00044 -0.00179 -0.00119
O24 -0.00332 -0.00029 0.00375
O25 -0.00171 0.00100 0.00282
O26 0.00157 -0.00053 -0.00505
O27 -0.00390 0.00013 -0.00243
O28 -0.00095 0.00029 -0.00066
O29 0.00048 0.00023 0.00333
O30 0.00063 0.00021 0.00195
O31 -0.00134 -0.00020 0.00322
O32 0.00415 -0.01258 0.01118
O33 -0.00074 0.00039 0.00174
O34 0.00098 0.00369 -0.01943
O35 -0.00277 0.00871 0.00291
O36 -0.00111 0.00250 0.00168
Cl1 -0.00602 -0.00509 0.00468
Cl2 -0.00119 -0.00132 0.00019
Cl3 -0.01382 0.00479 0.00611
V1 -0.00110 0.01267 0.01113
V2 -0.00649 0.00072 -0.00698
V3 0.00050 -0.00406 -0.00024
V4 0.00241 -0.00057 -0.00326
V5 0.00406 0.00104 0.00150
V6 -0.00246 0.00029 -0.00172
V7 -0.00141 0.00180 -0.00379
V8 0.00853 0.01074 0.05419
V9 -0.00664 -0.00146 -0.00541
Sn1 0.00374 -0.00101 -0.00334
Sn2 0.00479 -0.00096 -0.01083
Sn3 0.00690 -0.05346 0.06150
Sn4 -0.00087 -0.00054 -0.00646
Sn5 0.00907 -0.00178 0.01063
Sn6 -0.00009 0.00179 -0.00322
Sn7 -0.02674 0.00344 0.09787
Sn8 0.01034 0.00104 0.00637
Sn9 -0.01550 0.00342 0.00318
Sn10 0.00255 0.00109 -0.00153
Sn11 0.00228 -0.00064 -0.00546
Sn12 0.00098 -0.01229 0.00369
Sn13 -0.00020 -0.00060 -0.00538
Sn14 0.00070 0.00087 0.00794
Sn15 0.00180 0.00171 0.00123

O10 moved by 0.00537 0.00000 -0.01401
O1 -0.00187 -0.00111 -0.00583
O2 0.00040 -0.00045 -0.00044
O3 0.02041 0.02363 -0.00658
O4 -0.00867 -0.00068 0.00718
O5 -0.00101 -0.00002 -0.00080
O6 -0.00074 -0.00036 -0.00280
O7 -0.00091 -0.00173 -0.00257
O8 -0.00764 -0.01314 -0.01396
O9 0.00187 0.00024 -0.00618
O10 -0.05551 -0.02496 0.31153
O11 -0.01158 -0.00459 -0.04370
O12 -0.00090 0.00177 -0.00213
O13 0.00153 0.00063 -0.00754
O14 -0.00004 0.00073 -0.00068
O15 0.02437 -0.02228 -0.00699
O16 -0.00255 0.00249 0.00542
O17 0.00101 -0.00014 -0.00179
O18 -0.00156 -0.00077 -0.00290
O19 0.00179 0.00090 -0.00512
O20 -0.00028 -0.00108 0.00141
O21 0.00304 0.00060 -0.00231
O22 -0.00322 0.00065 0.01133
O23 0.00226 0.00236 -0.00527
O24 0.00337 -0.00034 -0.00653
O25 -0.00051 0.00057 -0.00390
O26 -0.00125 0.00000 0.00089
O27 -0.00093 -0.00038 0.00167
O28 0.00226 -0.00016 0.00327
O29 -0.00014 0.00036 -0.00062
O30 -0.00100 0.00126 -0.00277
O31 -0.00112 -0.00005 -0.00241
O32 -0.00447 0.01414 -0.00978
O33 0.00125 -0.00039 -0.00316
O34 -0.00344 -0.00393 0.01462
O35 0.00546 -0.00868 -0.00825
O36 0.00121 -0.00188 -0.00455
Cl1 0.01781 0.00499 -0.00941
Cl2 -0.00325 -0.00127 0.00131
Cl3 0.00916 -0.00213 -0.00449
V1 0.00559 -0.01280 -0.00981
V2 0.00566 -0.00072 0.00567
V3 -0.00588 0.00403 0.00758
V4 -0.00059 0.00058 0.00402
V5 0.00305 0.00220 -0.00527
V6 -0.00076 0.00151 0.00118
V7 -0.00235 -0.00180 0.01069
V8 -0.00078 -0.01202 -0.05752
V9 0.00347 -0.00033 0.00493
Sn1 0.00022 -0.00264 0.00509
Sn2 -0.00662 -0.00122 0.01243
Sn3 -0.00272 0.04995 -0.07104
Sn4 -0.00100 0.00099 0.00741
Sn5 -0.00752 0.00007 -0.00692
Sn6 -0.00175 0.00039 0.00481
Sn7 0.03421 -0.00462 -0.11191
Sn8 -0.00956 -0.00106 -0.00827
Sn9 0.00896 -0.00212 0.00735
Sn10 0.00142 0.00256 0.00327
Sn11 -0.00152 0.00064 0.00488
Sn12 0.00297 0.01359 -0.00509
Sn13 -0.00167 0.00016 0.00634
Sn14 0.00090 0.00085 -0.00425
Sn15 -0.00833 -0.00298 0.00928

O11 moved by 0.01256 -0.00819 0.00005
O1 -0.00012 0.00344 0.00112
O2 -0.00023 -0.00009 -0.00165
O3 -0.00237 -0.00018 -0.00073
O4 -0.00154 0.01867 -0.00849
O5 0.00030 -0.00083 0.00129
O6 0.00113 0.00071 0.00074
O7 -0.00208 0.00062 0.00185
O8 -0.00081 0.00070 0.00000
O9 0.00181 0.00178 0.00930
O10 -0.00609 0.00713 0.01073
O11 -0.15869 0.07878 0.00560
O12 -0.00123 -0.00024 0.00060
O13 0.00795 -0.00684 0.00557
O14 -0.00068 0.00053 -0.00228
O15 -0.00146 0.00110 -0.00162
O16 0.03014 -0.03086 -0.01835
O17 0.00008 -0.00003 -0.00750
O18 0.00105 -0.00036 0.00131
O19 -0.00151 -0.00029 0.00186
O20 -0.00002 -0.00096 0.00099
O21 0.00103 -0.00056 0.00067
O22 -0.00312 -0.00016 0.00039
O23 -0.00244 -0.00994 -0.00311
O24 0.00077 -0.00045 -0.00156
O25 -0.00003 -0.00038 -0.00048
O26 -0.00003 -0.00053 -0.00106
O27 -0.00158 -0.00072 -0.00029
O28 0.00151 -0.00234 0.00077
O29 0.00003 0.00052 0.00254
O30 0.00186 -0.00098 0.00109
O31 -0.00145 -0.00044 0.00118
O32 0.00045 0.00037 0.00169
O33 -0.00066 0.00058 -0.00060
O34 -0.00233 -0.00479 0.00201
O35 -0.00108 -0.00751 -0.00462
O36 -0.00015 0.00022 -0.00082
Cl1 0.01434 0.00445 -0.00158
Cl2 0.00149 -0.00100 -0.00075
Cl3 0.01283 -0.00214 0.00005
V1 0.00317 0.00006 -0.00160
V2 0.00014 -0.00001 -0.00155
V3 -0.00206 -0.00177 0.00394
V4 -0.00009 -0.00119 0.00033
V5 0.00362 0.00662 0.00027
V6 0.00070 0.00020 -0.00065
V7 -0.00036 0.00233 -0.00677
V8 0.02707 -0.01963 0.00776
V9 -0.00117 -0.00037 -0.00166
Sn1 -0.00001 -0.00038 0.00057
Sn2 0.00656 -0.00566 0.01144
Sn3 0.02253 -0.02741 -0.01539
Sn4 -0.00047 -0.00244 -0.00325
Sn5 -0.00040 -0.00113 0.00277
Sn6 0.00192 0.00075 -0.00235
Sn7 0.00289 -0.00115 -0.00243
Sn8 -0.00311 -0.00019 0.00424
Sn9 0.06368 -0.01806 0.00582
Sn10 0.00069 0.00228 -0.00071
Sn11 0.00003 0.00243 0.00046
Sn12 0.00217 0.00117 0.00046
Sn13 -0.00168 0.00086 -0.00090
Sn14 -0.00061 0.00118 0.00147
Sn15 -0.01233 0.01456 0.00188

O11 moved by -0.01256 0.00819 -0.00005
O1 -0.00206 -0.00495 -0.00223
O2 0.00059 0.00060 -0.00256
O3 -0.00243 0.00041 -0.00007
O4 0.00268 -0.01879 0.01117
O5 -0.00022 0.00084 0.00093
O6 -0.00077 -0.00071 -0.00096
O7 -0.00034 -0.00037 -0.00106
O8 -0.00065 -0.00069 -0.00094
O9 0.00259 -0.00309 -0.01062
O10 0.00202 -0.00818 -0.00481
O11 0.15431 -0.08003 -0.01093
O12 -0.00088 0.00024 -0.00142
O13 -0.00452 0.00669 -0.01112
O14 -0.00006 -0.00052 -0.00106
O15 -0.00107 -0.00108 0.00133
O16 -0.02800 0.03007 0.02371
O17 0.00024 -0.00056 0.01015
O18 -0.00142 -0.00110 -0.00213
O19 0.00192 0.00030 -0.00422
O20 -0.00019 -0.00018 0.00064
O21 0.00343 0.00191 -0.00190
O22 -0.00103 0.00099 0.00521
O23 0.00505 0.01046 -0.00329
O24 -0.00067 -0.00019 -0.00131
O25 -0.00216 0.00193 -0.00063
O26 0.00039 0.00001 -0.00316
O27 -0.00320 0.00047 -0.00053
O28 -0.00029 0.00235 0.00183
O29 0.00030 0.00009 0.00018
O30 -0.00222 0.00244 -0.00190
O31 -0.00097 0.00018 -0.00038
O32 -0.00065 0.00074 -0.00004
O33 0.00123 -0.00057 -0.00082
O34 -0.00007 0.00472 -0.00730
O35 0.00370 0.00762 -0.00077
O36 0.00024 0.00042 -0.00205
Cl1 -0.00230 -0.00450 -0.00326
Cl2 -0.00591 -0.00159 0.00227
Cl3 -0.01759 0.00487 0.00138
V1 0.00126 -0.00003 0.00322
V2 -0.00110 0.00002 0.00018
V3 -0.00335 0.00180 0.00345
V4 0.00191 0.00117 0.00043
V5 0.00348 -0.00328 -0.00402
V6 -0.00390 0.00157 0.00015
V7 -0.00332 -0.00237 0.01351
V8 -0.02014 0.01755 -0.01238
V9 -0.00206 -0.00141 0.00113
Sn1 0.00396 -0.00322 0.00117
Sn2 -0.00849 0.00353 -0.00963
Sn3 -0.01953 0.02724 0.00405
Sn4 -0.00138 0.00290 0.00421
Sn5 0.00200 -0.00061 0.00094
Sn6 -0.00372 0.00141 0.00391
Sn7 0.00112 -0.00005 0.00107
Sn8 0.00391 0.00018 -0.00598
Sn9 -0.06325 0.01974 0.00501
Sn10 0.00327 0.00135 0.00246
Sn11 0.00071 -0.00243 -0.00108
Sn12 0.00180 0.00000 -0.00172
Sn13 -0.00020 -0.00129 0.00185
Sn14 0.00217 0.00055 0.00226
Sn15 0.00581 -0.01557 0.00851

O11 moved by 0.01256 0.00819 0.00005
O1 0.00469 0.00571 0.00529
O2 -0.00026 -0.00019 -0.00249
O3 -0.00239 -0.00144 -0.00136
O4 0.02481 0.03610 -0.02250
O5 0.00033 -0.00024 0.00187
O6 0.00205 0.00125 0.00118
O7 -0.00199 0.00035 0.00174
O8 -0.00041 0.00061 0.00025
O9 0.00165 -0.00485 0.01040
O10 -0.00710 -0.01119 0.01552
O11 -0.16990 -0.09604 -0.02372
O12 -0.00066 -0.00009 -0.00042
O13 0.00281 -0.00632 0.00003
O14 -0.00067 0.00035 -0.00125
O15 -0.00134 0.00054 -0.00040
O16 0.00134 -0.01603 -0.00356
O17 0.00011 -0.00054 -0.00754
O18 0.00096 -0.00117 0.00119
O19 -0.00101 -0.00075 0.00109
O20 -0.00056 0.00021 0.00032
O21 0.00094 0.00004 -0.00103
O22 -0.00244 0.00178 0.00306
O23 -0.00328 0.01182 -0.00353
O24 0.00077 -0.00073 -0.00158
O25 0.00004 0.00185 -0.00051
O26 0.00009 -0.00019 -0.00104
O27 -0.00093 0.00046 -0.00014
O28 0.00094 0.00250 0.00089
O29 0.00026 0.00121 0.00114
O30 0.00109 -0.00073 0.00062
O31 -0.00148 0.00007 0.00115
O32 -0.00017 -0.00072 0.00159
O33 -0.00089 0.00165 0.00083
O34 -0.00368 0.00306 -0.00903
O35 -0.00071 0.00687 -0.00122
O36 0.00010 0.00051 -0.00096
Cl1 0.02784 0.00681 -0.00147
Cl2 0.00146 -0.00115 -0.00088
Cl3 0.00213 -0.00118 0.00115
V1 0.00127 0.00009 0.00477
V2 -0.00026 -0.00030 -0.00185
V3 -0.00985 -0.01242 0.00204
V4 -0.00079 -0.00090 0.00031
V5 0.00286 -0.00381 -0.00222
V6 0.00102 0.00089 -0.00030
V7 -0.00153 0.00419 -0.00167
V8 0.03500 0.01663 -0.00035
V9 -0.00066 -0.00082 -0.00110
Sn1 0.00033 0.00023 0.00084
Sn2 0.00776 0.00524 0.01065
Sn3 0.02605 0.03702 0.01740
Sn4 -0.00033 -0.00153 -0.00736
Sn5 -0.00283 -0.00103 0.00576
Sn6 -0.00095 -0.00192 0.00281
Sn7 0.00348 -0.00055 -0.00331
Sn8 -0.00060 0.00014 0.00016
Sn9 0.06241 0.01385 0.00793
Sn10 0.00040 0.00117 -0.00034
Sn11 0.00292 -0.00004 -0.00317
Sn12 0.00201 -0.00020 -0.00135
Sn13 -0.00159 -0.00099 -0.00057
Sn14 -0.00092 0.00103 0.00082
Sn15 0.00026 0.00386 0.00548

O11 moved by -0.01256 -0.00819 -0.00005
O1 -0.00676 -0.00714 -0.00629
O2 0.00062 0.00070 -0.00175
O3 -0.00241 0.00166 0.00053
O4 -0.02297 -0.03521 0.02425
O5 -0.00025 0.00023 0.00033
O6 -0.00169 -0.00123 -0.00137
O7 -0.00043 -0.00010 -0.00095
O8 -0.00104 -0.00059 -0.00118
O9 0.00275 0.00340 -0.01173
O10 0.00306 0.01038 -0.00961
O11 0.16528 0.09720 0.01964
O12 -0.00145 0.00009 -0.00041
O13 0.00045 0.00626 -0.00578
O14 -0.00008 -0.00035 -0.00206
O15 -0.00118 -0.00052 0.00015
O16 -0.00015 0.01610 0.00974
O17 0.00022 -0.00006 0.01021
O18 -0.00134 -0.00031 -0.00201
O19 0.00144 0.00075 -0.00347
O20 0.00035 -0.00135 0.00131
O21 0.00354 0.00132 -0.00021
O22 -0.00169 -0.00089 0.00256
O23 0.00606 -0.01143 -0.00280
O24 -0.00067 0.00009 -0.00128
O25 -0.00222 -0.00025 -0.00060
O26 0.00027 -0.00032 -0.00318
O27 -0.00384 -0.00070 -0.00068
O28 0.00030 -0.00239 0.00168
O29 0.00008 -0.00063 0.00160
O30 -0.00144 0.00220 -0.00144
O31 -0.00094 -0.00033 -0.00034
O32 -0.00004 0.00183 0.00006
O33 0.00143 -0.00163 -0.00223
O34 0.00125 -0.00312 0.00372
O35 0.00324 -0.00686 -0.00423
O36 -0.00002 0.00012 -0.00189
Cl1 -0.01645 -0.00704 -0.00343
Cl2 -0.00592 -0.00144 0.00240
Cl3 -0.00658 0.00382 0.00033
V1 0.00318 -0.00008 -0.00312
V2 -0.00070 0.00031 0.00048
V3 0.00460 0.01230 0.00526
V4 0.00260 0.00089 0.00042
V5 0.00426 0.00716 -0.00154
V6 -0.00422 0.00089 -0.00021
V7 -0.00221 -0.00422 0.00855
V8 -0.02773 -0.01951 -0.00362
V9 -0.00257 -0.00096 0.00057
Sn1 0.00362 -0.00384 0.00092
Sn2 -0.00971 -0.00749 -0.00884
Sn3 -0.02291 -0.03938 -0.03063
Sn4 -0.00148 0.00200 0.00822
Sn5 0.00439 -0.00066 -0.00195
Sn6 -0.00091 0.00411 -0.00125
Sn7 0.00053 -0.00061 0.00194
Sn8 0.00147 -0.00013 -0.00204
Sn9 -0.06171 -0.01299 0.00301
Sn10 0.00356 0.00247 0.00209
Sn11 -0.00213 0.00005 0.00258
Sn12 0.00194 0.00135 0.00008
Sn13 -0.00029 0.00054 0.00151
Sn14 0.00248 0.00067 0.00292
Sn15 -0.00690 -0.00515 0.00507

O11 moved by -0.00537 0.00000 0.01401
O1 0.00097 0.00115 -0.00532
O2 0.00030 0.00133 -0.00157
O3 -0.00763 -0.00132 0.00098
O4 -0.01952 -0.02421 0.00492
O5 -0.00002 0.00104 0.00043
O6 -0.00180 -0.00052 -0.00044
O7 -0.00089 0.00212 0.00178
O8 0.00082 0.00200 0.00279
O9 0.00996 -0.00142 0.02125
O10 0.00605 -0.00212 0.04150
O11 0.06410 -0.02170 -0.16278
O12 -0.00230 -0.00012 0.00162
O13 0.00431 -0.00204 -0.00910
O14 -0.00013 -0.00114 -0.00091
O15 -0.00598 0.00161 0.00208
O16 -0.02477 0.02681 0.00922
O17 0.00011 -0.00046 0.01710
O18 0.00160 -0.00080 -0.00025
O19 0.00056 -0.00135 0.00008
O20 0.00176 -0.00151 0.00337
O21 0.00177 -0.00010 -0.00222
O22 -0.00143 0.00301 0.00549
O23 0.00303 0.00043 -0.00832
O24 -0.00218 0.00024 0.00095
O25 -0.00248 -0.00021 -0.00395
O26 0.00024 -0.00033 -0.00326
O27 -0.00564 -0.00063 -0.00010
O28 0.00013 0.00053 0.00215
O29 0.00051 -0.00083 0.00010
O30 -0.00145 0.00062 -0.00036
O31 -0.00108 0.00001 0.00043
O32 0.00139 -0.00103 0.00430
O33 0.00003 0.00043 -0.00287
O34 0.00037 -0.00654 0.00540
O35 0.00118 -0.00288 -0.01003
O36 -0.00025 0.00060 -0.00053
Cl1 0.00650 -0.00058 -0.00439
Cl2 -0.00388 -0.00145 0.00140
Cl3 -0.00301 0.00251 -0.00054
V1 0.00498 0.00209 -0.00731
V2 -0.00202 -0.00099 -0.00170
V3 -0.00194 0.00354 0.01200
V4 0.00306 0.00193 -0.00121
V5 0.00337 0.00211 -0.00238
V6 -0.00545 0.00091 -0.00379
V7 -0.00678 0.00635 0.00470
V8 -0.00711 0.00088 0.03048
V9 -0.00347 -0.00041 -0.00158
Sn1 0.00475 -0.00525 -0.00171
Sn2 0.00506 -0.00234 -0.01298
Sn3 -0.00317 0.02598 0.03950
Sn4 -0.00450 -0.00421 0.00205
Sn5 0.00554 -0.00129 -0.00140
Sn6 -0.00217 0.00331 0.00499
Sn7 0.00804 -0.00125 -0.01574
Sn8 0.00507 0.00052 -0.00514
Sn9 -0.02969 0.00274 0.03029
Sn10 0.00294 0.00206 0.00010
Sn11 -0.00118 -0.00167 0.00476
Sn12 0.00290 -0.00088 -0.00427
Sn13 0.00084 0.00019 0.00299
Sn14 0.00230 0.00080 0.00099
Sn15 -0.00262 -0.00625 0.01595

O11 moved by 0.00537 0.00000 -0.01401
O1 -0.00319 -0.00278 0.00410
O2 0.00006 -0.00081 -0.00265
O3 0.00284 0.00157 -0.00177
O4 0.02101 0.02440 -0.00212
O5 0.00009 -0.00103 0.00179
O6 0.00213 0.00051 0.00021
O7 -0.00153 -0.00185 -0.00098
O8 -0.00228 -0.00203 -0.00375
O9 -0.00519 0.00004 -0.02190
O10 -0.01055 0.00132 -0.03663
O11 -0.06056 0.02223 0.15746
O12 0.00018 0.00012 -0.00243
O13 -0.00109 0.00213 0.00324
O14 -0.00062 0.00114 -0.00241
O15 0.00347 -0.00162 -0.00233
O16 0.02654 -0.02717 -0.00295
O17 0.00023 -0.00013 -0.01429
O18 -0.00196 -0.00067 -0.00059
O19 -0.00012 0.00134 -0.00248
O20 -0.00196 0.00038 -0.00173
O21 0.00275 0.00146 0.00096
O22 -0.00270 -0.00214 0.00019
O23 -0.00030 0.00026 0.00192
O24 0.00227 -0.00088 -0.00382
O25 0.00028 0.00179 0.00280
O26 0.00012 -0.00019 -0.00096
O27 0.00083 0.00039 -0.00071
O28 0.00109 -0.00047 0.00046
O29 -0.00018 0.00141 0.00263
O30 0.00106 0.00085 -0.00047
O31 -0.00133 -0.00026 0.00036
O32 -0.00159 0.00219 -0.00268
O33 0.00056 -0.00044 0.00143
O34 -0.00282 0.00654 -0.01061
O35 0.00148 0.00286 0.00463
O36 0.00033 0.00003 -0.00233
Cl1 0.00551 0.00059 -0.00042
Cl2 -0.00058 -0.00114 0.00013
Cl3 -0.00140 0.00006 0.00206
V1 -0.00054 -0.00208 0.00889
V2 0.00106 0.00099 0.00034
V3 -0.00343 -0.00347 -0.00462
V4 -0.00122 -0.00194 0.00195
V5 0.00374 0.00121 -0.00145
V6 0.00223 0.00087 0.00328
V7 0.00296 -0.00629 0.00228
V8 0.01377 -0.00270 -0.03567
V9 0.00023 -0.00137 0.00106
Sn1 -0.00077 0.00163 0.00345
Sn2 -0.00752 0.00011 0.01566
Sn3 0.00536 -0.02865 -0.05225
Sn4 0.00260 0.00461 -0.00099
Sn5 -0.00394 -0.00043 0.00509
Sn6 0.00026 -0.00116 -0.00333
Sn7 -0.00412 0.00008 0.01447
Sn8 -0.00421 -0.00052 0.00326
Sn9 0.02394 -0.00149 -0.01934
Sn10 0.00105 0.00157 0.00165
Sn11 0.00188 0.00172 -0.00527
Sn12 0.00106 0.00206 0.00296
Sn13 -0.00271 -0.00062 -0.00198
Sn14 -0.00069 0.00092 0.00271
Sn15 -0.00393 0.00495 -0.00548

O12 moved by 0.01256 -0.00819 0.00005
O1 -0.00086 -0.00125 -0.00084
O2 0.01944 -0.01018 0.00372
O3 -0.01066 -0.00322 0.01171
O4 -0.00078 0.00018 0.00132
O5 0.02623 0.00631 -0.02174
O6 0.00019 -0.00196 -0.00059
O7 0.00244 -0.00468 -0.00030
O8 0.00195 -0.00169 0.00247
O9 0.00304 -0.00141 -0.00082
O10 -0.00253 0.00049 0.00352
O11 0.00158 0.00009 -0.00413
O12 -0.13915 0.14143 0.08667
O13 0.00139 0.00067 -0.00313
O14 0.00108 -0.00068 -0.00101
O15 -0.00117 -0.00230 0.00087
O16 0.00048 -0.00027 0.00300
O17 0.00336 -0.00347 -0.00065
O18 -0.00090 -0.00284 0.00668
O19 0.00670 0.00090 0.00541
O20 0.01922 -0.01512 -0.00614
O21 0.00111 0.00229 -0.00102
O22 -0.00133 -0.00252 0.00192
O23 0.00137 -0.00024 -0.00435
O24 -0.00179 -0.01344 0.00054
O25 -0.00143 0.00050 -0.00261
O26 0.00352 0.00770 0.00137
O27 -0.01236 -0.00997 -0.01580
O28 -0.00134 0.00007 -0.00074
O29 -0.00002 0.00211 0.00140
O30 -0.00882 -0.00022 -0.00902
O31 -0.00125 0.00125 0.00155
O32 0.00637 0.01134 -0.00028
O33 0.00082 0.00005 -0.00253
O34 0.00065 -0.00136 -0.02321
O35 0.00162 0.00025 -0.00705
O36 -0.00359 -0.01174 0.00121
Cl1 0.00642 -0.00004 -0.00246
Cl2 -0.00138 -0.00134 0.00028
Cl3 -0.00172 0.00130 0.00017
V1 0.02099 -0.01435 0.01237
V2 -0.01251 -0.00009 -0.00498
V3 -0.00247 -0.00009 0.00519
V4 0.00063 0.00742 -0.00002
V5 0.00464 0.00564 0.00316
V6 -0.01220 0.00884 -0.00389
V7 0.00184 -0.00665 -0.00096
V8 0.00564 -0.00600 0.00062
V9 -0.00576 -0.00515 -0.00185
Sn1 0.05843 -0.07460 -0.04336
Sn2 -0.00202 -0.00047 0.00335
Sn3 0.00148 0.00100 -0.00422
Sn4 -0.00378 0.00330 0.00149
Sn5 0.00054 0.00071 -0.00721
Sn6 -0.00094 0.00090 0.00159
Sn7 0.00797 -0.00283 -0.00549
Sn8 -0.00060 0.00011 -0.00135
Sn9 -0.00361 0.00053 0.00576
Sn10 0.01843 -0.01833 -0.00282
Sn11 -0.00110 -0.00020 0.00819
Sn12 0.00119 0.01211 0.00061
Sn13 0.00150 0.00231 0.00282
Sn14 0.00673 -0.00068 -0.00115
Sn15 -0.00293 -0.00044 0.00679

O12 moved by -0.01256 0.00819 -0.00005
O1 -0.00135 -0.00033 -0.00026
O2 -0.01856 0.01047 -0.00779
O3 0.00586 0.00349 -0.01250
O4 0.00203 -0.00025 0.00128
O5 -0.02576 -0.00604 0.02345
O6 0.00016 0.00195 0.00037
O7 -0.00481 0.00493 0.00104
O8 -0.00341 0.00170 -0.00343
O9 0.00147 0.00005 -0.00041
O10 -0.00160 -0.00131 0.00208
O11 0.00113 -0.00062 -0.00222
O12 0.13395 -0.13360 -0.08388
O13 0.00189 -0.00067 -0.00260
O14 -0.00185 0.00065 -0.00231
O15 -0.00133 0.00230 -0.00114
O16 0.00099 0.00027 0.00316
O17 -0.00308 0.00294 0.00338
O18 0.00065 0.00129 -0.00740
O19 -0.00635 -0.00095 -0.00789
O20 -0.01995 0.01440 0.00802
O21 0.00338 -0.00093 -0.00021
O22 -0.00279 0.00336 0.00370
O23 0.00135 0.00077 -0.00199
O24 0.00181 0.01260 -0.00339
O25 -0.00077 0.00107 0.00150
O26 -0.00329 -0.00819 -0.00563
O27 0.00781 0.00966 0.01494
O28 0.00259 -0.00001 0.00334
O29 0.00033 -0.00153 0.00134
O30 0.00838 0.00176 0.00820
O31 -0.00118 -0.00153 -0.00074
O32 -0.00664 -0.01030 0.00186
O33 -0.00026 -0.00004 0.00110
O34 -0.00312 0.00149 0.01809
O35 0.00098 -0.00025 0.00166
O36 0.00375 0.01236 -0.00412
Cl1 0.00553 0.00004 -0.00234
Cl2 -0.00304 -0.00125 0.00123
Cl3 -0.00270 0.00129 0.00134
V1 -0.01683 0.01393 -0.00999
V2 0.01155 0.00004 0.00364
V3 -0.00288 0.00009 0.00214
V4 0.00121 -0.00736 0.00079
V5 0.00243 -0.00231 -0.00698
V6 0.00904 -0.00701 0.00351
V7 -0.00570 0.00661 0.00773
V8 0.00146 0.00266 -0.00442
V9 0.00255 0.00340 0.00137
Sn1 -0.05103 0.06401 0.04046
Sn2 0.00019 -0.00171 -0.00179
Sn3 0.00172 -0.00100 -0.00686
Sn4 0.00184 -0.00280 -0.00051
Sn5 0.00108 -0.00244 0.01084
Sn6 -0.00088 0.00128 -0.00006
Sn7 -0.00404 0.00165 0.00421
Sn8 0.00146 -0.00010 -0.00050
Sn9 -0.00302 0.00065 0.00470
Sn10 -0.01465 0.02134 0.00485
Sn11 0.00186 0.00019 -0.00876
Sn12 0.00263 -0.01102 -0.00189
Sn13 -0.00339 -0.00278 -0.00188
Sn14 -0.00515 0.00240 0.00494
Sn15 -0.00370 -0.00074 0.00367

O12 moved by -0.00537 0.00000 0.01401
O1 -0.00054 -0.00224 0.00480
O2 -0.00552 0.00517 -0.01142
O3 0.00914 -0.02713 0.02496
O4 0.00444 -0.00023 0.00545
O5 -0.04733 0.00000 0.02954
O6 0.00005 0.00000 0.00045
O7 -0.00194 0.00344 -0.00226
O8 -0.00427 0.00000 -0.00603
O9 0.00761 -0.00145 0.00283
O10 -0.00367 -0.00503 0.00396
O11 0.00186 -0.00134 -0.00045
O12 0.15278 0.00000 -0.23901
O13 0.00174 0.00000 0.00201
O14 -0.00212 0.00000 -0.00384
O15 -0.00047 0.00000 -0.00264
O16 0.00189 0.00000 0.00425
O17 -0.00265 0.00361 0.00348
O18 0.01091 -0.01366 0.01714
O19 0.00558 0.00000 -0.00389
O20 -0.01692 0.01641 -0.00052
O21 0.00761 0.00145 0.00283
O22 -0.00367 0.00503 0.00396
O23 0.00186 0.00134 -0.00045
O24 0.00344 0.00217 -0.00857
O25 -0.00054 0.00224 0.00480
O26 -0.00552 -0.00517 -0.01142
O27 0.00914 0.02713 0.02496
O28 0.00444 0.00023 0.00545
O29 -0.00265 -0.00361 0.00348
O30 0.01091 0.01366 0.01714
O31 -0.00194 -0.00344 -0.00226
O32 -0.01692 -0.01641 -0.00052
O33 0.00075 0.00000 0.00321
O34 -0.00644 0.00000 0.03644
O35 0.00158 0.00000 0.00553
O36 0.00344 -0.00217 -0.00857
Cl1 0.00487 0.00000 -0.00153
Cl2 -0.00406 -0.00129 0.00209
Cl3 -0.00406 0.00129 0.00209
V1 -0.01871 0.00000 0.01061
V2 0.01414 0.00000 0.01217
V3 -0.00412 0.00000 -0.00152
V4 0.00251 0.00000 0.00159
V5 0.00227 -0.00651 -0.01132
V6 0.00452 -0.00277 0.00869
V7 -0.01599 0.00000 -0.00556
V8 0.00227 0.00651 -0.01132
V9 0.00452 0.00277 0.00869
Sn1 -0.03277 0.02542 0.04791
Sn2 -0.00243 -0.00193 -0.00427
Sn3 0.00098 0.00000 -0.00941
Sn4 -0.00595 0.00706 -0.00402
Sn5 -0.01056 -0.00101 0.00491
Sn6 -0.00243 0.00193 -0.00427
Sn7 0.00128 0.01324 0.00807
Sn8 0.00115 0.00000 0.00036
Sn9 -0.00392 0.00196 -0.00038
Sn10 -0.03277 -0.02542 0.04791
Sn11 0.00235 0.00000 -0.01486
Sn12 0.00128 -0.01324 0.00807
Sn13 -0.00595 -0.00706 -0.00402
Sn14 -0.01056 0.00101 0.00491
Sn15 -0.00392 -0.00196 -0.00038

O12 moved by 0.00537 0.00000 -0.01401
O1 -0.00166 0.00065 -0.00583
O2 0.00555 -0.00446 0.00708
O3 -0.01344 0.02663 -0.02531
O4 -0.00310 0.00015 -0.00276
O5 0.04837 0.00000 -0.02782
O6 0.00034 0.00000 -0.00060
O7 -0.00047 -0.00317 0.00305
O8 0.00279 0.00000 0.00499
O9 -0.00308 0.00005 -0.00401
O10 -0.00049 0.00408 0.00162
O11 0.00085 0.00078 -0.00585
O12 -0.15588 0.00000 0.23514
O13 0.00152 0.00000 -0.00765
O14 0.00131 0.00000 0.00045
O15 -0.00203 0.00000 0.00227
O16 -0.00041 0.00000 0.00193
O17 0.00289 -0.00415 -0.00068
O18 -0.01131 0.01232 -0.01795
O19 -0.00504 0.00000 0.00163
O20 0.01622 -0.01701 0.00199
O21 -0.00308 -0.00005 -0.00401
O22 -0.00049 -0.00408 0.00162
O23 0.00085 -0.00078 -0.00585
O24 -0.00330 -0.00253 0.00559
O25 -0.00166 -0.00065 -0.00583
O26 0.00555 0.00446 0.00708
O27 -0.01344 -0.02663 -0.02531
O28 -0.00310 -0.00015 -0.00276
O29 0.00289 0.00415 -0.00068
O30 -0.01131 -0.01232 -0.01795
O31 -0.00047 0.00317 0.00305
O32 0.01622 0.01701 0.00199
O33 -0.00017 0.00000 -0.00458
O34 0.00378 0.00000 -0.04036
O35 0.00105 0.00000 -0.01075
O36 -0.00330 0.00253 0.00559
Cl1 0.00706 0.00000 -0.00326
Cl2 -0.00040 -0.00130 -0.00055
Cl3 -0.00040 0.00130 -0.00055
V1 0.01929 0.00000 -0.00417
V2 -0.01491 0.00000 -0.01361
V3 -0.00128 0.00000 0.00877
V4 -0.00054 0.00000 -0.00093
V5 0.00478 0.00960 0.00730
V6 -0.00759 0.00450 -0.00903
V7 0.01217 0.00000 0.01217
V8 0.00478 -0.00960 0.00730
V9 -0.00759 -0.00450 -0.00903
Sn1 0.03922 -0.03358 -0.04793
Sn2 0.00059 -0.00025 0.00572
Sn3 0.00220 0.00000 -0.00174
Sn4 0.00401 -0.00653 0.00486
Sn5 0.01200 -0.00078 -0.00096
Sn6 0.00059 0.00025 0.00572
Sn7 0.00252 -0.01419 -0.00902
Sn8 -0.00025 0.00000 -0.00214
Sn9 -0.00270 -0.00073 0.01074
Sn10 0.03922 0.03358 -0.04793
Sn11 -0.00155 0.00000 0.01418
Sn12 0.00252 0.01419 -0.00902
Sn13 0.00401 0.00653 0.00486
Sn14 0.01200 0.00078 -0.00096
Sn15 -0.00270 0.00073 0.01074

O13 moved by 0.01256 -0.00819 0.00005
O1 -0.00137 -0.01237 -0.00104
O2 0.00066 -0.00006 -0.00290
O3 -0.00260 0.00005 -0.00056
O4 0.00113 -0.00132 0.00193
O5 0.00009 0.00028 0.00195
O6 0.00073 -0.00205 0.00035
O7 -0.00087 -0.00216 -0.00186
O8 -0.00076 -0.00023 -0.00073
O9 0.02477 -0.02080 -0.02009
O10 -0.00089 -0.00122 0.00371
O11 0.00921 -0.00434 0.00342
O12 -0.00130 0.00068 -0.00040
O13 -0.07350 0.13974 -0.01307
O14 0.00021 0.00025 -0.00248
O15 -0.00148 -0.00014 0.00020
O16 -0.00368 0.00806 0.01100
O17 0.00212 -0.00074 0.00040
O18 -0.00333 -0.00056 -0.00277
O19 0.00206 -0.00126 -0.00468
O20 -0.00063 -0.00033 0.00011
O21 0.00035 0.00902 -0.00350
O22 -0.00167 0.00085 0.00271
O23 0.00084 0.00390 -0.00219
O24 0.00042 -0.00122 -0.00106
O25 -0.00424 -0.01451 0.00084
O26 0.00034 -0.00001 -0.00281
O27 -0.00283 0.00003 -0.00070
O28 -0.00018 0.00018 0.00058
O29 0.00014 0.00053 0.00145
O30 -0.00022 -0.00213 0.00987
O31 -0.00189 -0.00026 0.00059
O32 -0.00043 0.00039 0.00040
O33 0.00337 -0.00284 0.00077
O34 -0.00067 0.00014 -0.00348
O35 0.00193 -0.00041 -0.00350
O36 -0.00009 0.00008 -0.00176
Cl1 0.00694 0.00010 -0.00221
Cl2 -0.00164 0.00059 -0.00108
Cl3 0.00899 -0.00212 -0.00773
V1 0.00243 -0.00004 0.00199
V2 -0.00133 0.00151 -0.00052
V3 -0.00268 0.00713 0.00455
V4 0.00033 0.00004 0.00046
V5 0.00363 0.00075 -0.00188
V6 -0.00208 0.00164 0.00229
V7 0.01522 -0.01360 -0.00251
V8 -0.00162 0.00049 -0.00315
V9 -0.00141 -0.00191 0.00067
Sn1 -0.00051 -0.00117 -0.00105
Sn2 -0.01122 0.00085 -0.00029
Sn3 -0.00186 -0.00276 -0.00951
Sn4 0.00176 0.00751 0.00517
Sn5 0.00105 -0.00088 0.00235
Sn6 -0.00176 -0.00014 0.00072
Sn7 0.00217 -0.00036 -0.00064
Sn8 0.00156 -0.00025 -0.00073
Sn9 0.02651 -0.06660 0.04906
Sn10 0.00311 0.00113 0.00194
Sn11 -0.00558 -0.00124 -0.00205
Sn12 0.00222 0.00037 -0.00015
Sn13 0.00359 0.00184 -0.00564
Sn14 0.00114 0.00121 0.00310
Sn15 0.00528 -0.02930 -0.00388

O13 moved by -0.01256 0.00819 -0.00005
O1 -0.00078 0.01096 -0.00005
O2 -0.00029 0.00057 -0.00134
O3 -0.00217 0.00019 -0.00026
O4 0.00013 0.00123 0.00068
O5 -0.00002 -0.00027 0.00026
O6 -0.00036 0.00205 -0.00056
O7 -0.00154 0.00243 0.00268
O8 -0.00071 0.00023 -0.00024
O9 -0.02080 0.01994 0.01946
O10 -0.00324 0.00038 0.00187
O11 -0.00672 0.00391 -0.00992
O12 -0.00080 -0.00067 -0.00044
O13 0.07727 -0.14374 0.01001
O14 -0.00094 -0.00025 -0.00086
O15 -0.00103 0.00013 -0.00045
O16 0.00528 -0.00811 -0.00474
O17 -0.00179 0.00013 0.00235
O18 0.00296 -0.00100 0.00188
O19 -0.00151 0.00130 0.00217
O20 0.00041 -0.00079 0.00150
O21 0.00435 -0.00750 0.00215
O22 -0.00247 -0.00003 0.00292
O23 0.00190 -0.00340 -0.00414
O24 -0.00033 0.00057 -0.00181
O25 0.00199 0.01590 -0.00195
O26 0.00003 -0.00049 -0.00144
O27 -0.00195 -0.00026 -0.00012
O28 0.00140 -0.00010 0.00201
O29 0.00021 0.00007 0.00126
O30 -0.00018 0.00358 -0.01059
O31 -0.00053 0.00003 0.00018
O32 0.00021 0.00074 0.00120
O33 -0.00275 0.00285 -0.00217
O34 -0.00174 -0.00013 -0.00188
O35 0.00063 0.00043 -0.00187
O36 0.00019 0.00056 -0.00111
Cl1 0.00501 -0.00011 -0.00259
Cl2 -0.00278 -0.00317 0.00259
Cl3 -0.01321 0.00462 0.00903
V1 0.00199 0.00004 -0.00029
V2 0.00035 -0.00153 -0.00083
V3 -0.00264 -0.00714 0.00283
V4 0.00148 -0.00003 0.00028
V5 0.00349 0.00258 -0.00192
V6 -0.00115 0.00019 -0.00280
V7 -0.01896 0.01350 0.00971
V8 0.00865 -0.00388 -0.00062
V9 -0.00181 0.00008 -0.00115
Sn1 0.00449 -0.00246 0.00282
Sn2 0.00944 -0.00300 0.00181
Sn3 0.00496 0.00284 -0.00152
Sn4 -0.00366 -0.00705 -0.00425
Sn5 0.00052 -0.00084 0.00138
Sn6 -0.00013 0.00233 0.00081
Sn7 0.00177 -0.00079 -0.00061
Sn8 -0.00070 0.00024 -0.00112
Sn9 -0.03312 0.07135 -0.04182
Sn10 0.00087 0.00249 -0.00016
Sn11 0.00628 0.00120 0.00143
Sn12 0.00173 0.00078 -0.00112
Sn13 -0.00539 -0.00234 0.00659
Sn14 0.00044 0.00051 0.00064
Sn15 -0.01224 0.02815 0.01426

O13 moved by -0.00537 0.00000 0.01401
O1 -0.00002 -0.00191 -0.00895
O2 -0.00098 0.00126 0.00114
O3 -0.00272 -0.00051 0.00178
O4 -0.00011 -0.00264 0.00175
O5 0.00155 0.00000 -0.00033
O6 -0.00035 0.00000 -0.00221
O7 -0.00165 0.00349 0.00236
O8 0.00084 0.00000 0.00266
O9 -0.02387 0.02400 0.00567
O10 -0.00154 -0.00193 0.00765
O11 0.00615 -0.00331 -0.00855
O12 -0.00125 0.00000 0.00433
O13 0.02423 0.00000 -0.24209
O14 -0.00340 0.00000 0.00448
O15 -0.00117 0.00000 0.00565
O16 0.02605 0.00000 0.04663
O17 -0.00141 -0.00035 -0.00034
O18 0.00651 0.01187 0.01014
O19 -0.02128 0.00000 0.02580
O20 0.00186 -0.00044 0.00506
O21 -0.02387 -0.02400 0.00567
O22 -0.00154 0.00193 0.00765
O23 0.00615 0.00331 -0.00855
O24 -0.00037 -0.00181 0.00192
O25 -0.00002 0.00191 -0.00895
O26 -0.00098 -0.00126 0.00114
O27 -0.00272 0.00051 0.00178
O28 -0.00011 0.00264 0.00175
O29 -0.00141 0.00035 -0.00034
O30 0.00651 -0.01187 0.01014
O31 -0.00165 -0.00349 0.00236
O32 0.00186 0.00044 0.00506
O33 -0.00069 0.00000 -0.00451
O34 -0.00287 0.00000 0.00450
O35 0.00108 0.00000 -0.00570
O36 -0.00037 0.00181 0.00192
Cl1 0.00669 0.00000 -0.00286
Cl2 -0.01485 -0.00563 0.00834
Cl3 -0.01485 0.00563 0.00834
V1 0.00310 0.00000 -0.00992
V2 0.00039 0.00000 -0.00339
V3 -0.00287 0.00000 0.00688
V4 0.00146 0.00000 -0.00036
V5 0.00876 -0.00203 -0.00459
V6 0.00124 -0.00532 -0.00626
V7 0.00741 0.00000 0.01391
V8 0.00876 0.00203 -0.00459
V9 0.00124 0.00532 -0.00626
Sn1 -0.00285 -0.00187 -0.00471
Sn2 0.00705 -0.00107 0.01169
Sn3 -0.01508 0.00000 -0.00624
Sn4 -0.00323 -0.01151 0.00716
Sn5 0.00109 -0.00007 -0.00295
Sn6 0.00705 0.00107 0.01169
Sn7 0.00161 0.00105 -0.00869
Sn8 0.00470 0.00000 -0.01193
Sn9 0.00423 -0.02917 0.06410
Sn10 -0.00285 0.00187 -0.00471
Sn11 0.00165 0.00000 0.00726
Sn12 0.00161 -0.00105 -0.00869
Sn13 -0.00323 0.01151 0.00716
Sn14 0.00109 0.00007 -0.00295
Sn15 0.00423 0.02917 0.06410

O13 moved by 0.00537 0.00000 -0.01401
O1 -0.00214 0.00010 0.00767
O2 0.00132 -0.00072 -0.00529
O3 -0.00203 0.00074 -0.00254
O4 0.00137 0.00255 0.00090
O5 -0.00143 0.00000 0.00250
O6 0.00067 0.00000 0.00190
O7 -0.00077 -0.00316 -0.00157
O8 -0.00230 0.00000 -0.00356
O9 0.02779 -0.02478 -0.00702
O10 -0.00261 0.00111 -0.00196
O11 -0.00327 0.00269 0.00225
O12 -0.00084 0.00000 -0.00508
O13 -0.01642 0.00000 0.23364
O14 0.00258 0.00000 -0.00768
O15 -0.00133 0.00000 -0.00586
O16 -0.02509 0.00000 -0.04115
O17 0.00172 -0.00025 0.00302
O18 -0.00666 -0.01292 -0.01070
O19 0.02095 0.00000 -0.02722
O20 -0.00204 -0.00068 -0.00336
O21 0.02779 0.02478 -0.00702
O22 -0.00261 -0.00111 -0.00196
O23 -0.00327 -0.00269 0.00225
O24 0.00046 0.00113 -0.00473
O25 -0.00214 -0.00010 0.00767
O26 0.00132 0.00072 -0.00529
O27 -0.00203 -0.00074 -0.00254
O28 0.00137 -0.00255 0.00090
O29 0.00172 0.00025 0.00302
O30 -0.00666 0.01292 -0.01070
O31 -0.00077 0.00316 -0.00157
O32 -0.00204 0.00068 -0.00336
O33 0.00127 0.00000 0.00298
O34 0.00044 0.00000 -0.00970
O35 0.00154 0.00000 0.00029
O36 0.00046 -0.00113 -0.00473
Cl1 0.00526 0.00000 -0.00193
Cl2 0.01052 0.00313 -0.00689
Cl3 0.01052 -0.00313 -0.00689
V1 0.00132 0.00000 0.01137
V2 -0.00133 0.00000 0.00199
V3 -0.00255 0.00000 0.00037
V4 0.00039 0.00000 0.00113
V5 -0.00166 0.00534 0.00070
V6 -0.00437 0.00691 0.00563
V7 -0.01196 0.00000 -0.00234
V8 -0.00166 -0.00534 0.00070
V9 -0.00437 -0.00691 0.00563
Sn1 0.00669 -0.00176 0.00636
Sn2 -0.00879 -0.00110 -0.00991
Sn3 0.01821 0.00000 -0.00503
Sn4 0.00134 0.01174 -0.00589
Sn5 0.00048 -0.00165 0.00658
Sn6 -0.00879 0.00110 -0.00991
Sn7 0.00234 -0.00219 0.00730
Sn8 -0.00386 0.00000 0.00998
Sn9 -0.01204 0.03340 -0.05496
Sn10 0.00669 0.00176 0.00636
Sn11 -0.00086 0.00000 -0.00774
Sn12 0.00234 0.00219 0.00730
Sn13 0.00134 -0.01174 -0.00589
Sn14 0.00048 0.00165 0.00658
Sn15 -0.01204 -0.03340 -0.05496

O14 moved by 0.01256 -0.00819 0.00005
O1 -0.00074 -0.00002 0.00023
O2 -0.00271 -0.00615 -0.00246
O3 0.00091 -0.00164 -0.00004
O4 0.00104 -0.00035 0.00140
O5 -0.00048 -0.00211 0.00032
O6 0.01297 0.00192 0.01045
O7 -0.00177 0.00185 0.00193
O8 0.00149 -0.00120 0.00054
O9 0.00033 0.00126 -0.00172
O10 -0.00124 -0.00199 0.00328
O11 0.00077 -0.00016 -0.00251
O12 0.00042 -0.00066 -0.00140
O13 0.00222 0.00025 -0.00532
O14 -0.14438 0.09277 0.00097
O15 0.00552 0.00091 -0.00952
O16 0.00044 0.00031 0.00245
O17 -0.00212 -0.01104 0.01739
O18 0.00113 0.00183 0.00016
O19 0.01613 0.00637 -0.02050
O20 0.00606 0.00630 0.00287
O21 0.00092 0.00004 -0.00271
O22 -0.00145 0.00171 0.00234
O23 0.00134 0.00034 -0.00362
O24 0.01421 -0.01139 -0.00131
O25 -0.00070 -0.00006 -0.00001
O26 -0.00475 -0.00675 0.00133
O27 -0.00151 0.00157 -0.00032
O28 0.00072 -0.00003 0.00174
O29 -0.01187 0.00222 -0.00815
O30 0.00322 -0.00184 0.00104
O31 0.00780 -0.01878 -0.01016
O32 0.02110 -0.00752 0.01069
O33 0.00187 -0.00143 -0.00109
O34 -0.00159 0.00057 0.00011
O35 0.00129 -0.00008 -0.00215
O36 0.00534 0.00951 -0.00322
Cl1 0.00596 0.00006 -0.00225
Cl2 -0.00254 -0.00127 -0.00016
Cl3 -0.00195 0.00144 0.00105
V1 -0.00530 -0.00511 -0.00369
V2 0.00118 0.00733 -0.00305
V3 -0.00286 0.00027 0.00342
V4 0.03015 -0.02043 0.00994
V5 0.00389 0.00087 -0.00251
V6 0.02024 -0.01720 -0.00470
V7 -0.00751 -0.00070 0.01310
V8 0.00318 -0.00102 -0.00279
V9 0.02983 -0.02602 -0.00811
Sn1 -0.00033 0.00908 -0.00185
Sn2 0.00141 -0.00157 -0.00326
Sn3 0.00099 0.00001 -0.00444
Sn4 -0.00391 -0.00428 0.00005
Sn5 0.00009 0.00031 0.00307
Sn6 0.00057 0.00081 0.00300
Sn7 -0.00938 0.00879 0.00114
Sn8 0.01552 -0.00870 0.00245
Sn9 -0.00348 -0.00025 0.00598
Sn10 0.00658 -0.00096 0.00095
Sn11 0.00055 0.00028 -0.00005
Sn12 -0.00395 -0.00506 0.00042
Sn13 -0.00861 0.00413 0.00458
Sn14 0.00138 0.00273 -0.00121
Sn15 -0.00362 -0.00008 0.00593

O14 moved by -0.01256 0.00819 -0.00005
O1 -0.00146 -0.00155 -0.00136
O2 0.00314 0.00672 -0.00177
O3 -0.00559 0.00189 -0.00073
O4 0.00022 0.00027 0.00121
O5 0.00054 0.00209 0.00185
O6 -0.01276 -0.00205 -0.01079
O7 -0.00078 -0.00180 -0.00100
O8 -0.00295 0.00114 -0.00148
O9 0.00412 -0.00262 0.00046
O10 -0.00290 0.00114 0.00239
O11 0.00194 -0.00037 -0.00384
O12 -0.00252 0.00067 0.00056
O13 0.00105 -0.00025 -0.00046
O14 0.14299 -0.08786 0.00055
O15 -0.00812 -0.00097 0.00942
O16 0.00110 -0.00031 0.00364
O17 0.00263 0.01047 -0.01480
O18 -0.00151 -0.00330 -0.00100
O19 -0.01562 -0.00623 0.01792
O20 -0.00638 -0.00740 -0.00129
O21 0.00353 0.00134 0.00143
O22 -0.00270 -0.00088 0.00329
O23 0.00137 0.00019 -0.00273
O24 -0.01428 0.01081 -0.00174
O25 -0.00151 0.00164 -0.00112
O26 0.00502 0.00622 -0.00547
O27 -0.00326 -0.00180 -0.00047
O28 0.00054 0.00011 0.00087
O29 0.01209 -0.00146 0.01089
O30 -0.00358 0.00333 -0.00189
O31 -0.01004 0.01798 0.01079
O32 -0.02073 0.00839 -0.00880
O33 -0.00136 0.00141 -0.00038
O34 -0.00083 -0.00054 -0.00536
O35 0.00130 0.00008 -0.00323
O36 -0.00531 -0.00904 0.00045
Cl1 0.00599 -0.00006 -0.00254
Cl2 -0.00189 -0.00133 0.00164
Cl3 -0.00248 0.00116 0.00044
V1 0.00966 0.00491 0.00529
V2 -0.00202 -0.00715 0.00168
V3 -0.00249 -0.00027 0.00394
V4 -0.03060 0.02040 -0.01147
V5 0.00322 0.00245 -0.00134
V6 -0.02332 0.01883 0.00411
V7 0.00379 0.00067 -0.00624
V8 0.00392 -0.00231 -0.00106
V9 -0.03036 0.02043 0.00536
Sn1 0.00422 -0.01276 0.00364
Sn2 -0.00322 -0.00061 0.00486
Sn3 0.00217 0.00000 -0.00668
Sn4 0.00208 0.00476 0.00090
Sn5 0.00146 -0.00200 0.00062
Sn6 -0.00236 0.00138 -0.00141
Sn7 0.01327 -0.00987 -0.00252
Sn8 -0.01474 0.00856 -0.00428
Sn9 -0.00315 0.00147 0.00452
Sn10 -0.00264 0.00461 0.00087
Sn11 0.00024 -0.00028 -0.00052
Sn12 0.00794 0.00627 -0.00173
Sn13 0.00671 -0.00459 -0.00349
Sn14 0.00019 -0.00101 0.00487
Sn15 -0.00300 -0.00114 0.00457

O14 moved by -0.00537 0.00000 0.01401
O1 -0.00162 -0.00070 0.00160
O2 0.00355 -0.00112 -0.00703
O3 -0.00353 0.00136 -0.00220
O4 0.00101 0.00077 0.00080
O5 0.00025 0.00000 0.00432
O6 0.00409 0.00000 0.00741
O7 -0.00404 -0.01172 0.00577
O8 -0.00373 0.00000 -0.00406
O9 0.00762 -0.00277 0.00445
O10 -0.00293 0.00110 0.00160
O11 0.00137 0.00060 -0.00254
O12 -0.00095 0.00000 -0.00186
O13 0.00046 0.00000 0.00389
O14 0.06146 0.00000 -0.17982
O15 -0.01374 0.00000 0.00211
O16 -0.00491 0.00000 0.01118
O17 0.00812 -0.01893 0.02880
O18 -0.00089 -0.00119 0.00130
O19 -0.02615 0.00000 0.02376
O20 -0.00419 0.00204 -0.00580
O21 0.00762 0.00277 0.00445
O22 -0.00293 -0.00110 0.00160
O23 0.00137 -0.00060 -0.00254
O24 -0.00060 0.00062 -0.00753
O25 -0.00162 0.00070 0.00160
O26 0.00355 0.00112 -0.00703
O27 -0.00353 -0.00136 -0.00220
O28 0.00101 -0.00077 0.00080
O29 0.00812 0.01893 0.02880
O30 -0.00089 0.00119 0.00130
O31 -0.00404 0.01172 0.00577
O32 -0.00419 -0.00204 -0.00580
O33 0.00519 0.00000 0.00398
O34 -0.00010 0.00000 -0.00785
O35 0.00311 0.00000 -0.00426
O36 -0.00060 -0.00062 -0.00753
Cl1 0.00570 0.00000 -0.00264
Cl2 -0.00137 -0.00045 0.00341
Cl3 -0.00137 0.00045 0.00341
V1 0.00391 0.00000 0.00783
V2 -0.00228 0.00000 0.00366
V3 -0.00338 0.00000 0.00187
V4 -0.00541 0.00000 0.01897
V5 0.00233 0.00264 0.00049
V6 -0.01591 0.00122 0.02574
V7 0.00407 0.00000 -0.01554
V8 0.00233 -0.00264 0.00049
V9 -0.01591 -0.00122 0.02574
Sn1 -0.00041 0.00162 0.00362
Sn2 -0.00375 -0.00119 -0.01071
Sn3 0.00535 0.00000 -0.00509
Sn4 -0.00105 -0.00057 -0.00857
Sn5 0.00107 -0.00189 0.00743
Sn6 -0.00375 0.00119 -0.01071
Sn7 0.00644 -0.00677 0.00591
Sn8 -0.00596 0.00000 0.04115
Sn9 -0.00279 -0.00163 0.00039
Sn10 -0.00041 -0.00162 0.00362
Sn11 -0.00382 0.00000 -0.00285
Sn12 0.00644 0.00677 0.00591
Sn13 -0.00105 0.00057 -0.00857
Sn14 0.00107 0.00189 0.00743
Sn15 -0.00279 0.00163 0.00039

O14 moved by 0.00537 0.00000 -0.01401
O1 -0.00059 -0.00086 -0.00271
O2 -0.00318 0.00153 0.00278
O3 -0.00129 -0.00113 0.00134
O4 0.00024 -0.00083 0.00179
O5 -0.00019 0.00000 -0.00204
O6 -0.00356 0.00000 -0.00744
O7 0.00153 0.01204 -0.00494
O8 0.00226 0.00000 0.00306
O9 -0.00306 0.00142 -0.00564
O10 -0.00122 -0.00192 0.00397
O11 0.00136 -0.00112 -0.00385
O12 -0.00116 0.00000 0.00103
O13 0.00281 0.00000 -0.00964
O14 -0.06316 0.00000 0.17189
O15 0.01093 0.00000 -0.00220
O16 0.00638 0.00000 -0.00501
O17 -0.00800 0.01861 -0.02613
O18 0.00052 -0.00026 -0.00209
O19 0.02713 0.00000 -0.02636
O20 0.00386 -0.00323 0.00736
O21 -0.00306 -0.00142 -0.00564
O22 -0.00122 0.00192 0.00397
O23 0.00136 0.00112 -0.00385
O24 0.00075 -0.00131 0.00462
O25 -0.00059 0.00086 -0.00271
O26 -0.00318 -0.00153 0.00278
O27 -0.00129 0.00113 0.00134
O28 0.00024 0.00083 0.00179
O29 -0.00800 -0.01861 -0.02613
O30 0.00052 0.00026 -0.00209
O31 0.00153 -0.01204 -0.00494
O32 0.00386 0.00323 0.00736
O33 -0.00453 0.00000 -0.00534
O34 -0.00231 0.00000 0.00245
O35 -0.00048 0.00000 -0.00121
O36 0.00075 0.00131 0.00462
Cl1 0.00625 0.00000 -0.00217
Cl2 -0.00304 -0.00214 -0.00191
Cl3 -0.00304 0.00214 -0.00191
V1 0.00061 0.00000 -0.00607
V2 0.00134 0.00000 -0.00510
V3 -0.00198 0.00000 0.00547
V4 0.00666 0.00000 -0.01844
V5 0.00478 0.00072 -0.00423
V6 0.01409 0.00212 -0.02688
V7 -0.00781 0.00000 0.02230
V8 0.00478 -0.00072 -0.00423
V9 0.01409 -0.00212 -0.02688
Sn1 0.00437 -0.00517 -0.00199
Sn2 0.00186 -0.00100 0.01221
Sn3 -0.00215 0.00000 -0.00595
Sn4 -0.00085 0.00094 0.00943
Sn5 0.00052 0.00026 -0.00356
Sn6 0.00186 0.00100 0.01221
Sn7 -0.00244 0.00551 -0.00703
Sn8 0.00571 0.00000 -0.03671
Sn9 -0.00383 0.00282 0.01008
Sn10 0.00437 0.00517 -0.00199
Sn11 0.00450 0.00000 0.00226
Sn12 -0.00244 -0.00551 -0.00703
Sn13 -0.00085 -0.00094 0.00943
Sn14 0.00052 -0.00026 -0.00356
Sn15 -0.00383 -0.00282 0.01008

O15 moved by 0.01256 -0.00819 0.00005
O1 -0.00159 -0.00067 -0.00171
O2 0.00078 0.00139 -0.00236
O3 -0.00688 -0.01318 -0.00130
O4 -0.00170 -0.00043 0.00031
O5 0.00233 -0.00050 0.00465
O6 -0.00030 0.00143 0.00105
O7 -0.00212 0.00418 0.00333
O8 0.04532 0.00665 0.02625
O9 0.00469 -0.00044 0.00038
O10 0.01377 -0.02236 -0.02641
O11 0.00072 0.00011 -0.00860
O12 -0.00098 -0.00229 0.00031
O13 0.00141 -0.00014 -0.00289
O14 0.00653 0.00096 -0.01017
O15 -0.23992 0.10432 -0.05211
O16 -0.00135 0.00265 0.00594
O17 -0.00314 0.00051 0.00581
O18 -0.00031 -0.00097 0.00016
O19 0.00075 0.00000 -0.00084
O20 0.00244 0.00200 0.00105
O21 0.00515 0.00048 0.00053
O22 -0.00125 0.01274 -0.00696
O23 0.00176 0.00046 -0.00634
O24 -0.01066 -0.00755 0.01917
O25 -0.00135 0.00059 -0.00120
O26 0.00231 -0.00304 -0.00326
O27 -0.00448 -0.00684 -0.00114
O28 0.00001 -0.00018 0.00113
O29 0.00028 -0.00086 0.00379
O30 0.00131 -0.00081 0.00244
O31 -0.00027 -0.00249 0.00289
O32 0.00482 -0.00570 0.00153
O33 0.00268 -0.00014 0.00046
O34 0.00166 -0.00220 -0.00226
O35 0.00336 -0.00077 -0.00635
O36 -0.00507 -0.00056 -0.00908
Cl1 0.00779 0.00034 -0.00407
Cl2 -0.00170 -0.00064 0.00158
Cl3 -0.00016 0.00068 0.00205
V1 -0.00027 0.00653 0.00183
V2 -0.01139 -0.00002 -0.01434
V3 -0.00333 0.00084 0.00520
V4 0.00745 -0.00861 0.00195
V5 0.00428 -0.00208 0.00140
V6 -0.00394 -0.00506 0.00063
V7 -0.00334 0.00077 0.00196
V8 0.00525 0.01052 0.00628
V9 -0.00617 0.00422 -0.00089
Sn1 0.00596 0.00372 -0.00404
Sn2 -0.00359 -0.00116 -0.00051
Sn3 0.00204 -0.00799 0.01312
Sn4 -0.00057 -0.00018 -0.00205
Sn5 0.00592 -0.00049 0.00531
Sn6 -0.00351 0.00098 0.00031
Sn7 0.05659 -0.04720 0.01633
Sn8 0.10226 -0.00790 0.01619
Sn9 -0.00094 -0.00088 0.00660
Sn10 0.00190 0.00472 -0.00102
Sn11 -0.00230 0.00012 -0.00012
Sn12 0.02537 -0.01862 0.00150
Sn13 -0.00229 -0.00044 -0.00330
Sn14 0.00092 0.00174 0.00397
Sn15 -0.00293 -0.00026 0.00597

O15 moved by -0.01256 0.00819 -0.00005
O1 -0.00062 -0.00090 0.00057
O2 -0.00044 -0.00090 -0.00187
O3 0.00221 0.01349 0.00051
O4 0.00297 0.00036 0.00228
O5 -0.00229 0.00050 -0.00242
O6 0.00066 -0.00144 -0.00123
O7 -0.00026 -0.00395 -0.00254
O8 -0.04769 -0.00707 -0.02772
O9 -0.00015 -0.00093 -0.00160
O10 -0.01826 0.02191 0.03261
O11 0.00202 -0.00065 0.00224
O12 -0.00113 0.00231 -0.00113
O13 0.00186 0.00014 -0.00290
O14 -0.00710 -0.00092 0.00672
O15 0.23592 -0.11384 0.05343
O16 0.00275 -0.00264 0.00010
O17 0.00346 -0.00112 -0.00304
O18 -0.00003 -0.00047 -0.00093
O19 -0.00031 0.00000 -0.00153
O20 -0.00260 -0.00310 0.00061
O21 -0.00061 0.00088 -0.00175
O22 -0.00263 -0.01177 0.01224
O23 0.00097 0.00008 -0.00009
O24 0.01090 0.00672 -0.02203
O25 -0.00087 0.00099 0.00005
O26 -0.00200 0.00256 -0.00094
O27 -0.00042 0.00668 0.00028
O28 0.00120 0.00026 0.00145
O29 0.00000 0.00146 -0.00099
O30 -0.00167 0.00226 -0.00323
O31 -0.00214 0.00223 -0.00208
O32 -0.00497 0.00676 0.00013
O33 -0.00208 0.00014 -0.00187
O34 -0.00407 0.00223 -0.00310
O35 -0.00075 0.00080 0.00089
O36 0.00497 0.00145 0.00655
Cl1 0.00417 -0.00035 -0.00074
Cl2 -0.00271 -0.00195 -0.00009
Cl3 -0.00428 0.00192 -0.00057
V1 0.00466 -0.00657 -0.00016
V2 0.01046 0.00002 0.01299
V3 -0.00203 -0.00086 0.00217
V4 -0.00549 0.00868 -0.00137
V5 0.00287 0.00529 -0.00507
V6 0.00068 0.00683 -0.00118
V7 -0.00047 -0.00077 0.00490
V8 0.00184 -0.01395 -0.01006
V9 0.00293 -0.00598 0.00035
Sn1 -0.00191 -0.00729 0.00572
Sn2 0.00173 -0.00103 0.00205
Sn3 0.00103 0.00817 -0.02400
Sn4 -0.00134 0.00062 0.00297
Sn5 -0.00431 -0.00117 -0.00158
Sn6 0.00164 0.00120 0.00122
Sn7 -0.05848 0.05422 -0.02070
Sn8 -0.09354 0.00874 -0.01650
Sn9 -0.00572 0.00211 0.00392
Sn10 0.00218 -0.00122 0.00269
Sn11 0.00302 -0.00012 -0.00045
Sn12 -0.02127 0.02001 -0.00270
Sn13 0.00040 0.00001 0.00423
Sn14 0.00080 -0.00017 -0.00022
Sn15 -0.00368 -0.00095 0.00456

O15 moved by -0.00537 0.00000 0.01401
O1 -0.00095 -0.00062 0.00153
O2 -0.00055 -0.00045 -0.00392
O3 -0.00153 0.00097 -0.00296
O4 0.00172 0.00101 0.00120
O5 -0.00033 0.00000 0.00141
O6 0.00181 0.00000 0.00278
O7 -0.00070 -0.00058 0.00074
O8 -0.00043 0.00000 -0.00868
O9 0.00242 -0.00090 0.00089
O10 -0.01523 0.01776 0.01448
O11 0.00042 0.00073 0.00049
O12 0.00004 0.00000 -0.00274
O13 0.00207 0.00000 0.00304
O14 -0.01367 0.00000 0.00000
O15 0.04170 0.00000 -0.07780
O16 0.00745 0.00000 0.02133
O17 -0.00174 -0.00087 0.00371
O18 0.00117 0.00089 0.00239
O19 -0.00119 0.00000 0.00066
O20 -0.00113 -0.00033 -0.00145
O21 0.00242 0.00090 0.00089
O22 -0.01523 -0.01776 0.01448
O23 0.00042 -0.00073 0.00049
O24 0.00152 -0.01795 0.01560
O25 -0.00095 0.00062 0.00153
O26 -0.00055 0.00045 -0.00392
O27 -0.00153 -0.00097 -0.00296
O28 0.00172 -0.00101 0.00120
O29 -0.00174 0.00087 0.00371
O30 0.00117 -0.00089 0.00239
O31 -0.00070 0.00058 0.00074
O32 -0.00113 0.00033 -0.00145
O33 0.00062 0.00000 0.00068
O34 -0.00073 0.00000 -0.00723
O35 0.00018 0.00000 -0.00047
O36 0.00152 0.01795 0.01560
Cl1 0.00426 0.00000 -0.00144
Cl2 -0.00253 -0.00151 0.00055
Cl3 -0.00253 0.00151 0.00055
V1 0.00148 0.00000 0.00705
V2 -0.00018 0.00000 0.00009
V3 -0.00244 0.00000 0.00138
V4 0.00525 0.00000 -0.01244
V5 0.00185 0.00881 -0.00506
V6 0.00067 0.00376 -0.00001
V7 -0.00201 0.00000 -0.00130
V8 0.00185 -0.00881 -0.00506
V9 0.00067 -0.00376 -0.00001
Sn1 0.00573 0.00407 -0.00090
Sn2 -0.00001 -0.00115 -0.00298
Sn3 0.01188 0.00000 -0.02498
Sn4 -0.00235 -0.00006 -0.00344
Sn5 0.00047 -0.00106 0.00437
Sn6 -0.00001 0.00115 -0.00298
Sn7 -0.00145 -0.00655 0.02014
Sn8 -0.02220 0.00000 0.00891
Sn9 -0.00495 -0.00351 0.00080
Sn10 0.00573 -0.00407 -0.00090
Sn11 0.00073 0.00000 -0.00255
Sn12 -0.00145 0.00655 0.02014
Sn13 -0.00235 0.00006 -0.00344
Sn14 0.00047 0.00106 0.00437
Sn15 -0.00495 0.00351 0.00080

O15 moved by 0.00537 0.00000 -0.01401
O1 -0.00126 -0.00095 -0.00266
O2 0.00093 0.00097 -0.00030
O3 -0.00323 -0.00076 0.00214
O4 -0.00048 -0.00106 0.00138
O5 0.00042 0.00000 0.00080
O6 -0.00147 0.00000 -0.00300
O7 -0.00172 0.00086 0.00006
O8 -0.00082 0.00000 0.00782
O9 0.00205 -0.00045 -0.00212
O10 0.01079 -0.01823 -0.00873
O11 0.00228 -0.00126 -0.00682
O12 -0.00214 0.00000 0.00192
O13 0.00121 0.00000 -0.00874
O14 0.01328 0.00000 -0.00343
O15 -0.04445 0.00000 0.07667
O16 -0.00581 0.00000 -0.01472
O17 0.00208 0.00027 -0.00099
O18 -0.00154 -0.00236 -0.00323
O19 0.00163 0.00000 -0.00303
O20 0.00093 -0.00076 0.00308
O21 0.00205 0.00045 -0.00212
O22 0.01079 0.01823 -0.00873
O23 0.00228 0.00126 -0.00682
O24 -0.00154 0.01768 -0.01880
O25 -0.00126 0.00095 -0.00266
O26 0.00093 -0.00097 -0.00030
O27 -0.00323 0.00076 0.00214
O28 -0.00048 0.00106 0.00138
O29 0.00208 -0.00027 -0.00099
O30 -0.00154 0.00236 -0.00323
O31 -0.00172 -0.00086 0.00006
O32 0.00093 0.00076 0.00308
O33 -0.00006 0.00000 -0.00210
O34 -0.00168 0.00000 0.00185
O35 0.00238 0.00000 -0.00491
O36 -0.00154 -0.01768 -0.01880
Cl1 0.00768 0.00000 -0.00336
Cl2 -0.00187 -0.00108 0.00095
Cl3 -0.00187 0.00108 0.00095
V1 0.00292 0.00000 -0.00538
V2 -0.00084 0.00000 -0.00154
V3 -0.00290 0.00000 0.00596
V4 -0.00347 0.00000 0.01337
V5 0.00524 -0.00542 0.00127
V6 -0.00391 -0.00203 -0.00050
V7 -0.00172 0.00000 0.00815
V8 0.00524 0.00542 0.00127
V9 -0.00391 0.00203 -0.00050
Sn1 -0.00179 -0.00770 0.00265
Sn2 -0.00180 -0.00103 0.00453
Sn3 -0.00856 0.00000 0.01376
Sn4 0.00050 0.00048 0.00441
Sn5 0.00110 -0.00067 -0.00064
Sn6 -0.00180 0.00103 0.00453
Sn7 0.00575 0.00501 -0.02111
Sn8 0.02267 0.00000 -0.01049
Sn9 -0.00168 0.00465 0.00966
Sn10 -0.00179 0.00770 0.00265
Sn11 0.00004 0.00000 0.00195
Sn12 0.00575 -0.00501 -0.02111
Sn13 0.00050 -0.00048 0.00441
Sn14 0.00110 0.00067 -0.00064
Sn15 -0.00168 -0.00465 0.00966

O16 moved by 0.01256 -0.00819 0.00005
O1 -0.00196 -0.00088 -0.00202
O2 0.00010 0.00035 -0.00122
O3 -0.00329 -0.00129 0.00072
O4 -0.00048 -0.00965 -0.00064
O5 0.00018 -0.00026 0.00174
O6 0.00033 -0.00016 0.00003
O7 -0.00132 0.00043 0.00079
O8 0.00015 0.00050 0.00123
O9 0.00061 0.00092 -0.00236
O10 0.00575 -0.00910 0.01005
O11 0.03114 -0.02873 -0.02998
O12 -0.00131 -0.00027 0.00051
O13 -0.00298 0.00817 0.01830
O14 -0.00068 0.00031 -0.00682
O15 -0.00328 0.00263 0.00512
O16 -0.14950 0.09810 -0.01288
O17 -0.00005 0.00004 -0.00011
O18 0.00012 0.00027 0.00072
O19 -0.00118 0.00021 0.00069
O20 0.00057 0.00000 0.00173
O21 0.00110 -0.00004 -0.00052
O22 -0.00105 0.00686 0.00464
O23 0.00119 0.01476 -0.01052
O24 -0.00031 -0.00037 -0.00040
O25 -0.00111 -0.00074 -0.00022
O26 0.00019 -0.00087 -0.00226
O27 -0.00297 0.00030 -0.00054
O28 -0.00401 -0.01169 0.00214
O29 -0.00004 0.00011 0.00153
O30 0.00040 0.00028 0.00036
O31 -0.00117 -0.00053 0.00086
O32 0.00113 -0.00070 0.00223
O33 0.00081 -0.00053 -0.00058
O34 -0.00044 -0.00147 -0.00244
O35 0.00254 -0.00207 -0.00367
O36 -0.00047 0.00075 -0.00026
Cl1 0.01015 0.00029 -0.00380
Cl2 0.00547 0.00227 0.00085
Cl3 0.02165 -0.00408 -0.00023
V1 0.00194 0.00118 -0.00004
V2 -0.00125 0.00029 -0.00197
V3 -0.00329 0.00597 0.00454
V4 0.00227 -0.00037 0.00030
V5 0.00608 -0.00082 0.00012
V6 -0.00206 -0.00059 -0.00055
V7 0.00240 -0.00035 -0.00314
V8 -0.00628 0.00856 -0.00129
V9 -0.00266 0.00024 -0.00085
Sn1 0.00174 -0.00148 -0.00029
Sn2 -0.00571 -0.00136 0.01013
Sn3 0.05508 -0.01762 -0.00521
Sn4 -0.00055 0.00008 0.00068
Sn5 0.00219 -0.00122 0.00053
Sn6 -0.00182 0.00089 0.00264
Sn7 0.00345 0.00020 -0.00892
Sn8 0.00311 -0.00321 0.00905
Sn9 0.01916 -0.02890 -0.00221
Sn10 0.00208 0.00194 -0.00016
Sn11 -0.00144 0.00004 -0.00128
Sn12 0.00304 -0.00115 -0.00391
Sn13 -0.00093 0.00047 -0.00091
Sn14 0.00017 0.00316 0.00345
Sn15 0.01730 -0.03007 0.02652

O16 moved by -0.01256 0.00819 -0.00005
O1 -0.00024 -0.00072 0.00087
O2 0.00027 0.00016 -0.00301
O3 -0.00146 0.00154 -0.00154
O4 0.00182 0.00961 0.00327
O5 -0.00011 0.00027 0.00047
O6 0.00002 0.00016 -0.00025
O7 -0.00110 -0.00017 0.00000
O8 -0.00162 -0.00051 -0.00220
O9 0.00393 -0.00231 0.00115
O10 -0.01009 0.00848 -0.00463
O11 -0.02913 0.02901 0.02450
O12 -0.00079 0.00027 -0.00136
O13 0.00609 -0.00799 -0.02440
O14 -0.00006 -0.00031 0.00349
O15 0.00084 -0.00266 -0.00533
O16 0.15766 -0.09652 0.01686
O17 0.00039 -0.00064 0.00285
O18 -0.00049 -0.00176 -0.00157
O19 0.00164 -0.00021 -0.00310
O20 -0.00079 -0.00112 -0.00011
O21 0.00341 0.00143 -0.00074
O22 -0.00310 -0.00613 0.00097
O23 0.00177 -0.01419 0.00411
O24 0.00041 -0.00027 -0.00247
O25 -0.00112 0.00239 -0.00095
O26 0.00018 0.00036 -0.00199
O27 -0.00181 -0.00054 -0.00028
O28 0.00513 0.01157 0.00041
O29 0.00037 0.00050 0.00118
O30 -0.00079 0.00122 -0.00122
O31 -0.00124 0.00028 -0.00008
O32 -0.00135 0.00183 -0.00064
O33 -0.00023 0.00053 -0.00084
O34 -0.00196 0.00150 -0.00291
O35 0.00004 0.00213 -0.00170
O36 0.00057 -0.00011 -0.00261
Cl1 0.00183 -0.00030 -0.00101
Cl2 -0.00998 -0.00482 0.00069
Cl3 -0.02550 0.00647 0.00178
V1 0.00248 -0.00120 0.00173
V2 0.00028 -0.00029 0.00062
V3 -0.00205 -0.00595 0.00280
V4 -0.00046 0.00038 0.00045
V5 0.00112 0.00413 -0.00396
V6 -0.00116 0.00238 0.00005
V7 -0.00626 0.00038 0.01019
V8 0.01324 -0.01207 -0.00249
V9 -0.00055 -0.00203 0.00036
Sn1 0.00223 -0.00215 0.00207
Sn2 0.00391 -0.00081 -0.00871
Sn3 -0.05851 0.01729 -0.00626
Sn4 -0.00132 0.00037 0.00030
Sn5 -0.00063 -0.00048 0.00318
Sn6 -0.00005 0.00131 -0.00102
Sn7 0.00046 -0.00134 0.00775
Sn8 -0.00224 0.00314 -0.01089
Sn9 -0.02558 0.03036 0.01291
Sn10 0.00190 0.00168 0.00194
Sn11 0.00221 -0.00006 0.00067
Sn12 0.00091 0.00230 0.00265
Sn13 -0.00093 -0.00093 0.00188
Sn14 0.00143 -0.00142 0.00028
Sn15 -0.02388 0.02662 -0.01411

O16 moved by -0.00537 0.00000 0.01401
O1 -0.00046 0.00173 0.00047
O2 0.00000 -0.00016 -0.00263
O3 -0.00329 -0.00063 -0.00073
O4 0.00158 -0.00162 -0.00119
O5 0.00043 0.00000 0.00097
O6 0.00097 0.00000 0.00107
O7 -0.00155 0.00036 0.00137
O8 0.00129 0.00000 0.00033
O9 -0.00101 0.00079 0.00090
O10 0.00192 -0.00454 0.00074
O11 -0.02061 0.02146 0.00433
O12 -0.00104 0.00000 0.00032
O13 0.01241 0.00000 0.03567
O14 -0.00093 0.00000 0.00831
O15 0.00273 0.00000 0.01669
O16 0.04993 0.00000 -0.16621
O17 -0.00011 -0.00098 0.00234
O18 0.00098 0.00111 0.00219
O19 -0.00313 0.00000 0.00337
O20 -0.00082 -0.00048 0.00144
O21 -0.00101 -0.00079 0.00090
O22 0.00192 0.00454 0.00074
O23 -0.02061 -0.02146 0.00433
O24 -0.00011 -0.00187 0.00037
O25 -0.00046 -0.00173 0.00047
O26 0.00000 0.00016 -0.00263
O27 -0.00329 0.00063 -0.00073
O28 0.00158 0.00162 -0.00119
O29 -0.00011 0.00098 0.00234
O30 0.00098 -0.00111 0.00219
O31 -0.00155 -0.00036 0.00137
O32 -0.00082 0.00048 0.00144
O33 -0.00087 0.00000 -0.00042
O34 -0.00191 0.00000 -0.00434
O35 0.00043 0.00000 -0.00134
O36 -0.00011 0.00187 0.00037
Cl1 0.00458 0.00000 -0.00228
Cl2 -0.00493 -0.00226 -0.00069
Cl3 -0.00493 0.00226 -0.00069
V1 0.00284 0.00000 0.00103
V2 -0.00076 0.00000 -0.00151
V3 -0.00180 0.00000 0.00418
V4 -0.00086 0.00000 -0.00241
V5 0.00348 0.00268 0.00357
V6 0.00004 0.00187 -0.00217
V7 0.00577 0.00000 -0.01233
V8 0.00348 -0.00268 0.00357
V9 0.00004 -0.00187 -0.00217
Sn1 0.00105 -0.00092 -0.00066
Sn2 0.00409 -0.00067 -0.00454
Sn3 -0.03238 0.00000 0.01659
Sn4 -0.00060 -0.00193 -0.00151
Sn5 0.00106 0.00118 0.00311
Sn6 0.00409 0.00067 -0.00454
Sn7 -0.00114 0.00358 -0.00229
Sn8 0.01023 0.00000 -0.01846
Sn9 -0.00403 0.03030 0.05669
Sn10 0.00105 0.00092 -0.00066
Sn11 0.00099 0.00000 -0.00145
Sn12 -0.00114 -0.00358 -0.00229
Sn13 -0.00060 0.00193 -0.00151
Sn14 0.00106 -0.00118 0.00311
Sn15 -0.00403 -0.03030 0.05669

O16 moved by 0.00537 0.00000 -0.01401
O1 -0.00177 -0.00332 -0.00165
O2 0.00036 0.00069 -0.00159
O3 -0.00149 0.00087 -0.00006
O4 -0.00035 0.00153 0.00377
O5 -0.00036 0.00000 0.00123
O6 -0.00062 0.00000 -0.00130
O7 -0.00086 -0.00010 -0.00059
O8 -0.00278 0.00000 -0.00127
O9 0.00550 -0.00214 -0.00216
O10 -0.00607 0.00369 0.00493
O11 0.02303 -0.02165 -0.01078
O12 -0.00107 0.00000 -0.00114
O13 -0.00866 0.00000 -0.04059
O14 0.00019 0.00000 -0.01177
O15 -0.00540 0.00000 -0.01739
O16 -0.04937 0.00000 0.17001
O17 0.00044 0.00039 0.00037
O18 -0.00135 -0.00257 -0.00301
O19 0.00355 0.00000 -0.00573
O20 0.00063 -0.00064 0.00019
O21 0.00550 0.00214 -0.00216
O22 -0.00607 -0.00369 0.00493
O23 0.02303 0.02165 -0.01078
O24 0.00020 0.00124 -0.00323
O25 -0.00177 0.00332 -0.00165
O26 0.00036 -0.00069 -0.00159
O27 -0.00149 -0.00087 -0.00006
O28 -0.00035 -0.00153 0.00377
O29 0.00044 -0.00039 0.00037
O30 -0.00135 0.00257 -0.00301
O31 -0.00086 0.00010 -0.00059
O32 0.00063 0.00064 0.00019
O33 0.00145 0.00000 -0.00102
O34 -0.00050 0.00000 -0.00094
O35 0.00218 0.00000 -0.00409
O36 0.00020 -0.00124 -0.00323
Cl1 0.00741 0.00000 -0.00254
Cl2 0.00050 -0.00033 0.00220
Cl3 0.00050 0.00033 0.00220
V1 0.00158 0.00000 0.00058
V2 -0.00021 0.00000 0.00015
V3 -0.00354 0.00000 0.00324
V4 0.00270 0.00000 0.00318
V5 0.00360 0.00063 -0.00737
V6 -0.00327 -0.00011 0.00166
V7 -0.00946 0.00000 0.01912
V8 0.00360 -0.00063 -0.00737
V9 -0.00327 0.00011 0.00166
Sn1 0.00291 -0.00272 0.00241
Sn2 -0.00594 -0.00151 0.00616
Sn3 0.03495 0.00000 -0.02821
Sn4 -0.00126 0.00236 0.00251
Sn5 0.00054 -0.00291 0.00056
Sn6 -0.00594 0.00151 0.00616
Sn7 0.00513 -0.00477 0.00095
Sn8 -0.00945 0.00000 0.01679
Sn9 -0.00165 -0.02675 -0.04486
Sn10 0.00291 0.00272 0.00241
Sn11 -0.00027 0.00000 0.00089
Sn12 0.00513 0.00477 0.00095
Sn13 -0.00126 -0.00236 0.00251
Sn14 0.00054 0.00291 0.00056
Sn15 -0.00165 0.02675 -0.04486

O17 moved by 0.01256 -0.00819 0.00005
O1 -0.00056 0.00032 -0.00071
O2 -0.01101 -0.00121 -0.01229
O3 -0.00238 -0.00250 -0.00197
O4 0.00069 0.00004 0.00103
O5 -0.00237 -0.01205 0.00032
O6 0.00513 0.00712 0.00163
O7 0.00437 0.01317 0.00020
O8 0.00023 0.00347 -0.00123
O9 0.01068 -0.00219 -0.00872
O10 -0.00189 -0.00040 0.00223
O11 0.00119 0.00001 -0.00306
O12 0.00214 -0.00332 -0.00395
O13 0.00282 -0.00162 -0.00383
O14 -0.00358 -0.01193 0.01553
O15 -0.00344 0.00245 -0.00234
O16 0.00034 0.00010 0.00308
O17 -0.15310 0.09990 0.01800
O18 0.00217 -0.00080 0.00038
O19 0.01362 -0.00808 -0.00644
O20 0.01071 -0.00046 0.01403
O21 0.00442 -0.00113 -0.00021
O22 -0.00182 0.00110 0.00315
O23 0.00171 -0.00025 -0.00340
O24 0.02190 0.00999 -0.02680
O25 -0.00112 0.00096 0.00089
O26 0.00030 -0.00245 -0.00396
O27 -0.00063 -0.00061 -0.00027
O28 0.00082 -0.00014 0.00150
O29 -0.00186 -0.00529 0.00239
O30 0.02066 -0.01264 0.00761
O31 0.00169 0.00110 -0.00119
O32 0.00194 -0.00192 0.00082
O33 0.00057 0.00047 -0.00067
O34 -0.00083 -0.00081 -0.00202
O35 0.00101 -0.00038 -0.00194
O36 -0.00161 0.00345 -0.00042
Cl1 0.00569 0.00000 -0.00316
Cl2 -0.00213 -0.00124 0.00085
Cl3 -0.00195 0.00134 0.00113
V1 -0.00236 0.00690 0.00170
V2 0.00401 -0.00606 -0.00102
V3 -0.00238 -0.00045 0.00350
V4 0.02942 -0.01904 -0.00301
V5 0.00334 0.00202 -0.00240
V6 0.02338 -0.01564 0.00357
V7 -0.01615 0.01344 0.00861
V8 0.00333 -0.00152 -0.00196
V9 -0.00413 0.00520 -0.00148
Sn1 0.04862 -0.04857 -0.01691
Sn2 0.01013 -0.00871 0.00742
Sn3 0.00139 -0.00043 -0.00485
Sn4 -0.00629 -0.00484 0.00145
Sn5 0.00092 -0.00116 0.00465
Sn6 -0.00127 0.00238 0.00097
Sn7 -0.00287 0.00079 0.00876
Sn8 0.00307 -0.00051 -0.00429
Sn9 -0.00388 0.00020 0.00688
Sn10 -0.00093 0.00820 0.00145
Sn11 0.00103 0.00178 -0.00246
Sn12 -0.00037 -0.00490 -0.00107
Sn13 -0.00914 -0.00407 -0.00332
Sn14 0.00027 0.00116 0.00287
Sn15 -0.00365 0.00029 0.00479

O17 moved by -0.01256 0.00819 -0.00005
O1 -0.00164 -0.00187 -0.00044
O2 0.01141 0.00164 0.00803
O3 -0.00235 0.00272 0.00116
O4 0.00054 -0.00012 0.00155
O5 0.00256 0.01226 0.00185
O6 -0.00469 -0.00723 -0.00180
O7 -0.00679 -0.01281 0.00059
O8 -0.00171 -0.00349 0.00030
O9 -0.00603 0.00092 0.00730
O10 -0.00225 -0.00042 0.00339
O11 0.00141 -0.00054 -0.00317
O12 -0.00421 0.00325 0.00311
O13 0.00046 0.00162 -0.00198
O14 0.00268 0.01188 -0.01868
O15 0.00097 -0.00246 0.00210
O16 0.00112 -0.00008 0.00307
O17 0.15558 -0.10668 -0.02106
O18 -0.00251 -0.00064 -0.00120
O19 -0.01294 0.00793 0.00409
O20 -0.01080 -0.00067 -0.01220
O21 -0.00002 0.00247 -0.00107
O22 -0.00232 -0.00027 0.00247
O23 0.00100 0.00079 -0.00296
O24 -0.02211 -0.01112 0.02439
O25 -0.00109 0.00059 -0.00205
O26 0.00006 0.00194 -0.00022
O27 -0.00409 0.00038 -0.00053
O28 0.00042 0.00021 0.00108
O29 0.00207 0.00596 0.00039
O30 -0.02157 0.01439 -0.00866
O31 -0.00412 -0.00138 0.00200
O32 -0.00216 0.00304 0.00080
O33 -0.00001 -0.00046 -0.00076
O34 -0.00157 0.00080 -0.00328
O35 0.00158 0.00038 -0.00347
O36 0.00172 -0.00282 -0.00244
Cl1 0.00627 0.00001 -0.00162
Cl2 -0.00228 -0.00135 0.00066
Cl3 -0.00245 0.00125 0.00039
V1 0.00675 -0.00683 -0.00009
V2 -0.00497 0.00607 -0.00039
V3 -0.00297 0.00046 0.00387
V4 -0.02759 0.01939 0.00371
V5 0.00376 0.00133 -0.00140
V6 -0.02453 0.01745 -0.00239
V7 0.01241 -0.01353 -0.00160
V8 0.00376 -0.00180 -0.00185
V9 0.00099 -0.00694 0.00094
Sn1 -0.04867 0.05098 0.02214
Sn2 -0.01183 0.00657 -0.00587
Sn3 0.00182 0.00039 -0.00625
Sn4 0.00440 0.00519 -0.00046
Sn5 0.00063 -0.00056 -0.00094
Sn6 -0.00051 -0.00022 0.00061
Sn7 0.00680 -0.00198 -0.01002
Sn8 -0.00226 0.00050 0.00242
Sn9 -0.00271 0.00097 0.00365
Sn10 0.00484 -0.00463 0.00029
Sn11 -0.00028 -0.00176 0.00191
Sn12 0.00432 0.00604 -0.00023
Sn13 0.00737 0.00378 0.00430
Sn14 0.00128 0.00057 0.00081
Sn15 -0.00298 -0.00147 0.00574

O17 moved by 0.01256 0.00819 0.00005
O1 -0.00023 0.00079 0.00018
O2 -0.00431 0.00544 0.01353
O3 -0.00368 -0.00417 -0.00293
O4 0.00042 -0.00014 0.00175
O5 -0.00290 0.01162 0.00199
O6 0.01688 0.00465 0.00731
O7 0.01660 0.01761 0.00359
O8 0.00270 0.00445 0.00064
O9 0.00955 -0.00343 -0.00880
O10 -0.00187 -0.00055 0.00202
O11 0.00120 -0.00049 -0.00330
O12 -0.00116 -0.00203 -0.00069
O13 0.00238 -0.00144 -0.00403
O14 -0.01166 -0.00292 -0.00953
O15 -0.00214 0.00292 -0.00250
O16 0.00068 -0.00005 0.00243
O17 -0.13514 -0.07270 0.00454
O18 0.00222 0.00011 -0.00025
O19 0.00455 -0.00625 -0.00458
O20 0.01262 -0.00437 0.01272
O21 0.00176 -0.00036 -0.00050
O22 -0.00176 0.00121 0.00323
O23 0.00092 0.00043 -0.00237
O24 0.02663 -0.01869 -0.02864
O25 -0.00118 0.00036 0.00110
O26 0.00064 0.00085 -0.00316
O27 -0.00090 -0.00038 -0.00012
O28 0.00087 0.00033 0.00162
O29 -0.00868 0.01646 0.00776
O30 0.00715 -0.00915 0.00371
O31 0.00309 0.00406 -0.00140
O32 0.00036 -0.00239 -0.00081
O33 0.00274 0.00188 -0.00033
O34 -0.00091 -0.00088 -0.00187
O35 0.00190 0.00048 -0.00309
O36 0.00042 0.00126 -0.00436
Cl1 0.00615 -0.00011 -0.00209
Cl2 -0.00217 -0.00133 0.00089
Cl3 -0.00255 0.00128 0.00011
V1 -0.00046 0.00822 0.00043
V2 -0.00217 -0.01416 -0.00492
V3 -0.00315 -0.00038 0.00314
V4 0.03489 0.03485 -0.00967
V5 0.00336 0.00118 -0.00231
V6 0.01971 0.01999 0.00438
V7 -0.00927 0.00886 0.00496
V8 0.00340 -0.00110 -0.00141
V9 0.00262 -0.00019 0.00127
Sn1 0.03027 0.00989 -0.00507
Sn2 0.00931 0.00589 0.00895
Sn3 0.00130 -0.00007 -0.00531
Sn4 -0.01291 -0.00822 0.00575
Sn5 0.00355 -0.00034 -0.00199
Sn6 0.00074 -0.00040 -0.00473
Sn7 -0.00581 -0.00096 0.01228
Sn8 0.00162 -0.00076 0.00154
Sn9 -0.00399 0.00034 0.00685
Sn10 -0.00065 -0.00473 0.00179
Sn11 -0.00031 -0.00130 0.00068
Sn12 -0.00145 -0.00456 -0.00224
Sn13 -0.00932 0.00272 -0.00554
Sn14 0.00024 0.00070 0.00242
Sn15 -0.00275 0.00014 0.00501

O17 moved by -0.01256 -0.00819 -0.00005
O1 -0.00200 -0.00233 -0.00121
O2 0.00447 -0.00494 -0.01764
O3 -0.00109 0.00447 0.00218
O4 0.00091 -0.00008 0.00093
O5 0.00282 -0.01171 0.00017
O6 -0.01712 -0.00481 -0.00771
O7 -0.01874 -0.01702 -0.00243
O8 -0.00411 -0.00447 -0.00158
O9 -0.00496 0.00198 0.00743
O10 -0.00229 -0.00034 0.00354
O11 0.00134 -0.00001 -0.00296
O12 -0.00091 0.00203 -0.00020
O13 0.00088 0.00143 -0.00174
O14 0.01081 0.00304 0.00638
O15 -0.00032 -0.00298 0.00228
O16 0.00076 0.00007 0.00375
O17 0.13546 0.07568 -0.00585
O18 -0.00259 -0.00159 -0.00055
O19 -0.00417 0.00625 0.00214
O20 -0.01270 0.00314 -0.01105
O21 0.00275 0.00174 -0.00077
O22 -0.00240 -0.00032 0.00230
O23 0.00175 0.00008 -0.00405
O24 -0.02694 0.01869 0.02625
O25 -0.00104 0.00117 -0.00212
O26 -0.00037 -0.00146 -0.00087
O27 -0.00388 0.00016 -0.00069
O28 0.00048 -0.00013 0.00106
O29 0.00930 -0.01625 -0.00529
O30 -0.00737 0.01064 -0.00450
O31 -0.00571 -0.00426 0.00237
O32 -0.00058 0.00368 0.00245
O33 -0.00238 -0.00190 -0.00117
O34 -0.00141 0.00088 -0.00325
O35 0.00088 -0.00050 -0.00243
O36 -0.00013 -0.00052 0.00143
Cl1 0.00579 0.00012 -0.00269
Cl2 -0.00223 -0.00125 0.00062
Cl3 -0.00183 0.00130 0.00142
V1 0.00488 -0.00825 0.00120
V2 0.00174 0.01410 0.00345
V3 -0.00231 0.00038 0.00419
V4 -0.03503 -0.03841 0.01222
V5 0.00372 0.00210 -0.00155
V6 -0.02098 -0.01850 -0.00304
V7 0.00550 -0.00881 0.00189
V8 0.00369 -0.00215 -0.00248
V9 -0.00581 -0.00169 -0.00197
Sn1 -0.02638 -0.01367 0.00694
Sn2 -0.01097 -0.00822 -0.00768
Sn3 0.00192 0.00003 -0.00586
Sn4 0.01104 0.00882 -0.00481
Sn5 -0.00200 -0.00137 0.00571
Sn6 -0.00261 0.00259 0.00648
Sn7 0.00986 -0.00026 -0.01368
Sn8 -0.00085 0.00080 -0.00341
Sn9 -0.00256 0.00089 0.00363
Sn10 0.00464 0.00846 -0.00017
Sn11 0.00111 0.00137 -0.00123
Sn12 0.00536 0.00583 0.00103
Sn13 0.00744 -0.00336 0.00653
Sn14 0.00135 0.00100 0.00126
Sn15 -0.00387 -0.00136 0.00546

O17 moved by -0.00537 0.00000 0.01401
O1 -0.00205 -0.00204 -0.00198
O2 0.01180 0.01668 0.02511
O3 0.00156 0.00229 0.00451
O4 0.00023 -0.00153 0.00176
O5 0.00127 0.00098 -0.00177
O6 -0.00361 0.00387 -0.00659
O7 -0.00062 -0.00191 -0.00759
O8 -0.00193 -0.00252 0.00224
O9 -0.00807 0.00075 0.00348
O10 -0.00250 -0.00056 0.00607
O11 -0.00856 -0.00030 0.00875
O12 -0.00279 0.00288 0.00199
O13 0.00074 0.00156 -0.00429
O14 0.00633 -0.01890 0.02536
O15 0.00319 -0.00294 0.00463
O16 0.00009 0.00142 0.00394
O17 0.07749 -0.01924 -0.15640
O18 -0.00228 -0.00096 -0.00237
O19 -0.00181 0.00253 -0.00461
O20 0.00498 -0.00386 0.00606
O21 0.00188 0.00113 -0.00226
O22 -0.00260 0.00062 0.00441
O23 0.00190 0.00154 -0.00441
O24 -0.03739 0.00372 0.02924
O25 -0.00061 0.00094 -0.00312
O26 -0.00087 0.00053 0.00453
O27 0.00227 0.00045 0.00233
O28 0.00179 0.00030 0.00079
O29 0.00666 -0.00660 -0.00400
O30 -0.00336 0.00355 -0.00593
O31 -0.00392 -0.00186 0.00007
O32 -0.00058 0.00314 0.00355
O33 -0.00100 -0.00089 -0.00302
O34 -0.00199 0.00012 0.00110
O35 0.00194 -0.00104 -0.00397
O36 0.00121 -0.00279 -0.00129
Cl1 0.00666 0.00083 -0.00018
Cl2 -0.00246 -0.00122 0.00050
Cl3 -0.00121 0.00076 0.00219
V1 0.00110 -0.00147 -0.00573
V2 -0.00067 0.00115 0.00105
V3 -0.00359 0.00060 0.00558
V4 -0.01661 -0.00981 0.03258
V5 0.00294 0.00119 -0.00312
V6 -0.00908 0.00614 0.02332
V7 0.00350 -0.00766 0.00811
V8 0.00374 0.00144 -0.00501
V9 -0.00458 0.00132 0.00070
Sn1 -0.03023 0.02189 0.03704
Sn2 0.00228 -0.00200 0.00002
Sn3 0.00235 -0.00334 -0.00970
Sn4 0.00297 0.00559 0.00556
Sn5 -0.00090 -0.00073 -0.01010
Sn6 -0.00179 -0.00130 0.00765
Sn7 0.00866 -0.00152 -0.01933
Sn8 -0.00145 0.00058 -0.01253
Sn9 0.00119 0.00080 0.00562
Sn10 0.00351 0.00236 0.00006
Sn11 0.00047 0.00322 0.00388
Sn12 -0.00064 0.00200 -0.00569
Sn13 0.00149 -0.00096 0.00733
Sn14 -0.00167 0.00046 -0.00357
Sn15 -0.00476 -0.00141 0.00745

O17 moved by 0.00537 0.00000 -0.01401
O1 -0.00017 0.00052 0.00097
O2 -0.01127 -0.01584 -0.02915
O3 -0.00639 -0.00200 -0.00535
O4 0.00108 0.00135 0.00091
O5 -0.00127 -0.00121 0.00396
O6 0.00399 -0.00378 0.00643
O7 -0.00194 0.00215 0.00850
O8 0.00050 0.00247 -0.00324
O9 0.01296 -0.00218 -0.00490
O10 -0.00164 -0.00031 -0.00053
O11 0.01123 -0.00021 -0.01514
O12 0.00074 -0.00294 -0.00293
O13 0.00253 -0.00158 -0.00143
O14 -0.00694 0.01858 -0.02847
O15 -0.00571 0.00291 -0.00493
O16 0.00136 -0.00141 0.00225
O17 -0.07518 0.01746 0.16013
O18 0.00193 -0.00050 0.00161
O19 0.00211 -0.00245 0.00233
O20 -0.00539 0.00275 -0.00461
O21 0.00269 0.00025 0.00107
O22 -0.00155 0.00024 0.00111
O23 0.00080 -0.00102 -0.00200
O24 0.03667 -0.00438 -0.03170
O25 -0.00159 0.00059 0.00215
O26 0.00117 -0.00111 -0.00873
O27 -0.00714 -0.00069 -0.00319
O28 -0.00048 -0.00014 0.00189
O29 -0.00630 0.00719 0.00675
O30 0.00318 -0.00219 0.00521
O31 0.00138 0.00157 0.00084
O32 0.00037 -0.00190 -0.00197
O33 0.00152 0.00088 0.00163
O34 -0.00034 -0.00011 -0.00636
O35 0.00081 0.00105 -0.00159
O36 -0.00100 0.00346 -0.00165
Cl1 0.00526 -0.00083 -0.00463
Cl2 -0.00195 -0.00137 0.00101
Cl3 -0.00320 0.00183 -0.00069
V1 0.00333 0.00136 0.00750
V2 0.00006 -0.00104 -0.00236
V3 -0.00187 -0.00061 0.00170
V4 0.01745 0.00839 -0.03138
V5 0.00417 0.00212 -0.00066
V6 0.00666 -0.00452 -0.02364
V7 -0.00731 0.00781 -0.00147
V8 0.00335 -0.00473 0.00121
V9 0.00135 -0.00313 -0.00120
Sn1 0.03213 -0.02253 -0.03432
Sn2 -0.00361 -0.00025 -0.00157
Sn3 0.00085 0.00332 -0.00140
Sn4 -0.00494 -0.00519 -0.00481
Sn5 0.00252 -0.00098 0.01392
Sn6 -0.00008 0.00342 -0.00620
Sn7 -0.00472 0.00031 0.01811
Sn8 0.00232 -0.00059 0.01072
Sn9 -0.00777 0.00041 0.00483
Sn10 0.00046 0.00131 0.00170
Sn11 0.00027 -0.00318 -0.00456
Sn12 0.00459 -0.00074 0.00455
Sn13 -0.00352 0.00047 -0.00652
Sn14 0.00331 0.00126 0.00735
Sn15 -0.00186 0.00021 0.00296

O18 moved by 0.01256 -0.00819 0.00005
O1 0.00003 -0.00545 0.01240
O2 0.00366 -0.00111 -0.00164
O3 -0.00177 -0.00153 0.00158
O4 0.00216 -0.00013 0.00390
O5 0.02057 -0.01385 0.00900
O6 -0.00199 -0.00935 -0.00206
O7 0.01550 -0.01186 -0.01187
O8 -0.00047 -0.00052 -0.00032
O9 0.03864 0.01017 0.01696
O10 -0.00223 -0.00073 0.00397
O11 0.00257 0.00007 -0.00108
O12 -0.00551 -0.00757 0.01557
O13 -0.00091 0.00116 -0.00508
O14 0.00032 0.00158 -0.00175
O15 -0.00099 0.00036 0.00024
O16 0.00071 0.00049 0.00306
O17 0.00226 -0.00078 0.00042
O18 -0.20673 0.12765 -0.10712
O19 0.00446 0.00901 -0.00628
O20 -0.00206 0.00058 -0.00066
O21 0.00190 0.00547 -0.00174
O22 -0.00233 0.00076 0.00314
O23 0.00199 0.00074 -0.00412
O24 0.00063 -0.00241 -0.00236
O25 -0.00106 -0.00054 -0.00024
O26 0.00268 0.00027 0.00013
O27 -0.00227 0.00071 0.00083
O28 0.00111 -0.00058 0.00246
O29 0.00680 0.00913 0.00259
O30 -0.00753 -0.00832 -0.00396
O31 -0.00053 -0.00249 0.00015
O32 -0.00070 -0.00017 0.00114
O33 0.00531 -0.00346 0.00151
O34 -0.00167 -0.00015 0.00013
O35 0.00373 -0.00067 -0.00402
O36 -0.00513 0.00234 -0.00207
Cl1 0.00542 0.00010 -0.00179
Cl2 -0.00329 -0.00112 0.00104
Cl3 -0.00236 0.00121 0.00096
V1 0.00755 -0.00120 -0.00754
V2 -0.00949 0.00815 -0.00261
V3 -0.00504 0.00436 0.00078
V4 0.00474 -0.00213 0.00277
V5 0.00348 0.00122 -0.00257
V6 -0.00655 -0.00331 0.00488
V7 0.03894 -0.02367 0.01647
V8 0.00262 -0.00039 -0.00313
V9 -0.00494 -0.00219 -0.00028
Sn1 0.00151 0.01110 -0.00219
Sn2 -0.01050 0.00066 -0.00038
Sn3 0.00209 -0.00114 -0.00661
Sn4 0.06792 -0.08549 0.02171
Sn5 0.00015 -0.00076 0.00095
Sn6 -0.00314 -0.00211 0.00419
Sn7 0.00216 0.00036 -0.00082
Sn8 0.00024 -0.00012 -0.00098
Sn9 -0.00218 -0.00460 -0.00010
Sn10 0.04646 -0.00755 0.04240
Sn11 -0.00542 0.00240 0.00546
Sn12 0.00376 0.00038 -0.00117
Sn13 -0.00177 0.00607 0.00142
Sn14 0.00034 0.00087 -0.00019
Sn15 -0.00385 0.00012 0.00457

O18 moved by -0.01256 0.00819 -0.00005
O1 -0.00218 0.00388 -0.01375
O2 -0.00333 0.00159 -0.00253
O3 -0.00300 0.00177 -0.00240
O4 -0.00093 0.00006 -0.00131
O5 -0.02001 0.01352 -0.00663
O6 0.00243 0.00948 0.00188
O7 -0.01833 0.01233 0.01300
O8 -0.00096 0.00053 -0.00060
O9 -0.03513 -0.01191 -0.01873
O10 -0.00191 -0.00009 0.00164
O11 0.00014 -0.00060 -0.00528
O12 0.00330 0.00757 -0.01630
O13 0.00421 -0.00107 -0.00052
O14 -0.00106 -0.00160 -0.00157
O15 -0.00151 -0.00037 -0.00051
O16 0.00077 -0.00049 0.00312
O17 -0.00193 0.00015 0.00230
O18 0.21113 -0.13916 0.10671
O19 -0.00387 -0.00898 0.00382
O20 0.00186 -0.00171 0.00228
O21 0.00276 -0.00392 0.00059
O22 -0.00180 0.00005 0.00247
O23 0.00074 -0.00020 -0.00222
O24 -0.00054 0.00178 -0.00050
O25 -0.00116 0.00214 -0.00090
O26 -0.00236 -0.00076 -0.00437
O27 -0.00250 -0.00094 -0.00166
O28 0.00013 0.00065 0.00013
O29 -0.00640 -0.00843 0.00013
O30 0.00703 0.00967 0.00309
O31 -0.00188 0.00232 0.00062
O32 0.00048 0.00131 0.00047
O33 -0.00470 0.00342 -0.00292
O34 -0.00074 0.00015 -0.00547
O35 -0.00114 0.00067 -0.00141
O36 0.00522 -0.00173 -0.00084
Cl1 0.00654 -0.00010 -0.00301
Cl2 -0.00113 -0.00147 0.00048
Cl3 -0.00207 0.00138 0.00055
V1 -0.00314 0.00120 0.00923
V2 0.00851 -0.00830 0.00116
V3 -0.00030 -0.00438 0.00657
V4 -0.00292 0.00216 -0.00206
V5 0.00363 0.00213 -0.00121
V6 0.00332 0.00522 -0.00540
V7 -0.04264 0.02377 -0.00973
V8 0.00449 -0.00296 -0.00065
V9 0.00172 0.00034 -0.00020
Sn1 0.00253 -0.01465 0.00389
Sn2 0.00871 -0.00286 0.00195
Sn3 0.00110 0.00115 -0.00445
Sn4 -0.07564 0.09532 -0.02372
Sn5 0.00143 -0.00096 0.00275
Sn6 0.00124 0.00429 -0.00265
Sn7 0.00179 -0.00154 -0.00045
Sn8 0.00061 0.00012 -0.00086
Sn9 -0.00447 0.00584 0.01055
Sn10 -0.04088 0.01190 -0.03785
Sn11 0.00613 -0.00239 -0.00597
Sn12 0.00015 0.00079 -0.00006
Sn13 -0.00005 -0.00660 -0.00039
Sn14 0.00124 0.00085 0.00391
Sn15 -0.00277 -0.00134 0.00585

O18 moved by 0.01256 0.00819 0.00005
O1 -0.00554 -0.00157 -0.00439
O2 0.00178 -0.00168 -0.00121
O3 -0.00224 0.00007 0.00035
O4 0.00030 -0.00021 0.00092
O5 0.00742 -0.01025 0.00397
O6 -0.00336 0.01237 -0.00191
O7 -0.00062 -0.00660 -0.00160
O8 -0.00149 0.00097 0.00017
O9 0.03320 -0.00546 0.01530
O10 -0.00224 -0.00035 0.00401
O11 0.00253 -0.00072 -0.00118
O12 -0.00610 -0.00445 0.00001
O13 0.00106 0.00378 0.00999
O14 0.00364 0.00162 -0.00100
O15 -0.00017 0.00215 0.00245
O16 0.00166 -0.00005 0.00556
O17 0.00280 0.00024 0.00033
O18 -0.18520 -0.09629 -0.09441
O19 0.02403 0.01270 -0.01994
O20 -0.00216 -0.00214 -0.00085
O21 0.01962 0.02401 0.00873
O22 -0.00229 0.00045 0.00377
O23 0.00404 0.00097 -0.00322
O24 -0.00046 0.00264 -0.00144
O25 -0.00184 0.00384 0.00029
O26 0.00390 0.00016 -0.00015
O27 -0.00234 -0.00163 0.00113
O28 0.00094 0.00033 0.00177
O29 0.02216 0.01290 0.00516
O30 -0.00710 0.00929 -0.00472
O31 -0.00025 0.00301 -0.00107
O32 -0.00044 0.00102 0.00057
O33 0.00064 0.00039 -0.00115
O34 -0.00159 -0.00020 -0.00163
O35 0.00208 -0.00038 -0.00386
O36 -0.00273 0.01046 0.01602
Cl1 0.00612 0.00008 -0.00208
Cl2 -0.00301 -0.00142 0.00107
Cl3 -0.00311 0.00132 0.00140
V1 0.00490 0.00021 -0.00010
V2 -0.00428 0.00048 -0.00182
V3 -0.00325 -0.00194 0.00346
V4 -0.00327 -0.01073 -0.00231
V5 0.00373 0.00104 -0.00246
V6 -0.00793 0.00724 0.00501
V7 0.04772 0.02561 0.00988
V8 0.00415 -0.00057 -0.00261
V9 -0.01105 -0.00674 0.00040
Sn1 0.00700 0.00194 0.00404
Sn2 -0.01026 -0.00079 -0.00055
Sn3 0.00077 -0.00051 -0.00721
Sn4 0.02959 0.00214 0.01018
Sn5 0.00048 -0.00081 0.00130
Sn6 -0.01499 -0.00180 0.00768
Sn7 0.00298 -0.00208 -0.00164
Sn8 -0.00074 -0.00009 -0.00202
Sn9 -0.00151 0.00599 0.00092
Sn10 0.04406 0.02037 0.04135
Sn11 -0.00080 0.00299 0.00298
Sn12 0.00787 0.00246 -0.00803
Sn13 0.00445 -0.01237 0.00482
Sn14 0.00011 0.00090 -0.00019
Sn15 -0.00338 -0.00428 -0.00021

O18 moved by -0.01256 -0.00819 -0.00005
O1 0.00343 -0.00015 0.00356
O2 -0.00141 0.00224 -0.00305
O3 -0.00253 0.00019 -0.00120
O4 0.00097 0.00016 0.00172
O5 -0.00735 0.01019 -0.00179
O6 0.00365 -0.01246 0.00168
O7 -0.00152 0.00678 0.00224
O8 0.00001 -0.00099 -0.00115
O9 -0.02928 0.00442 -0.01690
O10 -0.00190 -0.00047 0.00160
O11 0.00019 0.00021 -0.00519
O12 0.00399 0.00459 -0.00100
O13 0.00230 -0.00372 -0.01592
O14 -0.00445 -0.00160 -0.00228
O15 -0.00235 -0.00216 -0.00274
O16 -0.00020 0.00005 0.00058
O17 -0.00247 -0.00081 0.00239
O18 0.18819 0.10207 0.09183
O19 -0.02444 -0.01300 0.01841
O20 0.00198 0.00104 0.00247
O21 -0.01553 -0.02324 -0.01020
O22 -0.00186 0.00037 0.00183
O23 -0.00134 -0.00045 -0.00317
O24 0.00057 -0.00332 -0.00143
O25 -0.00035 -0.00233 -0.00145
O26 -0.00363 -0.00072 -0.00411
O27 -0.00245 0.00139 -0.00197
O28 0.00029 -0.00030 0.00083
O29 -0.02149 -0.01201 -0.00230
O30 0.00693 -0.00790 0.00400
O31 -0.00217 -0.00341 0.00190
O32 0.00028 0.00010 0.00110
O33 -0.00004 -0.00047 -0.00024
O34 -0.00081 0.00021 -0.00373
O35 0.00051 0.00037 -0.00152
O36 0.00265 -0.00990 -0.01886
Cl1 0.00582 -0.00008 -0.00272
Cl2 -0.00142 -0.00117 0.00044
Cl3 -0.00130 0.00127 0.00011
V1 -0.00058 -0.00022 0.00187
V2 0.00332 -0.00029 0.00051
V3 -0.00212 0.00206 0.00385
V4 0.00524 0.01076 0.00305
V5 0.00338 0.00233 -0.00134
V6 0.00473 -0.00579 -0.00556
V7 -0.05644 -0.03163 -0.00525
V8 0.00292 -0.00280 -0.00119
V9 0.00790 0.00519 -0.00110
Sn1 -0.00306 -0.00568 -0.00238
Sn2 0.00848 -0.00139 0.00213
Sn3 0.00245 0.00049 -0.00384
Sn4 -0.03136 -0.00184 -0.00929
Sn5 0.00111 -0.00091 0.00245
Sn6 0.01328 0.00396 -0.00600
Sn7 0.00094 0.00093 0.00038
Sn8 0.00160 0.00009 0.00016
Sn9 -0.00517 -0.00497 0.00948
Sn10 -0.03749 -0.01713 -0.03570
Sn11 0.00157 -0.00301 -0.00360
Sn12 -0.00396 -0.00130 0.00685
Sn13 -0.00642 0.01218 -0.00389
Sn14 0.00148 0.00083 0.00392
Sn15 -0.00326 0.00314 0.01076

O18 moved by -0.00537 0.00000 0.01401
O1 0.00508 -0.01089 0.01214
O2 0.00006 -0.00048 0.00050
O3 -0.00086 -0.00151 0.00287
O4 0.00217 0.00000 0.00405
O5 0.00035 -0.00021 -0.00256
O6 -0.00064 -0.00111 -0.00359
O7 -0.00884 0.00718 0.00177
O8 -0.00109 0.00111 0.00083
O9 0.01259 0.00073 -0.00307
O10 -0.00240 -0.00057 0.00463
O11 0.00269 -0.00034 -0.00316
O12 0.00005 -0.01095 0.01341
O13 0.00663 0.00964 0.00689
O14 -0.00024 0.00008 0.00035
O15 0.00034 0.00143 0.00277
O16 0.00161 -0.00039 0.00557
O17 -0.00028 -0.00081 -0.00002
O18 -0.02824 0.00389 -0.12776
O19 -0.00944 -0.00913 -0.00267
O20 -0.00102 -0.00088 0.00261
O21 0.00035 -0.00014 -0.00266
O22 -0.00234 0.00063 0.00474
O23 0.00205 0.00042 -0.00238
O24 -0.00073 0.00088 -0.00127
O25 -0.00120 0.00110 -0.00166
O26 0.00213 -0.00041 0.00101
O27 -0.00072 -0.00021 0.00222
O28 0.00105 -0.00054 0.00267
O29 0.00092 -0.00074 -0.00267
O30 -0.00151 0.00154 -0.00454
O31 -0.00019 0.00091 -0.00125
O32 -0.00067 0.00010 0.00180
O33 -0.00036 0.00018 -0.00286
O34 -0.00196 -0.00027 0.00183
O35 0.00210 0.00017 -0.00168
O36 0.00429 0.01398 0.01098
Cl1 0.00529 0.00000 -0.00196
Cl2 -0.00331 -0.00124 0.00137
Cl3 -0.00297 0.00135 0.00120
V1 0.00633 0.00069 -0.01022
V2 0.00047 -0.00404 -0.00170
V3 -0.00465 0.00431 0.00138
V4 -0.00169 -0.00519 0.00455
V5 0.00360 0.00118 -0.00432
V6 0.00378 0.00176 -0.00165
V7 -0.01201 -0.00897 0.02868
V8 0.00276 -0.00132 -0.00422
V9 -0.00095 0.00006 -0.00181
Sn1 -0.00026 0.00200 0.00573
Sn2 -0.00268 -0.00078 0.00189
Sn3 0.00112 0.00007 -0.00774
Sn4 -0.00778 0.00305 0.01849
Sn5 -0.00045 -0.00071 -0.00158
Sn6 0.00156 0.00388 0.00308
Sn7 0.00253 -0.00069 -0.00358
Sn8 -0.00075 -0.00003 -0.00400
Sn9 -0.00665 -0.00067 -0.00194
Sn10 0.03394 0.00601 0.06044
Sn11 0.00208 -0.00275 0.00082
Sn12 0.00505 0.00046 -0.00891
Sn13 -0.00174 0.00017 0.00466
Sn14 -0.00073 0.00074 -0.00136
Sn15 -0.00365 -0.00371 0.00291

O18 moved by 0.00537 0.00000 -0.01401
O1 -0.00740 0.00952 -0.01346
O2 0.00030 0.00099 -0.00471
O3 -0.00389 0.00174 -0.00367
O4 -0.00092 -0.00008 -0.00145
O5 -0.00028 0.00020 0.00473
O6 0.00100 0.00109 0.00337
O7 0.00630 -0.00681 -0.00098
O8 -0.00038 -0.00110 -0.00179
O9 -0.00795 -0.00206 0.00196
O10 -0.00174 -0.00027 0.00098
O11 0.00001 -0.00019 -0.00317
O12 -0.00210 0.01069 -0.01399
O13 -0.00346 -0.00979 -0.01277
O14 -0.00049 -0.00007 -0.00367
O15 -0.00283 -0.00142 -0.00302
O16 -0.00014 0.00040 0.00058
O17 0.00061 0.00020 0.00275
O18 0.02477 -0.00512 0.12525
O19 0.00968 0.00890 0.00029
O20 0.00079 -0.00025 -0.00099
O21 0.00422 0.00169 0.00148
O22 -0.00180 0.00020 0.00087
O23 0.00066 0.00012 -0.00398
O24 0.00080 -0.00149 -0.00160
O25 -0.00102 0.00047 0.00057
O26 -0.00179 -0.00012 -0.00523
O27 -0.00403 -0.00003 -0.00303
O28 0.00020 0.00062 -0.00008
O29 -0.00057 0.00132 0.00535
O30 0.00114 -0.00005 0.00372
O31 -0.00223 -0.00115 0.00203
O32 0.00045 0.00103 -0.00019
O33 0.00095 -0.00021 0.00147
O34 -0.00045 0.00027 -0.00714
O35 0.00050 -0.00017 -0.00374
O36 -0.00406 -0.01298 -0.01363
Cl1 0.00666 0.00000 -0.00284
Cl2 -0.00111 -0.00135 0.00015
Cl3 -0.00145 0.00123 0.00031
V1 -0.00188 -0.00068 0.01183
V2 -0.00139 0.00402 0.00036
V3 -0.00071 -0.00433 0.00596
V4 0.00349 0.00512 -0.00374
V5 0.00351 0.00216 0.00052
V6 -0.00695 0.00001 0.00116
V7 0.00872 0.00923 -0.02182
V8 0.00435 -0.00202 0.00042
V9 -0.00225 -0.00184 0.00132
Sn1 0.00418 -0.00563 -0.00392
Sn2 0.00079 -0.00140 -0.00036
Sn3 0.00208 -0.00007 -0.00334
Sn4 0.00648 -0.00335 -0.01736
Sn5 0.00201 -0.00101 0.00530
Sn6 -0.00346 -0.00172 -0.00155
Sn7 0.00143 -0.00047 0.00230
Sn8 0.00157 0.00004 0.00215
Sn9 0.00005 0.00187 0.01243
Sn10 -0.02774 -0.00225 -0.05746
Sn11 -0.00134 0.00278 -0.00142
Sn12 -0.00109 0.00071 0.00762
Sn13 -0.00012 -0.00062 -0.00370
Sn14 0.00229 0.00098 0.00508
Sn15 -0.00298 0.00253 0.00754

O19 moved by 0.01256 -0.00819 0.00005
O1 -0.00196 0.00002 -0.00065
O2 0.00692 -0.00986 -0.01021
O3 -0.00251 0.00034 -0.00075
O4 0.00052 -0.00004 0.00051
O5 0.00257 -0.00088 0.00217
O6 0.00125 -0.00126 0.00183
O7 -0.00572 -0.01068 0.00540
O8 -0.00108 -0.00144 -0.00117
O9 -0.00740 -0.00248 0.01218
O10 -0.00196 -0.00050 0.00196
O11 0.00023 0.00034 -0.00251
O12 0.00550 0.00095 0.00688
O13 0.00353 -0.00131 -0.02106
O14 0.01540 0.00619 -0.01923
O15 -0.00071 0.00000 -0.00118
O16 -0.00065 0.00021 -0.00043
O17 0.01344 -0.00790 0.00329
O18 0.00687 0.01276 -0.00097
O19 -0.14790 0.07957 0.12113
O20 -0.00674 -0.00062 -0.00627
O21 -0.01128 -0.00723 -0.01200
O22 -0.00219 0.00011 0.00083
O23 -0.00044 0.00012 -0.00434
O24 0.00231 -0.00276 -0.00081
O25 -0.00104 -0.00208 -0.00240
O26 -0.00039 0.00253 -0.00401
O27 -0.00393 0.00053 -0.00077
O28 0.00025 -0.00018 0.00045
O29 0.00436 0.00621 0.00264
O30 0.02139 -0.01678 -0.00625
O31 -0.00553 -0.00397 0.00484
O32 -0.00222 -0.00106 0.00354
O33 -0.00012 -0.00138 0.00059
O34 -0.00113 0.00026 -0.00405
O35 0.00080 -0.00013 -0.00250
O36 -0.00023 0.00140 -0.00042
Cl1 0.00614 0.00003 -0.00260
Cl2 -0.00127 -0.00116 -0.00012
Cl3 -0.00092 0.00117 -0.00007
V1 0.00637 -0.00357 -0.00029
V2 -0.00188 0.00674 -0.00112
V3 -0.00179 0.00101 0.00459
V4 -0.00729 -0.00067 -0.00139
V5 0.00364 0.00217 -0.00072
V6 0.02466 -0.01842 -0.00942
V7 0.07673 -0.01301 -0.07271
V8 0.00320 -0.00200 -0.00110
V9 0.01049 -0.02446 0.00504
Sn1 -0.01221 0.00383 -0.00653
Sn2 -0.00143 0.00059 -0.00474
Sn3 0.00285 -0.00034 -0.00421
Sn4 0.00639 -0.00261 -0.00358
Sn5 0.00015 -0.00090 0.00628
Sn6 0.00454 -0.00062 -0.00091
Sn7 0.00181 0.00043 0.00018
Sn8 -0.00068 -0.00014 0.00649
Sn9 -0.00100 -0.00483 0.00769
Sn10 -0.00380 -0.00218 -0.00242
Sn11 -0.00044 0.00004 -0.00077
Sn12 0.00470 0.00241 0.00183
Sn13 0.00239 0.01261 0.00009
Sn14 0.00092 0.00092 0.00315
Sn15 -0.00246 0.00392 0.01115

O19 moved by -0.01256 0.00819 -0.00005
O1 -0.00026 -0.00157 -0.00046
O2 -0.00663 0.01045 0.00614
O3 -0.00228 -0.00010 -0.00007
O4 0.00074 -0.00005 0.00209
O5 -0.00250 0.00092 0.00004
O6 -0.00091 0.00125 -0.00204
O7 0.00336 0.01117 -0.00464
O8 -0.00037 0.00147 0.00022
O9 0.01195 0.00115 -0.01344
O10 -0.00218 -0.00033 0.00363
O11 0.00247 -0.00086 -0.00385
O12 -0.00755 -0.00090 -0.00762
O13 -0.00015 0.00126 0.01519
O14 -0.01632 -0.00641 0.01621
O15 -0.00179 0.00000 0.00092
O16 0.00212 -0.00021 0.00659
O17 -0.01343 0.00752 -0.00052
O18 -0.00720 -0.01407 0.00025
O19 0.14945 -0.08449 -0.12220
O20 0.00654 -0.00057 0.00783
O21 0.01550 0.00864 0.01092
O22 -0.00195 0.00072 0.00477
O23 0.00314 0.00040 -0.00202
O24 -0.00225 0.00213 -0.00200
O25 -0.00119 0.00363 0.00128
O26 0.00079 -0.00301 -0.00023
O27 -0.00085 -0.00079 -0.00005
O28 0.00100 0.00027 0.00215
O29 -0.00396 -0.00567 0.00009
O30 -0.02117 0.01776 0.00517
O31 0.00301 0.00384 -0.00396
O32 0.00196 0.00223 -0.00196
O33 0.00065 0.00140 -0.00202
O34 -0.00126 -0.00025 -0.00129
O35 0.00182 0.00013 -0.00294
O36 0.00034 -0.00075 -0.00244
Cl1 0.00581 -0.00003 -0.00220
Cl2 -0.00314 -0.00143 0.00163
Cl3 -0.00349 0.00141 0.00158
V1 -0.00191 0.00355 0.00207
V2 0.00104 -0.00688 -0.00027
V3 -0.00357 -0.00101 0.00276
V4 0.00912 0.00068 0.00210
V5 0.00346 0.00118 -0.00307
V6 -0.02971 0.02340 0.01084
V7 -0.08005 0.01434 0.07614
V8 0.00391 -0.00135 -0.00269
V9 -0.01366 0.02293 -0.00561
Sn1 0.01612 -0.00754 0.00808
Sn2 -0.00042 -0.00276 0.00635
Sn3 0.00035 0.00034 -0.00686
Sn4 -0.00826 0.00308 0.00454
Sn5 0.00143 -0.00082 -0.00255
Sn6 -0.00638 0.00280 0.00245
Sn7 0.00219 -0.00165 -0.00144
Sn8 0.00151 0.00013 -0.00835
Sn9 -0.00561 0.00601 0.00280
Sn10 0.00775 0.00584 0.00410
Sn11 0.00119 -0.00005 0.00020
Sn12 -0.00075 -0.00122 -0.00310
Sn13 -0.00410 -0.01298 0.00084
Sn14 0.00066 0.00079 0.00061
Sn15 -0.00413 -0.00509 -0.00066

O19 moved by -0.00537 0.00000 0.01401
O1 -0.00212 -0.00538 0.00172
O2 -0.00689 0.01002 0.00389
O3 0.00138 -0.00064 0.00200
O4 0.00164 -0.00039 0.00342
O5 -0.00280 0.00000 -0.00202
O6 -0.00145 0.00000 -0.00426
O7 0.00587 0.00740 -0.01017
O8 -0.00009 0.00000 0.00083
O9 0.01694 -0.02839 0.02248
O10 -0.00205 -0.00149 0.00729
O11 0.00487 -0.00104 -0.00070
O12 0.00344 0.00000 -0.00347
O13 -0.00296 0.00000 0.02919
O14 -0.02890 0.00000 0.02289
O15 -0.00112 0.00000 0.00228
O16 0.00337 0.00000 0.00981
O17 -0.00823 0.00415 -0.00454
O18 -0.01941 -0.01894 -0.00537
O19 0.19469 0.00000 -0.34592
O20 0.00661 0.00776 0.01509
O21 0.01694 0.02839 0.02248
O22 -0.00205 0.00149 0.00729
O23 0.00487 0.00104 -0.00070
O24 -0.00016 0.00123 -0.00381
O25 -0.00212 0.00538 0.00172
O26 -0.00689 -0.01002 0.00389
O27 0.00138 0.00064 0.00200
O28 0.00164 0.00039 0.00342
O29 -0.00823 -0.00415 -0.00454
O30 -0.01941 0.01894 -0.00537
O31 0.00587 -0.00740 -0.01017
O32 0.00661 -0.00776 0.01509
O33 0.00141 0.00000 -0.00337
O34 -0.00171 0.00000 0.00399
O35 0.00286 0.00000 -0.00269
O36 -0.00016 -0.00123 -0.00381
Cl1 0.00551 0.00000 -0.00155
Cl2 -0.00459 -0.00149 0.00246
Cl3 -0.00459 0.00149 0.00246
V1 -0.00758 0.00000 -0.01057
V2 0.00163 0.00000 -0.00016
V3 -0.00493 0.00000 0.00096
V4 0.01109 0.00000 0.00602
V5 0.00346 -0.00015 -0.00574
V6 -0.00748 -0.00987 0.02063
V7 -0.13091 0.00000 0.20296
V8 0.00346 0.00015 -0.00574
V9 -0.00748 0.00987 0.02063
Sn1 0.01170 -0.00347 0.01260
Sn2 -0.01259 -0.00221 0.00324
Sn3 -0.00087 0.00000 -0.01008
Sn4 -0.00394 0.01528 0.01092
Sn5 -0.00007 -0.00076 -0.00499
Sn6 -0.01259 0.00221 0.00324
Sn7 -0.00277 0.00347 -0.00523
Sn8 0.00228 0.00000 -0.01469
Sn9 -0.00397 0.00970 -0.00597
Sn10 0.01170 0.00347 0.01260
Sn11 0.00061 0.00000 0.00143
Sn12 -0.00277 -0.00347 -0.00523
Sn13 -0.00394 -0.01528 0.01092
Sn14 -0.00007 0.00076 -0.00499
Sn15 -0.00397 -0.00970 -0.00597

O19 moved by 0.00537 0.00000 -0.01401
O1 -0.00008 0.00395 -0.00287
O2 0.00735 -0.00958 -0.00829
O3 -0.00623 0.00093 -0.00288
O4 -0.00039 0.00032 -0.00088
O5 0.00295 0.00000 0.00433
O6 0.00182 0.00000 0.00415
O7 -0.00842 -0.00737 0.01120
O8 -0.00140 0.00000 -0.00186
O9 -0.01343 0.02804 -0.02392
O10 -0.00211 0.00067 -0.00178
O11 -0.00228 0.00056 -0.00572
O12 -0.00585 0.00000 0.00257
O13 0.00646 0.00000 -0.03636
O14 0.02766 0.00000 -0.02595
O15 -0.00142 0.00000 -0.00259
O16 -0.00200 0.00000 -0.00389
O17 0.00886 -0.00493 0.00740
O18 0.01965 0.01830 0.00522
O19 -0.20676 0.00000 0.36490
O20 -0.00693 -0.00875 -0.01356
O21 -0.01343 -0.02804 -0.02392
O22 -0.00211 -0.00067 -0.00178
O23 -0.00228 -0.00056 -0.00572
O24 0.00026 -0.00189 0.00101
O25 -0.00008 -0.00395 -0.00287
O26 0.00735 0.00958 -0.00829
O27 -0.00623 -0.00093 -0.00288
O28 -0.00039 -0.00032 -0.00088
O29 0.00886 0.00493 0.00740
O30 0.01965 -0.01830 0.00522
O31 -0.00842 0.00737 0.01120
O32 -0.00693 0.00875 -0.01356
O33 -0.00090 0.00000 0.00202
O34 -0.00064 0.00000 -0.00946
O35 -0.00026 0.00000 -0.00269
O36 0.00026 0.00189 0.00101
Cl1 0.00644 0.00000 -0.00327
Cl2 0.00025 -0.00109 -0.00099
Cl3 0.00025 0.00109 -0.00099
V1 0.01211 0.00000 0.01267
V2 -0.00252 0.00000 -0.00118
V3 -0.00038 0.00000 0.00645
V4 -0.00951 0.00000 -0.00529
V5 0.00363 0.00352 0.00200
V6 0.00287 0.01351 -0.01975
V7 0.14297 0.00000 -0.21945
V8 0.00363 -0.00352 0.00200
V9 0.00287 -0.01351 -0.01975
Sn1 -0.00799 -0.00020 -0.01128
Sn2 0.01104 0.00013 -0.00188
Sn3 0.00417 0.00000 -0.00090
Sn4 0.00227 -0.01513 -0.01039
Sn5 0.00166 -0.00097 0.00891
Sn6 0.01104 -0.00013 -0.00188
Sn7 0.00681 -0.00476 0.00412
Sn8 -0.00149 0.00000 0.01303
Sn9 -0.00259 -0.00885 0.01676
Sn10 -0.00799 0.00020 -0.01128
Sn11 0.00010 0.00000 -0.00207
Sn12 0.00681 0.00476 0.00412
Sn13 0.00227 0.01513 -0.01039
Sn14 0.00166 0.00097 0.00891
Sn15 -0.00259 0.00885 0.01676

O20 moved by 0.01256 -0.00819 0.00005
O1 -0.00119 -0.00088 0.00112
O2 0.01584 -0.00720 -0.00032
O3 0.01703 -0.02075 0.00357
O4 0.00359 -0.00098 0.00282
O5 0.00454 -0.00223 0.00081
O6 0.00011 -0.00077 0.00096
O7 -0.00468 -0.01427 0.01545
O8 -0.00325 -0.01359 -0.00223
O9 0.00239 0.00022 0.00129
O10 -0.00274 -0.00434 0.00242
O11 0.00103 -0.00128 -0.00106
O12 0.02061 -0.01207 -0.01707
O13 0.00107 0.00018 -0.00140
O14 0.00841 0.01071 -0.00347
O15 -0.00042 -0.00006 -0.00088
O16 0.00110 0.00007 0.00253
O17 0.01303 0.00304 0.01285
O18 -0.00206 0.00056 -0.00175
O19 -0.00468 0.00273 -0.00172
O20 -0.16769 0.09651 -0.08891
O21 0.00275 0.00098 0.00025
O22 -0.00575 0.00181 -0.00269
O23 0.00111 0.00130 -0.00288
O24 0.00268 -0.00404 -0.00473
O25 -0.00117 0.00075 0.00116
O26 0.00248 -0.00037 -0.00363
O27 0.03208 0.00489 0.01463
O28 0.00233 0.00069 0.00385
O29 -0.00038 0.00178 0.00222
O30 -0.00075 -0.00005 -0.00141
O31 -0.00194 -0.00412 0.00091
O32 -0.00814 -0.01004 -0.00330
O33 0.00099 -0.00122 0.00211
O34 -0.00456 -0.00690 0.02116
O35 0.00216 0.00028 0.00127
O36 0.00072 0.00610 -0.00433
Cl1 0.00596 -0.00010 -0.00194
Cl2 -0.00348 -0.00123 0.00118
Cl3 -0.00341 0.00133 0.00151
V1 0.05082 -0.02605 0.02113
V2 -0.00570 0.01203 -0.00194
V3 -0.00344 0.00026 0.00120
V4 -0.00380 -0.00233 0.00052
V5 0.00354 -0.00619 -0.00766
V6 0.02669 -0.02040 0.01704
V7 0.00081 -0.00058 0.00148
V8 0.00280 0.00483 -0.00897
V9 0.00290 -0.00380 0.00358
Sn1 -0.00948 0.00836 0.00537
Sn2 -0.00049 -0.00134 -0.00458
Sn3 0.00104 0.00205 -0.00600
Sn4 0.00432 -0.00103 -0.00724
Sn5 -0.01298 0.00222 0.00662
Sn6 -0.00127 0.00098 -0.00056
Sn7 0.00609 0.01216 0.00400
Sn8 -0.00146 -0.00375 0.00431
Sn9 -0.00317 0.00179 0.00355
Sn10 -0.00397 -0.00415 0.00826
Sn11 0.00019 0.00019 -0.00267
Sn12 0.03265 -0.00237 0.00975
Sn13 -0.00060 0.00096 -0.00175
Sn14 -0.00859 0.00077 0.00089
Sn15 -0.00265 -0.00204 0.00337

O20 moved by -0.01256 0.00819 -0.00005
O1 -0.00102 -0.00067 -0.00219
O2 -0.01572 0.00788 -0.00404
O3 -0.02140 0.02055 -0.00426
O4 -0.00227 0.00087 -0.00015
O5 -0.00441 0.00225 0.00133
O6 0.00025 0.00074 -0.00116
O7 0.00237 0.01447 -0.01460
O8 0.00189 0.01344 0.00131
O9 0.00209 -0.00157 -0.00252
O10 -0.00142 0.00340 0.00316
O11 0.00167 0.00073 -0.00529
O12 -0.02225 0.01191 0.01578
O13 0.00219 -0.00018 -0.00435
O14 -0.00914 -0.01076 0.00019
O15 -0.00212 -0.00003 0.00059
O16 0.00035 -0.00008 0.00362
O17 -0.01273 -0.00370 -0.01019
O18 0.00168 -0.00199 0.00094
O19 0.00510 -0.00264 -0.00053
O20 0.16456 -0.09139 0.09009
O21 0.00172 0.00038 -0.00148
O22 0.00155 -0.00108 0.00794
O23 0.00157 -0.00075 -0.00354
O24 -0.00257 0.00329 0.00183
O25 -0.00104 0.00081 -0.00224
O26 -0.00213 -0.00013 -0.00057
O27 -0.03639 -0.00473 -0.01512
O28 -0.00104 -0.00056 -0.00120
O29 0.00067 -0.00117 0.00054
O30 0.00036 0.00150 0.00056
O31 -0.00050 0.00382 -0.00010
O32 0.00770 0.01106 0.00486
O33 -0.00047 0.00122 -0.00351
O34 0.00198 0.00689 -0.02582
O35 0.00051 -0.00026 -0.00666
O36 -0.00094 -0.00559 0.00165
Cl1 0.00601 0.00009 -0.00286
Cl2 -0.00095 -0.00136 0.00033
Cl3 -0.00103 0.00126 0.00001
V1 -0.04222 0.02038 -0.01675
V2 0.00468 -0.01202 0.00054
V3 -0.00197 -0.00027 0.00610
V4 0.00565 0.00251 0.00018
V5 0.00357 0.00928 0.00385
V6 -0.03178 0.02213 -0.02027
V7 -0.00451 0.00056 0.00531
V8 0.00429 -0.00802 0.00505
V9 -0.00608 0.00197 -0.00403
Sn1 0.01341 -0.01188 -0.00348
Sn2 -0.00134 -0.00084 0.00614
Sn3 0.00217 -0.00192 -0.00502
Sn4 -0.00618 0.00148 0.00810
Sn5 0.01447 -0.00395 -0.00299
Sn6 -0.00056 0.00121 0.00210
Sn7 -0.00205 -0.01308 -0.00524
Sn8 0.00227 0.00371 -0.00612
Sn9 -0.00345 -0.00056 0.00690
Sn10 0.00802 0.00752 -0.00653
Sn11 0.00057 -0.00020 0.00208
Sn12 -0.02860 0.00370 -0.01084
Sn13 -0.00126 -0.00138 0.00268
Sn14 0.01016 0.00096 0.00284
Sn15 -0.00394 0.00083 0.00709

O20 moved by 0.01256 0.00819 0.00005
O1 -0.00125 -0.00113 0.00002
O2 0.00491 -0.00632 -0.00349
O3 -0.00510 -0.00247 -0.00141
O4 0.00110 -0.00030 0.00094
O5 0.00040 -0.00147 0.00074
O6 0.00030 0.00062 -0.00024
O7 -0.00814 -0.00533 0.00136
O8 -0.00271 0.01040 -0.00263
O9 0.00242 -0.00148 0.00063
O10 -0.00147 0.00138 0.00349
O11 0.00129 -0.00009 -0.00208
O12 0.00358 -0.00804 -0.00368
O13 0.00134 0.00013 -0.00116
O14 0.01781 0.01171 0.00318
O15 0.00528 0.00364 0.00157
O16 0.00229 0.00079 0.00308
O17 0.01073 -0.00073 0.00809
O18 -0.00234 -0.00219 -0.00223
O19 -0.00363 0.00434 0.00825
O20 -0.19155 -0.13425 -0.08894
O21 0.00319 0.00196 0.00054
O22 -0.00206 0.00473 0.01463
O23 0.00207 0.00019 -0.00061
O24 0.00131 0.00137 -0.00259
O25 -0.00105 0.00093 0.00055
O26 0.00217 -0.00028 -0.00366
O27 0.04032 -0.01243 0.01896
O28 0.00177 -0.00026 0.00301
O29 0.00322 0.00127 0.00063
O30 -0.00056 0.00116 -0.00078
O31 -0.00108 0.00131 -0.00006
O32 -0.00602 0.00808 -0.00143
O33 0.00039 -0.00044 0.00001
O34 -0.00605 -0.00229 -0.00540
O35 0.00109 -0.00061 -0.00177
O36 0.01725 0.01245 -0.01478
Cl1 0.00521 0.00015 -0.00152
Cl2 -0.00312 -0.00133 0.00075
Cl3 -0.00225 0.00143 0.00099
V1 0.04413 0.02819 0.01072
V2 0.00264 0.00310 0.00346
V3 -0.00244 0.00093 0.00255
V4 -0.00737 -0.00948 0.00050
V5 0.00437 0.00614 -0.00563
V6 0.02748 0.01467 0.02310
V7 0.00235 0.00036 -0.00263
V8 0.00291 -0.00237 -0.00237
V9 -0.00190 -0.00921 -0.00304
Sn1 -0.00291 0.00278 0.00302
Sn2 -0.00076 -0.00135 -0.00314
Sn3 0.00032 -0.00459 -0.00944
Sn4 0.00161 0.00039 -0.00062
Sn5 -0.00040 0.00259 0.00466
Sn6 -0.00123 0.00101 0.00020
Sn7 -0.00060 -0.00684 -0.00057
Sn8 -0.00803 -0.00361 0.00545
Sn9 -0.00318 0.00072 0.00435
Sn10 -0.00394 0.00722 0.00825
Sn11 0.00040 0.00022 -0.00092
Sn12 0.07038 0.08613 0.02517
Sn13 -0.00116 -0.00087 0.00011
Sn14 -0.00935 -0.00097 0.00021
Sn15 -0.00441 -0.00175 0.00373

O20 moved by -0.01256 -0.00819 -0.00005
O1 -0.00096 -0.00044 -0.00116
O2 -0.00460 0.00691 -0.00067
O3 0.00016 0.00293 0.00052
O4 0.00012 0.00024 0.00163
O5 -0.00035 0.00146 0.00147
O6 0.00001 -0.00060 -0.00002
O7 0.00572 0.00555 -0.00051
O8 0.00116 -0.01027 0.00166
O9 0.00206 0.00013 -0.00189
O10 -0.00267 -0.00217 0.00212
O11 0.00142 -0.00043 -0.00429
O12 -0.00583 0.00805 0.00291
O13 0.00193 -0.00013 -0.00461
O14 -0.01899 -0.01198 -0.00672
O15 -0.00785 -0.00369 -0.00184
O16 -0.00083 -0.00078 0.00308
O17 -0.01041 0.00012 -0.00544
O18 0.00197 0.00071 0.00140
O19 0.00414 -0.00436 -0.01068
O20 0.18629 0.12365 0.08912
O21 0.00129 -0.00060 -0.00178
O22 -0.00213 -0.00392 -0.00884
O23 0.00064 0.00033 -0.00574
O24 -0.00126 -0.00195 -0.00023
O25 -0.00116 0.00064 -0.00168
O26 -0.00180 -0.00025 -0.00054
O27 -0.04412 0.01181 -0.01918
O28 -0.00053 0.00033 -0.00041
O29 -0.00284 -0.00071 0.00204
O30 0.00020 0.00031 -0.00004
O31 -0.00134 -0.00158 0.00085
O32 0.00595 -0.00701 0.00311
O33 0.00015 0.00043 -0.00144
O34 0.00364 0.00242 -0.00019
O35 0.00149 0.00061 -0.00368
O36 -0.01676 -0.01159 0.01158
Cl1 0.00674 -0.00015 -0.00328
Cl2 -0.00129 -0.00126 0.00076
Cl3 -0.00216 0.00116 0.00052
V1 -0.03984 -0.02822 -0.00898
V2 -0.00358 -0.00307 -0.00479
V3 -0.00290 -0.00092 0.00481
V4 0.00922 0.00936 0.00032
V5 0.00276 -0.00271 0.00190
V6 -0.03175 -0.01239 -0.02542
V7 -0.00611 -0.00035 0.00952
V8 0.00419 -0.00105 -0.00134
V9 -0.00139 0.00750 0.00252
Sn1 0.00691 -0.00649 -0.00129
Sn2 -0.00106 -0.00084 0.00474
Sn3 0.00289 0.00458 -0.00161
Sn4 -0.00344 0.00004 0.00159
Sn5 0.00205 -0.00430 -0.00095
Sn6 -0.00059 0.00118 0.00139
Sn7 0.00452 0.00556 -0.00075
Sn8 0.00894 0.00364 -0.00740
Sn9 -0.00345 0.00045 0.00614
Sn10 0.00790 -0.00345 -0.00649
Sn11 0.00035 -0.00021 0.00035
Sn12 -0.06083 -0.07590 -0.02327
Sn13 -0.00069 0.00043 0.00087
Sn14 0.01090 0.00267 0.00350
Sn15 -0.00222 0.00057 0.00676

O20 moved by -0.00537 0.00000 0.01401
O1 -0.00129 -0.00108 0.00164
O2 -0.00003 0.00001 -0.00824
O3 0.00033 -0.00520 -0.00113
O4 0.00140 -0.00017 0.00260
O5 -0.00031 -0.00120 0.00265
O6 0.00018 -0.00096 0.00143
O7 0.00199 -0.01421 0.01237
O8 -0.00166 0.00105 -0.00432
O9 0.00419 -0.00091 0.00231
O10 -0.00227 -0.00040 0.00206
O11 0.00124 -0.00066 -0.00137
O12 -0.01109 0.00933 0.00080
O13 0.00119 0.00019 0.00042
O14 0.00045 0.00173 -0.00636
O15 -0.00234 -0.00038 -0.00242
O16 0.00163 0.00026 0.00433
O17 0.00901 -0.00200 0.00813
O18 -0.00107 -0.00087 0.00139
O19 -0.00042 0.00683 0.01025
O20 -0.02233 0.00751 -0.11323
O21 0.00443 0.00223 0.00214
O22 0.00175 0.00896 0.01316
O23 0.00215 0.00015 0.00006
O24 0.00201 -0.00104 -0.00448
O25 -0.00120 0.00100 0.00143
O26 -0.00036 0.00006 -0.00389
O27 0.00745 -0.00137 -0.00405
O28 0.00224 -0.00009 0.00203
O29 -0.00125 0.00113 0.00374
O30 0.00005 0.00132 0.00089
O31 -0.00198 -0.00228 0.00084
O32 -0.00062 -0.00031 -0.00320
O33 0.00154 -0.00086 0.00216
O34 0.00500 -0.00985 0.00964
O35 0.00168 -0.00038 -0.00032
O36 -0.00821 -0.00728 -0.00012
Cl1 0.00502 0.00019 -0.00171
Cl2 -0.00321 -0.00128 0.00128
Cl3 -0.00286 0.00126 0.00121
V1 -0.00390 0.00177 0.02890
V2 -0.00188 0.00730 0.00344
V3 -0.00304 0.00003 0.00113
V4 0.00149 0.00196 0.00013
V5 0.00067 0.00236 -0.00831
V6 0.00817 0.00299 0.04103
V7 0.00086 -0.00136 -0.00646
V8 0.00388 0.00151 -0.00551
V9 -0.00209 -0.00254 0.00264
Sn1 0.00205 -0.00219 0.00094
Sn2 -0.00201 -0.00139 -0.00446
Sn3 0.00117 -0.00410 -0.00891
Sn4 0.00157 0.00150 -0.00777
Sn5 0.00157 -0.00420 0.00482
Sn6 -0.00186 0.00109 -0.00299
Sn7 0.00198 0.00026 0.00484
Sn8 0.00356 0.00339 0.00204
Sn9 -0.00287 0.00086 0.00199
Sn10 0.00913 0.00169 -0.00065
Sn11 -0.00038 0.00021 -0.00322
Sn12 -0.00410 -0.00067 0.01974
Sn13 -0.00134 -0.00048 -0.00294
Sn14 -0.00088 0.00051 0.00305
Sn15 -0.00423 -0.00096 0.00244

O20 moved by 0.00537 0.00000 -0.01401
O1 -0.00092 -0.00049 -0.00276
O2 0.00043 0.00048 0.00406
O3 -0.00526 0.00559 0.00028
O4 -0.00016 0.00009 0.00000
O5 0.00037 0.00122 -0.00045
O6 0.00018 0.00097 -0.00165
O7 -0.00448 0.01479 -0.01176
O8 0.00019 -0.00105 0.00337
O9 0.00028 -0.00046 -0.00356
O10 -0.00187 -0.00041 0.00352
O11 0.00146 0.00013 -0.00497
O12 0.00914 -0.00950 -0.00164
O13 0.00208 -0.00019 -0.00617
O14 -0.00118 -0.00175 0.00309
O15 -0.00021 0.00036 0.00213
O16 -0.00016 -0.00026 0.00184
O17 -0.00875 0.00146 -0.00543
O18 0.00071 -0.00060 -0.00222
O19 0.00075 -0.00694 -0.01277
O20 0.02411 -0.00822 0.11642
O21 0.00005 -0.00088 -0.00339
O22 -0.00581 -0.00799 -0.00739
O23 0.00056 0.00038 -0.00639
O24 -0.00194 0.00042 0.00165
O25 -0.00101 0.00056 -0.00255
O26 0.00071 -0.00058 -0.00031
O27 -0.01240 0.00114 0.00312
O28 -0.00099 0.00017 0.00055
O29 0.00159 -0.00054 -0.00101
O30 -0.00042 0.00014 -0.00171
O31 -0.00044 0.00205 -0.00004
O32 0.00048 0.00151 0.00483
O33 -0.00100 0.00088 -0.00361
O34 -0.00726 0.00973 -0.01476
O35 0.00092 0.00038 -0.00510
O36 0.00843 0.00803 -0.00275
Cl1 0.00692 -0.00019 -0.00309
Cl2 -0.00121 -0.00131 0.00022
Cl3 -0.00156 0.00133 0.00030
V1 0.00808 -0.00174 -0.02763
V2 0.00097 -0.00738 -0.00488
V3 -0.00232 -0.00003 0.00622
V4 0.00033 -0.00197 0.00061
V5 0.00640 0.00101 0.00450
V6 -0.01275 -0.00139 -0.04242
V7 -0.00461 0.00137 0.01334
V8 0.00323 -0.00485 0.00173
V9 -0.00114 0.00076 -0.00321
Sn1 0.00192 -0.00144 0.00078
Sn2 0.00020 -0.00080 0.00602
Sn3 0.00204 0.00408 -0.00216
Sn4 -0.00347 -0.00107 0.00878
Sn5 0.00009 0.00245 -0.00107
Sn6 0.00005 0.00110 0.00454
Sn7 0.00197 -0.00148 -0.00608
Sn8 -0.00270 -0.00336 -0.00387
Sn9 -0.00375 0.00031 0.00848
Sn10 -0.00521 0.00195 0.00238
Sn11 0.00115 -0.00021 0.00264
Sn12 0.00756 0.00121 -0.02121
Sn13 -0.00053 0.00004 0.00390
Sn14 0.00252 0.00121 0.00069
Sn15 -0.00240 -0.00022 0.00804

O24 moved by 0.01256 -0.00819 0.00005
O1 -0.00116 -0.00090 -0.00179
O2 0.00234 0.00615 0.00185
O3 -0.01137 -0.01015 -0.01425
O4 -0.00030 0.00025 0.00008
O5 -0.00060 0.00219 0.00205
O6 -0.00862 -0.00475 -0.00809
O7 -0.00394 0.00526 0.00233
O8 0.00248 0.01104 -0.00173
O9 0.00433 -0.00184 -0.00143
O10 -0.00176 0.00097 -0.00019
O11 0.00229 -0.00011 -0.00525
O12 -0.00343 -0.01430 0.00025
O13 0.00196 -0.00101 -0.00224
O14 0.01605 -0.00789 0.00357
O15 -0.00721 0.00065 0.00948
O16 0.00044 0.00006 0.00377
O17 0.02761 0.01854 -0.02439
O18 -0.00040 -0.00423 -0.00203
O19 0.00238 -0.00273 -0.00152
O20 0.00244 -0.00448 0.00410
O21 0.00333 -0.00024 0.00030
O22 -0.00271 0.00017 0.00279
O23 0.00125 -0.00011 -0.00325
O24 -0.12968 0.09922 0.09912
O25 -0.00136 0.00179 -0.00070
O26 0.00372 -0.00211 -0.00353
O27 -0.00386 -0.00595 0.00058
O28 0.00021 -0.00008 0.00102
O29 0.00062 0.00020 0.00112
O30 -0.00009 -0.00554 0.01151
O31 0.01583 0.00391 0.00498
O32 0.01453 -0.01484 -0.00552
O33 -0.00126 0.00175 -0.00124
O34 -0.00023 -0.00254 -0.00663
O35 0.00128 0.00007 -0.00373
O36 -0.01846 -0.03227 0.01315
Cl1 0.00613 -0.00003 -0.00289
Cl2 -0.00188 -0.00129 0.00083
Cl3 -0.00188 0.00132 0.00055
V1 0.00245 0.01642 0.00756
V2 -0.00444 -0.01122 -0.00130
V3 -0.00244 -0.00002 0.00440
V4 0.05278 -0.03117 -0.03404
V5 0.00384 0.00283 -0.00083
V6 -0.01331 -0.00065 -0.00574
V7 -0.00577 0.00720 0.00212
V8 0.00328 -0.00228 0.00141
V9 -0.01462 0.00729 -0.00290
Sn1 0.02608 -0.01335 -0.01024
Sn2 -0.00341 -0.00107 0.01344
Sn3 0.00228 -0.00063 -0.00451
Sn4 0.00093 0.00270 0.00577
Sn5 0.00754 -0.00217 0.00071
Sn6 -0.00125 0.00184 -0.00043
Sn7 0.03544 -0.01920 -0.03545
Sn8 -0.00176 0.00009 -0.00729
Sn9 -0.00353 0.00054 0.00587
Sn10 -0.00410 0.01501 0.00373
Sn11 0.00061 -0.00052 -0.00023
Sn12 0.01331 -0.00125 -0.01121
Sn13 0.00029 -0.00739 -0.01137
Sn14 -0.00004 0.00128 0.00277
Sn15 -0.00320 -0.00047 0.00476

O24 moved by -0.01256 0.00819 -0.00005
O1 -0.00105 -0.00061 0.00083
O2 -0.00229 -0.00561 -0.00591
O3 0.00667 0.01015 0.01323
O4 0.00164 -0.00043 0.00260
O5 0.00054 -0.00218 0.00012
O6 0.00881 0.00460 0.00782
O7 0.00124 -0.00495 -0.00130
O8 -0.00385 -0.01096 0.00073
O9 0.00020 0.00043 0.00017
O10 -0.00238 -0.00186 0.00563
O11 0.00039 -0.00038 -0.00118
O12 0.00139 0.01413 -0.00115
O13 0.00131 0.00098 -0.00349
O14 -0.01675 0.00758 -0.00660
O15 0.00461 -0.00041 -0.00970
O16 0.00100 -0.00006 0.00242
O17 -0.02673 -0.01839 0.02648
O18 0.00003 0.00273 0.00117
O19 -0.00191 0.00270 -0.00096
O20 -0.00267 0.00315 -0.00246
O21 0.00120 0.00160 -0.00154
O22 -0.00145 0.00074 0.00272
O23 0.00141 0.00060 -0.00315
O24 0.12916 -0.09566 -0.10220
O25 -0.00086 -0.00026 -0.00023
O26 -0.00338 0.00146 -0.00057
O27 -0.00096 0.00559 -0.00133
O28 0.00114 0.00027 0.00169
O29 -0.00034 0.00055 0.00169
O30 -0.00010 0.00675 -0.01211
O31 -0.01849 -0.00418 -0.00414
O32 -0.01500 0.01634 0.00727
O33 0.00171 -0.00171 -0.00022
O34 -0.00207 0.00249 0.00148
O35 0.00153 -0.00006 -0.00176
O36 0.01804 0.03196 -0.01558
Cl1 0.00579 0.00003 -0.00191
Cl2 -0.00252 -0.00129 0.00069
Cl3 -0.00251 0.00126 0.00096
V1 0.00182 -0.01623 -0.00592
V2 0.00394 0.01114 -0.00019
V3 -0.00303 0.00002 0.00286
V4 -0.04865 0.02866 0.03202
V5 0.00325 0.00044 -0.00304
V6 0.01011 0.00239 0.00499
V7 0.00186 -0.00701 0.00472
V8 0.00379 -0.00099 -0.00522
V9 0.01149 -0.00900 0.00238
Sn1 -0.02196 0.00926 0.01191
Sn2 0.00152 -0.00117 -0.01162
Sn3 0.00094 0.00062 -0.00661
Sn4 -0.00292 -0.00220 -0.00480
Sn5 -0.00579 0.00049 0.00313
Sn6 -0.00058 0.00042 0.00197
Sn7 -0.03255 0.01727 0.03727
Sn8 0.00261 -0.00015 0.00532
Sn9 -0.00307 0.00067 0.00458
Sn10 0.00784 -0.01114 -0.00183
Sn11 0.00017 0.00051 -0.00034
Sn12 -0.00910 0.00242 0.00965
Sn13 -0.00242 0.00679 0.01195
Sn14 0.00163 0.00045 0.00094
Sn15 -0.00340 -0.00074 0.00566

O24 moved by 0.01256 0.00819 0.00005
O1 -0.00082 -0.00003 0.00005
O2 0.01916 0.01107 0.00410
O3 -0.00883 0.00194 0.00698
O4 0.00026 -0.00006 0.00206
O5 0.00289 0.00256 0.00036
O6 -0.00132 0.00569 0.00976
O7 0.00137 0.00395 0.00021
O8 0.01408 0.01298 -0.00489
O9 0.00325 -0.00004 -0.00171
O10 -0.00188 -0.00175 -0.00011
O11 0.00190 -0.00041 -0.00462
O12 -0.00415 0.01121 0.00282
O13 0.00154 0.00017 -0.00413
O14 0.00272 -0.00596 -0.00054
O15 -0.01099 0.00842 -0.01289
O16 0.00015 -0.00031 0.00181
O17 0.02210 -0.01147 -0.02129
O18 0.00014 0.00098 -0.00028
O19 0.00007 -0.00128 -0.00053
O20 0.00119 0.00108 0.00264
O21 0.00076 -0.00034 -0.00063
O22 -0.00174 0.00205 0.00062
O23 0.00126 0.00022 -0.00364
O24 -0.17429 -0.16856 0.12998
O25 -0.00130 0.00007 -0.00082
O26 0.00197 0.00055 -0.00275
O27 -0.00297 0.00150 0.00017
O28 0.00041 0.00019 0.00127
O29 -0.00185 -0.00230 0.00339
O30 -0.00808 0.00282 -0.00756
O31 0.01246 -0.00181 0.00544
O32 0.00296 -0.00868 -0.00098
O33 0.00120 0.00055 0.00017
O34 -0.00209 0.00021 -0.00186
O35 0.00156 0.00010 -0.00293
O36 -0.00261 0.00884 0.00120
Cl1 0.00627 -0.00002 -0.00268
Cl2 -0.00201 -0.00132 0.00090
Cl3 -0.00221 0.00130 0.00045
V1 0.01008 0.00193 -0.00301
V2 -0.01209 -0.00913 -0.00283
V3 -0.00264 -0.00003 0.00337
V4 0.02745 0.01656 -0.00974
V5 0.00361 0.00058 -0.00126
V6 -0.01006 0.00216 -0.00229
V7 -0.00004 -0.00279 0.00432
V8 0.00426 -0.00057 -0.00135
V9 -0.00645 0.00495 -0.00077
Sn1 0.07633 0.11600 -0.05370
Sn2 -0.00153 -0.00107 0.00882
Sn3 0.00097 0.00023 -0.00261
Sn4 -0.00373 -0.00367 -0.00090
Sn5 0.00056 -0.00221 -0.00566
Sn6 -0.00066 0.00142 0.00016
Sn7 0.03893 0.01013 -0.04053
Sn8 0.00571 0.00188 -0.00185
Sn9 -0.00346 0.00062 0.00577
Sn10 0.00081 -0.00595 0.00081
Sn11 -0.00048 -0.00040 0.00030
Sn12 0.00211 -0.01070 0.00244
Sn13 0.00053 0.00600 -0.00781
Sn14 0.00015 0.00053 0.00277
Sn15 -0.00290 -0.00059 0.00603

O24 moved by -0.01256 -0.00819 -0.00005
O1 -0.00139 -0.00154 -0.00117
O2 -0.01824 -0.01031 -0.00814
O3 0.00402 -0.00173 -0.00777
O4 0.00097 0.00001 0.00053
O5 -0.00289 -0.00265 0.00185
O6 0.00178 -0.00557 -0.00999
O7 -0.00373 -0.00373 0.00054
O8 -0.01587 -0.01327 0.00412
O9 0.00124 -0.00132 0.00046
O10 -0.00225 0.00093 0.00569
O11 0.00081 -0.00012 -0.00172
O12 0.00196 -0.01100 -0.00358
O13 0.00173 -0.00017 -0.00161
O14 -0.00355 0.00591 -0.00281
O15 0.00865 -0.00837 0.01260
O16 0.00132 0.00031 0.00435
O17 -0.02138 0.01041 0.02352
O18 -0.00051 -0.00242 -0.00054
O19 0.00037 0.00128 -0.00185
O20 -0.00139 -0.00221 -0.00102
O21 0.00372 0.00171 -0.00062
O22 -0.00238 -0.00123 0.00499
O23 0.00145 0.00031 -0.00272
O24 0.17044 0.15789 -0.12944
O25 -0.00090 0.00150 -0.00031
O26 -0.00164 -0.00102 -0.00145
O27 -0.00181 -0.00169 -0.00101
O28 0.00083 -0.00014 0.00132
O29 0.00221 0.00285 -0.00072
O30 0.00763 -0.00140 0.00666
O31 -0.01513 0.00162 -0.00477
O32 -0.00318 0.00988 0.00262
O33 -0.00062 -0.00057 -0.00159
O34 -0.00032 -0.00021 -0.00348
O35 0.00102 -0.00010 -0.00246
O36 0.00298 -0.00795 -0.00423
Cl1 0.00568 0.00002 -0.00212
Cl2 -0.00241 -0.00127 0.00061
Cl3 -0.00220 0.00129 0.00106
V1 -0.00567 -0.00194 0.00462
V2 0.01116 0.00913 0.00157
V3 -0.00270 0.00003 0.00397
V4 -0.02596 -0.01635 0.01084
V5 0.00349 0.00278 -0.00252
V6 0.00685 -0.00031 0.00183
V7 -0.00374 0.00278 0.00255
V8 0.00284 -0.00280 -0.00243
V9 0.00324 -0.00679 0.00022
Sn1 -0.06822 -0.11037 0.05035
Sn2 -0.00027 -0.00113 -0.00728
Sn3 0.00222 -0.00023 -0.00845
Sn4 0.00183 0.00406 0.00184
Sn5 0.00107 0.00049 0.00927
Sn6 -0.00117 0.00077 0.00143
Sn7 -0.03537 -0.01070 0.04115
Sn8 -0.00484 -0.00186 0.00005
Sn9 -0.00316 0.00056 0.00470
Sn10 0.00324 0.00946 0.00091
Sn11 0.00124 0.00040 -0.00089
Sn12 0.00168 0.01192 -0.00367
Sn13 -0.00248 -0.00641 0.00877
Sn14 0.00144 0.00117 0.00093
Sn15 -0.00373 -0.00059 0.00445

O24 moved by -0.00537 0.00000 0.01401
O1 -0.00100 -0.00036 0.00280
O2 -0.00322 -0.00251 -0.01032
O3 0.00682 0.02537 0.02051
O4 0.00243 -0.00010 0.00375
O5 -0.00156 -0.00260 0.00091
O6 0.00817 0.01476 0.01411
O7 -0.00012 -0.00350 -0.00231
O8 -0.01348 -0.01392 -0.00161
O9 0.00244 -0.00174 0.00228
O10 -0.00352 -0.00035 0.00860
O11 0.00083 -0.00027 -0.00011
O12 0.00275 0.00122 -0.00740
O13 0.00160 -0.00043 0.00061
O14 -0.00554 0.00121 -0.00939
O15 0.00932 -0.02660 0.02067
O16 0.00214 0.00018 0.00549
O17 -0.03943 -0.00343 0.03051
O18 -0.00072 0.00047 -0.00007
O19 0.00068 0.00123 -0.00335
O20 -0.00339 0.00168 -0.00435
O21 0.00605 0.00130 0.00120
O22 -0.00320 -0.00182 0.00589
O23 0.00198 0.00047 -0.00198
O24 0.19657 0.03716 -0.29436
O25 -0.00052 0.00088 0.00295
O26 -0.00217 0.00047 -0.00264
O27 -0.00010 0.00164 -0.00194
O28 0.00193 0.00002 0.00237
O29 -0.00064 0.00426 0.00072
O30 0.01079 -0.01376 0.01443
O31 -0.00073 -0.00136 -0.00362
O32 -0.01308 0.01486 0.00041
O33 0.00368 -0.00074 0.00161
O34 -0.00274 0.00272 0.00049
O35 0.00201 -0.00001 -0.00119
O36 0.01394 0.01510 -0.01530
Cl1 0.00509 0.00003 -0.00146
Cl2 -0.00294 -0.00128 0.00129
Cl3 -0.00304 0.00122 0.00148
V1 0.00325 -0.01703 0.00562
V2 0.00565 0.00437 0.00719
V3 -0.00361 -0.00061 0.00069
V4 -0.03523 0.00659 0.04715
V5 0.00259 0.00194 -0.00443
V6 0.00837 0.00168 0.01054
V7 -0.00760 0.00560 0.00095
V8 0.00386 -0.00224 -0.00732
V9 0.00550 -0.00208 0.00803
Sn1 -0.04881 -0.06481 0.05659
Sn2 0.00023 -0.00117 -0.01527
Sn3 0.00261 0.00047 -0.01141
Sn4 -0.00492 -0.00368 -0.00404
Sn5 -0.01087 -0.00050 0.00153
Sn6 -0.00256 0.00032 -0.00125
Sn7 -0.06922 0.00631 0.11854
Sn8 -0.01061 0.00052 -0.00080
Sn9 -0.00352 0.00063 0.00160
Sn10 0.00575 -0.00178 0.00141
Sn11 -0.00073 0.00074 -0.00226
Sn12 -0.00064 0.01368 0.00908
Sn13 -0.01411 -0.00102 -0.00697
Sn14 0.00073 0.00063 0.00136
Sn15 -0.00420 -0.00004 0.00180

O24 moved by 0.00537 0.00000 -0.01401
O1 -0.00123 -0.00117 -0.00379
O2 0.00323 0.00293 0.00616
O3 -0.01137 -0.02455 -0.02100
O4 -0.00108 -0.00009 -0.00106
O5 0.00149 0.00255 0.00130
O6 -0.00803 -0.01506 -0.01461
O7 -0.00249 0.00377 0.00329
O8 0.01178 0.01361 0.00060
O9 0.00209 0.00037 -0.00354
O10 -0.00061 -0.00054 -0.00315
O11 0.00182 -0.00023 -0.00629
O12 -0.00480 -0.00145 0.00644
O13 0.00167 0.00041 -0.00634
O14 0.00457 -0.00110 0.00612
O15 -0.01152 0.02603 -0.02053
O16 -0.00068 -0.00017 0.00069
O17 0.04074 0.00280 -0.02832
O18 0.00037 -0.00193 -0.00070
O19 -0.00028 -0.00125 0.00095
O20 0.00317 -0.00293 0.00592
O21 -0.00154 0.00006 -0.00243
O22 -0.00097 0.00270 -0.00034
O23 0.00069 0.00004 -0.00442
O24 -0.19188 -0.04015 0.28073
O25 -0.00170 0.00066 -0.00393
O26 0.00245 -0.00107 -0.00149
O27 -0.00472 -0.00192 0.00110
O28 -0.00058 0.00017 0.00032
O29 0.00090 -0.00376 0.00203
O30 -0.01123 0.01537 -0.01528
O31 -0.00166 0.00115 0.00458
O32 0.01261 -0.01327 0.00113
O33 -0.00324 0.00075 -0.00304
O34 0.00042 -0.00272 -0.00565
O35 0.00078 0.00002 -0.00430
O36 -0.01389 -0.01454 0.01243
Cl1 0.00683 -0.00003 -0.00334
Cl2 -0.00147 -0.00130 0.00022
Cl3 -0.00137 0.00136 0.00003
V1 0.00112 0.01695 -0.00380
V2 -0.00614 -0.00441 -0.00855
V3 -0.00184 0.00060 0.00659
V4 0.03858 -0.00820 -0.04713
V5 0.00449 0.00134 0.00056
V6 -0.01148 0.00010 -0.01121
V7 0.00379 -0.00555 0.00585
V8 0.00322 -0.00105 0.00344
V9 -0.00861 0.00029 -0.00854
Sn1 0.05475 0.06541 -0.05572
Sn2 -0.00205 -0.00105 0.01689
Sn3 0.00061 -0.00047 0.00025
Sn4 0.00303 0.00417 0.00486
Sn5 0.01242 -0.00118 0.00231
Sn6 0.00072 0.00189 0.00278
Sn7 0.06484 -0.00717 -0.10725
Sn8 0.01137 -0.00056 -0.00097
Sn9 -0.00309 0.00060 0.00883
Sn10 -0.00178 0.00548 0.00026
Sn11 0.00150 -0.00073 0.00167
Sn12 0.00460 -0.01237 -0.01029
Sn13 0.01219 0.00049 0.00767
Sn14 0.00089 0.00107 0.00239
Sn15 -0.00240 -0.00118 0.00863

O33 moved by 0.01256 -0.00819 0.00005
O1 0.02404 -0.03279 -0.03516
O2 -0.00149 0.00041 0.00153
O3 -0.00022 0.00032 0.00041
O4 -0.00333 -0.00064 -0.00528
O5 0.00244 0.00055 -0.00038
O6 0.03584 0.00580 0.02599
O7 -0.00910 -0.00283 0.01338
O8 -0.00085 0.00102 0.00064
O9 -0.00192 -0.01178 -0.00056
O10 -0.00221 0.00011 0.00164
O11 -0.00041 -0.00096 -0.00435
O12 -0.00052 0.00004 0.00021
O13 0.00470 -0.00287 -0.00258
O14 0.00122 -0.00142 0.00333
O15 0.00111 -0.00014 0.00108
O16 0.00126 -0.00053 0.00225
O17 0.00084 0.00077 0.00100
O18 0.00344 -0.00622 0.00027
O19 -0.00019 -0.00139 -0.00030
O20 0.00086 -0.00141 0.00283
O21 0.00029 -0.00554 -0.00138
O22 -0.00205 -0.00006 0.00217
O23 0.00104 -0.00011 -0.00329
O24 -0.00098 0.00208 0.00170
O25 -0.00169 0.01592 -0.00789
O26 0.00029 -0.00061 0.00017
O27 0.00011 -0.00028 0.00060
O28 -0.00047 0.00053 -0.00191
O29 0.00236 -0.00216 0.00056
O30 0.00148 0.00236 -0.00025
O31 -0.00367 -0.00080 -0.00552
O32 -0.00022 0.00063 0.00140
O33 -0.19802 0.09975 -0.05870
O34 -0.00135 -0.00001 -0.00248
O35 -0.00117 0.00386 0.01125
O36 0.00047 -0.00098 0.00142
Cl1 0.00797 0.00004 -0.00364
Cl2 0.00225 -0.00280 0.00143
Cl3 -0.00054 0.00228 0.00176
V1 0.00151 0.00044 -0.00051
V2 0.00321 -0.00755 -0.00083
V3 0.01225 -0.01597 0.02708
V4 -0.00915 0.00073 -0.01057
V5 0.00412 0.00310 -0.00214
V6 0.00053 0.00592 -0.00384
V7 -0.00258 0.00586 0.00349
V8 0.00685 -0.00411 -0.00145
V9 -0.00198 0.00108 -0.00154
Sn1 0.00050 -0.00559 0.00045
Sn2 0.00391 -0.00086 0.00325
Sn3 0.00054 0.00095 -0.00391
Sn4 0.03986 -0.03561 0.01965
Sn5 -0.00125 -0.00059 0.00038
Sn6 -0.00093 0.00246 0.00217
Sn7 0.00233 -0.00090 -0.00266
Sn8 -0.00115 0.00013 -0.00360
Sn9 -0.00105 0.01309 0.01522
Sn10 -0.00175 0.00500 -0.00076
Sn11 0.06505 -0.00867 0.00953
Sn12 0.00124 0.00054 -0.00350
Sn13 0.02011 -0.01690 0.00201
Sn14 -0.00112 0.00044 0.00071
Sn15 -0.00272 -0.00316 0.00813

O33 moved by -0.01256 0.00819 -0.00005
O1 -0.02561 0.03050 0.03318
O2 0.00187 0.00010 -0.00578
O3 -0.00458 -0.00008 -0.00123
O4 0.00455 0.00065 0.00789
O5 -0.00246 -0.00056 0.00261
O6 -0.03494 -0.00550 -0.02575
O7 0.00662 0.00326 -0.01265
O8 -0.00062 -0.00102 -0.00162
O9 0.00635 0.01037 -0.00069
O10 -0.00193 -0.00094 0.00397
O11 0.00313 0.00044 -0.00200
O12 -0.00159 -0.00004 -0.00106
O13 -0.00143 0.00282 -0.00314
O14 -0.00193 0.00141 -0.00668
O15 -0.00365 0.00014 -0.00135
O16 0.00021 0.00053 0.00394
O17 -0.00049 -0.00136 0.00174
O18 -0.00386 0.00482 -0.00112
O19 0.00062 0.00139 -0.00208
O20 -0.00109 0.00030 -0.00124
O21 0.00430 0.00691 0.00017
O22 -0.00209 0.00088 0.00346
O23 0.00170 0.00063 -0.00306
O24 0.00105 -0.00270 -0.00457
O25 -0.00086 -0.01459 0.00706
O26 0.00011 0.00008 -0.00444
O27 -0.00491 0.00004 -0.00142
O28 0.00173 -0.00049 0.00457
O29 -0.00200 0.00273 0.00217
O30 -0.00189 -0.00093 -0.00060
O31 0.00139 0.00044 0.00616
O32 -0.00001 0.00049 0.00019
O33 0.19957 -0.09260 0.05652
O34 -0.00105 0.00001 -0.00284
O35 0.00386 -0.00395 -0.01669
O36 -0.00038 0.00163 -0.00430
Cl1 0.00396 -0.00004 -0.00114
Cl2 -0.00663 0.00019 0.00008
Cl3 -0.00392 0.00029 -0.00022
V1 0.00293 -0.00044 0.00220
V2 -0.00424 0.00750 -0.00045
V3 -0.01716 0.01568 -0.02027
V4 0.01098 -0.00071 0.01133
V5 0.00296 0.00028 -0.00169
V6 -0.00381 -0.00423 0.00339
V7 -0.00117 -0.00585 0.00338
V8 0.00026 0.00074 -0.00237
V9 -0.00129 -0.00278 0.00107
Sn1 0.00348 0.00197 0.00135
Sn2 -0.00576 -0.00139 -0.00171
Sn3 0.00266 -0.00094 -0.00717
Sn4 -0.03805 0.03037 -0.01542
Sn5 0.00284 -0.00113 0.00336
Sn6 -0.00102 -0.00018 -0.00064
Sn7 0.00165 -0.00026 0.00141
Sn8 0.00201 -0.00013 0.00177
Sn9 -0.00553 -0.01190 -0.00476
Sn10 0.00573 -0.00138 0.00254
Sn11 -0.06989 0.00816 -0.01176
Sn12 0.00273 0.00063 0.00226
Sn13 -0.02215 0.01632 -0.00109
Sn14 0.00271 0.00128 0.00304
Sn15 -0.00396 0.00212 0.00223

O33 moved by -0.00537 0.00000 0.01401
O1 -0.01848 0.02120 0.00490
O2 -0.00124 -0.00039 0.00125
O3 -0.00248 0.00019 0.00141
O4 0.00158 0.00413 0.00643
O5 -0.00793 0.00000 0.00262
O6 0.00937 0.00000 -0.00253
O7 -0.00242 -0.01476 0.01655
O8 0.00077 0.00000 0.00288
O9 0.00270 -0.00091 -0.00392
O10 -0.00207 0.00026 0.00562
O11 0.00272 0.00101 -0.00469
O12 -0.00333 0.00000 0.00244
O13 0.00199 0.00000 -0.00609
O14 -0.00148 0.00000 0.00072
O15 -0.00096 0.00000 0.00123
O16 0.00066 0.00000 0.00380
O17 -0.00018 -0.00074 -0.00062
O18 -0.00034 -0.00148 -0.00239
O19 0.00186 0.00000 -0.00372
O20 0.00167 -0.00215 0.00389
O21 0.00270 0.00091 -0.00392
O22 -0.00207 -0.00026 0.00562
O23 0.00272 -0.00101 -0.00469
O24 0.00037 0.00008 -0.00032
O25 -0.01848 -0.02120 0.00490
O26 -0.00124 0.00039 0.00125
O27 -0.00248 -0.00019 0.00141
O28 0.00158 -0.00413 0.00643
O29 -0.00018 0.00074 -0.00062
O30 -0.00034 0.00148 -0.00239
O31 -0.00242 0.01476 0.01655
O32 0.00167 0.00215 0.00389
O33 0.02059 0.00000 -0.08835
O34 -0.00190 0.00000 0.00457
O35 0.02114 0.00000 0.02135
O36 0.00037 -0.00008 -0.00032
Cl1 0.00388 0.00000 -0.00165
Cl2 -0.00339 -0.00061 0.00071
Cl3 -0.00339 0.00061 0.00071
V1 0.00238 0.00000 -0.00660
V2 0.00385 0.00000 -0.01198
V3 0.00795 0.00000 -0.02448
V4 -0.00074 0.00000 -0.00166
V5 0.00105 0.00605 -0.00731
V6 0.00154 0.00823 -0.00338
V7 -0.00330 0.00000 0.00899
V8 0.00105 -0.00605 -0.00731
V9 0.00154 -0.00823 -0.00338
Sn1 0.00406 -0.00033 0.00012
Sn2 -0.00071 -0.00091 0.00505
Sn3 0.00256 0.00000 -0.00771
Sn4 -0.00497 -0.00275 0.02720
Sn5 0.00175 -0.00102 -0.00231
Sn6 -0.00071 0.00091 0.00505
Sn7 0.00100 -0.00128 -0.00565
Sn8 0.00059 0.00000 -0.00397
Sn9 -0.00474 -0.00683 0.00356
Sn10 0.00406 0.00033 0.00012
Sn11 -0.01276 0.00000 0.01794
Sn12 0.00100 0.00128 -0.00565
Sn13 -0.00497 0.00275 0.02720
Sn14 0.00175 0.00102 -0.00231
Sn15 -0.00474 0.00683 0.00356

O33 moved by 0.00537 0.00000 -0.01401
O1 0.01653 -0.02304 -0.00596
O2 0.00160 0.00090 -0.00545
O3 -0.00227 0.00004 -0.00223
O4 -0.00034 -0.00432 -0.00390
O5 0.00781 0.00000 -0.00028
O6 -0.00915 0.00000 0.00218
O7 0.00004 0.01477 -0.01551
O8 -0.00222 0.00000 -0.00383
O9 0.00178 -0.00042 0.00269
O10 -0.00208 -0.00110 -0.00004
O11 -0.00003 -0.00155 -0.00164
O12 0.00121 0.00000 -0.00326
O13 0.00130 0.00000 0.00037
O14 0.00071 0.00000 -0.00402
O15 -0.00152 0.00000 -0.00150
O16 0.00081 0.00000 0.00236
O17 0.00050 0.00013 0.00334
O18 -0.00004 0.00004 0.00155
O19 -0.00143 0.00000 0.00132
O20 -0.00188 0.00101 -0.00227
O21 0.00178 0.00042 0.00269
O22 -0.00208 0.00110 -0.00004
O23 -0.00003 0.00155 -0.00164
O24 -0.00027 -0.00073 -0.00257
O25 0.01653 0.02304 -0.00596
O26 0.00160 -0.00090 -0.00545
O27 -0.00227 -0.00004 -0.00223
O28 -0.00034 0.00432 -0.00390
O29 0.00050 -0.00013 0.00334
O30 -0.00004 -0.00004 0.00155
O31 0.00004 -0.01477 -0.01551
O32 -0.00188 -0.00101 -0.00227
O33 -0.02157 0.00000 0.08924
O34 -0.00049 0.00000 -0.00992
O35 -0.01886 0.00000 -0.02724
O36 -0.00027 0.00073 -0.00257
Cl1 0.00809 0.00000 -0.00316
Cl2 -0.00102 -0.00199 0.00082
Cl3 -0.00102 0.00199 0.00082
V1 0.00203 0.00000 0.00829
V2 -0.00477 0.00000 0.01049
V3 -0.01256 0.00000 0.03027
V4 0.00262 0.00000 0.00248
V5 0.00612 -0.00274 0.00355
V6 -0.00473 -0.00643 0.00286
V7 -0.00044 0.00000 -0.00210
V8 0.00612 0.00274 0.00355
V9 -0.00473 0.00643 0.00286
Sn1 -0.00007 -0.00325 0.00163
Sn2 -0.00111 -0.00127 -0.00351
Sn3 0.00063 0.00000 -0.00336
Sn4 0.00316 0.00320 -0.02656
Sn5 -0.00020 -0.00070 0.00604
Sn6 -0.00111 0.00127 -0.00351
Sn7 0.00294 0.00012 0.00441
Sn8 0.00023 0.00000 0.00213
Sn9 -0.00191 0.00806 0.00686
Sn10 -0.00007 0.00325 0.00163
Sn11 0.01411 0.00000 -0.01865
Sn12 0.00294 -0.00012 0.00441
Sn13 0.00316 -0.00320 -0.02656
Sn14 -0.00020 0.00070 0.00604
Sn15 -0.00191 -0.00806 0.00686

O34 moved by 0.01256 -0.00819 0.00005
O1 -0.00020 -0.00083 -0.00058
O2 0.00250 0.00005 -0.00312
O3 0.02267 -0.02279 -0.01874
O4 0.00605 -0.00411 0.00785
O5 0.00071 0.00009 0.00006
O6 -0.00013 -0.00023 -0.00071
O7 -0.00099 -0.00086 0.00055
O8 -0.00008 -0.00168 0.00022
O9 0.00229 -0.00056 -0.00059
O10 -0.00290 -0.00760 0.00217
O11 0.00004 -0.00526 0.00165
O12 0.00065 -0.00145 -0.00406
O13 0.00216 0.00013 -0.00412
O14 -0.00073 0.00055 -0.00084
O15 0.00159 -0.00220 0.00135
O16 0.00149 -0.00150 0.00275
O17 0.00102 -0.00036 0.00092
O18 -0.00048 -0.00066 -0.00102
O19 0.00027 0.00025 -0.00161
O20 -0.00113 -0.00415 0.01163
O21 0.00194 0.00063 -0.00145
O22 -0.00250 -0.01117 0.00670
O23 -0.00101 -0.00264 -0.00646
O24 0.00081 -0.00304 -0.00415
O25 -0.00079 0.00123 -0.00145
O26 0.00050 0.00001 -0.00176
O27 -0.00186 0.01108 -0.00503
O28 -0.00382 0.00293 -0.00134
O29 -0.00005 0.00040 0.00063
O30 -0.00071 0.00070 -0.00143
O31 -0.00123 -0.00085 -0.00035
O32 -0.00710 -0.00036 -0.00200
O33 0.00011 0.00000 -0.00136
O34 -0.08521 0.08393 0.03751
O35 -0.00329 0.01092 -0.00295
O36 -0.00068 0.00032 -0.00152
Cl1 0.00578 -0.00037 -0.00224
Cl2 0.00599 -0.00328 -0.00435
Cl3 -0.00162 0.00204 -0.00032
V1 0.03991 -0.01280 -0.03634
V2 -0.00109 0.00047 -0.00057
V3 -0.00300 -0.00281 0.00244
V4 0.00007 0.00134 0.00081
V5 0.02164 -0.01146 0.00012
V6 -0.00406 0.00196 -0.00196
V7 -0.00176 0.00016 0.00503
V8 0.02338 -0.03536 0.01519
V9 -0.00005 -0.00140 0.00175
Sn1 0.00028 -0.00088 0.00504
Sn2 -0.00011 -0.00128 0.00040
Sn3 0.00162 0.00809 -0.00412
Sn4 -0.00070 0.00001 0.00125
Sn5 -0.00992 0.00055 -0.00103
Sn6 -0.00122 0.00125 0.00229
Sn7 0.00608 0.00849 0.00173
Sn8 -0.00459 -0.00070 -0.00414
Sn9 -0.00991 0.00302 0.00446
Sn10 0.00147 0.00008 0.00264
Sn11 0.00053 -0.00002 0.00147
Sn12 0.00675 0.00225 -0.00552
Sn13 -0.00061 -0.00010 0.00208
Sn14 -0.00126 -0.00027 -0.00010
Sn15 -0.00355 0.00005 0.00671

O34 moved by -0.01256 0.00819 -0.00005
O1 -0.00203 -0.00071 -0.00045
O2 -0.00213 0.00050 -0.00111
O3 -0.02696 0.02254 0.01726
O4 -0.00472 0.00386 -0.00516
O5 -0.00070 -0.00009 0.00217
O6 0.00048 0.00023 0.00050
O7 -0.00145 0.00112 0.00027
O8 -0.00139 0.00169 -0.00120
O9 0.00219 -0.00081 -0.00064
O10 -0.00124 0.00674 0.00336
O11 0.00259 0.00469 -0.00794
O12 -0.00296 0.00142 0.00341
O13 0.00109 -0.00014 -0.00161
O14 0.00001 -0.00056 -0.00249
O15 -0.00412 0.00220 -0.00165
O16 -0.00003 0.00147 0.00343
O17 -0.00068 -0.00022 0.00182
O18 0.00012 -0.00082 0.00023
O19 0.00015 -0.00026 -0.00076
O20 0.00097 0.00301 -0.01013
O21 0.00254 0.00073 0.00022
O22 -0.00162 0.01224 -0.00124
O23 0.00367 0.00312 0.00010
O24 -0.00073 0.00240 0.00126
O25 -0.00143 0.00034 0.00038
O26 -0.00017 -0.00054 -0.00244
O27 -0.00313 -0.01144 0.00429
O28 0.00513 -0.00282 0.00400
O29 0.00039 0.00019 0.00212
O30 0.00035 0.00077 0.00063
O31 -0.00122 0.00060 0.00119
O32 0.00691 0.00161 0.00375
O33 0.00039 0.00001 -0.00005
O34 0.08288 -0.08245 -0.04415
O35 0.00595 -0.01102 -0.00257
O36 0.00077 0.00028 -0.00133
Cl1 0.00616 0.00037 -0.00256
Cl2 -0.01055 0.00076 0.00601
Cl3 -0.00279 0.00054 0.00183
V1 -0.03586 0.01325 0.03824
V2 0.00021 -0.00048 -0.00078
V3 -0.00239 0.00277 0.00486
V4 0.00175 -0.00132 -0.00006
V5 -0.01448 0.01482 -0.00399
V6 0.00084 -0.00018 0.00142
V7 -0.00199 -0.00016 0.00179
V8 -0.01618 0.03063 -0.01751
V9 -0.00321 -0.00036 -0.00233
Sn1 0.00371 -0.00285 -0.00331
Sn2 -0.00171 -0.00091 0.00114
Sn3 0.00158 -0.00811 -0.00704
Sn4 -0.00117 0.00044 -0.00035
Sn5 0.01149 -0.00230 0.00477
Sn6 -0.00062 0.00093 -0.00075
Sn7 -0.00207 -0.00975 -0.00293
Sn8 0.00549 0.00073 0.00237
Sn9 0.00336 -0.00179 0.00597
Sn10 0.00252 0.00364 -0.00095
Sn11 0.00022 0.00002 -0.00210
Sn12 -0.00284 -0.00099 0.00437
Sn13 -0.00125 -0.00035 -0.00116
Sn14 0.00290 0.00199 0.00387
Sn15 -0.00304 -0.00123 0.00373

O34 moved by -0.00537 0.00000 0.01401
O1 -0.00099 -0.00179 0.00717
O2 -0.00240 0.00068 -0.00538
O3 -0.03403 0.02967 0.00227
O4 0.01203 -0.00277 0.00598
O5 -0.00593 0.00000 0.00842
O6 0.00232 0.00000 0.00419
O7 -0.00223 -0.00213 0.00486
O8 -0.00208 0.00000 -0.00448
O9 0.00250 -0.00193 0.00337
O10 -0.00286 -0.01177 -0.01537
O11 0.00111 -0.00922 0.00408
O12 -0.02455 0.00000 0.03022
O13 0.00049 0.00000 0.00437
O14 0.00285 0.00000 -0.00599
O15 -0.00194 0.00000 -0.00509
O16 0.00066 0.00000 0.00164
O17 0.00075 -0.00022 0.00557
O18 0.00210 -0.00223 0.00519
O19 -0.00136 0.00000 0.00503
O20 0.01299 -0.02208 0.01569
O21 0.00250 0.00193 0.00337
O22 -0.00286 0.01177 -0.01537
O23 0.00111 0.00922 0.00408
O24 -0.00177 0.00440 0.00154
O25 -0.00099 0.00179 0.00717
O26 -0.00240 -0.00068 -0.00538
O27 -0.03403 -0.02967 0.00227
O28 0.01203 0.00277 0.00598
O29 0.00075 0.00022 0.00557
O30 0.00210 0.00223 0.00519
O31 -0.00223 0.00213 0.00486
O32 0.01299 0.02208 0.01569
O33 0.00048 0.00000 0.00688
O34 0.07821 0.00000 -0.30283
O35 0.01076 0.00000 0.04268
O36 -0.00177 -0.00440 0.00154
Cl1 0.00641 0.00000 -0.00275
Cl2 -0.01200 0.00065 0.00631
Cl3 -0.01200 -0.00065 0.00631
V1 -0.02854 0.00000 0.14793
V2 0.00058 0.00000 -0.00008
V3 -0.01017 0.00000 -0.00492
V4 0.00222 0.00000 -0.00261
V5 -0.00665 -0.01215 0.01867
V6 -0.00978 0.00085 -0.00876
V7 -0.00145 0.00000 -0.00967
V8 -0.00665 0.01215 0.01867
V9 -0.00978 -0.00085 -0.00876
Sn1 0.00902 -0.01215 -0.00916
Sn2 0.00078 -0.00097 -0.00704
Sn3 0.00218 0.00000 -0.00508
Sn4 -0.00125 0.00278 -0.01024
Sn5 0.01216 -0.00066 0.01529
Sn6 0.00078 0.00097 -0.00704
Sn7 0.00032 -0.01853 0.01366
Sn8 0.00132 0.00000 0.00939
Sn9 0.00021 0.00495 -0.00318
Sn10 0.00902 0.01215 -0.00916
Sn11 0.00757 0.00000 -0.01821
Sn12 0.00032 0.01853 0.01366
Sn13 -0.00125 -0.00278 -0.01024
Sn14 0.01216 0.00066 0.01529
Sn15 0.00021 -0.00495 -0.00318

O34 moved by 0.00537 0.00000 -0.01401
O1 -0.00123 0.00021 -0.00831
O2 0.00277 -0.00016 0.00127
O3 0.02969 -0.02995 -0.00262
O4 -0.01065 0.00274 -0.00337
O5 0.00612 0.00000 -0.00637
O6 -0.00198 0.00000 -0.00445
O7 -0.00023 0.00240 -0.00406
O8 0.00068 0.00000 0.00356
O9 0.00192 0.00058 -0.00470
O10 -0.00138 0.01081 0.02084
O11 0.00152 0.00885 -0.01066
O12 0.02331 0.00000 -0.03211
O13 0.00277 0.00000 -0.01022
O14 -0.00362 0.00000 0.00272
O15 -0.00042 0.00000 0.00489
O16 0.00078 0.00000 0.00457
O17 -0.00042 -0.00039 -0.00295
O18 -0.00251 0.00081 -0.00611
O19 0.00179 0.00000 -0.00752
O20 -0.01363 0.02147 -0.01417
O21 0.00192 -0.00058 -0.00470
O22 -0.00138 -0.01081 0.02084
O23 0.00152 -0.00885 -0.01066
O24 0.00190 -0.00510 -0.00441
O25 -0.00123 -0.00021 -0.00831
O26 0.00277 0.00016 0.00127
O27 0.02969 0.02995 -0.00262
O28 -0.01065 -0.00274 -0.00337
O29 -0.00042 0.00039 -0.00295
O30 -0.00251 -0.00081 -0.00611
O31 -0.00023 -0.00240 -0.00406
O32 -0.01363 -0.02147 -0.01417
O33 0.00001 0.00000 -0.00832
O34 -0.08729 0.00000 0.31457
O35 -0.00762 0.00000 -0.04721
O36 0.00190 0.00510 -0.00441
Cl1 0.00557 0.00000 -0.00205
Cl2 0.00755 -0.00316 -0.00474
Cl3 0.00755 0.00316 -0.00474
V1 0.03793 0.00000 -0.16651
V2 -0.00144 0.00000 -0.00129
V3 0.00478 0.00000 0.01238
V4 -0.00043 0.00000 0.00341
V5 0.01412 0.01696 -0.02076
V6 0.00671 0.00097 0.00838
V7 -0.00227 0.00000 0.01675
V8 0.01412 -0.01696 -0.02076
V9 0.00671 -0.00097 0.00838
Sn1 -0.00522 0.00877 0.01105
Sn2 -0.00263 -0.00121 0.00878
Sn3 0.00098 0.00000 -0.00621
Sn4 -0.00062 -0.00236 0.01129
Sn5 -0.01060 -0.00108 -0.01173
Sn6 -0.00263 0.00121 0.00878
Sn7 0.00355 0.01741 -0.01516
Sn8 -0.00066 0.00000 -0.01142
Sn9 -0.00672 -0.00371 0.01373
Sn10 -0.00522 -0.00877 0.01105
Sn11 -0.00677 0.00000 0.01768
Sn12 0.00355 -0.01741 -0.01516
Sn13 -0.00062 0.00236 0.01129
Sn14 -0.01060 0.00108 -0.01173
Sn15 -0.00672 0.00371 0.01373

O35 moved by 0.01256 -0.00819 0.00005
O1 0.00401 -0.00935 0.00730
O2 -0.00033 0.00075 -0.00227
O3 -0.00188 0.00155 -0.00123
O4 0.02934 -0.02822 -0.01877
O5 0.00022 0.00032 -0.00697
O6 0.00235 0.00025 0.00231
O7 -0.00217 -0.00040 0.00231
O8 -0.00115 -0.00092 -0.00106
O9 0.00088 -0.00252 0.00080
O10 -0.00481 -0.00923 -0.00701
O11 -0.00062 -0.00714 -0.00245
O12 -0.00077 0.00025 -0.00001
O13 0.00229 -0.00042 -0.00283
O14 -0.00036 -0.00008 -0.00008
O15 0.00079 -0.00079 -0.00033
O16 0.00197 -0.00212 0.00277
O17 0.00025 -0.00012 0.00250
O18 0.00177 -0.00216 0.00096
O19 -0.00028 -0.00013 -0.00002
O20 0.00034 -0.00096 0.00155
O21 0.00084 0.00172 -0.00049
O22 -0.00140 -0.00363 0.00445
O23 -0.00105 -0.00728 -0.00593
O24 0.00006 -0.00003 -0.00086
O25 0.00035 0.00821 0.00367
O26 -0.00028 -0.00072 -0.00149
O27 -0.00215 -0.00044 -0.00027
O28 -0.00426 0.01853 -0.00665
O29 0.00032 -0.00073 0.00132
O30 0.00109 0.00186 0.00089
O31 -0.00228 0.00076 0.00246
O32 0.00012 0.00184 0.00103
O33 -0.00236 0.00395 0.01636
O34 -0.00585 0.01100 0.00425
O35 -0.16036 0.09231 -0.00022
O36 0.00015 -0.00002 -0.00083
Cl1 0.00910 -0.00033 -0.00396
Cl2 0.02012 -0.00696 0.00132
Cl3 0.00433 0.00492 0.00162
V1 0.00328 -0.00107 -0.00164
V2 0.00258 -0.00026 -0.00071
V3 0.06062 -0.01912 0.00772
V4 -0.00076 0.00036 -0.00128
V5 0.02058 -0.02869 0.00907
V6 -0.00118 0.00129 -0.00176
V7 -0.00263 0.00078 0.00153
V8 0.02777 -0.02553 -0.00410
V9 -0.00057 -0.00126 -0.00125
Sn1 0.00022 -0.00422 0.00052
Sn2 0.00117 -0.00133 -0.00170
Sn3 0.00029 0.00822 -0.00588
Sn4 -0.00118 0.00371 -0.00812
Sn5 -0.00243 -0.00033 0.00542
Sn6 -0.00045 0.00431 0.00159
Sn7 0.00049 -0.00117 0.00332
Sn8 -0.00143 -0.00026 -0.00183
Sn9 -0.01394 0.01351 0.00607
Sn10 -0.00014 0.00377 0.00068
Sn11 0.01956 -0.00914 -0.00467
Sn12 0.00229 0.00159 -0.00147
Sn13 -0.00131 -0.00455 -0.00513
Sn14 0.00016 0.00056 0.00266
Sn15 -0.00131 -0.00472 0.00686

O35 moved by -0.01256 0.00819 -0.00005
O1 -0.00616 0.00774 -0.00826
O2 0.00067 -0.00022 -0.00195
O3 -0.00295 -0.00129 0.00043
O4 -0.02741 0.02746 0.02075
O5 -0.00017 -0.00031 0.00908
O6 -0.00201 -0.00024 -0.00251
O7 -0.00027 0.00066 -0.00149
O8 -0.00030 0.00092 0.00011
O9 0.00358 0.00115 -0.00203
O10 0.00062 0.00836 0.01256
O11 0.00328 0.00665 -0.00399
O12 -0.00136 -0.00026 -0.00078
O13 0.00099 0.00041 -0.00289
O14 -0.00037 0.00008 -0.00324
O15 -0.00329 0.00079 0.00006
O16 -0.00052 0.00207 0.00338
O17 0.00009 -0.00045 0.00023
O18 -0.00212 0.00067 -0.00175
O19 0.00070 0.00013 -0.00235
O20 -0.00052 -0.00022 0.00008
O21 0.00364 -0.00034 -0.00074
O22 -0.00283 0.00449 0.00114
O23 0.00375 0.00780 -0.00044
O24 0.00004 -0.00060 -0.00200
O25 -0.00257 -0.00650 -0.00465
O26 0.00063 0.00019 -0.00271
O27 -0.00264 0.00017 -0.00056
O28 0.00533 -0.01835 0.00916
O29 0.00002 0.00133 0.00144
O30 -0.00143 -0.00038 -0.00169
O31 -0.00016 -0.00102 -0.00163
O32 -0.00030 -0.00066 0.00062
O33 0.00270 -0.00387 -0.01778
O34 0.00346 -0.01101 -0.00911
O35 0.15701 -0.09242 -0.00493
O36 -0.00006 0.00065 -0.00202
Cl1 0.00289 0.00033 -0.00087
Cl2 -0.02515 0.00464 0.00006
Cl3 -0.00874 -0.00238 -0.00014
V1 0.00122 0.00110 0.00312
V2 -0.00347 0.00026 -0.00065
V3 -0.05986 0.01922 0.00059
V4 0.00258 -0.00036 0.00202
V5 -0.01296 0.03290 -0.01379
V6 -0.00204 0.00049 0.00122
V7 -0.00113 -0.00078 0.00530
V8 -0.02080 0.02147 -0.00044
V9 -0.00266 -0.00052 0.00070
Sn1 0.00372 0.00055 0.00122
Sn2 -0.00298 -0.00088 0.00326
Sn3 0.00291 -0.00825 -0.00520
Sn4 -0.00064 -0.00328 0.00896
Sn5 0.00401 -0.00141 -0.00159
Sn6 -0.00140 -0.00213 -0.00004
Sn7 0.00346 -0.00004 -0.00458
Sn8 0.00225 0.00028 0.00001
Sn9 0.00747 -0.01216 0.00429
Sn10 0.00409 -0.00009 0.00105
Sn11 -0.01910 0.00912 0.00505
Sn12 0.00167 -0.00040 0.00024
Sn13 -0.00053 0.00412 0.00601
Sn14 0.00142 0.00115 0.00107
Sn15 -0.00530 0.00352 0.00366

O35 moved by -0.00537 0.00000 0.01401
O1 -0.00073 -0.00129 -0.00726
O2 0.00004 -0.00065 -0.00223
O3 -0.00920 0.00198 0.00105
O4 -0.02538 0.01932 0.00718
O5 -0.00112 0.00000 0.01654
O6 0.00284 0.00000 0.00010
O7 -0.00104 -0.00168 0.00197
O8 0.00107 0.00000 0.00283
O9 0.00193 -0.00114 -0.00232
O10 -0.00077 0.00988 0.01048
O11 0.00209 0.00259 -0.01019
O12 -0.00605 0.00000 0.00570
O13 0.00047 0.00000 -0.00623
O14 0.00022 0.00000 -0.00361
O15 -0.00617 0.00000 0.00061
O16 -0.00091 0.00000 0.00417
O17 0.00035 -0.00149 0.00005
O18 -0.00227 -0.00008 -0.00047
O19 0.00066 0.00000 -0.00163
O20 0.00251 -0.00280 0.00406
O21 0.00193 0.00114 -0.00232
O22 -0.00077 -0.00988 0.01048
O23 0.00209 -0.00259 -0.01019
O24 -0.00067 0.00021 -0.00038
O25 -0.00073 0.00129 -0.00726
O26 0.00004 0.00065 -0.00223
O27 -0.00920 -0.00198 0.00105
O28 -0.02538 -0.01932 0.00718
O29 0.00035 0.00149 0.00005
O30 -0.00227 0.00008 -0.00047
O31 -0.00104 0.00168 0.00197
O32 0.00251 0.00280 0.00406
O33 0.01707 0.00000 0.02257
O34 0.00024 0.00000 0.03928
O35 0.07381 0.00000 -0.19345
O36 -0.00067 -0.00021 -0.00038
Cl1 0.00559 0.00000 -0.00200
Cl2 -0.00232 0.00024 -0.00036
Cl3 -0.00232 -0.00024 -0.00036
V1 0.00972 0.00000 -0.02020
V2 -0.00504 0.00000 -0.00415
V3 -0.01433 0.00000 0.03405
V4 0.00176 0.00000 0.00011
V5 -0.00425 -0.00684 0.02761
V6 -0.00400 0.00188 -0.00152
V7 -0.00041 0.00000 0.00597
V8 -0.00425 0.00684 0.02761
V9 -0.00400 -0.00188 -0.00152
Sn1 0.00612 0.00040 -0.00215
Sn2 -0.00302 0.00144 0.00620
Sn3 0.00227 0.00000 -0.00315
Sn4 -0.00484 0.00515 0.00291
Sn5 0.00643 -0.00122 -0.00064
Sn6 -0.00302 -0.00144 0.00620
Sn7 0.00443 -0.00238 -0.00719
Sn8 0.00303 0.00000 -0.00117
Sn9 -0.00069 -0.00350 0.01263
Sn10 0.00612 -0.00040 -0.00215
Sn11 -0.01418 0.00000 0.02485
Sn12 0.00443 0.00238 -0.00719
Sn13 -0.00484 -0.00515 0.00291
Sn14 0.00643 0.00122 -0.00064
Sn15 -0.00069 0.00350 0.01263

O35 moved by 0.00537 0.00000 -0.01401
O1 -0.00153 -0.00017 0.00606
O2 0.00031 0.00118 -0.00197
O3 0.00440 -0.00172 -0.00183
O4 0.02705 -0.01964 -0.00433
O5 0.00117 0.00000 -0.01432
O6 -0.00245 0.00000 -0.00032
O7 -0.00139 0.00192 -0.00115
O8 -0.00252 0.00000 -0.00378
O9 0.00260 -0.00020 0.00106
O10 -0.00340 -0.01096 -0.00481
O11 0.00064 -0.00298 0.00376
O12 0.00394 0.00000 -0.00651
O13 0.00282 0.00000 0.00045
O14 -0.00095 0.00000 0.00029
O15 0.00367 0.00000 -0.00089
O16 0.00236 0.00000 0.00203
O17 -0.00002 0.00089 0.00272
O18 0.00189 -0.00139 -0.00037
O19 -0.00021 0.00000 -0.00078
O20 -0.00269 0.00165 -0.00242
O21 0.00260 0.00020 0.00106
O22 -0.00340 0.01096 -0.00481
O23 0.00064 0.00298 0.00376
O24 0.00075 -0.00084 -0.00247
O25 -0.00153 0.00017 0.00606
O26 0.00031 -0.00118 -0.00197
O27 0.00440 0.00172 -0.00183
O28 0.02705 0.01964 -0.00433
O29 -0.00002 -0.00089 0.00272
O30 0.00189 0.00139 -0.00037
O31 -0.00139 -0.00192 -0.00115
O32 -0.00269 -0.00165 -0.00242
O33 -0.01610 0.00000 -0.02335
O34 -0.00293 0.00000 -0.04489
O35 -0.06845 0.00000 0.18601
O36 0.00075 0.00084 -0.00247
Cl1 0.00633 0.00000 -0.00278
Cl2 -0.00209 -0.00283 0.00187
Cl3 -0.00209 0.00283 0.00187
V1 -0.00528 0.00000 0.02165
V2 0.00413 0.00000 0.00279
V3 0.00920 0.00000 -0.02651
V4 0.00009 0.00000 0.00062
V5 0.01083 0.01191 -0.03336
V6 0.00075 -0.00009 0.00098
V7 -0.00338 0.00000 0.00095
V8 0.01083 -0.01191 -0.03336
V9 0.00075 0.00009 0.00098
Sn1 -0.00213 -0.00408 0.00388
Sn2 0.00110 -0.00366 -0.00453
Sn3 0.00092 0.00000 -0.00808
Sn4 0.00294 -0.00468 -0.00186
Sn5 -0.00482 -0.00050 0.00436
Sn6 0.00110 0.00366 -0.00453
Sn7 -0.00048 0.00118 0.00592
Sn8 -0.00218 0.00000 -0.00070
Sn9 -0.00588 0.00461 -0.00218
Sn10 -0.00213 0.00408 0.00388
Sn11 0.01219 0.00000 -0.02055
Sn12 -0.00048 -0.00118 0.00592
Sn13 0.00294 0.00468 -0.00186
Sn14 -0.00482 0.00050 0.00436
Sn15 -0.00588 -0.00461 -0.00218

Cl1 moved by 0.01256 -0.00819 0.00005
O1 0.00294 0.00589 -0.00654
O2 0.00016 0.00077 -0.00100
O3 -0.00048 0.00140 -0.00064
O4 0.01070 0.00767 0.00392
O5 0.00006 0.00003 0.00081
O6 -0.00059 -0.00002 -0.00129
O7 -0.00109 0.00038 -0.00024
O8 -0.00173 0.00020 -0.00186
O9 0.00310 0.00056 -0.00025
O10 0.00192 0.00660 -0.00334
O11 0.01283 0.00915 0.00203
O12 -0.00060 -0.00004 -0.00122
O13 0.00260 0.00012 -0.00187
O14 -0.00039 0.00006 -0.00190
O15 0.00056 0.00035 -0.00097
O16 0.00487 0.00031 0.00339
O17 0.00015 0.00012 0.00149
O18 -0.00044 -0.00018 -0.00112
O19 0.00037 0.00004 -0.00153
O20 -0.00051 -0.00125 -0.00030
O21 0.00405 -0.00035 0.00023
O22 0.00608 -0.00913 -0.00783
O23 0.02049 -0.01169 0.00426
O24 0.00030 -0.00022 -0.00212
O25 0.00565 -0.00757 -0.00856
O26 0.00009 -0.00067 -0.00027
O27 0.00068 -0.00175 -0.00084
O28 0.01356 -0.00895 0.00392
O29 0.00007 -0.00001 0.00244
O30 -0.00033 0.00020 -0.00107
O31 -0.00110 -0.00043 -0.00014
O32 -0.00047 0.00101 -0.00006
O33 0.00226 0.00003 -0.00181
O34 -0.00140 -0.00037 -0.00239
O35 0.00432 -0.00034 -0.00186
O36 0.00027 0.00022 -0.00210
Cl1 -0.10253 0.03640 0.02167
Cl2 -0.00551 -0.01523 0.00081
Cl3 -0.00428 -0.01433 0.00126
V1 0.00177 0.00023 0.00144
V2 0.00044 -0.00003 0.00009
V3 -0.01723 0.00132 0.00778
V4 0.00139 -0.00013 0.00126
V5 0.00032 0.00800 -0.00466
V6 -0.00112 0.00038 0.00047
V7 -0.00236 -0.00035 0.00344
V8 0.00155 -0.00609 -0.00477
V9 -0.00131 -0.00034 0.00021
Sn1 0.00170 -0.00204 0.00148
Sn2 0.00171 -0.00130 -0.00010
Sn3 0.05862 0.00033 -0.02413
Sn4 -0.00173 -0.00065 0.00412
Sn5 0.00044 -0.00273 -0.00013
Sn6 0.00195 0.00091 -0.00145
Sn7 0.00078 -0.00088 0.00412
Sn8 -0.00094 0.00012 -0.00104
Sn9 -0.00959 -0.00562 0.00361
Sn10 0.00166 0.00222 0.00138
Sn11 -0.00026 0.00022 -0.00009
Sn12 0.00037 0.00046 0.00574
Sn13 -0.00184 0.00079 0.00396
Sn14 -0.00005 0.00201 0.00018
Sn15 -0.01294 0.00423 0.00403

Cl1 moved by -0.01256 0.00819 -0.00005
O1 -0.00505 -0.00752 0.00544
O2 0.00020 -0.00026 -0.00320
O3 -0.00427 -0.00118 -0.00017
O4 -0.00959 -0.00789 -0.00140
O5 0.00002 -0.00003 0.00139
O6 0.00096 0.00001 0.00108
O7 -0.00133 -0.00012 0.00103
O8 0.00027 -0.00020 0.00092
O9 0.00135 -0.00193 -0.00099
O10 -0.00616 -0.00744 0.00898
O11 -0.01016 -0.00959 -0.00834
O12 -0.00150 0.00004 0.00038
O13 0.00067 -0.00010 -0.00388
O14 -0.00036 -0.00006 -0.00141
O15 -0.00305 -0.00034 0.00071
O16 -0.00344 -0.00029 0.00275
O17 0.00019 -0.00072 0.00121
O18 0.00007 -0.00129 0.00030
O19 0.00005 -0.00003 -0.00083
O20 0.00029 0.00012 0.00192
O21 0.00039 0.00175 -0.00144
O22 -0.01011 0.00981 0.01319
O23 -0.01735 0.01194 -0.01042
O24 -0.00020 -0.00042 -0.00074
O25 -0.00797 0.00931 0.00769
O26 0.00027 0.00015 -0.00397
O27 -0.00542 0.00150 0.00002
O28 -0.01270 0.00922 -0.00145
O29 0.00027 0.00062 0.00027
O30 -0.00004 0.00128 0.00026
O31 -0.00131 0.00018 0.00094
O32 0.00026 0.00011 0.00169
O33 -0.00174 -0.00005 0.00043
O34 -0.00100 0.00036 -0.00299
O35 -0.00187 0.00032 -0.00356
O36 -0.00018 0.00042 -0.00076
Cl1 0.10999 -0.03676 -0.02528
Cl2 0.00097 0.01249 0.00069
Cl3 0.00000 0.01716 0.00025
V1 0.00263 -0.00021 0.00025
V2 -0.00140 0.00004 -0.00146
V3 0.01174 -0.00129 -0.00037
V4 0.00042 0.00012 -0.00051
V5 0.00690 -0.00464 0.00092
V6 -0.00209 0.00140 -0.00098
V7 -0.00138 0.00033 0.00341
V8 0.00563 0.00280 0.00105
V9 -0.00190 -0.00144 -0.00072
Sn1 0.00224 -0.00157 0.00026
Sn2 -0.00352 -0.00084 0.00171
Sn3 -0.05061 0.00012 0.01156
Sn4 -0.00012 0.00111 -0.00317
Sn5 0.00110 0.00100 0.00384
Sn6 -0.00369 0.00122 0.00308
Sn7 0.00318 -0.00029 -0.00544
Sn8 0.00177 -0.00012 -0.00081
Sn9 0.00293 0.00683 0.00687
Sn10 0.00229 0.00140 0.00038
Sn11 0.00106 -0.00023 -0.00051
Sn12 0.00358 0.00069 -0.00699
Sn13 -0.00002 -0.00123 -0.00306
Sn14 0.00159 -0.00026 0.00356
Sn15 0.00622 -0.00551 0.00648

Cl1 moved by -0.00537 0.00000 0.01401
O1 -0.00773 -0.00857 0.00664
O2 -0.00002 0.00105 -0.00082
O3 -0.00310 -0.00062 0.00035
O4 -0.00603 -0.00463 -0.00120
O5 0.00020 0.00000 0.00144
O6 0.00058 0.00000 0.00082
O7 -0.00150 0.00022 0.00130
O8 -0.00008 0.00000 0.00087
O9 0.00291 -0.00103 -0.00041
O10 -0.01083 -0.01029 0.01097
O11 -0.00420 -0.00471 -0.00745
O12 -0.00131 0.00000 0.00076
O13 0.00143 0.00000 -0.00371
O14 -0.00021 0.00000 -0.00173
O15 -0.00388 0.00000 0.00048
O16 -0.00261 0.00000 0.00248
O17 -0.00008 0.00046 0.00323
O18 0.00042 -0.00121 0.00052
O19 -0.00008 0.00000 -0.00027
O20 0.00079 0.00004 0.00220
O21 0.00291 0.00103 -0.00041
O22 -0.01083 0.01029 0.01097
O23 -0.00420 0.00471 -0.00745
O24 -0.00049 -0.00018 -0.00037
O25 -0.00773 0.00857 0.00664
O26 -0.00002 -0.00105 -0.00082
O27 -0.00310 0.00062 0.00035
O28 -0.00603 0.00463 -0.00120
O29 -0.00008 -0.00046 0.00323
O30 0.00042 0.00121 0.00052
O31 -0.00150 -0.00022 0.00130
O32 0.00079 -0.00004 0.00220
O33 -0.00198 0.00000 -0.00001
O34 -0.00093 0.00000 -0.00307
O35 -0.00182 0.00000 -0.00334
O36 -0.00049 0.00018 -0.00037
Cl1 0.07658 0.00000 -0.04072
Cl2 -0.00066 -0.00126 -0.00216
Cl3 -0.00066 0.00126 -0.00216
V1 0.00175 0.00000 -0.00020
V2 -0.00071 0.00000 -0.00205
V3 0.00779 0.00000 0.00031
V4 0.00126 0.00000 -0.00085
V5 0.00621 -0.00289 0.00248
V6 -0.00239 0.00061 -0.00150
V7 -0.00236 0.00000 0.00249
V8 0.00621 0.00289 0.00248
V9 -0.00239 -0.00061 -0.00150
Sn1 0.00195 -0.00237 -0.00061
Sn2 -0.00207 -0.00350 0.00231
Sn3 -0.03573 0.00000 0.01048
Sn4 -0.00022 0.00023 -0.00308
Sn5 0.00205 -0.00195 0.00552
Sn6 -0.00207 0.00350 0.00231
Sn7 0.00356 -0.00111 -0.00671
Sn8 0.00187 0.00000 -0.00055
Sn9 0.00082 0.00502 0.00730
Sn10 0.00195 0.00237 -0.00061
Sn11 0.00144 0.00000 -0.00064
Sn12 0.00356 0.00111 -0.00671
Sn13 -0.00022 -0.00023 -0.00308
Sn14 0.00205 0.00195 0.00552
Sn15 0.00082 -0.00502 0.00730

Cl1 moved by 0.00537 0.00000 -0.01401
O1 0.00533 0.00678 -0.00762
O2 0.00039 -0.00053 -0.00341
O3 -0.00167 0.00086 -0.00118
O4 0.00728 0.00454 0.00375
O5 -0.00012 0.00000 0.00076
O6 -0.00021 0.00000 -0.00105
O7 -0.00092 0.00004 -0.00051
O8 -0.00140 0.00000 -0.00181
O9 0.00159 -0.00035 -0.00084
O10 0.00687 0.00969 -0.00547
O11 0.00674 0.00410 0.00109
O12 -0.00079 0.00000 -0.00160
O13 0.00184 0.00000 -0.00208
O14 -0.00055 0.00000 -0.00159
O15 0.00138 0.00000 -0.00073
O16 0.00404 0.00000 0.00368
O17 0.00041 -0.00105 -0.00050
O18 -0.00078 -0.00026 -0.00134
O19 0.00051 0.00000 -0.00211
O20 -0.00101 -0.00117 -0.00059
O21 0.00159 0.00035 -0.00084
O22 0.00687 -0.00969 -0.00547
O23 0.00674 -0.00410 0.00109
O24 0.00058 -0.00046 -0.00250
O25 0.00533 -0.00678 -0.00762
O26 0.00039 0.00053 -0.00341
O27 -0.00167 -0.00086 -0.00118
O28 0.00728 -0.00454 0.00375
O29 0.00041 0.00105 -0.00050
O30 -0.00078 0.00026 -0.00134
O31 -0.00092 -0.00004 -0.00051
O32 -0.00101 0.00117 -0.00059
O33 0.00252 0.00000 -0.00141
O34 -0.00147 0.00000 -0.00226
O35 0.00428 0.00000 -0.00207
O36 0.00058 0.00046 -0.00250
Cl1 -0.06679 0.00000 0.03630
Cl2 -0.00375 -0.00115 0.00366
Cl3 -0.00375 0.00115 0.00366
V1 0.00268 0.00000 0.00186
V2 -0.00025 0.00000 0.00069
V3 -0.01323 0.00000 0.00709
V4 0.00056 0.00000 0.00161
V5 0.00093 0.00623 -0.00631
V6 -0.00083 0.00116 0.00099
V7 -0.00141 0.00000 0.00440
V8 0.00093 -0.00623 -0.00631
V9 -0.00083 -0.00116 0.00099
Sn1 0.00201 -0.00126 0.00237
Sn2 0.00026 0.00135 -0.00066
Sn3 0.04164 0.00000 -0.02186
Sn4 -0.00165 0.00019 0.00403
Sn5 -0.00055 0.00016 -0.00193
Sn6 0.00026 -0.00135 -0.00066
Sn7 0.00041 -0.00003 0.00544
Sn8 -0.00103 0.00000 -0.00132
Sn9 -0.00742 -0.00380 0.00324
Sn10 0.00201 0.00126 0.00237
Sn11 -0.00066 0.00000 0.00007
Sn12 0.00041 0.00003 0.00544
Sn13 -0.00165 -0.00019 0.00403
Sn14 -0.00055 -0.00016 -0.00193
Sn15 -0.00742 0.00380 0.00324

Cl2 moved by 0.01256 -0.00819 0.00005
O1 0.00715 -0.01056 -0.01261
O2 0.00027 -0.00026 -0.00046
O3 -0.00081 -0.00106 0.00001
O4 0.01793 -0.01025 0.00404
O5 -0.00008 -0.00037 0.00232
O6 -0.00019 -0.00097 -0.00119
O7 -0.00103 -0.00004 -0.00026
O8 -0.00102 0.00051 -0.00120
O9 0.00396 -0.00004 -0.00169
O10 -0.00151 -0.00038 0.00397
O11 0.00491 -0.00021 -0.00319
O12 -0.00036 -0.00028 -0.00181
O13 0.00581 0.00730 -0.01010
O14 -0.00038 0.00054 -0.00137
O15 -0.00036 0.00122 0.00004
O16 0.01348 0.01122 0.00607
O17 0.00022 -0.00028 0.00111
O18 -0.00113 -0.00037 -0.00179
O19 0.00124 0.00028 -0.00285
O20 -0.00121 -0.00024 -0.00051
O21 0.00416 0.00229 -0.00072
O22 0.00291 0.00741 -0.00356
O23 0.00915 0.00812 -0.00017
O24 0.00032 -0.00039 -0.00199
O25 -0.00098 0.00056 0.00102
O26 0.00046 -0.00008 -0.00271
O27 -0.00112 -0.00006 -0.00145
O28 0.00983 -0.00079 0.00516
O29 0.00013 0.00079 0.00192
O30 -0.00073 0.00126 -0.00127
O31 -0.00088 -0.00004 -0.00021
O32 -0.00067 -0.00037 -0.00001
O33 0.00414 -0.00235 -0.00069
O34 0.00419 -0.00654 -0.01056
O35 0.01918 -0.01357 0.00313
O36 0.00022 0.00058 -0.00216
Cl1 0.00273 -0.01387 -0.00225
Cl2 -0.09261 0.03557 0.02075
Cl3 -0.00481 -0.01430 0.00089
V1 0.00036 0.00134 0.00679
V2 -0.00064 0.00048 -0.00025
V3 -0.00697 0.00737 0.00129
V4 0.00119 -0.00043 0.00099
V5 0.00551 0.00633 -0.00583
V6 -0.00100 0.00094 0.00084
V7 -0.00392 -0.00080 0.00904
V8 -0.00292 0.00226 -0.00169
V9 -0.00160 -0.00149 0.00056
Sn1 0.00196 -0.00097 0.00149
Sn2 -0.00255 -0.00104 0.00122
Sn3 -0.00412 -0.00662 -0.00745
Sn4 -0.00277 0.00054 0.00648
Sn5 0.00221 -0.00092 0.00166
Sn6 -0.00040 -0.00034 -0.00115
Sn7 0.00149 -0.00046 -0.00084
Sn8 0.00169 -0.00084 -0.00119
Sn9 0.01271 0.00105 -0.00201
Sn10 0.00275 0.00142 0.00208
Sn11 0.00029 0.00178 -0.00469
Sn12 0.00108 -0.00043 0.00323
Sn13 -0.00130 -0.00029 0.00062
Sn14 -0.00042 0.00078 0.00257
Sn15 -0.00515 -0.00960 0.00265

Cl2 moved by -0.01256 0.00819 -0.00005
O1 -0.00945 0.00914 0.01178
O2 0.00008 0.00077 -0.00375
O3 -0.00391 0.00127 -0.00082
O4 -0.01710 0.01047 -0.00156
O5 0.00016 0.00038 -0.00012
O6 0.00055 0.00098 0.00099
O7 -0.00139 0.00030 0.00105
O8 -0.00044 -0.00051 0.00025
O9 0.00051 -0.00134 0.00046
O10 -0.00265 -0.00046 0.00163
O11 -0.00219 -0.00033 -0.00314
O12 -0.00172 0.00028 0.00096
O13 -0.00245 -0.00731 0.00432
O14 -0.00038 -0.00054 -0.00191
O15 -0.00210 -0.00121 -0.00030
O16 -0.01204 -0.01135 0.00005
O17 0.00012 -0.00032 0.00161
O18 0.00076 -0.00111 0.00096
O19 -0.00081 -0.00028 0.00046
O20 0.00098 -0.00088 0.00213
O21 0.00030 -0.00092 -0.00053
O22 -0.00716 -0.00653 0.00916
O23 -0.00646 -0.00751 -0.00613
O24 -0.00022 -0.00025 -0.00087
O25 -0.00121 0.00102 -0.00211
O26 -0.00010 -0.00043 -0.00151
O27 -0.00364 -0.00016 0.00062
O28 -0.00834 0.00091 -0.00245
O29 0.00022 -0.00019 0.00078
O30 0.00035 0.00021 0.00044
O31 -0.00154 -0.00021 0.00100
O32 0.00045 0.00149 0.00163
O33 -0.00362 0.00237 -0.00072
O34 -0.00652 0.00647 0.00507
O35 -0.01611 0.01326 -0.00836
O36 -0.00012 0.00006 -0.00071
Cl1 0.00934 0.01405 -0.00254
Cl2 0.08905 -0.03801 -0.01993
Cl3 0.00028 0.01668 0.00061
V1 0.00404 -0.00132 -0.00505
V2 -0.00030 -0.00048 -0.00111
V3 0.00154 -0.00738 0.00600
V4 0.00062 0.00044 -0.00025
V5 0.00328 -0.00294 0.00141
V6 -0.00220 0.00085 -0.00135
V7 0.00016 0.00081 -0.00213
V8 0.01014 -0.00555 -0.00208
V9 -0.00160 -0.00029 -0.00106
Sn1 0.00199 -0.00266 0.00027
Sn2 0.00074 -0.00114 0.00034
Sn3 0.00739 0.00662 -0.00362
Sn4 0.00092 -0.00009 -0.00556
Sn5 -0.00070 -0.00073 0.00200
Sn6 -0.00139 0.00256 0.00272
Sn7 0.00244 -0.00069 -0.00042
Sn8 -0.00087 0.00080 -0.00070
Sn9 -0.02219 -0.00005 0.01356
Sn10 0.00121 0.00220 -0.00031
Sn11 0.00054 -0.00182 0.00411
Sn12 0.00287 0.00157 -0.00449
Sn13 -0.00054 -0.00016 0.00033
Sn14 0.00196 0.00095 0.00116
Sn15 -0.00154 0.00830 0.00777

Cl2 moved by 0.01256 0.00819 0.00005
O1 0.00340 -0.00822 -0.00828
O2 0.00040 -0.00036 -0.00146
O3 -0.00157 -0.00110 -0.00012
O4 0.01287 -0.00848 0.00332
O5 -0.00002 -0.00037 0.00166
O6 -0.00019 -0.00074 -0.00101
O7 -0.00103 -0.00008 -0.00023
O8 -0.00094 0.00061 -0.00125
O9 0.00396 -0.00053 -0.00158
O10 -0.00150 -0.00021 0.00394
O11 0.00518 -0.00035 -0.00326
O12 -0.00040 -0.00024 -0.00181
O13 0.00915 0.00872 -0.01375
O14 -0.00045 0.00038 -0.00042
O15 0.00048 0.00120 0.00009
O16 0.01900 0.01286 0.00708
O17 0.00023 -0.00037 0.00120
O18 -0.00110 -0.00066 -0.00171
O19 0.00140 0.00026 -0.00300
O20 -0.00118 -0.00036 -0.00049
O21 0.00519 0.00258 -0.00079
O22 0.00616 0.00966 -0.00655
O23 0.01322 0.00915 -0.00006
O24 0.00030 -0.00042 -0.00199
O25 -0.00097 0.00109 0.00093
O26 0.00046 -0.00020 -0.00261
O27 -0.00099 -0.00035 -0.00136
O28 0.01035 -0.00153 0.00545
O29 0.00010 0.00073 0.00254
O30 -0.00068 0.00137 -0.00131
O31 -0.00091 0.00002 -0.00017
O32 -0.00077 -0.00027 -0.00001
O33 0.00252 -0.00186 -0.00051
O34 0.00230 -0.00521 -0.00890
O35 0.01277 -0.01135 0.00254
O36 0.00020 0.00056 -0.00208
Cl1 0.00383 0.01576 -0.00185
Cl2 -0.09275 -0.03839 0.02157
Cl3 -0.00517 0.01744 0.00119
V1 0.00062 0.00121 0.00635
V2 -0.00053 0.00034 -0.00014
V3 -0.00556 0.00642 0.00102
V4 0.00099 -0.00044 0.00075
V5 0.00531 0.00563 -0.00637
V6 -0.00103 0.00126 0.00077
V7 -0.00450 -0.00054 0.01023
V8 -0.00061 0.00266 -0.00205
V9 -0.00162 -0.00165 0.00043
Sn1 0.00210 -0.00113 0.00164
Sn2 -0.00254 -0.00113 0.00110
Sn3 -0.00683 -0.00617 -0.00727
Sn4 -0.00239 0.00067 0.00533
Sn5 0.00197 -0.00026 0.00154
Sn6 -0.00099 0.00010 -0.00138
Sn7 0.00150 -0.00036 -0.00080
Sn8 0.00180 0.00002 -0.00120
Sn9 0.01327 -0.00030 -0.00235
Sn10 0.00268 0.00162 0.00199
Sn11 0.00132 0.00171 -0.00437
Sn12 0.00092 -0.00030 0.00374
Sn13 -0.00127 -0.00041 0.00068
Sn14 -0.00047 0.00064 0.00245
Sn15 -0.00701 -0.01036 0.00300

Cl2 moved by -0.01256 -0.00819 -0.00005
O1 -0.00550 0.00666 0.00715
O2 -0.00004 0.00087 -0.00272
O3 -0.00317 0.00133 -0.00069
O4 -0.01167 0.00854 -0.00077
O5 0.00010 0.00037 0.00052
O6 0.00053 0.00073 0.00078
O7 -0.00139 0.00034 0.00102
O8 -0.00053 -0.00061 0.00029
O9 0.00052 -0.00082 0.00035
O10 -0.00265 -0.00060 0.00166
O11 -0.00248 -0.00017 -0.00307
O12 -0.00170 0.00024 0.00097
O13 -0.00599 -0.00887 0.00827
O14 -0.00030 -0.00037 -0.00288
O15 -0.00292 -0.00116 -0.00037
O16 -0.01801 -0.01317 -0.00108
O17 0.00011 -0.00022 0.00152
O18 0.00073 -0.00080 0.00089
O19 -0.00099 -0.00026 0.00064
O20 0.00097 -0.00078 0.00210
O21 -0.00074 -0.00124 -0.00045
O22 -0.01018 -0.00863 0.01188
O23 -0.01023 -0.00848 -0.00616
O24 -0.00020 -0.00022 -0.00088
O25 -0.00123 0.00047 -0.00202
O26 -0.00010 -0.00031 -0.00161
O27 -0.00376 0.00010 0.00053
O28 -0.00883 0.00155 -0.00272
O29 0.00024 -0.00014 0.00017
O30 0.00032 0.00010 0.00050
O31 -0.00151 -0.00028 0.00096
O32 0.00056 0.00140 0.00163
O33 -0.00200 0.00185 -0.00091
O34 -0.00479 0.00523 0.00360
O35 -0.01019 0.01120 -0.00784
O36 -0.00010 0.00008 -0.00079
Cl1 0.00798 -0.01554 -0.00295
Cl2 0.08928 0.03576 -0.02052
Cl3 0.00092 -0.01505 0.00031
V1 0.00381 -0.00119 -0.00470
V2 -0.00041 -0.00034 -0.00121
V3 0.00018 -0.00635 0.00626
V4 0.00082 0.00044 0.00000
V5 0.00339 -0.00236 0.00193
V6 -0.00217 0.00051 -0.00129
V7 0.00078 0.00053 -0.00342
V8 0.00775 -0.00601 -0.00172
V9 -0.00158 -0.00013 -0.00095
Sn1 0.00185 -0.00250 0.00011
Sn2 0.00074 -0.00105 0.00045
Sn3 0.01017 0.00610 -0.00384
Sn4 0.00053 -0.00025 -0.00434
Sn5 -0.00042 -0.00143 0.00215
Sn6 -0.00078 0.00212 0.00294
Sn7 0.00244 -0.00082 -0.00045
Sn8 -0.00103 -0.00008 -0.00071
Sn9 -0.02265 0.00173 0.01388
Sn10 0.00128 0.00201 -0.00023
Sn11 -0.00049 -0.00175 0.00379
Sn12 0.00302 0.00147 -0.00493
Sn13 -0.00057 -0.00001 0.00027
Sn14 0.00201 0.00107 0.00128
Sn15 0.00025 0.00915 0.00742

Cl2 moved by -0.00537 0.00000 0.01401
O1 -0.01015 0.00900 0.00998
O2 -0.00029 -0.00053 -0.00014
O3 -0.00179 0.00041 -0.00044
O4 -0.00678 0.00463 -0.00142
O5 -0.00017 -0.00060 0.00255
O6 0.00113 0.00090 0.00128
O7 -0.00170 0.00006 0.00141
O8 -0.00010 -0.00056 0.00047
O9 -0.00046 -0.00111 0.00000
O10 -0.00214 -0.00061 0.00184
O11 -0.00197 -0.00037 -0.00320
O12 -0.00193 0.00002 0.00127
O13 -0.00668 -0.00915 0.00654
O14 -0.00069 0.00084 0.00055
O15 -0.00061 -0.00010 0.00004
O16 -0.00640 -0.00611 -0.00009
O17 0.00028 -0.00026 0.00125
O18 0.00055 -0.00080 0.00089
O19 -0.00122 -0.00007 0.00092
O20 0.00058 -0.00104 0.00199
O21 0.00127 0.00018 0.00001
O22 -0.00977 -0.00711 0.00949
O23 -0.00300 -0.00422 -0.00582
O24 0.00005 -0.00021 -0.00062
O25 -0.00090 0.00086 -0.00197
O26 0.00009 -0.00035 -0.00204
O27 -0.00437 -0.00003 0.00017
O28 -0.00705 0.00083 -0.00141
O29 0.00003 0.00098 0.00237
O30 0.00051 0.00011 0.00059
O31 -0.00138 -0.00010 0.00137
O32 0.00070 0.00138 0.00182
O33 -0.00009 0.00117 -0.00046
O34 -0.00655 0.00595 0.00449
O35 -0.00418 0.00553 -0.00582
O36 -0.00030 0.00031 -0.00052
Cl1 0.00745 -0.00008 -0.00533
Cl2 0.06038 -0.00071 -0.03578
Cl3 -0.00067 0.00097 -0.00262
V1 0.00404 -0.00031 -0.00509
V2 -0.00066 0.00034 -0.00175
V3 -0.00028 -0.00593 0.00772
V4 0.00011 -0.00028 -0.00079
V5 0.00496 -0.00153 0.00099
V6 -0.00127 0.00078 -0.00178
V7 0.00061 -0.00029 -0.00328
V8 0.00696 -0.00455 -0.00078
V9 -0.00170 -0.00120 -0.00167
Sn1 0.00148 -0.00155 -0.00053
Sn2 0.00100 -0.00129 0.00075
Sn3 0.00583 0.00509 -0.00349
Sn4 0.00071 0.00076 -0.00553
Sn5 0.00084 0.00059 0.00438
Sn6 0.00001 -0.00064 0.00402
Sn7 0.00152 -0.00064 -0.00091
Sn8 0.00040 -0.00196 0.00107
Sn9 -0.02070 0.00094 0.01483
Sn10 0.00199 0.00199 -0.00081
Sn11 0.00016 0.00164 0.00327
Sn12 0.00294 0.00082 -0.00448
Sn13 -0.00164 -0.00040 -0.00038
Sn14 0.00209 0.00095 0.00152
Sn15 -0.00106 0.00665 0.00913

Cl2 moved by 0.00537 0.00000 -0.01401
O1 0.00774 -0.01032 -0.01093
O2 0.00066 0.00104 -0.00408
O3 -0.00300 -0.00018 -0.00037
O4 0.00808 -0.00467 0.00396
O5 0.00025 0.00060 -0.00034
O6 -0.00077 -0.00089 -0.00149
O7 -0.00072 0.00020 -0.00062
O8 -0.00138 0.00057 -0.00143
O9 0.00493 -0.00026 -0.00125
O10 -0.00201 -0.00021 0.00381
O11 0.00470 -0.00016 -0.00318
O12 -0.00016 -0.00002 -0.00211
O13 0.00976 0.00893 -0.01212
O14 -0.00005 -0.00084 -0.00388
O15 -0.00191 0.00011 -0.00031
O16 0.00796 0.00613 0.00621
O17 0.00006 -0.00034 0.00147
O18 -0.00091 -0.00067 -0.00173
O19 0.00164 0.00007 -0.00329
O20 -0.00081 -0.00007 -0.00037
O21 0.00321 0.00117 -0.00125
O22 0.00582 0.00812 -0.00396
O23 0.00561 0.00472 -0.00054
O24 0.00004 -0.00043 -0.00225
O25 -0.00129 0.00071 0.00082
O26 0.00028 -0.00016 -0.00219
O27 -0.00039 -0.00021 -0.00098
O28 0.00843 -0.00076 0.00403
O29 0.00030 -0.00038 0.00036
O30 -0.00088 0.00136 -0.00141
O31 -0.00104 -0.00016 -0.00058
O32 -0.00092 -0.00026 -0.00020
O33 0.00067 -0.00116 -0.00097
O34 0.00428 -0.00609 -0.00992
O35 0.00656 -0.00543 0.00043
O36 0.00040 0.00034 -0.00234
Cl1 0.00449 -0.00011 0.00053
Cl2 -0.06366 -0.00204 0.03690
Cl3 -0.00373 0.00181 0.00413
V1 0.00037 0.00030 0.00679
V2 -0.00030 -0.00033 0.00039
V3 -0.00503 0.00596 -0.00030
V4 0.00171 0.00028 0.00154
V5 0.00298 0.00488 -0.00505
V6 -0.00194 0.00099 0.00127
V7 -0.00434 0.00028 0.01012
V8 0.00014 0.00119 -0.00309
V9 -0.00151 -0.00057 0.00115
Sn1 0.00247 -0.00208 0.00229
Sn2 -0.00282 -0.00089 0.00084
Sn3 -0.00259 -0.00510 -0.00763
Sn4 -0.00256 -0.00031 0.00649
Sn5 0.00068 -0.00224 -0.00076
Sn6 -0.00178 0.00287 -0.00235
Sn7 0.00244 -0.00052 -0.00038
Sn8 0.00040 0.00190 -0.00300
Sn9 0.01212 0.00025 -0.00392
Sn10 0.00197 0.00163 0.00257
Sn11 0.00065 -0.00172 -0.00369
Sn12 0.00102 0.00034 0.00322
Sn13 -0.00022 -0.00003 0.00135
Sn14 -0.00053 0.00077 0.00218
Sn15 -0.00559 -0.00787 0.00141

V1 moved by 0.01256 -0.00819 0.00005
O1 -0.00123 -0.00110 -0.00028
O2 -0.01576 0.00561 0.00243
O3 0.02971 -0.03328 0.00287
O4 0.00099 -0.00117 -0.00511
O5 -0.00748 0.00106 0.00503
O6 0.00086 0.00161 0.00020
O7 -0.00199 0.01039 -0.00755
O8 -0.00194 0.00839 -0.00170
O9 0.00177 -0.00074 -0.00129
O10 0.00526 0.00378 -0.00493
O11 0.00129 -0.00175 -0.00193
O12 0.01790 -0.01396 -0.01038
O13 0.00185 -0.00003 -0.00200
O14 -0.00785 -0.00498 -0.00302
O15 -0.00369 0.00658 -0.00172
O16 0.00046 0.00120 0.00354
O17 -0.00831 0.00055 -0.00212
O18 0.00414 -0.00342 0.00450
O19 0.00438 -0.00353 -0.00843
O20 0.04003 -0.02652 0.00929
O21 0.00178 -0.00003 -0.00073
O22 0.00045 0.00911 0.00820
O23 0.00138 0.00172 0.00054
O24 -0.00173 0.01256 0.00878
O25 -0.00086 0.00055 0.00121
O26 -0.00469 -0.00362 -0.00406
O27 0.04447 -0.01741 0.01017
O28 0.00432 0.00004 0.00309
O29 0.00141 -0.00173 0.00003
O30 0.00351 0.00200 0.00507
O31 -0.00099 0.00168 -0.00090
O32 0.04594 -0.02157 0.01428
O33 -0.00046 0.00043 -0.00084
O34 0.03657 -0.01294 -0.01734
O35 0.00233 -0.00109 0.00444
O36 0.01000 0.00159 -0.00652
Cl1 0.00554 0.00022 -0.00299
Cl2 -0.00477 -0.00104 0.00161
Cl3 -0.00311 0.00117 0.00188
V1 -0.24250 0.19462 0.00382
V2 0.00832 -0.00534 0.00069
V3 -0.00432 0.00270 0.00317
V4 0.00599 -0.00709 0.00076
V5 -0.00341 -0.01027 -0.01852
V6 0.03417 -0.00699 0.03483
V7 -0.00867 0.00100 0.00560
V8 -0.00882 0.01343 0.00196
V9 0.00102 0.00710 0.00161
Sn1 0.02001 -0.01979 -0.02535
Sn2 0.00029 -0.00097 0.00108
Sn3 0.00237 -0.00661 -0.00649
Sn4 -0.00487 0.00141 0.00412
Sn5 0.05304 -0.00791 0.01415
Sn6 0.00075 0.00104 -0.00001
Sn7 -0.03889 -0.05277 -0.01135
Sn8 0.01440 0.00224 -0.00367
Sn9 -0.00141 -0.00160 0.00496
Sn10 0.00858 0.02416 -0.00950
Sn11 0.00293 -0.00005 -0.00490
Sn12 -0.04046 -0.05267 -0.00995
Sn13 -0.00319 -0.00205 -0.00090
Sn14 0.00657 0.00725 0.00739
Sn15 -0.00342 -0.00122 0.00321

V1 moved by -0.01256 0.00819 -0.00005
O1 -0.00098 -0.00047 -0.00077
O2 0.01591 -0.00506 -0.00660
O3 -0.02980 0.02752 -0.00196
O4 0.00035 0.00102 0.00767
O5 0.00751 -0.00110 -0.00277
O6 -0.00049 -0.00161 -0.00038
O7 -0.00046 -0.01016 0.00842
O8 0.00046 -0.00840 0.00069
O9 0.00270 -0.00062 0.00007
O10 -0.00930 -0.00467 0.01032
O11 0.00138 0.00118 -0.00436
O12 -0.02008 0.01431 0.00900
O13 0.00141 0.00004 -0.00370
O14 0.00714 0.00504 -0.00029
O15 0.00122 -0.00651 0.00141
O16 0.00101 -0.00118 0.00262
O17 0.00862 -0.00114 0.00484
O18 -0.00451 0.00196 -0.00530
O19 -0.00395 0.00358 0.00613
O20 -0.04528 0.03191 -0.01084
O21 0.00269 0.00140 -0.00048
O22 -0.00466 -0.00813 -0.00274
O23 0.00131 -0.00114 -0.00683
O24 0.00186 -0.01305 -0.01150
O25 -0.00135 0.00101 -0.00223
O26 0.00503 0.00305 -0.00021
O27 -0.04960 0.01720 -0.01100
O28 -0.00294 0.00008 -0.00034
O29 -0.00112 0.00235 0.00269
O30 -0.00384 -0.00055 -0.00583
O31 -0.00144 -0.00201 0.00168
O32 -0.04583 0.02281 -0.01240
O33 0.00097 -0.00044 -0.00054
O34 -0.03900 0.01311 0.01204
O35 0.00036 0.00109 -0.00964
O36 -0.00994 -0.00095 0.00361
Cl1 0.00640 -0.00022 -0.00182
Cl2 0.00027 -0.00154 -0.00006
Cl3 -0.00136 0.00142 -0.00034
V1 0.24707 -0.19581 0.00020
V2 -0.00915 0.00544 -0.00205
V3 -0.00111 -0.00265 0.00408
V4 -0.00411 0.00703 -0.00006
V5 0.01042 0.01323 0.01436
V6 -0.03760 0.00892 -0.03559
V7 0.00493 -0.00099 0.00118
V8 0.01573 -0.01635 -0.00595
V9 -0.00413 -0.00899 -0.00206
Sn1 -0.01592 0.01599 0.02656
Sn2 -0.00209 -0.00122 0.00042
Sn3 0.00085 0.00658 -0.00461
Sn4 0.00302 -0.00097 -0.00326
Sn5 -0.05048 0.00596 -0.01002
Sn6 -0.00255 0.00114 0.00152
Sn7 0.04195 0.05084 0.01004
Sn8 -0.01358 -0.00230 0.00194
Sn9 -0.00516 0.00280 0.00546
Sn10 -0.00457 -0.02034 0.01120
Sn11 -0.00211 0.00005 0.00417
Sn12 0.04492 0.05437 0.00896
Sn13 0.00129 0.00159 0.00177
Sn14 -0.00511 -0.00539 -0.00362
Sn15 -0.00318 -0.00003 0.00717

V1 moved by -0.00537 0.00000 0.01401
O1 -0.00150 0.00079 -0.01060
O2 0.00970 -0.00583 0.00755
O3 -0.01408 0.00539 0.02454
O4 -0.01021 0.00487 -0.00525
O5 0.02119 0.00000 -0.01646
O6 -0.00181 0.00000 -0.00493
O7 -0.00051 0.00061 -0.00144
O8 0.00270 0.00000 0.00699
O9 -0.00272 0.00212 -0.00734
O10 -0.00243 0.01208 0.01437
O11 0.00222 0.00588 -0.01208
O12 0.00501 0.00000 0.01298
O13 0.00285 0.00000 -0.01337
O14 -0.00224 0.00000 0.00396
O15 0.00095 0.00000 0.00715
O16 -0.00013 0.00000 0.00277
O17 0.00198 -0.00198 -0.00411
O18 -0.00704 0.00641 -0.01557
O19 -0.00280 0.00000 -0.01017
O20 -0.00304 -0.00702 0.03062
O21 -0.00272 -0.00212 -0.00734
O22 -0.00243 -0.01208 0.01437
O23 0.00222 -0.00588 -0.01208
O24 -0.00006 -0.01177 0.00276
O25 -0.00150 -0.00079 -0.01060
O26 0.00970 0.00583 0.00755
O27 -0.01408 -0.00539 0.02454
O28 -0.01021 -0.00487 -0.00525
O29 0.00198 0.00198 -0.00411
O30 -0.00704 -0.00641 -0.01557
O31 -0.00051 -0.00061 -0.00144
O32 -0.00304 0.00702 0.03062
O33 -0.00091 0.00000 -0.00866
O34 -0.06285 0.00000 0.15579
O35 -0.00154 0.00000 -0.02756
O36 -0.00006 0.01177 0.00276
Cl1 0.00682 0.00000 -0.00291
Cl2 0.00496 -0.00169 -0.00316
Cl3 0.00496 0.00169 -0.00316
V1 0.11168 0.00000 -0.34414
V2 -0.00952 0.00000 -0.00521
V3 0.00346 0.00000 0.01547
V4 -0.00348 0.00000 0.00430
V5 0.01305 0.05471 0.04571
V6 0.00530 -0.00085 0.00142
V7 0.00434 0.00000 0.02810
V8 0.01305 -0.05471 0.04571
V9 0.00530 0.00085 0.00142
Sn1 -0.03086 0.04868 0.03117
Sn2 -0.00029 -0.00068 0.01180
Sn3 0.00201 0.00000 -0.00163
Sn4 0.00266 -0.00653 0.01350
Sn5 0.00089 0.00182 -0.01451
Sn6 -0.00029 0.00068 0.01180
Sn7 0.00602 0.00506 -0.03129
Sn8 -0.00834 0.00000 -0.01231
Sn9 -0.00536 -0.00405 0.01677
Sn10 -0.03086 -0.04868 0.03117
Sn11 -0.00473 0.00000 0.02012
Sn12 0.00602 -0.00506 -0.03129
Sn13 0.00266 0.00653 0.01350
Sn14 0.00089 -0.00182 -0.01451
Sn15 -0.00536 0.00405 0.01677

V1 moved by 0.00537 0.00000 -0.01401
O1 -0.00071 -0.00239 0.00955
O2 -0.00953 0.00648 -0.01176
O3 0.00873 -0.00428 -0.02513
O4 0.01159 -0.00493 0.00798
O5 -0.02114 0.00000 0.01865
O6 0.00216 0.00000 0.00473
O7 -0.00191 -0.00030 0.00223
O8 -0.00416 0.00000 -0.00804
O9 0.00727 -0.00352 0.00612
O10 -0.00178 -0.01314 -0.00886
O11 0.00046 -0.00629 0.00563
O12 -0.00350 0.00000 -0.01969
O13 0.00041 0.00000 0.00767
O14 0.00141 0.00000 -0.00728
O15 -0.00335 0.00000 -0.00745
O16 0.00162 0.00000 0.00345
O17 -0.00172 0.00143 0.00684
O18 0.00673 -0.00796 0.01490
O19 0.00332 0.00000 0.00786
O20 0.00290 0.00552 -0.02823
O21 0.00727 0.00352 0.00612
O22 -0.00178 0.01314 -0.00886
O23 0.00046 0.00629 0.00563
O24 0.00020 0.01123 -0.00574
O25 -0.00071 0.00239 0.00955
O26 -0.00953 -0.00648 -0.01176
O27 0.00873 0.00428 -0.02513
O28 0.01159 0.00493 0.00798
O29 -0.00172 -0.00143 0.00684
O30 0.00673 0.00796 0.01490
O31 -0.00191 0.00030 0.00223
O32 0.00290 -0.00552 -0.02823
O33 0.00145 0.00000 0.00725
O34 0.05403 0.00000 -0.13936
O35 0.00435 0.00000 0.02230
O36 0.00020 -0.01123 -0.00574
Cl1 0.00511 0.00000 -0.00187
Cl2 -0.00931 -0.00088 0.00465
Cl3 -0.00931 0.00088 0.00465
V1 -0.10454 0.00000 0.32809
V2 0.00884 0.00000 0.00385
V3 -0.00886 0.00000 -0.00816
V4 0.00537 0.00000 -0.00356
V5 -0.00597 -0.05103 -0.04911
V6 -0.00838 0.00249 -0.00174
V7 -0.00821 0.00000 -0.02147
V8 -0.00597 0.05103 -0.04911
V9 -0.00838 -0.00249 -0.00174
Sn1 0.03553 -0.05326 -0.03012
Sn2 -0.00158 -0.00151 -0.01024
Sn3 0.00114 0.00000 -0.00969
Sn4 -0.00462 0.00707 -0.01260
Sn5 0.00054 -0.00355 0.01828
Sn6 -0.00158 0.00151 -0.01024
Sn7 -0.00228 -0.00577 0.03023
Sn8 0.00918 0.00000 0.01039
Sn9 -0.00124 0.00529 -0.00635
Sn10 0.03553 0.05326 -0.03012
Sn11 0.00552 0.00000 -0.02076
Sn12 -0.00228 0.00577 0.03023
Sn13 -0.00462 -0.00707 -0.01260
Sn14 0.00054 0.00355 0.01828
Sn15 -0.00124 -0.00529 -0.00635

V2 moved by 0.01256 -0.00819 0.00005
O1 -0.00153 -0.00095 0.00109
O2 0.01606 -0.02624 0.00592
O3 -0.00335 -0.00097 -0.00039
O4 0.00024 -0.00045 0.00184
O5 0.02979 -0.01667 0.01243
O6 -0.00505 -0.00807 0.00281
O7 0.03635 -0.03444 -0.01980
O8 0.03630 -0.01371 0.03130
O9 0.00495 0.00873 0.00749
O10 -0.00314 -0.00454 -0.00347
O11 0.00188 -0.00040 -0.00379
O12 -0.01309 0.00016 0.00800
O13 0.00078 0.00158 -0.00239
O14 0.00123 0.00729 -0.00264
O15 -0.01217 -0.00017 -0.00404
O16 -0.00003 0.00028 0.00256
O17 0.00830 -0.00120 0.00329
O18 -0.00951 0.00739 -0.00065
O19 -0.00132 0.00704 0.00014
O20 -0.00613 0.01046 -0.00728
O21 0.00209 0.00473 -0.00262
O22 -0.00308 0.00331 -0.00269
O23 0.00165 0.00069 -0.00506
O24 -0.00107 -0.00717 0.00064
O25 -0.00136 -0.00034 -0.00022
O26 0.02779 -0.03182 -0.00450
O27 -0.00803 0.00178 0.00059
O28 -0.00048 0.00005 0.00259
O29 -0.00539 0.00927 -0.00026
O30 -0.00366 0.00079 -0.00332
O31 0.03271 0.00179 -0.01402
O32 0.00387 -0.00107 0.00550
O33 0.00399 -0.00778 0.00450
O34 -0.00185 0.00053 -0.00190
O35 0.00447 -0.00026 -0.00562
O36 -0.01473 0.00491 0.00095
Cl1 0.00689 -0.00003 -0.00225
Cl2 -0.00259 -0.00114 0.00026
Cl3 -0.00207 0.00128 0.00084
V1 0.01097 -0.00568 -0.00400
V2 -0.24448 0.16898 -0.01765
V3 -0.00321 0.00102 0.00170
V4 0.01018 0.00054 -0.00069
V5 0.00465 -0.00086 0.00012
V6 -0.02775 -0.04492 0.01553
V7 0.00238 -0.01027 0.00204
V8 0.00370 0.00144 0.00008
V9 -0.00798 -0.03300 -0.00262
Sn1 0.02276 0.03182 -0.00309
Sn2 -0.00646 -0.00102 -0.00256
Sn3 0.00185 -0.00067 -0.00051
Sn4 0.02414 -0.00362 -0.03993
Sn5 0.00132 0.00019 -0.00290
Sn6 -0.00078 -0.00024 0.00355
Sn7 0.01516 0.02325 0.00412
Sn8 0.00428 -0.00083 0.00077
Sn9 -0.00216 0.00018 0.00333
Sn10 0.05702 -0.03264 0.01121
Sn11 -0.00678 0.00109 0.01248
Sn12 0.02793 -0.02074 0.02180
Sn13 -0.00800 0.01250 0.00587
Sn14 0.00476 0.00028 -0.01967
Sn15 -0.00323 -0.00143 0.00524

V2 moved by -0.01256 0.00819 -0.00005
O1 -0.00068 -0.00061 -0.00203
O2 -0.01634 0.02656 -0.00933
O3 -0.00158 0.00126 -0.00041
O4 0.00115 0.00031 0.00088
O5 -0.03195 0.01750 -0.01255
O6 0.00538 0.00783 -0.00290
O7 -0.03803 0.03210 0.01880
O8 -0.03601 0.01494 -0.02954
O9 -0.00046 -0.00998 -0.00858
O10 -0.00106 0.00356 0.00907
O11 0.00081 -0.00006 -0.00261
O12 0.01101 -0.00007 -0.00884
O13 0.00247 -0.00154 -0.00331
O14 -0.00195 -0.00722 -0.00071
O15 0.00979 0.00001 0.00378
O16 0.00150 -0.00029 0.00363
O17 -0.00770 0.00074 -0.00063
O18 0.00905 -0.00868 -0.00007
O19 0.00169 -0.00683 -0.00250
O20 0.00584 -0.01144 0.00863
O21 0.00239 -0.00319 0.00128
O22 -0.00110 -0.00237 0.00820
O23 0.00104 -0.00023 -0.00138
O24 0.00138 0.00636 -0.00368
O25 -0.00085 0.00188 -0.00077
O26 -0.03068 0.03501 0.00222
O27 0.00315 -0.00202 -0.00141
O28 0.00190 0.00010 0.00007
O29 0.00557 -0.00861 0.00301
O30 0.00343 0.00080 0.00251
O31 -0.03551 -0.00071 0.01524
O32 -0.00400 0.00250 -0.00376
O33 -0.00347 0.00761 -0.00590
O34 -0.00055 -0.00048 -0.00314
O35 -0.00161 0.00026 0.00031
O36 0.01449 -0.00438 -0.00382
Cl1 0.00504 0.00003 -0.00255
Cl2 -0.00184 -0.00144 0.00127
Cl3 -0.00237 0.00130 0.00068
V1 -0.00651 0.00539 0.00570
V2 0.24825 -0.17286 0.01499
V3 -0.00224 -0.00102 0.00555
V4 -0.00833 -0.00030 0.00148
V5 0.00240 0.00406 -0.00409
V6 0.02389 0.04578 -0.01547
V7 -0.00615 0.00996 0.00471
V8 0.00336 -0.00466 -0.00408
V9 0.00529 0.03088 0.00181
Sn1 -0.01880 -0.03573 0.00512
Sn2 0.00453 -0.00119 0.00402
Sn3 0.00135 0.00069 -0.01073
Sn4 -0.02546 0.00417 0.03948
Sn5 0.00044 -0.00188 0.00628
Sn6 -0.00098 0.00242 -0.00201
Sn7 -0.01132 -0.02464 -0.00554
Sn8 -0.00348 0.00082 -0.00255
Sn9 -0.00441 0.00108 0.00703
Sn10 -0.05400 0.03676 -0.00976
Sn11 0.00757 -0.00107 -0.01302
Sn12 -0.02381 0.02210 -0.02237
Sn13 0.00559 -0.01286 -0.00451
Sn14 -0.00315 0.00142 0.02365
Sn15 -0.00337 0.00016 0.00519

V2 moved by -0.00537 0.00000 0.01401
O1 -0.00015 -0.00169 -0.00370
O2 -0.01275 -0.00722 0.02573
O3 -0.00072 -0.00043 -0.00047
O4 0.00045 -0.00050 -0.00074
O5 -0.00032 0.00000 0.02781
O6 0.00862 0.00000 -0.00103
O7 -0.03941 0.02733 0.04897
O8 0.02274 0.00000 0.04922
O9 -0.00222 -0.00352 -0.00546
O10 -0.00276 -0.00274 -0.00147
O11 0.00003 -0.00037 -0.00413
O12 -0.00079 0.00000 0.00707
O13 0.00217 0.00000 -0.00570
O14 -0.00371 0.00000 0.00213
O15 -0.01174 0.00000 -0.00347
O16 -0.00038 0.00000 0.00194
O17 -0.00289 -0.00149 0.00202
O18 0.00085 -0.00183 -0.00142
O19 0.00034 0.00000 -0.00142
O20 0.00193 0.00128 0.00630
O21 -0.00222 0.00352 -0.00546
O22 -0.00276 0.00274 -0.00147
O23 0.00003 0.00037 -0.00413
O24 0.00186 0.00070 0.00486
O25 -0.00015 0.00169 -0.00370
O26 -0.01275 0.00722 0.02573
O27 -0.00072 0.00043 -0.00047
O28 0.00045 0.00050 -0.00074
O29 -0.00289 0.00149 0.00202
O30 0.00085 0.00183 -0.00142
O31 -0.03941 -0.02733 0.04897
O32 0.00193 -0.00128 0.00630
O33 -0.00155 0.00000 -0.01413
O34 -0.00078 0.00000 -0.00218
O35 0.00007 0.00000 -0.00494
O36 0.00186 -0.00070 0.00486
Cl1 0.00644 0.00000 -0.00351
Cl2 -0.00162 -0.00123 -0.00001
Cl3 -0.00162 0.00123 -0.00001
V1 0.00002 0.00000 -0.00108
V2 0.08648 0.00000 -0.24081
V3 -0.00386 0.00000 0.01008
V4 -0.00288 0.00000 -0.00602
V5 0.00378 -0.00054 -0.00025
V6 0.01358 0.01122 -0.02169
V7 -0.00179 0.00000 0.00779
V8 0.00378 0.00054 -0.00025
V9 0.01358 -0.01122 -0.02169
Sn1 -0.00703 0.00279 -0.02406
Sn2 0.00337 0.00013 0.00535
Sn3 0.00273 0.00000 -0.00182
Sn4 -0.01828 0.01255 0.02507
Sn5 -0.00675 -0.00818 0.02149
Sn6 0.00337 -0.00013 0.00535
Sn7 0.01425 0.01614 -0.00041
Sn8 0.00353 0.00000 -0.00090
Sn9 -0.00257 0.00112 0.00889
Sn10 -0.00703 -0.00279 -0.02406
Sn11 0.00874 0.00000 0.01128
Sn12 0.01425 -0.01614 -0.00041
Sn13 -0.01828 -0.01255 0.02507
Sn14 -0.00675 0.00818 0.02149
Sn15 -0.00257 -0.00112 0.00889

V2 moved by 0.00537 0.00000 -0.01401
O1 -0.00208 0.00019 0.00271
O2 0.01184 0.00602 -0.02904
O3 -0.00410 0.00070 -0.00030
O4 0.00093 0.00035 0.00342
O5 -0.00017 0.00000 -0.02592
O6 -0.00836 0.00000 0.00083
O7 0.03847 -0.03012 -0.04935
O8 -0.02236 0.00000 -0.04907
O9 0.00665 0.00214 0.00414
O10 -0.00143 0.00179 0.00702
O11 0.00264 -0.00011 -0.00228
O12 -0.00136 0.00000 -0.00785
O13 0.00109 0.00000 -0.00006
O14 0.00301 0.00000 -0.00546
O15 0.00936 0.00000 0.00323
O16 0.00184 0.00000 0.00424
O17 0.00324 0.00087 0.00066
O18 -0.00122 0.00039 0.00058
O19 0.00006 0.00000 -0.00101
O20 -0.00211 -0.00251 -0.00467
O21 0.00665 -0.00214 0.00414
O22 -0.00143 -0.00179 0.00702
O23 0.00264 0.00011 -0.00228
O24 -0.00177 -0.00136 -0.00776
O25 -0.00208 -0.00019 0.00271
O26 0.01184 -0.00602 -0.02904
O27 -0.00410 -0.00070 -0.00030
O28 0.00093 -0.00035 0.00342
O29 0.00324 -0.00087 0.00066
O30 -0.00122 -0.00039 0.00058
O31 0.03847 0.03012 -0.04935
O32 -0.00211 0.00251 -0.00467
O33 0.00195 0.00000 0.01294
O34 -0.00158 0.00000 -0.00288
O35 0.00277 0.00000 -0.00045
O36 -0.00177 0.00136 -0.00776
Cl1 0.00547 0.00000 -0.00130
Cl2 -0.00280 -0.00135 0.00153
Cl3 -0.00280 0.00135 0.00153
V1 0.00440 0.00000 0.00265
V2 -0.08963 0.00000 0.23961
V3 -0.00156 0.00000 -0.00289
V4 0.00473 0.00000 0.00682
V5 0.00328 0.00378 -0.00368
V6 -0.01680 -0.00921 0.02119
V7 -0.00194 0.00000 -0.00090
V8 0.00328 -0.00378 -0.00368
V9 -0.01680 0.00921 0.02119
Sn1 0.01113 -0.00625 0.02571
Sn2 -0.00517 -0.00232 -0.00375
Sn3 0.00051 0.00000 -0.00933
Sn4 0.01664 -0.01250 -0.02438
Sn5 0.00822 0.00627 -0.01763
Sn6 -0.00517 0.00232 -0.00375
Sn7 -0.01023 -0.01733 -0.00086
Sn8 -0.00271 0.00000 -0.00094
Sn9 -0.00403 0.00009 0.00155
Sn10 0.01113 0.00625 0.02571
Sn11 -0.00813 0.00000 -0.01187
Sn12 -0.01023 0.01733 -0.00086
Sn13 0.01664 0.01250 -0.02438
Sn14 0.00822 -0.00627 -0.01763
Sn15 -0.00403 -0.00009 0.00155

V3 moved by 0.01256 -0.00819 0.00005
O1 0.03630 -0.05366 0.02043
O2 0.00009 -0.00007 -0.00089
O3 -0.00181 -0.00159 0.00202
O4 0.03201 -0.02386 0.00531
O5 -0.00107 0.00012 0.00375
O6 0.00229 -0.00529 -0.00288
O7 -0.00085 -0.00219 0.00151
O8 -0.00046 0.00026 -0.00018
O9 0.00892 0.00475 -0.00449
O10 -0.00447 -0.00522 0.00714
O11 0.00264 -0.00103 -0.00400
O12 -0.00082 -0.00008 -0.00162
O13 0.00162 0.00717 -0.00300
O14 -0.00057 0.00027 -0.00234
O15 -0.00189 0.00085 -0.00018
O16 0.00011 0.00595 0.00362
O17 0.00038 -0.00088 0.00032
O18 -0.00242 0.00386 -0.00557
O19 0.00110 0.00102 -0.00288
O20 -0.00075 -0.00014 0.00022
O21 0.00083 0.00420 -0.00014
O22 -0.00637 0.00814 0.00165
O23 -0.00657 0.01157 -0.00344
O24 0.00023 -0.00052 -0.00181
O25 0.01452 -0.01221 0.00605
O26 0.00000 -0.00011 -0.00364
O27 -0.00257 0.00020 -0.00322
O28 0.02007 -0.00918 0.00628
O29 -0.00017 0.00080 0.00081
O30 -0.00088 0.00256 0.00011
O31 -0.00127 0.00095 0.00175
O32 0.00003 -0.00052 0.00056
O33 0.01466 -0.01589 0.01427
O34 -0.00149 -0.00277 -0.00953
O35 0.05828 -0.01920 0.00926
O36 0.00021 0.00053 -0.00253
Cl1 -0.00833 0.00129 0.00141
Cl2 -0.01029 0.00028 0.00329
Cl3 -0.00128 0.00072 -0.00025
V1 0.00059 0.00268 0.00579
V2 -0.00094 0.00102 -0.00190
V3 -0.18100 0.18902 -0.06723
V4 0.00198 -0.00050 0.00180
V5 0.03574 -0.02055 0.02469
V6 -0.00136 0.00150 0.00092
V7 -0.00252 -0.00644 0.00629
V8 -0.00648 0.02497 0.01127
V9 -0.00148 -0.00228 0.00036
Sn1 0.00218 -0.00049 0.00045
Sn2 -0.00449 0.00238 0.00358
Sn3 0.02462 -0.00831 -0.01005
Sn4 -0.01728 0.00785 0.02861
Sn5 0.00241 -0.00209 -0.00395
Sn6 0.00583 -0.00176 0.00166
Sn7 0.00170 -0.00107 -0.00359
Sn8 0.00094 -0.00084 -0.00073
Sn9 -0.00830 -0.04703 -0.00982
Sn10 0.00475 0.00087 0.00354
Sn11 0.02459 0.00007 -0.02182
Sn12 0.00255 -0.00071 0.00040
Sn13 -0.00667 -0.00401 -0.01246
Sn14 -0.00424 0.00292 0.00705
Sn15 -0.01310 -0.03827 -0.00195

V3 moved by -0.01256 0.00819 -0.00005
O1 -0.03698 0.04838 -0.01912
O2 0.00026 0.00059 -0.00331
O3 -0.00293 0.00183 -0.00285
O4 -0.03085 0.02297 -0.00308
O5 0.00112 -0.00011 -0.00156
O6 -0.00191 0.00521 0.00266
O7 -0.00157 0.00242 -0.00070
O8 -0.00100 -0.00027 -0.00076
O9 -0.00439 -0.00605 0.00321
O10 0.00027 0.00437 -0.00152
O11 -0.00001 0.00047 -0.00231
O12 -0.00127 0.00009 0.00079
O13 0.00165 -0.00710 -0.00274
O14 -0.00018 -0.00027 -0.00096
O15 -0.00061 -0.00085 -0.00008
O16 0.00134 -0.00597 0.00253
O17 -0.00004 0.00028 0.00239
O18 0.00204 -0.00530 0.00472
O19 -0.00067 -0.00101 0.00050
O20 0.00054 -0.00098 0.00141
O21 0.00356 -0.00278 -0.00109
O22 0.00221 -0.00738 0.00399
O23 0.00923 -0.01107 -0.00289
O24 -0.00014 -0.00013 -0.00105
O25 -0.01687 0.01363 -0.00710
O26 0.00035 -0.00040 -0.00054
O27 -0.00217 -0.00044 0.00236
O28 -0.01922 0.01021 -0.00494
O29 0.00050 -0.00021 0.00189
O30 0.00053 -0.00102 -0.00087
O31 -0.00116 -0.00120 -0.00092
O32 -0.00024 0.00165 0.00107
O33 -0.01484 0.01576 -0.01522
O34 -0.00091 0.00279 0.00419
O35 -0.06211 0.01914 -0.01595
O36 -0.00011 0.00011 -0.00034
Cl1 0.02063 -0.00132 -0.00632
Cl2 0.00586 -0.00283 -0.00177
Cl3 -0.00310 0.00186 0.00172
V1 0.00385 -0.00267 -0.00412
V2 0.00001 -0.00101 0.00050
V3 0.18190 -0.18471 0.07474
V4 -0.00017 0.00050 -0.00105
V5 -0.02888 0.02424 -0.02893
V6 -0.00184 0.00028 -0.00144
V7 -0.00120 0.00636 0.00058
V8 0.01378 -0.02841 -0.01501
V9 -0.00171 0.00049 -0.00088
Sn1 0.00175 -0.00313 0.00128
Sn2 0.00263 -0.00453 -0.00202
Sn3 -0.02118 0.00830 -0.00104
Sn4 0.01522 -0.00728 -0.02739
Sn5 -0.00090 0.00035 0.00768
Sn6 -0.00758 0.00393 -0.00004
Sn7 0.00226 -0.00008 0.00230
Sn8 -0.00012 0.00084 -0.00112
Sn9 0.00135 0.04767 0.02006
Sn10 -0.00079 0.00275 -0.00176
Sn11 -0.02405 -0.00014 0.02160
Sn12 0.00142 0.00185 -0.00169
Sn13 0.00491 0.00351 0.01309
Sn14 0.00576 -0.00118 -0.00335
Sn15 0.00677 0.03698 0.01258

V3 moved by -0.00537 0.00000 0.01401
O1 0.00167 -0.00360 0.03919
O2 0.00107 0.00015 -0.00534
O3 -0.00103 0.00016 -0.00364
O4 -0.00363 0.00756 0.03682
O5 0.00219 0.00000 0.00029
O6 -0.00798 0.00000 -0.00732
O7 0.00103 0.00411 -0.00671
O8 -0.00159 0.00000 -0.00371
O9 0.00675 0.00421 -0.00036
O10 -0.00145 0.00125 -0.00209
O11 0.00196 0.00071 0.00509
O12 0.00058 0.00000 -0.00439
O13 0.00259 0.00000 0.00081
O14 -0.00058 0.00000 -0.00326
O15 0.00073 0.00000 -0.00175
O16 0.00197 0.00000 0.00368
O17 -0.00021 -0.00035 0.00349
O18 -0.00127 0.00097 -0.00234
O19 0.00086 0.00000 -0.00281
O20 -0.00199 0.00026 -0.00232
O21 0.00675 -0.00421 -0.00036
O22 -0.00145 -0.00125 -0.00209
O23 0.00196 -0.00071 0.00509
O24 0.00025 -0.00115 -0.00397
O25 0.00167 0.00360 0.03919
O26 0.00107 -0.00015 -0.00534
O27 -0.00103 -0.00016 -0.00364
O28 -0.00363 -0.00756 0.03682
O29 -0.00021 0.00035 0.00349
O30 -0.00127 -0.00097 -0.00234
O31 0.00103 -0.00411 -0.00671
O32 -0.00199 -0.00026 -0.00232
O33 0.02008 0.00000 -0.02328
O34 -0.00237 0.00000 -0.00897
O35 -0.02056 0.00000 0.02383
O36 0.00025 0.00115 -0.00397
Cl1 0.01685 0.00000 -0.00574
Cl2 -0.00349 -0.00196 0.00338
Cl3 -0.00349 0.00196 0.00338
V1 0.00234 0.00000 0.01037
V2 -0.00247 0.00000 0.00547
V3 -0.00306 0.00000 -0.15047
V4 0.00514 0.00000 0.00471
V5 0.02420 0.00409 -0.00150
V6 -0.00276 -0.00127 0.00291
V7 -0.00172 0.00000 0.00476
V8 0.02420 -0.00409 -0.00150
V9 -0.00276 0.00127 0.00291
Sn1 0.00300 -0.00173 0.00411
Sn2 -0.00281 -0.00292 -0.00608
Sn3 -0.01347 0.00000 -0.00062
Sn4 0.00813 -0.02666 0.02991
Sn5 -0.00348 0.00216 0.01195
Sn6 -0.00281 0.00292 -0.00608
Sn7 0.00145 0.00055 0.00671
Sn8 -0.00135 0.00000 0.00188
Sn9 -0.01024 0.00375 -0.02795
Sn10 0.00300 0.00173 0.00411
Sn11 -0.03243 0.00000 -0.00591
Sn12 0.00145 -0.00055 0.00671
Sn13 0.00813 0.02666 0.02991
Sn14 -0.00348 -0.00216 0.01195
Sn15 -0.01024 -0.00375 -0.02795

V3 moved by 0.00537 0.00000 -0.01401
O1 -0.00385 0.00177 -0.04004
O2 -0.00070 0.00036 0.00114
O3 -0.00371 0.00008 0.00282
O4 0.00444 -0.00949 -0.03607
O5 -0.00212 0.00000 0.00195
O6 0.00830 0.00000 0.00705
O7 -0.00344 -0.00385 0.00750
O8 0.00012 0.00000 0.00276
O9 -0.00231 -0.00557 -0.00088
O10 -0.00269 -0.00206 0.00769
O11 0.00075 -0.00126 -0.01142
O12 -0.00268 0.00000 0.00356
O13 0.00069 0.00000 -0.00654
O14 -0.00017 0.00000 -0.00006
O15 -0.00322 0.00000 0.00149
O16 -0.00050 0.00000 0.00247
O17 0.00055 -0.00025 -0.00077
O18 0.00091 -0.00247 0.00155
O19 -0.00043 0.00000 0.00043
O20 0.00176 -0.00137 0.00393
O21 -0.00231 0.00557 -0.00088
O22 -0.00269 0.00206 0.00769
O23 0.00075 0.00126 -0.01142
O24 -0.00016 0.00050 0.00110
O25 -0.00385 -0.00177 -0.04004
O26 -0.00070 -0.00036 0.00114
O27 -0.00371 -0.00008 0.00282
O28 0.00444 0.00949 -0.03607
O29 0.00055 0.00025 -0.00077
O30 0.00091 0.00247 0.00155
O31 -0.00344 0.00385 0.00750
O32 0.00176 0.00137 0.00393
O33 -0.02028 0.00000 0.02384
O34 0.00001 0.00000 0.00356
O35 0.02309 0.00000 -0.02899
O36 -0.00016 -0.00050 0.00110
Cl1 -0.00464 0.00000 0.00085
Cl2 -0.00097 -0.00061 -0.00186
Cl3 -0.00097 0.00061 -0.00186
V1 0.00206 0.00000 -0.00867
V2 0.00151 0.00000 -0.00684
V3 -0.00104 0.00000 0.15780
V4 -0.00330 0.00000 -0.00394
V5 -0.01703 -0.00079 -0.00211
V6 -0.00045 0.00304 -0.00342
V7 -0.00199 0.00000 0.00211
V8 -0.01703 0.00079 -0.00211
V9 -0.00045 -0.00304 -0.00342
Sn1 0.00095 -0.00188 -0.00237
Sn2 0.00098 0.00075 0.00764
Sn3 0.01674 0.00000 -0.01050
Sn4 -0.00988 0.02673 -0.02859
Sn5 0.00506 -0.00395 -0.00831
Sn6 0.00098 -0.00075 0.00764
Sn7 0.00250 -0.00170 -0.00797
Sn8 0.00218 0.00000 -0.00372
Sn9 0.00362 -0.00247 0.03850
Sn10 0.00095 0.00188 -0.00237
Sn11 0.03301 0.00000 0.00525
Sn12 0.00250 0.00170 -0.00797
Sn13 -0.00988 -0.02673 -0.02859
Sn14 0.00506 0.00395 -0.00831
Sn15 0.00362 0.00247 0.03850

V4 moved by 0.01256 -0.00819 0.00005
O1 -0.00206 -0.00464 -0.00641
O2 0.00657 0.00136 -0.00138
O3 -0.00014 0.00835 0.00747
O4 0.00049 -0.00037 0.00033
O5 -0.00007 0.00389 -0.00003
O6 0.03051 -0.01970 0.02315
O7 -0.00569 -0.00827 0.00512
O8 -0.00465 -0.00565 0.00201
O9 0.00193 -0.00230 -0.00076
O10 -0.00258 -0.00057 0.00422
O11 0.00066 -0.00093 -0.00269
O12 -0.00134 0.00731 0.00082
O13 0.00105 0.00002 -0.00261
O14 0.03126 -0.02066 0.00556
O15 0.00518 -0.00856 0.00620
O16 0.00210 -0.00038 0.00200
O17 0.02665 -0.02267 0.00124
O18 0.00381 -0.00269 0.00179
O19 -0.00807 -0.00072 0.00492
O20 -0.00275 0.00009 -0.00081
O21 -0.00246 0.00253 0.00047
O22 -0.00224 -0.00036 0.00370
O23 -0.00071 0.00064 -0.00092
O24 0.04254 -0.04082 -0.02106
O25 -0.00226 0.00353 -0.00542
O26 -0.00235 0.00671 -0.00546
O27 -0.00173 0.00177 -0.00030
O28 0.00038 0.00073 -0.00030
O29 0.03895 -0.03419 -0.00574
O30 -0.00456 0.01116 -0.00733
O31 -0.01664 0.00808 0.00453
O32 -0.01047 0.00681 -0.00155
O33 -0.00989 0.00076 -0.00610
O34 -0.00201 0.00131 -0.00174
O35 -0.00029 0.00036 -0.00265
O36 0.03385 -0.00569 -0.01673
Cl1 0.00645 -0.00013 -0.00191
Cl2 -0.00173 -0.00145 0.00037
Cl3 -0.00230 0.00145 -0.00017
V1 0.00728 -0.00693 -0.00118
V2 0.00887 -0.00002 -0.00061
V3 -0.00166 -0.00050 0.00786
V4 -0.24185 0.19883 -0.00735
V5 0.00375 0.00096 -0.00249
V6 0.01286 0.02708 -0.00709
V7 0.00734 -0.00406 -0.00102
V8 0.00443 -0.00178 -0.00338
V9 0.04300 -0.02722 0.00935
Sn1 -0.02645 -0.04663 0.01594
Sn2 -0.00100 -0.00005 -0.00011
Sn3 0.00117 0.00109 -0.00759
Sn4 0.01383 0.02551 0.00678
Sn5 -0.00399 -0.00073 -0.00188
Sn6 0.00363 0.00104 -0.02141
Sn7 0.02394 -0.00396 -0.03533
Sn8 -0.00892 0.00180 0.01780
Sn9 -0.00317 0.00357 0.00740
Sn10 -0.01678 -0.03723 0.00861
Sn11 0.00472 -0.00081 0.00009
Sn12 -0.00074 0.00989 0.00179
Sn13 0.02640 -0.02276 0.02066
Sn14 -0.00007 -0.00026 0.00395
Sn15 -0.00198 -0.00296 0.00742

V4 moved by -0.01256 0.00819 -0.00005
O1 -0.00015 0.00312 0.00537
O2 -0.00648 -0.00084 -0.00261
O3 -0.00469 -0.00835 -0.00848
O4 0.00085 0.00020 0.00233
O5 0.00008 -0.00372 0.00222
O6 -0.03188 0.01880 -0.02583
O7 0.00290 0.00871 -0.00405
O8 0.00328 0.00593 -0.00305
O9 0.00262 0.00087 -0.00051
O10 -0.00157 -0.00030 0.00126
O11 0.00205 0.00042 -0.00378
O12 -0.00076 -0.00765 -0.00169
O13 0.00221 -0.00006 -0.00312
O14 -0.02959 0.02017 -0.00709
O15 -0.00772 0.00893 -0.00645
O16 -0.00063 0.00037 0.00417
O17 -0.02550 0.02315 0.00082
O18 -0.00414 0.00105 -0.00277
O19 0.00839 0.00059 -0.00728
O20 0.00250 -0.00151 0.00254
O21 0.00694 -0.00120 -0.00166
O22 -0.00193 0.00128 0.00186
O23 0.00334 -0.00014 -0.00541
O24 -0.04397 0.04275 0.02044
O25 0.00002 -0.00196 0.00443
O26 0.00283 -0.00728 0.00118
O27 -0.00304 -0.00228 -0.00032
O28 0.00096 -0.00054 0.00299
O29 -0.03576 0.03134 0.00677
O30 0.00418 -0.00994 0.00675
O31 0.01447 -0.00817 -0.00361
O32 0.01027 -0.00577 0.00298
O33 0.01029 -0.00062 0.00467
O34 -0.00032 -0.00138 -0.00344
O35 0.00307 -0.00034 -0.00285
O36 -0.03435 0.00447 0.01422
Cl1 0.00548 0.00012 -0.00289
Cl2 -0.00267 -0.00114 0.00113
Cl3 -0.00211 0.00114 0.00167
V1 -0.00284 0.00739 0.00285
V2 -0.00958 -0.00045 -0.00081
V3 -0.00378 0.00050 -0.00056
V4 0.24115 -0.19610 0.00838
V5 0.00335 0.00232 -0.00139
V6 -0.01619 -0.02490 0.00619
V7 -0.01108 0.00434 0.00776
V8 0.00264 -0.00150 -0.00042
V9 -0.04542 0.02513 -0.00949
Sn1 0.03163 0.04385 -0.01502
Sn2 -0.00102 -0.00210 0.00229
Sn3 0.00204 -0.00109 -0.00353
Sn4 -0.01575 -0.02509 -0.00557
Sn5 0.00573 -0.00094 0.00566
Sn6 -0.00537 0.00117 0.02245
Sn7 -0.02070 0.00263 0.03543
Sn8 0.00967 -0.00193 -0.01955
Sn9 -0.00346 -0.00234 0.00307
Sn10 0.01964 0.04099 -0.00626
Sn11 -0.00396 0.00076 -0.00067
Sn12 0.00534 -0.00891 -0.00384
Sn13 -0.02847 0.02234 -0.02066
Sn14 0.00155 0.00199 -0.00020
Sn15 -0.00460 0.00174 0.00300

V4 moved by -0.00537 0.00000 0.01401
O1 -0.00165 -0.00268 -0.00413
O2 -0.00297 -0.00084 -0.00072
O3 -0.00586 -0.00331 -0.00510
O4 -0.00083 -0.00012 -0.00006
O5 0.00009 0.00000 0.00289
O6 0.01632 0.00000 0.04013
O7 -0.00044 -0.00143 0.00680
O8 0.00667 0.00000 -0.00073
O9 0.00241 -0.00085 -0.00122
O10 -0.00063 -0.00182 -0.00088
O11 0.00188 -0.00004 -0.00538
O12 -0.00138 0.00000 0.00015
O13 0.00198 0.00000 -0.00371
O14 -0.00125 0.00000 0.01912
O15 -0.00205 0.00000 -0.01525
O16 0.00007 0.00000 0.00070
O17 -0.02083 -0.00798 0.03133
O18 -0.00026 -0.00245 0.00469
O19 0.00177 0.00000 0.00109
O20 0.00282 0.00053 0.00150
O21 0.00241 0.00085 -0.00122
O22 -0.00063 0.00182 -0.00088
O23 0.00188 0.00004 -0.00538
O24 -0.04176 0.02837 0.04471
O25 -0.00165 0.00268 -0.00413
O26 -0.00297 0.00084 -0.00072
O27 -0.00586 0.00331 -0.00510
O28 -0.00083 0.00012 -0.00006
O29 -0.02083 0.00798 0.03133
O30 -0.00026 0.00245 0.00469
O31 -0.00044 0.00143 0.00680
O32 0.00282 -0.00053 0.00150
O33 -0.00765 0.00000 -0.00520
O34 -0.00035 0.00000 -0.00584
O35 0.00017 0.00000 -0.00371
O36 -0.04176 -0.02837 0.04471
Cl1 0.00677 0.00000 -0.00346
Cl2 -0.00173 -0.00144 0.00007
Cl3 -0.00173 0.00144 0.00007
V1 0.00046 0.00000 0.00576
V2 -0.00556 0.00000 -0.00766
V3 -0.00156 0.00000 0.00683
V4 0.09746 0.00000 -0.21758
V5 0.00439 0.00126 0.00099
V6 -0.00983 0.00752 -0.01918
V7 -0.00414 0.00000 0.00379
V8 0.00439 -0.00126 0.00099
V9 -0.00983 -0.00752 -0.01918
Sn1 0.02365 0.00315 -0.02584
Sn2 -0.00690 -0.00734 0.01848
Sn3 -0.00034 0.00000 0.00005
Sn4 0.01020 0.01535 0.00038
Sn5 0.00467 0.00000 0.00609
Sn6 -0.00690 0.00734 0.01848
Sn7 -0.01568 0.01228 0.02025
Sn8 0.01403 0.00000 0.02127
Sn9 -0.00304 0.00240 0.00752
Sn10 0.02365 -0.00315 -0.02584
Sn11 0.00326 0.00000 0.00078
Sn12 -0.01568 -0.01228 0.02025
Sn13 0.01020 -0.01535 0.00038
Sn14 0.00467 0.00000 0.00609
Sn15 -0.00304 -0.00240 0.00752

V4 moved by 0.00537 0.00000 -0.01401
O1 -0.00055 0.00111 0.00298
O2 0.00331 0.00137 -0.00342
O3 0.00117 0.00354 0.00435
O4 0.00208 0.00004 0.00265
O5 -0.00003 0.00000 -0.00068
O6 -0.01736 0.00000 -0.04113
O7 -0.00199 0.00172 -0.00597
O8 -0.00804 0.00000 -0.00017
O9 0.00207 -0.00053 -0.00005
O10 -0.00349 0.00094 0.00644
O11 0.00082 -0.00050 -0.00099
O12 -0.00072 0.00000 -0.00096
O13 0.00128 0.00000 -0.00208
O14 0.00103 0.00000 -0.02205
O15 -0.00034 0.00000 0.01456
O16 0.00138 0.00000 0.00542
O17 0.02243 0.00919 -0.02913
O18 -0.00010 0.00097 -0.00552
O19 -0.00133 0.00000 -0.00352
O20 -0.00302 -0.00168 0.00019
O21 0.00207 0.00053 -0.00005
O22 -0.00349 -0.00094 0.00644
O23 0.00082 0.00050 -0.00099
O24 0.03997 -0.02625 -0.04652
O25 -0.00055 -0.00111 0.00298
O26 0.00331 -0.00137 -0.00342
O27 0.00117 -0.00354 0.00435
O28 0.00208 -0.00004 0.00265
O29 0.02243 -0.00919 -0.02913
O30 -0.00010 -0.00097 -0.00552
O31 -0.00199 -0.00172 -0.00597
O32 -0.00302 0.00168 0.00019
O33 0.00811 0.00000 0.00369
O34 -0.00206 0.00000 0.00054
O35 0.00244 0.00000 -0.00174
O36 0.03997 0.02625 -0.04652
Cl1 0.00519 0.00000 -0.00134
Cl2 -0.00269 -0.00115 0.00142
Cl3 -0.00269 0.00115 0.00142
V1 0.00390 0.00000 -0.00418
V2 0.00464 0.00000 0.00620
V3 -0.00382 0.00000 0.00055
V4 -0.09311 0.00000 0.21812
V5 0.00272 0.00205 -0.00476
V6 0.00640 -0.00591 0.01861
V7 0.00037 0.00000 0.00312
V8 0.00272 -0.00205 -0.00476
V9 0.00640 0.00591 0.01861
Sn1 -0.01968 -0.00684 0.02754
Sn2 0.00518 0.00533 -0.01704
Sn3 0.00352 0.00000 -0.01104
Sn4 -0.01211 -0.01487 0.00069
Sn5 -0.00313 -0.00172 -0.00241
Sn6 0.00518 -0.00533 -0.01704
Sn7 0.01930 -0.01303 -0.02149
Sn8 -0.01282 0.00000 -0.02308
Sn9 -0.00358 -0.00121 0.00299
Sn10 -0.01968 0.00684 0.02754
Sn11 -0.00249 0.00000 -0.00134
Sn12 0.01930 0.01303 -0.02149
Sn13 -0.01211 0.01487 0.00069
Sn14 -0.00313 0.00172 -0.00241
Sn15 -0.00358 0.00121 0.00299

V5 moved by 0.01256 -0.00819 0.00005
O1 -0.00658 0.00793 0.00002
O2 -0.00011 0.00085 -0.00298
O3 -0.00485 0.00263 -0.00053
O4 -0.00770 0.01208 0.00102
O5 -0.00069 0.00002 -0.00029
O6 -0.00109 0.00120 -0.00143
O7 -0.00096 0.00054 -0.00070
O8 -0.00348 0.00426 -0.00552
O9 0.00174 -0.00002 -0.00045
O10 -0.00173 0.00884 0.00377
O11 0.00124 0.00441 -0.00368
O12 -0.00210 0.00055 0.00264
O13 0.00011 -0.00335 0.00334
O14 0.00008 -0.00061 -0.00314
O15 0.00517 0.00504 -0.00334
O16 0.00129 -0.00547 0.00261
O17 0.00001 0.00012 0.00100
O18 0.00021 -0.00044 0.00004
O19 -0.00017 -0.00025 -0.00039
O20 0.00133 -0.00597 -0.00164
O21 0.00435 -0.00120 0.00231
O22 0.01927 -0.03970 0.02123
O23 0.02873 -0.02357 -0.00057
O24 0.00020 0.00064 -0.00241
O25 -0.00420 -0.00059 -0.01290
O26 -0.00057 -0.00026 0.00130
O27 -0.00086 -0.00815 0.00840
O28 0.10943 -0.02431 0.00828
O29 0.00020 0.00005 0.00333
O30 0.00044 -0.00038 -0.00071
O31 -0.00126 -0.00032 0.00002
O32 0.00102 0.00395 0.00336
O33 0.00099 0.00158 -0.00531
O34 0.01121 -0.02208 0.00092
O35 0.02409 -0.02186 0.00536
O36 0.00044 -0.00127 -0.00137
Cl1 -0.00025 0.00188 0.00028
Cl2 -0.00496 -0.00113 0.00308
Cl3 -0.00491 -0.00071 0.00113
V1 0.00124 -0.00242 -0.02143
V2 0.00195 -0.00045 0.00175
V3 0.02458 -0.03071 0.03142
V4 0.00162 0.00011 0.00165
V5 -0.20547 0.18192 -0.06789
V6 -0.00094 0.00027 0.00072
V7 -0.00152 -0.00054 -0.00067
V8 -0.00155 -0.03327 -0.00713
V9 -0.00260 0.00041 -0.00165
Sn1 0.00271 -0.00361 0.00125
Sn2 -0.00011 -0.00238 0.00047
Sn3 -0.00336 -0.04495 -0.01917
Sn4 0.00009 -0.00213 0.00100
Sn5 0.00747 -0.00430 0.00471
Sn6 0.00076 -0.00075 -0.00811
Sn7 0.00261 -0.00692 0.00133
Sn8 -0.00243 0.00385 0.00161
Sn9 0.02519 -0.00764 -0.00270
Sn10 0.00157 0.00368 -0.00093
Sn11 -0.01113 0.00484 0.00992
Sn12 -0.01059 0.00788 0.02537
Sn13 -0.00272 0.00239 0.00570
Sn14 0.01206 0.00041 -0.01041
Sn15 -0.00450 0.03938 0.02716

V5 moved by -0.01256 0.00819 -0.00005
O1 0.00435 -0.00937 -0.00120
O2 0.00048 -0.00033 -0.00120
O3 0.00024 -0.00249 -0.00023
O4 0.00897 -0.01199 0.00158
O5 0.00080 -0.00002 0.00244
O6 0.00142 -0.00120 0.00118
O7 -0.00145 -0.00027 0.00146
O8 0.00201 -0.00427 0.00459
O9 0.00273 -0.00132 -0.00081
O10 -0.00242 -0.00972 0.00187
O11 0.00149 -0.00490 -0.00268
O12 0.00012 -0.00058 -0.00363
O13 0.00321 0.00336 -0.00911
O14 -0.00085 0.00062 -0.00016
O15 -0.00769 -0.00507 0.00312
O16 0.00022 0.00546 0.00346
O17 0.00033 -0.00071 0.00170
O18 -0.00060 -0.00101 -0.00090
O19 0.00060 0.00026 -0.00202
O20 -0.00161 0.00494 0.00322
O21 0.00015 0.00254 -0.00354
O22 -0.02330 0.04211 -0.01714
O23 -0.02593 0.02487 -0.00514
O24 -0.00009 -0.00131 -0.00046
O25 0.00199 0.00209 0.01166
O26 0.00095 -0.00026 -0.00548
O27 -0.00367 0.00801 -0.00927
O28 -0.09933 0.02467 -0.00474
O29 0.00013 0.00054 -0.00062
O30 -0.00082 0.00183 -0.00015
O31 -0.00115 0.00004 0.00075
O32 -0.00131 -0.00295 -0.00181
O33 -0.00041 -0.00157 0.00386
O34 -0.01372 0.02141 -0.00718
O35 -0.02170 0.02104 -0.00984
O36 -0.00035 0.00193 -0.00151
Cl1 0.01214 -0.00191 -0.00508
Cl2 -0.00139 -0.00152 -0.00107
Cl3 0.00047 0.00332 0.00040
V1 0.00291 0.00253 0.02367
V2 -0.00291 0.00045 -0.00312
V3 -0.02955 0.03020 -0.02345
V4 0.00020 -0.00011 -0.00088
V5 0.20519 -0.18004 0.06272
V6 -0.00224 0.00150 -0.00119
V7 -0.00223 0.00052 0.00760
V8 0.00847 0.02982 0.00322
V9 -0.00057 -0.00218 0.00119
Sn1 0.00120 0.00003 0.00055
Sn2 -0.00170 0.00018 0.00112
Sn3 0.00690 0.04535 0.00843
Sn4 -0.00195 0.00255 0.00005
Sn5 -0.00599 0.00257 -0.00110
Sn6 -0.00247 0.00294 0.00955
Sn7 0.00132 0.00588 -0.00265
Sn8 0.00331 -0.00386 -0.00349
Sn9 -0.03189 0.00878 0.01319
Sn10 0.00235 -0.00009 0.00274
Sn11 0.01193 -0.00481 -0.01050
Sn12 0.01466 -0.00691 -0.02690
Sn13 0.00084 -0.00280 -0.00464
Sn14 -0.01049 0.00133 0.01392
Sn15 -0.00231 -0.04010 -0.01636

V5 moved by 0.01256 0.00819 0.00005
O1 -0.00503 0.00661 0.00254
O2 0.00086 0.00064 -0.00316
O3 0.00271 -0.00452 -0.00121
O4 0.00029 0.00485 0.00229
O5 0.00097 0.00034 0.00213
O6 0.00055 0.00120 -0.00089
O7 -0.00091 0.00066 -0.00009
O8 -0.00017 -0.00213 0.00229
O9 0.00140 -0.00117 -0.00082
O10 -0.00268 -0.00654 0.00277
O11 0.00088 -0.00603 -0.00329
O12 0.00327 0.00092 -0.00461
O13 -0.00191 -0.00463 -0.00172
O14 -0.00085 -0.00047 -0.00236
O15 -0.00514 -0.00343 0.00096
O16 -0.00705 -0.01336 0.00064
O17 -0.00006 -0.00067 0.00044
O18 -0.00049 -0.00063 -0.00078
O19 0.00035 -0.00043 -0.00229
O20 -0.00080 0.00609 -0.00166
O21 0.00201 -0.00064 -0.00387
O22 0.00880 0.02284 0.00438
O23 0.02920 0.01319 -0.00237
O24 0.00027 -0.00164 -0.00204
O25 -0.00421 0.00191 -0.01174
O26 0.00027 -0.00009 0.00139
O27 0.00173 0.00933 0.00834
O28 0.09796 0.01953 0.00415
O29 -0.00021 0.00042 -0.00045
O30 -0.00112 -0.00054 -0.00170
O31 -0.00112 -0.00039 -0.00005
O32 -0.00268 -0.00307 -0.00176
O33 0.00343 0.00260 0.00079
O34 0.02419 0.02371 -0.01119
O35 0.01964 0.03246 -0.00759
O36 0.00014 0.00048 -0.00081
Cl1 0.00678 0.00002 -0.00234
Cl2 0.00072 -0.00166 0.00153
Cl3 -0.01026 -0.00028 0.00242
V1 -0.01619 -0.00554 0.03334
V2 -0.00159 -0.00104 -0.00214
V3 -0.00766 -0.03486 0.02173
V4 0.00126 0.00093 0.00105
V5 -0.20150 -0.17229 -0.03432
V6 -0.00049 0.00112 0.00151
V7 -0.00059 0.00192 0.00444
V8 -0.00113 0.02952 -0.00617
V9 0.00027 0.00000 0.00175
Sn1 0.00181 -0.00003 0.00283
Sn2 -0.00015 -0.00004 0.00171
Sn3 -0.00584 0.03759 -0.00679
Sn4 -0.00111 0.00025 -0.00081
Sn5 -0.00162 -0.00460 0.00312
Sn6 -0.00811 -0.00235 0.00980
Sn7 0.00251 0.00552 -0.00071
Sn8 0.00655 0.00320 0.00082
Sn9 0.02322 0.00671 -0.00084
Sn10 0.00072 -0.00084 0.00048
Sn11 0.00177 0.00358 -0.01308
Sn12 0.00129 -0.00065 -0.01877
Sn13 -0.00270 -0.00158 0.00595
Sn14 0.01096 0.00109 -0.01219
Sn15 0.03659 0.03696 0.03906

V5 moved by -0.01256 -0.00819 -0.00005
O1 0.00284 -0.00816 -0.00364
O2 -0.00052 -0.00012 -0.00102
O3 -0.00750 0.00477 0.00042
O4 0.00107 -0.00492 0.00032
O5 -0.00092 -0.00033 0.00006
O6 -0.00021 -0.00120 0.00066
O7 -0.00154 -0.00042 0.00090
O8 -0.00131 0.00221 -0.00333
O9 0.00308 -0.00018 -0.00043
O10 -0.00148 0.00574 0.00285
O11 0.00184 0.00555 -0.00308
O12 -0.00540 -0.00093 0.00380
O13 0.00520 0.00463 -0.00402
O14 0.00012 0.00047 -0.00095
O15 0.00278 0.00352 -0.00125
O16 0.00854 0.01327 0.00547
O17 0.00040 0.00008 0.00228
O18 0.00013 -0.00083 -0.00004
O19 0.00007 0.00043 -0.00011
O20 0.00059 -0.00733 0.00326
O21 0.00247 0.00198 0.00265
O22 -0.01308 -0.02162 0.00069
O23 -0.02611 -0.01161 -0.00294
O24 -0.00016 0.00101 -0.00084
O25 0.00197 -0.00039 0.01061
O26 0.00008 -0.00044 -0.00556
O27 -0.00629 -0.00956 -0.00924
O28 -0.08820 -0.01973 -0.00032
O29 0.00056 0.00017 0.00314
O30 0.00076 0.00200 0.00087
O31 -0.00132 0.00014 0.00086
O32 0.00246 0.00423 0.00336
O33 -0.00293 -0.00258 -0.00221
O34 -0.02673 -0.02515 0.00486
O35 -0.01678 -0.03316 0.00272
O36 -0.00003 0.00016 -0.00209
Cl1 0.00511 -0.00003 -0.00241
Cl2 -0.00698 -0.00080 0.00055
Cl3 0.00588 0.00289 -0.00092
V1 0.02069 0.00565 -0.03180
V2 0.00073 0.00105 0.00081
V3 0.00215 0.03463 -0.01433
V4 0.00054 -0.00093 -0.00028
V5 0.20092 0.17638 0.02810
V6 -0.00270 0.00067 -0.00203
V7 -0.00317 -0.00193 0.00244
V8 0.00845 -0.03311 0.00237
V9 -0.00347 -0.00179 -0.00227
Sn1 0.00215 -0.00362 -0.00108
Sn2 -0.00166 -0.00214 -0.00014
Sn3 0.00879 -0.03771 -0.00455
Sn4 -0.00076 0.00019 0.00178
Sn5 0.00323 0.00292 0.00059
Sn6 0.00633 0.00455 -0.00823
Sn7 0.00142 -0.00677 -0.00054
Sn8 -0.00580 -0.00321 -0.00274
Sn9 -0.02996 -0.00552 0.01135
Sn10 0.00323 0.00449 0.00129
Sn11 -0.00094 -0.00362 0.01248
Sn12 0.00252 0.00186 0.01789
Sn13 0.00082 0.00115 -0.00496
Sn14 -0.00934 0.00059 0.01577
Sn15 -0.04263 -0.03756 -0.02783

V5 moved by -0.00537 0.00000 0.01401
O1 -0.00053 -0.00174 -0.00470
O2 0.00035 0.00003 0.00063
O3 0.00500 -0.00493 0.00009
O4 0.00351 -0.00143 0.00808
O5 0.00106 0.00015 -0.00254
O6 -0.00122 -0.00025 -0.00234
O7 -0.00104 0.00106 -0.00204
O8 -0.00220 0.00193 -0.00316
O9 0.00364 -0.00001 -0.00204
O10 -0.00145 0.00325 0.00618
O11 0.00247 -0.00217 -0.00312
O12 0.00252 -0.00247 -0.00783
O13 0.00204 0.00059 -0.00733
O14 -0.00119 -0.00001 0.00088
O15 0.00463 0.00389 -0.00042
O16 0.00373 0.00279 0.00971
O17 -0.00022 -0.00017 0.00024
O18 -0.00087 -0.00071 -0.00310
O19 0.00135 -0.00018 -0.00452
O20 -0.00551 0.00087 -0.00653
O21 0.00227 0.00013 -0.00370
O22 0.00586 -0.02794 0.05968
O23 -0.00391 0.01087 0.03264
O24 0.00096 -0.00067 -0.00322
O25 -0.00256 -0.00023 0.00082
O26 0.00222 -0.00020 -0.00202
O27 0.01522 -0.00056 -0.01825
O28 -0.03888 0.00200 0.01856
O29 0.00051 -0.00019 -0.00165
O30 -0.00119 0.00079 -0.00279
O31 -0.00073 -0.00042 -0.00224
O32 -0.00398 -0.00494 -0.00441
O33 -0.00042 -0.00029 -0.00541
O34 0.00056 0.01085 0.02129
O35 -0.00223 -0.01469 0.03022
O36 0.00209 0.00295 -0.00609
Cl1 0.00393 -0.00052 0.00020
Cl2 -0.00758 -0.00168 0.00165
Cl3 0.00018 0.00239 0.00146
V1 -0.00095 0.01893 0.04327
V2 0.00159 0.00031 0.00169
V3 0.01491 0.00245 0.00267
V4 -0.00046 -0.00099 0.00239
V5 0.03829 0.02887 -0.18744
V6 0.00274 0.00064 0.00412
V7 -0.00266 0.00069 0.01051
V8 0.00058 -0.00235 -0.02831
V9 0.00143 -0.00144 0.00333
Sn1 -0.00069 -0.00040 0.00428
Sn2 -0.00268 -0.00130 0.00363
Sn3 -0.00143 -0.00344 -0.03652
Sn4 -0.00074 -0.00123 0.00679
Sn5 -0.00232 0.00065 -0.00384
Sn6 -0.00519 0.00506 0.01347
Sn7 0.00060 0.00114 -0.00003
Sn8 -0.00156 -0.00107 -0.00599
Sn9 -0.01780 -0.00029 0.01152
Sn10 -0.00093 0.00103 0.00767
Sn11 -0.00823 -0.00622 0.02349
Sn12 0.00247 -0.01704 0.02639
Sn13 0.00078 0.00078 0.00560
Sn14 -0.01745 0.00052 -0.00134
Sn15 0.01128 -0.00345 -0.00017

V5 moved by 0.00537 0.00000 -0.01401
O1 -0.00169 0.00014 0.00365
O2 0.00001 0.00048 -0.00483
O3 -0.00978 0.00524 -0.00090
O4 -0.00236 0.00135 -0.00553
O5 -0.00100 -0.00015 0.00477
O6 0.00159 0.00023 0.00217
O7 -0.00139 -0.00081 0.00287
O8 0.00073 -0.00193 0.00217
O9 0.00085 -0.00135 0.00083
O10 -0.00268 -0.00402 -0.00066
O11 0.00021 0.00166 -0.00325
O12 -0.00464 0.00253 0.00710
O13 0.00122 -0.00060 0.00165
O14 0.00045 0.00001 -0.00419
O15 -0.00705 -0.00390 0.00012
O16 -0.00227 -0.00276 -0.00357
O17 0.00056 -0.00043 0.00253
O18 0.00052 -0.00076 0.00232
O19 -0.00095 0.00018 0.00219
O20 0.00540 -0.00202 0.00824
O21 0.00222 0.00122 0.00251
O22 -0.01105 0.03140 -0.05500
O23 0.00679 -0.00852 -0.03735
O24 -0.00087 0.00005 0.00038
O25 0.00038 0.00181 -0.00175
O26 -0.00193 -0.00031 -0.00218
O27 -0.02043 0.00038 0.01826
O28 0.04088 -0.00191 -0.01535
O29 -0.00018 0.00077 0.00441
O30 0.00083 0.00069 0.00201
O31 -0.00170 0.00016 0.00307
O32 0.00378 0.00612 0.00604
O33 0.00096 0.00031 0.00404
O34 -0.00362 -0.01255 -0.02764
O35 0.00484 0.01282 -0.03374
O36 -0.00202 -0.00238 0.00332
Cl1 0.00804 0.00051 -0.00500
Cl2 0.00205 -0.00089 0.00001
Cl3 -0.00448 0.00022 0.00002
V1 0.00514 -0.01942 -0.04199
V2 -0.00251 -0.00031 -0.00308
V3 -0.02015 -0.00207 0.00443
V4 0.00229 0.00102 -0.00169
V5 -0.02898 -0.02663 0.18089
V6 -0.00600 0.00114 -0.00471
V7 -0.00109 -0.00071 -0.00374
V8 0.00652 -0.00084 0.02460
V9 -0.00464 -0.00033 -0.00389
Sn1 0.00467 -0.00327 -0.00260
Sn2 0.00084 -0.00089 -0.00211
Sn3 0.00461 0.00328 0.02535
Sn4 -0.00112 0.00168 -0.00592
Sn5 0.00394 -0.00236 0.00761
Sn6 0.00338 -0.00278 -0.01190
Sn7 0.00334 -0.00235 -0.00120
Sn8 0.00237 0.00107 0.00418
Sn9 0.01131 0.00148 -0.00106
Sn10 0.00494 0.00260 -0.00607
Sn11 0.00895 0.00605 -0.02389
Sn12 0.00124 0.01877 -0.02785
Sn13 -0.00262 -0.00122 -0.00475
Sn14 0.01935 0.00121 0.00532
Sn15 -0.01799 0.00188 0.01034

V6 moved by 0.01256 -0.00819 0.00005
O1 -0.00130 -0.00227 0.00001
O2 0.02873 -0.02356 -0.00164
O3 -0.01019 0.00435 0.00015
O4 -0.00096 0.00038 0.00228
O5 -0.00360 0.00718 -0.00133
O6 -0.00177 -0.00015 -0.00189
O7 0.02349 -0.02609 -0.00953
O8 0.00328 -0.00418 0.00287
O9 0.00881 -0.00883 0.00464
O10 -0.00220 -0.00019 0.00233
O11 0.00402 -0.00035 -0.00563
O12 -0.01250 0.00681 0.00277
O13 0.00093 0.00036 0.00292
O14 0.02375 -0.01405 -0.00535
O15 -0.00109 -0.00215 0.00028
O16 0.00082 -0.00063 0.00402
O17 0.02031 -0.02078 -0.00138
O18 -0.00654 -0.00719 0.00153
O19 0.01967 -0.03560 0.00729
O20 0.03272 -0.01772 0.02256
O21 0.00638 0.00768 0.00550
O22 -0.00248 -0.00284 -0.00225
O23 0.00223 0.00008 -0.00424
O24 -0.00987 0.00074 0.00319
O25 -0.00167 0.00230 -0.00069
O26 -0.00024 0.00477 -0.00131
O27 -0.01320 0.00083 -0.00418
O28 -0.00061 0.00022 0.00080
O29 0.00321 -0.00221 0.00116
O30 -0.00892 0.00778 -0.00258
O31 -0.00225 0.00315 0.00058
O32 -0.00163 0.00702 -0.00121
O33 0.00012 0.00162 -0.00229
O34 -0.00210 0.00339 -0.01033
O35 0.00186 0.00049 -0.00525
O36 -0.00440 -0.00496 0.00254
Cl1 0.00671 -0.00012 -0.00266
Cl2 -0.00176 -0.00148 0.00128
Cl3 -0.00265 0.00139 0.00032
V1 0.02671 -0.02561 0.01749
V2 -0.01208 -0.02426 0.00233
V3 -0.00319 -0.00048 0.00372
V4 0.01333 0.02262 -0.00614
V5 0.00453 0.00156 0.00252
V6 -0.21841 0.18008 -0.00208
V7 0.02338 -0.00638 -0.04617
V8 0.00468 -0.00365 0.00090
V9 -0.01599 -0.02582 0.00342
Sn1 0.05554 -0.03413 0.01052
Sn2 -0.01033 0.00045 0.01954
Sn3 0.00093 0.00229 -0.00329
Sn4 -0.00414 0.01266 0.00050
Sn5 0.00584 -0.00112 -0.01968
Sn6 -0.00577 0.00177 -0.00033
Sn7 0.00808 -0.00287 -0.00469
Sn8 -0.00061 0.00142 -0.00221
Sn9 -0.00392 0.00275 0.00273
Sn10 0.01609 -0.00080 -0.00021
Sn11 -0.00008 -0.00114 0.00241
Sn12 0.01443 0.02412 0.00683
Sn13 0.00307 -0.00675 0.00129
Sn14 0.00528 0.00035 0.00222
Sn15 -0.00247 -0.00223 0.00312

V6 moved by -0.01256 0.00819 -0.00005
O1 -0.00091 0.00070 -0.00111
O2 -0.03138 0.02812 -0.00048
O3 0.00540 -0.00415 -0.00097
O4 0.00223 -0.00048 0.00032
O5 0.00359 -0.00726 0.00354
O6 0.00214 0.00021 0.00169
O7 -0.02637 0.02610 0.01085
O8 -0.00471 0.00420 -0.00380
O9 -0.00434 0.00740 -0.00591
O10 -0.00194 -0.00066 0.00325
O11 -0.00135 -0.00017 -0.00073
O12 0.01028 -0.00676 -0.00366
O13 0.00236 -0.00037 -0.00868
O14 -0.02473 0.01442 0.00228
O15 -0.00144 0.00215 -0.00056
O16 0.00063 0.00064 0.00215
O17 -0.02240 0.02036 0.00248
O18 0.00615 0.00572 -0.00222
O19 -0.01763 0.03210 -0.01151
O20 -0.03122 0.01650 -0.01845
O21 -0.00194 -0.00630 -0.00669
O22 -0.00168 0.00368 0.00783
O23 0.00046 0.00044 -0.00213
O24 0.00995 -0.00117 -0.00599
O25 -0.00054 -0.00073 -0.00041
O26 0.00054 -0.00529 -0.00286
O27 0.00843 -0.00109 0.00334
O28 0.00188 -0.00012 0.00182
O29 -0.00279 0.00270 0.00150
O30 0.00858 -0.00633 0.00183
O31 -0.00030 -0.00342 0.00036
O32 0.00143 -0.00581 0.00275
O33 0.00041 -0.00155 0.00078
O34 -0.00028 -0.00337 0.00507
O35 0.00078 -0.00050 -0.00018
O36 0.00463 0.00572 -0.00551
Cl1 0.00524 0.00012 -0.00214
Cl2 -0.00265 -0.00111 0.00022
Cl3 -0.00175 0.00119 0.00120
V1 -0.02220 0.02558 -0.01547
V2 0.01167 0.02447 -0.00370
V3 -0.00220 0.00049 0.00364
V4 -0.01146 -0.02303 0.00692
V5 0.00256 0.00175 -0.00633
V6 0.21858 -0.17965 0.00038
V7 -0.02682 0.00627 0.05223
V8 0.00241 0.00034 -0.00472
V9 0.01258 0.02390 -0.00398
Sn1 -0.05269 0.03100 -0.00911
Sn2 0.00857 -0.00261 -0.01810
Sn3 0.00229 -0.00229 -0.00780
Sn4 0.00191 -0.01211 0.00057
Sn5 -0.00431 -0.00053 0.02363
Sn6 0.00393 0.00040 0.00190
Sn7 -0.00412 0.00163 0.00349
Sn8 0.00154 -0.00144 0.00015
Sn9 -0.00269 -0.00157 0.00775
Sn10 -0.01196 0.00454 0.00189
Sn11 0.00088 0.00114 -0.00300
Sn12 -0.01049 -0.02279 -0.00803
Sn13 -0.00496 0.00624 -0.00041
Sn14 -0.00368 0.00137 0.00152
Sn15 -0.00413 0.00104 0.00735

V6 moved by 0.01256 0.00819 0.00005
O1 -0.00159 -0.00055 0.00072
O2 0.02619 0.02156 -0.00253
O3 -0.00528 0.00600 -0.00133
O4 0.00021 0.00074 0.00122
O5 0.00538 -0.00052 0.00313
O6 -0.01253 -0.00627 -0.00350
O7 0.04921 0.05301 -0.03107
O8 -0.00478 -0.01180 -0.00662
O9 0.00759 0.00804 0.00417
O10 -0.00232 -0.00022 0.00154
O11 0.00357 0.00032 -0.00579
O12 -0.00448 0.00311 0.00157
O13 0.00207 0.00062 -0.00382
O14 0.02585 0.02492 -0.00378
O15 -0.00829 -0.00128 0.00090
O16 -0.00088 -0.00029 0.00450
O17 0.02237 0.01489 0.00543
O18 -0.00502 0.00364 0.00308
O19 0.02073 0.01069 -0.00481
O20 0.02770 0.01683 0.02300
O21 0.00398 0.00052 0.00166
O22 -0.00294 -0.00178 -0.00179
O23 0.00185 -0.00036 -0.00494
O24 -0.01005 0.00338 0.00401
O25 -0.00205 -0.00011 -0.00042
O26 -0.00097 -0.00321 -0.00098
O27 -0.01062 0.00001 -0.00339
O28 -0.00049 -0.00060 0.00110
O29 -0.00124 -0.00743 -0.00305
O30 -0.00419 0.00302 -0.00191
O31 -0.00542 -0.02016 0.00322
O32 0.00560 0.00147 0.00352
O33 0.00213 -0.00538 0.00710
O34 -0.00107 0.00279 -0.00996
O35 0.00236 0.00046 -0.00391
O36 -0.01358 -0.00721 0.00042
Cl1 0.00602 -0.00017 -0.00324
Cl2 -0.00148 -0.00115 0.00126
Cl3 -0.00177 0.00123 0.00102
V1 0.01623 -0.02549 0.01134
V2 -0.02113 0.05265 0.01095
V3 -0.00188 0.00029 0.00168
V4 0.04682 0.02280 0.01455
V5 0.00428 0.00240 0.00214
V6 -0.22464 -0.18734 0.00124
V7 -0.00381 -0.00899 0.00247
V8 0.00325 -0.00406 0.00102
V9 -0.02218 0.03360 0.00864
Sn1 0.01861 -0.03374 -0.00647
Sn2 -0.00981 -0.00118 0.01798
Sn3 0.00284 0.00163 -0.00276
Sn4 0.02263 0.00464 -0.03696
Sn5 0.00137 -0.00164 0.00292
Sn6 -0.00319 0.00224 0.00298
Sn7 0.00941 0.00172 -0.00273
Sn8 0.00661 0.00079 -0.03036
Sn9 -0.00376 -0.00125 0.00344
Sn10 0.01559 0.00596 0.00096
Sn11 -0.00433 -0.00076 -0.00255
Sn12 0.02806 0.01963 0.01986
Sn13 0.00526 0.00446 -0.00231
Sn14 0.00470 0.00208 0.00189
Sn15 -0.00272 0.00081 0.00440

V6 moved by -0.01256 -0.00819 -0.00005
O1 -0.00062 -0.00097 -0.00174
O2 -0.02598 -0.02098 -0.00159
O3 0.00047 -0.00586 0.00051
O4 0.00110 -0.00090 0.00146
O5 -0.00525 0.00053 -0.00107
O6 0.01299 0.00625 0.00341
O7 -0.04914 -0.04665 0.02870
O8 0.00342 0.01173 0.00561
O9 -0.00314 -0.00926 -0.00546
O10 -0.00182 -0.00066 0.00399
O11 -0.00091 -0.00086 -0.00060
O12 0.00239 -0.00309 -0.00249
O13 0.00120 -0.00064 -0.00201
O14 -0.02937 -0.02905 0.00235
O15 0.00578 0.00129 -0.00121
O16 0.00235 0.00029 0.00162
O17 -0.02372 -0.01558 -0.00450
O18 0.00474 -0.00495 -0.00381
O19 -0.02035 -0.01080 0.00223
O20 -0.02614 -0.01856 -0.01930
O21 0.00043 0.00075 -0.00294
O22 -0.00119 0.00268 0.00732
O23 0.00082 0.00089 -0.00144
O24 0.01024 -0.00416 -0.00693
O25 -0.00017 0.00163 -0.00060
O26 0.00128 0.00273 -0.00318
O27 0.00590 -0.00019 0.00259
O28 0.00180 0.00076 0.00157
O29 0.00155 0.00814 0.00591
O30 0.00392 -0.00167 0.00114
O31 0.00286 0.01982 -0.00227
O32 -0.00591 -0.00034 -0.00196
O33 -0.00166 0.00540 -0.00852
O34 -0.00129 -0.00283 0.00486
O35 0.00036 -0.00046 -0.00157
O36 0.01362 0.00791 -0.00336
Cl1 0.00592 0.00017 -0.00155
Cl2 -0.00293 -0.00144 0.00024
Cl3 -0.00264 0.00136 0.00048
V1 -0.01187 0.02581 -0.00973
V2 0.02017 -0.05244 -0.01234
V3 -0.00355 -0.00029 0.00561
V4 -0.04583 -0.02311 -0.01410
V5 0.00281 0.00087 -0.00599
V6 0.22223 0.18764 -0.00076
V7 -0.00027 0.00904 0.00484
V8 0.00385 0.00079 -0.00486
V9 0.01924 -0.03565 -0.00915
Sn1 -0.01464 0.03043 0.00832
Sn2 0.00805 -0.00102 -0.01649
Sn3 0.00036 -0.00163 -0.00833
Sn4 -0.02432 -0.00418 0.03728
Sn5 0.00026 -0.00006 0.00062
Sn6 0.00142 -0.00005 -0.00150
Sn7 -0.00547 -0.00283 0.00161
Sn8 -0.00584 -0.00080 0.02896
Sn9 -0.00286 0.00244 0.00705
Sn10 -0.01161 -0.00250 0.00080
Sn11 0.00508 0.00077 0.00198
Sn12 -0.02392 -0.01845 -0.02068
Sn13 -0.00716 -0.00479 0.00311
Sn14 -0.00313 -0.00040 0.00183
Sn15 -0.00389 -0.00200 0.00608

V6 moved by -0.00537 0.00000 0.01401
O1 0.00022 0.00086 -0.00429
O2 -0.01894 0.00976 0.03169
O3 -0.00431 0.00321 -0.00124
O4 0.00007 -0.00019 -0.00083
O5 -0.00296 0.00264 0.00417
O6 0.00487 0.00191 0.00137
O7 -0.04263 -0.02032 0.04967
O8 0.00045 0.00001 0.00484
O9 -0.00054 -0.00024 -0.01540
O10 -0.00170 -0.00001 0.00180
O11 0.00006 -0.00007 -0.00572
O12 -0.00090 -0.00028 0.00618
O13 0.00364 -0.00160 -0.00915
O14 -0.01838 -0.00565 0.02401
O15 0.00038 -0.00058 -0.00013
O16 0.00056 -0.00005 0.00046
O17 -0.00595 0.00154 0.02551
O18 0.00800 -0.00010 -0.00070
O19 -0.01029 0.01703 0.01616
O20 0.01172 0.00421 0.04328
O21 -0.00359 -0.00334 -0.00668
O22 -0.00217 -0.00133 -0.00048
O23 -0.00020 -0.00004 -0.00439
O24 0.00022 0.00144 0.00571
O25 -0.00069 0.00010 -0.00302
O26 -0.00004 -0.00181 -0.00193
O27 -0.01030 0.00070 -0.00346
O28 -0.00068 0.00028 -0.00017
O29 0.00003 0.00007 0.00338
O30 0.00295 -0.00193 -0.00102
O31 0.00120 0.01170 0.00051
O32 -0.00045 0.00468 0.00381
O33 -0.00287 0.00277 -0.00626
O34 -0.00077 0.00187 -0.00791
O35 -0.00036 0.00023 -0.00376
O36 0.00208 0.00114 0.00493
Cl1 0.00647 -0.00016 -0.00316
Cl2 -0.00127 -0.00134 -0.00055
Cl3 -0.00135 0.00139 -0.00030
V1 0.01467 -0.01768 0.00456
V2 0.01403 -0.02083 -0.02246
V3 -0.00180 -0.00043 0.00763
V4 -0.00991 0.00406 -0.01960
V5 0.00469 0.00223 0.00130
V6 0.09275 0.00378 -0.22598
V7 -0.02763 0.01350 0.04052
V8 0.00369 -0.00366 0.00062
V9 0.01294 -0.00732 -0.02078
Sn1 -0.00569 -0.00490 -0.02383
Sn2 0.01107 -0.00020 0.01892
Sn3 0.00167 0.00157 -0.00313
Sn4 -0.02207 -0.01393 0.02688
Sn5 -0.00385 0.00527 0.01747
Sn6 0.00430 0.00164 0.00460
Sn7 0.00085 -0.00229 -0.00324
Sn8 -0.00873 -0.00749 0.02215
Sn9 -0.00481 -0.00001 0.01261
Sn10 -0.00354 0.00043 -0.00933
Sn11 0.00432 -0.00078 0.00253
Sn12 0.01275 0.01523 0.00119
Sn13 -0.00190 0.00178 0.00600
Sn14 0.00323 0.00099 0.00449
Sn15 -0.00260 0.00055 0.00997

V6 moved by 0.00537 0.00000 -0.01401
O1 -0.00246 -0.00243 0.00325
O2 0.01799 -0.00726 -0.03500
O3 -0.00047 -0.00300 0.00044
O4 0.00122 0.00003 0.00347
O5 0.00302 -0.00262 -0.00204
O6 -0.00452 -0.00188 -0.00162
O7 0.04184 0.02374 -0.05021
O8 -0.00184 0.00000 -0.00577
O9 0.00490 -0.00102 0.01441
O10 -0.00243 -0.00082 0.00377
O11 0.00263 -0.00046 -0.00062
O12 -0.00125 0.00029 -0.00702
O13 -0.00038 0.00162 0.00334
O14 0.01636 0.00375 -0.02679
O15 -0.00287 0.00061 -0.00010
O16 0.00091 0.00006 0.00569
O17 0.00568 -0.00206 -0.02302
O18 -0.00840 -0.00131 -0.00010
O19 0.01195 -0.01930 -0.01966
O20 -0.01066 -0.00518 -0.04067
O21 0.00800 0.00466 0.00541
O22 -0.00197 0.00217 0.00607
O23 0.00288 0.00058 -0.00199
O24 -0.00013 -0.00200 -0.00852
O25 -0.00152 0.00144 0.00194
O26 0.00037 0.00131 -0.00220
O27 0.00558 -0.00096 0.00266
O28 0.00196 -0.00013 0.00282
O29 0.00035 0.00049 -0.00068
O30 -0.00333 0.00340 0.00022
O31 -0.00372 -0.01199 0.00038
O32 0.00025 -0.00350 -0.00220
O33 0.00334 -0.00276 0.00477
O34 -0.00158 -0.00185 0.00263
O35 0.00304 -0.00023 -0.00178
O36 -0.00195 -0.00049 -0.00782
Cl1 0.00547 0.00016 -0.00164
Cl2 -0.00315 -0.00124 0.00204
Cl3 -0.00304 0.00120 0.00180
V1 -0.01016 0.01760 -0.00290
V2 -0.01484 0.02056 0.02102
V3 -0.00362 0.00045 -0.00029
V4 0.01191 -0.00399 0.02034
V5 0.00243 0.00112 -0.00508
V6 -0.09744 -0.00329 0.22572
V7 0.02423 -0.01387 -0.03380
V8 0.00341 0.00033 -0.00440
V9 -0.01620 0.00568 0.02032
Sn1 0.00975 0.00114 0.02544
Sn2 -0.01313 -0.00196 -0.01746
Sn3 0.00153 -0.00158 -0.00796
Sn4 0.02050 0.01481 -0.02608
Sn5 0.00531 -0.00678 -0.01363
Sn6 -0.00611 0.00053 -0.00301
Sn7 0.00310 0.00108 0.00196
Sn8 0.00941 0.00725 -0.02384
Sn9 -0.00177 0.00118 -0.00218
Sn10 0.00754 0.00323 0.01110
Sn11 -0.00355 0.00078 -0.00307
Sn12 -0.00872 -0.01399 -0.00250
Sn13 0.00006 -0.00224 -0.00505
Sn14 -0.00165 0.00072 -0.00082
Sn15 -0.00402 -0.00175 0.00051

V7 moved by 0.01256 -0.00819 0.00005
O1 0.00726 0.00312 -0.00662
O2 -0.00426 0.00271 -0.00138
O3 -0.00301 -0.00009 -0.00172
O4 0.00043 0.00067 0.00134
O5 -0.00812 -0.00476 -0.00198
O6 0.00011 0.00774 -0.00069
O7 -0.00096 0.01342 0.00851
O8 -0.00015 0.00175 -0.00062
O9 0.03444 -0.03154 0.00734
O10 -0.00185 -0.00056 0.00225
O11 0.00013 -0.00205 -0.01169
O12 0.00278 -0.00669 -0.01167
O13 0.01875 -0.01364 0.01266
O14 -0.00602 -0.00067 0.00146
O15 -0.00268 0.00078 -0.00082
O16 0.00501 -0.00036 0.01148
O17 -0.01789 0.00735 0.00380
O18 0.04449 -0.01833 0.01293
O19 0.07836 -0.01436 -0.09096
O20 0.00340 0.00016 0.00539
O21 0.04575 -0.02125 0.00737
O22 -0.00157 0.00048 0.00444
O23 0.00436 0.00019 -0.00273
O24 -0.00227 0.00894 -0.01076
O25 0.00335 0.00822 0.00687
O26 -0.00198 -0.00388 -0.00269
O27 -0.00284 -0.00097 -0.00164
O28 0.00108 0.00076 0.00300
O29 -0.00341 -0.00261 0.00037
O30 0.05070 -0.03737 0.00448
O31 0.00939 0.00204 -0.00609
O32 0.00327 -0.00111 0.00376
O33 -0.00042 0.00585 -0.00225
O34 -0.00109 0.00015 -0.00228
O35 0.00054 0.00077 -0.00164
O36 0.00043 0.00088 -0.00304
Cl1 0.00548 -0.00034 -0.00301
Cl2 -0.00410 -0.00188 0.00239
Cl3 -0.00497 0.00162 0.00173
V1 -0.00464 0.00100 0.00391
V2 0.00383 -0.00982 0.00103
V3 -0.00333 -0.00641 0.00354
V4 0.01012 -0.00421 0.00187
V5 0.00391 0.00119 -0.00286
V6 0.01510 -0.01818 -0.02500
V7 -0.29181 0.20386 0.04999
V8 0.00482 -0.00362 -0.00171
V9 0.00510 0.02103 -0.01290
Sn1 0.04540 -0.00940 0.04174
Sn2 0.04728 -0.00817 0.01363
Sn3 -0.00188 0.00333 -0.00453
Sn4 -0.04161 -0.04661 -0.01087
Sn5 0.00215 -0.00076 0.00178
Sn6 0.00279 0.00761 0.00591
Sn7 -0.00202 0.00049 0.00356
Sn8 0.00299 0.00000 -0.00419
Sn9 -0.01879 0.01637 0.01653
Sn10 0.00954 0.01344 0.00568
Sn11 0.00918 0.00122 -0.00313
Sn12 -0.00064 -0.00113 -0.00164
Sn13 -0.04199 -0.05620 -0.01215
Sn14 0.00212 0.00074 0.00189
Sn15 -0.00956 -0.01091 -0.00932

V7 moved by -0.01256 0.00819 -0.00005
O1 -0.00953 -0.00471 0.00552
O2 0.00458 -0.00218 -0.00279
O3 -0.00171 0.00031 0.00092
O4 0.00083 -0.00074 0.00126
O5 0.00812 0.00469 0.00412
O6 0.00024 -0.00769 0.00045
O7 -0.00149 -0.01319 -0.00780
O8 -0.00132 -0.00176 -0.00033
O9 -0.03440 0.03656 -0.01151
O10 -0.00229 -0.00027 0.00337
O11 0.00258 0.00151 0.00537
O12 -0.00482 0.00657 0.01074
O13 -0.01528 0.01347 -0.01781
O14 0.00522 0.00071 -0.00474
O15 0.00020 -0.00076 0.00057
O16 -0.00352 0.00037 -0.00533
O17 0.01828 -0.00792 -0.00111
O18 -0.04515 0.01674 -0.01364
O19 -0.07857 0.01297 0.09272
O20 -0.00357 -0.00129 -0.00371
O21 -0.04093 0.02270 -0.00837
O22 -0.00257 0.00035 0.00115
O23 -0.00167 0.00035 -0.00369
O24 0.00235 -0.00953 0.00785
O25 -0.00547 -0.00663 -0.00792
O26 0.00230 0.00331 -0.00146
O27 -0.00189 0.00073 0.00083
O28 0.00020 -0.00069 -0.00039
O29 0.00371 0.00323 0.00237
O30 -0.04544 0.03226 -0.00330
O31 -0.01173 -0.00239 0.00689
O32 -0.00343 0.00220 -0.00205
O33 0.00096 -0.00586 0.00081
O34 -0.00132 -0.00016 -0.00303
O35 0.00206 -0.00079 -0.00376
O36 -0.00035 -0.00017 0.00028
Cl1 0.00646 0.00034 -0.00178
Cl2 -0.00032 -0.00071 -0.00089
Cl3 0.00055 0.00097 -0.00021
V1 0.00897 -0.00100 -0.00230
V2 -0.00473 0.00987 -0.00236
V3 -0.00204 0.00640 0.00378
V4 -0.00826 0.00410 -0.00112
V5 0.00318 0.00218 -0.00093
V6 -0.01826 0.01999 0.02452
V7 0.28715 -0.20193 -0.04746
V8 0.00228 0.00028 -0.00210
V9 -0.00808 -0.02261 0.01222
Sn1 -0.04080 0.00557 -0.03930
Sn2 -0.04966 0.00617 -0.01235
Sn3 0.00509 -0.00337 -0.00653
Sn4 0.04026 0.04748 0.01198
Sn5 -0.00060 -0.00096 0.00193
Sn6 -0.00447 -0.00553 -0.00426
Sn7 0.00591 -0.00163 -0.00481
Sn8 -0.00216 0.00001 0.00230
Sn9 0.01227 -0.01521 -0.00615
Sn10 -0.00575 -0.00959 -0.00401
Sn11 -0.00838 -0.00117 0.00250
Sn12 0.00459 0.00227 0.00032
Sn13 0.03938 0.05501 0.01296
Sn14 -0.00057 0.00097 0.00178
Sn15 0.00280 0.00978 0.01985

V7 moved by -0.00537 0.00000 0.01401
O1 -0.00225 0.00992 0.00452
O2 0.00508 -0.00540 -0.01133
O3 -0.00609 0.00191 -0.00513
O4 -0.00033 0.00140 -0.00175
O5 0.00040 0.00000 0.00542
O6 0.00256 0.00000 0.00601
O7 -0.00458 -0.01050 0.00790
O8 -0.00237 0.00000 -0.00435
O9 -0.00114 -0.01294 0.03190
O10 -0.00213 0.00107 -0.00462
O11 -0.00750 0.00438 -0.00350
O12 -0.00763 0.00000 -0.00634
O13 -0.01155 0.00000 -0.00636
O14 0.01293 0.00000 -0.01780
O15 -0.00226 0.00000 -0.00516
O16 -0.00846 0.00000 -0.01903
O17 0.00853 -0.00564 0.00728
O18 -0.00878 -0.00925 0.02582
O19 -0.12522 0.00000 0.23006
O20 -0.00601 -0.00467 -0.01244
O21 -0.00114 0.01294 0.03190
O22 -0.00213 -0.00107 -0.00462
O23 -0.00750 -0.00438 -0.00350
O24 0.00024 -0.00035 -0.00156
O25 -0.00225 -0.00992 0.00452
O26 0.00508 0.00540 -0.01133
O27 -0.00609 -0.00191 -0.00513
O28 -0.00033 -0.00140 -0.00175
O29 0.00853 0.00564 0.00728
O30 -0.00878 0.00925 0.02582
O31 -0.00458 0.01050 0.00790
O32 -0.00601 0.00467 -0.01244
O33 0.00061 0.00000 0.00548
O34 0.00061 0.00000 -0.01535
O35 -0.00052 0.00000 -0.00145
O36 0.00024 0.00035 -0.00156
Cl1 0.00621 0.00000 -0.00309
Cl2 0.00571 -0.00005 -0.00384
Cl3 0.00571 0.00005 -0.00384
V1 0.00753 0.00000 0.02533
V2 -0.00369 0.00000 0.00235
V3 0.00078 0.00000 0.00627
V4 -0.00799 0.00000 -0.00183
V5 0.00144 0.00576 0.00472
V6 -0.03500 0.05097 0.03418
V7 0.18587 0.00000 -0.39437
V8 0.00144 -0.00576 0.00472
V9 -0.03500 -0.05097 0.03418
Sn1 0.00572 -0.00496 -0.00227
Sn2 0.00430 0.00104 -0.01245
Sn3 0.01118 0.00000 0.00290
Sn4 0.00406 -0.00156 -0.02674
Sn5 0.00195 -0.00143 0.01182
Sn6 0.00430 -0.00104 -0.01245
Sn7 0.00588 -0.00539 0.00997
Sn8 -0.00280 0.00000 0.01570
Sn9 0.00569 -0.04346 0.03894
Sn10 0.00572 0.00496 -0.00227
Sn11 -0.00579 0.00000 -0.00718
Sn12 0.00588 0.00539 0.00997
Sn13 0.00406 0.00156 -0.02674
Sn14 0.00195 0.00143 0.01182
Sn15 0.00569 0.04346 0.03894

V7 moved by 0.00537 0.00000 -0.01401
O1 0.00008 -0.01157 -0.00579
O2 -0.00469 0.00586 0.00714
O3 0.00126 -0.00165 0.00431
O4 0.00158 -0.00150 0.00437
O5 -0.00026 0.00000 -0.00318
O6 -0.00221 0.00000 -0.00623
O7 0.00202 0.01076 -0.00690
O8 0.00093 0.00000 0.00342
O9 0.00542 0.01109 -0.03257
O10 -0.00201 -0.00189 0.01025
O11 0.01027 -0.00496 -0.00285
O12 0.00523 0.00000 0.00551
O13 0.01671 0.00000 -0.00440
O14 -0.01357 0.00000 0.01443
O15 -0.00026 0.00000 0.00494
O16 0.00992 0.00000 0.02528
O17 -0.00808 0.00497 -0.00451
O18 0.00805 0.00763 -0.02615
O19 0.10987 0.00000 -0.20727
O20 0.00575 0.00343 0.01394
O21 0.00542 -0.01109 -0.03257
O22 -0.00201 0.00189 0.01025
O23 0.01027 0.00496 -0.00285
O24 -0.00014 -0.00035 -0.00116
O25 0.00008 0.01157 -0.00579
O26 -0.00469 -0.00586 0.00714
O27 0.00126 0.00165 0.00431
O28 0.00158 0.00150 0.00437
O29 -0.00808 -0.00497 -0.00451
O30 0.00805 -0.00763 -0.02615
O31 0.00202 -0.01076 -0.00690
O32 0.00575 -0.00343 0.01394
O33 -0.00010 0.00000 -0.00697
O34 -0.00299 0.00000 0.01007
O35 0.00313 0.00000 -0.00401
O36 -0.00014 0.00035 -0.00116
Cl1 0.00575 0.00000 -0.00172
Cl2 -0.01017 -0.00255 0.00538
Cl3 -0.01017 0.00255 0.00538
V1 -0.00300 0.00000 -0.02348
V2 0.00288 0.00000 -0.00378
V3 -0.00616 0.00000 0.00108
V4 0.00966 0.00000 0.00253
V5 0.00570 -0.00245 -0.00855
V6 0.03138 -0.04870 -0.03457
V7 -0.17367 0.00000 0.37994
V8 0.00570 0.00245 -0.00855
V9 0.03138 0.04870 -0.03457
Sn1 -0.00202 0.00126 0.00357
Sn2 -0.00591 -0.00321 0.01415
Sn3 -0.00808 0.00000 -0.01405
Sn4 -0.00584 0.00140 0.02783
Sn5 -0.00035 -0.00028 -0.00809
Sn6 -0.00591 0.00321 0.01415
Sn7 -0.00185 0.00413 -0.01130
Sn8 0.00364 0.00000 -0.01753
Sn9 -0.01245 0.04545 -0.02914
Sn10 -0.00202 -0.00126 0.00357
Sn11 0.00659 0.00000 0.00671
Sn12 -0.00185 -0.00413 -0.01130
Sn13 -0.00584 -0.00140 0.02783
Sn14 -0.00035 0.00028 -0.00809
Sn15 -0.01245 -0.04545 -0.02914

Sn1 moved by 0.01256 -0.00819 0.00005
O1 -0.00139 -0.00006 -0.00117
O2 0.04475 -0.01351 0.01976
O3 0.00580 -0.00734 0.00636
O4 0.00278 -0.00098 0.00038
O5 0.02730 -0.00863 -0.00263
O6 0.00537 -0.00410 0.00328
O7 -0.01355 -0.00103 0.00518
O8 -0.00356 -0.00097 -0.00243
O9 -0.00688 0.00518 -0.00056
O10 -0.00252 -0.00218 0.00370
O11 -0.00162 -0.00031 0.00017
O12 0.04890 -0.07032 -0.02766
O13 0.00052 0.00278 -0.00756
O14 -0.00364 0.00941 -0.00708
O15 -0.00018 0.00112 0.00021
O16 0.00058 0.00049 0.00166
O17 0.05307 -0.04980 -0.02174
O18 -0.00334 0.00802 -0.00580
O19 -0.01296 0.00728 0.00368
O20 -0.01312 0.00716 -0.00393
O21 -0.00781 0.00088 -0.00493
O22 -0.00299 0.00217 0.00251
O23 -0.00016 0.00105 -0.00277
O24 0.01501 -0.02481 -0.00419
O25 -0.00217 -0.00283 -0.00618
O26 0.00651 -0.00159 -0.00162
O27 0.00110 0.00734 0.00790
O28 0.00132 0.00020 0.00137
O29 -0.00257 0.00650 0.00195
O30 0.04385 -0.01138 0.04552
O31 -0.00573 -0.00548 0.00386
O32 -0.00621 -0.00505 0.00475
O33 -0.00010 -0.00203 0.00016
O34 -0.00324 0.00050 0.00910
O35 0.00082 -0.00050 -0.00057
O36 -0.00162 0.00732 -0.00094
Cl1 0.00589 0.00006 -0.00214
Cl2 -0.00265 -0.00110 -0.00002
Cl3 -0.00166 0.00125 0.00108
V1 0.02773 -0.00642 -0.04885
V2 0.01538 0.02665 -0.00547
V3 -0.00196 0.00216 0.00482
V4 -0.02082 -0.03410 0.00850
V5 0.00387 -0.00087 -0.00504
V6 0.05531 -0.02840 0.01624
V7 0.02966 -0.02532 0.02057
V8 0.00248 0.00129 -0.00540
V9 0.01269 -0.00404 -0.00060
Sn1 -0.28322 0.24192 -0.02365
Sn2 0.00657 -0.00242 -0.02859
Sn3 0.00216 -0.00076 -0.00707
Sn4 0.00797 -0.00427 -0.00406
Sn5 -0.00986 0.00090 0.02267
Sn6 0.00403 0.00001 0.00061
Sn7 0.00070 0.01204 -0.00327
Sn8 -0.00066 -0.00176 0.00275
Sn9 -0.00195 -0.00083 0.00732
Sn10 -0.02720 -0.05095 0.01405
Sn11 0.00019 0.00115 -0.00058
Sn12 0.00802 -0.00529 -0.00109
Sn13 0.01236 0.02493 0.00942
Sn14 -0.00480 0.00110 -0.00158
Sn15 -0.00257 -0.00141 0.00968

Sn1 moved by -0.01256 0.00819 -0.00005
O1 -0.00082 -0.00149 0.00013
O2 -0.04161 0.01432 -0.02116
O3 -0.01061 0.00763 -0.00717
O4 -0.00147 0.00084 0.00227
O5 -0.02787 0.00804 0.00517
O6 -0.00502 0.00401 -0.00350
O7 0.01091 0.00117 -0.00431
O8 0.00213 0.00096 0.00148
O9 0.01139 -0.00652 -0.00065
O10 -0.00163 0.00133 0.00188
O11 0.00429 -0.00022 -0.00651
O12 -0.05466 0.07721 0.03151
O13 0.00274 -0.00276 0.00181
O14 0.00292 -0.00930 0.00368
O15 -0.00229 -0.00115 -0.00044
O16 0.00088 -0.00048 0.00451
O17 -0.04852 0.04321 0.02096
O18 0.00298 -0.00958 0.00504
O19 0.01338 -0.00727 -0.00591
O20 0.01279 -0.00831 0.00544
O21 0.01224 0.00050 0.00369
O22 -0.00116 -0.00131 0.00307
O23 0.00285 -0.00052 -0.00360
O24 -0.01422 0.02522 0.00063
O25 -0.00004 0.00436 0.00511
O26 -0.00616 0.00106 -0.00252
O27 -0.00586 -0.00755 -0.00868
O28 -0.00002 -0.00006 0.00128
O29 0.00286 -0.00579 0.00083
O30 -0.04642 0.01266 -0.04969
O31 0.00327 0.00528 -0.00298
O32 0.00599 0.00623 -0.00326
O33 0.00061 0.00202 -0.00156
O34 0.00086 -0.00050 -0.01428
O35 0.00188 0.00050 -0.00491
O36 0.00162 -0.00684 -0.00189
Cl1 0.00605 -0.00005 -0.00266
Cl2 -0.00177 -0.00148 0.00153
Cl3 -0.00276 0.00134 0.00044
V1 -0.02324 0.00655 0.05057
V2 -0.01631 -0.02647 0.00416
V3 -0.00345 -0.00215 0.00248
V4 0.02240 0.03408 -0.00777
V5 0.00323 0.00417 0.00120
V6 -0.05747 0.02962 -0.01646
V7 -0.03351 0.02523 -0.01418
V8 0.00462 -0.00459 0.00156
V9 -0.01595 0.00217 0.00009
Sn1 0.28520 -0.24694 0.02511
Sn2 -0.00839 0.00019 0.03000
Sn3 0.00104 0.00075 -0.00405
Sn4 -0.00982 0.00478 0.00490
Sn5 0.01141 -0.00260 -0.01896
Sn6 -0.00584 0.00217 0.00090
Sn7 0.00339 -0.01327 0.00196
Sn8 0.00145 0.00175 -0.00452
Sn9 -0.00465 0.00203 0.00312
Sn10 0.03153 0.05504 -0.01228
Sn11 0.00052 -0.00116 0.00011
Sn12 -0.00402 0.00650 -0.00017
Sn13 -0.01419 -0.02540 -0.00855
Sn14 0.00636 0.00061 0.00530
Sn15 -0.00405 0.00021 0.00078

Sn1 moved by 0.01256 0.00819 0.00005
O1 -0.00120 -0.00081 -0.00173
O2 0.04561 0.01200 0.01895
O3 0.00478 0.00869 0.00685
O4 0.00205 -0.00005 0.00002
O5 0.06069 0.06623 -0.03284
O6 -0.00467 -0.01215 -0.00645
O7 -0.01286 0.00642 0.00466
O8 -0.01400 -0.00587 -0.00536
O9 -0.00011 0.00584 -0.00202
O10 -0.00270 -0.00027 0.00456
O11 0.00066 0.00031 -0.00302
O12 0.01866 0.01493 -0.00810
O13 0.00139 0.00281 -0.00731
O14 0.00524 0.00121 0.00036
O15 0.00143 -0.00731 0.00770
O16 0.00071 0.00002 0.00276
O17 0.02589 0.01498 -0.00336
O18 0.00752 -0.00098 0.00276
O19 -0.00668 0.00558 0.00415
O20 -0.00345 0.00166 -0.00063
O21 -0.00568 0.00057 -0.00389
O22 -0.00284 -0.00047 0.00341
O23 -0.00005 -0.00007 -0.00301
O24 0.07903 0.09452 -0.05200
O25 -0.00269 -0.00176 -0.00641
O26 -0.00153 -0.01062 -0.01041
O27 -0.00021 -0.00035 0.00190
O28 0.00043 -0.00032 0.00014
O29 -0.00240 -0.00661 0.00139
O30 0.03823 0.01748 0.03876
O31 -0.01513 -0.00886 0.00226
O32 -0.00587 0.00607 0.00502
O33 -0.00464 -0.00142 0.00014
O34 -0.00138 0.00128 -0.00244
O35 -0.00201 -0.00004 0.00097
O36 -0.00503 -0.01330 0.00193
Cl1 0.00547 -0.00012 -0.00295
Cl2 -0.00165 -0.00127 0.00068
Cl3 -0.00128 0.00145 0.00101
V1 0.00143 -0.01077 0.00056
V2 0.06059 0.02769 0.01701
V3 -0.00048 0.00178 0.00547
V4 -0.02460 0.05022 0.01288
V5 0.00384 0.00276 -0.00335
V6 0.01265 -0.02777 -0.00355
V7 0.01741 -0.02933 0.01239
V8 0.00299 -0.00327 -0.00427
V9 0.01167 0.00296 0.00063
Sn1 -0.31680 -0.29693 -0.00478
Sn2 -0.00106 -0.00270 0.00211
Sn3 0.00282 0.00050 -0.00725
Sn4 0.00731 0.00456 -0.00258
Sn5 -0.00927 -0.00183 0.02232
Sn6 0.00353 0.00285 -0.00011
Sn7 0.02516 0.00740 -0.03856
Sn8 -0.00443 -0.00065 -0.00524
Sn9 -0.00379 -0.00133 0.00758
Sn10 -0.02948 0.05784 0.01453
Sn11 0.00570 0.00004 -0.02072
Sn12 0.00921 0.00453 -0.00323
Sn13 0.03001 0.02044 0.02396
Sn14 -0.00159 0.00212 0.00604
Sn15 -0.00255 -0.00050 0.00975

Sn1 moved by -0.01256 -0.00819 -0.00005
O1 -0.00103 -0.00070 0.00073
O2 -0.04254 -0.01172 -0.02040
O3 -0.00964 -0.00851 -0.00766
O4 -0.00073 -0.00011 0.00265
O5 -0.05596 -0.05916 0.03130
O6 0.00499 0.01228 0.00627
O7 0.01024 -0.00607 -0.00377
O8 0.01251 0.00584 0.00431
O9 0.00459 -0.00715 0.00077
O10 -0.00145 -0.00061 0.00097
O11 0.00202 -0.00082 -0.00338
O12 -0.02025 -0.01577 0.00673
O13 0.00187 -0.00280 0.00154
O14 -0.00600 -0.00126 -0.00365
O15 -0.00392 0.00728 -0.00796
O16 0.00074 -0.00002 0.00340
O17 -0.02609 -0.01522 0.00641
O18 -0.00785 -0.00042 -0.00356
O19 0.00703 -0.00558 -0.00645
O20 0.00323 -0.00282 0.00222
O21 0.01010 0.00076 0.00263
O22 -0.00131 0.00136 0.00213
O23 0.00273 0.00059 -0.00339
O24 -0.08343 -0.10439 0.05432
O25 0.00046 0.00327 0.00539
O26 0.00186 0.00995 0.00620
O27 -0.00459 0.00015 -0.00271
O28 0.00090 0.00048 0.00253
O29 0.00286 0.00704 0.00129
O30 -0.04032 -0.01542 -0.04233
O31 0.01270 0.00858 -0.00128
O32 0.00570 -0.00492 -0.00352
O33 0.00514 0.00143 -0.00152
O34 -0.00097 -0.00126 -0.00271
O35 0.00473 0.00004 -0.00642
O36 0.00526 0.01415 -0.00490
Cl1 0.00646 0.00012 -0.00185
Cl2 -0.00276 -0.00132 0.00083
Cl3 -0.00313 0.00114 0.00050
V1 0.00320 0.01080 0.00093
V2 -0.06028 -0.02708 -0.01809
V3 -0.00494 -0.00178 0.00181
V4 0.02663 -0.05045 -0.01202
V5 0.00324 0.00053 -0.00050
V6 -0.01589 0.02931 0.00306
V7 -0.02106 0.02922 -0.00562
V8 0.00410 -0.00002 0.00041
V9 -0.01500 -0.00463 -0.00121
Sn1 0.31898 0.29527 0.00529
Sn2 -0.00080 0.00051 -0.00044
Sn3 0.00039 -0.00050 -0.00386
Sn4 -0.00919 -0.00420 0.00332
Sn5 0.01084 0.00011 -0.01860
Sn6 -0.00536 -0.00066 0.00170
Sn7 -0.02126 -0.00878 0.03767
Sn8 0.00525 0.00067 0.00342
Sn9 -0.00282 0.00253 0.00287
Sn10 0.03307 -0.05379 -0.01284
Sn11 -0.00494 -0.00002 0.02008
Sn12 -0.00528 -0.00336 0.00209
Sn13 -0.03219 -0.02098 -0.02362
Sn14 0.00317 -0.00042 -0.00225
Sn15 -0.00406 -0.00070 0.00071

Sn1 moved by -0.00537 0.00000 0.01401
O1 -0.00070 -0.00047 -0.00216
O2 0.00284 -0.00177 0.02692
O3 -0.00267 -0.00089 -0.01980
O4 -0.00106 -0.00021 -0.00216
O5 -0.03511 -0.03025 0.04309
O6 -0.00017 -0.00117 0.00445
O7 0.00157 0.00223 0.00657
O8 0.00375 0.00200 0.00199
O9 0.00092 0.00277 -0.00343
O10 -0.00018 0.00183 -0.00142
O11 0.00192 -0.00014 -0.00659
O12 -0.04293 0.04695 0.04634
O13 0.00145 0.00138 -0.00668
O14 -0.00241 0.00010 0.00134
O15 -0.00577 0.00388 -0.00506
O16 -0.00048 0.00001 0.00144
O17 -0.02966 0.01677 0.03679
O18 -0.00109 0.00283 0.00494
O19 -0.00148 0.00073 0.00637
O20 0.00704 -0.00466 0.00360
O21 -0.00671 0.00162 -0.00484
O22 -0.00137 -0.00021 0.00042
O23 0.00041 -0.00015 -0.00472
O24 -0.05641 -0.05336 0.05337
O25 -0.00201 -0.00134 -0.00561
O26 -0.00260 -0.00127 0.00160
O27 -0.00767 -0.00445 -0.00706
O28 -0.00143 -0.00012 -0.00070
O29 0.00212 0.00019 0.00073
O30 0.02430 0.00126 0.05582
O31 0.00067 0.00212 0.00687
O32 0.01073 0.00066 0.00070
O33 0.00018 -0.00032 -0.00230
O34 0.00270 -0.00243 -0.01397
O35 0.00189 0.00024 -0.00714
O36 0.00284 0.00390 -0.00103
Cl1 0.00672 -0.00008 -0.00360
Cl2 -0.00145 -0.00121 -0.00019
Cl3 -0.00121 0.00134 -0.00056
V1 -0.02352 0.01726 0.03430
V2 -0.01304 0.00108 -0.02693
V3 -0.00211 0.00179 0.00675
V4 0.02385 -0.01001 -0.02579
V5 0.00469 0.00334 0.00301
V6 -0.01529 -0.00153 -0.02715
V7 0.01261 -0.01901 0.00458
V8 0.00261 -0.00316 0.00577
V9 -0.00803 -0.00202 -0.01088
Sn1 0.11620 0.02581 -0.26531
Sn2 -0.00688 0.00673 0.02446
Sn3 0.00193 -0.00043 -0.00109
Sn4 -0.00311 -0.00094 -0.00068
Sn5 0.01724 -0.00121 0.02804
Sn6 0.00210 0.00102 0.00522
Sn7 -0.02107 -0.01970 0.02506
Sn8 0.00497 -0.00087 0.00335
Sn9 -0.00339 -0.00124 0.00872
Sn10 0.03002 0.00067 -0.03506
Sn11 -0.00425 -0.00501 0.01537
Sn12 -0.00019 0.00174 0.00451
Sn13 0.01255 0.01570 0.00294
Sn14 0.00651 0.00232 0.00668
Sn15 -0.00186 -0.00065 0.00982

Sn1 moved by 0.00537 0.00000 -0.01401
O1 -0.00152 -0.00106 0.00110
O2 -0.00187 0.00237 -0.03072
O3 -0.00197 0.00105 0.01854
O4 0.00234 0.00005 0.00477
O5 0.03674 0.03287 -0.04147
O6 0.00046 0.00109 -0.00471
O7 -0.00411 -0.00205 -0.00572
O8 -0.00513 -0.00200 -0.00289
O9 0.00351 -0.00409 0.00212
O10 -0.00393 -0.00264 0.00692
O11 0.00074 -0.00036 0.00020
O12 0.03882 -0.04325 -0.04578
O13 0.00182 -0.00138 0.00087
O14 0.00165 -0.00013 -0.00455
O15 0.00331 -0.00382 0.00485
O16 0.00193 0.00000 0.00472
O17 0.03175 -0.01983 -0.03494
O18 0.00073 -0.00428 -0.00578
O19 0.00186 -0.00074 -0.00872
O20 -0.00723 0.00341 -0.00193
O21 0.01112 -0.00028 0.00356
O22 -0.00279 0.00108 0.00514
O23 0.00227 0.00067 -0.00170
O24 0.05501 0.04875 -0.05571
O25 -0.00020 0.00286 0.00454
O26 0.00292 0.00073 -0.00564
O27 0.00291 0.00418 0.00632
O28 0.00274 0.00028 0.00335
O29 -0.00181 0.00050 0.00201
O30 -0.02688 0.00034 -0.05799
O31 -0.00321 -0.00240 -0.00590
O32 -0.01083 0.00050 0.00090
O33 0.00026 0.00032 0.00082
O34 -0.00500 0.00236 0.00877
O35 0.00081 -0.00026 0.00163
O36 -0.00287 -0.00349 -0.00170
Cl1 0.00521 0.00008 -0.00121
Cl2 -0.00295 -0.00138 0.00168
Cl3 -0.00317 0.00125 0.00208
V1 0.02771 -0.01668 -0.03278
V2 0.01216 -0.00111 0.02554
V3 -0.00331 -0.00178 0.00059
V4 -0.02206 0.01065 0.02659
V5 0.00242 -0.00001 -0.00682
V6 0.01196 0.00341 0.02658
V7 -0.01630 0.01888 0.00233
V8 0.00446 -0.00015 -0.00951
V9 0.00480 0.00023 0.01026
Sn1 -0.11003 -0.02935 0.26751
Sn2 0.00518 -0.00915 -0.02296
Sn3 0.00129 0.00039 -0.00998
Sn4 0.00122 0.00138 0.00165
Sn5 -0.01526 -0.00049 -0.02419
Sn6 -0.00390 0.00118 -0.00365
Sn7 0.02458 0.01792 -0.02611
Sn8 -0.00416 0.00086 -0.00524
Sn9 -0.00321 0.00243 0.00180
Sn10 -0.02615 0.00270 0.03681
Sn11 0.00508 0.00517 -0.01598
Sn12 0.00419 -0.00054 -0.00591
Sn13 -0.01442 -0.01609 -0.00200
Sn14 -0.00494 -0.00061 -0.00303
Sn15 -0.00477 -0.00056 0.00069

Sn2 moved by 0.01256 -0.00819 0.00005
O1 -0.00597 -0.00774 0.00579
O2 0.00173 0.00104 -0.00407
O3 -0.00508 0.00030 -0.00077
O4 -0.00106 -0.00294 0.00407
O5 -0.00057 0.00271 0.00238
O6 -0.00215 -0.00398 -0.00096
O7 0.00247 -0.00555 -0.00878
O8 -0.00080 -0.00044 -0.00113
O9 0.10229 -0.00693 0.02152
O10 -0.00093 -0.00069 0.00827
O11 0.00897 -0.00482 0.00604
O12 -0.00187 0.00103 -0.00163
O13 -0.00501 0.00764 0.00174
O14 0.00159 -0.00102 -0.00343
O15 -0.00390 -0.00002 -0.00032
O16 -0.00208 0.00275 0.00626
O17 0.01092 -0.00814 0.00855
O18 -0.01033 0.00016 -0.00603
O19 0.00161 0.00458 -0.01061
O20 0.00033 -0.00077 0.00013
O21 0.00573 0.00588 0.00098
O22 -0.00181 0.00084 0.00406
O23 0.00169 0.00378 -0.00284
O24 -0.00142 0.00096 -0.00106
O25 -0.00705 0.00054 -0.00253
O26 0.00081 0.00028 -0.00483
O27 -0.00494 -0.00027 -0.00136
O28 -0.00082 -0.00028 0.00179
O29 0.00071 0.00023 -0.00051
O30 -0.01027 0.00970 -0.00045
O31 -0.00183 -0.00028 -0.00010
O32 -0.00051 0.00052 -0.00023
O33 0.00309 -0.00288 0.00044
O34 -0.00084 -0.00085 -0.00109
O35 0.00371 0.00029 -0.00512
O36 0.00026 -0.00008 -0.00322
Cl1 0.00871 -0.00004 -0.00096
Cl2 -0.00387 -0.00125 0.00196
Cl3 -0.00283 0.00153 0.00034
V1 0.00357 0.00039 0.00174
V2 -0.00367 0.00351 0.00126
V3 -0.00316 0.00813 0.00280
V4 0.00281 0.00399 -0.00057
V5 0.00440 0.00048 -0.00303
V6 -0.01130 0.00209 0.00648
V7 0.02882 -0.03471 0.01851
V8 -0.00094 0.00586 -0.00514
V9 -0.00462 -0.00310 0.00363
Sn1 0.00668 -0.00742 -0.00723
Sn2 -0.15842 0.05261 -0.02646
Sn3 -0.00203 -0.00879 -0.01666
Sn4 0.01759 0.02712 0.01187
Sn5 0.00285 -0.00104 0.00230
Sn6 -0.00319 -0.01570 0.00112
Sn7 0.00421 -0.00061 -0.00255
Sn8 0.00259 -0.00016 -0.00017
Sn9 0.01577 0.00096 -0.01180
Sn10 0.00686 0.00080 0.00545
Sn11 -0.00575 -0.02179 0.00045
Sn12 0.00294 0.00041 0.00063
Sn13 0.00955 -0.00079 -0.00229
Sn14 0.00240 0.00127 0.00353
Sn15 0.00333 -0.00932 0.00388

Sn2 moved by -0.01256 0.00819 -0.00005
O1 0.00370 0.00615 -0.00690
O2 -0.00135 -0.00051 -0.00016
O3 0.00027 -0.00005 -0.00006
O4 0.00229 0.00289 -0.00143
O5 0.00062 -0.00270 -0.00017
O6 0.00246 0.00401 0.00069
O7 -0.00485 0.00578 0.00949
O8 -0.00067 0.00044 0.00017
O9 -0.08952 0.00607 -0.02052
O10 -0.00321 -0.00012 -0.00262
O11 -0.00614 0.00430 -0.01238
O12 -0.00023 -0.00104 0.00076
O13 0.00823 -0.00764 -0.00745
O14 -0.00232 0.00101 0.00008
O15 0.00137 0.00002 0.00005
O16 0.00356 -0.00275 -0.00005
O17 -0.01069 0.00767 -0.00596
O18 0.00995 -0.00166 0.00520
O19 -0.00119 -0.00456 0.00815
O20 -0.00054 -0.00036 0.00148
O21 -0.00110 -0.00450 -0.00220
O22 -0.00233 -0.00001 0.00157
O23 0.00109 -0.00322 -0.00353
O24 0.00147 -0.00158 -0.00180
O25 0.00496 0.00110 0.00147
O26 -0.00044 -0.00080 0.00057
O27 0.00014 0.00002 0.00053
O28 0.00208 0.00035 0.00087
O29 -0.00035 0.00040 0.00325
O30 0.00998 -0.00829 -0.00049
O31 -0.00056 0.00004 0.00085
O32 0.00030 0.00061 0.00184
O33 -0.00248 0.00290 -0.00187
O34 -0.00157 0.00084 -0.00421
O35 -0.00110 -0.00027 -0.00031
O36 -0.00017 0.00071 0.00034
Cl1 0.00324 0.00003 -0.00381
Cl2 -0.00056 -0.00135 -0.00043
Cl3 -0.00160 0.00104 0.00123
V1 0.00086 -0.00039 -0.00006
V2 0.00268 -0.00352 -0.00259
V3 -0.00222 -0.00821 0.00446
V4 -0.00089 -0.00393 0.00131
V5 0.00269 0.00287 -0.00078
V6 0.00796 -0.00029 -0.00696
V7 -0.03219 0.03469 -0.01145
V8 0.00809 -0.00919 0.00132
V9 0.00134 0.00132 -0.00409
Sn1 -0.00258 0.00373 0.00921
Sn2 0.14754 -0.05550 0.02584
Sn3 0.00518 0.00875 0.00550
Sn4 -0.01928 -0.02653 -0.01079
Sn5 -0.00125 -0.00068 0.00142
Sn6 0.00113 0.01729 0.00041
Sn7 -0.00023 -0.00056 0.00127
Sn8 -0.00173 0.00017 -0.00167
Sn9 -0.02219 0.00030 0.02202
Sn10 -0.00286 0.00284 -0.00366
Sn11 0.00661 0.02227 -0.00105
Sn12 0.00102 0.00075 -0.00189
Sn13 -0.01157 0.00023 0.00339
Sn14 -0.00081 0.00045 0.00019
Sn15 -0.01006 0.00817 0.00642

Sn2 moved by 0.01256 0.00819 0.00005
O1 -0.00755 -0.00781 0.00405
O2 0.00237 0.00166 -0.00431
O3 -0.00537 0.00034 -0.00103
O4 -0.00152 -0.00224 0.00357
O5 -0.00002 -0.00005 -0.00047
O6 -0.00629 -0.00396 0.00108
O7 0.00049 -0.00568 -0.00950
O8 -0.00106 -0.00048 -0.00155
O9 0.09840 0.00999 0.02078
O10 -0.00072 0.00004 0.00850
O11 0.01013 0.00615 0.00502
O12 -0.00134 0.00060 -0.00240
O13 -0.00296 0.00697 0.00253
O14 0.00146 -0.00026 -0.00358
O15 -0.00387 0.00015 -0.00037
O16 -0.00213 0.00323 0.00672
O17 0.01053 0.00639 0.00741
O18 -0.00898 -0.00127 -0.00515
O19 0.00382 0.00462 -0.01110
O20 0.00000 -0.00076 -0.00033
O21 0.00591 0.00357 0.00115
O22 -0.00145 0.00032 0.00338
O23 0.00386 0.00107 -0.00462
O24 -0.00140 0.00097 -0.00109
O25 -0.00655 0.00233 -0.00234
O26 0.00080 -0.00025 -0.00509
O27 -0.00509 -0.00046 -0.00149
O28 -0.00065 -0.00064 0.00176
O29 0.00083 -0.00262 0.00230
O30 -0.00635 0.01003 -0.00216
O31 -0.00199 -0.00094 0.00014
O32 -0.00038 0.00054 -0.00017
O33 0.00246 -0.00449 0.00041
O34 -0.00107 -0.00082 -0.00104
O35 0.00148 -0.00272 -0.00300
O36 -0.00039 -0.00041 -0.00258
Cl1 0.00866 0.00035 -0.00379
Cl2 -0.00386 -0.00133 0.00173
Cl3 -0.00123 0.00198 0.00299
V1 0.00369 0.00031 0.00226
V2 -0.00277 0.00476 0.00305
V3 0.00093 0.00755 0.00221
V4 0.00358 0.00299 -0.00760
V5 0.00425 0.00281 -0.00333
V6 -0.01037 0.00042 0.00787
V7 0.01975 -0.03414 0.01750
V8 0.00249 0.00425 -0.00841
V9 -0.00580 -0.00262 0.00251
Sn1 0.00472 -0.00773 0.00119
Sn2 -0.15594 -0.05104 -0.02539
Sn3 -0.00679 -0.00946 -0.01036
Sn4 0.02767 0.02783 0.01302
Sn5 0.00316 -0.00071 0.00315
Sn6 -0.00826 0.02541 -0.00089
Sn7 0.00422 -0.00067 -0.00223
Sn8 0.00249 0.00013 -0.00041
Sn9 0.01535 0.00116 -0.01153
Sn10 0.00643 0.00362 0.00535
Sn11 -0.00009 0.01259 -0.00084
Sn12 0.00320 0.00048 0.00092
Sn13 0.00927 -0.00339 -0.00223
Sn14 0.00246 0.00061 0.00372
Sn15 -0.00263 -0.00927 0.00416

Sn2 moved by -0.01256 -0.00819 -0.00005
O1 0.00529 0.00626 -0.00514
O2 -0.00197 -0.00112 0.00007
O3 0.00058 -0.00010 0.00022
O4 0.00278 0.00220 -0.00092
O5 0.00012 0.00004 0.00269
O6 0.00671 0.00401 -0.00142
O7 -0.00286 0.00592 0.01014
O8 -0.00041 0.00047 0.00058
O9 -0.08611 -0.01229 -0.01989
O10 -0.00343 -0.00088 -0.00285
O11 -0.00729 -0.00665 -0.01142
O12 -0.00076 -0.00060 0.00155
O13 0.00618 -0.00694 -0.00827
O14 -0.00220 0.00024 0.00024
O15 0.00134 -0.00015 0.00011
O16 0.00359 -0.00323 -0.00054
O17 -0.01029 -0.00712 -0.00477
O18 0.00862 -0.00016 0.00433
O19 -0.00340 -0.00459 0.00870
O20 -0.00021 -0.00035 0.00195
O21 -0.00139 -0.00225 -0.00240
O22 -0.00270 0.00051 0.00226
O23 -0.00112 -0.00056 -0.00176
O24 0.00144 -0.00162 -0.00176
O25 0.00444 -0.00084 0.00126
O26 -0.00042 -0.00026 0.00084
O27 0.00029 0.00023 0.00067
O28 0.00191 0.00068 0.00089
O29 -0.00049 0.00319 0.00046
O30 0.00594 -0.00858 0.00130
O31 -0.00041 0.00064 0.00062
O32 0.00016 0.00058 0.00178
O33 -0.00173 0.00446 -0.00180
O34 -0.00134 0.00082 -0.00427
O35 0.00118 0.00271 -0.00242
O36 0.00048 0.00106 -0.00031
Cl1 0.00327 -0.00034 -0.00094
Cl2 -0.00057 -0.00125 -0.00021
Cl3 -0.00319 0.00061 -0.00144
V1 0.00074 -0.00032 -0.00060
V2 0.00175 -0.00471 -0.00436
V3 -0.00635 -0.00757 0.00501
V4 -0.00160 -0.00294 0.00853
V5 0.00284 0.00054 -0.00049
V6 0.00702 0.00127 -0.00837
V7 -0.02335 0.03407 -0.01057
V8 0.00459 -0.00758 0.00456
V9 0.00253 0.00088 -0.00299
Sn1 -0.00066 0.00402 0.00052
Sn2 0.14536 0.04994 0.02490
Sn3 0.01006 0.00943 -0.00074
Sn4 -0.02908 -0.02729 -0.01181
Sn5 -0.00157 -0.00103 0.00057
Sn6 0.00658 -0.02375 0.00248
Sn7 -0.00025 -0.00049 0.00095
Sn8 -0.00163 -0.00012 -0.00143
Sn9 -0.02179 -0.00007 0.02176
Sn10 -0.00242 -0.00001 -0.00357
Sn11 0.00064 -0.01210 0.00020
Sn12 0.00077 0.00068 -0.00218
Sn13 -0.01128 0.00311 0.00331
Sn14 -0.00086 0.00112 0.00000
Sn15 -0.00402 0.00817 0.00622

Sn2 moved by -0.00537 0.00000 0.01401
O1 0.00099 0.00124 0.00577
O2 -0.00270 -0.00492 -0.01419
O3 -0.00210 -0.00005 -0.00425
O4 0.00641 0.00707 -0.00159
O5 -0.00016 -0.00585 0.00325
O6 0.00779 0.00284 0.00466
O7 -0.00688 -0.00290 0.00204
O8 -0.00161 -0.00024 -0.00460
O9 -0.01609 -0.00222 0.01122
O10 -0.00314 -0.00034 -0.01136
O11 0.00957 -0.00131 -0.01748
O12 0.00110 -0.00187 -0.00402
O13 0.00337 -0.00226 0.00550
O14 -0.00219 0.00565 -0.01278
O15 -0.00112 0.00070 -0.00417
O16 0.00819 -0.00773 -0.00129
O17 0.00363 0.00119 0.00432
O18 0.00251 -0.00096 0.00241
O19 -0.00493 0.00135 0.00398
O20 -0.00540 0.00073 -0.00605
O21 0.00404 0.00090 0.00320
O22 -0.00165 -0.00133 -0.00137
O23 0.00013 -0.00503 0.00096
O24 0.01201 -0.00436 -0.01322
O25 -0.00073 0.00103 0.00605
O26 0.00060 -0.00063 -0.00624
O27 -0.00342 -0.00037 -0.00281
O28 0.00011 -0.00027 0.00035
O29 -0.00303 0.00573 0.00732
O30 0.00906 -0.00617 0.00449
O31 0.00005 -0.00071 0.00056
O32 -0.00101 -0.00005 -0.00294
O33 0.00138 0.00067 0.00391
O34 -0.00062 0.00196 -0.01096
O35 -0.00017 0.00332 0.00281
O36 -0.00069 0.00042 -0.00333
Cl1 0.00307 -0.00123 -0.00160
Cl2 -0.00108 -0.00139 0.00042
Cl3 -0.00456 0.00129 0.00267
V1 0.00134 -0.00108 0.01126
V2 0.00045 0.00353 0.00258
V3 -0.00130 -0.00499 -0.00191
V4 -0.01302 -0.01955 0.01526
V5 0.00354 0.00275 0.00164
V6 0.02244 -0.00064 0.02260
V7 -0.00295 0.00808 -0.01225
V8 0.00481 -0.01969 0.01279
V9 0.00053 -0.00292 0.00237
Sn1 -0.01547 0.02694 0.02054
Sn2 0.03572 -0.00103 -0.05925
Sn3 0.00344 0.02356 0.01846
Sn4 -0.00253 -0.00604 -0.01304
Sn5 -0.00032 -0.00033 0.01143
Sn6 0.00043 0.00123 -0.00950
Sn7 -0.00324 -0.00022 0.01581
Sn8 -0.00093 -0.00074 0.00832
Sn9 -0.03510 -0.00010 0.00258
Sn10 -0.00057 0.00225 0.00311
Sn11 0.00121 -0.00181 -0.00857
Sn12 0.00308 0.00113 0.00654
Sn13 -0.01122 -0.00003 -0.00850
Sn14 0.00146 0.00091 0.00718
Sn15 -0.00250 0.00490 -0.00105

Sn2 moved by 0.00537 0.00000 -0.01401
O1 -0.00321 -0.00278 -0.00695
O2 0.00303 0.00543 0.00989
O3 -0.00275 0.00028 0.00342
O4 -0.00521 -0.00727 0.00427
O5 0.00021 0.00577 -0.00105
O6 -0.00740 -0.00279 -0.00484
O7 0.00436 0.00315 -0.00117
O8 0.00018 0.00024 0.00364
O9 0.02005 0.00083 -0.01245
O10 -0.00098 -0.00051 0.01709
O11 -0.00620 0.00083 0.00991
O12 -0.00320 0.00185 0.00317
O13 -0.00011 0.00226 -0.01136
O14 0.00141 -0.00562 0.00937
O15 -0.00145 -0.00069 0.00389
O16 -0.00682 0.00782 0.00751
O17 -0.00375 -0.00180 0.00196
O18 -0.00278 -0.00050 -0.00317
O19 0.00527 -0.00135 -0.00629
O20 0.00516 -0.00188 0.00762
O21 0.00046 0.00043 -0.00445
O22 -0.00249 0.00219 0.00699
O23 0.00259 0.00565 -0.00736
O24 -0.01186 0.00373 0.01027
O25 -0.00153 0.00052 -0.00716
O26 -0.00026 0.00009 0.00200
O27 -0.00143 0.00014 0.00197
O28 0.00115 0.00039 0.00231
O29 0.00336 -0.00511 -0.00456
O30 -0.00930 0.00752 -0.00526
O31 -0.00249 0.00044 0.00027
O32 0.00081 0.00120 0.00456
O33 -0.00083 -0.00064 -0.00534
O34 -0.00176 -0.00199 0.00573
O35 0.00285 -0.00336 -0.00835
O36 0.00081 0.00026 0.00043
Cl1 0.00894 0.00124 -0.00323
Cl2 -0.00334 -0.00120 0.00111
Cl3 0.00019 0.00130 -0.00119
V1 0.00312 0.00108 -0.00961
V2 -0.00130 -0.00350 -0.00392
V3 -0.00408 0.00505 0.00930
V4 0.01478 0.01932 -0.01424
V5 0.00358 0.00058 -0.00547
V6 -0.02543 0.00239 -0.02285
V7 -0.00098 -0.00779 0.01901
V8 0.00231 0.01661 -0.01682
V9 -0.00374 0.00113 -0.00288
Sn1 0.01917 -0.03020 -0.01839
Sn2 -0.03724 -0.00123 0.05830
Sn3 -0.00026 -0.02396 -0.03001
Sn4 0.00048 0.00627 0.01390
Sn5 0.00195 -0.00139 -0.00768
Sn6 -0.00227 0.00118 0.01107
Sn7 0.00721 -0.00095 -0.01708
Sn8 0.00181 0.00074 -0.01013
Sn9 0.02901 0.00131 0.00793
Sn10 0.00451 0.00139 -0.00135
Sn11 -0.00049 0.00162 0.00804
Sn12 0.00090 0.00004 -0.00779
Sn13 0.00924 -0.00040 0.00938
Sn14 0.00016 0.00081 -0.00344
Sn15 -0.00409 -0.00617 0.01158

Sn3 moved by 0.01256 -0.00819 0.00005
O1 -0.00269 -0.00392 0.00452
O2 0.00071 -0.00042 -0.00394
O3 0.00194 0.00496 -0.00330
O4 0.00363 -0.00464 -0.00093
O5 -0.00014 0.00040 0.00081
O6 0.00049 0.00021 0.00067
O7 -0.00111 -0.00041 0.00057
O8 0.00108 -0.00578 -0.00258
O9 0.00514 -0.00317 0.00249
O10 0.02258 -0.06073 0.04576
O11 0.02080 -0.03031 -0.01538
O12 -0.00116 0.00100 -0.00103
O13 -0.00173 -0.00282 -0.01912
O14 -0.00097 0.00000 0.00148
O15 -0.00066 -0.00810 0.00922
O16 0.06097 -0.01736 -0.00509
O17 0.00005 -0.00056 0.00392
O18 0.00018 -0.00208 -0.00076
O19 0.00148 -0.00034 -0.00299
O20 -0.00021 0.00214 0.00275
O21 0.00285 0.00148 -0.00502
O22 0.00422 -0.04138 -0.02054
O23 0.02764 -0.03628 0.02020
O24 0.00021 -0.00175 -0.00078
O25 -0.00582 0.00724 0.00055
O26 0.00016 0.00045 -0.00327
O27 -0.00635 0.00368 0.00031
O28 -0.00928 0.01423 -0.00185
O29 -0.00024 0.00020 -0.00010
O30 -0.00090 0.00143 -0.00109
O31 -0.00113 0.00061 -0.00023
O32 -0.00189 0.00442 -0.00268
O33 -0.00078 0.00095 -0.00026
O34 -0.00117 0.00811 -0.00214
O35 -0.00004 0.00824 -0.00258
O36 -0.00005 0.00088 -0.00032
Cl1 0.05824 -0.00013 -0.01539
Cl2 -0.00518 -0.00362 0.00042
Cl3 -0.01349 0.00314 0.00318
V1 0.00295 -0.00660 0.00154
V2 -0.00020 -0.00068 0.00044
V3 0.02026 -0.00833 -0.00108
V4 0.00047 0.00110 -0.00150
V5 -0.00039 -0.04146 -0.00423
V6 -0.00258 0.00270 -0.00147
V7 -0.00540 0.00335 0.01078
V8 -0.00498 -0.04140 -0.01005
V9 -0.00003 -0.00204 0.00135
Sn1 0.00294 -0.00193 0.00180
Sn2 -0.00092 -0.00443 -0.01141
Sn3 -0.21598 0.25093 -0.05300
Sn4 -0.00118 0.00049 -0.00277
Sn5 -0.00056 0.00439 0.00597
Sn6 -0.01292 0.00511 0.01179
Sn7 -0.01013 0.00582 0.01972
Sn8 0.01191 -0.00070 -0.01229
Sn9 -0.00365 0.04478 0.02983
Sn10 0.00277 0.00067 0.00126
Sn11 0.00089 -0.00141 -0.00007
Sn12 0.00031 -0.00219 -0.01941
Sn13 0.00011 -0.00260 0.00069
Sn14 0.00925 -0.00365 0.00586
Sn15 0.04965 -0.04192 0.04077

Sn3 moved by -0.01256 0.00819 -0.00005
O1 0.00052 0.00237 -0.00565
O2 -0.00035 0.00093 -0.00028
O3 -0.00667 -0.00469 0.00248
O4 -0.00238 0.00461 0.00349
O5 0.00022 -0.00040 0.00139
O6 -0.00014 -0.00021 -0.00089
O7 -0.00131 0.00066 0.00021
O8 -0.00257 0.00579 0.00159
O9 -0.00066 0.00180 -0.00371
O10 -0.02633 0.06259 -0.04262
O11 -0.01780 0.02969 0.00909
O12 -0.00093 -0.00100 0.00018
O13 0.00499 0.00278 0.01332
O14 0.00022 0.00000 -0.00478
O15 -0.00175 0.00805 -0.00939
O16 -0.05270 0.01755 0.01165
O17 0.00029 -0.00005 -0.00121
O18 -0.00054 0.00061 -0.00007
O19 -0.00105 0.00034 0.00061
O20 -0.00001 -0.00330 -0.00116
O21 0.00163 -0.00011 0.00379
O22 -0.00898 0.04191 0.02576
O23 -0.02482 0.03477 -0.02453
O24 -0.00011 0.00110 -0.00209
O25 0.00364 -0.00565 -0.00171
O26 0.00020 -0.00096 -0.00094
O27 0.00165 -0.00394 -0.00111
O28 0.01054 -0.01405 0.00435
O29 0.00058 0.00040 0.00279
O30 0.00053 0.00003 0.00025
O31 -0.00129 -0.00087 0.00101
O32 0.00165 -0.00327 0.00427
O33 0.00133 -0.00094 -0.00116
O34 -0.00124 -0.00811 -0.00317
O35 0.00260 -0.00822 -0.00280
O36 0.00015 -0.00024 -0.00255
Cl1 -0.05095 -0.00034 0.01209
Cl2 0.00076 0.00107 0.00110
Cl3 0.00912 -0.00059 -0.00169
V1 0.00145 0.00658 0.00012
V2 -0.00074 0.00068 -0.00178
V3 -0.02555 0.00828 0.00844
V4 0.00134 -0.00109 0.00226
V5 0.00721 0.04460 0.00038
V6 -0.00061 -0.00092 0.00097
V7 0.00162 -0.00335 -0.00387
V8 0.01233 0.03815 0.00617
V9 -0.00316 0.00026 -0.00184
Sn1 0.00102 -0.00169 -0.00003
Sn2 -0.00081 0.00225 0.01293
Sn3 0.21595 -0.25059 0.04008
Sn4 -0.00068 -0.00006 0.00374
Sn5 0.00213 -0.00614 -0.00226
Sn6 0.01114 -0.00292 -0.01028
Sn7 0.01404 -0.00699 -0.02086
Sn8 -0.01101 0.00073 0.01037
Sn9 -0.00310 -0.04336 -0.01926
Sn10 0.00118 0.00295 0.00051
Sn11 -0.00011 0.00141 -0.00051
Sn12 0.00350 0.00338 0.01823
Sn13 -0.00198 0.00217 0.00031
Sn14 -0.00770 0.00538 -0.00222
Sn15 -0.05551 0.04018 -0.02948

Sn3 moved by -0.00537 0.00000 0.01401
O1 -0.00119 -0.00042 -0.00473
O2 -0.00009 -0.00004 0.00084
O3 0.00516 0.00482 -0.00138
O4 0.00434 0.00118 0.00805
O5 -0.00055 0.00000 -0.00016
O6 -0.00028 0.00000 -0.00317
O7 -0.00110 -0.00069 -0.00235
O8 -0.00718 0.00000 -0.01139
O9 0.00159 0.00014 -0.00502
O10 0.00417 -0.03909 0.06904
O11 -0.00022 0.02869 0.04434
O12 0.00049 0.00000 -0.00343
O13 -0.00139 0.00000 0.00179
O14 0.00110 0.00000 -0.00206
O15 0.01912 0.00000 -0.01533
O16 -0.02278 0.00000 0.02944
O17 0.00084 -0.00063 -0.00282
O18 -0.00163 -0.00081 -0.00297
O19 0.00115 0.00000 -0.00442
O20 -0.00216 -0.00326 -0.00320
O21 0.00159 -0.00014 -0.00502
O22 0.00417 0.03909 0.06904
O23 -0.00022 -0.02869 0.04434
O24 0.00227 0.00167 -0.00676
O25 -0.00119 0.00042 -0.00473
O26 -0.00009 0.00004 0.00084
O27 0.00516 -0.00482 -0.00138
O28 0.00434 -0.00118 0.00805
O29 0.00084 0.00063 -0.00282
O30 -0.00163 0.00081 -0.00297
O31 -0.00110 0.00069 -0.00235
O32 -0.00216 0.00326 -0.00320
O33 0.00254 0.00000 -0.00237
O34 0.00042 0.00000 -0.00180
O35 0.00148 0.00000 -0.00038
O36 0.00227 -0.00167 -0.00676
Cl1 -0.03848 0.00000 0.01210
Cl2 -0.00119 -0.00020 0.00160
Cl3 -0.00119 0.00020 0.00160
V1 0.00079 0.00000 0.00423
V2 0.00506 0.00000 0.00473
V3 -0.01748 0.00000 0.00868
V4 -0.00118 0.00000 0.00582
V5 -0.00201 0.01337 -0.03381
V6 0.00110 0.00070 0.00315
V7 0.00072 0.00000 0.00917
V8 -0.00201 -0.01337 -0.03381
V9 0.00110 -0.00070 0.00315
Sn1 -0.00020 -0.00217 0.00434
Sn2 -0.00728 0.00594 0.02191
Sn3 0.04429 0.00000 -0.27112
Sn4 -0.00111 0.00084 0.00731
Sn5 -0.00245 -0.00265 -0.00454
Sn6 -0.00728 -0.00594 0.02191
Sn7 -0.00072 -0.02058 0.03342
Sn8 -0.01841 0.00000 -0.00251
Sn9 0.01798 -0.00731 -0.00650
Sn10 -0.00020 0.00217 0.00434
Sn11 -0.00164 0.00000 0.00234
Sn12 -0.00072 0.02058 0.03342
Sn13 -0.00111 -0.00084 0.00731
Sn14 -0.00245 0.00265 -0.00454
Sn15 0.01798 0.00731 -0.00650

Sn3 moved by 0.00537 0.00000 -0.01401
O1 -0.00100 -0.00116 0.00368
O2 0.00045 0.00055 -0.00505
O3 -0.00988 -0.00461 0.00055
O4 -0.00300 -0.00126 -0.00546
O5 0.00063 0.00000 0.00240
O6 0.00067 0.00000 0.00298
O7 -0.00133 0.00095 0.00318
O8 0.00582 0.00000 0.01054
O9 0.00287 -0.00152 0.00382
O10 -0.00917 0.04139 -0.06497
O11 0.00367 -0.02674 -0.04918
O12 -0.00258 0.00000 0.00260
O13 0.00465 0.00000 -0.00743
O14 -0.00190 0.00000 -0.00123
O15 -0.02196 0.00000 0.01551
O16 0.02471 0.00000 -0.02297
O17 -0.00051 0.00002 0.00554
O18 0.00128 -0.00065 0.00218
O19 -0.00074 0.00000 0.00207
O20 0.00194 0.00211 0.00478
O21 0.00287 0.00152 0.00382
O22 -0.00917 -0.04139 -0.06497
O23 0.00367 0.02674 -0.04918
O24 -0.00219 -0.00237 0.00397
O25 -0.00100 0.00116 0.00368
O26 0.00045 -0.00055 -0.00505
O27 -0.00988 0.00461 0.00055
O28 -0.00300 0.00126 -0.00546
O29 -0.00051 -0.00002 0.00554
O30 0.00128 0.00065 0.00218
O31 -0.00133 -0.00095 0.00318
O32 0.00194 -0.00211 0.00478
O33 -0.00200 0.00000 0.00099
O34 -0.00284 0.00000 -0.00356
O35 0.00114 0.00000 -0.00488
O36 -0.00219 0.00237 0.00397
Cl1 0.04803 0.00000 -0.01674
Cl2 -0.00322 -0.00236 -0.00010
Cl3 -0.00322 0.00236 -0.00010
V1 0.00359 0.00000 -0.00251
V2 -0.00606 0.00000 -0.00616
V3 0.01216 0.00000 -0.00141
V4 0.00302 0.00000 -0.00514
V5 0.00902 -0.00976 0.02997
V6 -0.00429 0.00108 -0.00368
V7 -0.00446 0.00000 -0.00237
V8 0.00902 0.00976 0.02997
V9 -0.00429 -0.00108 -0.00368
Sn1 0.00417 -0.00141 -0.00263
Sn2 0.00547 -0.00794 -0.02024
Sn3 -0.03846 0.00000 0.25960
Sn4 -0.00076 -0.00040 -0.00644
Sn5 0.00404 0.00094 0.00832
Sn6 0.00547 0.00794 -0.02024
Sn7 0.00444 0.01998 -0.03498
Sn8 0.01956 0.00000 0.00077
Sn9 -0.02471 0.00840 0.01675
Sn10 0.00417 0.00141 -0.00263
Sn11 0.00243 0.00000 -0.00301
Sn12 0.00444 -0.01998 -0.03498
Sn13 -0.00076 0.00040 -0.00644
Sn14 0.00404 -0.00094 0.00832
Sn15 -0.02471 -0.00840 0.01675

Sn4 moved by 0.01256 -0.00819 0.00005
O1 0.02544 -0.01515 -0.02467
O2 -0.00469 -0.00103 0.00055
O3 -0.00352 0.00071 -0.00140
O4 0.00326 -0.00203 0.00553
O5 -0.01335 0.00793 0.00096
O6 0.02835 -0.00920 0.00623
O7 0.04569 -0.01580 -0.05539
O8 0.00181 0.00196 0.00298
O9 0.02570 -0.01136 0.00357
O10 -0.00183 -0.00055 0.00337
O11 0.00328 -0.00064 -0.00305
O12 -0.00135 0.00684 -0.00900
O13 0.00355 0.00602 0.00264
O14 -0.00281 -0.00367 -0.00224
O15 -0.00167 -0.00165 -0.00143
O16 0.00120 -0.00003 0.00480
O17 -0.00408 -0.00362 0.00017
O18 0.08278 -0.08338 0.02352
O19 0.01059 0.00187 -0.00879
O20 0.00412 -0.00335 0.00392
O21 0.00446 0.01318 0.00138
O22 -0.00186 0.00061 0.00330
O23 0.00074 0.00111 -0.00155
O24 0.00007 -0.00075 -0.00268
O25 0.00455 0.00637 -0.00443
O26 -0.00205 0.00130 -0.00401
O27 -0.00293 0.00067 -0.00218
O28 0.00007 0.00001 0.00084
O29 -0.00848 -0.00313 -0.00012
O30 0.00019 0.00519 -0.00075
O31 -0.00013 0.01381 0.00450
O32 0.00010 0.00189 0.00035
O33 0.03382 -0.03578 0.00952
O34 -0.00079 0.00003 -0.00436
O35 -0.00162 -0.00051 -0.01014
O36 0.00123 -0.00646 -0.01331
Cl1 0.00576 -0.00002 -0.00188
Cl2 -0.00408 -0.00108 0.00116
Cl3 -0.00265 0.00134 -0.00016
V1 -0.00190 0.00099 0.00658
V2 0.01413 -0.01924 -0.01795
V3 -0.01734 0.00973 0.02180
V4 0.00640 0.01114 0.00363
V5 0.00472 -0.00042 -0.00039
V6 0.00320 0.02516 -0.00911
V7 -0.04559 -0.05122 -0.00809
V8 0.00221 0.00027 -0.00028
V9 0.00288 -0.00804 0.00184
Sn1 0.01054 -0.00681 0.00287
Sn2 0.00485 0.00611 0.00516
Sn3 0.00112 -0.00003 -0.00619
Sn4 -0.25636 0.23567 0.04079
Sn5 0.00247 -0.00109 -0.00040
Sn6 0.00833 0.00271 -0.00484
Sn7 0.00017 -0.00185 -0.00156
Sn8 0.00175 0.00010 -0.00083
Sn9 -0.00951 -0.00500 -0.00972
Sn10 0.03923 -0.00980 0.03671
Sn11 0.03665 -0.00616 0.01006
Sn12 -0.00532 0.00118 0.00260
Sn13 -0.03101 -0.04910 -0.00839
Sn14 0.00182 0.00090 0.00368
Sn15 -0.00230 -0.00688 0.00435

Sn4 moved by -0.01256 0.00819 -0.00005
O1 -0.02807 0.01385 0.02356
O2 0.00502 0.00169 -0.00472
O3 -0.00126 -0.00048 0.00058
O4 -0.00202 0.00195 -0.00299
O5 0.01348 -0.00799 0.00117
O6 -0.02872 0.00854 -0.00666
O7 -0.04905 0.01533 0.05903
O8 -0.00320 -0.00202 -0.00393
O9 -0.02064 0.01058 -0.00451
O10 -0.00232 -0.00030 0.00220
O11 -0.00061 0.00011 -0.00336
O12 -0.00074 -0.00684 0.00814
O13 -0.00022 -0.00603 -0.00836
O14 0.00207 0.00361 -0.00104
O15 -0.00082 0.00165 0.00116
O16 0.00027 0.00002 0.00136
O17 0.00439 0.00305 0.00257
O18 -0.07705 0.07247 -0.02133
O19 -0.01023 -0.00185 0.00650
O20 -0.00428 0.00217 -0.00227
O21 -0.00002 -0.01187 -0.00262
O22 -0.00228 0.00024 0.00229
O23 0.00193 -0.00060 -0.00478
O24 0.00000 0.00016 -0.00015
O25 -0.00680 -0.00482 0.00336
O26 0.00229 -0.00177 -0.00011
O27 -0.00185 -0.00090 0.00136
O28 0.00120 0.00011 0.00175
O29 0.00876 0.00367 0.00278
O30 -0.00055 -0.00376 -0.00006
O31 -0.00250 -0.01435 -0.00359
O32 -0.00033 -0.00074 0.00122
O33 -0.03697 0.04130 -0.01403
O34 -0.00157 -0.00003 -0.00093
O35 0.00424 0.00051 0.00474
O36 -0.00108 0.00704 0.01034
Cl1 0.00620 0.00002 -0.00293
Cl2 -0.00031 -0.00152 0.00034
Cl3 -0.00176 0.00125 0.00168
V1 0.00629 -0.00096 -0.00487
V2 -0.01485 0.01943 0.01680
V3 0.01212 -0.00988 -0.01451
V4 -0.00472 -0.01106 -0.00297
V5 0.00238 0.00375 -0.00343
V6 -0.00625 -0.02325 0.00846
V7 0.04160 0.05106 0.01489
V8 0.00491 -0.00361 -0.00354
V9 -0.00608 0.00637 -0.00227
Sn1 -0.00665 0.00309 -0.00116
Sn2 -0.00655 -0.00840 -0.00360
Sn3 0.00207 0.00006 -0.00488
Sn4 0.25326 -0.23084 -0.04286
Sn5 -0.00089 -0.00061 0.00414
Sn6 -0.01008 -0.00046 0.00631
Sn7 0.00378 0.00066 0.00033
Sn8 -0.00092 -0.00010 -0.00101
Sn9 0.00279 0.00633 0.02028
Sn10 -0.03492 0.01317 -0.03453
Sn11 -0.03616 0.00633 -0.01085
Sn12 0.00921 0.00000 -0.00385
Sn13 0.02963 0.04904 0.00926
Sn14 -0.00023 0.00080 0.00002
Sn15 -0.00431 0.00567 0.00611

Sn4 moved by 0.01256 0.00819 0.00005
O1 0.02552 0.01320 -0.02845
O2 -0.00533 -0.00165 0.00157
O3 -0.00343 -0.00083 -0.00080
O4 0.00399 -0.00043 0.00776
O5 -0.00355 0.00343 0.00061
O6 0.07447 0.08073 0.01830
O7 0.04489 0.01639 -0.05446
O8 0.00236 0.00361 0.00204
O9 0.05627 0.05614 0.02172
O10 -0.00205 -0.00024 0.00239
O11 0.00042 0.00026 -0.00926
O12 -0.00106 0.00122 -0.00091
O13 0.00692 -0.00336 -0.00965
O14 -0.00858 -0.00350 -0.00536
O15 -0.00178 -0.00102 -0.00179
O16 0.00065 -0.00058 0.00208
O17 -0.01288 -0.00717 0.00308
O18 0.02181 0.01412 0.00355
O19 0.00032 -0.00805 0.00502
O20 0.00340 -0.00192 0.00514
O21 0.00040 -0.00350 -0.00200
O22 -0.00189 0.00026 0.00372
O23 0.00054 -0.00072 -0.00210
O24 -0.00085 -0.00705 -0.00763
O25 0.00193 -0.00557 0.00602
O26 -0.00093 0.00090 -0.00410
O27 -0.00269 0.00133 -0.00153
O28 0.00124 -0.00077 0.00389
O29 -0.00788 0.00385 0.00093
O30 0.00404 -0.01339 0.00026
O31 0.01033 0.00372 -0.00769
O32 -0.00024 0.00008 0.00053
O33 0.02525 0.01086 0.00362
O34 -0.00103 0.00011 -0.00144
O35 0.00346 0.00033 -0.00250
O36 0.00182 0.00696 -0.01221
Cl1 0.00452 -0.00014 -0.00232
Cl2 -0.00357 -0.00093 0.00197
Cl3 -0.00248 0.00120 0.00012
V1 0.00011 0.00161 -0.00063
V2 0.00325 -0.02777 -0.00763
V3 -0.00997 0.00591 -0.00647
V4 0.03766 0.00843 0.03337
V5 0.00321 0.00194 -0.00266
V6 0.01415 0.01719 -0.02153
V7 -0.03968 0.05133 -0.00767
V8 0.00142 -0.00367 -0.00174
V9 0.00407 0.00307 -0.00004
Sn1 0.01044 0.00217 0.00149
Sn2 0.04002 0.00678 0.01141
Sn3 0.00286 0.00206 -0.00482
Sn4 -0.27053 -0.25719 0.04048
Sn5 0.00265 -0.00099 -0.00133
Sn6 0.01078 -0.00009 -0.00410
Sn7 -0.00097 -0.00082 0.00236
Sn8 0.00144 0.00008 0.00065
Sn9 -0.01573 -0.00899 0.01668
Sn10 0.00921 -0.01418 0.00646
Sn11 0.00297 -0.00538 0.00392
Sn12 -0.00529 -0.00057 0.00243
Sn13 -0.03532 0.05501 -0.00852
Sn14 0.00189 0.00078 0.00285
Sn15 -0.00300 0.00542 0.00492

Sn4 moved by -0.01256 -0.00819 -0.00005
O1 -0.02817 -0.01497 0.02734
O2 0.00569 0.00228 -0.00577
O3 -0.00134 0.00106 -0.00002
O4 -0.00275 0.00032 -0.00520
O5 0.00361 -0.00352 0.00154
O6 -0.06765 -0.07150 -0.01544
O7 -0.04811 -0.01578 0.05783
O8 -0.00373 -0.00369 -0.00297
O9 -0.05720 -0.06543 -0.02627
O10 -0.00210 -0.00061 0.00318
O11 0.00226 -0.00078 0.00294
O12 -0.00105 -0.00127 0.00010
O13 -0.00371 0.00334 0.00393
O14 0.00784 0.00347 0.00204
O15 -0.00070 0.00103 0.00152
O16 0.00081 0.00058 0.00408
O17 0.01327 0.00654 -0.00037
O18 -0.02289 -0.01484 -0.00465
O19 0.00001 0.00813 -0.00740
O20 -0.00358 0.00073 -0.00350
O21 0.00404 0.00484 0.00076
O22 -0.00226 0.00060 0.00185
O23 0.00213 0.00125 -0.00424
O24 0.00090 0.00646 0.00477
O25 -0.00407 0.00711 -0.00705
O26 0.00117 -0.00130 0.00003
O27 -0.00209 -0.00156 0.00071
O28 0.00004 0.00091 -0.00127
O29 0.00820 -0.00326 0.00172
O30 -0.00443 0.01488 -0.00108
O31 -0.01292 -0.00422 0.00867
O32 0.00001 0.00107 0.00105
O33 -0.02425 -0.01127 -0.00475
O34 -0.00134 -0.00013 -0.00384
O35 -0.00084 -0.00033 -0.00298
O36 -0.00165 -0.00616 0.00925
Cl1 0.00744 0.00015 -0.00248
Cl2 -0.00081 -0.00166 -0.00049
Cl3 -0.00193 0.00138 0.00140
V1 0.00432 -0.00158 0.00229
V2 -0.00395 0.02801 0.00615
V3 0.00450 -0.00609 0.01392
V4 -0.03563 -0.00825 -0.03240
V5 0.00387 0.00136 -0.00114
V6 -0.01731 -0.01530 0.02125
V7 0.03637 -0.05166 0.01450
V8 0.00571 0.00037 -0.00206
V9 -0.00732 -0.00480 -0.00040
Sn1 -0.00655 -0.00574 0.00026
Sn2 -0.04225 -0.00921 -0.01010
Sn3 0.00034 -0.00206 -0.00628
Sn4 0.26923 0.25555 -0.04206
Sn5 -0.00109 -0.00071 0.00508
Sn6 -0.01254 0.00223 0.00560
Sn7 0.00491 -0.00037 -0.00359
Sn8 -0.00061 -0.00007 -0.00249
Sn9 0.00925 0.01032 -0.00618
Sn10 -0.00536 0.01770 -0.00477
Sn11 -0.00210 0.00546 -0.00449
Sn12 0.00919 0.00177 -0.00370
Sn13 0.03311 -0.05508 0.00934
Sn14 -0.00030 0.00092 0.00081
Sn15 -0.00362 -0.00660 0.00552

Sn4 moved by -0.00537 0.00000 0.01401
O1 -0.05282 0.00134 0.11418
O2 0.01101 0.00381 -0.01674
O3 -0.00377 0.00054 -0.00516
O4 -0.00761 0.00107 -0.01527
O5 0.00734 -0.00489 0.00501
O6 -0.00458 -0.00207 0.02006
O7 -0.08312 -0.00133 0.13821
O8 -0.00466 -0.00701 -0.01103
O9 0.00046 0.00364 0.02156
O10 -0.00169 -0.00097 -0.00404
O11 -0.00529 -0.00377 -0.00286
O12 0.00089 -0.00062 -0.00219
O13 -0.00070 -0.00980 0.00360
O14 0.00396 0.00533 -0.00895
O15 -0.00453 -0.00048 -0.00477
O16 -0.00002 -0.00122 0.00067
O17 0.00731 0.00558 0.00779
O18 -0.00431 0.00207 0.01866
O19 -0.00462 0.00453 0.00891
O20 -0.00660 0.00594 -0.01094
O21 0.00367 0.00226 0.00589
O22 -0.00149 0.00042 -0.00314
O23 0.00028 0.00001 -0.00178
O24 0.00235 -0.00437 -0.00341
O25 -0.00087 0.00735 0.00459
O26 0.00050 -0.00067 -0.00742
O27 -0.00541 0.00072 -0.00476
O28 -0.00023 0.00431 -0.00417
O29 -0.00172 0.00214 0.00660
O30 0.00174 -0.00019 0.00484
O31 -0.00720 -0.01845 0.00893
O32 -0.00156 -0.00120 -0.00304
O33 -0.00206 -0.00788 0.02692
O34 0.00010 0.00067 -0.01281
O35 -0.00639 0.00258 -0.00187
O36 -0.01171 -0.00241 -0.00826
Cl1 0.01032 -0.00008 -0.00455
Cl2 0.00457 -0.00243 -0.00329
Cl3 -0.00185 0.00125 0.00029
V1 0.00481 -0.00483 0.01348
V2 -0.02364 0.04795 0.02194
V3 0.01032 -0.03812 0.03424
V4 0.00683 0.00819 -0.00189
V5 0.00291 0.00054 0.00414
V6 -0.02697 -0.03969 0.02491
V7 0.00236 -0.00079 -0.02420
V8 0.01019 -0.00191 0.00519
V9 -0.00484 0.00286 0.00439
Sn1 -0.00586 -0.00032 -0.00244
Sn2 0.00244 -0.00340 -0.01082
Sn3 -0.00030 0.00251 0.00067
Sn4 0.16261 0.00438 -0.39531
Sn5 -0.00088 -0.00067 0.01633
Sn6 -0.00844 0.00095 -0.00712
Sn7 0.00365 0.00380 0.01111
Sn8 0.00153 -0.00008 0.00800
Sn9 0.00537 0.03766 0.04247
Sn10 0.01076 -0.00501 0.00138
Sn11 0.00706 0.00191 -0.00931
Sn12 0.00691 -0.00006 0.01845
Sn13 0.00308 -0.00163 -0.02765
Sn14 0.00198 0.00092 0.00900
Sn15 -0.00158 -0.00086 0.00680

Sn4 moved by 0.00537 0.00000 -0.01401
O1 0.05505 -0.00288 -0.12924
O2 -0.01073 -0.00334 0.01264
O3 -0.00103 -0.00029 0.00435
O4 0.00887 -0.00123 0.01795
O5 -0.00718 0.00486 -0.00291
O6 0.00438 0.00136 -0.02047
O7 0.07060 0.00213 -0.12352
O8 0.00331 0.00702 0.01004
O9 0.00447 -0.00428 -0.02250
O10 -0.00245 0.00011 0.00960
O11 0.00799 0.00327 -0.00352
O12 -0.00301 0.00064 0.00138
O13 0.00400 0.00990 -0.00938
O14 -0.00468 -0.00537 0.00566
O15 0.00202 0.00045 0.00450
O16 0.00147 0.00123 0.00551
O17 -0.00690 -0.00612 -0.00503
O18 0.00330 -0.00277 -0.01971
O19 0.00491 -0.00444 -0.01115
O20 0.00637 -0.00701 0.01245
O21 0.00074 -0.00089 -0.00718
O22 -0.00265 0.00042 0.00868
O23 0.00239 0.00053 -0.00460
O24 -0.00227 0.00377 0.00059
O25 -0.00133 -0.00585 -0.00571
O26 -0.00018 0.00009 0.00326
O27 0.00061 -0.00093 0.00392
O28 0.00151 -0.00418 0.00684
O29 0.00211 -0.00157 -0.00387
O30 -0.00208 0.00166 -0.00563
O31 0.00473 0.01830 -0.00805
O32 0.00138 0.00240 0.00467
O33 0.00258 0.00760 -0.02817
O34 -0.00244 -0.00065 0.00756
O35 0.00910 -0.00261 -0.00368
O36 0.01158 0.00308 0.00531
Cl1 0.00159 0.00008 -0.00023
Cl2 -0.00897 -0.00015 0.00480
Cl3 -0.00255 0.00133 0.00121
V1 -0.00035 0.00473 -0.01182
V2 0.02264 -0.04820 -0.02309
V3 -0.01582 0.03851 -0.02738
V4 -0.00508 -0.00820 0.00240
V5 0.00421 0.00278 -0.00793
V6 0.02335 0.04113 -0.02501
V7 -0.00598 0.00119 0.03099
V8 -0.00311 -0.00141 -0.00900
V9 0.00165 -0.00469 -0.00499
Sn1 0.00973 -0.00332 0.00417
Sn2 -0.00417 0.00123 0.01240
Sn3 0.00351 -0.00252 -0.01177
Sn4 -0.15766 -0.00450 0.39712
Sn5 0.00248 -0.00102 -0.01265
Sn6 0.00666 0.00124 0.00876
Sn7 0.00034 -0.00496 -0.01241
Sn8 -0.00068 0.00008 -0.00985
Sn9 -0.01205 -0.03690 -0.03268
Sn10 -0.00682 0.00861 0.00009
Sn11 -0.00617 -0.00193 0.00883
Sn12 -0.00293 0.00128 -0.01950
Sn13 -0.00495 0.00078 0.02862
Sn14 -0.00037 0.00078 -0.00529
Sn15 -0.00503 -0.00037 0.00367

Sn5 moved by 0.01256 -0.00819 0.00005
O1 0.00026 -0.00105 0.00285
O2 0.01602 -0.00756 -0.00543
O3 0.09820 -0.00574 0.02109
O4 0.00277 -0.00293 0.01258
O5 0.00203 -0.00224 0.00104
O6 0.00009 -0.00053 -0.00085
O7 -0.00250 0.00093 0.00104
O8 -0.00288 -0.00427 -0.00095
O9 0.00002 -0.00050 -0.00091
O10 -0.00694 -0.00792 0.00892
O11 -0.00089 -0.00214 0.00043
O12 0.00077 0.00478 -0.00968
O13 0.00207 0.00024 -0.00294
O14 -0.00019 0.00246 -0.00070
O15 0.00153 -0.00323 0.00079
O16 0.00199 -0.00059 0.00260
O17 0.00153 0.00122 0.00026
O18 -0.00071 -0.00046 -0.00181
O19 0.00002 0.00059 -0.00213
O20 -0.00973 0.00887 -0.00018
O21 -0.00011 0.00064 -0.00158
O22 -0.00711 0.00010 0.00079
O23 -0.00003 0.00057 -0.00244
O24 0.00406 -0.00554 -0.01044
O25 -0.00061 0.00162 0.00071
O26 0.00053 -0.00014 -0.00286
O27 0.00087 0.00418 0.00086
O28 -0.00003 0.00244 0.00286
O29 -0.00027 0.00051 -0.00130
O30 -0.00074 0.00090 -0.00205
O31 -0.00117 -0.00059 -0.00082
O32 -0.01045 0.00203 -0.00488
O33 -0.00191 0.00003 -0.00061
O34 -0.00845 0.00678 0.00470
O35 -0.00090 0.00211 0.00166
O36 -0.00061 0.00062 -0.00191
Cl1 0.00636 -0.00073 -0.00048
Cl2 -0.00104 -0.00182 0.00043
Cl3 -0.00351 0.00141 0.00147
V1 0.03514 -0.03553 0.01193
V2 0.00106 0.00301 -0.00245
V3 -0.00325 -0.00464 -0.00209
V4 -0.00231 0.00255 0.00212
V5 0.00810 -0.00521 -0.00382
V6 0.00148 -0.00220 -0.00672
V7 -0.00061 -0.00003 0.00533
V8 0.01413 -0.00119 -0.01444
V9 0.00277 -0.00132 0.00370
Sn1 -0.00849 -0.00006 0.01170
Sn2 0.00128 -0.00101 0.00034
Sn3 0.00199 0.00794 -0.00721
Sn4 0.00095 0.00031 -0.00033
Sn5 -0.15139 0.04894 -0.02554
Sn6 0.00075 0.00138 0.00207
Sn7 0.02167 0.02605 0.01006
Sn8 -0.00457 -0.02126 -0.00510
Sn9 -0.00919 0.00671 0.00262
Sn10 -0.00146 -0.00118 0.00550
Sn11 0.00339 -0.00051 -0.00165
Sn12 0.01350 0.00017 -0.00351
Sn13 0.00013 -0.00021 0.00200
Sn14 -0.00098 -0.01579 0.00143
Sn15 -0.00244 -0.00197 0.00395

Sn5 moved by -0.01256 0.00819 -0.00005
O1 -0.00247 -0.00053 -0.00405
O2 -0.01571 0.00805 0.00138
O3 -0.11177 0.00530 -0.02414
O4 -0.00161 0.00292 -0.01013
O5 -0.00198 0.00227 0.00116
O6 0.00026 0.00053 0.00064
O7 0.00012 -0.00071 -0.00025
O8 0.00146 0.00424 0.00004
O9 0.00452 -0.00086 -0.00033
O10 0.00287 0.00715 -0.00333
O11 0.00364 0.00162 -0.00683
O12 -0.00290 -0.00481 0.00899
O13 0.00121 -0.00023 -0.00284
O14 -0.00055 -0.00249 -0.00263
O15 -0.00406 0.00323 -0.00103
O16 -0.00053 0.00059 0.00355
O17 -0.00119 -0.00186 0.00247
O18 0.00034 -0.00102 0.00100
O19 0.00042 -0.00059 -0.00023
O20 0.00943 -0.00992 0.00192
O21 0.00463 0.00073 0.00034
O22 0.00290 0.00066 0.00475
O23 0.00275 -0.00004 -0.00398
O24 -0.00402 0.00492 0.00765
O25 -0.00161 -0.00006 -0.00188
O26 -0.00019 -0.00039 -0.00136
O27 -0.00579 -0.00444 -0.00171
O28 0.00122 -0.00241 -0.00030
O29 0.00060 0.00009 0.00407
O30 0.00037 0.00057 0.00124
O31 -0.00124 0.00033 0.00162
O32 0.01025 -0.00087 0.00650
O33 0.00252 -0.00003 -0.00082
O34 0.00610 -0.00677 -0.01005
O35 0.00349 -0.00211 -0.00715
O36 0.00068 0.00000 -0.00091
Cl1 0.00559 0.00073 -0.00436
Cl2 -0.00337 -0.00075 0.00103
Cl3 -0.00089 0.00120 0.00002
V1 -0.03109 0.03554 -0.01044
V2 -0.00215 -0.00309 0.00112
V3 -0.00208 0.00468 0.00952
V4 0.00418 -0.00254 -0.00140
V5 -0.00092 0.00854 0.00016
V6 -0.00485 0.00405 0.00603
V7 -0.00317 0.00003 0.00153
V8 -0.00716 -0.00222 0.01084
V9 -0.00603 -0.00046 -0.00424
Sn1 0.01266 -0.00364 -0.00998
Sn2 -0.00315 -0.00117 0.00123
Sn3 0.00120 -0.00788 -0.00373
Sn4 -0.00284 0.00012 0.00131
Sn5 0.16254 -0.04994 0.03157
Sn6 -0.00262 0.00081 -0.00050
Sn7 -0.01790 -0.02738 -0.01145
Sn8 0.00531 0.02078 0.00319
Sn9 0.00252 -0.00558 0.00793
Sn10 0.00550 0.00483 -0.00382
Sn11 -0.00267 0.00049 0.00112
Sn12 -0.00939 0.00111 0.00212
Sn13 -0.00200 -0.00022 -0.00104
Sn14 0.00278 0.01809 0.00233
Sn15 -0.00417 0.00080 0.00657

Sn5 moved by 0.01256 0.00819 0.00005
O1 -0.00002 -0.00047 0.00252
O2 0.01554 0.00737 -0.00485
O3 0.09628 0.01190 0.02075
O4 0.00255 0.00314 0.01225
O5 0.00183 -0.00122 0.00089
O6 -0.00008 -0.00059 -0.00107
O7 -0.00218 0.00151 0.00091
O8 -0.00726 -0.00435 0.00153
O9 0.00003 -0.00051 -0.00089
O10 -0.00873 -0.00811 0.00712
O11 -0.00120 -0.00208 -0.00020
O12 0.00279 0.00475 -0.00908
O13 0.00182 -0.00009 -0.00210
O14 -0.00066 -0.00054 -0.00214
O15 0.00105 -0.00450 0.00038
O16 0.00023 -0.00251 0.00432
O17 0.00166 0.00205 0.00046
O18 -0.00061 -0.00050 -0.00160
O19 -0.00006 0.00056 -0.00204
O20 -0.00540 0.00919 -0.00249
O21 0.00007 0.00054 -0.00145
O22 -0.00714 0.00229 0.00076
O23 -0.00036 0.00044 -0.00250
O24 0.00232 -0.00557 -0.01068
O25 -0.00051 0.00147 0.00008
O26 0.00120 -0.00250 -0.00178
O27 0.00111 0.00198 0.00129
O28 0.00201 0.00057 0.00110
O29 -0.00037 0.00007 -0.00086
O30 -0.00076 0.00091 -0.00191
O31 -0.00151 -0.00097 -0.00022
O32 -0.00922 0.00028 -0.00401
O33 -0.00148 0.00018 -0.00062
O34 -0.00677 0.00645 0.00561
O35 -0.00031 0.00185 0.00142
O36 -0.00067 -0.00009 -0.00168
Cl1 0.00441 -0.00002 -0.00246
Cl2 -0.00074 -0.00115 0.00221
Cl3 -0.00332 0.00126 0.00144
V1 0.02661 -0.03487 0.01181
V2 0.00212 0.00248 -0.01061
V3 -0.00544 -0.00546 0.00064
V4 -0.00151 0.00356 0.00342
V5 0.00338 -0.00558 -0.00388
V6 0.00076 -0.00269 0.00015
V7 -0.00047 -0.00001 0.00472
V8 0.01427 -0.00040 -0.01399
V9 0.00231 0.00043 0.00335
Sn1 -0.00798 -0.00270 0.01148
Sn2 0.00127 -0.00067 0.00096
Sn3 0.00842 0.00716 -0.00684
Sn4 0.00071 0.00041 -0.00024
Sn5 -0.15229 -0.05209 -0.02413
Sn6 0.00066 0.00071 0.00197
Sn7 0.03121 0.02722 0.01120
Sn8 -0.00010 0.01238 -0.00105
Sn9 -0.00522 0.00556 -0.00159
Sn10 -0.00247 -0.00017 0.00342
Sn11 0.00279 -0.00002 -0.00214
Sn12 0.01317 -0.00301 -0.00356
Sn13 0.00014 -0.00033 0.00191
Sn14 -0.00553 0.02475 -0.00122
Sn15 -0.00236 0.00035 0.00385

Sn5 moved by -0.01256 -0.00819 -0.00005
O1 -0.00219 -0.00109 -0.00368
O2 -0.01526 -0.00681 0.00086
O3 -0.10957 -0.01070 -0.02374
O4 -0.00137 -0.00326 -0.00976
O5 -0.00178 0.00127 0.00129
O6 0.00043 0.00059 0.00087
O7 -0.00024 -0.00121 -0.00008
O8 0.00573 0.00429 -0.00235
O9 0.00450 -0.00085 -0.00034
O10 0.00465 0.00728 -0.00159
O11 0.00391 0.00154 -0.00622
O12 -0.00494 -0.00478 0.00831
O13 0.00144 0.00009 -0.00368
O14 -0.00011 0.00055 -0.00119
O15 -0.00374 0.00455 -0.00067
O16 0.00120 0.00253 0.00182
O17 -0.00133 -0.00266 0.00227
O18 0.00024 -0.00096 0.00078
O19 0.00049 -0.00057 -0.00034
O20 0.00522 -0.01030 0.00413
O21 0.00445 0.00082 0.00021
O22 0.00293 -0.00139 0.00478
O23 0.00307 0.00010 -0.00392
O24 -0.00225 0.00491 0.00795
O25 -0.00171 0.00009 -0.00122
O26 -0.00084 0.00200 -0.00245
O27 -0.00591 -0.00219 -0.00210
O28 -0.00078 -0.00048 0.00150
O29 0.00069 0.00055 0.00364
O30 0.00040 0.00054 0.00111
O31 -0.00091 0.00072 0.00106
O32 0.00899 0.00082 0.00562
O33 0.00208 -0.00018 -0.00080
O34 0.00443 -0.00649 -0.01092
O35 0.00295 -0.00186 -0.00692
O36 0.00073 0.00073 -0.00114
Cl1 0.00753 0.00000 -0.00239
Cl2 -0.00369 -0.00144 -0.00074
Cl3 -0.00109 0.00131 0.00006
V1 -0.02234 0.03497 -0.01024
V2 -0.00318 -0.00257 0.00903
V3 0.00005 0.00550 0.00675
V4 0.00340 -0.00356 -0.00273
V5 0.00374 0.00884 0.00017
V6 -0.00408 0.00455 -0.00065
V7 -0.00331 0.00002 0.00214
V8 -0.00729 -0.00286 0.01038
V9 -0.00555 -0.00220 -0.00390
Sn1 0.01215 -0.00085 -0.00976
Sn2 -0.00313 -0.00151 0.00062
Sn3 -0.00513 -0.00715 -0.00405
Sn4 -0.00260 0.00002 0.00119
Sn5 0.16334 0.04939 0.03009
Sn6 -0.00251 0.00147 -0.00041
Sn7 -0.02775 -0.02851 -0.01269
Sn8 0.00115 -0.01286 -0.00076
Sn9 -0.00136 -0.00441 0.01215
Sn10 0.00646 0.00379 -0.00171
Sn11 -0.00207 0.00002 0.00160
Sn12 -0.00905 0.00401 0.00219
Sn13 -0.00203 -0.00010 -0.00099
Sn14 0.00695 -0.02252 0.00491
Sn15 -0.00425 -0.00153 0.00666

Sn5 moved by -0.00537 0.00000 0.01401
O1 -0.00201 -0.00091 -0.00956
O2 -0.00763 0.00221 0.04625
O3 -0.02332 -0.00025 0.00870
O4 0.01521 -0.00089 -0.01762
O5 -0.00177 0.00679 -0.00952
O6 -0.00055 0.00007 -0.00381
O7 0.00772 -0.00421 -0.00918
O8 0.00630 0.00269 0.00460
O9 0.00071 -0.00053 -0.00512
O10 -0.00069 0.00176 0.00900
O11 0.00511 0.00308 -0.00686
O12 -0.00896 0.00307 0.00377
O13 0.00248 0.00061 -0.00745
O14 -0.00139 -0.00405 0.00332
O15 0.00070 0.00048 0.00324
O16 0.00071 0.00319 0.00425
O17 -0.00096 -0.00678 -0.01041
O18 -0.00079 -0.00056 -0.00361
O19 0.00350 -0.00293 -0.00653
O20 0.00727 -0.00632 0.00628
O21 0.00008 -0.00031 -0.00361
O22 -0.00311 0.00067 0.00854
O23 0.00123 0.00073 -0.00468
O24 -0.00607 -0.00349 0.00020
O25 -0.00161 -0.00124 -0.00442
O26 -0.00177 0.00515 0.00481
O27 -0.00157 -0.00022 0.00243
O28 0.00084 -0.00260 0.00288
O29 0.00126 0.00072 -0.00266
O30 -0.00221 0.00066 -0.00382
O31 -0.00116 0.00066 -0.00214
O32 0.00254 0.00089 0.00365
O33 -0.00030 0.00022 -0.00550
O34 -0.00125 -0.00204 0.00654
O35 0.00457 -0.00321 -0.00618
O36 0.00132 0.00028 -0.00137
Cl1 0.00414 0.00042 0.00016
Cl2 -0.00307 -0.00133 0.00300
Cl3 -0.00096 0.00138 0.00039
V1 -0.00012 0.00926 -0.01653
V2 -0.01599 -0.01633 0.01561
V3 -0.00235 0.01173 0.01568
V4 0.00118 0.00373 0.00322
V5 0.00496 0.00329 -0.00589
V6 -0.01428 0.02169 0.01209
V7 -0.00252 0.00011 0.01270
V8 -0.01579 -0.00048 -0.00558
V9 -0.00313 -0.00085 0.00082
Sn1 0.02917 -0.00230 0.03104
Sn2 -0.00097 -0.00047 0.01077
Sn3 0.00465 -0.00332 -0.00958
Sn4 -0.00478 -0.00063 0.01408
Sn5 0.03639 0.00075 -0.09155
Sn6 0.00031 0.00095 0.00631
Sn7 -0.00065 -0.00807 -0.01424
Sn8 -0.00010 0.00052 -0.00876
Sn9 -0.00375 -0.01283 0.02046
Sn10 0.00403 -0.00358 0.00429
Sn11 -0.00030 -0.00059 0.00783
Sn12 -0.00760 0.00178 -0.00913
Sn13 0.00014 0.00051 0.00766
Sn14 0.00060 0.00155 -0.00787
Sn15 -0.00367 -0.00029 0.00866

Sn5 moved by 0.00537 0.00000 -0.01401
O1 -0.00023 -0.00065 0.00830
O2 0.00917 -0.00183 -0.05796
O3 0.01901 0.00052 -0.00969
O4 -0.01366 0.00080 0.01991
O5 0.00185 -0.00677 0.01175
O6 0.00088 -0.00009 0.00359
O7 -0.01026 0.00463 0.01010
O8 -0.00778 -0.00268 -0.00561
O9 0.00384 -0.00081 0.00389
O10 -0.00346 -0.00261 -0.00328
O11 -0.00230 -0.00353 0.00042
O12 0.00694 -0.00307 -0.00465
O13 0.00079 -0.00060 0.00166
O14 0.00065 0.00408 -0.00668
O15 -0.00324 -0.00052 -0.00352
O16 0.00076 -0.00313 0.00193
O17 0.00132 0.00621 0.01321
O18 0.00042 -0.00088 0.00279
O19 -0.00311 0.00297 0.00419
O20 -0.00755 0.00528 -0.00474
O21 0.00447 0.00169 0.00237
O22 -0.00101 0.00017 -0.00292
O23 0.00150 -0.00019 -0.00173
O24 0.00626 0.00283 -0.00313
O25 -0.00063 0.00277 0.00327
O26 0.00216 -0.00577 -0.00909
O27 -0.00322 0.00001 -0.00326
O28 0.00043 0.00264 -0.00023
O29 -0.00096 -0.00012 0.00545
O30 0.00186 0.00081 0.00301
O31 -0.00123 -0.00081 0.00293
O32 -0.00285 0.00027 -0.00208
O33 0.00090 -0.00026 0.00407
O34 -0.00117 0.00204 -0.01171
O35 -0.00184 0.00313 0.00064
O36 -0.00125 0.00034 -0.00148
Cl1 0.00776 -0.00041 -0.00490
Cl2 -0.00139 -0.00127 -0.00144
Cl3 -0.00345 0.00121 0.00111
V1 0.00473 -0.00956 0.01825
V2 0.01522 0.01629 -0.01726
V3 -0.00302 -0.01145 -0.00810
V4 0.00066 -0.00373 -0.00249
V5 0.00214 0.00009 0.00204
V6 0.01116 -0.02014 -0.01286
V7 -0.00125 -0.00014 -0.00585
V8 0.02247 -0.00283 0.00166
V9 -0.00003 -0.00095 -0.00137
Sn1 -0.02547 -0.00134 -0.02969
Sn2 -0.00093 -0.00171 -0.00920
Sn3 -0.00143 0.00325 -0.00155
Sn4 0.00293 0.00108 -0.01315
Sn5 -0.03676 -0.00228 0.10377
Sn6 -0.00218 0.00123 -0.00476
Sn7 0.00478 0.00713 0.01303
Sn8 0.00095 -0.00035 0.00693
Sn9 -0.00285 0.01369 -0.00967
Sn10 -0.00009 0.00726 -0.00259
Sn11 0.00098 0.00059 -0.00834
Sn12 0.01165 -0.00062 0.00794
Sn13 -0.00205 -0.00093 -0.00668
Sn14 0.00098 -0.00006 0.01161
Sn15 -0.00297 -0.00090 0.00186

Sn7 moved by 0.01256 -0.00819 0.00005
O1 -0.00073 -0.00081 0.00072
O2 -0.00404 -0.00317 -0.00349
O3 0.02220 -0.01009 0.00315
O4 0.00317 -0.00073 0.00174
O5 0.00001 -0.00205 -0.00069
O6 0.00322 0.00197 0.00401
O7 -0.00063 -0.00136 -0.00076
O8 0.02824 -0.00899 0.00565
O9 0.00094 -0.00022 -0.00056
O10 0.01982 -0.01547 -0.01822
O11 0.00268 -0.00011 0.00315
O12 0.00610 -0.00046 -0.00625
O13 0.00173 0.00004 -0.00415
O14 -0.01394 0.00595 0.00077
O15 0.05228 -0.06532 0.02098
O16 0.00121 -0.00079 -0.00202
O17 -0.00635 -0.00158 0.00522
O18 0.00060 0.00113 0.00043
O19 0.00177 0.00365 -0.00731
O20 -0.00144 0.00376 -0.00018
O21 0.00143 0.00121 -0.00200
O22 0.00345 0.00450 -0.00356
O23 0.00140 0.00107 -0.00320
O24 0.03871 -0.01236 -0.05155
O25 -0.00086 0.00080 0.00067
O26 -0.00688 -0.00234 -0.00246
O27 0.00035 0.01364 -0.00092
O28 0.00045 0.00089 0.00265
O29 -0.00626 0.00112 -0.00258
O30 0.00417 -0.00344 0.00390
O31 0.00057 -0.00635 -0.00925
O32 0.07051 -0.06382 0.02166
O33 0.00015 -0.00101 -0.00123
O34 0.00071 0.00591 0.00722
O35 0.00119 0.00159 0.00050
O36 0.00126 0.01320 0.00452
Cl1 0.00463 -0.00051 -0.00119
Cl2 -0.00279 -0.00135 0.00014
Cl3 -0.00379 0.00136 0.00115
V1 -0.03973 -0.05426 -0.01484
V2 0.00442 0.01083 0.00238
V3 -0.00278 -0.00024 0.00252
V4 0.01471 -0.01602 -0.01747
V5 0.00423 -0.00468 -0.00387
V6 0.00514 -0.00031 0.00227
V7 -0.00607 0.00070 0.00811
V8 -0.00097 -0.00650 -0.01349
V9 0.03132 -0.00899 0.03044
Sn1 0.00613 0.01921 -0.00694
Sn2 0.00138 -0.00105 -0.00317
Sn3 -0.00830 0.00980 0.00033
Sn4 -0.00281 -0.00115 -0.00124
Sn5 0.00760 0.00605 0.00645
Sn6 0.00009 0.00086 0.00246
Sn7 -0.25901 0.24496 0.02806
Sn8 0.04635 -0.00775 0.00733
Sn9 -0.00495 0.00278 0.00587
Sn10 0.00789 -0.00403 0.00192
Sn11 0.00199 0.00008 -0.00125
Sn12 -0.03224 -0.05057 -0.00742
Sn13 -0.00834 0.00065 0.00170
Sn14 0.01073 0.00261 -0.00225
Sn15 -0.00205 -0.00242 0.00548

Sn7 moved by -0.01256 0.00819 -0.00005
O1 -0.00147 -0.00076 -0.00182
O2 0.00440 0.00367 -0.00073
O3 -0.02768 0.00964 -0.00430
O4 -0.00187 0.00065 0.00090
O5 0.00004 0.00207 0.00288
O6 -0.00288 -0.00200 -0.00424
O7 -0.00179 0.00159 0.00154
O8 -0.02893 0.00966 -0.00637
O9 0.00353 -0.00114 -0.00069
O10 -0.02360 0.01450 0.02369
O11 0.00004 -0.00042 -0.00944
O12 -0.00822 0.00049 0.00536
O13 0.00154 -0.00004 -0.00161
O14 0.01312 -0.00597 -0.00407
O15 -0.04897 0.05729 -0.01830
O16 0.00028 0.00078 0.00814
O17 0.00675 0.00098 -0.00256
O18 -0.00096 -0.00259 -0.00125
O19 -0.00135 -0.00368 0.00495
O20 0.00121 -0.00488 0.00179
O21 0.00303 0.00014 0.00075
O22 -0.00754 -0.00367 0.00913
O23 0.00130 -0.00054 -0.00315
O24 -0.03795 0.01199 0.04650
O25 -0.00135 0.00077 -0.00178
O26 0.00731 0.00186 -0.00170
O27 -0.00505 -0.01385 0.00013
O28 0.00081 -0.00080 -0.00006
O29 0.00661 -0.00052 0.00532
O30 -0.00457 0.00491 -0.00475
O31 -0.00304 0.00618 0.01014
O32 -0.07650 0.07398 -0.02329
O33 0.00037 0.00102 -0.00019
O34 -0.00318 -0.00590 -0.01250
O35 0.00140 -0.00157 -0.00589
O36 -0.00116 -0.01251 -0.00730
Cl1 0.00728 0.00050 -0.00359
Cl2 -0.00163 -0.00124 0.00136
Cl3 -0.00065 0.00124 0.00037
V1 0.04445 0.05453 0.01652
V2 -0.00520 -0.01093 -0.00366
V3 -0.00257 0.00021 0.00480
V4 -0.01287 0.01615 0.01798
V5 0.00285 0.00801 0.00008
V6 -0.00831 0.00215 -0.00281
V7 0.00233 -0.00070 -0.00125
V8 0.00814 0.00300 0.00962
V9 -0.03471 0.00743 -0.03122
Sn1 -0.00222 -0.02287 0.00875
Sn2 -0.00318 -0.00114 0.00474
Sn3 0.01141 -0.00967 -0.01147
Sn4 0.00094 0.00159 0.00221
Sn5 -0.00612 -0.00767 -0.00273
Sn6 -0.00190 0.00133 -0.00092
Sn7 0.26180 -0.24723 -0.02643
Sn8 -0.04510 0.00752 -0.00900
Sn9 -0.00171 -0.00156 0.00460
Sn10 -0.00398 0.00760 -0.00020
Sn11 -0.00122 -0.00008 0.00065
Sn12 0.03572 0.05128 0.00612
Sn13 0.00652 -0.00109 -0.00076
Sn14 -0.00924 -0.00095 0.00602
Sn15 -0.00457 0.00123 0.00500

Sn7 moved by 0.01256 0.00819 0.00005
O1 -0.00102 -0.00080 -0.00077
O2 -0.01281 -0.00583 0.00090
O3 0.06769 0.07672 0.02781
O4 0.00060 -0.00009 -0.00459
O5 -0.00764 -0.00167 -0.00216
O6 0.00343 0.00348 0.00252
O7 -0.00172 -0.00731 -0.00530
O8 0.06559 0.06760 0.01303
O9 0.00135 -0.00147 -0.00084
O10 0.02046 0.01640 -0.01325
O11 0.00234 0.00048 0.00225
O12 -0.00293 -0.00985 0.00637
O13 0.00200 0.00003 -0.00215
O14 -0.00411 0.00230 -0.00267
O15 0.02862 0.00900 0.00477
O16 0.00282 0.00016 0.00352
O17 -0.00561 -0.00320 0.00439
O18 0.00023 -0.00133 0.00017
O19 0.00124 0.00082 -0.00271
O20 0.00275 -0.01509 0.00244
O21 0.00189 0.00188 -0.00166
O22 0.00094 -0.00698 0.01064
O23 0.00151 -0.00028 -0.00144
O24 0.03363 0.01571 -0.04551
O25 -0.00092 0.00047 0.00017
O26 -0.00826 0.00233 -0.00231
O27 -0.00444 -0.00247 -0.00217
O28 0.00005 -0.00070 0.00165
O29 0.00062 0.00148 -0.00153
O30 0.00309 -0.00135 0.00363
O31 -0.00016 0.00687 -0.00867
O32 0.02298 0.01534 0.00505
O33 -0.00003 -0.00065 -0.00213
O34 0.00575 -0.00485 -0.01197
O35 0.00019 0.00115 -0.00200
O36 0.00975 0.00350 -0.00741
Cl1 0.00451 -0.00010 -0.00187
Cl2 -0.00256 -0.00123 0.00016
Cl3 -0.00256 0.00147 0.00134
V1 -0.03900 0.05107 -0.00805
V2 0.03381 0.00826 0.03307
V3 -0.00228 0.00154 0.00403
V4 0.00634 -0.02198 -0.00570
V5 0.00409 0.00788 -0.00188
V6 0.00517 0.00415 0.00028
V7 -0.00425 0.00134 0.00325
V8 -0.00514 -0.01517 0.00593
V9 0.00389 -0.01345 0.00297
Sn1 0.01980 0.01468 -0.02403
Sn2 0.00130 -0.00111 -0.00278
Sn3 -0.00213 0.00618 -0.02104
Sn4 -0.00381 -0.00013 0.00350
Sn5 0.04345 0.00729 0.01129
Sn6 0.00027 0.00093 0.00189
Sn7 -0.27061 -0.26420 0.02403
Sn8 0.00603 -0.00608 0.00281
Sn9 -0.00498 -0.00135 0.00587
Sn10 0.00914 0.00590 0.00110
Sn11 0.00140 0.00004 0.00009
Sn12 -0.03354 0.05394 -0.00852
Sn13 -0.00798 -0.00112 0.00260
Sn14 0.01333 -0.00038 -0.00267
Sn15 -0.00358 -0.00018 0.00425

Sn7 moved by -0.01256 -0.00819 -0.00005
O1 -0.00119 -0.00074 -0.00031
O2 0.01305 0.00640 -0.00502
O3 -0.06618 -0.06757 -0.02532
O4 0.00069 -0.00003 0.00713
O5 0.00766 0.00170 0.00435
O6 -0.00312 -0.00358 -0.00277
O7 -0.00077 0.00756 0.00618
O8 -0.07339 -0.07658 -0.01689
O9 0.00313 0.00011 -0.00041
O10 -0.02423 -0.01700 0.01873
O11 0.00037 -0.00101 -0.00853
O12 0.00087 0.00972 -0.00718
O13 0.00128 -0.00004 -0.00360
O14 0.00338 -0.00228 -0.00065
O15 -0.03182 -0.00840 -0.00531
O16 -0.00133 -0.00017 0.00268
O17 0.00612 0.00280 -0.00179
O18 -0.00059 -0.00015 -0.00099
O19 -0.00082 -0.00082 0.00030
O20 -0.00294 0.01386 -0.00081
O21 0.00257 -0.00054 0.00042
O22 -0.00513 0.00782 -0.00507
O23 0.00116 0.00082 -0.00491
O24 -0.03286 -0.01713 0.04070
O25 -0.00130 0.00108 -0.00124
O26 0.00866 -0.00290 -0.00180
O27 -0.00025 0.00222 0.00137
O28 0.00122 0.00081 0.00096
O29 -0.00039 -0.00074 0.00430
O30 -0.00347 0.00281 -0.00445
O31 -0.00234 -0.00725 0.00960
O32 -0.02252 -0.01494 -0.00319
O33 0.00053 0.00067 0.00069
O34 -0.00805 0.00483 0.00664
O35 0.00243 -0.00114 -0.00347
O36 -0.00985 -0.00318 0.00463
Cl1 0.00739 0.00009 -0.00292
Cl2 -0.00185 -0.00135 0.00133
Cl3 -0.00187 0.00112 0.00018
V1 0.04300 -0.05071 0.00979
V2 -0.03476 -0.00847 -0.03472
V3 -0.00310 -0.00155 0.00329
V4 -0.00457 0.02240 0.00653
V5 0.00303 -0.00455 -0.00191
V6 -0.00836 -0.00239 -0.00089
V7 0.00050 -0.00131 0.00362
V8 0.01214 0.01165 -0.00975
V9 -0.00693 0.01178 -0.00336
Sn1 -0.01568 -0.01827 0.02525
Sn2 -0.00311 -0.00107 0.00439
Sn3 0.00544 -0.00604 0.00995
Sn4 0.00192 0.00057 -0.00254
Sn5 -0.04139 -0.00873 -0.00735
Sn6 -0.00206 0.00127 -0.00040
Sn7 0.27345 0.26371 -0.02346
Sn8 -0.00527 0.00595 -0.00466
Sn9 -0.00169 0.00251 0.00460
Sn10 -0.00531 -0.00217 0.00067
Sn11 -0.00063 -0.00005 -0.00067
Sn12 0.03793 -0.05321 0.00719
Sn13 0.00615 0.00067 -0.00174
Sn14 -0.01185 0.00214 0.00642
Sn15 -0.00303 -0.00098 0.00620

Sn7 moved by -0.00537 0.00000 0.01401
O1 -0.00155 -0.00115 -0.00748
O2 0.00791 0.00592 0.00543
O3 -0.00751 0.00352 0.01810
O4 -0.00767 -0.00335 0.00011
O5 0.00047 0.00083 -0.00133
O6 -0.00417 -0.00703 -0.01083
O7 0.00014 -0.00382 -0.00123
O8 -0.00524 -0.00175 0.02130
O9 0.00049 0.00044 -0.00654
O10 -0.04566 -0.00546 0.10985
O11 -0.00150 -0.00121 -0.02171
O12 -0.00420 0.00730 0.00710
O13 0.00184 0.00039 -0.01065
O14 0.00486 -0.00238 0.00513
O15 -0.00735 -0.00236 0.01950
O16 -0.00629 0.00448 -0.00004
O17 0.01534 0.00366 -0.01414
O18 -0.00108 -0.00174 -0.00394
O19 0.00150 0.00043 -0.00356
O20 0.00220 -0.00236 0.00714
O21 -0.00092 0.00086 -0.00510
O22 -0.00372 0.01100 0.00697
O23 0.00151 0.00176 -0.00707
O24 -0.05478 -0.00520 0.10832
O25 -0.00107 0.00043 -0.00674
O26 -0.00069 0.00092 0.00353
O27 -0.00049 -0.00068 0.00609
O28 0.00049 0.00041 0.00142
O29 0.00035 0.00087 -0.00269
O30 -0.00625 0.00789 -0.01209
O31 -0.01226 -0.00272 -0.00494
O32 -0.00127 -0.00023 0.02307
O33 -0.00239 -0.00031 -0.00638
O34 -0.00458 -0.00655 0.01119
O35 0.00337 -0.00472 -0.00952
O36 -0.00633 -0.01453 0.00668
Cl1 0.01280 0.00148 -0.00647
Cl2 -0.00222 -0.00126 0.00067
Cl3 0.00279 0.00085 -0.00156
V1 0.00881 0.00173 -0.02901
V2 0.00633 0.01054 -0.00248
V3 -0.00387 0.00312 0.01076
V4 -0.02131 0.04089 0.01929
V5 0.00435 -0.00010 -0.00052
V6 -0.00794 0.00213 -0.00491
V7 0.00124 -0.00476 0.01378
V8 0.01060 0.04042 0.02788
V9 0.00566 -0.00740 0.00038
Sn1 -0.02520 -0.04003 0.02444
Sn2 -0.00391 -0.00082 0.01817
Sn3 0.00521 -0.03709 0.03135
Sn4 0.00112 0.00392 0.01239
Sn5 0.00293 -0.00301 -0.00989
Sn6 0.00018 0.00095 0.00787
Sn7 0.14297 0.00049 -0.35116
Sn8 0.00135 0.00227 -0.01256
Sn9 0.00429 -0.00011 0.01444
Sn10 -0.00263 0.00407 0.00515
Sn11 0.00054 -0.00005 0.00713
Sn12 0.00887 0.00116 -0.02699
Sn13 0.00558 -0.00010 0.01993
Sn14 -0.00719 0.00080 -0.00610
Sn15 -0.00485 -0.00367 0.01308

Sn7 moved by 0.00537 0.00000 -0.01401
O1 -0.00067 -0.00038 0.00645
O2 -0.00769 -0.00542 -0.00957
O3 0.00218 -0.00413 -0.01927
O4 0.00900 0.00315 0.00256
O5 -0.00048 -0.00084 0.00348
O6 0.00447 0.00704 0.01065
O7 -0.00267 0.00408 0.00211
O8 0.00440 0.00245 -0.02208
O9 0.00402 -0.00181 0.00528
O10 0.03787 0.00457 -0.09139
O11 0.00420 0.00073 0.01531
O12 0.00211 -0.00740 -0.00801
O13 0.00143 -0.00040 0.00489
O14 -0.00569 0.00241 -0.00845
O15 0.00441 0.00311 -0.02003
O16 0.00772 -0.00444 0.00619
O17 -0.01494 -0.00422 0.01681
O18 0.00072 0.00029 0.00313
O19 -0.00109 -0.00043 0.00114
O20 -0.00241 0.00114 -0.00556
O21 0.00543 0.00049 0.00387
O22 -0.00045 -0.01006 -0.00136
O23 0.00117 -0.00122 0.00068
O24 0.06325 0.00392 -0.12386
O25 -0.00114 0.00111 0.00572
O26 0.00095 -0.00149 -0.00768
O27 -0.00426 0.00044 -0.00688
O28 0.00083 -0.00023 0.00124
O29 -0.00003 -0.00028 0.00542
O30 0.00589 -0.00650 0.01136
O31 0.00998 0.00247 0.00588
O32 0.00162 0.00074 -0.02119
O33 0.00288 0.00033 0.00497
O34 0.00220 0.00644 -0.01620
O35 -0.00060 0.00474 0.00402
O36 0.00642 0.01514 -0.00958
Cl1 -0.00086 -0.00148 0.00166
Cl2 -0.00219 -0.00132 0.00085
Cl3 -0.00717 0.00173 0.00306
V1 -0.00442 -0.00216 0.03055
V2 -0.00695 -0.01060 0.00132
V3 -0.00158 -0.00313 -0.00345
V4 0.02337 -0.04079 -0.01873
V5 0.00274 0.00338 -0.00330
V6 0.00481 -0.00033 0.00437
V7 -0.00505 0.00482 -0.00693
V8 -0.00354 -0.04342 -0.03136
V9 -0.00881 0.00566 -0.00071
Sn1 0.02969 0.03681 -0.02320
Sn2 0.00207 -0.00138 -0.01657
Sn3 -0.00201 0.03669 -0.04186
Sn4 -0.00305 -0.00351 -0.01150
Sn5 -0.00145 0.00129 0.01359
Sn6 -0.00202 0.00125 -0.00631
Sn7 -0.14437 -0.00119 0.34928
Sn8 -0.00065 -0.00225 0.01070
Sn9 -0.01086 0.00133 -0.00395
Sn10 0.00659 -0.00040 -0.00341
Sn11 0.00021 0.00006 -0.00769
Sn12 -0.00495 0.00045 0.02570
Sn13 -0.00753 -0.00037 -0.01923
Sn14 0.00876 0.00090 0.00975
Sn15 -0.00177 0.00243 -0.00261

Sn8 moved by 0.01256 -0.00819 0.00005
O1 -0.00090 -0.00054 0.00024
O2 -0.00015 0.00069 -0.00240
O3 -0.00094 0.00548 -0.00010
O4 0.00004 0.00218 0.00225
O5 -0.00052 0.00051 -0.00043
O6 0.00046 -0.00018 -0.00085
O7 -0.00173 -0.00135 -0.00016
O8 -0.01337 0.00118 -0.00674
O9 0.00029 -0.00066 -0.00087
O10 -0.00826 0.00738 0.00874
O11 -0.00089 0.00146 -0.00023
O12 -0.00210 0.00009 -0.00015
O13 0.00275 -0.00025 0.00133
O14 0.01476 -0.00866 -0.00090
O15 0.09253 -0.00868 0.01646
O16 0.00338 -0.00316 0.01281
O17 0.00250 -0.00127 0.00021
O18 -0.00079 -0.00151 -0.00167
O19 -0.00084 -0.00014 0.00004
O20 -0.00282 -0.00571 0.00063
O21 0.00045 0.00056 -0.00079
O22 -0.00682 -0.00690 0.01054
O23 -0.00092 -0.00178 0.00037
O24 0.00090 0.00461 -0.01115
O25 -0.00056 0.00097 -0.00026
O26 0.00072 0.00188 -0.00186
O27 -0.00043 -0.00474 0.00046
O28 0.00227 -0.00064 0.00067
O29 0.00173 0.00146 0.00054
O30 -0.00093 0.00147 -0.00176
O31 -0.00218 0.00153 0.00028
O32 -0.00772 0.00561 0.00278
O33 -0.00129 0.00013 -0.00117
O34 -0.00629 -0.00074 -0.00370
O35 -0.00055 -0.00027 -0.00111
O36 0.00230 -0.00619 -0.01011
Cl1 0.00463 0.00013 -0.00163
Cl2 -0.00062 -0.00163 0.00248
Cl3 -0.00110 0.00076 0.00003
V1 0.01629 0.00236 -0.00177
V2 0.00337 -0.00081 0.00358
V3 -0.00214 -0.00084 0.00232
V4 -0.00824 0.00176 0.00896
V5 0.00292 0.00895 -0.00326
V6 0.00012 0.00665 -0.00328
V7 0.00068 0.00000 0.00160
V8 0.00755 -0.00828 -0.00272
V9 0.00157 -0.00604 -0.01147
Sn1 -0.00017 -0.00529 0.00463
Sn2 0.00119 -0.00131 0.00083
Sn3 0.01301 -0.00074 -0.01809
Sn4 0.00018 0.00000 0.00197
Sn5 0.00083 -0.01410 0.00112
Sn6 0.00117 0.00102 -0.00003
Sn7 0.03187 -0.03207 0.01032
Sn8 -0.14232 0.04917 -0.02183
Sn9 -0.00497 -0.00460 -0.00143
Sn10 -0.00172 0.00419 0.00300
Sn11 0.00190 0.00048 -0.00040
Sn12 0.02311 0.03044 0.00964
Sn13 0.00029 0.00002 0.00192
Sn14 -0.00478 -0.01948 -0.00050
Sn15 -0.00871 0.00543 0.00208

Sn8 moved by -0.01256 0.00819 -0.00005
O1 -0.00132 -0.00104 -0.00140
O2 0.00048 -0.00021 -0.00181
O3 -0.00400 -0.00527 -0.00076
O4 0.00115 -0.00225 0.00032
O5 0.00058 -0.00051 0.00266
O6 -0.00012 0.00020 0.00063
O7 -0.00068 0.00165 0.00096
O8 0.01189 -0.00115 0.00578
O9 0.00423 -0.00071 -0.00036
O10 0.00416 -0.00819 -0.00320
O11 0.00362 -0.00199 -0.00618
O12 -0.00004 -0.00012 -0.00062
O13 0.00052 0.00024 -0.00713
O14 -0.01552 0.00860 -0.00233
O15 -0.10326 0.00797 -0.01832
O16 -0.00196 0.00320 -0.00677
O17 -0.00219 0.00070 0.00252
O18 0.00042 0.00004 0.00085
O19 0.00130 0.00013 -0.00242
O20 0.00267 0.00454 0.00104
O21 0.00408 0.00080 -0.00044
O22 0.00273 0.00775 -0.00495
O23 0.00366 0.00231 -0.00677
O24 -0.00085 -0.00527 0.00844
O25 -0.00165 0.00061 -0.00090
O26 -0.00036 -0.00242 -0.00239
O27 -0.00440 0.00447 -0.00128
O28 -0.00105 0.00070 0.00191
O29 -0.00139 -0.00089 0.00219
O30 0.00057 -0.00001 0.00095
O31 -0.00022 -0.00179 0.00053
O32 0.00739 -0.00442 -0.00102
O33 0.00189 -0.00013 -0.00025
O34 0.00381 0.00069 -0.00166
O35 0.00314 0.00026 -0.00435
O36 -0.00224 0.00686 0.00732
Cl1 0.00734 -0.00011 -0.00319
Cl2 -0.00381 -0.00096 -0.00101
Cl3 -0.00330 0.00183 0.00144
V1 -0.01168 -0.00218 0.00331
V2 -0.00435 0.00079 -0.00497
V3 -0.00320 0.00085 0.00506
V4 0.01027 -0.00185 -0.00819
V5 0.00419 -0.00556 -0.00045
V6 -0.00348 -0.00500 0.00281
V7 -0.00446 0.00001 0.00528
V8 -0.00038 0.00493 -0.00094
V9 -0.00499 0.00434 0.01075
Sn1 0.00422 0.00168 -0.00296
Sn2 -0.00305 -0.00088 0.00074
Sn3 -0.00992 0.00069 0.00719
Sn4 -0.00206 0.00044 -0.00101
Sn5 0.00092 0.01290 0.00266
Sn6 -0.00303 0.00117 0.00160
Sn7 -0.02838 0.03102 -0.01176
Sn8 0.15232 -0.04853 0.02163
Sn9 -0.00162 0.00582 0.01198
Sn10 0.00574 -0.00054 -0.00130
Sn11 -0.00118 -0.00047 -0.00016
Sn12 -0.01932 -0.02943 -0.01100
Sn13 -0.00217 -0.00047 -0.00098
Sn14 0.00625 0.02080 0.00423
Sn15 0.00205 -0.00665 0.00845

Sn8 moved by -0.00537 0.00000 0.01401
O1 -0.00076 -0.00161 -0.00429
O2 -0.00074 0.00334 0.00419
O3 -0.00031 -0.00092 0.00290
O4 0.00089 -0.00314 0.00198
O5 0.00006 0.00000 -0.00142
O6 -0.00438 0.00000 -0.00690
O7 0.00107 0.00519 -0.00415
O8 0.00376 0.00000 0.00365
O9 0.00050 0.00019 -0.00477
O10 -0.00046 -0.00283 0.00698
O11 0.00586 -0.00455 -0.00749
O12 -0.00110 0.00000 0.00055
O13 0.00140 0.00000 -0.01564
O14 -0.00278 0.00000 0.03496
O15 -0.02477 0.00000 0.00898
O16 0.01087 0.00000 -0.01461
O17 -0.00110 0.00515 -0.00998
O18 -0.00053 -0.00130 -0.00318
O19 0.00898 0.00000 -0.01238
O20 0.00853 0.00261 0.00586
O21 0.00050 -0.00019 -0.00477
O22 -0.00046 0.00283 0.00698
O23 0.00586 0.00455 -0.00749
O24 -0.00464 0.00182 0.00103
O25 -0.00076 0.00161 -0.00429
O26 -0.00074 -0.00334 0.00419
O27 -0.00031 0.00092 0.00290
O28 0.00089 0.00314 0.00198
O29 -0.00110 -0.00515 -0.00998
O30 -0.00053 0.00130 -0.00318
O31 0.00107 -0.00519 -0.00415
O32 0.00853 -0.00261 0.00586
O33 -0.00199 0.00000 -0.00470
O34 -0.00271 0.00000 0.00679
O35 0.00106 0.00000 -0.00405
O36 -0.00464 -0.00182 0.00103
Cl1 0.00643 0.00000 -0.00240
Cl2 -0.00308 -0.00133 0.00249
Cl3 -0.00308 0.00133 0.00249
V1 -0.00679 0.00000 -0.01059
V2 -0.00029 0.00000 -0.00176
V3 -0.00270 0.00000 0.00716
V4 0.02552 0.00000 0.02673
V5 0.00527 -0.00196 -0.00558
V6 -0.01989 -0.02570 0.01900
V7 -0.00667 0.00000 0.01946
V8 0.00527 0.00196 -0.00558
V9 -0.01989 0.02570 0.01900
Sn1 0.00284 -0.00737 0.00374
Sn2 -0.00118 -0.00127 0.01045
Sn3 -0.01612 0.00000 -0.00665
Sn4 -0.00054 0.00158 0.00914
Sn5 -0.00038 0.00106 -0.00623
Sn6 -0.00118 0.00127 0.01045
Sn7 -0.00221 0.00863 -0.01425
Sn8 0.03872 0.00000 -0.08859
Sn9 -0.00354 0.01426 0.02061
Sn10 0.00284 0.00737 0.00374
Sn11 0.00224 0.00000 0.00455
Sn12 -0.00221 -0.00863 -0.01425
Sn13 -0.00054 -0.00158 0.00914
Sn14 -0.00038 -0.00106 -0.00623
Sn15 -0.00354 -0.01426 0.02061

Sn8 moved by 0.00537 0.00000 -0.01401
O1 -0.00145 0.00003 0.00312
O2 0.00110 -0.00287 -0.00846
O3 -0.00450 0.00119 -0.00372
O4 0.00035 0.00303 0.00062
O5 0.00001 0.00000 0.00365
O6 0.00475 0.00000 0.00670
O7 -0.00350 -0.00496 0.00496
O8 -0.00538 0.00000 -0.00468
O9 0.00406 -0.00157 0.00354
O10 -0.00369 0.00202 -0.00126
O11 -0.00303 0.00393 0.00104
O12 -0.00102 0.00000 -0.00138
O13 0.00184 0.00000 0.00971
O14 0.00300 0.00000 -0.04515
O15 0.02243 0.00000 -0.00953
O16 -0.00921 0.00000 0.02048
O17 0.00145 -0.00576 0.01280
O18 0.00015 -0.00018 0.00234
O19 -0.00859 0.00000 0.01008
O20 -0.00882 -0.00379 -0.00429
O21 0.00406 0.00157 0.00354
O22 -0.00369 -0.00202 -0.00126
O23 -0.00303 -0.00393 0.00104
O24 0.00479 -0.00245 -0.00395
O25 -0.00145 -0.00003 0.00312
O26 0.00110 0.00287 -0.00846
O27 -0.00450 -0.00119 -0.00372
O28 0.00035 -0.00303 0.00062
O29 0.00145 0.00576 0.01280
O30 0.00015 0.00018 0.00234
O31 -0.00350 0.00496 0.00496
O32 -0.00882 0.00379 -0.00429
O33 0.00261 0.00000 0.00329
O34 0.00032 0.00000 -0.01210
O35 0.00155 0.00000 -0.00141
O36 0.00479 0.00245 -0.00395
Cl1 0.00553 0.00000 -0.00241
Cl2 -0.00138 -0.00125 -0.00093
Cl3 -0.00138 0.00125 -0.00093
V1 0.01131 0.00000 0.01233
V2 -0.00065 0.00000 0.00041
V3 -0.00265 0.00000 0.00023
V4 -0.02385 0.00000 -0.02625
V5 0.00183 0.00527 0.00174
V6 0.01685 0.02774 -0.01988
V7 0.00290 0.00000 -0.01258
V8 0.00183 -0.00527 0.00174
V9 0.01685 -0.02774 -0.01988
Sn1 0.00112 0.00377 -0.00202
Sn2 -0.00071 -0.00093 -0.00888
Sn3 0.01893 0.00000 -0.00449
Sn4 -0.00133 -0.00115 -0.00818
Sn5 0.00197 -0.00295 0.00996
Sn6 -0.00071 0.00093 -0.00888
Sn7 0.00634 -0.01006 0.01305
Sn8 -0.03938 0.00000 0.09464
Sn9 -0.00307 -0.01274 -0.00983
Sn10 0.00112 -0.00377 -0.00202
Sn11 -0.00154 0.00000 -0.00508
Sn12 0.00634 0.01006 0.01305
Sn13 -0.00133 0.00115 -0.00818
Sn14 0.00197 0.00295 0.00996
Sn15 -0.00307 0.01274 -0.00983

Sn9 moved by 0.01256 -0.00819 0.00005
O1 0.00176 -0.03259 -0.01441
O2 0.00009 -0.00005 -0.00311
O3 -0.00135 0.00158 -0.00423
O4 0.02090 -0.04833 0.03815
O5 -0.00017 0.00064 0.00001
O6 0.00049 0.00193 0.00159
O7 -0.00151 0.00052 0.00197
O8 -0.00040 -0.00133 -0.00113
O9 0.00539 -0.01087 0.01293
O10 -0.00422 -0.00496 -0.01061
O11 0.06230 -0.01767 -0.00390
O12 -0.00093 0.00057 -0.00171
O13 0.03403 -0.06695 0.03695
O14 -0.00017 -0.00027 0.00018
O15 0.00073 -0.00212 0.00152
O16 0.02256 -0.03026 -0.00609
O17 -0.00027 -0.00045 0.00508
O18 0.00122 -0.00557 -0.00215
O19 0.00503 -0.00157 -0.00538
O20 -0.00040 -0.00004 0.00093
O21 0.00702 0.00479 -0.00426
O22 -0.00376 -0.00262 0.00809
O23 0.00495 -0.00418 -0.00442
O24 -0.00012 -0.00032 -0.00171
O25 0.00004 0.01140 -0.00052
O26 0.00026 0.00020 -0.00277
O27 -0.00322 0.00084 -0.00034
O28 -0.00368 0.00724 -0.00143
O29 0.00081 -0.00032 -0.00015
O30 -0.00144 0.00259 -0.00302
O31 -0.00124 0.00143 -0.00017
O32 -0.00117 0.00176 -0.00063
O33 -0.00325 0.00368 0.00101
O34 -0.00524 0.00638 -0.00362
O35 -0.00861 0.01405 -0.00173
O36 0.00034 0.00013 -0.00179
Cl1 0.00167 -0.00324 -0.00293
Cl2 0.01703 -0.00001 -0.00784
Cl3 -0.01103 0.00311 0.00367
V1 0.00361 -0.00294 0.00225
V2 0.00001 -0.00140 -0.00014
V3 -0.00675 -0.04626 -0.00608
V4 -0.00009 0.00120 -0.00082
V5 0.03183 -0.00695 -0.00363
V6 -0.00223 0.00301 -0.00150
V7 -0.02132 0.00982 0.03012
V8 0.04761 -0.03144 0.02634
V9 -0.00098 -0.00221 0.00130
Sn1 0.00350 -0.00297 0.00245
Sn2 0.01752 -0.00157 -0.02041
Sn3 0.00009 0.04196 0.01753
Sn4 -0.00513 -0.00260 -0.01508
Sn5 -0.00679 0.00272 0.00638
Sn6 -0.00292 0.00569 0.00394
Sn7 0.00025 0.00144 0.00596
Sn8 0.00055 -0.00242 -0.00891
Sn9 -0.19855 0.26759 -0.06374
Sn10 0.00249 0.00136 0.00237
Sn11 0.01262 -0.00577 0.00228
Sn12 0.00202 0.00064 -0.00378
Sn13 -0.00035 -0.00582 0.00211
Sn14 0.00153 -0.00037 0.00202
Sn15 -0.01300 -0.05182 -0.00295

Sn9 moved by -0.01256 0.00819 -0.00005
O1 -0.00371 0.03042 0.01293
O2 0.00027 0.00057 -0.00110
O3 -0.00342 -0.00135 0.00342
O4 -0.01995 0.05131 -0.03822
O5 0.00026 -0.00064 0.00217
O6 -0.00012 -0.00189 -0.00177
O7 -0.00092 -0.00026 -0.00117
O8 -0.00107 0.00134 0.00018
O9 -0.00109 0.00956 -0.01424
O10 0.00008 0.00418 0.01628
O11 -0.06682 0.01680 -0.00290
O12 -0.00117 -0.00057 0.00090
O13 -0.03061 0.06341 -0.03948
O14 -0.00059 0.00028 -0.00348
O15 -0.00322 0.00213 -0.00180
O16 -0.02139 0.03026 0.01221
O17 0.00060 -0.00015 -0.00239
O18 -0.00156 0.00408 0.00136
O19 -0.00465 0.00157 0.00308
O20 0.00019 -0.00109 0.00070
O21 -0.00259 -0.00347 0.00302
O22 -0.00044 0.00341 -0.00247
O23 -0.00232 0.00467 -0.00190
O24 0.00021 -0.00032 -0.00114
O25 -0.00224 -0.00985 -0.00063
O26 0.00010 -0.00071 -0.00144
O27 -0.00155 -0.00109 -0.00047
O28 0.00494 -0.00719 0.00402
O29 -0.00047 0.00091 0.00287
O30 0.00110 -0.00115 0.00223
O31 -0.00119 -0.00170 0.00097
O32 0.00097 -0.00063 0.00227
O33 0.00372 -0.00365 -0.00246
O34 0.00281 -0.00641 -0.00164
O35 0.01117 -0.01416 -0.00364
O36 -0.00025 0.00051 -0.00106
Cl1 0.01028 0.00320 -0.00188
Cl2 -0.01869 -0.00236 0.00828
Cl3 0.00664 -0.00049 -0.00216
V1 0.00083 0.00294 -0.00065
V2 -0.00096 0.00140 -0.00123
V3 0.00167 0.04652 0.01346
V4 0.00189 -0.00121 0.00155
V5 -0.02466 0.01032 -0.00022
V6 -0.00096 -0.00125 0.00097
V7 0.01767 -0.00980 -0.02346
V8 -0.04106 0.02854 -0.03076
V9 -0.00222 0.00045 -0.00184
Sn1 0.00043 -0.00066 -0.00071
Sn2 -0.01945 -0.00066 0.02211
Sn3 0.00324 -0.04217 -0.02867
Sn4 0.00341 0.00296 0.01590
Sn5 0.00833 -0.00443 -0.00264
Sn6 0.00111 -0.00348 -0.00236
Sn7 0.00372 -0.00261 -0.00726
Sn8 0.00024 0.00241 0.00707
Sn9 0.19734 -0.26512 0.07622
Sn10 0.00144 0.00228 -0.00063
Sn11 -0.01184 0.00577 -0.00275
Sn12 0.00194 0.00052 0.00250
Sn13 -0.00148 0.00541 -0.00114
Sn14 0.00002 0.00208 0.00168
Sn15 0.00600 0.05031 0.01344

Sn9 moved by 0.01256 0.00819 0.00005
O1 0.04002 0.08351 0.06147
O2 -0.00016 0.00061 -0.00001
O3 -0.00091 0.00193 0.00107
O4 0.02019 0.03451 -0.00996
O5 0.00010 0.00074 -0.00017
O6 -0.00299 -0.00465 -0.00495
O7 -0.00070 0.00239 0.00079
O8 -0.00164 -0.00100 -0.00152
O9 0.00649 0.00825 0.01222
O10 -0.00557 0.00216 -0.00790
O11 0.05862 0.01495 -0.00282
O12 -0.00107 0.00048 -0.00020
O13 0.00808 0.03264 -0.01125
O14 -0.00106 0.00005 -0.00277
O15 -0.00045 -0.00097 -0.00370
O16 0.02162 0.02675 0.02599
O17 -0.00070 -0.00034 0.00514
O18 0.00139 0.00515 -0.00358
O19 -0.00147 -0.00066 0.00296
O20 0.00046 -0.00109 0.00158
O21 -0.00053 -0.00224 -0.00034
O22 -0.00744 -0.00634 0.00392
O23 -0.00780 -0.01466 -0.00275
O24 -0.00014 -0.00022 -0.00171
O25 -0.00221 -0.00668 -0.00142
O26 -0.00008 -0.00069 -0.00246
O27 -0.00333 -0.00077 -0.00028
O28 -0.00350 -0.00892 0.00284
O29 -0.00025 -0.00045 0.00037
O30 0.00048 -0.00185 0.00137
O31 -0.00080 -0.00132 -0.00074
O32 0.00052 0.00204 0.00044
O33 0.00666 -0.00618 -0.00389
O34 -0.00412 0.00337 0.00189
O35 0.00245 0.00541 -0.00224
O36 0.00026 -0.00001 -0.00249
Cl1 -0.00561 -0.00188 -0.00053
Cl2 0.01668 -0.00182 -0.00754
Cl3 0.00118 0.00231 -0.00016
V1 0.00259 -0.00014 -0.00360
V2 0.00024 -0.00017 0.00056
V3 -0.01334 0.03863 -0.00486
V4 0.00335 0.00060 0.00262
V5 0.03044 0.00734 -0.00517
V6 -0.00204 -0.00099 -0.00211
V7 -0.00406 0.00438 -0.01526
V8 -0.00216 -0.03407 0.01055
V9 -0.00084 0.00081 0.00002
Sn1 0.00133 -0.00346 -0.00052
Sn2 0.01812 -0.00124 -0.02099
Sn3 0.05513 0.03877 0.02920
Sn4 -0.01533 -0.00656 0.02467
Sn5 0.00050 0.00156 -0.00633
Sn6 0.00847 0.00571 0.00188
Sn7 0.00041 -0.00265 0.00519
Sn8 -0.00684 -0.00325 0.00406
Sn9 -0.20092 -0.27040 -0.07521
Sn10 0.00296 0.00225 0.00260
Sn11 -0.00066 -0.00632 0.00461
Sn12 0.00294 0.00288 0.00015
Sn13 -0.00017 0.00645 0.00246
Sn14 0.00182 0.00197 0.00178
Sn15 -0.01463 0.05342 -0.00293

Sn9 moved by -0.01256 -0.00819 -0.00005
O1 -0.04181 -0.08062 -0.05848
O2 0.00052 -0.00010 -0.00418
O3 -0.00385 -0.00170 -0.00190
O4 -0.01934 -0.03474 0.01256
O5 -0.00002 -0.00073 0.00237
O6 0.00337 0.00468 0.00477
O7 -0.00172 -0.00213 0.00001
O8 0.00017 0.00100 0.00058
O9 -0.00216 -0.00969 -0.01355
O10 0.00143 -0.00307 0.01352
O11 -0.06335 -0.01523 -0.00403
O12 -0.00103 -0.00047 -0.00063
O13 -0.00448 -0.03240 0.00550
O14 0.00031 -0.00005 -0.00053
O15 -0.00205 0.00097 0.00342
O16 -0.02035 -0.02868 -0.02170
O17 0.00103 -0.00026 -0.00246
O18 -0.00174 -0.00661 0.00277
O19 0.00185 0.00066 -0.00528
O20 -0.00067 -0.00003 0.00006
O21 0.00494 0.00358 -0.00092
O22 0.00326 0.00717 0.00172
O23 0.01047 0.01531 -0.00355
O24 0.00024 -0.00042 -0.00115
O25 0.00001 0.00823 0.00028
O26 0.00044 0.00017 -0.00174
O27 -0.00143 0.00054 -0.00053
O28 0.00475 0.00898 -0.00024
O29 0.00059 0.00104 0.00232
O30 -0.00084 0.00329 -0.00217
O31 -0.00162 0.00107 0.00154
O32 -0.00072 -0.00091 0.00119
O33 -0.00615 0.00621 0.00246
O34 0.00168 -0.00336 -0.00720
O35 0.00008 -0.00536 -0.00314
O36 -0.00016 0.00065 -0.00037
Cl1 0.01749 0.00184 -0.00424
Cl2 -0.01843 -0.00104 0.00800
Cl3 -0.00558 0.00031 0.00165
V1 0.00184 0.00013 0.00525
V2 -0.00118 0.00017 -0.00193
V3 0.00778 -0.03854 0.01227
V4 -0.00156 -0.00060 -0.00188
V5 -0.02327 -0.00401 0.00134
V6 -0.00116 0.00275 0.00159
V7 0.00047 -0.00435 0.02195
V8 0.00943 0.03085 -0.01431
V9 -0.00237 -0.00258 -0.00055
Sn1 0.00261 -0.00016 0.00226
Sn2 -0.02008 -0.00090 0.02271
Sn3 -0.05264 -0.03931 -0.04109
Sn4 0.01348 0.00699 -0.02381
Sn5 0.00100 -0.00327 0.01005
Sn6 -0.01029 -0.00352 -0.00021
Sn7 0.00356 0.00149 -0.00648
Sn8 0.00764 0.00324 -0.00588
Sn9 0.19968 0.26963 0.08562
Sn10 0.00098 0.00137 -0.00086
Sn11 0.00144 0.00627 -0.00518
Sn12 0.00102 -0.00171 -0.00144
Sn13 -0.00166 -0.00689 -0.00151
Sn14 -0.00026 -0.00024 0.00193
Sn15 0.00839 -0.05490 0.01344

Sn9 moved by -0.00537 0.00000 0.01401
O1 0.01812 0.04532 0.06382
O2 0.00128 0.00036 -0.00652
O3 -0.00154 0.00024 -0.00379
O4 -0.00234 -0.03301 0.05303
O5 -0.00080 0.00015 0.00226
O6 -0.00153 -0.00278 -0.00312
O7 0.00108 -0.00322 -0.00573
O8 -0.00211 0.00014 -0.00339
O9 0.02090 0.00345 -0.02356
O10 -0.00540 0.00036 0.00407
O11 -0.02423 0.00197 0.02208
O12 0.00012 0.00066 -0.00531
O13 0.01390 -0.04092 0.05862
O14 0.00054 0.00001 -0.00634
O15 -0.00067 0.00012 -0.00374
O16 -0.00189 0.02326 0.05272
O17 0.00226 -0.00027 0.00083
O18 -0.00619 -0.00007 -0.00863
O19 0.00422 0.00348 -0.01077
O20 -0.00160 0.00011 -0.00319
O21 0.00923 0.00581 0.00014
O22 -0.00202 0.00067 -0.00316
O23 0.00072 0.00138 0.00708
O24 0.00079 -0.00043 -0.00468
O25 0.00012 0.00518 0.00374
O26 0.00085 0.00006 -0.00331
O27 -0.00003 -0.00012 -0.00187
O28 0.00425 -0.00438 0.00509
O29 -0.00028 0.00037 0.00399
O30 -0.00347 0.00505 -0.00384
O31 -0.00048 -0.00033 -0.00143
O32 -0.00189 -0.00030 -0.00233
O33 0.00684 -0.00551 0.00073
O34 0.00072 -0.00016 -0.01179
O35 0.00446 -0.00354 0.00495
O36 0.00015 -0.00062 -0.00448
Cl1 0.00774 0.00142 -0.00126
Cl2 -0.01775 -0.00175 0.00994
Cl3 -0.00372 0.00041 0.00317
V1 0.00054 -0.00083 0.01261
V2 -0.00176 0.00191 0.00223
V3 -0.01172 0.00806 -0.03039
V4 0.00301 -0.00036 0.00335
V5 -0.01603 0.00390 0.00245
V6 -0.00382 0.00142 0.00692
V7 0.00102 -0.02555 0.03510
V8 0.02618 0.00160 -0.00400
V9 -0.00356 -0.00207 0.00345
Sn1 0.00424 -0.00100 0.00526
Sn2 -0.02785 -0.00073 0.00004
Sn3 0.02382 -0.00819 -0.01674
Sn4 0.00107 0.02522 0.03560
Sn5 -0.00293 -0.00569 0.01565
Sn6 -0.00375 -0.00108 -0.00696
Sn7 0.00334 -0.00057 0.00619
Sn8 -0.00365 0.00417 0.01281
Sn9 -0.00235 -0.00764 -0.23400
Sn10 0.00666 0.00176 0.00669
Sn11 -0.00338 0.00302 -0.00896
Sn12 0.00132 0.00112 0.00760
Sn13 -0.00187 -0.00094 0.00099
Sn14 -0.00113 0.00097 0.00468
Sn15 -0.00779 -0.00109 -0.03459

Sn9 moved by 0.00537 0.00000 -0.01401
O1 -0.01915 -0.04437 -0.06399
O2 -0.00091 0.00014 0.00232
O3 -0.00320 -0.00001 0.00295
O4 0.00273 0.03519 -0.05149
O5 0.00087 -0.00016 -0.00004
O6 0.00190 0.00279 0.00296
O7 -0.00348 0.00340 0.00643
O8 0.00063 -0.00015 0.00241
O9 -0.01612 -0.00475 0.02180
O10 0.00128 -0.00121 0.00141
O11 0.02633 -0.00248 -0.02873
O12 -0.00221 -0.00066 0.00444
O13 -0.00966 0.03847 -0.06324
O14 -0.00127 0.00001 0.00304
O15 -0.00180 -0.00011 0.00344
O16 0.00265 -0.02558 -0.04800
O17 -0.00187 -0.00033 0.00188
O18 0.00573 -0.00140 0.00774
O19 -0.00382 -0.00341 0.00835
O20 0.00136 -0.00123 0.00477
O21 -0.00479 -0.00441 -0.00133
O22 -0.00215 0.00013 0.00871
O23 0.00193 -0.00088 -0.01338
O24 -0.00068 -0.00021 0.00180
O25 -0.00231 -0.00362 -0.00479
O26 -0.00048 -0.00058 -0.00093
O27 -0.00472 -0.00011 0.00103
O28 -0.00300 0.00447 -0.00254
O29 0.00061 0.00023 -0.00126
O30 0.00307 -0.00355 0.00305
O31 -0.00194 0.00006 0.00223
O32 0.00166 0.00143 0.00392
O33 -0.00635 0.00547 -0.00210
O34 -0.00313 0.00016 0.00636
O35 -0.00196 0.00358 -0.01031
O36 -0.00006 0.00125 0.00160
Cl1 0.00418 -0.00145 -0.00354
Cl2 0.01515 -0.00086 -0.00878
Cl3 -0.00070 0.00220 -0.00166
V1 0.00387 0.00083 -0.01084
V2 0.00081 -0.00186 -0.00357
V3 0.00646 -0.00841 0.03772
V4 -0.00122 0.00036 -0.00260
V5 0.02318 -0.00054 -0.00624
V6 0.00059 0.00034 -0.00735
V7 -0.00439 0.02490 -0.02809
V8 -0.01893 -0.00504 0.00041
V9 0.00034 0.00027 -0.00395
Sn1 -0.00032 -0.00262 -0.00350
Sn2 0.02559 -0.00146 0.00132
Sn3 -0.02045 0.00834 0.00590
Sn4 -0.00262 -0.02412 -0.03426
Sn5 0.00447 0.00408 -0.01197
Sn6 0.00190 0.00326 0.00845
Sn7 0.00059 -0.00059 -0.00739
Sn8 0.00447 -0.00428 -0.01469
Sn9 -0.00668 0.00867 0.24546
Sn10 -0.00266 0.00187 -0.00488
Sn11 0.00413 -0.00301 0.00830
Sn12 0.00264 0.00004 -0.00879
Sn13 0.00004 0.00050 -0.00011
Sn14 0.00268 0.00075 -0.00092
Sn15 0.00118 0.00025 0.04506

Sn11 moved by 0.01256 -0.00819 0.00005
O1 -0.00845 0.00751 0.00252
O2 0.00162 -0.00045 -0.00404
O3 -0.00559 0.00046 -0.00075
O4 -0.00207 0.00364 0.00610
O5 0.00498 -0.00409 0.00972
O6 -0.01133 0.00080 -0.00701
O7 0.00057 0.00436 -0.00799
O8 -0.00053 -0.00004 -0.00103
O9 0.00440 0.00408 -0.00020
O10 -0.00145 0.00133 0.00510
O11 0.00170 0.00317 -0.00342
O12 -0.00251 -0.00019 0.00072
O13 -0.00424 -0.00118 -0.00397
O14 -0.00020 0.00028 -0.00535
O15 -0.00392 0.00012 -0.00085
O16 -0.00108 0.00006 0.00297
O17 0.00000 0.00022 -0.00045
O18 -0.00538 0.00247 0.00070
O19 -0.00058 0.00005 -0.00129
O20 -0.00033 -0.00041 -0.00010
O21 0.00506 -0.00289 -0.00013
O22 -0.00116 -0.00100 0.00446
O23 0.00324 -0.00066 -0.00481
O24 0.00002 -0.00118 -0.00287
O25 -0.00624 -0.00740 0.00407
O26 0.00107 0.00018 -0.00380
O27 -0.00538 -0.00059 -0.00056
O28 -0.00109 -0.00379 0.00661
O29 0.00027 0.00289 0.00339
O30 -0.00190 -0.00308 -0.00116
O31 0.00165 -0.00516 -0.00719
O32 -0.00006 0.00039 0.00024
O33 0.07073 -0.00820 0.01397
O34 -0.00107 -0.00002 0.00378
O35 0.02079 -0.00907 -0.00732
O36 -0.00056 0.00110 -0.00226
Cl1 0.00531 0.00022 -0.00171
Cl2 -0.00298 -0.00048 -0.00068
Cl3 -0.00071 0.00053 0.00212
V1 0.00474 -0.00005 -0.00273
V2 -0.00768 0.00106 0.00421
V3 0.02177 0.00017 -0.01655
V4 0.00525 -0.00080 0.00463
V5 -0.00422 0.01206 -0.00891
V6 -0.00362 -0.00257 0.00301
V7 0.00683 0.00114 0.00128
V8 0.00122 -0.01084 -0.01400
V9 -0.00485 0.00217 0.00160
Sn1 0.00416 0.00290 0.00056
Sn2 -0.00112 -0.01407 0.00248
Sn3 0.00210 -0.00142 -0.00717
Sn4 0.02249 -0.02623 0.01427
Sn5 0.00368 -0.00156 0.00277
Sn6 -0.00728 -0.02036 -0.00192
Sn7 0.00325 -0.00101 0.00006
Sn8 0.00196 0.00047 0.00137
Sn9 0.00616 -0.00931 0.00365
Sn10 0.00498 -0.00178 -0.00503
Sn11 -0.13225 0.04868 -0.00081
Sn12 0.00333 0.00105 0.00006
Sn13 0.01478 0.02543 0.01355
Sn14 0.00335 0.00108 0.00196
Sn15 -0.00164 0.00980 0.00418

Sn11 moved by -0.01256 0.00819 -0.00005
O1 0.00620 -0.00910 -0.00362
O2 -0.00124 0.00096 -0.00020
O3 0.00080 -0.00022 -0.00008
O4 0.00335 -0.00370 -0.00347
O5 -0.00502 0.00418 -0.00756
O6 0.01168 -0.00082 0.00679
O7 -0.00297 -0.00409 0.00869
O8 -0.00093 0.00003 0.00007
O9 0.00023 -0.00542 -0.00102
O10 -0.00269 -0.00217 0.00053
O11 0.00108 -0.00368 -0.00294
O12 0.00038 0.00020 -0.00157
O13 0.00762 0.00126 -0.00172
O14 -0.00054 -0.00027 0.00200
O15 0.00139 -0.00012 0.00058
O16 0.00257 -0.00004 0.00325
O17 0.00035 -0.00078 0.00320
O18 0.00507 -0.00396 -0.00162
O19 0.00105 -0.00004 -0.00114
O20 0.00011 -0.00072 0.00170
O21 -0.00052 0.00428 -0.00111
O22 -0.00299 0.00183 0.00117
O23 -0.00050 0.00122 -0.00155
O24 0.00008 0.00053 -0.00001
O25 0.00398 0.00895 -0.00518
O26 -0.00069 -0.00069 -0.00044
O27 0.00058 0.00035 -0.00026
O28 0.00234 0.00384 -0.00399
O29 0.00006 -0.00227 -0.00064
O30 0.00150 0.00457 0.00030
O31 -0.00405 0.00487 0.00794
O32 -0.00016 0.00074 0.00136
O33 -0.06417 0.00863 -0.01373
O34 -0.00134 0.00002 -0.00911
O35 -0.01788 0.00918 0.00130
O36 0.00064 -0.00048 -0.00063
Cl1 0.00663 -0.00023 -0.00308
Cl2 -0.00143 -0.00214 0.00229
Cl3 -0.00374 0.00205 -0.00060
V1 -0.00031 0.00005 0.00442
V2 0.00666 -0.00102 -0.00554
V3 -0.02685 -0.00004 0.02358
V4 -0.00340 0.00080 -0.00386
V5 0.01140 -0.00877 0.00515
V6 0.00036 0.00433 -0.00347
V7 -0.01072 -0.00125 0.00571
V8 0.00584 0.00754 0.01016
V9 0.00159 -0.00395 -0.00208
Sn1 -0.00013 -0.00650 0.00120
Sn2 -0.00088 0.01139 -0.00091
Sn3 0.00108 0.00141 -0.00393
Sn4 -0.02402 0.02657 -0.01308
Sn5 -0.00210 -0.00015 0.00095
Sn6 0.00556 0.02293 0.00352
Sn7 0.00071 -0.00015 -0.00132
Sn8 -0.00110 -0.00048 -0.00322
Sn9 -0.01293 0.01051 0.00666
Sn10 -0.00092 0.00539 0.00694
Sn11 0.12593 -0.04931 -0.00091
Sn12 0.00064 0.00011 -0.00131
Sn13 -0.01652 -0.02574 -0.01250
Sn14 -0.00176 0.00064 0.00178
Sn15 -0.00499 -0.01107 0.00618

Sn11 moved by -0.00537 0.00000 0.01401
O1 0.00096 -0.00329 0.00716
O2 -0.00153 0.00455 -0.00949
O3 0.00062 -0.00030 -0.00299
O4 0.00721 -0.00567 -0.00489
O5 0.00669 0.00000 -0.02163
O6 0.00332 0.00000 0.00353
O7 -0.00448 0.00241 0.00149
O8 -0.00421 0.00000 -0.00567
O9 0.00312 -0.00188 0.00289
O10 -0.00270 -0.00442 -0.00331
O11 -0.00030 -0.00429 0.00176
O12 0.00913 0.00000 -0.01188
O13 0.00219 0.00000 0.00436
O14 -0.00016 0.00000 -0.00259
O15 0.00005 0.00000 -0.00202
O16 0.00043 0.00000 0.00157
O17 -0.00052 0.00286 0.00530
O18 0.00637 -0.00434 0.00256
O19 0.00002 0.00000 0.00037
O20 -0.00173 0.00084 -0.00246
O21 0.00312 0.00188 0.00289
O22 -0.00270 0.00442 -0.00331
O23 -0.00030 0.00429 0.00176
O24 0.00055 0.00051 -0.00279
O25 0.00096 0.00329 0.00716
O26 -0.00153 -0.00455 -0.00949
O27 0.00062 0.00030 -0.00299
O28 0.00721 0.00567 -0.00489
O29 -0.00052 -0.00286 0.00530
O30 0.00637 0.00434 0.00256
O31 -0.00448 -0.00241 0.00149
O32 -0.00173 -0.00084 -0.00246
O33 -0.01691 0.00000 0.01622
O34 0.00079 0.00000 -0.02256
O35 -0.01095 0.00000 0.01714
O36 0.00055 -0.00051 -0.00279
Cl1 0.00650 0.00000 -0.00295
Cl2 -0.00708 -0.00135 0.00242
Cl3 -0.00708 0.00135 0.00242
V1 -0.00400 0.00000 0.02089
V2 0.01687 0.00000 0.01440
V3 -0.03705 0.00000 -0.00262
V4 -0.00052 0.00000 -0.00021
V5 0.00422 -0.02212 0.02513
V6 -0.00028 -0.00200 0.00157
V7 -0.00880 0.00000 -0.00380
V8 0.00422 0.02212 0.02513
V9 -0.00028 0.00200 0.00157
Sn1 -0.01085 -0.02097 0.01363
Sn2 0.00062 -0.00400 -0.00728
Sn3 0.00161 0.00000 -0.00212
Sn4 -0.00109 0.00608 -0.01123
Sn5 -0.00220 -0.00109 0.00909
Sn6 0.00062 0.00400 -0.00728
Sn7 0.00109 0.00075 0.00637
Sn8 -0.00037 0.00000 0.00288
Sn9 -0.00153 0.00696 -0.00126
Sn10 -0.01085 0.02097 0.01363
Sn11 0.05437 0.00000 -0.07063
Sn12 0.00109 -0.00075 0.00637
Sn13 -0.00109 -0.00608 -0.01123
Sn14 -0.00220 0.00109 0.00909
Sn15 -0.00153 -0.00696 -0.00126

Sn11 moved by 0.00537 0.00000 -0.01401
O1 -0.00316 0.00169 -0.00835
O2 0.00186 -0.00396 0.00509
O3 -0.00547 0.00057 0.00214
O4 -0.00599 0.00563 0.00755
O5 -0.00658 0.00000 0.02384
O6 -0.00286 0.00000 -0.00368
O7 0.00200 -0.00213 -0.00066
O8 0.00270 0.00000 0.00464
O9 0.00140 0.00047 -0.00410
O10 -0.00145 0.00356 0.00892
O11 0.00302 0.00382 -0.00816
O12 -0.01110 0.00000 0.01090
O13 0.00106 0.00000 -0.01010
O14 -0.00057 0.00000 -0.00082
O15 -0.00262 0.00000 0.00173
O16 0.00103 0.00000 0.00462
O17 0.00085 -0.00340 -0.00253
O18 -0.00662 0.00281 -0.00334
O19 0.00043 0.00000 -0.00275
O20 0.00153 -0.00197 0.00406
O21 0.00140 -0.00047 -0.00410
O22 -0.00145 -0.00356 0.00892
O23 0.00302 -0.00382 -0.00816
O24 -0.00046 -0.00112 -0.00010
O25 -0.00316 -0.00169 -0.00835
O26 0.00186 0.00396 0.00509
O27 -0.00547 -0.00057 0.00214
O28 -0.00599 -0.00563 0.00755
O29 0.00085 0.00340 -0.00253
O30 -0.00662 -0.00281 -0.00334
O31 0.00200 0.00213 -0.00066
O32 0.00153 0.00197 0.00406
O33 0.01713 0.00000 -0.01763
O34 -0.00324 0.00000 0.01739
O35 0.01665 0.00000 -0.02775
O36 -0.00046 0.00112 -0.00010
Cl1 0.00546 0.00000 -0.00184
Cl2 0.00273 -0.00122 -0.00098
Cl3 0.00273 0.00122 -0.00098
V1 0.00844 0.00000 -0.01922
V2 -0.01752 0.00000 -0.01547
V3 0.03210 0.00000 0.00997
V4 0.00233 0.00000 0.00097
V5 0.00295 0.02561 -0.02930
V6 -0.00296 0.00373 -0.00204
V7 0.00492 0.00000 0.01059
V8 0.00295 -0.02561 -0.02930
V9 -0.00296 -0.00373 -0.00204
Sn1 0.01459 0.01691 -0.01156
Sn2 -0.00248 0.00199 0.00879
Sn3 0.00157 0.00000 -0.00903
Sn4 -0.00091 -0.00541 0.01205
Sn5 0.00382 -0.00064 -0.00527
Sn6 -0.00248 -0.00199 0.00879
Sn7 0.00289 -0.00193 -0.00758
Sn8 0.00124 0.00000 -0.00469
Sn9 -0.00507 -0.00581 0.01177
Sn10 0.01459 -0.01691 -0.01156
Sn11 -0.05666 0.00000 0.07551
Sn12 0.00289 0.00193 -0.00758
Sn13 -0.00091 0.00541 0.01205
Sn14 0.00382 0.00064 -0.00527
Sn15 -0.00507 0.00581 0.01177
```

### The modes' shifts

Each relaxed mode's eigenvector was applied to the two cells' dynamical matrices, which gives its frequency in each to first order and keeps the modes paired. The bulk modulus from the two cells is 2.6000/0.02400 = 108.3 GPa. For the highest mode the slope is (786.69 − 775.12)/2.6000 = 4.45 cm⁻¹ per GPa, and its Grüneisen parameter, the modulus times the slope over the frequency, is 108.3 × 4.45/781.0 = 0.62. An error bar is half the difference between the slopes from squeezing and from stretching, so it holds both the noise and the curvature.

| cm⁻¹ | Symmetry | Squeezed | Stretched | Slope (cm⁻¹ per GPa) | Grüneisen parameter | Kinetic energy and motion |
| --- | --- | --- | --- | --- | --- | --- |
| 54.00 | A′ | 53.72 | 54.15 | -0.17 ± 0.05 | -0.33 | Sn 58%, V 20%, O 15% |
| 58.24 | A″ | 58.49 | 57.86 | 0.24 ± 0.06 | 0.45 | Sn 98% |
| 69.07 | A″ | 70.17 | 68.10 | 0.80 ± 0.04 | 1.25 | Sn 79% |
| 70.10 | A″ | 73.95 | 66.39 | 2.91 ± 0.04 | 4.49 | Sn 91% |
| 75.10 | A″ | 76.04 | 74.35 | 0.65 ± 0.06 | 0.94 | Cl 59%, Sn 29% |
| 75.16 | A′ | 75.62 | 75.13 | 0.19 ± 0.16 | 0.27 | Sn 90% |
| 81.67 | A″ | 81.75 | 81.70 | 0.02 ± 0.05 | 0.02 | Sn 55%, Cl 37% |
| 82.92 | A′ | 84.88 | 81.10 | 1.45 ± 0.02 | 1.90 | Sn 86% |
| 87.25 | A′ | 87.75 | 86.85 | 0.35 ± 0.03 | 0.43 | Sn 81% |
| 88.26 | A″ | 88.14 | 89.01 | -0.33 ± 0.26 | -0.41 | Sn 85% |
| 89.34 | A′ | 90.23 | 88.71 | 0.59 ± 0.09 | 0.71 | Sn 63%, Cl 29% |
| 92.98 | A″ | 91.76 | 94.07 | -0.89 ± 0.03 | -1.04 | Sn 52%, V 18%, O 18% |
| 95.28 | A′ | 96.22 | 94.61 | 0.62 ± 0.09 | 0.71 | Sn 58%, Cl 30% |
| 98.93 | A″ | 99.53 | 98.41 | 0.43 ± 0.02 | 0.47 | Sn 63%, Cl 27% |
| 99.23 | A′ | 99.56 | 99.09 | 0.18 ± 0.07 | 0.20 | Sn 69% |
| 103.57 | A″ | 103.36 | 103.67 | -0.12 ± 0.04 | -0.12 | Sn 72% |
| 106.79 | A″ | 107.22 | 106.37 | 0.33 ± 0.01 | 0.33 | Sn 75% |
| 107.92 | A′ | 109.77 | 106.42 | 1.29 ± 0.10 | 1.29 | Sn 49%, Cl 26%, V 19% |
| 109.54 | A″ | 110.82 | 108.39 | 0.94 ± 0.03 | 0.93 | Sn 69%, Cl 27% |
| 111.05 | A′ | 110.91 | 111.02 | -0.04 ± 0.07 | -0.04 | Sn 73% |
| 115.73 | A′ | 117.02 | 114.51 | 0.96 ± 0.01 | 0.90 | Sn 71%, Cl 16% |
| 116.56 | A″ | 116.28 | 117.22 | -0.36 ± 0.16 | -0.34 | Sn 77% |
| 118.81 | A′ | 120.36 | 117.41 | 1.13 ± 0.03 | 1.03 | Sn 47%, Cl 36% |
| 126.64 | A′ | 128.19 | 125.48 | 1.04 ± 0.13 | 0.89 | Sn 31%, Cl 28%, V 25% |
| 128.48 | A″ | 128.56 | 128.38 | 0.07 ± 0.01 | 0.06 | Sn 76% |
| 130.59 | A′ | 131.45 | 129.81 | 0.63 ± 0.02 | 0.52 | Sn 69%, O 24% |
| 131.04 | A″ | 130.86 | 131.59 | -0.28 ± 0.16 | -0.23 | Sn 66%, V 20% |
| 133.13 | A′ | 133.22 | 132.98 | 0.09 ± 0.03 | 0.07 | Sn 59%, O 30% |
| 135.31 | A″ | 136.76 | 133.96 | 1.08 ± 0.01 | 0.86 | Sn 94% |
| 136.65 | A′ | 137.61 | 135.76 | 0.71 ± 0.01 | 0.56 | Sn 73%, O 17% |
| 140.21 | A′ | 141.33 | 139.13 | 0.85 ± 0.02 | 0.65 | Sn 85% |
| 141.69 | A″ | 142.13 | 141.20 | 0.36 ± 0.03 | 0.27 | Sn 82% |
| 143.50 | A′ | 145.02 | 141.97 | 1.17 ± 0.04 | 0.89 | Sn 87% |
| 146.75 | A″ | 146.98 | 146.38 | 0.23 ± 0.06 | 0.17 | Sn 80% |
| 151.33 | A″ | 151.80 | 150.84 | 0.37 ± 0.02 | 0.26 | Sn 71%, V 18% |
| 155.88 | A″ | 156.08 | 156.00 | 0.03 ± 0.13 | 0.02 | Sn 65%, V 21% |
| 156.45 | A′ | 156.84 | 156.02 | 0.32 ± 0.03 | 0.22 | Sn 59%, V 17%, O 17% |
| 159.92 | A″ | 159.14 | 161.01 | -0.72 ± 0.15 | -0.49 | Sn 59%, O 23%, V 17% |
| 161.83 | A″ | 162.72 | 161.06 | 0.64 ± 0.03 | 0.43 | Sn 69%, V 15%, O 15% |
| 163.07 | A′ | 163.35 | 162.73 | 0.24 ± 0.03 | 0.16 | Sn 53%, V 26%, O 20% |
| 165.68 | A′ | 166.98 | 164.40 | 0.99 ± 0.02 | 0.65 | Sn 55%, O 23%, V 20% |
| 167.37 | A′ | 168.10 | 166.71 | 0.54 ± 0.01 | 0.35 | Sn 60%, V 21%, O 19% |
| 170.91 | A″ | 172.09 | 169.92 | 0.84 ± 0.05 | 0.53 | Sn 60%, V 23%, O 16% |
| 172.15 | A′ | 171.87 | 172.23 | -0.14 ± 0.08 | -0.09 | Sn 42%, V 30%, O 27% |
| 179.73 | A″ | 179.93 | 179.87 | 0.02 ± 0.14 | 0.01 | Sn 46%, V 33%, O 21% |
| 180.66 | A′ | 181.32 | 180.03 | 0.50 ± 0.01 | 0.30 | V 49%, O 27%, Sn 23% |
| 183.52 | A′ | 184.35 | 182.78 | 0.60 ± 0.03 | 0.36 | V 37%, Sn 37%, O 26% |
| 186.12 | A′ | 187.94 | 184.33 | 1.38 ± 0.03 | 0.81 | Sn 34%, V 33%, O 30% |
| 186.15 | A″ | 187.08 | 185.21 | 0.72 ± 0.03 | 0.42 | Sn 73%, O 17% |
| 200.85 | A″ | 200.48 | 201.31 | -0.32 ± 0.05 | -0.17 | O 56%, V 31% |
| 201.96 | A′ | 202.20 | 201.43 | 0.30 ± 0.12 | 0.16 | O 37%, Sn 36%, V 25% |
| 208.10 | A′ | 208.73 | 207.48 | 0.48 ± 0.01 | 0.25 | O 43%, V 34%, Sn 22% |
| 210.04 | A′ | 211.28 | 208.83 | 0.94 ± 0.02 | 0.49 | O 46%, V 28%, Sn 25% |
| 210.47 | A″ | 209.84 | 210.74 | -0.34 ± 0.14 | -0.18 | O 46%, V 21%, Cl 21% |
| 215.90 | A″ | 217.25 | 214.43 | 1.08 ± 0.08 | 0.54 | Cl 33%, O 32%, V 26% |
| 216.85 | A′ | 218.95 | 214.76 | 1.61 ± 0.04 | 0.80 | Cl 30%, O 30%, V 26% |
| 220.18 | A′ | 220.72 | 219.65 | 0.41 ± 0.01 | 0.20 | O 42%, Sn 36% |
| 222.07 | A″ | 223.80 | 220.35 | 1.33 ± 0.04 | 0.65 | Cl 49%, V 28%, O 19% |
| 223.59 | A′ | 225.23 | 221.96 | 1.26 ± 0.04 | 0.61 | Cl 55%, O 20% |
| 230.14 | A′ | 232.23 | 228.14 | 1.58 ± 0.01 | 0.74 | O 44%, V 41% |
| 234.36 | A″ | 244.25 | 224.63 | 7.55 ± 0.16 | 3.49 | Cl 56%, O 21%, V 16% |
| 237.70 | A′ | 240.34 | 235.24 | 1.96 ± 0.02 | 0.90 | O 37%, Sn 30%, V 25% |
| 242.45 | A′ | 250.47 | 234.66 | 6.08 ± 0.09 | 2.72 | Cl 45%, Sn 22%, O 21% |
| 252.73 | A′ | 256.47 | 249.22 | 2.79 ± 0.01 | 1.20 | Sn 37%, O 30%, Cl 18% |
| 254.79 | A′ | 257.22 | 252.47 | 1.83 ± 0.02 | 0.78 | O 41%, Sn 31%, V 18% |
| 262.55 | A′ | 264.15 | 260.77 | 1.30 ± 0.11 | 0.54 | Sn 64%, O 24% |
| 263.61 | A″ | 265.65 | 261.63 | 1.55 ± 0.03 | 0.64 | O 50%, Sn 20%, V 20% |
| 266.04 | A″ | 264.24 | 267.74 | -1.35 ± 0.01 | -0.55 | O 65%, V 26% |
| 266.22 | A′ | 268.45 | 264.19 | 1.64 ± 0.04 | 0.67 | O 41%, Sn 24%, Cl 18% |
| 268.43 | A′ | 270.71 | 266.43 | 1.65 ± 0.06 | 0.67 | Sn 32%, O 28%, V 27% |
| 269.62 | A″ | 271.32 | 268.03 | 1.26 ± 0.01 | 0.51 | O 69%, V 20% |
| 271.49 | A″ | 274.38 | 269.00 | 2.07 ± 0.10 | 0.83 | O 50%, V 24%, Sn 19% |
| 277.50 | A′ | 279.93 | 275.15 | 1.84 ± 0.03 | 0.72 | Sn 35%, O 30%, V 22% |
| 277.72 | A″ | 279.51 | 276.03 | 1.34 ± 0.01 | 0.52 | O 54%, V 30% |
| 283.20 | A′ | 285.78 | 280.60 | 1.99 ± 0.07 | 0.76 | O 41%, Sn 30%, V 26% |
| 286.97 | A″ | 289.34 | 284.23 | 1.97 ± 0.20 | 0.74 | O 53%, V 30% |
| 290.40 | A′ | 293.49 | 287.42 | 2.34 ± 0.03 | 0.87 | O 38%, V 33%, Sn 16% |
| 291.54 | A″ | 293.67 | 289.45 | 1.62 ± 0.03 | 0.60 | O 74%, V 15% |
| 293.83 | A′ | 295.96 | 291.84 | 1.59 ± 0.01 | 0.59 | O 68%, V 20% |
| 298.21 | A′ | 301.02 | 295.54 | 2.11 ± 0.01 | 0.77 | O 53%, V 31% |
| 300.84 | A′ | 303.31 | 298.47 | 1.86 ± 0.03 | 0.67 | O 51%, V 40% |
| 305.18 | A″ | 307.31 | 302.98 | 1.67 ± 0.08 | 0.59 | O 63%, V 24% |
| 306.65 | A′ | 309.26 | 304.02 | 2.01 ± 0.07 | 0.71 | O 73% |
| 309.78 | A′ | 311.58 | 308.09 | 1.34 ± 0.01 | 0.47 | O 61%, V 26% |
| 318.41 | A′ | 322.63 | 314.35 | 3.18 ± 0.03 | 1.08 | O 54%, V 38% |
| 321.89 | A″ | 324.71 | 319.13 | 2.15 ± 0.04 | 0.72 | O 71%, V 23% |
| 329.78 | A′ | 333.24 | 326.40 | 2.63 ± 0.05 | 0.86 | O 63%, V 21%, Sn 16% |
| 334.24 | A′ | 337.54 | 330.94 | 2.54 ± 0.08 | 0.82 | O 53%, V 38% |
| 334.53 | A″ | 337.62 | 331.12 | 2.50 ± 0.20 | 0.81 | O 54%, V 35% |
| 334.55 | A′ | 338.48 | 330.80 | 2.95 ± 0.02 | 0.96 | O 61%, V 30% |
| 338.81 | A″ | 342.70 | 334.58 | 3.13 ± 0.22 | 1.00 | O 66%, V 20% |
| 344.15 | A′ | 347.86 | 340.45 | 2.85 ± 0.08 | 0.90 | O 59%, V 33% |
| 347.51 | A″ | 350.93 | 343.74 | 2.76 ± 0.22 | 0.86 | O 52%, V 33%, Sn 15% |
| 350.33 | A′ | 354.73 | 346.09 | 3.32 ± 0.04 | 1.03 | O 50%, V 44% |
| 351.86 | A″ | 356.68 | 347.32 | 3.60 ± 0.01 | 1.11 | O 55%, V 35% |
| 355.76 | A″ | 358.83 | 352.50 | 2.43 ± 0.15 | 0.74 | O 67%, V 28% |
| 361.48 | A′ | 365.66 | 357.29 | 3.22 ± 0.10 | 0.96 | O 46%, V 43% |
| 367.24 | A″ | 371.07 | 363.55 | 2.89 ± 0.03 | 0.85 | O 66%, V 28% |
| 368.21 | A′ | 372.58 | 364.05 | 3.28 ± 0.02 | 0.97 | O 57%, V 30% |
| 372.62 | A″ | 376.61 | 368.62 | 3.07 ± 0.10 | 0.89 | O 63%, V 22%, Sn 15% |
| 373.33 | A′ | 377.52 | 369.10 | 3.24 ± 0.11 | 0.94 | O 62%, V 29% |
| 379.53 | A″ | 385.09 | 374.03 | 4.26 ± 0.10 | 1.22 | O 63%, V 30% |
| 382.37 | A′ | 386.78 | 377.93 | 3.40 ± 0.12 | 0.96 | O 77%, V 16% |
| 383.44 | A′ | 387.87 | 379.10 | 3.37 ± 0.07 | 0.95 | O 66%, V 28% |
| 388.62 | A″ | 393.85 | 383.48 | 3.99 ± 0.08 | 1.11 | O 57%, V 32% |
| 389.92 | A′ | 393.70 | 385.93 | 2.99 ± 0.17 | 0.83 | O 78% |
| 401.95 | A′ | 407.05 | 396.83 | 3.93 ± 0.12 | 1.06 | O 75%, V 22% |
| 402.32 | A″ | 406.89 | 397.93 | 3.45 ± 0.03 | 0.93 | O 71%, V 22% |
| 405.65 | A′ | 410.14 | 401.12 | 3.47 ± 0.12 | 0.93 | O 73%, V 18% |
| 406.33 | A″ | 410.54 | 402.09 | 3.25 ± 0.11 | 0.87 | O 86% |
| 411.07 | A′ | 415.70 | 406.40 | 3.58 ± 0.12 | 0.94 | O 79%, V 16% |
| 411.47 | A″ | 416.02 | 406.52 | 3.66 ± 0.26 | 0.96 | O 83%, V 16%; stretches V–O |
| 414.90 | A′ | 420.06 | 409.84 | 3.93 ± 0.08 | 1.03 | O 86% |
| 419.09 | A′ | 425.05 | 413.19 | 4.56 ± 0.11 | 1.18 | O 75%, V 19%; stretches V–O |
| 421.02 | A″ | 426.22 | 415.81 | 4.01 ± 0.13 | 1.03 | O 81%, V 15% |
| 428.23 | A′ | 432.75 | 423.74 | 3.47 ± 0.10 | 0.88 | O 84% |
| 428.99 | A″ | 434.50 | 423.18 | 4.36 ± 0.25 | 1.10 | O 85% |
| 434.33 | A″ | 438.23 | 430.31 | 3.04 ± 0.13 | 0.76 | O 93% |
| 435.98 | A″ | 439.89 | 431.91 | 3.07 ± 0.16 | 0.76 | O 89% |
| 439.74 | A″ | 445.43 | 433.95 | 4.41 ± 0.17 | 1.09 | O 87% |
| 443.35 | A′ | 447.76 | 438.85 | 3.43 ± 0.14 | 0.84 | O 87%; stretches V–O |
| 445.33 | A″ | 450.42 | 440.17 | 3.94 ± 0.14 | 0.96 | O 91% |
| 446.35 | A′ | 452.61 | 439.97 | 4.86 ± 0.19 | 1.18 | O 89%; stretches V–O |
| 450.23 | A′ | 455.14 | 445.01 | 3.90 ± 0.24 | 0.94 | O 85%; stretches V–O |
| 452.30 | A′ | 456.31 | 448.39 | 3.05 ± 0.05 | 0.73 | O 88% |
| 455.74 | A″ | 460.20 | 451.33 | 3.41 ± 0.08 | 0.81 | O 87% |
| 459.33 | A′ | 463.71 | 454.98 | 3.36 ± 0.09 | 0.79 | O 83% |
| 461.91 | A′ | 466.86 | 457.08 | 3.76 ± 0.07 | 0.88 | O 82% |
| 462.21 | A″ | 467.50 | 456.84 | 4.10 ± 0.15 | 0.96 | O 91% |
| 464.75 | A″ | 470.04 | 459.48 | 4.06 ± 0.11 | 0.95 | O 88%; stretches V–O |
| 467.72 | A″ | 474.03 | 461.06 | 4.99 ± 0.28 | 1.16 | O 89%; stretches V–O |
| 471.67 | A′ | 476.76 | 466.64 | 3.89 ± 0.09 | 0.89 | O 90% |
| 473.79 | A″ | 479.70 | 468.00 | 4.50 ± 0.08 | 1.03 | O 90%; stretches V–O |
| 478.85 | A′ | 484.13 | 473.59 | 4.05 ± 0.11 | 0.92 | O 85%; stretches V–O |
| 482.18 | A″ | 487.65 | 476.60 | 4.25 ± 0.16 | 0.96 | O 93% |
| 483.72 | A′ | 488.70 | 478.77 | 3.82 ± 0.10 | 0.85 | O 93% |
| 489.46 | A″ | 494.27 | 484.37 | 3.81 ± 0.22 | 0.84 | O 93%; stretches V–O |
| 493.00 | A′ | 498.20 | 487.71 | 4.03 ± 0.15 | 0.89 | O 92% |
| 495.39 | A″ | 500.38 | 490.59 | 3.76 ± 0.03 | 0.82 | O 89%; stretches V–O |
| 500.84 | A′ | 504.98 | 496.49 | 3.27 ± 0.18 | 0.71 | O 88% |
| 501.66 | A″ | 507.59 | 495.57 | 4.62 ± 0.20 | 1.00 | O 89%; stretches V–O |
| 504.53 | A′ | 508.99 | 499.78 | 3.54 ± 0.21 | 0.76 | O 91% |
| 517.19 | A″ | 523.05 | 511.48 | 4.45 ± 0.07 | 0.93 | O 88%; stretches V–O |
| 517.34 | A′ | 522.47 | 512.23 | 3.94 ± 0.11 | 0.82 | O 92%; stretches V–O |
| 520.85 | A″ | 526.32 | 515.49 | 4.17 ± 0.08 | 0.87 | O 91% |
| 521.88 | A′ | 526.87 | 516.70 | 3.91 ± 0.19 | 0.81 | O 94% |
| 523.25 | A′ | 527.85 | 518.73 | 3.51 ± 0.07 | 0.73 | O 95% |
| 527.51 | A′ | 533.56 | 521.43 | 4.67 ± 0.15 | 0.96 | O 96% |
| 528.51 | A″ | 534.03 | 523.01 | 4.24 ± 0.12 | 0.87 | O 92% |
| 529.44 | A′ | 534.92 | 523.99 | 4.20 ± 0.11 | 0.86 | O 96% |
| 534.14 | A″ | 538.86 | 529.64 | 3.55 ± 0.02 | 0.72 | O 93% |
| 541.50 | A′ | 547.00 | 535.96 | 4.24 ± 0.14 | 0.85 | O 93% |
| 543.09 | A′ | 548.86 | 537.34 | 4.43 ± 0.13 | 0.88 | O 94% |
| 545.73 | A″ | 548.86 | 542.73 | 2.36 ± 0.02 | 0.47 | O 94% |
| 548.08 | A″ | 553.09 | 542.99 | 3.88 ± 0.15 | 0.77 | O 96% |
| 554.47 | A″ | 558.68 | 550.31 | 3.22 ± 0.07 | 0.63 | O 96% |
| 555.22 | A′ | 560.58 | 549.83 | 4.14 ± 0.14 | 0.81 | O 91% |
| 559.56 | A′ | 564.05 | 555.07 | 3.45 ± 0.10 | 0.67 | O 93% |
| 561.53 | A″ | 567.77 | 555.30 | 4.79 ± 0.14 | 0.92 | O 93% |
| 570.65 | A″ | 575.34 | 566.15 | 3.54 ± 0.03 | 0.67 | O 92%; stretches V–O |
| 574.60 | A′ | 580.10 | 569.15 | 4.21 ± 0.10 | 0.79 | O 93%; stretches V–O |
| 579.26 | A′ | 584.14 | 574.31 | 3.78 ± 0.14 | 0.71 | O 88% |
| 579.30 | A″ | 583.86 | 574.75 | 3.50 ± 0.11 | 0.66 | O 92% |
| 588.05 | A′ | 593.67 | 582.38 | 4.35 ± 0.15 | 0.80 | O 95%; stretches V–O |
| 589.54 | A″ | 594.53 | 584.70 | 3.78 ± 0.06 | 0.69 | O 91%; stretches V–O |
| 589.56 | A′ | 594.55 | 584.62 | 3.82 ± 0.09 | 0.70 | O 90%; stretches V–O |
| 597.87 | A′ | 603.21 | 592.53 | 4.11 ± 0.12 | 0.74 | O 93% |
| 611.25 | A″ | 617.07 | 605.66 | 4.39 ± 0.04 | 0.78 | O 91% |
| 619.43 | A′ | 624.72 | 614.09 | 4.09 ± 0.14 | 0.71 | O 91% |
| 625.17 | A″ | 632.70 | 617.64 | 5.79 ± 0.17 | 1.00 | O 96% |
| 631.58 | A′ | 637.67 | 625.49 | 4.68 ± 0.14 | 0.80 | O 95% |
| 638.58 | A′ | 644.34 | 632.74 | 4.46 ± 0.17 | 0.76 | O 94% |
| 649.78 | A′ | 656.56 | 642.95 | 5.24 ± 0.17 | 0.87 | O 94% |
| 650.08 | A″ | 656.78 | 643.37 | 5.16 ± 0.16 | 0.86 | O 95% |
| 658.56 | A′ | 664.78 | 652.30 | 4.80 ± 0.16 | 0.79 | O 91%; stretches V–O |
| 667.08 | A″ | 673.27 | 660.72 | 4.83 ± 0.20 | 0.78 | O 94% |
| 682.58 | A″ | 689.57 | 675.55 | 5.39 ± 0.17 | 0.86 | O 95% |
| 685.72 | A′ | 692.08 | 679.34 | 4.90 ± 0.15 | 0.77 | O 94%; stretches V–O |
| 692.09 | A′ | 699.15 | 684.97 | 5.45 ± 0.18 | 0.85 | O 96% |
| 693.05 | A″ | 699.16 | 687.28 | 4.57 ± 0.01 | 0.71 | O 96% |
| 701.90 | A″ | 709.54 | 694.44 | 5.81 ± 0.10 | 0.90 | O 96% |
| 702.78 | A′ | 710.03 | 695.62 | 5.54 ± 0.13 | 0.85 | O 95% |
| 720.56 | A′ | 727.00 | 714.12 | 4.95 ± 0.15 | 0.74 | O 94% |
| 721.09 | A′ | 728.66 | 713.45 | 5.85 ± 0.20 | 0.88 | O 92%; stretches V–O |
| 748.96 | A′ | 756.64 | 741.22 | 5.93 ± 0.19 | 0.86 | O 95%; stretches V–O |
| 780.97 | A′ | 786.69 | 775.12 | 4.45 ± 0.18 | 0.62 | O 89%; stretches V–O |

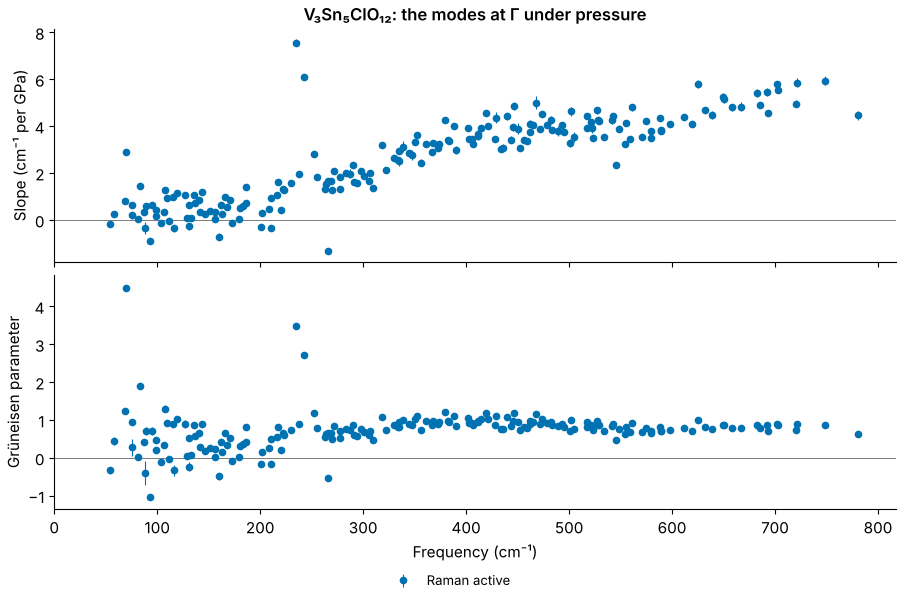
The slope with pressure (top) and the Grüneisen parameter (bottom) of each mode at Γ of ordering F1-1 (Cm). An error bar is half the difference between the slopes from squeezing and from stretching.

The error bars are numerical, and rounded up. They leave out the functional's own error, which is usually the larger, and all effects of temperature.


```
Our DFT code, r²SCAN+rVV10+U with spin, the stress and forces of a strained cell: 63 atoms (Cm at rest), 5×5×3 k-points, 500 eV, 48 s (median of 12 runs) on one NVIDIA GB200 GPU
Our DFT code, r²SCAN+rVV10+U with spin, the forces in the squeezed cell: 63 atoms (Cm at rest), 5×5×3 k-points, 500 eV, 50 s (median of 211 runs) on one NVIDIA GB200 GPU
Our DFT code, r²SCAN+rVV10+U with spin, the forces in the stretched cell: 63 atoms (Cm at rest), 5×5×3 k-points, 500 eV, 53 s (median of 211 runs) on one NVIDIA GB200 GPU
```

